# Simulated properties of MgCu2Se3O8, polymorph S2 (part 1 of 2)

The nominal charges in MgCu2Se3O8 are Mg +2, Cu +1, Se +4 and O -2. A structure search gave the polymorphs and their orderings their names. “The learned potential” is the interatomic potential of that search. PET-MAD and PET-OMat are open learned potentials, and are named wherever they're used. Our DFT code, like VASP, is a plane-wave DFT code. These logs supplement a report on the compound, whose other calculations supply the inputs that aren't derived here.

S2, an ordered state, as relaxed in r²SCAN+rVV10 with no U, in fractional coordinates:
P-1; a 6.804, b 9.240, c 12.024, α 92.8, β 90.1, γ 93.3
Mg 1d 0.500 0.000 0.000
Mg 1f 0.500 0.000 0.500
Mg 1c 0.000 0.500 0.000
Mg 1g 0.000 0.500 0.500
Cu 2i 0.001 0.193 0.321
Cu 2i 0.815 0.274 0.150
Cu 2i 0.744 0.832 0.845
Cu 2i 0.666 0.320 0.367
Se 2i 0.571 0.642 0.364
Se 2i 0.443 0.351 0.902
Se 2i 0.063 0.844 0.122
Se 2i 0.933 0.171 0.607
Se 2i 0.809 0.531 0.748
Se 2i 0.635 0.005 0.254
O 2i 0.356 0.350 0.206
O 2i 0.116 0.986 0.724
O 2i 0.715 0.547 0.033
O 2i 0.627 0.113 0.141
O 2i 0.223 0.964 0.436
O 2i 0.266 0.478 0.590
O 2i 0.610 0.814 0.050
O 2i 0.863 0.293 0.961
O 2i 0.155 0.681 0.448
O 2i 0.379 0.202 0.565
O 2i 0.099 0.380 0.366
O 2i 0.002 0.564 0.840
O 2i 0.231 0.980 0.087
O 2i 0.432 0.878 0.639
O 2i 0.180 0.795 0.249
O 2i 0.303 0.317 0.765
Mg has 6 O at 2.04–2.20 Å; Cu has 2 O at 1.85–1.94 Å; Se has 3 O at 1.65–1.92 Å.
By those neighbours, no two Mg share an anion; no two Cu share an anion; the Se polyhedra share corners with one another and form isolated groups. All the bonds between cations and anions together form a three-dimensional network.

A calculation below may use another cell or other axes, or relax the structure again.

## Charges and bonding of MgCu2Se3O8 in polymorph S2

It is one ordered structure, in space group P-1.

Bader's analysis divides space at the surfaces across which the electron density has no gradient, so that each nucleus has a basin. The basins were found in the density of all electrons, rebuilt from the projector-augmented waves, with the weights of Yu and Trinkle in critic2. The smooth valence density was then added up in them, since a grid can't resolve the cusps at the nuclei.

The cell has 56 atoms, and these vectors in Å, which fix the axes x, y and z and all fractional coordinates: a₁ = (6.8035, 0.0223, 0.0442); a₂ = (-0.5698, 9.2228, -0.0217); a₃ = (-0.0907, -0.5717, 12.0102). The density is that of r²SCAN+rVV10 in VASP at 600 eV, on a 3×2×2 mesh of k-points, and is tabulated on a grid of 120×160×216 points.

```
       N       E                     dE             d eps       ncg     rms          rms(c)
DAV:   1    -0.515230360161E+03   -0.51523E+03   -0.79910E+00  4864   0.188E+01    0.581E+00
DAV:   2    -0.515233438819E+03   -0.30787E-02   -0.29013E+00  4352   0.170E+01    0.466E+00
DAV:   3    -0.515116709666E+03    0.11673E+00   -0.59624E-01  4560   0.774E+00    0.117E+00
DAV:   4    -0.515133287005E+03   -0.16577E-01   -0.19792E-01  6176   0.212E+00    0.952E-01
DAV:   5    -0.515134630295E+03   -0.13433E-02   -0.38053E-02  5032   0.126E+00    0.457E-01
DAV:   6    -0.515135625594E+03   -0.99530E-03   -0.14643E-02  5272   0.628E-01    0.271E-01
DAV:   7    -0.515135672423E+03   -0.46829E-04   -0.23447E-03  4736   0.448E-01    0.177E-01
DAV:   8    -0.515135714074E+03   -0.41651E-04   -0.12396E-03  5776   0.229E-01    0.610E-02
DAV:   9    -0.515135740515E+03   -0.26440E-04   -0.25907E-04  3696   0.637E-02    0.346E-02
DAV:  10    -0.515135748073E+03   -0.75579E-05   -0.26432E-05  2744   0.439E-02
   1 F= -.51513575E+03 E0= -.51513575E+03  d E =-.231206E-18
```

This is critic2's table, with the atoms in order of atomic number. Volumes are in bohr³, each of 0.14818 Å³. The last column has the valence electrons in each basin, and the columns cp, ncp and mult, which label the sites, aren't used. Nor are Pop and Lap, the sums of the whole density and its Laplacian, which the cusps spoil.

```
* Integrated atomic properties
# Integrable properties 1 to 4
# Id   cp   ncp   Name  Z   mult     Volume            Pop             Lap          electrons
  1    1    1      O    8   --   9.63333191E+01  9.08713918E+00 -8.02854074E-03  7.08199641E+00
  2    2    2      O    8   --   8.32088344E+01  9.11521370E+00  6.97113017E-01  7.09248737E+00
  3    3    2      O    8   --   8.32088344E+01  9.11521370E+00  6.97113017E-01  7.09248737E+00
  4    4    1      O    8   --   9.63333191E+01  9.08713918E+00 -8.02854081E-03  7.08199641E+00
  5    5    3      O    8   --   9.92127785E+01  9.16282143E+00  5.06391328E-01  7.14848750E+00
  6    6    4      O    8   --   8.61680133E+01  9.16632501E+00 -3.51428994E-01  7.15356098E+00
  7    7    5      O    8   --   1.06179670E+02  9.16545245E+00  1.14933916E-01  7.14344335E+00
  8    8    6      O    8   --   9.81590337E+01  9.14870918E+00 -1.82468637E-01  7.14743836E+00
  9    9    6      O    8   --   9.81590337E+01  9.14870918E+00 -1.82468637E-01  7.14743836E+00
  10   10   5      O    8   --   1.06179670E+02  9.16545245E+00  1.14933916E-01  7.14344335E+00
  11   11   4      O    8   --   8.61680133E+01  9.16632501E+00 -3.51428994E-01  7.15356098E+00
  12   12   3      O    8   --   9.92127785E+01  9.16282143E+00  5.06391328E-01  7.14848750E+00
  13   13   7      O    8   --   9.73602668E+01  9.21579717E+00  1.37565169E-01  7.17294080E+00
  14   14   8      O    8   --   9.50043807E+01  9.16942428E+00 -5.09238680E-02  7.16251033E+00
  15   15   9      O    8   --   9.33284638E+01  9.19657280E+00 -2.55428796E-04  7.17973683E+00
  16   16   10     O    8   --   1.05133425E+02  9.12075633E+00  1.51653283E-01  7.11867672E+00
  17   17   11     O    8   --   9.24777976E+01  9.22807765E+00 -6.04035227E-03  7.14804045E+00
  18   18   12     O    8   --   8.91772848E+01  9.16883518E+00  3.53788506E-01  7.16182109E+00
  19   19   13     O    8   --   9.47818708E+01  9.20205379E+00 -3.99401070E-02  7.15926560E+00
  20   20   14     O    8   --   9.12525545E+01  9.16045405E+00  2.59998639E-01  7.14389189E+00
  21   21   9      O    8   --   9.33284638E+01  9.19657280E+00 -2.55428787E-04  7.17973683E+00
  22   22   10     O    8   --   1.05133425E+02  9.12075633E+00  1.51653283E-01  7.11867672E+00
  23   23   7      O    8   --   9.73602668E+01  9.21579717E+00  1.37565169E-01  7.17294080E+00
  24   24   8      O    8   --   9.50043807E+01  9.16942428E+00 -5.09238680E-02  7.16251033E+00
  25   25   15     O    8   --   9.42813687E+01  9.02262109E+00  3.73959323E-01  7.03066670E+00
  26   26   16     O    8   --   9.32191276E+01  9.02561107E+00  2.26248147E-02  7.02957508E+00
  27   27   16     O    8   --   9.32191276E+01  9.02561107E+00  2.26248147E-02  7.02957508E+00
  28   28   15     O    8   --   9.42813687E+01  9.02262109E+00  3.73959323E-01  7.03066670E+00
  29   29   12     O    8   --   8.91772848E+01  9.16883518E+00  3.53788506E-01  7.16182109E+00
  30   30   11     O    8   --   9.24777976E+01  9.22807765E+00 -6.04035232E-03  7.14804045E+00
  31   31   14     O    8   --   9.12525545E+01  9.16045405E+00  2.59998639E-01  7.14389189E+00
  32   32   13     O    8   --   9.47818708E+01  9.20205379E+00 -3.99401070E-02  7.15926560E+00
  33   33   17     Mg   12  --   3.23327976E+01  1.10911834E+01  1.73560570E-01  2.88916743E-01
  34   34   18     Mg   12  --   3.36133802E+01  1.10863651E+01 -6.51435568E-01  2.80330830E-01
  35   35   19     Mg   12  --   3.19250314E+01  1.10902238E+01 -1.51458301E+00  2.90131757E-01
  36   36   20     Mg   12  --   3.22083297E+01  1.10930446E+01 -1.66824381E-01  2.91955424E-01
  37   37   21     Cu   29  --   9.57877171E+01  2.86792107E+01  1.92002939E-01  1.03793154E+01
  38   38   21     Cu   29  --   9.57877171E+01  2.86792107E+01  1.92002939E-01  1.03793154E+01
  39   39   22     Cu   29  --   9.59414217E+01  2.80977342E+01 -2.04042505E-01  1.03014638E+01
  40   40   23     Cu   29  --   1.00486607E+02  2.74857338E+01  1.33561432E-01  1.03220041E+01
  41   41   22     Cu   29  --   9.59414217E+01  2.80977342E+01 -2.04042505E-01  1.03014638E+01
  42   42   23     Cu   29  --   1.00486607E+02  2.74857338E+01  1.33561432E-01  1.03220041E+01
  43   43   24     Cu   29  --   9.98701844E+01  2.81806078E+01  3.70858245E-02  1.03158805E+01
  44   44   24     Cu   29  --   9.98701844E+01  2.81806078E+01  3.70858244E-02  1.03158805E+01
  45   45   25     Se   34  --   9.84223570E+01  3.05778314E+01  3.94163830E-02  4.04228392E+00
  46   46   26     Se   34  --   9.57535159E+01  3.40491495E+01 -5.68219503E-02  3.98530501E+00
  47   47   27     Se   34  --   9.75528322E+01  3.07355744E+01  1.20781572E-02  3.98202200E+00
  48   48   28     Se   34  --   9.50979162E+01  3.18908918E+01  1.54314957E-01  3.99711954E+00
  49   49   27     Se   34  --   9.75528322E+01  3.07355744E+01  1.20781572E-02  3.98202200E+00
  50   50   26     Se   34  --   9.57535159E+01  3.40491495E+01 -5.68219503E-02  3.98530501E+00
  51   51   25     Se   34  --   9.84223570E+01  3.05778314E+01  3.94163830E-02  4.04228392E+00
  52   52   28     Se   34  --   9.50979162E+01  3.18908918E+01  1.54314957E-01  3.99711954E+00
  53   53   29     Se   34  --   9.10356356E+01  3.24913467E+01 -4.10450730E-01  4.01432870E+00
  54   54   30     Se   34  --   9.29302167E+01  3.42318079E+01 -7.96445381E-01  4.01007038E+00
  55   55   30     Se   34  --   9.29302167E+01  3.42318079E+01 -7.96445381E-01  4.01007038E+00
  56   56   29     Se   34  --   9.10356356E+01  3.24913467E+01 -4.10450730E-01  4.01432870E+00
------------------------------------------------------------------------------------------------
  Sum                            5.08639273E+03  9.49912322E+02 -9.87859794E-12  3.60000000E+02
```

critic2 took 14.9 s, reading the grids included, with 16 threads (AMD EPYC).

The basins hold 360.000 of the cell's 360 valence electrons, and fill 753.73 of its 753.73 Å³. An atom's charge is the valence count that the calculation gives it, less the electrons N in its basin. Its radius is that of a sphere of the basin's volume.

| Site | Atoms | Fractional position | Valence | N | Charge (e) | Volume (Å³) | Radius (Å) |
| --- | --- | --- | --- | --- | --- | --- | --- |
| Mg1 | 1 | 0.500 0.000 0.000 | 2 | 0.289 | +1.711 | 4.79 | 1.05 |
| Mg2 | 1 | 0.500 0.000 0.500 | 2 | 0.280 | +1.720 | 4.98 | 1.06 |
| Mg3 | 1 | 0.000 0.500 0.000 | 2 | 0.290 | +1.710 | 4.73 | 1.04 |
| Mg4 | 1 | 0.000 0.500 0.500 | 2 | 0.292 | +1.708 | 4.77 | 1.04 |
| Cu1 | 2 | 0.001 0.193 0.321 | 11 | 10.379 | +0.621 | 14.19 | 1.50 |
| Cu2 | 2 | 0.815 0.274 0.150 | 11 | 10.302 | +0.698 | 14.22 | 1.50 |
| Cu3 | 2 | 0.744 0.832 0.845 | 11 | 10.322 | +0.678 | 14.89 | 1.53 |
| Cu4 | 2 | 0.666 0.320 0.367 | 11 | 10.316 | +0.684 | 14.80 | 1.52 |
| Se1 | 2 | 0.571 0.642 0.364 | 6 | 4.042 | +1.958 | 14.58 | 1.52 |
| Se2 | 2 | 0.443 0.351 0.902 | 6 | 3.985 | +2.015 | 14.19 | 1.50 |
| Se3 | 2 | 0.063 0.844 0.122 | 6 | 3.982 | +2.018 | 14.46 | 1.51 |
| Se4 | 2 | 0.933 0.171 0.607 | 6 | 3.997 | +2.003 | 14.09 | 1.50 |
| Se5 | 2 | 0.809 0.531 0.748 | 6 | 4.014 | +1.986 | 13.49 | 1.48 |
| Se6 | 2 | 0.635 0.005 0.254 | 6 | 4.010 | +1.990 | 13.77 | 1.49 |
| O1 | 2 | 0.356 0.350 0.206 | 6 | 7.082 | -1.082 | 14.28 | 1.50 |
| O2 | 2 | 0.116 0.986 0.724 | 6 | 7.093 | -1.093 | 12.33 | 1.43 |
| O3 | 2 | 0.715 0.547 0.033 | 6 | 7.149 | -1.149 | 14.70 | 1.52 |
| O4 | 2 | 0.627 0.113 0.141 | 6 | 7.154 | -1.154 | 12.77 | 1.45 |
| O5 | 2 | 0.223 0.964 0.436 | 6 | 7.143 | -1.143 | 15.73 | 1.55 |
| O6 | 2 | 0.266 0.478 0.590 | 6 | 7.147 | -1.147 | 14.55 | 1.51 |
| O7 | 2 | 0.610 0.814 0.050 | 6 | 7.173 | -1.173 | 14.43 | 1.51 |
| O8 | 2 | 0.863 0.293 0.961 | 6 | 7.162 | -1.162 | 14.08 | 1.50 |
| O9 | 2 | 0.155 0.681 0.448 | 6 | 7.180 | -1.180 | 13.83 | 1.49 |
| O10 | 2 | 0.379 0.202 0.565 | 6 | 7.119 | -1.119 | 15.58 | 1.55 |
| O11 | 2 | 0.099 0.380 0.366 | 6 | 7.148 | -1.148 | 13.70 | 1.48 |
| O12 | 2 | 0.002 0.564 0.840 | 6 | 7.162 | -1.162 | 13.21 | 1.47 |
| O13 | 2 | 0.231 0.980 0.087 | 6 | 7.159 | -1.159 | 14.05 | 1.50 |
| O14 | 2 | 0.432 0.878 0.639 | 6 | 7.144 | -1.144 | 13.52 | 1.48 |
| O15 | 2 | 0.180 0.795 0.249 | 6 | 7.031 | -1.031 | 13.97 | 1.49 |
| O16 | 2 | 0.303 0.317 0.765 | 6 | 7.030 | -1.030 | 13.81 | 1.49 |

For an error bar the charges were found again in r²SCAN with lighter settings: 500 eV, a 2×2×1 mesh, a grid of 96×128×180 points and no rVV10.

```
* Integrated atomic properties
# Integrable properties 1 to 4
# Id   cp   ncp   Name  Z   mult     Volume            Pop             Lap          electrons
  1    1    1      O    8   --   9.62725143E+01  9.15984155E+00  3.09254756E-01  7.07944390E+00
  2    2    2      O    8   --   8.29790343E+01  9.12004215E+00 -6.77907929E-01  7.08812435E+00
  3    3    2      O    8   --   8.29790343E+01  9.12004215E+00 -6.77907929E-01  7.08812435E+00
  4    4    1      O    8   --   9.62725143E+01  9.15984155E+00  3.09254756E-01  7.07944390E+00
  5    5    3      O    8   --   9.90783744E+01  9.18541894E+00 -3.49237590E-01  7.14627348E+00
  6    6    4      O    8   --   8.61801249E+01  9.12689959E+00 -5.09772169E-01  7.15265785E+00
  7    7    5      O    8   --   1.06130048E+02  9.10291966E+00 -5.41634195E-01  7.14166979E+00
  8    8    6      O    8   --   9.80105538E+01  9.13183742E+00 -2.49993776E+00  7.14501273E+00
  9    9    6      O    8   --   9.80105538E+01  9.13183742E+00 -2.49993776E+00  7.14501273E+00
  10   10   5      O    8   --   1.06130048E+02  9.10291966E+00 -5.41634195E-01  7.14166979E+00
  11   11   4      O    8   --   8.61801249E+01  9.12689959E+00 -5.09772169E-01  7.15265785E+00
  12   12   3      O    8   --   9.90783744E+01  9.18541894E+00 -3.49237590E-01  7.14627348E+00
  13   13   7      O    8   --   9.73443923E+01  9.19519830E+00 -5.79033920E+00  7.17131026E+00
  14   14   8      O    8   --   9.50643334E+01  9.16703934E+00 -7.71899062E-01  7.16184841E+00
  15   15   9      O    8   --   9.33076084E+01  9.20849788E+00  4.07019670E-02  7.17846026E+00
  16   16   10     O    8   --   1.05118119E+02  9.12713639E+00  1.21004776E-01  7.11731617E+00
  17   17   11     O    8   --   9.25625034E+01  9.12584946E+00 -8.10863524E-01  7.14711431E+00
  18   18   12     O    8   --   8.91701429E+01  9.20992079E+00  1.59224854E+00  7.16003400E+00
  19   19   13     O    8   --   9.45944511E+01  9.14703678E+00  1.21880621E+00  7.15626729E+00
  20   20   14     O    8   --   9.13146864E+01  9.12937402E+00 -2.70468504E+00  7.14314822E+00
  21   21   9      O    8   --   9.33076084E+01  9.20849788E+00  4.07019670E-02  7.17846026E+00
  22   22   10     O    8   --   1.05118119E+02  9.12713639E+00  1.21004776E-01  7.11731617E+00
  23   23   7      O    8   --   9.73443923E+01  9.19519830E+00 -5.79033920E+00  7.17131026E+00
  24   24   8      O    8   --   9.50643334E+01  9.16703934E+00 -7.71899066E-01  7.16184841E+00
  25   25   15     O    8   --   9.45943183E+01  9.03932454E+00  1.52662858E-01  7.03371227E+00
  26   26   16     O    8   --   9.36019118E+01  9.01901565E+00 -1.34382858E-01  7.03322119E+00
  27   27   16     O    8   --   9.36019118E+01  9.01901565E+00 -1.34382858E-01  7.03322119E+00
  28   28   15     O    8   --   9.45943183E+01  9.03932454E+00  1.52662859E-01  7.03371227E+00
  29   29   12     O    8   --   8.91701429E+01  9.20992079E+00  1.59224854E+00  7.16003400E+00
  30   30   11     O    8   --   9.25625034E+01  9.12584946E+00 -8.10863524E-01  7.14711431E+00
  31   31   14     O    8   --   9.13146864E+01  9.12937402E+00 -2.70468504E+00  7.14314822E+00
  32   32   13     O    8   --   9.45944511E+01  9.14703678E+00  1.21880622E+00  7.15626729E+00
  33   33   17     Mg   12  --   3.25275943E+01  1.20774591E+01  5.03136314E-01  2.90522385E-01
  34   34   18     Mg   12  --   3.37851883E+01  1.20723014E+01  7.70163947E-01  2.81645418E-01
  35   35   19     Mg   12  --   3.20954023E+01  1.20764201E+01  2.24538046E+00  2.91616580E-01
  36   36   20     Mg   12  --   3.24001453E+01  1.20794486E+01 -2.79158644E-01  2.93671833E-01
  37   37   21     Cu   29  --   9.58221130E+01  2.87466146E+01  1.22232133E+00  1.03810980E+01
  38   38   21     Cu   29  --   9.58221130E+01  2.87466146E+01  1.22232133E+00  1.03810980E+01
  39   39   22     Cu   29  --   9.60404591E+01  3.08237524E+01  3.78871345E-01  1.03025537E+01
  40   40   23     Cu   29  --   1.00487841E+02  2.69051031E+01  1.10691210E+00  1.03242229E+01
  41   41   22     Cu   29  --   9.60404591E+01  3.08237524E+01  3.78871346E-01  1.03025537E+01
  42   42   23     Cu   29  --   1.00487841E+02  2.69051031E+01  1.10691210E+00  1.03242229E+01
  43   43   24     Cu   29  --   9.99444911E+01  4.02187947E+01  4.81668366E+00  1.03172619E+01
  44   44   24     Cu   29  --   9.99444911E+01  4.02187947E+01  4.81668366E+00  1.03172619E+01
  45   45   25     Se   34  --   9.82922976E+01  3.08336233E+01  1.12040052E-01  4.04378156E+00
  46   46   26     Se   34  --   9.56182733E+01  3.05399566E+01 -1.12229082E-01  3.98697948E+00
  47   47   27     Se   34  --   9.74872094E+01  8.60618369E+01  2.18622454E+00  3.98370090E+00
  48   48   28     Se   34  --   9.50543863E+01  3.06798438E+01 -5.66361155E-01  3.99973721E+00
  49   49   27     Se   34  --   9.74872094E+01  8.60618369E+01  2.18622454E+00  3.98370090E+00
  50   50   26     Se   34  --   9.56182733E+01  3.05399566E+01 -1.12229082E-01  3.98697948E+00
  51   51   25     Se   34  --   9.82922976E+01  3.08336233E+01  1.12040052E-01  4.04378156E+00
  52   52   28     Se   34  --   9.50543863E+01  3.06798438E+01 -5.66361156E-01  3.99973721E+00
  53   53   29     Se   34  --   9.08896350E+01  3.13916086E+01 -1.53067741E-01  4.01522545E+00
  54   54   30     Se   34  --   9.28323756E+01  3.11364310E+01  7.44824128E-01  4.01109959E+00
  55   55   30     Se   34  --   9.28323756E+01  3.11364310E+01  7.44824128E-01  4.01109959E+00
  56   56   29     Se   34  --   9.08896350E+01  3.13916086E+01 -1.53067741E-01  4.01522545E+00
------------------------------------------------------------------------------------------------
  Sum                            5.08639273E+03  1.07537146E+03  1.77699799E-11  3.60000007E+02
```

critic2 took 7.9 s, reading the grids included, with 16 threads (AMD EPYC).

Then they were found with those settings in the hybrid HSE06.

```
       N       E                     dE             d eps       ncg     rms          rms(c)
DAV:   1    -0.368696939992E+03   -0.36870E+03   -0.56626E+00  2560   0.143E+01    0.335E+00
DAV:   2    -0.368733917639E+03   -0.36978E-01   -0.18851E+00  2056   0.109E+01    0.367E+00
DAV:   3    -0.368735934775E+03   -0.20171E-02   -0.44918E-01  2948   0.272E+00    0.314E+00
DAV:   4    -0.368733060921E+03    0.28739E-02   -0.55120E-02  2440   0.897E-01    0.249E+00
DAV:   5    -0.368727394176E+03    0.56667E-02   -0.14350E-02  2248   0.594E-01    0.167E+00
DAV:   6    -0.368724730568E+03    0.26636E-02   -0.31151E-03  1520   0.241E-01    0.117E+00
DAV:   7    -0.368723270795E+03    0.14598E-02   -0.12675E-03  1144   0.164E-01    0.880E-01
DAV:   8    -0.368722521784E+03    0.74901E-03   -0.11706E-03  1060   0.153E-01    0.650E-01
DAV:   9    -0.368722161391E+03    0.36039E-03   -0.92935E-04  1000   0.134E-01    0.482E-01
DAV:  10    -0.368722002061E+03    0.15933E-03   -0.77991E-04   964   0.117E-01    0.354E-01
DAV:  11    -0.368721942696E+03    0.59365E-04   -0.60613E-04   964   0.103E-01    0.260E-01
DAV:  12    -0.368721929531E+03    0.13165E-04   -0.46587E-04   944   0.888E-02    0.190E-01
DAV:  13    -0.368721935443E+03   -0.59123E-05   -0.34387E-04   936   0.764E-02    0.139E-01
DAV:  14    -0.368721947677E+03   -0.12234E-04   -0.25443E-04   924   0.642E-02
   1 F= -.36872195E+03 E0= -.36872195E+03  d E =-.697142E-20
```

```
* Integrated atomic properties
# Integrable properties 1 to 4
# Id   cp   ncp   Name  Z   mult     Volume            Pop             Lap          electrons
  1    1    1      O    8   --   9.73649948E+01  9.17662605E+00  2.28307183E-01  7.09589723E+00
  2    2    2      O    8   --   8.37639926E+01  9.14176783E+00 -8.01637313E-01  7.10938782E+00
  3    3    2      O    8   --   8.37639977E+01  9.14176778E+00 -8.01637547E-01  7.10938795E+00
  4    4    1      O    8   --   9.73649921E+01  9.17662602E+00  2.28306911E-01  7.09589714E+00
  5    5    3      O    8   --   9.96419497E+01  9.20078958E+00 -3.94243110E-01  7.16160845E+00
  6    6    4      O    8   --   8.66336798E+01  9.13723701E+00 -4.78301693E-01  7.16261590E+00
  7    7    5      O    8   --   1.06847056E+02  9.11795873E+00 -5.26962750E-01  7.15674106E+00
  8    8    6      O    8   --   9.87172008E+01  9.14490744E+00 -2.08571741E+00  7.15801508E+00
  9    9    6      O    8   --   9.87171939E+01  9.14490728E+00 -2.08571388E+00  7.15801505E+00
  10   10   5      O    8   --   1.06847054E+02  9.11795872E+00 -5.26962524E-01  7.15674097E+00
  11   11   4      O    8   --   8.66336755E+01  9.13723697E+00 -4.78302152E-01  7.16261569E+00
  12   12   3      O    8   --   9.96419534E+01  9.20078969E+00 -3.94243208E-01  7.16160848E+00
  13   13   7      O    8   --   9.78857100E+01  9.21013669E+00 -5.59101071E+00  7.18617438E+00
  14   14   8      O    8   --   9.56214546E+01  9.18058115E+00 -1.58070220E+00  7.17524129E+00
  15   15   9      O    8   --   9.38935584E+01  9.22491415E+00  7.48026420E-03  7.19479154E+00
  16   16   10     O    8   --   1.05833844E+02  9.14529962E+00  7.35084167E-02  7.13542991E+00
  17   17   11     O    8   --   9.32010884E+01  9.13855470E+00 -5.62320585E-01  7.15950753E+00
  18   18   12     O    8   --   8.97789492E+01  9.22175026E+00  1.63946413E+00  7.17159081E+00
  19   19   13     O    8   --   9.53205575E+01  9.15883445E+00  7.48229700E-01  7.16797406E+00
  20   20   14     O    8   --   9.19816837E+01  9.14189143E+00 -2.39397720E+00  7.15529555E+00
  21   21   9      O    8   --   9.38935566E+01  9.22491410E+00  7.48074787E-03  7.19479131E+00
  22   22   10     O    8   --   1.05833854E+02  9.14529961E+00  7.35083042E-02  7.13543012E+00
  23   23   7      O    8   --   9.78857037E+01  9.21013664E+00 -5.59101689E+00  7.18617420E+00
  24   24   8      O    8   --   9.56214562E+01  9.18058119E+00 -1.58070914E+00  7.17524147E+00
  25   25   15     O    8   --   9.53145274E+01  9.06883729E+00  1.56210246E-01  7.06285216E+00
  26   26   16     O    8   --   9.44001592E+01  9.04853123E+00 -1.38260498E-01  7.06236442E+00
  27   27   16     O    8   --   9.44001575E+01  9.04853110E+00 -1.38260355E-01  7.06236445E+00
  28   28   15     O    8   --   9.53145270E+01  9.06883735E+00  1.56209733E-01  7.06285212E+00
  29   29   12     O    8   --   8.97789517E+01  9.22175026E+00  1.63946374E+00  7.17159078E+00
  30   30   11     O    8   --   9.32010852E+01  9.13855469E+00 -5.62320161E-01  7.15950756E+00
  31   31   14     O    8   --   9.19816849E+01  9.14189144E+00 -2.39397645E+00  7.15529571E+00
  32   32   13     O    8   --   9.53205530E+01  9.15883443E+00  7.48239933E-01  7.16797391E+00
  33   33   17     Mg   12  --   3.26397504E+01  1.20832956E+01  4.35315022E-01  2.95697357E-01
  34   34   18     Mg   12  --   3.38977536E+01  1.20783692E+01  7.77787827E-01  2.87115596E-01
  35   35   19     Mg   12  --   3.22005573E+01  1.20827361E+01  2.23938124E+00  2.97298795E-01
  36   36   20     Mg   12  --   3.25008802E+01  1.20857087E+01 -2.56666536E-01  2.99328607E-01
  37   37   21     Cu   29  --   9.47708226E+01  2.87445643E+01  1.51451408E+00  1.03789813E+01
  38   38   21     Cu   29  --   9.47708280E+01  2.87445645E+01  1.51451456E+00  1.03789813E+01
  39   39   22     Cu   29  --   9.51088266E+01  3.08333492E+01  1.37244637E+00  1.03124436E+01
  40   40   23     Cu   29  --   9.91788773E+01  2.69097634E+01  1.22852934E+00  1.03289650E+01
  41   41   22     Cu   29  --   9.51088234E+01  3.08333492E+01  1.37245231E+00  1.03124436E+01
  42   42   23     Cu   29  --   9.91788738E+01  2.69097632E+01  1.22853340E+00  1.03289650E+01
  43   43   24     Cu   29  --   9.85727653E+01  4.02213465E+01  3.49488782E+00  1.03201420E+01
  44   44   24     Cu   29  --   9.85727540E+01  4.02213461E+01  3.49489385E+00  1.03201418E+01
  45   45   25     Se   34  --   9.72074161E+01  3.07851539E+01  2.21011456E-01  3.99624449E+00
  46   46   26     Se   34  --   9.45356045E+01  3.04925794E+01 -1.24529730E-01  3.94027719E+00
  47   47   27     Se   34  --   9.64314825E+01  8.60117750E+01  2.28088963E+00  3.93544030E+00
  48   48   28     Se   34  --   9.38625900E+01  3.06255172E+01 -5.40826158E-01  3.94619290E+00
  49   49   27     Se   34  --   9.64314846E+01  8.60117749E+01  2.28088929E+00  3.93544031E+00
  50   50   26     Se   34  --   9.45356027E+01  3.04925794E+01 -1.24531235E-01  3.94027697E+00
  51   51   25     Se   34  --   9.72074089E+01  3.07851541E+01  2.21011345E-01  3.99624465E+00
  52   52   28     Se   34  --   9.38625883E+01  3.06255172E+01 -5.40824757E-01  3.94619288E+00
  53   53   29     Se   34  --   8.98481999E+01  3.13479784E+01 -1.48801743E-01  3.97221571E+00
  54   54   30     Se   34  --   9.18599144E+01  3.10886710E+01  8.03895572E-01  3.96389364E+00
  55   55   30     Se   34  --   9.18599159E+01  3.10886711E+01  8.03895545E-01  3.96389383E+00
  56   56   29     Se   34  --   8.98482030E+01  3.13479785E+01 -1.48802022E-01  3.97221580E+00
------------------------------------------------------------------------------------------------
  Sum                            5.08639273E+03  1.07536874E+03 -6.10027306E-11  3.60000007E+02
```

The error bar is the root of the sum of the squares of the two changes in each element's mean. It covers the settings and the choice between these two functionals, and not the choice of how to divide space.

| Element | First run (e) | Lighter settings (e) | HSE06 (e) | ± |
| --- | --- | --- | --- | --- |
| Mg | +1.712 | +1.711 | +1.705 | 0.006 |
| Cu | +0.670 | +0.669 | +0.665 | 0.004 |
| Se | +1.995 | +1.993 | +2.041 | 0.048 |
| O | -1.130 | -1.128 | -1.145 | 0.016 |

Hirshfeld's rule divides space otherwise. It shares the density at each point among the atoms in proportion to their free, neutral densities, and usually gives smaller charges. Here it was applied to the smooth valence density of the first run.

```
* Integrated atomic properties
# Integrable properties 1 to 4
# Id   cp   ncp   Name  Z   mult     Volume            Pop             Lap          electrons
  1    1    1      O    8   --   6.57043010E+01  8.29976800E+00 -1.76187043E+00  6.27602526E+00
  2    2    2      O    8   --   5.70954130E+01  8.31276403E+00 -1.93969549E+00  6.27104332E+00
  3    3    2      O    8   --   5.70954130E+01  8.31276403E+00 -1.93969549E+00  6.27104332E+00
  4    4    1      O    8   --   6.57043010E+01  8.29976800E+00 -1.76187043E+00  6.27602526E+00
  5    5    3      O    8   --   6.40474150E+01  8.29294480E+00 -2.07662760E+00  6.25391384E+00
  6    6    4      O    8   --   5.63477970E+01  8.27205037E+00 -2.13273778E+00  6.23887574E+00
  7    7    5      O    8   --   6.84323037E+01  8.30410661E+00 -2.03933431E+00  6.25768051E+00
  8    8    6      O    8   --   6.15597631E+01  8.26824805E+00 -2.10464587E+00  6.24609627E+00
  9    9    6      O    8   --   6.15597631E+01  8.26824805E+00 -2.10464587E+00  6.24609627E+00
  10   10   5      O    8   --   6.84323037E+01  8.30410661E+00 -2.03933431E+00  6.25768051E+00
  11   11   4      O    8   --   5.63477970E+01  8.27205037E+00 -2.13273778E+00  6.23887574E+00
  12   12   3      O    8   --   6.40474150E+01  8.29294480E+00 -2.07662760E+00  6.25391384E+00
  13   13   7      O    8   --   6.24383699E+01  8.33359752E+00 -2.14790024E+00  6.26684051E+00
  14   14   8      O    8   --   6.08433945E+01  8.28505951E+00 -2.15980145E+00  6.25632402E+00
  15   15   9      O    8   --   6.04273912E+01  8.30858270E+00 -2.18308408E+00  6.26946119E+00
  16   16   10     O    8   --   6.82546943E+01  8.28035821E+00 -2.04268697E+00  6.25665384E+00
  17   17   11     O    8   --   5.94640607E+01  8.34347465E+00 -2.09549309E+00  6.24162760E+00
  18   18   12     O    8   --   5.77306511E+01  8.27464665E+00 -2.10260298E+00  6.24466180E+00
  19   19   13     O    8   --   5.97288853E+01  8.31432737E+00 -2.10319865E+00  6.25032378E+00
  20   20   14     O    8   --   5.95955083E+01  8.27446569E+00 -2.08142979E+00  6.23675241E+00
  21   21   9      O    8   --   6.04273912E+01  8.30858270E+00 -2.18308408E+00  6.26946119E+00
  22   22   10     O    8   --   6.82546943E+01  8.28035821E+00 -2.04268697E+00  6.25665384E+00
  23   23   7      O    8   --   6.24383699E+01  8.33359752E+00 -2.14790024E+00  6.26684051E+00
  24   24   8      O    8   --   6.08433945E+01  8.28505951E+00 -2.15980145E+00  6.25632402E+00
  25   25   15     O    8   --   6.48397974E+01  8.25354016E+00 -2.08650864E+00  6.24215861E+00
  26   26   16     O    8   --   6.46095258E+01  8.25411254E+00 -2.09428584E+00  6.23885865E+00
  27   27   16     O    8   --   6.46095258E+01  8.25411254E+00 -2.09428584E+00  6.23885865E+00
  28   28   15     O    8   --   6.48397974E+01  8.25354016E+00 -2.08650864E+00  6.24215861E+00
  29   29   12     O    8   --   5.77306511E+01  8.27464665E+00 -2.10260298E+00  6.24466180E+00
  30   30   11     O    8   --   5.94640607E+01  8.34347465E+00 -2.09549309E+00  6.24162760E+00
  31   31   14     O    8   --   5.95955083E+01  8.27446569E+00 -2.08142979E+00  6.23675241E+00
  32   32   13     O    8   --   5.97288853E+01  8.31432737E+00 -2.10319865E+00  6.25032378E+00
  33   33   17     Mg   12  --   1.08071186E+02  1.25535462E+01  4.33909336E+00  1.78610857E+00
  34   34   18     Mg   12  --   1.19472175E+02  1.25276795E+01  4.32113898E+00  1.75100771E+00
  35   35   19     Mg   12  --   1.10259252E+02  1.25587748E+01  4.35597607E+00  1.79535904E+00
  36   36   20     Mg   12  --   1.11785269E+02  1.25584553E+01  4.31707371E+00  1.79151893E+00
  37   37   21     Cu   29  --   1.15822817E+02  2.91060845E+01  9.43149012E-01  1.08083771E+01
  38   38   21     Cu   29  --   1.15822817E+02  2.91060845E+01  9.43149011E-01  1.08083771E+01
  39   39   22     Cu   29  --   1.17493330E+02  2.85719245E+01  1.11661181E+00  1.07774541E+01
  40   40   23     Cu   29  --   1.21252646E+02  2.79523777E+01  1.07936227E+00  1.07897972E+01
  41   41   22     Cu   29  --   1.17493330E+02  2.85719245E+01  1.11661181E+00  1.07774541E+01
  42   42   23     Cu   29  --   1.21252646E+02  2.79523777E+01  1.07936227E+00  1.07897972E+01
  43   43   24     Cu   29  --   1.23078504E+02  2.86462050E+01  1.12173869E+00  1.07828549E+01
  44   44   24     Cu   29  --   1.23078504E+02  2.86462050E+01  1.12173869E+00  1.07828549E+01
  45   45   25     Se   34  --   1.46194919E+02  3.20413870E+01  3.29030454E+00  5.55053457E+00
  46   46   26     Se   34  --   1.45002938E+02  3.55488426E+01  3.37480149E+00  5.52935499E+00
  47   47   27     Se   34  --   1.45920181E+02  3.22242362E+01  3.45652793E+00  5.51485202E+00
  48   48   28     Se   34  --   1.43247300E+02  3.33776906E+01  3.43422958E+00  5.52748555E+00
  49   49   27     Se   34  --   1.45920181E+02  3.22242362E+01  3.45652793E+00  5.51485202E+00
  50   50   26     Se   34  --   1.45002938E+02  3.55488426E+01  3.37480149E+00  5.52935499E+00
  51   51   25     Se   34  --   1.46194919E+02  3.20413870E+01  3.29030454E+00  5.55053457E+00
  52   52   28     Se   34  --   1.43247300E+02  3.33776906E+01  3.43422958E+00  5.52748555E+00
  53   53   29     Se   34  --   1.35836275E+02  3.39975722E+01  3.33605734E+00  5.56719688E+00
  54   54   30     Se   34  --   1.33434241E+02  3.57185660E+01  3.33247950E+00  5.54279826E+00
  55   55   30     Se   34  --   1.33434241E+02  3.57185660E+01  3.33247950E+00  5.54279826E+00
  56   56   29     Se   34  --   1.35836275E+02  3.39975722E+01  3.33605734E+00  5.56719688E+00
------------------------------------------------------------------------------------------------
  Sum                            5.08639273E+03  9.49912322E+02 -9.20716836E-10  3.60000000E+02
```

critic2 took 23.2 s, reading the grids included, with 16 threads (AMD EPYC).

| Element | Valence | Mean N | Hirshfeld charge (e) | Bader charge (e) |
| --- | --- | --- | --- | --- |
| Mg | 2 | 1.781 | +0.219 | +1.712 |
| Cu | 11 | 10.790 | +0.210 | +0.670 |
| Se | 6 | 5.539 | +0.461 | +1.995 |
| O | 6 | 6.253 | -0.253 | -1.130 |

The nominal charges are oxidation states that were assumed with the composition, and not calculated, so they need not be this structure's. Against them the mean Bader charges are Mg +1.71 for +2 (86%), Cu +0.67 for +1 (67%), Se +1.99 for +4 (50%) and O -1.13 for -2 (56%).

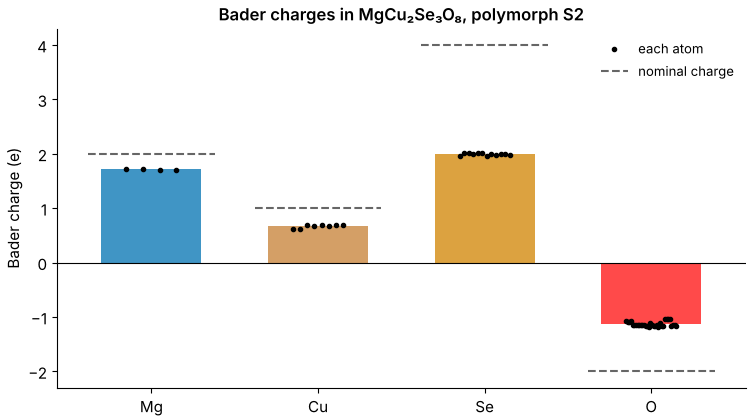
The Bader charge of each atom (dots) and each element's mean (bars), with the assumed nominal charges (dashed).

Neighbours are pairs with no third atom in the sphere that they span, and within 1.2 times either atom's nearest distance, with each distance scaled by the two covalent radii. A contact with under a fifth of the density of the densest one between the same elements is left out, as is one whose line dips twice. Along each pair's straight line the density of all electrons was interpolated, and its least value found. That lies close to the bond critical point of an unbent bond. It is low where closed shells touch, and higher where electrons are shared. Its place divides the distance into two radii.

| Pair | Distance (Å) | In the cell | Least density (e/Å³) | First radius (Å) | Second radius (Å) |
| --- | --- | --- | --- | --- | --- |
| Se2–O3 | 1.648 | 2 | 1.593 | 0.79 | 0.86 |
| Se4–O5 | 1.653 | 2 | 1.580 | 0.79 | 0.86 |
| Se1–O10 | 1.655 | 2 | 1.573 | 0.79 | 0.86 |
| Se2–O7 | 1.671 | 2 | 1.516 | 0.80 | 0.87 |
| Se3–O8 | 1.679 | 2 | 1.504 | 0.81 | 0.87 |
| Se4–O9 | 1.686 | 2 | 1.473 | 0.81 | 0.88 |
| Se5–O1 | 1.693 | 2 | 1.467 | 0.81 | 0.88 |
| Se6–O2 | 1.714 | 2 | 1.402 | 0.82 | 0.89 |
| Se6–O14 | 1.715 | 2 | 1.399 | 0.82 | 0.89 |
| Se5–O12 | 1.718 | 2 | 1.378 | 0.82 | 0.89 |
| Se1–O6 | 1.720 | 2 | 1.377 | 0.83 | 0.89 |
| Se3–O13 | 1.721 | 2 | 1.372 | 0.83 | 0.89 |
| Se5–O11 | 1.732 | 2 | 1.347 | 0.83 | 0.90 |
| Se6–O4 | 1.733 | 2 | 1.349 | 0.83 | 0.90 |
| Se3–O15 | 1.804 | 2 | 1.154 | 0.87 | 0.94 |
| Se1–O16 | 1.819 | 2 | 1.117 | 0.87 | 0.95 |
| Se2–O16 | 1.901 | 2 | 0.936 | 0.93 | 0.97 |
| Se4–O15 | 1.918 | 2 | 0.904 | 0.94 | 0.98 |
| Cu1–O2 | 1.851 | 2 | 0.773 | 0.91 | 0.94 |
| Cu3–O1 | 1.851 | 2 | 0.775 | 0.91 | 0.94 |
| Cu1–O11 | 1.869 | 2 | 0.742 | 0.92 | 0.95 |
| Cu3–O13 | 1.873 | 2 | 0.718 | 0.92 | 0.96 |
| Cu2–O12 | 1.885 | 2 | 0.700 | 0.92 | 0.96 |
| Cu2–O4 | 1.901 | 2 | 0.680 | 0.93 | 0.97 |
| Cu4–O14 | 1.908 | 2 | 0.664 | 0.93 | 0.97 |
| Cu4–O6 | 1.935 | 2 | 0.625 | 0.95 | 0.99 |
| Mg1–O7 | 2.036 | 2 | 0.274 | 0.90 | 1.14 |
| Mg2–O5 | 2.038 | 2 | 0.278 | 0.90 | 1.14 |
| Mg3–O12 | 2.040 | 2 | 0.283 | 0.88 | 1.16 |
| Mg3–O3 | 2.048 | 2 | 0.261 | 0.90 | 1.15 |
| Mg4–O11 | 2.051 | 2 | 0.279 | 0.88 | 1.17 |
| Mg4–O9 | 2.051 | 2 | 0.275 | 0.88 | 1.17 |
| Mg2–O14 | 2.102 | 2 | 0.247 | 0.90 | 1.20 |
| Mg1–O4 | 2.107 | 2 | 0.243 | 0.91 | 1.20 |
| Mg3–O8 | 2.110 | 2 | 0.230 | 0.91 | 1.20 |
| Mg1–O13 | 2.116 | 2 | 0.226 | 0.91 | 1.21 |
| Mg4–O6 | 2.137 | 2 | 0.208 | 0.92 | 1.22 |
| Mg2–O10 | 2.196 | 2 | 0.173 | 0.94 | 1.25 |
| Cu1–Cu2 | 2.579 | 2 | 0.248 | 1.29 | 1.29 |
| Cu1–Cu3 | 2.658 | 2 | 0.213 | 1.33 | 1.33 |
| Cu1–Cu4 | 2.674 | 2 | 0.201 | 1.34 | 1.34 |
| Cu2–Cu4 | 2.827 | 2 | 0.165 | 1.41 | 1.41 |

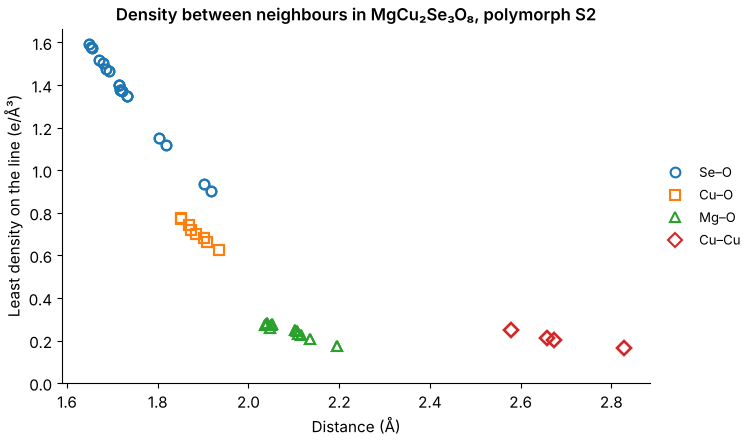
The least electron density on the straight line between each pair of neighbours, against their distance.

This is the density in e/Å³ along the densest contact of each pair of elements, against the share of the way from the first atom to the second.

| Share | Se–O, 1.65 Å | Cu–O, 1.85 Å | Mg–O, 2.04 Å | Cu–Cu, 2.58 Å |
| --- | --- | --- | --- | --- |
| 0.15 | 81.6 | 41.8 | 17.1 | 20.2 |
| 0.20 | 37 | 22.8 | 7.03 | 7.05 |
| 0.25 | 14.6 | 10.5 | 2.77 | 2.56 |
| 0.30 | 5.91 | 4.7 | 1.12 | 1.09 |
| 0.35 | 2.9 | 2.22 | 0.51 | 0.567 |
| 0.40 | 1.91 | 1.21 | 0.311 | 0.354 |
| 0.45 | 1.62 | 0.847 | 0.288 | 0.269 |
| 0.50 | 1.61 | 0.779 | 0.359 | 0.248 |
| 0.55 | 1.77 | 0.894 | 0.51 | 0.27 |
| 0.60 | 2.07 | 1.19 | 0.77 | 0.355 |
| 0.65 | 2.54 | 1.69 | 1.21 | 0.57 |
| 0.70 | 3.23 | 2.46 | 1.91 | 1.1 |
| 0.75 | 4.16 | 3.59 | 3 | 2.57 |
| 0.80 | 5.27 | 5.1 | 4.61 | 7.06 |
| 0.85 | 7.22 | 7.01 | 6.64 | 20.2 |

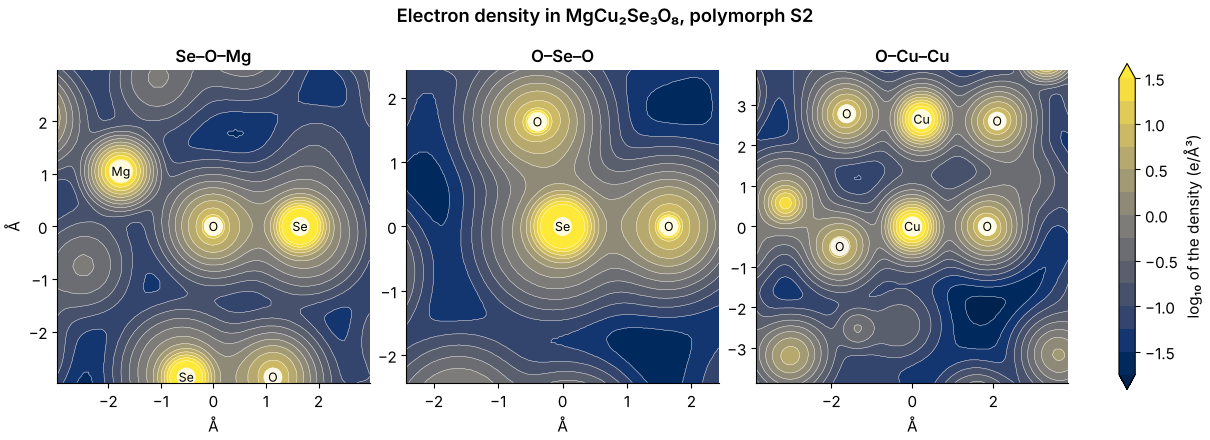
The density of all electrons in planes through Se–O–Mg, O–Se–O and O–Cu–Cu, with contours a quarter of a decade apart. Atoms within 0.35 Å of a plane are labelled.

The electron localisation function, ELF, is near 1 where electrons pair, 0.5 in a uniform gas, and near 0 between closed shells. It was found from the smooth valence orbitals on a grid of 42×56×72 points, so it is only qualitative near a nucleus, and means nothing inside the cores. These are its values along the same lines.

| Share | Se–O | Cu–O | Mg–O | Cu–Cu |
| --- | --- | --- | --- | --- |
| 0.25 | 0.60 | 0.02 | 0.05 | 0.21 |
| 0.30 | 0.65 | 0.06 | 0.15 | 0.25 |
| 0.35 | 0.70 | 0.10 | 0.32 | 0.23 |
| 0.40 | 0.73 | 0.12 | 0.50 | 0.21 |
| 0.45 | 0.75 | 0.14 | 0.66 | 0.21 |
| 0.50 | 0.76 | 0.25 | 0.75 | 0.21 |
| 0.55 | 0.78 | 0.48 | 0.81 | 0.21 |
| 0.60 | 0.78 | 0.71 | 0.85 | 0.21 |
| 0.65 | 0.77 | 0.83 | 0.88 | 0.23 |
| 0.70 | 0.73 | 0.85 | 0.88 | 0.25 |
| 0.75 | 0.66 | 0.82 | 0.86 | 0.21 |

| Pair | Mean ELF where the density is least |
| --- | --- |
| Se–O | 0.74 |
| Cu–O | 0.19 |
| Mg–O | 0.56 |
| Cu–Cu | 0.19 |

Only the outer shell of Mg counts in this ELF, which raises it beside that element even where a bond is ionic. A high value there doesn't show covalent bonding.

Its maxima above 0.6 that lie over 0.45 Å from every nucleus mark bonding pairs, lone pairs, or the closed outer shell of an anion or a cation. One this close to a heavy atom can lie inside its core. In a void with almost no density the function is unreliable. Those over 0.5 Å beyond the nearest atom's covalent radius aren't listed. This is the highest beside each site.

| Nearest site | ELF | Fractional position | Distance (Å) | Next nearest | Its distance (Å) |
| --- | --- | --- | --- | --- | --- |
| Se6 | 0.98 | 0.429 0.071 0.750 | 0.80 | O14 | 2.18 |
| Se3 | 0.98 | 0.952 0.857 0.125 | 0.77 | O8 | 2.16 |
| Se2 | 0.98 | 0.452 0.625 0.111 | 0.75 | O7 | 2.15 |
| Se4 | 0.98 | 0.952 0.839 0.389 | 0.79 | O5 | 2.17 |
| Se5 | 0.98 | 0.238 0.554 0.264 | 0.83 | O1 | 2.17 |
| Se1 | 0.98 | 0.548 0.393 0.639 | 0.85 | O10 | 2.19 |
| O15 | 0.89 | 0.190 0.732 0.250 | 0.59 | Se4 | 2.10 |
| O16 | 0.89 | 0.762 0.643 0.236 | 0.59 | Se1 | 2.01 |
| O11 | 0.89 | 0.071 0.429 0.403 | 0.65 | Mg4 | 1.41 |
| O1 | 0.89 | 0.595 0.625 0.833 | 0.62 | Se5 | 2.00 |
| O4 | 0.89 | 0.381 0.929 0.903 | 0.64 | Mg1 | 1.52 |
| O14 | 0.89 | 0.524 0.875 0.639 | 0.63 | Se6 | 2.01 |
| O12 | 0.89 | 0.976 0.536 0.889 | 0.67 | Mg3 | 1.40 |
| O5 | 0.88 | 0.190 0.018 0.417 | 0.61 | Se4 | 1.90 |
| O2 | 0.88 | 0.095 0.036 0.694 | 0.61 | Se6 | 2.00 |
| O13 | 0.88 | 0.690 0.036 0.931 | 0.60 | Mg1 | 1.57 |
| O9 | 0.88 | 0.762 0.304 0.542 | 0.59 | Se4 | 1.93 |
| O6 | 0.88 | 0.190 0.446 0.569 | 0.62 | Mg4 | 1.65 |
| O10 | 0.88 | 0.714 0.804 0.444 | 0.64 | Se1 | 1.95 |
| O8 | 0.88 | 0.786 0.304 0.944 | 0.58 | Se3 | 1.90 |
| O3 | 0.88 | 0.690 0.482 0.042 | 0.62 | Se2 | 1.93 |
| O7 | 0.88 | 0.690 0.821 0.042 | 0.56 | Se2 | 1.94 |

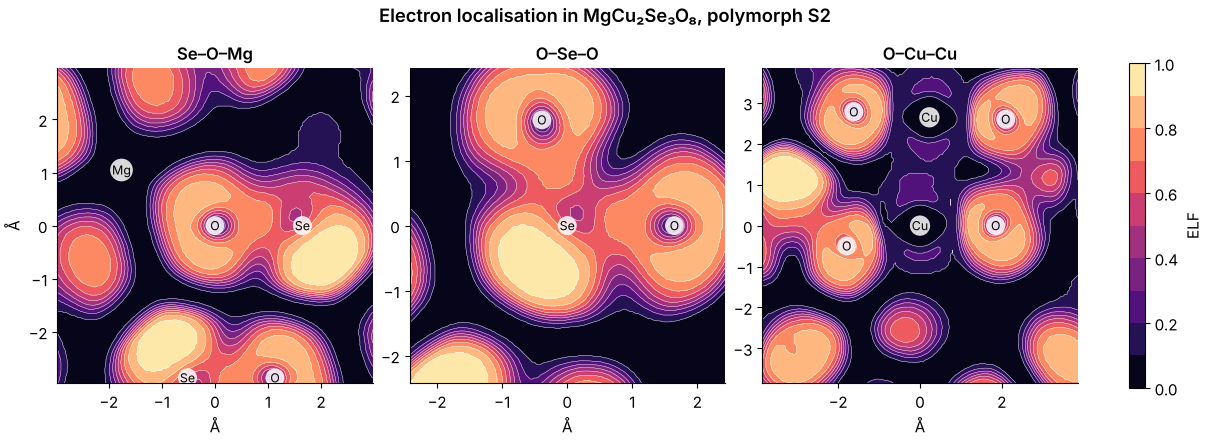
The electron localisation function of the valence electrons in planes through Se–O–Mg, O–Se–O and O–Cu–Cu. Atoms within 0.35 Å of a plane are labelled, and values inside their cores mean nothing. Any specks or ragged edges where the density is low are numerical noise.

VASP averages an electron's electrostatic energy in the smooth density over a small sphere round each nucleus. Between atoms of one element, a lower energy tends to bind the core electrons more tightly. It isn't a core level, which also feels exchange and correlation, and the true shape of the atom's own shells inside its sphere. So calculated core levels can split by more or less. These are VASP's values in eV, with the atoms in order of atomic number.

```
 average (electrostatic) potential at core
       1-121.1329       2-121.3461       3-121.3461       4-121.1329       5-120.9515
       6-121.5003       7-120.9210       8-121.5943       9-121.5943      10-120.9210
      11-121.5003      12-120.9515      13-121.0304      14-121.1453      15-120.9974
      16-121.0999      17-121.4573      18-121.3350      19-121.5895      20-121.3824
      21-120.9974      22-121.0999      23-121.0304      24-121.1453      25-121.7996
      26-121.8409      27-121.8409      28-121.7996      29-121.3350      30-121.4573
      31-121.3824      32-121.5895      33 -40.0546      34 -40.0496      35 -39.7044
      36 -39.8495      37 -60.1978      38 -60.1978      39 -59.8893      40 -59.8335
      41 -59.8893      42 -59.8335      43 -59.7377      44 -59.7377      45 -62.3728
      46 -62.1791      47 -62.3028      48 -62.0456      49 -62.3028      50 -62.1791
      51 -62.3728      52 -62.0456      53 -62.0344      54 -62.1525      55 -62.1525
      56 -62.0344
```

| Site | Energy at the core (eV) | Below the element's mean (eV) | Madelung potential of the Bader charges (V) | Of the nominal charges (V) |
| --- | --- | --- | --- | --- |
| Mg1 | -40.055 | +0.14 | -20.56 | -29.93 |
| Mg2 | -40.050 | +0.14 | -20.33 | -29.37 |
| Mg3 | -39.704 | -0.21 | -20.82 | -30.13 |
| Mg4 | -39.849 | -0.07 | -19.83 | -28.16 |
| Cu1 | -60.198 | +0.28 | -8.45 | -15.04 |
| Cu2 | -59.889 | -0.03 | -10.27 | -17.63 |
| Cu3 | -59.834 | -0.08 | -10.04 | -17.33 |
| Cu4 | -59.738 | -0.18 | -9.39 | -15.82 |
| Se1 | -62.373 | +0.19 | -19.55 | -37.38 |
| Se2 | -62.179 | 0.00 | -21.27 | -39.69 |
| Se3 | -62.303 | +0.12 | -21.70 | -41.08 |
| Se4 | -62.046 | -0.14 | -21.73 | -41.04 |
| Se5 | -62.034 | -0.15 | -20.59 | -39.69 |
| Se6 | -62.153 | -0.03 | -21.49 | -41.90 |
| O1 | -121.133 | -0.19 | +12.43 | +23.39 |
| O2 | -121.346 | +0.03 | +13.91 | +26.68 |
| O3 | -120.951 | -0.37 | +13.55 | +23.66 |
| O4 | -121.500 | +0.18 | +13.08 | +21.13 |
| O5 | -120.921 | -0.40 | +13.10 | +22.55 |
| O6 | -121.594 | +0.27 | +14.17 | +24.66 |
| O7 | -121.030 | -0.29 | +14.23 | +24.23 |
| O8 | -121.145 | -0.17 | +13.67 | +23.12 |
| O9 | -120.997 | -0.32 | +14.88 | +25.49 |
| O10 | -121.100 | -0.22 | +13.57 | +24.81 |
| O11 | -121.457 | +0.14 | +13.96 | +23.43 |
| O12 | -121.335 | +0.01 | +13.94 | +22.86 |
| O13 | -121.590 | +0.27 | +13.77 | +22.90 |
| O14 | -121.382 | +0.06 | +13.04 | +21.35 |
| O15 | -121.800 | +0.48 | +14.55 | +30.34 |
| O16 | -121.841 | +0.52 | +14.83 | +31.22 |

The Madelung potentials are Ewald sums over point charges at the other nuclei. A higher one binds electrons more tightly, but it leaves out the atom's own charge and the shapes of its neighbours, so it need not follow small shifts. Their energy, E = ½ Σ qV, is -10.66 eV per atom with the Bader charges and -34.47 with the nominal ones.

## Elastic constants of MgCu2Se3O8, polymorph S2

The elastic tensor says how hard the crystal is to deform in each way, and so whether it is mechanically stable, how stiff a polycrystal or a film of it would be, and how fast sound travels in it. It is found here by straining the cell a little, relaxing the atoms and reading the stress.

### The set-up

The calculations are in VASP, with the projector augmented-wave method, plane waves up to 600 eV and r²SCAN+rVV10. The cell has 56 atoms, and its k-mesh is 3×2×2, centred on Γ. There is no spin polarisation or spin–orbit coupling. Every distorted cell keeps that mesh and the same Fourier grids, of which the finer is 144×192×250, so that the errors of the grids cancel between cells. VASP calculates one fixed geometry at a time, which is called a point, and a quasi-Newton optimiser outside it moves the atoms between points, with a first guess at the curvatures that it corrects as it goes. The first point of a run starts from rough orbitals in PBE.

These settings move the minimum a little, so the cell was relaxed again, from where an earlier relaxation had ended, and then the atoms alone. The points' volumes were 753.73, 741.58, 754.41, 754.54, 754.54, 754.54, 754.54, 754.54 and 754.54 Å³. A soft crystal's stress depends strongly on where its atoms sit, so the limit on forces is 3 meV/Å, or 6 after eight points. VASP's input for the last of these points was:

```
ENCUT = 600
PREC = Normal
LASPH = True
GGA_COMPAT = False
LMAXMIX = 6
LREAL = False
ISIF = 2
ALGO = Normal
EDIFF = 2.8e-06
NELM = 100
NELMIN = 14
NBANDS = 231
ISMEAR = 0
SIGMA = 0.03
NGXF = 144
NGYF = 192
NGZF = 250
NGX = 48
NGY = 60
NGZ = 80
AMIX = 0.4
AMIX_MAG = 0.6
BMIX_MAG = 0.3
AMIN = 0.1
METAGGA = R2SCAN
LUSE_VDW = True
IVDW_NL = 2
BPARAM = 11.95
CPARAM = 0.0093
```

At the first point the electrons settled in these cycles, whose columns are the step, the energy in eV, its change, the change of the band energy, the number of evaluations, and the residuals of the orbitals and of the density:

```
DAV:   1    -0.515228393994E+03   -0.51523E+03   -0.79865E+00  4888   0.187E+01    0.577E+00
DAV:   2    -0.515232600512E+03   -0.42065E-02   -0.28460E+00  4384   0.168E+01    0.462E+00
DAV:   3    -0.515118873965E+03    0.11373E+00   -0.58310E-01  4560   0.765E+00    0.117E+00
DAV:   4    -0.515134996781E+03   -0.16123E-01   -0.19367E-01  6208   0.211E+00    0.951E-01
DAV:   5    -0.515136360730E+03   -0.13639E-02   -0.37967E-02  5016   0.126E+00    0.458E-01
DAV:   6    -0.515137391925E+03   -0.10312E-02   -0.14792E-02  5280   0.622E-01    0.273E-01
DAV:   7    -0.515137444564E+03   -0.52638E-04   -0.23212E-03  4728   0.444E-01    0.179E-01
DAV:   8    -0.515137481981E+03   -0.37417E-04   -0.11896E-03  5960   0.229E-01    0.620E-02
DAV:   9    -0.515137510308E+03   -0.28327E-04   -0.27567E-04  5216   0.627E-02    0.354E-02
DAV:  10    -0.515137518483E+03   -0.81749E-05   -0.25369E-05  3888   0.427E-02    0.351E-02
DAV:  11    -0.515137519832E+03   -0.13491E-05   -0.12871E-05  3184   0.330E-02
```

For each point the next listing has VASP's last cycle, its energy in eV and its stress, and then the largest force. The stress is in kbar, in the order xx, yy, zz, xy, yz, zx, and is positive in compression. Below, stresses are multiplied by −0.1, to be in GPa and positive in tension, and are put in the order xx, yy, zz, yz, xz, xy.

```
point 1
DAV:  11    -0.515137519832E+03   -0.13491E-05   -0.12871E-05  3184   0.330E-02
   1 F= -.51513752E+03 E0= -.51513752E+03  d E =-.164254E-17
  in kB      -3.96366    -3.95007    -3.97137     0.19377     0.09946     0.11131
  largest force 30.7 meV/Å
point 2
DAV:  13    -0.515104673995E+03   -0.51860E-06   -0.34640E-06  2456   0.148E-02
   1 F= -.51510467E+03 E0= -.51510467E+03  d E =-.263107E-19
  in kB       2.91436     3.27245     3.17316     0.45341     0.01473     0.06478
  largest force 35.6 meV/Å
point 3
DAV:  13    -0.515137916739E+03    0.12685E-05   -0.86113E-06  2936   0.209E-02
   1 F= -.51513792E+03 E0= -.51513792E+03  d E =-.128943E-28
  in kB      -3.80356    -3.87058    -3.64228    -0.04415     0.00705    -0.01973
  largest force 22.7 meV/Å
point 4
DAV:   9    -0.515138728458E+03    0.24574E-05   -0.15387E-05  4240   0.226E-02
   1 F= -.51513873E+03 E0= -.51513873E+03  d E =-.248456E-28
  in kB      -3.73322    -3.77786    -3.71406    -0.06250    -0.01758    -0.00329
  largest force 8.7 meV/Å
point 5
DAV:   5    -0.515138728750E+03    0.17462E-08   -0.30860E-07  2048   0.279E-03
   1 F= -.51513873E+03 E0= -.51513873E+03  d E =-.158267E-27
  in kB      -3.61950    -3.68147    -3.61667    -0.05907    -0.01762     0.00141
  largest force 8.0 meV/Å
point 6
DAV:   8    -0.515138438471E+03    0.19959E-05   -0.13455E-05  3400   0.274E-02
   1 F= -.51513844E+03 E0= -.51513844E+03  d E =-.205577E-25
  in kB      -4.27154    -3.81473    -3.83272     0.13349    -0.15246    -0.03794
  largest force 10.1 meV/Å
point 7
DAV:   8    -0.515138886097E+03    0.15503E-05   -0.55646E-06  2576   0.195E-02
   1 F= -.51513889E+03 E0= -.51513889E+03  d E =-.325434E-25
  in kB      -3.87943    -3.73387    -3.73306     0.03948    -0.06490     0.01542
  largest force 2.8 meV/Å
point 8
DAV:   6    -0.515138853414E+03   -0.10891E-05   -0.20224E-05  4184   0.249E-02
   1 F= -.51513885E+03 E0= -.51513885E+03  d E =-.678458E-25
  in kB      -3.90349    -3.73113    -3.81829     0.03761    -0.04023     0.02760
  largest force 2.3 meV/Å
point 9
DAV:  14    -0.515138853167E+03    0.42201E-09   -0.76197E-09  2000   0.256E-04
   1 F= -.51513885E+03 E0= -.51513885E+03  d E =-.419436E-24
  in kB      -3.89725    -3.72783    -3.81758     0.03839    -0.03861     0.02496
  largest force 3.2 meV/Å
```

The last point's cell, and its atoms' positions in Å and forces in eV/Å, follow. The atoms are in the order 32 O, 4 Mg, 8 Cu and 12 Se.

```
  volume of cell :      754.54
      direct lattice vectors                 reciprocal lattice vectors
     6.810404057 -0.002696039 -0.000778171     0.146837666  0.008661648  0.000618258
    -0.543869701  9.219838082  0.002533208     0.000043547  0.108462876  0.005339633
    -0.015700457 -0.591583364 12.016839625     0.000009500 -0.000022304  0.083215470

 POSITION                                       TOTAL-FORCE (eV/Angst)
 -----------------------------------------------------------------------------------
      2.22526      3.10034      2.48259        -0.000822      0.000491      0.001515
      0.24721      8.66618      8.70838         0.000457     -0.000314     -0.001815
      6.00363     -0.04062      3.31022        -0.000457      0.000314      0.001815
      4.02558      5.52522      9.53600         0.000822     -0.000491     -0.001515
      4.57193      5.02556      0.39622         0.000413      0.000022     -0.000060
      4.19514      0.96401      1.69787         0.000173     -0.000472     -0.000012
      0.98782      8.63071      5.24027        -0.000684     -0.000375      0.002082
      1.54718      4.06006      7.09177        -0.000209      0.000451      0.000804
      4.70366      4.56550      4.92683         0.000209     -0.000451     -0.000804
      5.26301     -0.00516      6.77832         0.000684      0.000375     -0.002082
      2.05570      7.66154     10.32072        -0.000173      0.000472      0.000012
      1.67891      3.60000     11.62237        -0.000413     -0.000022      0.000060
      3.70044      7.47138      0.61593        -0.001342     -0.000709     -0.001016
      5.69612      2.13115     11.55340         0.000710     -0.000275     -0.000836
      0.67694      6.01338      5.37596         0.000408     -0.000057     -0.001519
      2.46159      1.52966      6.79099        -0.000447     -0.000059      0.000255
      0.45464      3.28897      4.39259        -0.000834      0.000425     -0.001163
     -0.30591      4.70786     10.09970        -0.001966      0.001439     -0.000112
      1.03133      8.99124      1.04724        -0.000361      0.000174      0.000256
      2.44814      7.71581      7.68160         0.000599     -0.000372      0.000241
      5.57389      2.61218      6.64263        -0.000408      0.000057      0.001519
      3.78924      7.09590      5.22760         0.000447      0.000059     -0.000255
      2.55039      1.15418     11.40267         0.001342      0.000709      0.001016
      0.55471      6.49441      0.46519        -0.000710      0.000275      0.000836
      0.79237      7.18908      2.98686         0.001201      0.002837      0.000947
      1.87806      2.47144      9.18867        -0.000132     -0.000560      0.000105
      4.37278      6.15412      2.82992         0.000132      0.000560     -0.000105
      5.45846      1.43648      9.03174        -0.001201     -0.002837     -0.000947
      6.55675      3.91770      1.91889         0.001966     -0.001439      0.000112
      5.79619      5.33659      7.62600         0.000834     -0.000425      0.001163
      3.80269      0.90975      4.33699        -0.000599      0.000372     -0.000241
      5.21950     -0.36568     10.97136         0.000361     -0.000174     -0.000256
      3.40520     -0.00135     -0.00039         0.000000      0.000000     -0.000000
      3.39735     -0.29714      6.00803         0.000000      0.000000     -0.000000
     -0.27193      4.60992      0.00127         0.000000      0.000000      0.000000
     -0.27979      4.31413      6.00969         0.000000      0.000000     -0.000000
      6.69879      1.58912      3.84974         0.000086      0.000472     -0.000871
     -0.44795      7.03644      8.16886        -0.000086     -0.000472      0.000871
      5.38993      2.44028      1.80456        -0.000569     -0.000234      0.000533
      4.60136      7.17355     10.15102         0.000956      0.000185      0.000909
      0.86091      6.18528     10.21403         0.000569      0.000234     -0.000533
      1.64948      1.45201      1.86757        -0.000956     -0.000185     -0.000909
      4.35511      2.73362      4.41145         0.000434     -0.000161     -0.000228
      1.89573      5.89194      7.60715        -0.000434      0.000161      0.000228
      3.53235      5.69837      4.37836        -0.000088     -0.000072     -0.000222
      2.80941      2.70150     10.82899        -0.001243      0.000394      0.000197
     -0.03262      7.70564      1.46719         0.000824     -0.000347     -0.000096
      6.24853      1.21455      7.30071        -0.000033      0.000510     -0.000155
      6.28345      0.91992     10.55141        -0.000824      0.000347      0.000096
      3.44142      5.92406      1.18961         0.001243     -0.000394     -0.000197
      2.71848      2.92719      7.64023         0.000088      0.000072      0.000222
      0.00230      7.41101      4.71788         0.000033     -0.000510      0.000155
      5.21482      4.44887      8.99470         0.000184     -0.001108      0.001304
      4.31069     -0.10909      3.05444        -0.000596     -0.000450     -0.001106
      1.94014      8.73465      8.96416         0.000596      0.000450      0.001106
      1.03601      4.17669      3.02390        -0.000184      0.001108     -0.001304
 -----------------------------------------------------------------------------------
    total drift:                                0.000000      0.000000     -0.000000
```

This is the unstrained structure of polymorph S2. Reduced by its symmetry, with the conventional cell in Å and degrees and one atom of each site, it is:

```
P-1; a 6.810, b 9.236, c 12.031, α 92.8, β 90.1, γ 93.4
Mg 1d 0.500 0.000 0.000
Mg 1f 0.500 0.000 0.500
Mg 1c 0.000 0.500 0.000
Mg 1g 0.000 0.500 0.500
Cu 2i 0.000 0.193 0.320
Cu 2i 0.814 0.275 0.150
Cu 2i 0.744 0.832 0.845
Cu 2i 0.666 0.320 0.367
Se 2i 0.571 0.642 0.364
Se 2i 0.443 0.351 0.901
Se 2i 0.063 0.844 0.122
Se 2i 0.933 0.171 0.608
Se 2i 0.810 0.531 0.748
Se 2i 0.634 0.005 0.254
O 2i 0.355 0.350 0.207
O 2i 0.117 0.986 0.724
O 2i 0.715 0.547 0.033
O 2i 0.625 0.114 0.141
O 2i 0.223 0.964 0.436
O 2i 0.267 0.478 0.590
O 2i 0.608 0.814 0.051
O 2i 0.862 0.293 0.961
O 2i 0.155 0.681 0.447
O 2i 0.379 0.202 0.565
O 2i 0.098 0.380 0.365
O 2i 0.002 0.565 0.840
O 2i 0.230 0.981 0.087
O 2i 0.431 0.878 0.639
O 2i 0.180 0.796 0.248
O 2i 0.303 0.317 0.765
Mg has 6 O at 2.03–2.20 Å; Cu has 2 O at 1.85–1.93 Å; Se has 3 O at 1.65–1.92 Å.
```

Tensors and directions refer to the frame that has x along a and y in the plane of a and b. In it the conventional cell's vectors, in Å, are:

```
a = 6.8104 -0.0027 -0.0008
b = -0.5439 9.2198 0.0025
c = -0.0157 -0.5916 12.0168
```

### The strained cells

Hooke's law in Voigt's notation is σ = C ε, where the indices 1 to 6 stand for xx, yy, zz, yz, xz and xy, and a shear is the engineering strain, twice the tensor's entry. The symmetry of this cell leaves 21 independent constants. Each strain gives six stresses, and 6 strains fix them all. Each is taken with both signs, and half the difference of the two stresses is used, which cancels the stress at rest and the term of second order. In each run the first point has the atoms carried along by the strain, and the later ones relax them at a fixed cell. The last geometry is calculated again, from its own orbitals, since the stress settles later than the energy. The forces' change between such repeats is their noise, and can take them a little over the limit.

Strain 1 is ε₁ = 1%.

```
point 1
DAV:  12    -0.515096266763E+03    0.25284E-06   -0.73160E-06  2768   0.228E-02
   1 F= -.51509627E+03 E0= -.51509627E+03  d E =-.293718E-26
  in kB     -21.45022   -12.61779   -10.25917    -0.17410    -1.11987    -0.69415
  largest force 382.0 meV/Å
point 2
DAV:  11    -0.515123965007E+03    0.36633E-06   -0.59044E-06  2640   0.189E-02
   1 F= -.51512397E+03 E0= -.51512397E+03  d E =-.268198E-22
  in kB      -8.50391    -6.27551    -5.97946    -0.33919    -0.18510    -0.25678
  largest force 26.8 meV/Å
point 3
DAV:  11    -0.515123045400E+03   -0.88050E-07   -0.11298E-05  3456   0.260E-02
   1 F= -.51512305E+03 E0= -.51512305E+03  d E =-.213883E-19
  in kB      -8.38914    -6.14497    -5.60336    -0.47289    -0.16231    -0.27922
  largest force 41.5 meV/Å
point 4
DAV:  10    -0.515125328221E+03    0.46631E-06   -0.76452E-06  2784   0.277E-02
   1 F= -.51512533E+03 E0= -.51512533E+03  d E =-.483892E-19
  in kB      -9.01485    -6.33412    -5.87871    -0.38628    -0.19205    -0.24375
  largest force 7.8 meV/Å
point 5
DAV:  14    -0.515125552328E+03    0.11085E-07   -0.11956E-07  2024   0.162E-03
   1 F= -.51512555E+03 E0= -.51512555E+03  d E =-.710761E-18
  in kB      -9.08208    -6.36214    -5.79868    -0.35782    -0.26840    -0.27756
  largest force 2.4 meV/Å
point 6
DAV:  14    -0.515125565059E+03    0.64392E-09   -0.77655E-08  2000   0.104E-03
   1 F= -.51512557E+03 E0= -.51512557E+03  d E =-.135349E-17
  in kB      -9.10454    -6.41957    -5.81857    -0.40676    -0.25013    -0.28600
  largest force 1.9 meV/Å
point 7
DAV:  14    -0.515125565094E+03   -0.60027E-09   -0.13089E-09  2000   0.981E-05
   1 F= -.51512557E+03 E0= -.51512557E+03  d E =-.502824E-20
  in kB      -9.10259    -6.41798    -5.81694    -0.40725    -0.24999    -0.28621
  largest force 1.5 meV/Å
```

The last point's cell, positions and forces are:

```
  volume of cell :      762.08
      direct lattice vectors                 reciprocal lattice vectors
     6.878508100 -0.002696000 -0.000778200     0.145383827  0.008661648  0.000618258
    -0.549308400  9.219838100  0.002533200     0.000043116  0.108462876  0.005339634
    -0.015857500 -0.591583400 12.016839600     0.000009406 -0.000022304  0.083215470

 POSITION                                       TOTAL-FORCE (eV/Angst)
 -----------------------------------------------------------------------------------
      2.22922      3.09423      2.48997         0.000452     -0.000140      0.000515
      0.25972      8.66351      8.71288        -0.000833     -0.000271      0.000050
      6.05362     -0.03795      3.30572         0.000833      0.000271     -0.000050
      4.08412      5.53133      9.52862        -0.000452      0.000140     -0.000515
      4.62983      5.03287      0.39770         0.000130     -0.000189      0.000518
      4.23771      0.97174      1.69842         0.000447     -0.000789     -0.000003
      1.01382      8.62631      5.23727        -0.000156     -0.000848     -0.000066
      1.55933      4.05862      7.08994         0.000438      0.000185     -0.000135
      4.75401      4.56694      4.92866        -0.000438     -0.000185      0.000135
      5.29953     -0.00075      6.78132         0.000156      0.000848      0.000066
      2.07563      7.65381     10.32018        -0.000447      0.000789      0.000003
      1.68351      3.59269     11.62089        -0.000130      0.000189     -0.000518
      3.74322      7.47671      0.61878        -0.000196     -0.000884     -0.001221
      5.74879      2.13609     11.54815         0.000332     -0.000117     -0.000332
      0.67825      6.01094      5.37527        -0.001110      0.000049     -0.000301
      2.48627      1.53223      6.79199        -0.001244      0.000537     -0.000261
      0.44421      3.28861      4.38879         0.000084      0.000239      0.000085
     -0.31442      4.71568     10.10463        -0.000133      0.000010     -0.000161
      1.06046      8.98283      1.05610        -0.000183     -0.000263      0.000596
      2.46200      7.71498      7.67899         0.001331      0.000180      0.000470
      5.63510      2.61462      6.64332         0.001110     -0.000049      0.000301
      3.82707      7.09333      5.22661         0.001244     -0.000537      0.000261
      2.57012      1.14885     11.39982         0.000196      0.000884      0.001221
      0.56455      6.48946      0.47044        -0.000332      0.000117      0.000332
      0.78887      7.18373      2.99074        -0.000626      0.000331     -0.000062
      1.89692      2.47188      9.18821         0.000276     -0.000373      0.000041
      4.41642      6.15368      2.83038        -0.000276      0.000373     -0.000041
      5.52448      1.44183      9.02785         0.000626     -0.000331      0.000062
      6.62777      3.90988      1.91396         0.000133     -0.000010      0.000161
      5.86913      5.33695      7.62980        -0.000084     -0.000239     -0.000085
      3.85134      0.91058      4.33960        -0.001331     -0.000180     -0.000470
      5.25289     -0.35727     10.96249         0.000183      0.000263     -0.000596
      3.43925     -0.00135     -0.00039         0.000000      0.000000      0.000000
      3.43133     -0.29714      6.00803         0.000000      0.000000      0.000000
     -0.27465      4.60992      0.00127         0.000000      0.000000      0.000000
     -0.28258      4.31413      6.00969         0.000000      0.000000      0.000000
      6.75037      1.59205      3.84148        -0.000153     -0.000610     -0.000209
     -0.43702      7.03351      8.17711         0.000153      0.000610      0.000209
      5.43880      2.44634      1.80369        -0.000446      0.000114      0.000037
      4.64013      7.18464     10.14007        -0.000023      0.000323      0.000026
      0.87454      6.17921     10.21490         0.000446     -0.000114     -0.000037
      1.67321      1.44092      1.87852         0.000023     -0.000323     -0.000026
      4.40842      2.73262      4.42226        -0.000052      0.000519     -0.000157
      1.90492      5.89294      7.59633         0.000052     -0.000519      0.000157
      3.57701      5.69410      4.37839        -0.000125      0.000708     -0.000161
      2.82100      2.69951     10.83083         0.000426     -0.000649     -0.000473
     -0.01956      7.70666      1.46602         0.000435     -0.000046     -0.000175
      6.30056      1.20977      7.29492         0.000218     -0.001050      0.000595
      6.33290      0.91890     10.55257        -0.000435      0.000046      0.000175
      3.49234      5.92605      1.18777        -0.000426      0.000649      0.000473
      2.73633      2.93146      7.64021         0.000125     -0.000708      0.000161
      0.01278      7.41579      4.72367        -0.000218      0.001050     -0.000595
      5.27549      4.45382      8.99682         0.000281     -0.000729      0.000282
      4.36067     -0.10433      3.05294         0.000221      0.000504      0.000331
      1.95267      8.72989      8.96566        -0.000221     -0.000504     -0.000331
      1.03786      4.17174      3.02178        -0.000281      0.000729     -0.000282
 -----------------------------------------------------------------------------------
    total drift:                                0.000000      0.000000      0.000000
```

Strain 1 reversed is ε₁ = −1%.

```
point 1
DAV:  11    -0.515095987374E+03   -0.17076E-05   -0.12670E-05  3056   0.293E-02
   1 F= -.51509599E+03 E0= -.51509599E+03  d E =-.300704E-11
  in kB      14.55959     5.49191     2.80227     0.25465     1.14131     0.85257
  largest force 426.8 meV/Å
point 2
DAV:  12    -0.515116471986E+03   -0.77715E-06   -0.10106E-05  2856   0.191E-02
   1 F= -.51511647E+03 E0= -.51511647E+03  d E =-.214036E-27
  in kB       0.47482    -1.26675    -1.44781     0.43806    -0.25050     0.09837
  largest force 87.9 meV/Å
point 3
DAV:  12    -0.515109283796E+03   -0.21841E-05   -0.18670E-05  3648   0.194E-02
   1 F= -.51510928E+03 E0= -.51510928E+03  d E =-.567554E-15
  in kB      -1.78263    -3.18893    -3.63676     0.59424     0.09651     0.55039
  largest force 169.9 meV/Å
point 4
DAV:  12    -0.515124472080E+03   -0.10614E-05   -0.91311E-06  2832   0.170E-02
   1 F= -.51512447E+03 E0= -.51512447E+03  d E =-.644110E-28
  in kB       2.10067    -0.35958    -1.01015     0.74177     0.01628     0.27245
  largest force 33.5 meV/Å
point 5
DAV:  14    -0.515125590963E+03    0.73152E-07   -0.27151E-07  2048   0.246E-03
   1 F= -.51512559E+03 E0= -.51512559E+03  d E =-.846290E-11
  in kB       1.82961    -0.83101    -1.53728     0.39164     0.18305     0.38965
  largest force 8.1 meV/Å
point 6
DAV:  14    -0.515125695789E+03    0.14239E-07   -0.20143E-07  2048   0.192E-03
   1 F= -.51512570E+03 E0= -.51512570E+03  d E =-.834175E-29
  in kB       1.78532    -0.88999    -1.52172     0.61664     0.13395     0.29724
  largest force 11.2 meV/Å
point 7
DAV:  14    -0.515125836853E+03   -0.87603E-08   -0.97463E-08  2040   0.127E-03
   1 F= -.51512584E+03 E0= -.51512584E+03  d E =-.772687E-29
  in kB       1.90589    -0.82351    -1.47556     0.53794     0.13841     0.34125
  largest force 2.7 meV/Å
point 8
DAV:  14    -0.515125839119E+03   -0.57080E-08   -0.67392E-08  2000   0.105E-03
   1 F= -.51512584E+03 E0= -.51512584E+03  d E =-.676889E-29
  in kB       1.90880    -0.81155    -1.46672     0.53934     0.15189     0.35202
  largest force 2.1 meV/Å
point 9
DAV:  14    -0.515125839134E+03   -0.58208E-10   -0.90250E-10  1928   0.860E-05
   1 F= -.51512584E+03 E0= -.51512584E+03  d E =-.713976E-29
  in kB       1.91184    -0.80897    -1.46465     0.53931     0.15206     0.35171
  largest force 2.1 meV/Å
```

The last point's cell, positions and forces are:

```
  volume of cell :      746.99
      direct lattice vectors                 reciprocal lattice vectors
     6.742300100 -0.002696000 -0.000778200     0.148320872  0.008661648  0.000618258
    -0.538431000  9.219838100  0.002533200     0.000043987  0.108462876  0.005339634
    -0.015543500 -0.591583400 12.016839600     0.000009596 -0.000022304  0.083215470

 POSITION                                       TOTAL-FORCE (eV/Angst)
 -----------------------------------------------------------------------------------
      2.21976      3.10637      2.47586         0.000236      0.000121      0.001177
      0.23696      8.66925      8.70197        -0.000688     -0.000293     -0.001670
      5.95136     -0.04369      3.31662         0.000688      0.000293      0.001670
      3.96857      5.51919      9.54274        -0.000236     -0.000121     -0.001177
      4.51559      5.01978      0.39256         0.000567     -0.000177      0.001185
      4.15166      0.95555      1.69734         0.000404     -0.000699     -0.000546
      0.96061      8.63469      5.24869         0.001042      0.000275      0.000926
      1.53488      4.06138      7.09397        -0.000199      0.000775      0.000270
      4.65344      4.56418      4.92463         0.000199     -0.000775     -0.000270
      5.22771     -0.00913      6.76991        -0.001042     -0.000275     -0.000926
      2.03666      7.67000     10.32126        -0.000404      0.000699      0.000546
      1.67273      3.60578     11.62604        -0.000567      0.000177     -0.001185
      3.65691      7.46612      0.61307        -0.000578     -0.000085     -0.000878
      5.64286      2.12655     11.55604         0.000134      0.000110     -0.000261
      0.67714      6.01511      5.37667        -0.000241     -0.000104     -0.000918
      2.43848      1.52733      6.79159        -0.001281      0.000192     -0.000789
      0.46300      3.28946      4.39575         0.000409      0.000051     -0.000167
     -0.29630      4.70223     10.09602        -0.000867      0.000995      0.000479
      1.00169      9.00031      1.03691         0.000418      0.000319      0.000441
      2.43708      7.71644      7.68471         0.001667     -0.000057     -0.000104
      5.51119      2.61044      6.64192         0.000241      0.000104      0.000918
      3.74984      7.09823      5.22700         0.001281     -0.000192      0.000789
      2.53141      1.15944     11.40552         0.000578      0.000085      0.000878
      0.54547      6.49901      0.46255        -0.000134     -0.000110      0.000261
      0.80085      7.19950      2.98500         0.000350     -0.000235      0.000291
      1.85612      2.47119      9.19011         0.001010     -0.000403     -0.000151
      4.33220      6.15437      2.82848        -0.001010      0.000403      0.000151
      5.38747      1.42606      9.03359        -0.000350      0.000235     -0.000291
      6.48462      3.92333      1.92257         0.000867     -0.000995     -0.000479
      5.72533      5.33610      7.62285        -0.000409     -0.000051      0.000167
      3.75124      0.90912      4.33389        -0.001667      0.000057      0.000104
      5.18664     -0.37476     10.98168        -0.000418     -0.000319     -0.000441
      3.37115     -0.00135     -0.00039         0.000000      0.000000      0.000000
      3.36338     -0.29714      6.00803         0.000000      0.000000      0.000000
     -0.26922      4.60992      0.00127         0.000000      0.000000      0.000000
     -0.27699      4.31413      6.00969         0.000000      0.000000      0.000000
     -0.09737      1.58894      3.85888        -0.000068     -0.000160     -0.000196
      6.28569      7.03662      8.15971         0.000068      0.000160      0.000196
      5.34080      2.43228      1.80434        -0.000679      0.000507      0.000249
      4.56421      7.16201     10.16298         0.000168     -0.000319      0.000237
      0.84753      6.19328     10.21425         0.000679     -0.000507     -0.000249
      1.62411      1.46355      1.85561        -0.000168      0.000319     -0.000237
      4.30150      2.73416      4.40108        -0.000005      0.000406     -0.000154
      1.88683      5.89140      7.61752         0.000005     -0.000406      0.000154
      3.48846      5.70231      4.37634        -0.001025      0.000216     -0.000005
      2.79597      2.70375     10.82731         0.000663     -0.000406     -0.000301
     -0.04383      7.70514      1.47044        -0.001132      0.000052     -0.001426
      6.19488      1.21954      7.30544         0.001986      0.000247      0.000645
      6.23215      0.92042     10.54816         0.001132     -0.000052      0.001426
      3.39236      5.92181      1.19129        -0.000663      0.000406      0.000301
      2.69987      2.92325      7.64226         0.001025     -0.000216      0.000005
     -0.00656      7.40602      4.71316        -0.001986     -0.000247     -0.000645
      5.15625      4.44417      8.99334         0.000742     -0.001301      0.000415
      4.25886     -0.11425      3.05628         0.000377     -0.000430     -0.001475
      1.92947      8.73981      8.96231        -0.000377      0.000430      0.001475
      1.03208      4.18139      3.02526        -0.000742      0.001301     -0.000415
 -----------------------------------------------------------------------------------
    total drift:                                0.000000      0.000000     -0.000000
```

Strain 2 is ε₂ = 1%.

```
point 1
DAV:  11    -0.515067030256E+03   -0.10486E-05   -0.99183E-06  3008   0.293E-02
   1 F= -.51506703E+03 E0= -.51506703E+03  d E =-.874435E-28
  in kB     -12.83701   -34.10156   -13.17752    -1.66451    -2.32297     0.06471
  largest force 435.3 meV/Å
point 2
DAV:  11    -0.515112392888E+03    0.21992E-06   -0.20431E-05  3712   0.331E-02
   1 F= -.51511239E+03 E0= -.51511239E+03  d E =-.292915E-21
  in kB      -6.58799   -13.40873    -8.19127     0.28047    -0.85008    -0.21472
  largest force 26.8 meV/Å
point 3
DAV:   9    -0.515113214899E+03    0.22770E-05   -0.17542E-05  4416   0.288E-02
   1 F= -.51511321E+03 E0= -.51511321E+03  d E =-.319745E-21
  in kB      -6.28569   -14.30600    -7.50560    -0.07122    -0.74740    -0.26563
  largest force 20.8 meV/Å
point 4
DAV:   8    -0.515113528615E+03    0.65253E-06   -0.48893E-06  2368   0.171E-02
   1 F= -.51511353E+03 E0= -.51511353E+03  d E =-.505404E-21
  in kB      -6.55581   -14.67628    -7.79822    -0.04486    -0.82597    -0.26852
  largest force 3.7 meV/Å
point 5
DAV:  14    -0.515112781781E+03    0.27358E-07   -0.31657E-07  2048   0.237E-03
   1 F= -.51511278E+03 E0= -.51511278E+03  d E =-.234817E-21
  in kB      -6.76058   -14.75199    -8.27142     0.12533    -0.91189    -0.23803
  largest force 14.2 meV/Å
point 6
DAV:  14    -0.515113530124E+03   -0.20773E-07   -0.16605E-07  2048   0.177E-03
   1 F= -.51511353E+03 E0= -.51511353E+03  d E =-.648517E-21
  in kB      -6.57598   -14.54233    -7.90205     0.02426    -0.84044    -0.25711
  largest force 2.2 meV/Å
point 7
DAV:  14    -0.515113530119E+03    0.33469E-09   -0.12728E-09  2000   0.111E-04
   1 F= -.51511353E+03 E0= -.51511353E+03  d E =-.762047E-21
  in kB      -6.57543   -14.54184    -7.90148     0.02392    -0.84022    -0.25737
  largest force 2.2 meV/Å
```

The last point's cell, positions and forces are:

```
  volume of cell :      762.08
      direct lattice vectors                 reciprocal lattice vectors
     6.810404100 -0.002723000 -0.000778200     0.146837665  0.008575889  0.000618258
    -0.543869700  9.312036500  0.002533200     0.000043547  0.107388986  0.005339633
    -0.015700500 -0.597499200 12.016839600     0.000009500 -0.000022083  0.083215470

 POSITION                                       TOTAL-FORCE (eV/Angst)
 -----------------------------------------------------------------------------------
      2.21508      3.09686      2.48022        -0.000857      0.001014      0.000663
      0.22828      8.73901      8.69044        -0.000127      0.000268      0.001070
      6.02255     -0.02720      3.32816         0.000127     -0.000268     -0.001070
      4.03575      5.61495      9.53837         0.000857     -0.001014     -0.000663
      4.58265      5.10113      0.38642        -0.000001      0.001750      0.000132
      4.21751      0.96323      1.69584        -0.000280      0.000093      0.000582
      1.00691      8.68578      5.23995        -0.000338     -0.000712     -0.000741
      1.55292      4.10952      7.10517         0.000488     -0.000319      0.000041
      4.69791      4.60230      4.91342        -0.000488      0.000319     -0.000041
      5.24392      0.02604      6.77864         0.000338      0.000712      0.000741
      2.03333      7.74858     10.32275         0.000280     -0.000093     -0.000582
      1.66819      3.61069     11.63217         0.000001     -0.001750     -0.000132
      3.71312      7.55334      0.60732        -0.000245     -0.000241      0.001920
      5.69013      2.15216     11.55089        -0.000374     -0.000097     -0.000362
      0.67364      6.06512      5.37639        -0.000608      0.000669     -0.001091
      2.44406      1.56716      6.78031        -0.000050      0.000778      0.001866
      0.44979      3.32437      4.39057         0.000081     -0.000452     -0.000421
     -0.30362      4.76876     10.10480        -0.000789      0.000331      0.000307
      1.04877      9.06224      1.06613        -0.000398      0.000219     -0.000139
      2.44192      7.79032      7.68259        -0.001446      0.000327      0.000032
      5.57719      2.64669      6.64220         0.000608     -0.000669      0.001091
      3.80678      7.14466      5.23829         0.000050     -0.000778     -0.001866
      2.53772      1.15848     11.41127         0.000245      0.000241     -0.001920
      0.56071      6.55965      0.46770         0.000374      0.000097      0.000362
      0.80492      7.23860      2.99012        -0.000160      0.000189     -0.000228
      1.86550      2.48341      9.19324         0.000586      0.001556     -0.000789
      4.38533      6.22841      2.82536        -0.000586     -0.001556      0.000789
      5.44592      1.47321      9.02847         0.000160     -0.000189      0.000228
      6.55446      3.94306      1.91380         0.000789     -0.000331     -0.000307
      5.80104      5.38745      7.62803        -0.000081      0.000452      0.000421
      3.80891      0.92150      4.33601         0.001446     -0.000327     -0.000032
      5.20207     -0.35042     10.95246         0.000398     -0.000219      0.000139
      3.40520     -0.00136     -0.00039         0.000000     -0.000000      0.000000
      3.39735     -0.30011      6.00803         0.000000     -0.000000      0.000000
     -0.27193      4.65602      0.00127         0.000000     -0.000000      0.000000
     -0.27979      4.35727      6.00969         0.000000     -0.000000      0.000000
      6.69901      1.61577      3.85820         0.000187      0.000375     -0.000177
     -0.44818      7.09604      8.16039        -0.000187     -0.000375      0.000177
      5.40410      2.44945      1.79656        -0.000168      0.000177     -0.000089
      4.60953      7.26886     10.14490        -0.000507      0.000464     -0.000017
      0.84674      6.26236     10.22204         0.000168     -0.000177      0.000089
      1.64131      1.44295      1.87370         0.000507     -0.000464      0.000017
      4.34984      2.75849      4.40722        -0.000084      0.000161     -0.000169
      1.90100      5.95333      7.61138         0.000084     -0.000161      0.000169
      3.54184      5.75811      4.37236         0.000704      0.000461      0.002039
      2.79383      2.70759     10.83732         0.000429     -0.000690      0.001079
     -0.01644      7.77216      1.47528         0.000678     -0.000077     -0.000888
      6.23585      1.24110      7.29994        -0.000709      0.000321     -0.000440
      6.26727      0.93966     10.54331        -0.000678      0.000077      0.000888
      3.45701      6.00423      1.18128        -0.000429      0.000690     -0.001079
      2.70900      2.95371      7.64623        -0.000704     -0.000461     -0.002039
      0.01499      7.47072      4.71865         0.000709     -0.000321      0.000440
      5.20944      4.51870      9.00518         0.000220      0.000601     -0.000381
      4.33169     -0.10042      3.06028        -0.000571      0.000695      0.000117
      1.91915      8.81224      8.95831         0.000571     -0.000695     -0.000117
      1.04139      4.19311      3.01341        -0.000220     -0.000601      0.000381
 -----------------------------------------------------------------------------------
    total drift:                                0.000000      0.000000      0.000000
```

Strain 2 reversed is ε₂ = −1%.

```
point 1
DAV:  12    -0.515063295051E+03    0.16616E-06   -0.77108E-06  2776   0.246E-02
   1 F= -.51506330E+03 E0= -.51506330E+03  d E =-.477370E-17
  in kB       5.41914    28.65208     6.00297     2.00481     2.48413     0.02571
  largest force 474.0 meV/Å
point 2
DAV:  12    -0.515108456495E+03   -0.53747E-06   -0.77400E-06  2648   0.180E-02
   1 F= -.51510846E+03 E0= -.51510846E+03  d E =-.148691E-16
  in kB      -0.97656     6.58156     1.12495    -0.20488     0.89408     0.21802
  largest force 40.0 meV/Å
point 3
DAV:  11    -0.515109121154E+03   -0.19784E-06   -0.57708E-06  2624   0.180E-02
   1 F= -.51510912E+03 E0= -.51510912E+03  d E =-.114559E-13
  in kB      -0.83073     7.28953     0.13058     0.27811     0.79423     0.37476
  largest force 35.9 meV/Å
point 4
DAV:  10    -0.515110809321E+03    0.15479E-05   -0.19080E-05  4056   0.346E-02
   1 F= -.51511081E+03 E0= -.51511081E+03  d E =-.255835E-28
  in kB      -1.31308     8.16303     0.53092     0.08819     0.82532     0.19637
  largest force 20.3 meV/Å
point 5
DAV:  14    -0.515110972562E+03   -0.25935E-07   -0.20074E-07  2048   0.198E-03
   1 F= -.51511097E+03 E0= -.51511097E+03  d E =-.800242E-29
  in kB      -0.67934     7.99168     0.91039    -0.06285     0.94545     0.31035
  largest force 25.1 meV/Å
point 6
DAV:  14    -0.515111548938E+03    0.36573E-07   -0.23683E-07  2048   0.224E-03
   1 F= -.51511155E+03 E0= -.51511155E+03  d E =-.347746E-26
  in kB      -0.91731     7.81069     0.68699     0.14759     0.85150     0.26649
  largest force 6.7 meV/Å
point 7
DAV:  14    -0.515111554765E+03   -0.45911E-08   -0.99596E-08  2048   0.129E-03
   1 F= -.51511155E+03 E0= -.51511155E+03  d E =-.118882E-25
  in kB      -0.98475     7.87851     0.64899     0.02022     0.86976     0.26886
  largest force 7.1 meV/Å
point 8
DAV:  14    -0.515111618043E+03   -0.98480E-08   -0.63601E-08  2000   0.104E-03
   1 F= -.51511162E+03 E0= -.51511162E+03  d E =-.289834E-25
  in kB      -0.95108     7.87115     0.67954     0.06879     0.86501     0.27473
  largest force 1.0 meV/Å
point 9
DAV:  14    -0.515111618050E+03   -0.50204E-09   -0.73339E-10  1936   0.768E-05
   1 F= -.51511162E+03 E0= -.51511162E+03  d E =-.382765E-25
  in kB      -0.95132     7.87102     0.67927     0.06883     0.86493     0.27478
  largest force 1.0 meV/Å
```

The last point's cell, positions and forces are:

```
  volume of cell :      746.99
      direct lattice vectors                 reciprocal lattice vectors
     6.810404100 -0.002669000 -0.000778200     0.146837665  0.008749139  0.000618258
    -0.543869700  9.127639700  0.002533200     0.000043546  0.109558461  0.005339634
    -0.015700500 -0.585667600 12.016839600     0.000009500 -0.000022529  0.083215470

 POSITION                                       TOTAL-FORCE (eV/Angst)
 -----------------------------------------------------------------------------------
      2.23487      3.10304      2.48636        -0.000020     -0.000028      0.000093
      0.26955      8.59286      8.72001        -0.000151     -0.000174      0.000304
      5.98128     -0.05356      3.29858         0.000151      0.000174     -0.000304
      4.01597      5.43627      9.53223         0.000020      0.000028     -0.000093
      4.56058      4.94611      0.40674        -0.000113     -0.000136     -0.000508
      4.17403      0.96261      1.69900        -0.000086      0.000200      0.000035
      0.96604      8.57503      5.24848         0.000125      0.000215     -0.000314
      1.53921      4.01160      7.08155         0.000135      0.000289     -0.000570
      4.71162      4.52770      4.93704        -0.000135     -0.000289      0.000570
      5.28479     -0.03573      6.77012        -0.000125     -0.000215      0.000314
      2.07680      7.57670     10.31959         0.000086     -0.000200     -0.000035
      1.69026      3.59319     11.61185         0.000113      0.000136      0.000508
      3.68885      7.38719      0.62009        -0.000217      0.000408     -0.000182
      5.70374      2.10905     11.55211         0.000070      0.000020      0.000249
      0.68205      5.96090      5.37552        -0.000367      0.000174      0.000600
      2.47954      1.49608      6.80294         0.000145     -0.000298     -0.000220
      0.45897      3.25439      4.39403         0.000024      0.000134     -0.000157
     -0.30885      4.65026     10.09642        -0.000014      0.000185      0.000039
      1.01338      8.92122      1.02761         0.000017      0.000104      0.000036
      2.46176      7.64124      7.68292        -0.000221      0.000087     -0.000049
      5.56878      2.57840      6.64307         0.000367     -0.000174     -0.000600
      3.77129      7.04322      5.21566        -0.000145      0.000298      0.000220
      2.56199      1.15211     11.39851         0.000217     -0.000408      0.000182
      0.54710      6.43025      0.46648        -0.000070     -0.000020     -0.000249
      0.78342      7.14637      2.98686        -0.000082     -0.000187     -0.000084
      1.88922      2.45878      9.18607        -0.000733      0.000150      0.000036
      4.36162      6.08053      2.83252         0.000733     -0.000150     -0.000036
      5.46741      1.39293      9.03174         0.000082      0.000187      0.000084
      6.55969      3.88904      1.92218         0.000014     -0.000185     -0.000039
      5.79187      5.28491      7.62457        -0.000024     -0.000134      0.000157
      3.78907      0.89806      4.33568         0.000221     -0.000087      0.000049
      5.23745     -0.38192     10.99098        -0.000017     -0.000104     -0.000036
      3.40520     -0.00133     -0.00039         0.000000     -0.000000     -0.000000
      3.39735     -0.29417      6.00803         0.000000     -0.000000     -0.000000
     -0.27193      4.56382      0.00127         0.000000     -0.000000     -0.000000
     -0.27979      4.27099      6.00969         0.000000     -0.000000     -0.000000
      6.69647      1.56351      3.84221        -0.000017     -0.000117      0.000109
     -0.44563      6.97579      8.17638         0.000017      0.000117     -0.000109
      5.37585      2.42889      1.81136        -0.000179      0.000111      0.000039
      4.59475      7.07810     10.15770         0.000083      0.000058      0.000166
      0.87499      6.11042     10.20723         0.000179     -0.000111     -0.000039
      1.65608      1.46120      1.86090        -0.000083     -0.000058     -0.000166
      4.35980      2.70694      4.41508         0.000028      0.000007      0.000013
      1.89104      5.83236      7.60352        -0.000028     -0.000007     -0.000013
      3.52422      5.63597      4.38164        -0.000037     -0.000021     -0.000866
      2.82476      2.69615     10.82157         0.000118      0.000347     -0.000889
     -0.04851      7.64097      1.46237         0.000036      0.000103      0.000109
      6.26103      1.18856      7.29890        -0.000131      0.000139     -0.000028
      6.29934      0.89833     10.55623        -0.000036     -0.000103     -0.000109
      3.42607      5.84315      1.19702        -0.000118     -0.000347      0.000889
      2.72662      2.90333      7.63695         0.000037      0.000021      0.000866
     -0.01019      7.35075      4.71970         0.000131     -0.000139      0.000028
      5.22113      4.37954      8.98527        -0.000194     -0.000450      0.000073
      4.28764     -0.11844      3.04907        -0.000008     -0.000367      0.000008
      1.96319      8.65774      8.96952         0.000008      0.000367     -0.000008
      1.02970      4.15977      3.03333         0.000194      0.000450     -0.000073
 -----------------------------------------------------------------------------------
    total drift:                                0.000000      0.000000     -0.000000
```

Strain 3 is ε₃ = 1%.

```
point 1
DAV:  11    -0.515092524681E+03   -0.19491E-05   -0.92713E-06  2872   0.238E-02
   1 F= -.51509252E+03 E0= -.51509252E+03  d E =-.514660E-20
  in kB     -10.44469   -13.16029   -23.52587     0.29734    -0.22257     0.34067
  largest force 245.4 meV/Å
point 2
DAV:  11    -0.515112180331E+03   -0.60202E-06   -0.22664E-05  3752   0.306E-02
   1 F= -.51511218E+03 E0= -.51511218E+03  d E =-.174519E-28
  in kB      -6.37660    -8.32133   -14.19347    -0.00913    -0.25779    -0.26068
  largest force 23.5 meV/Å
point 3
DAV:  11    -0.515111116265E+03   -0.17451E-06   -0.79938E-06  2800   0.216E-02
   1 F= -.51511112E+03 E0= -.51511112E+03  d E =-.840467E-12
  in kB      -4.69633    -6.61679   -13.46503     0.00670    -0.09096    -0.00928
  largest force 49.5 meV/Å
point 4
DAV:  11    -0.515113791851E+03    0.12442E-06   -0.12352E-05  3784   0.228E-02
   1 F= -.51511379E+03 E0= -.51511379E+03  d E =-.376744E-27
  in kB      -5.93919    -7.82334   -14.31658     0.01392    -0.18660    -0.13464
  largest force 6.7 meV/Å
point 5
DAV:  14    -0.515113970116E+03    0.94442E-08   -0.14133E-07  2048   0.160E-03
   1 F= -.51511397E+03 E0= -.51511397E+03  d E =-.274173E-25
  in kB      -5.87805    -7.78959   -14.45063     0.03790    -0.18816    -0.12177
  largest force 3.3 meV/Å
point 6
DAV:  14    -0.515114002971E+03   -0.92114E-08   -0.71751E-08  2024   0.915E-04
   1 F= -.51511400E+03 E0= -.51511400E+03  d E =-.584101E-22
  in kB      -5.92154    -7.81446   -14.45585    -0.00387    -0.18940    -0.11361
  largest force 1.1 meV/Å
point 7
DAV:  14    -0.515114002985E+03   -0.11969E-08   -0.11950E-09  1976   0.106E-04
   1 F= -.51511400E+03 E0= -.51511400E+03  d E =-.902376E-19
  in kB      -5.92039    -7.81369   -14.45455    -0.00433    -0.18940    -0.11350
  largest force 1.0 meV/Å
```

The last point's cell, positions and forces are:

```
  volume of cell :      762.08
      direct lattice vectors                 reciprocal lattice vectors
     6.810404100 -0.002696000 -0.000786000     0.146837665  0.008661648  0.000612137
    -0.543869700  9.219838100  0.002558500     0.000043547  0.108462876  0.005286766
    -0.015700500 -0.591583400 12.137008000     0.000009500 -0.000022303  0.082391554

 POSITION                                       TOTAL-FORCE (eV/Angst)
 -----------------------------------------------------------------------------------
      2.21215      3.09532      2.51988         0.000281     -0.000152      0.000523
      0.25875      8.66200      8.80069        -0.000485     -0.000220      0.000212
      5.99209     -0.03644      3.33809         0.000485      0.000220     -0.000212
      4.03868      5.53024      9.61890        -0.000281      0.000152     -0.000523
      4.57674      5.03592      0.40851        -0.000298     -0.000076     -0.000151
      4.18314      0.96597      1.72171         0.000109     -0.000543     -0.000211
      0.99185      8.62356      5.29500        -0.000463     -0.000176     -0.000400
      1.55761      4.06048      7.16015         0.000050      0.000546     -0.000814
      4.69322      4.56508      4.97863        -0.000050     -0.000546      0.000814
      5.25898      0.00200      6.84378         0.000463      0.000176      0.000400
      2.06770      7.65959     10.41707        -0.000109      0.000543      0.000211
      1.67409      3.58964     11.73027         0.000298      0.000076      0.000151
      3.69441      7.47567      0.64364        -0.000189     -0.000231     -0.000388
      5.69127      2.13465     11.64930         0.000115     -0.000224      0.000014
      0.66668      6.01047      5.41596         0.000012      0.000032      0.000059
      2.46469      1.52851      6.87498         0.000051     -0.000218      0.000185
      0.42997      3.29711      4.42188        -0.000247     -0.000140      0.000150
     -0.30401      4.71940     10.21389        -0.000322      0.000320      0.000170
      1.03132      8.99271      1.05699        -0.000307     -0.000544      0.000246
      2.45471      7.71376      7.76211         0.000125      0.000007     -0.000285
      5.58415      2.61509      6.72282        -0.000012     -0.000032     -0.000059
      3.78614      7.09705      5.26380        -0.000051      0.000218     -0.000185
      2.55642      1.14989     11.49514         0.000189      0.000231      0.000388
      0.55956      6.49091      0.48948        -0.000115      0.000224     -0.000014
      0.80774      7.20358      3.01806        -0.000167      0.000138      0.000039
      1.87754      2.47798      9.27648        -0.000756      0.000144      0.000399
      4.37330      6.14758      2.86230         0.000756     -0.000144     -0.000399
      5.44309      1.42198      9.12072         0.000167     -0.000138     -0.000039
      6.55484      3.90616      1.92489         0.000322     -0.000320     -0.000170
      5.82086      5.32845      7.71690         0.000247      0.000140     -0.000150
      3.79613      0.91180      4.37667        -0.000125     -0.000007      0.000285
      5.21951     -0.36715     11.08179         0.000307      0.000544     -0.000246
      3.40520     -0.00135     -0.00039         0.000000     -0.000000      0.000000
      3.39735     -0.29714      6.06811         0.000000      0.000000      0.000000
     -0.27193      4.60992      0.00128         0.000000      0.000000      0.000000
     -0.27979      4.31413      6.06978         0.000000     -0.000000      0.000000
      6.67961      1.59528      3.88020        -0.000062     -0.000208      0.000114
     -0.42878      7.03028      8.25858         0.000062      0.000208     -0.000114
      5.38605      2.43347      1.81665        -0.000376      0.000264      0.000150
      4.60482      7.17817     10.24608         0.000464     -0.000024      0.000352
      0.86478      6.19209     10.32213         0.000376     -0.000264     -0.000150
      1.64601      1.44739      1.89270        -0.000464      0.000024     -0.000352
      4.34215      2.73550      4.46146        -0.000210      0.000106      0.000110
      1.90868      5.89006      7.67732         0.000210     -0.000106     -0.000110
      3.52902      5.69955      4.41270        -0.000166      0.000337     -0.000872
      2.80581      2.70065     10.92797        -0.000329     -0.000351     -0.000276
     -0.02376      7.70286      1.49261         0.000268      0.000479     -0.000099
      6.24375      1.21356      7.38575        -0.000521     -0.000434     -0.000292
      6.27459      0.92270     10.64617        -0.000268     -0.000479      0.000099
      3.44502      5.92490      1.21081         0.000329      0.000351      0.000276
      2.72181      2.92601      7.72608         0.000166     -0.000337      0.000872
      0.00708      7.41199      4.75303         0.000521      0.000434      0.000292
      5.23202      4.45129      9.09127         0.000253     -0.000586      0.000318
      4.29934     -0.10317      3.08556        -0.000112      0.000168      0.000177
      1.95149      8.72873      9.05322         0.000112     -0.000168     -0.000177
      1.01881      4.17427      3.04751        -0.000253      0.000586     -0.000318
 -----------------------------------------------------------------------------------
    total drift:                                0.000000     -0.000000      0.000000
```

Strain 3 reversed is ε₃ = −1%.

```
point 1
DAV:  12    -0.515091170505E+03    0.36392E-06   -0.64100E-06  2784   0.227E-02
   1 F= -.51509117E+03 E0= -.51509117E+03  d E =-.157985E-15
  in kB       2.80743     6.04281    17.03080    -0.25561     0.07424    -0.35084
  largest force 261.7 meV/Å
point 2
DAV:  11    -0.515111361296E+03   -0.76515E-06   -0.17699E-05  3608   0.298E-02
   1 F= -.51511136E+03 E0= -.51511136E+03  d E =-.162740E-18
  in kB      -1.46253     0.95523     7.16794     0.19609     0.09578     0.21059
  largest force 24.7 meV/Å
point 3
DAV:  11    -0.515111247042E+03    0.12679E-06   -0.71090E-06  2792   0.214E-02
   1 F= -.51511125E+03 E0= -.51511125E+03  d E =-.716919E-16
  in kB      -2.09534    -0.04151     7.13828     0.08455     0.07785     0.04005
  largest force 37.8 meV/Å
point 4
DAV:  10    -0.515113046716E+03    0.12491E-06   -0.63890E-06  2544   0.163E-02
   1 F= -.51511305E+03 E0= -.51511305E+03  d E =-.267485E-16
  in kB      -1.48929     0.69167     7.64028     0.05928     0.11881     0.11257
  largest force 5.2 meV/Å
point 5
DAV:  14    -0.515113044209E+03   -0.25440E-07   -0.10316E-07  2048   0.123E-03
   1 F= -.51511304E+03 E0= -.51511304E+03  d E =-.450165E-15
  in kB      -1.61460     0.80953     7.65581     0.12567     0.05683     0.10970
  largest force 4.7 meV/Å
point 6
DAV:  14    -0.515113079397E+03   -0.22406E-07   -0.96906E-08  2000   0.108E-03
   1 F= -.51511308E+03 E0= -.51511308E+03  d E =-.229536E-14
  in kB      -1.54861     0.71713     7.59541     0.10407     0.10083     0.12481
  largest force 2.1 meV/Å
point 7
DAV:  14    -0.515113079836E+03    0.25466E-09   -0.52819E-08  2000   0.804E-04
   1 F= -.51511308E+03 E0= -.51511308E+03  d E =-.173480E-13
  in kB      -1.60270     0.65591     7.59668     0.08996     0.09625     0.11650
  largest force 2.7 meV/Å
point 8
DAV:  14    -0.515113094929E+03   -0.49586E-08   -0.59186E-08  1952   0.767E-04
   1 F= -.51511309E+03 E0= -.51511309E+03  d E =-.609251E-13
  in kB      -1.57764     0.71664     7.59450     0.09999     0.08650     0.12504
  largest force 0.9 meV/Å
point 9
DAV:  14    -0.515113094951E+03   -0.72760E-09   -0.11040E-09  1936   0.946E-05
   1 F= -.51511309E+03 E0= -.51511309E+03  d E =-.211671E-12
  in kB      -1.57704     0.71700     7.59496     0.09997     0.08661     0.12496
  largest force 0.5 meV/Å
```

The last point's cell, positions and forces are:

```
  volume of cell :      746.99
      direct lattice vectors                 reciprocal lattice vectors
     6.810404100 -0.002696000 -0.000770400     0.146837665  0.008661648  0.000624503
    -0.543869700  9.219838100  0.002507900     0.000043547  0.108462876  0.005393569
    -0.015700500 -0.591583400 11.896671200     0.000009500 -0.000022304  0.084056030

 POSITION                                       TOTAL-FORCE (eV/Angst)
 -----------------------------------------------------------------------------------
      2.23940      3.10605      2.44672         0.000056      0.000160      0.000390
      0.23655      8.67073      8.61130        -0.000099     -0.000081      0.000014
      6.01429     -0.04517      3.28711         0.000099      0.000081     -0.000014
      4.01143      5.51951      9.45168        -0.000056     -0.000160     -0.000390
      4.56772      5.01432      0.38472         0.000072     -0.000133      0.000188
      4.20983      0.96079      1.67370        -0.000034     -0.000058     -0.000049
      0.98234      8.63699      5.19153         0.000008      0.000076      0.000073
      1.53597      4.05976      7.02594        -0.000052      0.000070      0.000076
      4.71486      4.56580      4.87247         0.000052     -0.000070     -0.000076
      5.26849     -0.01144      6.70688        -0.000008     -0.000076     -0.000073
      2.04100      7.66477     10.22471         0.000034      0.000058      0.000049
      1.68311      3.61124     11.51369        -0.000072      0.000133     -0.000188
      3.70621      7.46630      0.58635        -0.000082     -0.000068     -0.000243
      5.70125      2.12832     11.45273        -0.000051      0.000024     -0.000054
      0.68859      6.01488      5.33568         0.000166     -0.000085      0.000009
      2.45834      1.53132      6.70724        -0.000102     -0.000090      0.000048
      0.47953      3.28127      4.36278        -0.000150      0.000019      0.000028
     -0.30917      4.69872      9.98652        -0.000385      0.000327      0.000127
      1.03239      8.99000      1.03953        -0.000095      0.000124     -0.000051
      2.44523      7.71750      7.60285        -0.000008     -0.000014     -0.000078
      5.56225      2.61068      6.56273        -0.000166      0.000085     -0.000009
      3.79249      7.09424      5.19117         0.000102      0.000090     -0.000048
      2.54462      1.15926     11.31206         0.000082      0.000068      0.000243
      0.54959      6.49724      0.44568         0.000051     -0.000024      0.000054
      0.77909      7.17826      2.95911         0.000117      0.000096      0.000095
      1.87753      2.46310      9.10136         0.000133      0.000068      0.000041
      4.37330      6.16246      2.79705        -0.000133     -0.000068     -0.000041
      5.47174      1.44730      8.93930        -0.000117     -0.000096     -0.000095
      6.56000      3.92684      1.91189         0.000385     -0.000327     -0.000127
      5.77130      5.34428      7.53563         0.000150     -0.000019     -0.000028
      3.80560      0.90806      4.29556         0.000008      0.000014      0.000078
      5.21845     -0.36444     10.85888         0.000095     -0.000124      0.000051
      3.40520     -0.00135     -0.00039        -0.000000     -0.000000      0.000000
      3.39735     -0.29714      5.94795        -0.000000     -0.000000      0.000000
     -0.27193      4.60992      0.00125        -0.000000     -0.000000      0.000000
     -0.27979      4.31413      5.94959        -0.000000     -0.000000      0.000000
     -0.09238      1.58575      3.82148         0.000009     -0.000062     -0.000037
      6.34321      7.03981      8.07693        -0.000009      0.000062      0.000037
      5.39537      2.44531      1.79317        -0.000131      0.000067      0.000032
      4.59744      7.16811     10.05528         0.000018     -0.000015     -0.000025
      0.85546      6.18025     10.10524         0.000131     -0.000067     -0.000032
      1.65340      1.45745      1.84313        -0.000018      0.000015      0.000025
      4.36723      2.73124      4.36095         0.000037      0.000061     -0.000094
      1.88361      5.89431      7.53746        -0.000037     -0.000061      0.000094
      3.53644      5.69720      4.34291        -0.000071     -0.000006      0.000177
      2.81227      2.70251     10.73006         0.000100      0.000004      0.000103
     -0.04044      7.70929      1.44505        -0.000122      0.000074     -0.000207
      6.25305      1.21609      7.21278         0.000171     -0.000012     -0.000108
      6.29127      0.91626     10.45336         0.000122     -0.000074      0.000207
      3.43856      5.92305      1.16835        -0.000100     -0.000004     -0.000103
      2.71440      2.92836      7.55550         0.000071      0.000006     -0.000177
     -0.00222      7.40946      4.68563        -0.000171      0.000012      0.000108
      5.19762      4.44618      8.89869        -0.000015      0.000001      0.000228
      4.32194     -0.11552      3.02380         0.000054     -0.000064      0.000009
      1.92889      8.74108      8.87461        -0.000054      0.000064     -0.000009
      1.05321      4.17938      2.99972         0.000015     -0.000001     -0.000228
 -----------------------------------------------------------------------------------
    total drift:                               -0.000000      0.000000      0.000000
```

Strain 4 is ε₄ = 1.5%.

```
point 1
DAV:  11    -0.515091090036E+03   -0.58426E-06   -0.16673E-05  3336   0.405E-02
   1 F= -.51509109E+03 E0= -.51509109E+03  d E =-.168491E-19
  in kB      -5.63941    -7.07259    -3.91533     0.35226   -13.54656     0.98357
  largest force 416.6 meV/Å
point 2
DAV:  10    -0.515117896351E+03    0.23380E-05   -0.17083E-05  3520   0.414E-02
   1 F= -.51511790E+03 E0= -.51511790E+03  d E =-.995681E-15
  in kB      -4.07941    -4.81952    -3.96448    -0.31758    -5.70664     0.08988
  largest force 23.2 meV/Å
point 3
DAV:  10    -0.515118073937E+03    0.36834E-06   -0.98934E-06  2992   0.238E-02
   1 F= -.51511807E+03 E0= -.51511807E+03  d E =-.178681E-12
  in kB      -4.23613    -4.74861    -3.81311     0.00223    -5.68341     0.02985
  largest force 14.9 meV/Å
point 4
DAV:   9    -0.515118419307E+03    0.17925E-05   -0.13826E-05  3792   0.235E-02
   1 F= -.51511842E+03 E0= -.51511842E+03  d E =-.331832E-12
  in kB      -3.95850    -4.80924    -3.86193    -0.15899    -5.76783     0.08991
  largest force 8.3 meV/Å
point 5
DAV:  14    -0.515118438167E+03   -0.92077E-08   -0.15481E-07  2048   0.157E-03
   1 F= -.51511844E+03 E0= -.51511844E+03  d E =-.151790E-27
  in kB      -4.15139    -4.90576    -3.91859    -0.23760    -5.76507     0.08886
  largest force 8.9 meV/Å
point 6
DAV:  14    -0.515118538691E+03   -0.15596E-07   -0.74985E-08  2024   0.954E-04
   1 F= -.51511854E+03 E0= -.51511854E+03  d E =-.109676E-25
  in kB      -4.11240    -4.86338    -3.91456    -0.16658    -5.74815     0.08703
  largest force 1.2 meV/Å
point 7
DAV:  14    -0.515118538702E+03   -0.10186E-09   -0.87718E-10  1976   0.896E-05
   1 F= -.51511854E+03 E0= -.51511854E+03  d E =-.889788E-24
  in kB      -4.11181    -4.86312    -3.91404    -0.16625    -5.74825     0.08700
  largest force 1.4 meV/Å
```

The last point's cell, positions and forces are:

```
  volume of cell :      754.50
      direct lattice vectors                 reciprocal lattice vectors
     6.810404100 -0.002701800 -0.000798400     0.146837665  0.008657498  0.000553327
    -0.543869700  9.219857100  0.071682000     0.000043546  0.108428928  0.004526417
    -0.015700500 -0.501457100 12.012402700     0.000009500 -0.000646456  0.083220319

 POSITION                                       TOTAL-FORCE (eV/Angst)
 -----------------------------------------------------------------------------------
      2.22297      3.09540      2.51748        -0.000147      0.000317     -0.000218
      0.24143      8.73319      8.78172         0.000081      0.000292     -0.000425
      6.00940     -0.01749      3.30156        -0.000081     -0.000292      0.000425
      4.02787      5.62030      9.56581         0.000147     -0.000317      0.000218
      4.57270      5.02617      0.44505        -0.000154     -0.000174      0.000066
      4.19163      0.97743      1.69956         0.000084      0.000275      0.000201
      0.99735      8.66714      5.28021        -0.000573     -0.000365      0.001187
      1.54685      4.12037      7.11523        -0.000210      0.000026      0.000224
      4.70399      4.59533      4.96806         0.000210     -0.000026     -0.000224
      5.25349      0.04856      6.80308         0.000573      0.000365     -0.001187
      2.05921      7.73827     10.38373        -0.000084     -0.000275     -0.000201
      1.67813      3.68953     11.63823         0.000154      0.000174     -0.000066
      3.69470      7.47034      0.66684         0.000275      0.000148      0.000145
      5.70131      2.21445     11.56837         0.000142     -0.000011     -0.000218
      0.69078      6.04816      5.41868        -0.000105     -0.000319     -0.000079
      2.45593      1.58881      6.80171         0.000075      0.000215      0.000055
      0.45028      3.30868      4.42748         0.000316     -0.000421      0.000109
     -0.31132      4.78980     10.13285         0.000098      0.000007      0.000005
      1.02356      9.00328      1.10096        -0.000268      0.000329     -0.000065
      2.43282      7.77772      7.74201         0.000405      0.000062      0.000278
      5.56005      2.66754      6.66460         0.000105      0.000319      0.000079
      3.79490      7.12689      5.28158        -0.000075     -0.000215     -0.000055
      2.55613      1.24536     11.41645        -0.000275     -0.000148     -0.000145
      0.54952      6.50125      0.51492        -0.000142      0.000011      0.000218
      0.78900      7.20325      3.03562         0.000718      0.000576      0.000433
      1.88301      2.54083      9.20540        -0.000338     -0.000304      0.000223
      4.36782      6.17487      2.87788         0.000338      0.000304     -0.000223
      5.46184      1.51244      9.04767        -0.000718     -0.000576     -0.000433
      6.56215      3.92590      1.95044        -0.000098     -0.000007     -0.000005
      5.80056      5.40702      7.65580        -0.000316      0.000421     -0.000109
      3.81802      0.93797      4.34128        -0.000405     -0.000062     -0.000278
      5.22727     -0.28759     10.98233         0.000268     -0.000329      0.000065
      3.40520     -0.00135     -0.00040        -0.000000      0.000000     -0.000000
      3.39735     -0.25208      6.00580        -0.000000      0.000000     -0.000000
     -0.27193      4.60993      0.03584        -0.000000      0.000000     -0.000000
     -0.27979      4.35920      6.04204        -0.000000      0.000000     -0.000000
     -0.10782      1.60866      3.87192        -0.000137      0.000415      0.000181
      6.35865      7.10703      8.21137         0.000137     -0.000415     -0.000181
      5.38925      2.45366      1.82336         0.000331     -0.000355     -0.000367
      4.60333      7.25900     10.20947         0.000215     -0.000091      0.000317
      0.86158      6.26204     10.25993        -0.000331      0.000355      0.000367
      1.64751      1.45670      1.87382        -0.000215      0.000091     -0.000317
      4.37022      2.76345      4.42736        -0.000087     -0.000018     -0.000154
      1.88062      5.95225      7.65593         0.000087      0.000018      0.000154
      3.53022      5.72979      4.43179        -0.000146     -0.000040      0.000303
      2.80940      2.79226     10.84302         0.000037      0.000496      0.000397
     -0.03805      7.71461      1.51560        -0.000118     -0.000112     -0.000286
      6.24107      1.27195      7.31747        -0.000234     -0.000425      0.000456
      6.28889      1.00108     10.56769         0.000118      0.000112      0.000286
      3.44143      5.92344      1.24026        -0.000037     -0.000496     -0.000397
      2.72062      2.98591      7.65149         0.000146      0.000040     -0.000303
      0.00977      7.44375      4.76581         0.000234      0.000425     -0.000456
      5.20836      4.53294      9.02789         0.000238     -0.000113     -0.000242
      4.31414     -0.08841      3.05869        -0.000189     -0.000170     -0.000116
      1.93669      8.80410      9.02460         0.000189      0.000170      0.000116
      1.04248      4.18276      3.05540        -0.000238      0.000113      0.000242
 -----------------------------------------------------------------------------------
    total drift:                                0.000000     -0.000000      0.000000
```

Strain 4 reversed is ε₄ = −1.5%.

```
point 1
DAV:  12    -0.515091582979E+03    0.14703E-06   -0.60595E-06  2712   0.207E-02
   1 F= -.51509158E+03 E0= -.51509158E+03  d E =-.162578E-26
  in kB      -2.15110     0.21762    -3.37319    -0.29918    13.51105    -1.00114
  largest force 416.8 meV/Å
point 2
DAV:  11    -0.515116641441E+03   -0.44478E-06   -0.17313E-05  3712   0.306E-02
   1 F= -.51511664E+03 E0= -.51511664E+03  d E =-.177475E-22
  in kB      -4.07297    -2.10114    -3.34864     0.52283     5.28762    -0.22560
  largest force 38.7 meV/Å
point 3
DAV:  11    -0.515112041017E+03    0.86831E-06   -0.27969E-05  3928   0.427E-02
   1 F= -.51511204E+03 E0= -.51511204E+03  d E =-.527121E-26
  in kB      -2.86571    -2.89286    -3.69129    -0.15188     4.46067     0.42387
  largest force 91.6 meV/Å
point 4
DAV:  11    -0.515119500281E+03    0.47683E-06   -0.13445E-05  3368   0.306E-02
   1 F= -.51511950E+03 E0= -.51511950E+03  d E =-.190726E-22
  in kB      -3.46481    -2.18247    -3.34605     0.24645     5.64368    -0.07605
  largest force 9.4 meV/Å
point 5
DAV:  14    -0.515119555192E+03    0.36740E-07   -0.11893E-07  2048   0.167E-03
   1 F= -.51511956E+03 E0= -.51511956E+03  d E =-.833522E-23
  in kB      -3.46570    -2.29670    -3.50625     0.24826     5.59737    -0.01551
  largest force 5.0 meV/Å
point 6
DAV:  14    -0.515119613108E+03   -0.11543E-07   -0.67139E-08  2024   0.930E-04
   1 F= -.51511961E+03 E0= -.51511961E+03  d E =-.150859E-22
  in kB      -3.52937    -2.34555    -3.47576     0.20914     5.59780    -0.04733
  largest force 1.1 meV/Å
point 7
DAV:  14    -0.515119613118E+03   -0.10805E-08   -0.85950E-10  1976   0.839E-05
   1 F= -.51511961E+03 E0= -.51511961E+03  d E =-.160813E-22
  in kB      -3.52885    -2.34476    -3.47489     0.20875     5.59779    -0.04742
  largest force 1.2 meV/Å
```

The last point's cell, positions and forces are:

```
  volume of cell :      754.50
      direct lattice vectors                 reciprocal lattice vectors
     6.810404100 -0.002690200 -0.000758000     0.146837665  0.008666772  0.000683259
    -0.543869700  9.219819100 -0.066615600     0.000043547  0.108509027  0.006153451
    -0.015700500 -0.681709700 12.021276500     0.000009500  0.000601847  0.083219984

 POSITION                                       TOTAL-FORCE (eV/Angst)
 -----------------------------------------------------------------------------------
      2.22782      3.10563      2.44872        -0.000008     -0.000507     -0.000123
      0.25387      8.59848      8.63220         0.000075     -0.000281     -0.000045
      5.99696     -0.06306      3.32170        -0.000075      0.000281      0.000045
      4.02301      5.42979      9.50518         0.000008      0.000507      0.000123
      4.57126      5.02339      0.34733        -0.000589     -0.000128     -0.000506
      4.19929      0.94962      1.69614        -0.000067      0.000287     -0.000351
      0.97702      8.59431      5.20454        -0.000470     -0.000426     -0.000483
      1.54679      3.99961      7.07028         0.000235      0.000348     -0.000194
      4.70404      4.53581      4.88363        -0.000235     -0.000348      0.000194
      5.27381     -0.05889      6.74937         0.000470      0.000426      0.000483
      2.05154      7.58580     10.25776         0.000067     -0.000287      0.000351
      1.67958      3.51203     11.60658         0.000589      0.000128      0.000506
      3.70532      7.47056      0.56144         0.000185      0.000030     -0.000372
      5.69153      2.04765     11.53592        -0.000014      0.000009     -0.000056
      0.66352      5.97866      5.33334         0.000206     -0.000069      0.000073
      2.46792      1.47160      6.78123         0.000007      0.000188      0.000281
      0.45847      3.27025      4.35693         0.000019      0.000123      0.000058
     -0.30147      4.62805     10.06802         0.000544      0.000023     -0.000069
      1.03933      8.97989      0.99355        -0.000066      0.000077     -0.000185
      2.46570      7.65342      7.62185        -0.000187     -0.000024      0.000546
      5.58732      2.55676      6.62056        -0.000206      0.000069     -0.000073
      3.78291      7.06382      5.17267        -0.000007     -0.000188     -0.000281
      2.54552      1.06486     11.39246        -0.000185     -0.000030      0.000372
      0.55930      6.48777      0.41799         0.000014     -0.000009      0.000056
      0.79773      7.17891      2.94010        -0.000160      0.000077      0.000004
      1.87234      2.40075      9.17328        -0.000606      0.000122      0.000219
      4.37849      6.13467      2.78063         0.000606     -0.000122     -0.000219
      5.45311      1.35651      9.01380         0.000160     -0.000077     -0.000004
      6.55230      3.90737      1.88588        -0.000544     -0.000023      0.000069
      5.79236      5.26517      7.59697        -0.000019     -0.000123     -0.000058
      3.78514      0.88200      4.33205         0.000187      0.000024     -0.000546
      5.21151     -0.44447     10.96035         0.000066     -0.000077      0.000185
      3.40520     -0.00135     -0.00038        -0.000000     -0.000000     -0.000000
      3.39735     -0.34220      6.01026        -0.000000     -0.000000     -0.000000
     -0.27193      4.60991     -0.03331        -0.000000     -0.000000      0.000000
     -0.27979      4.26905      5.97733        -0.000000     -0.000000     -0.000000
      6.69484      1.57283      3.82856        -0.000024     -0.000026      0.000103
     -0.44401      6.96258      8.12534         0.000024      0.000026     -0.000103
      5.39047      2.42605      1.78546         0.000235      0.000073     -0.000142
      4.59902      7.08730     10.09295         0.000005     -0.000042      0.000300
      0.86036      6.10937     10.16844        -0.000235     -0.000073      0.000142
      1.65181      1.44812      1.86096        -0.000005      0.000042     -0.000300
      4.34033      2.70370      4.39521         0.000040     -0.000021      0.000142
      1.91051      5.83172      7.55870        -0.000040      0.000021     -0.000142
      3.53495      5.66650      4.32293         0.000053      0.000263     -0.000254
      2.80917      2.61151     10.81561        -0.000262      0.000032     -0.000294
     -0.02665      7.69776      1.42056         0.000127      0.000231      0.000365
      6.25608      1.15686      7.28255        -0.000484     -0.000330     -0.001005
      6.27748      0.83766     10.53334        -0.000127     -0.000231     -0.000365
      3.44167      5.92391      1.13829         0.000262     -0.000032      0.000294
      2.71589      2.86892      7.63097        -0.000053     -0.000263      0.000254
     -0.00525      7.37856      4.67135         0.000484      0.000330      0.001005
      5.22161      4.36442      8.96235        -0.000092      0.000084      0.000177
      4.30691     -0.12986      3.05083        -0.000106     -0.000163      0.000427
      1.94392      8.66528      8.90307         0.000106      0.000163     -0.000427
      1.02923      4.17100      2.99155         0.000092     -0.000084     -0.000177
 -----------------------------------------------------------------------------------
    total drift:                               -0.000000     -0.000000      0.000000
```

Strain 5 is ε₅ = 1.5%.

```
point 1
DAV:  11    -0.515106655904E+03   -0.25529E-06   -0.12667E-05  2968   0.313E-02
   1 F= -.51510666E+03 E0= -.51510666E+03  d E =-.276606E-12
  in kB      -5.05220    -3.75380    -3.27662    -1.60957     0.96255    -9.11111
  largest force 320.6 meV/Å
point 2
DAV:  10    -0.515124855306E+03    0.13156E-05   -0.20390E-05  3736   0.401E-02
   1 F= -.51512486E+03 E0= -.51512486E+03  d E =-.908208E-27
  in kB      -4.44515    -4.01826    -3.98676    -0.38772    -0.00261    -3.53407
  largest force 28.1 meV/Å
point 3
DAV:  11    -0.515118511032E+03   -0.92781E-06   -0.16550E-05  3288   0.309E-02
   1 F= -.51511851E+03 E0= -.51511851E+03  d E =-.622250E-23
  in kB      -3.71858    -4.01597    -3.34553    -0.34515    -0.20129    -2.87437
  largest force 75.9 meV/Å
point 4
DAV:  11    -0.515125981230E+03   -0.15639E-06   -0.64788E-06  2552   0.192E-02
   1 F= -.51512598E+03 E0= -.51512598E+03  d E =-.274406E-22
  in kB      -4.09697    -3.79984    -3.55920    -0.41853    -0.00530    -3.69853
  largest force 6.2 meV/Å
point 5
DAV:  14    -0.515125864846E+03   -0.88403E-09   -0.13247E-07  2048   0.150E-03
   1 F= -.51512586E+03 E0= -.51512586E+03  d E =-.172994E-22
  in kB      -4.10808    -3.96537    -3.78653    -0.45994    -0.01114    -3.65600
  largest force 7.5 meV/Å
point 6
DAV:  14    -0.515126048617E+03   -0.99790E-08   -0.82551E-08  2048   0.123E-03
   1 F= -.51512605E+03 E0= -.51512605E+03  d E =-.693787E-22
  in kB      -4.28381    -4.02468    -3.80427    -0.43083    -0.02850    -3.64195
  largest force 3.4 meV/Å
point 7
DAV:  14    -0.515126057140E+03   -0.83310E-09   -0.50990E-08  2000   0.798E-04
   1 F= -.51512606E+03 E0= -.51512606E+03  d E =-.106981E-21
  in kB      -4.26971    -4.00308    -3.80874    -0.42457     0.00050    -3.62994
  largest force 3.4 meV/Å
point 8
DAV:  14    -0.515126069752E+03   -0.11729E-07   -0.74958E-08  1976   0.799E-04
   1 F= -.51512607E+03 E0= -.51512607E+03  d E =-.927692E-22
  in kB      -4.28076    -4.01835    -3.82632    -0.42023    -0.01427    -3.63141
  largest force 0.8 meV/Å
point 9
DAV:  14    -0.515126069766E+03    0.14552E-09   -0.12063E-09  1928   0.936E-05
   1 F= -.51512607E+03 E0= -.51512607E+03  d E =-.954556E-22
  in kB      -4.28090    -4.01841    -3.82642    -0.42034    -0.01452    -3.63166
  largest force 0.5 meV/Å
```

The last point's cell, positions and forces are:

```
  volume of cell :      754.50
      direct lattice vectors                 reciprocal lattice vectors
     6.810398300 -0.002696000  0.050299800     0.146841287  0.008661648 -0.000483051
    -0.543850700  9.219838100 -0.001545800     0.000003500  0.108462876  0.005339607
     0.074425800 -0.591583400 12.016721800    -0.000614650 -0.000022304  0.083220080

 POSITION                                       TOTAL-FORCE (eV/Angst)
 -----------------------------------------------------------------------------------
      2.24115      3.10743      2.46758        -0.000019      0.000112     -0.000068
      0.31705      8.66157      8.71925        -0.000088     -0.000086      0.000065
      6.02393     -0.03602      3.34622         0.000088      0.000086     -0.000065
      4.09983      5.51813      9.59790         0.000019     -0.000112      0.000068
      4.57277      5.02018      0.43090         0.000053      0.000258     -0.000219
      4.21087      0.96349      1.72695        -0.000075     -0.000007      0.000113
      1.03107      8.63022      5.25299         0.000110     -0.000049     -0.000011
      1.60218      4.05907      7.10158         0.000045      0.000024     -0.000103
      4.73879      4.56649      4.96389        -0.000045     -0.000024      0.000103
      5.30990     -0.00466      6.81248        -0.000110      0.000049      0.000011
      2.13011      7.66207     10.33852         0.000075      0.000007     -0.000113
      1.76820      3.60538     11.63457        -0.000053     -0.000258      0.000219
      3.70482      7.47031      0.64296        -0.000452     -0.000065      0.000132
      5.78052      2.13262     11.59551         0.000082     -0.000019      0.000225
      0.70760      6.01656      5.37729        -0.000198     -0.000059      0.000018
      2.52184      1.53233      6.81241        -0.000183     -0.000090      0.000124
      0.48376      3.29042      4.38651        -0.000027      0.000084      0.000060
     -0.22539      4.70286     10.09542         0.000163     -0.000117      0.000105
      1.03254      8.99171      1.05277        -0.000148      0.000167     -0.000139
      2.51188      7.70863      7.69766        -0.000103     -0.000062      0.000006
      5.63337      2.60900      6.68819         0.000198      0.000059     -0.000018
      3.81914      7.09322      5.25307         0.000183      0.000090     -0.000124
      2.63615      1.15525     11.42252         0.000452      0.000065     -0.000132
      0.56046      6.49294      0.46997        -0.000082      0.000019     -0.000225
      0.81061      7.19438      2.99249        -0.000004      0.000039     -0.000155
      1.95714      2.47563      9.20770        -0.000096      0.000206      0.000071
      4.38383      6.14993      2.85777         0.000096     -0.000206     -0.000071
      5.53037      1.43118      9.07299         0.000004     -0.000039      0.000155
      6.56636      3.92270      1.97005        -0.000163      0.000117     -0.000105
      5.85722      5.33513      7.67897         0.000027     -0.000084     -0.000060
      3.82909      0.91693      4.36781         0.000103      0.000062     -0.000006
      5.30844     -0.36615     11.01270         0.000148     -0.000167      0.000139
      3.40520     -0.00135      0.02515         0.000000      0.000000     -0.000000
      3.44241     -0.29714      6.03351        -0.000000      0.000000     -0.000000
     -0.27193      4.60992     -0.00077         0.000000      0.000000     -0.000000
     -0.23471      4.31413      6.00759        -0.000000     -0.000000     -0.000000
      6.71903      1.59354      3.88932         0.000046      0.000031      0.000042
     -0.37806      7.03202      8.17616        -0.000046     -0.000031     -0.000042
      5.40119      2.44465      1.84487         0.000129      0.000092      0.000023
      4.68419      7.16797     10.20017        -0.000032      0.000062     -0.000092
      0.93978      6.18091     10.22060        -0.000129     -0.000092     -0.000023
      1.65678      1.45759      1.86531         0.000032     -0.000062      0.000092
      4.38915      2.73657      4.44950         0.000033     -0.000022     -0.000076
      1.95182      5.88899      7.61597        -0.000033      0.000022      0.000076
      3.55870      5.69109      4.41287         0.000000     -0.000014      0.000072
      2.89596      2.70164     10.84444        -0.000110      0.000395     -0.000000
     -0.02597      7.70281      1.47450         0.000092     -0.000221      0.000132
      6.30517      1.20620      7.33726         0.000055     -0.000016      0.000052
      6.36694      0.92275     10.59097        -0.000092      0.000221     -0.000132
      3.44501      5.92392      1.22103         0.000110     -0.000395      0.000000
      2.78227      2.93447      7.65261        -0.000000      0.000014     -0.000072
      0.03581      7.41936      4.72822        -0.000055      0.000016     -0.000052
      5.28648      4.44393      9.05012        -0.000251      0.000156     -0.000078
      4.33103     -0.10501      3.08510        -0.000152     -0.000116      0.000217
      2.00994      8.73057      8.98037         0.000152      0.000116     -0.000217
      1.05449      4.18163      3.01536         0.000251     -0.000156      0.000078
 -----------------------------------------------------------------------------------
    total drift:                                0.000000     -0.000000      0.000000
```

Strain 5 reversed is ε₅ = −1.5%.

```
point 1
DAV:  11    -0.515106449124E+03   -0.24528E-05   -0.11307E-05  3168   0.325E-02
   1 F= -.51510645E+03 E0= -.51510645E+03  d E =-.463063E-12
  in kB      -2.73724    -3.80202    -4.31351     1.64344    -1.01764     9.20462
  largest force 330.4 meV/Å
point 2
DAV:  10    -0.515124067396E+03    0.17565E-05   -0.18281E-05  3520   0.437E-02
   1 F= -.51512407E+03 E0= -.51512407E+03  d E =-.952991E-26
  in kB      -3.67099    -3.48379    -3.21673     0.60392    -0.32552     3.41499
  largest force 36.0 meV/Å
point 3
DAV:  11    -0.515122107881E+03   -0.10182E-06   -0.79372E-06  2872   0.235E-02
   1 F= -.51512211E+03 E0= -.51512211E+03  d E =-.943452E-11
  in kB      -2.73548    -2.99557    -3.74154     0.22400     0.28094     2.92450
  largest force 65.8 meV/Å
point 4
DAV:  11    -0.515126085854E+03    0.87082E-07   -0.68326E-06  2664   0.195E-02
   1 F= -.51512609E+03 E0= -.51512609E+03  d E =-.157422E-25
  in kB      -3.37397    -3.20043    -3.41777     0.53224    -0.15458     3.65423
  largest force 7.0 meV/Å
point 5
DAV:  14    -0.515126104595E+03   -0.17215E-07   -0.16682E-07  2008   0.158E-03
   1 F= -.51512610E+03 E0= -.51512610E+03  d E =-.695644E-25
  in kB      -3.26836    -3.18344    -3.43947     0.54345    -0.13048     3.62251
  largest force 3.8 meV/Å
point 6
DAV:  14    -0.515126152220E+03    0.37835E-09   -0.55534E-08  2024   0.102E-03
   1 F= -.51512615E+03 E0= -.51512615E+03  d E =-.157572E-24
  in kB      -3.36337    -3.24776    -3.49310     0.52574    -0.15209     3.62280
  largest force 1.3 meV/Å
point 7
DAV:  14    -0.515126152224E+03    0.64756E-09   -0.71918E-10  2000   0.773E-05
   1 F= -.51512615E+03 E0= -.51512615E+03  d E =-.293424E-24
  in kB      -3.36188    -3.24657    -3.49147     0.52533    -0.15216     3.62293
  largest force 1.1 meV/Å
```

The last point's cell, positions and forces are:

```
  volume of cell :      754.50
      direct lattice vectors                 reciprocal lattice vectors
     6.810409900 -0.002696000 -0.051856200     0.146850563  0.008661648  0.001719638
    -0.543888700  9.219838100  0.006612200     0.000083599  0.108462876  0.005340261
    -0.105826800 -0.591583400 12.016957400     0.000633651 -0.000022303  0.083220222

 POSITION                                       TOTAL-FORCE (eV/Angst)
 -----------------------------------------------------------------------------------
      2.20858      3.09401      2.50014        -0.000125      0.000353     -0.000076
      0.18022      8.67090      8.69332        -0.000368     -0.000211      0.000628
      5.98048     -0.04534      3.27839         0.000368      0.000211     -0.000628
      3.95211      5.53155      9.47157         0.000125     -0.000353      0.000076
      4.57142      5.03025      0.36074        -0.000543      0.000254      0.000056
      4.17942      0.96327      1.66844        -0.000047      0.000056      0.000089
      0.94213      8.63024      5.23529        -0.000022     -0.000858     -0.000532
      1.49317      4.06129      7.08374         0.000089      0.000138     -0.000231
      4.66752      4.56427      4.88797        -0.000089     -0.000138      0.000231
      5.21857     -0.00468      6.73643         0.000022      0.000858      0.000532
      1.98128      7.66229     10.30327         0.000047     -0.000056     -0.000089
      1.58928      3.59531     11.61097         0.000543     -0.000254     -0.000056
      3.69571      7.47158      0.58665        -0.000021      0.000172      0.000320
      5.61191      2.12963     11.50744        -0.000417      0.000137      0.000012
      0.64765      6.00876      5.37346        -0.001033     -0.000063     -0.000047
      2.40166      1.52740      6.77080        -0.000579     -0.000031      0.000729
      0.42271      3.28809      4.39808        -0.000541      0.000467      0.000074
     -0.38656      4.71597     10.10587         0.000135      0.000402     -0.000296
      1.02919      8.99224      1.04109        -0.000621     -0.000278      0.000094
      2.38984      7.72295      7.66722         0.000113      0.000142      0.000297
      5.51305      2.61680      6.59825         0.001033      0.000063      0.000047
      3.75904      7.09816      5.20091         0.000579      0.000031     -0.000729
      2.46499      1.15398     11.38506         0.000021     -0.000172     -0.000320
      0.54879      6.49593      0.46427         0.000417     -0.000137     -0.000012
      0.77784      7.19014      2.98416        -0.000299      0.000384      0.000020
      1.79712      2.46606      9.17107        -0.000101      0.000853     -0.000143
      4.36358      6.15950      2.80065         0.000101     -0.000853      0.000143
      5.38286      1.43542      8.98755         0.000299     -0.000384     -0.000020
      6.54725      3.90958      1.86584        -0.000135     -0.000402      0.000296
      5.73798      5.33747      7.57363         0.000541     -0.000467     -0.000074
      3.77086      0.90261      4.30450        -0.000113     -0.000142     -0.000297
      5.13151     -0.36668     10.93063         0.000621      0.000278     -0.000094
      3.40520     -0.00135     -0.02593        -0.000000     -0.000000     -0.000000
      3.35229     -0.29714      5.98255        -0.000000     -0.000000     -0.000000
     -0.27194      4.60992      0.00331        -0.000000     -0.000000     -0.000000
     -0.32486      4.31413      6.01178        -0.000000     -0.000000     -0.000000
     -0.13477      1.58793      3.86293         0.000079     -0.000190      0.000250
      6.29546      7.03763      8.10879        -0.000079      0.000190     -0.000250
      5.37868      2.43360      1.76278         0.000292      0.000557      0.000265
      4.51994      7.17753     10.10243        -0.000011     -0.000263      0.000090
      0.78202      6.19196     10.20893        -0.000292     -0.000557     -0.000265
      1.64076      1.44803      1.86929         0.000011      0.000263     -0.000090
      4.31738      2.73052      4.37174        -0.000099      0.000169     -0.000097
      1.84332      5.89504      7.59998         0.000099     -0.000169      0.000097
      3.50618      5.70601      4.34148         0.000017      0.000543      0.000089
      2.72195      2.70167     10.81399        -0.000533      0.000172      0.000468
     -0.03852      7.70977      1.46259         0.000236     -0.000103      0.000097
      6.19160      1.22340      7.26200        -0.000343     -0.000711     -0.000004
      6.19922      0.91578     10.50913        -0.000236      0.000103     -0.000097
      3.43874      5.92389      1.15772         0.000533     -0.000172     -0.000468
      2.65451      2.91955      7.63023        -0.000017     -0.000543     -0.000089
     -0.03090      7.40216      4.70972         0.000343      0.000711      0.000004
      5.14555      4.45334      8.93949        -0.000669      0.000777      0.000466
      4.28829     -0.11381      3.02403        -0.000243     -0.000267      0.000540
      1.87240      8.73937      8.94768         0.000243      0.000267     -0.000540
      1.01514      4.17222      3.03222         0.000669     -0.000777     -0.000466
 -----------------------------------------------------------------------------------
    total drift:                                0.000000     -0.000000      0.000000
```

Strain 6 is ε₆ = 1.5%.

```
point 1
DAV:  12    -0.515094275003E+03   -0.19680E-06   -0.60409E-06  2768   0.188E-02
   1 F= -.51509428E+03 E0= -.51509428E+03  d E =-.391729E-24
  in kB      -4.00956    -6.17772    -3.30454   -12.58538     0.32436    -1.60989
  largest force 513.9 meV/Å
point 2
DAV:  12    -0.515122268398E+03   -0.29416E-06   -0.62032E-06  2560   0.178E-02
   1 F= -.51512227E+03 E0= -.51512227E+03  d E =-.354876E-12
  in kB      -4.64259    -3.43228    -3.99867    -2.64717    -0.51360    -0.41852
  largest force 42.8 meV/Å
point 3
DAV:  11    -0.515124024489E+03   -0.53592E-06   -0.91184E-06  2984   0.219E-02
   1 F= -.51512402E+03 E0= -.51512402E+03  d E =-.978143E-13
  in kB      -3.96784    -3.13007    -3.52532    -3.03882    -0.11494    -0.37454
  largest force 67.4 meV/Å
point 4
DAV:  10    -0.515125950814E+03    0.27528E-06   -0.94776E-06  3024   0.253E-02
   1 F= -.51512595E+03 E0= -.51512595E+03  d E =-.808043E-11
  in kB      -4.56181    -3.78640    -3.74670    -3.73917    -0.23937    -0.49335
  largest force 9.9 meV/Å
point 5
DAV:  14    -0.515125926248E+03    0.29431E-07   -0.16171E-07  2048   0.173E-03
   1 F= -.51512593E+03 E0= -.51512593E+03  d E =-.108299E-27
  in kB      -4.45564    -3.72581    -3.81686    -3.61836    -0.26500    -0.46501
  largest force 8.3 meV/Å
point 6
DAV:  14    -0.515126088597E+03   -0.13773E-07   -0.10207E-07  2040   0.131E-03
   1 F= -.51512609E+03 E0= -.51512609E+03  d E =-.116262E-25
  in kB      -4.51665    -3.70883    -3.78442    -3.56462    -0.26518    -0.45249
  largest force 1.4 meV/Å
point 7
DAV:  14    -0.515126088594E+03    0.18190E-10   -0.84397E-10  1976   0.823E-05
   1 F= -.51512609E+03 E0= -.51512609E+03  d E =-.891426E-25
  in kB      -4.51809    -3.71011    -3.78563    -3.56536    -0.26504    -0.45220
  largest force 1.1 meV/Å
```

The last point's cell, positions and forces are:

```
  volume of cell :      754.50
      direct lattice vectors                 reciprocal lattice vectors
     6.810383900  0.048382000 -0.000778200     0.146780958  0.007560790  0.000618259
    -0.474720900  9.215759100  0.002533200    -0.000769968  0.108468651  0.005339634
    -0.020137400 -0.591701200 12.016839600     0.000009668 -0.000022376  0.083215470

 POSITION                                       TOTAL-FORCE (eV/Angst)
 -----------------------------------------------------------------------------------
      2.25371      3.10893      2.48328        -0.000122      0.000386      0.000727
      0.30975      8.65279      8.69174         0.000457      0.000166      0.000023
      6.00578      0.01965      3.32686        -0.000457     -0.000166     -0.000023
      4.06182      5.56351      9.53532         0.000122     -0.000386     -0.000727
      4.60277      5.04188      0.39090         0.000094     -0.000789      0.000462
      4.21228      1.00548      1.69214         0.000435     -0.000547      0.000079
      1.05301      8.63344      5.24746         0.000109      0.000680      0.000300
      1.58375      4.07071      7.09137         0.000188     -0.000518     -0.000117
      4.73178      4.60173      4.92722        -0.000188      0.000518      0.000117
      5.26252      0.03900      6.77114        -0.000109     -0.000680     -0.000300
      2.10324      7.66696     10.32646        -0.000435      0.000547     -0.000079
      1.71275      3.63056     11.62769        -0.000094      0.000789     -0.000462
      3.77058      7.49954      0.60918         0.000726      0.000148     -0.000715
      5.72863      2.16856     11.55014        -0.000008     -0.000694     -0.000298
      0.71954      6.01488      5.38078         0.000391      0.000431     -0.000013
      2.46875      1.53537      6.80374         0.000451      0.000089     -0.000011
      0.48180      3.29181      4.39206        -0.000476      0.000543     -0.000567
     -0.27156      4.71200     10.10275        -0.000434      0.000212      0.000177
      1.10366      8.99747      1.05285         0.000509     -0.000025      0.000121
      2.52377      7.71853      7.68243        -0.000556      0.000483      0.000441
      5.59598      2.65756      6.63782        -0.000391     -0.000431      0.000013
      3.84678      7.13707      5.21486        -0.000451     -0.000089      0.000011
      2.54495      1.17290     11.40941        -0.000726     -0.000148      0.000715
      0.58689      6.50388      0.46846         0.000008      0.000694      0.000298
      0.84705      7.19779      2.99123        -0.000000     -0.000169      0.000208
      1.88685      2.48732      9.19633        -0.000200     -0.000557      0.000306
      4.42868      6.18512      2.82227         0.000200      0.000557     -0.000306
      5.46847      1.47465      9.02736         0.000000      0.000169     -0.000208
      6.58708      3.96044      1.91584         0.000434     -0.000212     -0.000177
      5.83372      5.38063      7.62653         0.000476     -0.000543      0.000567
      3.79176      0.95391      4.33616         0.000556     -0.000483     -0.000441
      5.21186     -0.32503     10.96574        -0.000509      0.000025     -0.000121
      3.40519      0.02419     -0.00039        -0.000000     -0.000000     -0.000000
      3.39512     -0.27166      6.00803        -0.000000     -0.000000     -0.000000
     -0.23736      4.60788      0.00127        -0.000000     -0.000000     -0.000000
     -0.24743      4.31203      6.00969        -0.000000     -0.000000     -0.000000
      6.70770      1.64891      3.85386         0.000061     -0.000107      0.000397
     -0.39217      7.02353      8.16473        -0.000061      0.000107     -0.000397
      5.41650      2.48104      1.79526        -0.000370      0.000292     -0.000106
      4.65479      7.20941     10.14714         0.000011      0.000310      0.000343
      0.89902      6.19140     10.22333         0.000370     -0.000292      0.000106
      1.66074      1.46303      1.87146        -0.000011     -0.000310     -0.000343
      4.36539      2.77178      4.41972        -0.000276      0.000292      0.000035
      1.95014      5.90066      7.59888         0.000276     -0.000292     -0.000035
      3.57505      5.74147      4.36656        -0.000216     -0.000700     -0.000232
      2.82598      2.71454     10.83100         0.000747     -0.000157     -0.000318
      0.02391      7.72369      1.47360        -0.000443     -0.000543     -0.000089
      6.25732      1.25196      7.29334         0.000465      0.000941     -0.000342
      6.29162      0.94875     10.54499         0.000443      0.000543      0.000089
      3.48955      5.95790      1.18760        -0.000747      0.000157      0.000318
      2.74048      2.93097      7.65204         0.000216      0.000700      0.000232
      0.05820      7.42048      4.72525        -0.000465     -0.000941      0.000342
      5.25373      4.49133      8.99499        -0.000573     -0.000383     -0.000021
      4.31534     -0.05891      3.05560        -0.000692      0.000004      0.000435
      2.00019      8.73135      8.96299         0.000692     -0.000004     -0.000435
      1.06180      4.18111      3.02360         0.000573      0.000383      0.000021
 -----------------------------------------------------------------------------------
    total drift:                               -0.000000      0.000000     -0.000000
```

Strain 6 reversed is ε₆ = −1.5%.

```
point 1
DAV:  11    -0.515093617132E+03   -0.21128E-05   -0.20792E-05  3120   0.329E-02
   1 F= -.51509362E+03 E0= -.51509362E+03  d E =-.630721E-12
  in kB      -3.50448    -0.81897    -4.27165    12.67141    -0.32890     1.63712
  largest force 529.1 meV/Å
point 2
DAV:  11    -0.515123701467E+03   -0.79080E-06   -0.13979E-05  3144   0.265E-02
   1 F= -.51512370E+03 E0= -.51512370E+03  d E =-.313686E-11
  in kB      -3.27937    -3.92371    -3.65859     3.22785     0.26929     0.52685
  largest force 26.8 meV/Å
point 3
DAV:  10    -0.515123386948E+03    0.26780E-06   -0.23068E-05  4032   0.416E-02
   1 F= -.51512339E+03 E0= -.51512339E+03  d E =-.387677E-27
  in kB      -2.62423    -3.45829    -3.78167     3.23131     0.09189     0.44294
  largest force 36.5 meV/Å
point 4
DAV:  10    -0.515125321935E+03    0.17719E-05   -0.16462E-05  4016   0.330E-02
   1 F= -.51512532E+03 E0= -.51512532E+03  d E =-.202756E-24
  in kB      -3.31312    -3.66844    -3.70025     3.64377     0.15997     0.43302
  largest force 7.6 meV/Å
point 5
DAV:  14    -0.515125310988E+03   -0.10186E-07   -0.15130E-07  2048   0.160E-03
   1 F= -.51512531E+03 E0= -.51512531E+03  d E =-.148137E-23
  in kB      -3.01647    -3.59547    -3.74571     3.69132     0.16422     0.54233
  largest force 7.1 meV/Å
point 6
DAV:  14    -0.515125462732E+03    0.89531E-08   -0.11124E-07  2024   0.150E-03
   1 F= -.51512546E+03 E0= -.51512546E+03  d E =-.113506E-22
  in kB      -3.13474    -3.67354    -3.68202     3.66276     0.10674     0.49514
  largest force 2.6 meV/Å
point 7
DAV:  14    -0.515125439001E+03   -0.11980E-07   -0.79543E-08  2048   0.107E-03
   1 F= -.51512544E+03 E0= -.51512544E+03  d E =-.363887E-22
  in kB      -3.14958    -3.58681    -3.61716     3.66858     0.10430     0.48845
  largest force 6.0 meV/Å
point 8
DAV:  14    -0.515125478322E+03   -0.50641E-08   -0.72783E-08  2000   0.933E-04
   1 F= -.51512548E+03 E0= -.51512548E+03  d E =-.254235E-22
  in kB      -3.13780    -3.63338    -3.68364     3.67562     0.11943     0.49601
  largest force 1.0 meV/Å
point 9
DAV:  14    -0.515125478330E+03    0.32014E-09   -0.10842E-09  1928   0.880E-05
   1 F= -.51512548E+03 E0= -.51512548E+03  d E =-.289500E-22
  in kB      -3.13737    -3.63291    -3.68352     3.67567     0.11917     0.49605
  largest force 0.6 meV/Å
```

The last point's cell, positions and forces are:

```
  volume of cell :      754.50
      direct lattice vectors                 reciprocal lattice vectors
     6.810424300 -0.053774000 -0.000778200     0.146910891  0.009763480  0.000618258
    -0.613018500  9.223917100  0.002533200     0.000857066  0.108469304  0.005339633
    -0.011263600 -0.591465600 12.016839600     0.000009333 -0.000022234  0.083215470

 POSITION                                       TOTAL-FORCE (eV/Angst)
 -----------------------------------------------------------------------------------
      2.19604      3.09284      2.48159        -0.000080      0.000133      0.000112
      0.18557      8.67831      8.72221         0.000182     -0.000391      0.000007
      6.00058     -0.09963      3.29638        -0.000182      0.000391     -0.000007
      3.99010      5.48584      9.53701         0.000080     -0.000133     -0.000112
      4.54167      5.00958      0.40108         0.000102      0.000005     -0.000155
      4.17882      0.92180      1.70327         0.000121     -0.000032      0.000187
      0.92089      8.62721      5.23889         0.000147     -0.000027      0.000147
      1.51084      4.05037      7.09291         0.000005      0.000136     -0.000127
      4.67530      4.52831      4.92568        -0.000005     -0.000136      0.000127
      5.26525     -0.04853      6.77970        -0.000147      0.000027     -0.000147
      2.00732      7.65688     10.31533        -0.000121      0.000032     -0.000187
      1.64447      3.56909     11.61751        -0.000102     -0.000005      0.000155
      3.63064      7.44272      0.62183        -0.000156      0.000075     -0.000006
      5.66418      2.09314     11.55430        -0.000067      0.000174      0.000107
      0.63481      6.01106      5.36970        -0.000373     -0.000047     -0.000193
      2.45292      1.52495      6.77828        -0.000321      0.000028      0.000105
      0.42693      3.28739      4.39233        -0.000488      0.000193     -0.000327
     -0.34018      4.70442     10.09777        -0.000086      0.000288     -0.000128
      0.95780      8.98629      1.03991        -0.000074      0.000343      0.000218
      2.37542      7.71302      7.68168        -0.000079      0.000125      0.000179
      5.55133      2.56762      6.64889         0.000373      0.000047      0.000193
      3.73322      7.05373      5.24031         0.000321     -0.000028     -0.000105
      2.55551      1.13596     11.39677         0.000156     -0.000075      0.000006
      0.52196      6.48554      0.46429         0.000067     -0.000174     -0.000107
      0.74093      7.18617      2.98404         0.000024      0.000097      0.000162
      1.86896      2.45581      9.18132        -0.000266      0.000100     -0.000091
      4.31718      6.12287      2.83727         0.000266     -0.000100      0.000091
      5.44522      1.39251      9.03456        -0.000024     -0.000097     -0.000162
      6.52632      3.87425      1.92083         0.000086     -0.000288      0.000128
      5.75921      5.29129      7.62626         0.000488     -0.000193      0.000327
      3.81073      0.86566      4.33692         0.000079     -0.000125     -0.000179
      5.22834     -0.40761     10.97868         0.000074     -0.000343     -0.000218
      3.40521     -0.02689     -0.00039        -0.000000      0.000000     -0.000000
      3.39958     -0.32262      6.00803        -0.000000      0.000000     -0.000000
     -0.30651      4.61196      0.00127        -0.000000      0.000000     -0.000000
     -0.31214      4.31623      6.00969        -0.000000      0.000000     -0.000000
     -0.12128      1.58470      3.84615         0.000149     -0.000047      0.000116
      6.30742      6.99398      8.17245        -0.000149      0.000047     -0.000116
      5.36358      2.39886      1.81300        -0.000060      0.000126      0.000096
      4.54967      7.13609     10.15675        -0.000047     -0.000080      0.000095
      0.82256      6.17982     10.20560         0.000060     -0.000126     -0.000096
      1.63648      1.44259      1.86184         0.000047      0.000080     -0.000095
      4.34296      2.69483      4.40368        -0.000044      0.000107     -0.000017
      1.84318      5.88384      7.61492         0.000044     -0.000107      0.000017
      3.49008      5.65487      4.38981        -0.000179     -0.000066     -0.000250
      2.79204      2.68850     10.82742         0.000097      0.000102     -0.000275
     -0.08856      7.68886      1.46224        -0.000054     -0.000106     -0.000289
      6.23957      1.17712      7.30708         0.000109      0.000150     -0.000022
      6.27471      0.88982     10.55635         0.000054      0.000106      0.000289
      3.39410      5.89018      1.19118        -0.000097     -0.000102      0.000275
      2.69606      2.92381      7.62879         0.000179      0.000066      0.000250
     -0.05343      7.40156      4.71152        -0.000109     -0.000150      0.000022
      5.17676      4.40525      8.99535        -0.000177     -0.000340      0.000003
      4.30586     -0.15917      3.05342        -0.000190     -0.000417     -0.000080
      1.88028      8.73784      8.96517         0.000190      0.000417      0.000080
      1.00938      4.17343      3.02325         0.000177      0.000340     -0.000003
 -----------------------------------------------------------------------------------
    total drift:                               -0.000000      0.000000     -0.000000
```

### From the stresses to their changes

With a finite basis, VASP's normal stresses carry an offset, which its energies don't, and which falls as one over the volume. It can be read from any strain that changes the volume, provided that both its cells settled and stayed in the same state. Between the two signs, Simpson's rule gives the work per volume as (σ₊ + 4σ₀ + σ₋)·ε/3, and the excess of that over the rise in energy per volume, divided by the change in relative volume, is the offset.

| strain | work (MPa) | rise in energy (MPa) | change in relative volume | offset (GPa) |
| --- | --- | --- | --- | --- |
| 1 | 7.59 | 0.06 | 0.020 | 0.377 |
| 2 | 7.19 | -0.41 | 0.020 | 0.380 |
| 3 | 7.38 | -0.19 | 0.020 | 0.378 |

Their median, 0.378 GPa, times the unstrained volume over the cell's own, is taken off every normal stress from here on. The values span 0.003 GPa. That leaves the unstrained cell with a stress of 0.011 -0.006 0.003 0.004 -0.002 -0.004 GPa.

Strain 1. Less the offset, the relaxed stress is 0.536 0.267 0.207 0.025 0.029 0.041 GPa, and the opposite strain's -0.573 -0.301 -0.236 -0.015 -0.035 -0.054. Half their difference is 0.555 0.284 0.221 0.020 0.032 0.047 GPa. From the first points, with the atoms clamped, it is 1.804 0.909 0.657 0.113 0.077 0.021 GPa. The atoms relaxed away from where the strain put them. Taking half the difference between the two signs, the root mean square and the largest shift of each element are, in mÅ: O 12.6 and 23.1; Mg 0.0 and 0.0; Cu 14.9 and 18.0; Se 11.7 and 15.8.

Strain 2. Less the offset, the relaxed stress is 0.283 1.079 0.415 0.084 0.026 -0.002 GPa, and the opposite strain's -0.287 -1.169 -0.450 -0.086 -0.027 -0.007. Half their difference is 0.285 1.124 0.433 0.085 0.027 0.002 GPa. From the first points, with the atoms clamped, it is 0.917 3.141 0.963 0.240 -0.002 0.183 GPa. The atoms relaxed away from where the strain put them. Taking half the difference between the two signs, the root mean square and the largest shift of each element are, in mÅ: O 23.7 and 37.3; Mg 0.0 and 0.0; Cu 18.2 and 25.6; Se 22.5 and 27.6.

Strain 3. Less the offset, the relaxed stress is 0.217 0.407 1.071 0.019 0.011 0.000 GPa, and the opposite strain's -0.225 -0.454 -1.142 -0.009 -0.012 -0.010. Half their difference is 0.221 0.430 1.106 0.014 0.012 0.005 GPa. From the first points, with the atoms clamped, it is 0.666 0.964 2.032 0.015 -0.035 -0.028 GPa. The atoms relaxed away from where the strain put them. Taking half the difference between the two signs, the root mean square and the largest shift of each element are, in mÅ: O 16.4 and 29.7; Mg 0.0 and 0.0; Cu 14.6 and 22.0; Se 13.3 and 18.5.

Strain 4. Less the offset, the relaxed stress is 0.033 0.108 0.013 0.575 -0.009 0.017 GPa, and the opposite strain's -0.026 -0.144 -0.031 -0.560 0.005 -0.021. Half their difference is 0.029 0.126 0.022 0.567 -0.007 0.019 GPa. From the first points, with the atoms clamped, it is 0.174 0.365 0.027 1.353 -0.099 -0.033 GPa. The atoms relaxed away from where the strain put them. Taking half the difference between the two signs, the root mean square and the largest shift of each element are, in mÅ: O 14.8 and 28.9; Mg 0.0 and 0.0; Cu 12.5 and 15.9; Se 12.4 and 18.1.

Strain 5. Less the offset, the relaxed stress is 0.050 0.023 0.004 0.001 0.363 0.042 GPa, and the opposite strain's -0.042 -0.054 -0.029 0.015 -0.362 -0.053. Half their difference is 0.046 0.039 0.017 -0.007 0.363 0.047 GPa. From the first points, with the atoms clamped, it is 0.116 -0.002 -0.052 -0.099 0.916 0.163 GPa. The atoms relaxed away from where the strain put them. Taking half the difference between the two signs, the root mean square and the largest shift of each element are, in mÅ: O 11.5 and 33.7; Mg 0.0 and 0.0; Cu 11.7 and 16.3; Se 11.6 and 17.1.

Strain 6. Less the offset, the relaxed stress is 0.073 -0.007 0.000 0.027 0.045 0.357 GPa, and the opposite strain's -0.065 -0.015 -0.010 -0.012 -0.050 -0.368. Half their difference is 0.069 0.004 0.005 0.019 0.047 0.362 GPa. From the first points, with the atoms clamped, it is 0.025 0.268 -0.048 -0.033 0.162 1.263 GPa. The atoms relaxed away from where the strain put them. Taking half the difference between the two signs, the root mean square and the largest shift of each element are, in mÅ: O 13.7 and 22.6; Mg 0.0 and 0.0; Cu 10.7 and 13.6; Se 15.1 and 20.4.

### Checks

The energies give a second estimate of each strain's stiffness, ε·Cε/|ε|², which owes nothing to the stresses. It can be much noisier, since the number of plane waves changes in steps with the cell, and so is only a check against gross errors. The sag is the work done on a cell, by the trapezoid rule, less its rise in energy, as a mean over the two signs. It is near zero if the response is linear, and large if the atoms or electrons fell into another state.

| strain | stiffness from the stresses (GPa) | from the energies (GPa) | mean sag (meV/atom) | largest shift of an atom (mÅ) | largest stress that the fit misses (GPa) |
| --- | --- | --- | --- | --- | --- |
| 1 | 55.5 | 55.8 | -0.002 | 23.7 | 0.001 |
| 2 | 112.4 | 111.6 | 0.004 | 38.5 | 0.001 |
| 3 | 110.6 | 107.5 | 0.013 | 29.8 | 0.001 |
| 4 | 37.8 | 37.3 | 0.005 | 31.1 | 0.001 |
| 5 | 24.2 | 24.1 | 0.001 | 34.9 | 0.001 |
| 6 | 24.1 | 24.7 | -0.005 | 23.7 | 0.001 |

To test the k-mesh, strain 1's relaxed cells were calculated again on a 4×3×2 mesh, without relaxing further. Less the offset, the stress came out, in GPa, as:

```
strain 1          0.5358 0.2670 0.2065 0.0248 0.0285 0.0407
strain 1 reversed -0.5728 -0.3013 -0.2361 -0.0154 -0.0351 -0.0541
```

Divided by the strain's smallest component, 1%, the change in half their difference moves a constant by at most 0.02 GPa.

To test the strain's size, strain 6 was repeated at half of it.

For ε₆ = 0.75%, the points were:

```
point 1
DAV:  12    -0.515127628232E+03    0.38399E-06   -0.64452E-06  2784   0.232E-02
   1 F= -.51512763E+03 E0= -.51512763E+03  d E =-.348422E-14
  in kB      -4.08521    -5.09350    -3.66599    -6.27133     0.13724    -0.78866
  largest force 258.5 meV/Å
point 2
DAV:  11    -0.515134521086E+03   -0.25876E-06   -0.66712E-06  2512   0.170E-02
   1 F= -.51513452E+03 E0= -.51513452E+03  d E =-.171308E-26
  in kB      -4.37186    -3.58648    -3.83875    -1.33514    -0.30317    -0.26010
  largest force 20.7 meV/Å
point 3
DAV:  10    -0.515134588574E+03    0.33320E-06   -0.86048E-06  2976   0.279E-02
   1 F= -.51513459E+03 E0= -.51513459E+03  d E =-.293383E-26
  in kB      -3.88875    -3.46366    -3.81055    -1.29542    -0.05448    -0.09541
  largest force 47.7 meV/Å
point 4
DAV:   8    -0.515135479732E+03    0.22666E-05   -0.95894E-06  3192   0.230E-02
   1 F= -.51513548E+03 E0= -.51513548E+03  d E =-.231705E-24
  in kB      -4.28764    -3.79963    -3.73486    -1.91159    -0.12876    -0.23695
  largest force 7.8 meV/Å
point 5
DAV:  14    -0.515131557225E+03    0.24705E-06   -0.61417E-07  2048   0.464E-03
   1 F= -.51513156E+03 E0= -.51513156E+03  d E =-.441313E-22
  in kB      -5.01010    -4.37798    -3.82922    -2.04490    -0.47913    -0.38040
  largest force 44.8 meV/Å
point 6
DAV:  14    -0.515135314318E+03    0.13383E-06   -0.36434E-07  2048   0.305E-03
   1 F= -.51513531E+03 E0= -.51513531E+03  d E =-.435086E-23
  in kB      -4.33136    -3.82784    -3.76141    -1.78170    -0.24489    -0.25747
  largest force 7.4 meV/Å
point 7
DAV:  14    -0.515135510106E+03   -0.14392E-07   -0.77105E-08  2048   0.109E-03
   1 F= -.51513551E+03 E0= -.51513551E+03  d E =-.401183E-23
  in kB      -4.31704    -3.80668    -3.77066    -1.76546    -0.21391    -0.23794
  largest force 3.6 meV/Å
point 8
DAV:  14    -0.515135567181E+03   -0.75379E-08   -0.95661E-08  2032   0.130E-03
   1 F= -.51513557E+03 E0= -.51513557E+03  d E =-.245378E-23
  in kB      -4.21792    -3.77333    -3.81797    -1.75346    -0.17538    -0.21834
  largest force 2.4 meV/Å
point 9
DAV:  14    -0.515135592201E+03   -0.11350E-07   -0.65959E-08  2000   0.895E-04
   1 F= -.51513559E+03 E0= -.51513559E+03  d E =-.337000E-23
  in kB      -4.22782    -3.75069    -3.76606    -1.75509    -0.17087    -0.22270
  largest force 1.2 meV/Å
point 10
DAV:  14    -0.515135592220E+03   -0.76034E-09   -0.88401E-10  1904   0.781E-05
   1 F= -.51513559E+03 E0= -.51513559E+03  d E =-.354135E-23
  in kB      -4.22737    -3.75078    -3.76578    -1.75513    -0.17078    -0.22254
  largest force 1.2 meV/Å
```

For ε₆ = −0.75%, the points were:

```
point 1
DAV:  11    -0.515127346625E+03   -0.14191E-05   -0.14924E-05  3264   0.359E-02
   1 F= -.51512735E+03 E0= -.51512735E+03  d E =-.710674E-14
  in kB      -3.84615    -2.42680    -4.16762     6.35723    -0.18563     0.83484
  largest force 262.5 meV/Å
point 2
DAV:  10    -0.515134783745E+03   -0.65596E-07   -0.84484E-06  2816   0.205E-02
   1 F= -.51513478E+03 E0= -.51513478E+03  d E =-.167135E-12
  in kB      -3.64898    -3.90235    -3.69936     1.58620     0.09840     0.26008
  largest force 13.7 meV/Å
point 3
DAV:  10    -0.515134685243E+03    0.54697E-07   -0.73626E-06  2856   0.225E-02
   1 F= -.51513469E+03 E0= -.51513469E+03  d E =-.174776E-11
  in kB      -3.27893    -3.66330    -3.83063     1.56356     0.01498     0.21595
  largest force 28.2 meV/Å
point 4
DAV:   8    -0.515135252950E+03    0.17637E-05   -0.75224E-06  3024   0.203E-02
   1 F= -.51513525E+03 E0= -.51513525E+03  d E =-.166076E-26
  in kB      -3.56370    -3.59929    -3.64897     1.94775    -0.01118     0.22715
  largest force 6.9 meV/Å
point 5
DAV:  14    -0.515134053885E+03   -0.20023E-07   -0.27425E-07  2048   0.227E-03
   1 F= -.51513405E+03 E0= -.51513405E+03  d E =-.763495E-24
  in kB      -3.82526    -4.01364    -3.52897     1.88517     0.05648     0.29887
  largest force 16.9 meV/Å
point 6
DAV:  14    -0.515135210859E+03    0.24182E-07   -0.23653E-07  2048   0.203E-03
   1 F= -.51513521E+03 E0= -.51513521E+03  d E =-.145154E-23
  in kB      -3.60879    -3.75631    -3.66772     1.83047     0.03584     0.26200
  largest force 5.9 meV/Å
point 7
DAV:  14    -0.515135284982E+03   -0.56752E-08   -0.75830E-08  2024   0.922E-04
   1 F= -.51513528E+03 E0= -.51513528E+03  d E =-.365688E-23
  in kB      -3.55754    -3.75663    -3.68119     1.83597     0.04090     0.27069
  largest force 3.4 meV/Å
point 8
DAV:  14    -0.515135315384E+03   -0.10674E-07   -0.98857E-08  2048   0.122E-03
   1 F= -.51513532E+03 E0= -.51513532E+03  d E =-.799092E-23
  in kB      -3.57791    -3.74512    -3.71690     1.84062    -0.00154     0.24427
  largest force 4.8 meV/Å
point 9
DAV:  14    -0.515135332479E+03    0.26557E-09   -0.70636E-08  2024   0.880E-04
   1 F= -.51513533E+03 E0= -.51513533E+03  d E =-.113651E-22
  in kB      -3.53786    -3.71589    -3.73172     1.84133     0.03152     0.26341
  largest force 1.8 meV/Å
point 10
DAV:  14    -0.515135332489E+03   -0.13824E-09   -0.10257E-09  1928   0.929E-05
   1 F= -.51513533E+03 E0= -.51513533E+03  d E =-.136140E-22
  in kB      -3.53754    -3.71563    -3.73145     1.84135     0.03139     0.26355
  largest force 1.4 meV/Å
```

Less the offset, the relaxed stress is 0.044 -0.003 -0.002 0.017 0.022 0.176 GPa, and the opposite strain's -0.025 -0.007 -0.005 -0.003 -0.026 -0.184. Half their difference is 0.034 0.002 0.002 0.010 0.024 0.180 GPa. Doubled, that is 0.069 0.004 0.003 0.020 0.049 0.360 GPa, against the whole strain's 0.069 0.004 0.005 0.019 0.047 0.362. The difference has a part of 0.0007 GPa that is common to the three normal stresses, and at most 0.0024 GPa besides. The first is read as noise in the pressure, which any strain would have, and over a normal strain of 1% it is 0.07 GPa in a constant. The second holds noise as well as any curvature, and over the whole strain's smallest component, 1.5%, it is 0.16 GPa.

### The tensor

A least-squares fit of a tensor with the crystal's symmetry to all these stresses has 15 to spare. It leaves at most 0.13 GPa unexplained in a constant, and a standard deviation of 0.08 GPa. With the atoms relaxed it is, in GPa:

```
    55.5     28.5     22.1      2.0      3.1      4.6
    28.5    112.4     43.2      8.4      2.6      0.2
    22.1     43.2    110.6      1.4      1.1      0.4
     2.0      8.4      1.4     37.8     -0.5      1.3
     3.1      2.6      1.1     -0.5     24.2      3.2
     4.6      0.2      0.4      1.3      3.2     24.1
```

With the atoms clamped it is:

```
   180.4     91.3     66.2     11.5      7.7      1.8
    91.3    314.1     96.3     24.2     -0.2     18.0
    66.2     96.3    203.2      1.7     -3.5     -3.1
    11.5     24.2      1.7     90.2     -6.6     -2.2
     7.7     -0.2     -3.5     -6.6     61.1     10.8
     1.8     18.0     -3.1     -2.2     10.8     84.2
```

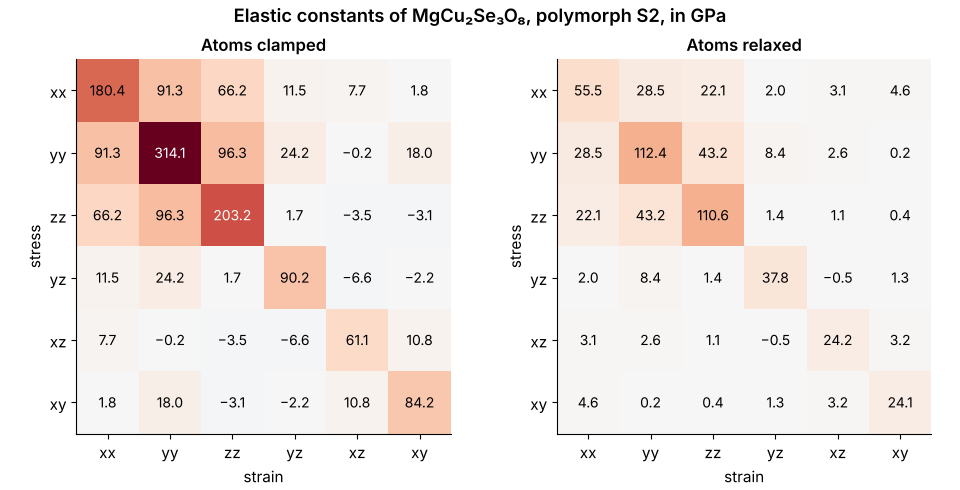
The elastic constants of polymorph S2 in GPa, with the atoms carried along by the strain (left) and after they relax (right). The atoms' own relaxation lowers the six diagonal constants by 46 to 71%.

The error bar of a constant is taken as the root of the summed squares of the fit's scatter, the change with the mesh and the change with the size of the strain, which is √(0.08² + 0.02² + 0.16²) = 0.18 GPa. A constant with an index of 1, 2 or 3 also has the noise in the pressure, which makes √(0.18² + 0.07²) = 0.19 GPa. It covers those alone, as far as the runs here test them. It leaves out the cutoff, the Fourier grids, the limit on forces, the stress left in the unstrained cell, the functional's error and the effect of temperature.

A crystal is mechanically stable if every strain costs energy, which needs all six eigenvalues to be positive in Kelvin's form, where each shear's row and column is multiplied by √2. They are 38.8, 43.3, 57.0, 65.0, 79.0 and 167.8 GPa. It is mechanically stable, since the tensor's least eigenvalue is 38.8 GPa, for a strain in the proportions ε₁ = 1, ε₂ = −0.36, ε₃ = −0.09, ε₄ = 0.17, ε₅ = 0.43, ε₆ = −1.29. This tests uniform strains only. The atoms relax within each strained cell's own size and symmetry, so an unstable vibration need not show.

### A polycrystal's moduli

The compliance is the tensor's inverse. In 1/TPa it is:

```
   21.78    -4.48    -2.58     0.08    -1.68    -3.88
   -4.48    11.59    -3.59    -2.26    -0.68     1.01
   -2.58    -3.59    10.95     0.51     0.17     0.30
    0.08    -2.26     0.51    26.98     0.92    -1.53
   -1.68    -0.68     0.17     0.92    42.34    -5.26
   -3.88     1.01     0.30    -1.53    -5.26    42.93
```

Voigt's bound gives every grain the same strain. With A = C₁₁ + C₂₂ + C₃₃ = 278.5, B = C₁₂ + C₁₃ + C₂₃ = 93.7 and D = C₄₄ + C₅₅ + C₆₆ = 86.1 GPa, the bulk modulus is (A + 2B)/9 = 51.8 GPa and the shear modulus (A − B + 3D)/15 = 29.5 GPa. Reuss's bound gives every grain the same stress. The same sums of the compliance are A′ = 44.31, B′ = -10.65 and D′ = 112.25 per TPa, so the bulk modulus is 1/(A′ + 2B′) = 43.5 GPa and the shear modulus 15/(4A′ − 4B′ + 3D′) = 26.9 GPa.

Hill's means of the two bounds are K = 47.6 GPa and G = 28.2 GPa. Young's modulus is then 9KG/(3K + G) = 70.8 GPa, and Poisson's ratio (3K − 2G)/(6K + 2G) = 0.252. The universal index of anisotropy comes from the ratios of the bounds, as 5 × 29.547/26.949 + 51.777/43.451 − 6 = 0.67, where an isotropic solid has 0.

Pugh's ratio K/G is 1.69. The larger it is, the more easily the crystal shears for its resistance to compression.

### How it depends on direction

Written with four indices, C_ijkl is the entry of Voigt's matrix, and S_ijkl is that of the compliance above, halved for each of its two pairs of indices that is a shear. Along a unit vector n, Young's modulus is 1/(S_ijkl n_i n_j n_k n_l), and the linear compressibility, by which a pressure shortens that direction, is S_ijkk n_i n_j. The shear modulus and Poisson's ratio also depend on a second direction at right angles, so the table has their ranges. The squares of the three sound speeds are the eigenvalues of C_ijkl n_j n_l over the density. The directions are those of the conventional cell.

| direction | Young's modulus (GPa) | linear compressibility (1/TPa) | shear modulus (GPa) | Poisson's ratio | sound speeds (km/s) |
| --- | --- | --- | --- | --- | --- |
| [1 0 0] | 45.9 | 14.72 | 20.9 to 26.8 | 0.12 to 0.21 | 2.15, 2.41, 3.53 |
| [0 1 0] | 86.9 | 3.70 | 22.6 to 37.3 | 0.31 to 0.37 | 2.27, 2.86, 4.99 |
| [0 0 1] | 91.8 | 4.86 | 23.3 to 36.4 | 0.23 to 0.32 | 2.29, 2.86, 4.93 |
| [1 1 0] | 69.3 | 5.86 | 25.6 to 30.6 | 0.20 to 0.39 | 2.42, 2.64, 4.64 |
| [1 −1 0] | 60.4 | 9.12 | 22.3 to 31.5 | 0.19 to 0.26 | 2.18, 2.68, 4.41 |
| [1 0 1] | 70.4 | 6.36 | 25.8 to 34.7 | 0.17 to 0.38 | 2.41, 2.80, 4.63 |
| [1 0 −1] | 68.0 | 8.14 | 24.6 to 30.8 | 0.17 to 0.27 | 2.30, 2.69, 4.53 |
| [0 1 1] | 98.5 | 3.70 | 26.2 to 36.0 | 0.29 to 0.34 | 2.43, 2.83, 5.18 |
| [0 1 −1] | 90.4 | 5.10 | 20.8 to 32.7 | 0.23 to 0.31 | 2.14, 2.69, 4.85 |
| [1 1 1] | 86.9 | 4.07 | 28.9 to 32.6 | 0.29 to 0.36 | 2.53, 2.74, 5.03 |
| [1 1 −1] | 70.0 | 6.47 | 23.9 to 31.9 | 0.20 to 0.35 | 2.27, 2.67, 4.59 |
| [1 −1 1] | 73.5 | 6.83 | 22.0 to 31.5 | 0.20 to 0.30 | 2.19, 2.64, 4.64 |
| [1 −1 −1] | 78.0 | 7.08 | 24.0 to 31.9 | 0.16 to 0.29 | 2.30, 2.71, 4.84 |

Over all directions, given as Cartesian unit vectors, Young's modulus runs from 43.6 GPa along (0.97, -0.25, -0.04) to 105.2 GPa along (-0.01, 0.82, 0.57), and the linear compressibility runs from 2.87 per TPa along (0.14, 0.88, 0.46) to 14.96 per TPa along (0.99, -0.10, -0.10). The shear modulus runs from 20.1 to 39.7 GPa, and Poisson's ratio from 0.11 to 0.49.

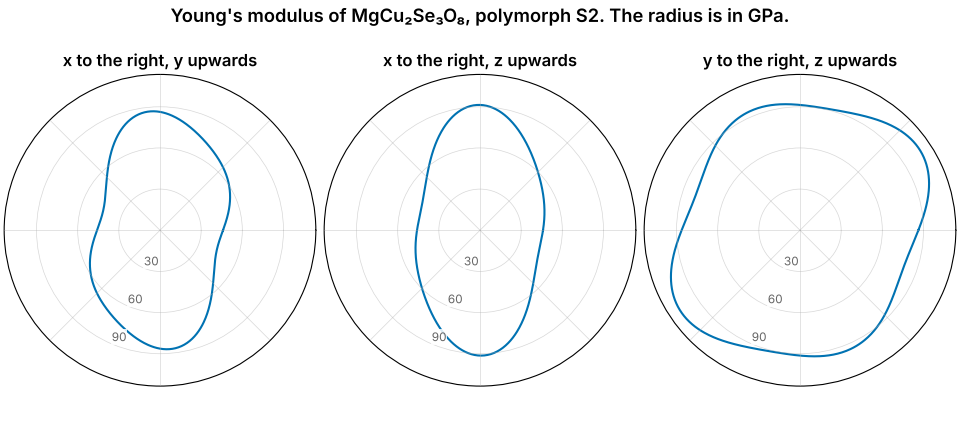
Young's modulus of polymorph S2 along each direction in the three Cartesian planes. An isotropic solid would give three equal circles. Over all directions, in these planes or not, it runs from 43.6 to 105.2 GPa.

### Sound and the Debye temperature

With the standard atomic masses, the cell's 2065.21 u in 754.54 Å³ make a density ρ of 4.545 g/cm³. In a polycrystal the longitudinal speed is √((K + 4G/3)/ρ) = 4.332 km/s and the transverse √(G/ρ) = 2.493 km/s. With these as v_l and v_t, Debye's mean speed is v = [(2/v_t³ + 1/v_l³)/3]^(−1/3) = 2.768 km/s. Averaging the single crystal's own 1/v³ over directions gives 2.726 km/s instead. With 56 atoms in the cell, Debye's wave number is k_D = (6π² N/V)^(1/3) = 1.6380 per Å, and the Debye temperature is ħ k_D v/k_B = 346 K. It governs the lattice's heat capacity at low temperatures, and ignores the optical branches.

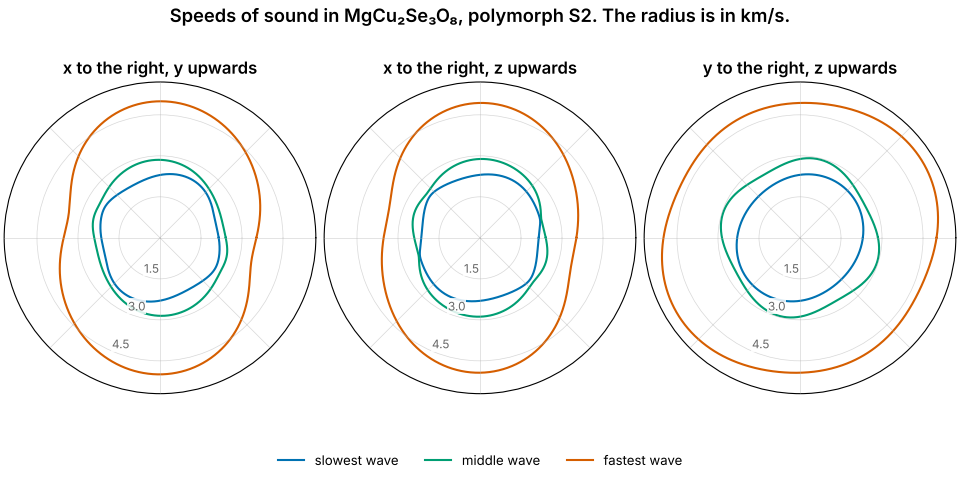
The phase speeds of the three sound waves of polymorph S2 along each direction in the three Cartesian planes. In these planes the slowest falls to 2.11 km/s, and the fastest reaches 5.28 km/s.

For error bars, the working above was repeated on 1,000 tensors. In each, every independent constant was shifted by a Gaussian draw with a standard deviation of 0.18 GPa. The noise in the pressure, 0.07 GPa, was drawn once for all the constants whose indices are both at most 3, and separately for each that has one such index. Half the range that holds the middle 68% of the results gives K = 47.6 ± 0.1 GPa, G = 28.2 ± 0.1 GPa, a Young's modulus of 70.8 ± 0.2 GPa, a Poisson's ratio of 0.252 ± 0.001, a longitudinal speed of 4.332 ± 0.004 km/s, a transverse speed of 2.493 ± 0.003 km/s and a Debye temperature of 346.4 ± 0.4 K. These leave out the uncertainty of Hill's mean itself, which the bounds put within ±4.2 GPa for K and ±1.3 GPa for G.

### Films

A film that is held to a substrate has an equal strain e in its plane and no stress on its faces. Its energy per volume is M e², where M is the plane's biaxial modulus, and its strain along the normal is proportional to e. The tensor gives these for the low-index planes:

| plane | biaxial modulus (GPa) | normal strain over e | energy at a misfit of 2% (meV/atom) |
| --- | --- | --- | --- |
| (1 0 0) | 132.1 | -0.89 | 4.4 |
| (0 1 0) | 82.1 | -0.63 | 2.8 |
| (0 0 1) | 91.4 | -0.58 | 3.1 |
| (1 1 0) | 100.9 | -0.66 | 3.4 |
| (1 0 1) | 107.3 | -0.77 | 3.6 |
| (1 0 −1) | 116.5 | -0.91 | 3.9 |
| (1 −1 0) | 108.3 | -0.88 | 3.6 |
| (0 1 1) | 85.9 | -0.52 | 2.9 |
| (0 1 −1) | 91.5 | -0.65 | 3.1 |
| (1 1 1) | 96.7 | -0.57 | 3.3 |
| (1 1 −1) | 98.0 | -0.81 | 3.3 |
| (1 −1 1) | 104.6 | -0.87 | 3.5 |
| (1 −1 −1) | 107.5 | -0.74 | 3.6 |

### How far to trust it

These are the constants of a perfect crystal at 0 K without vibrations. Warming usually softens a crystal, and pores soften a polycrystal much more. No error bar here covers the functional's own error.

## Ideal strength of MgCu2Se3O8, polymorph S2

The ideal strength is the highest stress that a perfect crystal bears before it gives way. A real one fails at its flaws far sooner, but the ideal strength sets the limit, and shows which bonds go first and whether shear or tension is the easier way to fail.

The settings and the unstrained structure are those of the elastic constants: VASP with plane waves up to 600 eV and r²SCAN+rVV10, in a cell of 56 atoms with a 3×2×2 k-mesh. There is no spin polarisation or spin–orbit coupling. A load is applied in steps, each to the last one's relaxed cell. One strain is imposed, and the other five and the atoms relax until those stresses match the unstrained cell's, to forces under 10 meV/Å, or 20 after eight points. A relaxation starts from a guess in the open learned potential PET-OMat, where that stays near the start. That guess could break a bond too soon, so where the stress falls by over 3% straight after its highest, the step is done again without it. A load ends once its stress has fallen by about 2% from its highest, or after twelve steps, or at a step that doesn't settle. So only the first peak is found, which may be a slip or a change of structure rather than a fracture. The first pull is across the most widely spaced planes. The shear slides the most widely spaced planes along their shortest repeat, in one sense only. The cell keeps whatever symmetry the load leaves it, so a weaker way of failing that breaks that symmetry, or needs a larger cell, would be missed. The numbers of k-points and of points in the Fourier grids stay as they were, so along a stretch the k-mesh gets finer and the grids coarser.

For each point the listings have VASP's last cycle, its energy in eV and its stress, and then the largest force. The stress is in kbar, in the order xx, yy, zz, xy, yz, zx, and is positive in compression. In the tables it is multiplied by −0.1 and resolved on the load. It is the true stress, and the strain is the engineering one. Normal stresses first have the finite basis's offset taken off, which is 0.378 GPa, with tension positive, times the unstrained volume over the cell's own. The unstrained cell keeps a stress of 0.011 -0.006 0.003 0.004 -0.002 -0.004 GPa, with tension positive and in the order xx, yy, zz, yz, xz, xy. Indices are the conventional cell's, and Cartesian directions refer to the frame that has x along a and y in the plane of a and b. The unstrained cell's last point was:

```
DAV:  14    -0.515138853167E+03    0.42201E-09   -0.76197E-09  2000   0.256E-04
   1 F= -.51513885E+03 E0= -.51513885E+03  d E =-.419436E-24
  in kB      -3.89725    -3.72783    -3.81758     0.03839    -0.03861     0.02496
```

Gaps are followed on the k-mesh alone, whose points are in the calculated cell's reciprocal vectors, so the true one may be smaller.

The levels, in eV, are:

```
on the mesh  k = 0.0000 0.0000 0.5000  highest filled 3.6517  lowest empty 5.7031
on the mesh  k = 0.0000 0.5000 0.5000  highest filled 3.6489  lowest empty 5.6430
```

The gap is 5.6430 − 3.6517 = 1.9913 eV.

### The pull across (0 0 1)

In Cartesian axes the pull is along (0.00, 0.00, 1.00). Each step adds a strain of 4% to the last cell.

Step 1:

```
point 1
DAV:  11    -0.514439493821E+03   -0.64850E-06   -0.13022E-05  3144   0.312E-02
   1 F= -.51443949E+03 E0= -.51443949E+03  d E =-.118719E-14
  in kB     -27.27424   -37.90754   -74.56189     0.79672    -1.13648     0.96985
  largest force 883.1 meV/Å
point 2
DAV:  12    -0.514804066756E+03    0.16668E-06   -0.14355E-05  3552   0.241E-02
   1 F= -.51480407E+03 E0= -.51480407E+03  d E =-.109952E-15
  in kB      -4.82651    -4.99528   -39.14142    -0.01589     0.02332    -0.81314
  largest force 63.6 meV/Å
point 3
DAV:  12    -0.514807245368E+03    0.11482E-05   -0.48698E-06  2312   0.151E-02
   1 F= -.51480725E+03 E0= -.51480725E+03  d E =-.242248E-14
  in kB      -3.68988    -3.56403   -38.19897    -0.23861     0.00010     0.44962
  largest force 59.2 meV/Å
point 4
DAV:  12    -0.514807629583E+03   -0.79504E-06   -0.80049E-06  2760   0.186E-02
   1 F= -.51480763E+03 E0= -.51480763E+03  d E =-.348132E-13
  in kB      -4.06835    -3.58730   -38.08481     0.41226    -0.03364    -0.04173
  largest force 54.9 meV/Å
point 5
DAV:  11    -0.514809889843E+03   -0.93775E-06   -0.10153E-05  2776   0.246E-02
   1 F= -.51480989E+03 E0= -.51480989E+03  d E =-.118213E-12
  in kB      -3.58325    -3.64342   -38.20698    -0.06361    -0.02021     0.24589
  largest force 26.1 meV/Å
point 6
DAV:   9    -0.514811058801E+03    0.20430E-05   -0.14674E-05  3752   0.299E-02
   1 F= -.51481106E+03 E0= -.51481106E+03  d E =-.415689E-12
  in kB      -3.73344    -3.46252   -38.09959     0.08860    -0.08805    -0.05147
  largest force 11.6 meV/Å
point 7
DAV:   7    -0.514811114619E+03   -0.65918E-06   -0.15366E-05  3064   0.203E-02
   1 F= -.51481111E+03 E0= -.51481111E+03  d E =-.507032E-12
  in kB      -3.86364    -3.71467   -38.17782     0.05198    -0.04089     0.00130
  largest force 3.8 meV/Å
```

The last point's cell, positions and forces are:

```
  volume of cell :      769.26
      direct lattice vectors                 reciprocal lattice vectors
     6.758644152  0.004678684 -0.005795266     0.147953309  0.008606480  0.000695894
    -0.529798151  9.106875994  0.010406356    -0.000071680  0.109797203  0.005046334
    -0.025367255 -0.574387636 12.497058882     0.000068670 -0.000087438  0.080014948

 POSITION                                       TOTAL-FORCE (eV/Angst)
 -----------------------------------------------------------------------------------
      2.19335      3.08639      2.63827        -0.000847      0.002402      0.002005
      0.29914      8.57176      9.08988        -0.000593      0.000473      0.000273
      5.90433     -0.03459      3.41179         0.000593     -0.000473     -0.000273
      4.01013      5.45077      9.86340         0.000847     -0.002402     -0.002005
      4.53919      4.96397      0.46120         0.000484     -0.000102      0.000632
      4.10389      0.97210      1.79327         0.000230     -0.000916      0.002278
      0.97146      8.54608      5.45897        -0.001123     -0.001180      0.000308
      1.56384      4.00778      7.36030         0.001020     -0.001212      0.001093
      4.63964      4.52938      5.14137        -0.001020      0.001212     -0.001093
      5.23202     -0.00892      7.04270         0.001123      0.001180     -0.000308
      2.09959      7.56507     10.70840        -0.000230      0.000916     -0.002278
      1.66429      3.57319     12.04047        -0.000484      0.000102     -0.000632
      3.65067      7.38964      0.72635         0.000062     -0.000198      0.001123
      5.64160      2.13511     11.92800         0.001550     -0.001963     -0.001194
      0.65345      5.94508      5.55295        -0.000220      0.001242     -0.000579
      2.46656      1.48519      7.14030        -0.000071      0.000845      0.000147
      0.38293      3.27841      4.52329         0.000639      0.000495     -0.001202
     -0.30697      4.68592     10.54508        -0.003416     -0.001057     -0.001251
      1.01304      8.91005      1.08452        -0.000232     -0.002688      0.001933
      2.47022      7.62501      8.01134        -0.000395      0.000429     -0.000205
      5.55003      2.59209      6.94872         0.000220     -0.001242      0.000579
      3.73692      7.05198      5.36137         0.000071     -0.000845     -0.000147
      2.55280      1.14753     11.77532        -0.000062      0.000198     -0.001123
      0.56188      6.40206      0.57367        -0.001550      0.001963      0.001194
      0.83589      7.17787      3.11866        -0.001933      0.000349      0.000109
      1.86510      2.48462      9.53811         0.000038     -0.000268      0.000411
      4.33838      6.05255      2.96356        -0.000038      0.000268     -0.000411
      5.36758      1.35930      9.38301         0.001933     -0.000349     -0.000109
      6.51044      3.85125      1.95659         0.003416      0.001057      0.001251
      5.82055      5.25875      7.97838        -0.000639     -0.000495      0.001202
      3.73326      0.91215      4.49033         0.000395     -0.000429      0.000205
      5.19044     -0.37288     11.41715         0.000232      0.002688     -0.001933
      3.37932      0.00234     -0.00290        -0.000000     -0.000000      0.000000
      3.36664     -0.28485      6.24563        -0.000000     -0.000000      0.000000
     -0.26490      4.55344      0.00520        -0.000000     -0.000000      0.000000
     -0.27758      4.26624      6.25373        -0.000000     -0.000000      0.000000
      6.59641      1.58404      3.97598        -0.001135      0.000391      0.000958
     -0.39293      6.95313      8.52569         0.001135     -0.000391     -0.000958
      5.32739      2.40709      1.87840        -0.001412     -0.000175      0.001615
      4.56631      7.08696     10.53793         0.001934      0.000199      0.000764
      0.87609      6.13008     10.62327         0.001412      0.000175     -0.001615
      1.63717      1.45021      1.96374        -0.001934     -0.000199     -0.000764
      4.27820      2.71963      4.60663        -0.000199     -0.000597      0.000863
      1.92528      5.81754      7.89504         0.000199      0.000597     -0.000863
      3.48410      5.64534      4.51955         0.000479     -0.000906      0.001428
      2.79348      2.70010     11.21741        -0.000148      0.000642      0.000160
     -0.01739      7.61576      1.57384         0.002478      0.000190     -0.000152
      6.19711      1.19638      7.63255        -0.002597     -0.000105     -0.000066
      6.22087      0.92141     10.92783        -0.002478     -0.000190      0.000152
      3.41000      5.83706      1.28426         0.000148     -0.000642     -0.000160
      2.71938      2.89182      7.98212        -0.000479      0.000906     -0.001428
      0.00637      7.34079      4.86912         0.002597      0.000105      0.000066
      5.23247      4.38861      9.36243         0.001543      0.001603      0.001067
      4.21079     -0.09148      3.17361        -0.000864      0.001123     -0.000602
      1.99268      8.62865      9.32806         0.000864     -0.001123      0.000602
      0.97101      4.14856      3.13924        -0.001543     -0.001603     -0.001067
 -----------------------------------------------------------------------------------
    total drift:                                0.000000      0.000000      0.000000
```

The levels, in eV, are:

```
on the mesh  k = 0.0000 0.5000 0.5000  highest filled 3.4650  lowest empty 5.4186
on the mesh  k = 0.0000 0.0000 0.0000  highest filled 3.4503  lowest empty 5.3878
```

The gap is 5.3878 − 3.4650 = 1.9228 eV.

Step 2:

```
point 1
DAV:  11    -0.513809915603E+03   -0.20938E-05   -0.74014E-06  2856   0.220E-02
   1 F= -.51380992E+03 E0= -.51380992E+03  d E =-.883555E-17
  in kB      -1.10029    -2.24840   -65.61331    -0.34165    -0.45213    -0.19132
  largest force 145.0 meV/Å
point 2
DAV:  13    -0.513857445688E+03   -0.62505E-06   -0.91336E-06  2928   0.195E-02
   1 F= -.51385745E+03 E0= -.51385745E+03  d E =-.257784E-22
  in kB      -5.05335    -3.25839   -67.80817    -0.27452    -0.03255     0.12745
  largest force 182.7 meV/Å
point 3
DAV:  12    -0.513862086488E+03    0.13004E-06   -0.74885E-06  2624   0.205E-02
   1 F= -.51386209E+03 E0= -.51386209E+03  d E =-.711107E-20
  in kB      -4.52195    -4.01116   -67.63654     0.06044     0.03226     0.08972
  largest force 62.9 meV/Å
point 4
DAV:  10    -0.513864197594E+03    0.17072E-06   -0.21641E-05  3752   0.378E-02
   1 F= -.51386420E+03 E0= -.51386420E+03  d E =-.209153E-21
  in kB      -3.41817    -3.71707   -67.06815     0.01774     0.02301    -0.16741
  largest force 27.8 meV/Å
point 5
DAV:  10    -0.513865272524E+03   -0.15746E-06   -0.62025E-06  2584   0.180E-02
   1 F= -.51386527E+03 E0= -.51386527E+03  d E =-.409379E-19
  in kB      -3.76417    -3.48012   -67.23636     0.04298     0.02374    -0.09624
  largest force 7.5 meV/Å
```

The last point's cell, positions and forces are:

```
  volume of cell :      787.25
      direct lattice vectors                 reciprocal lattice vectors
     6.725734318  0.017589359 -0.013842252     0.148662365  0.008414061  0.000835812
    -0.509720064  9.004377839  0.015321929    -0.000280486  0.111033034  0.004806061
    -0.041223884 -0.562661166 12.996591186     0.000158666 -0.000121937  0.076938477

 POSITION                                       TOTAL-FORCE (eV/Angst)
 -----------------------------------------------------------------------------------
      2.18505      3.07193      2.79762         0.001274      0.002903     -0.002150
      0.33129      8.48635      9.45938         0.002016      0.001585      0.002930
      5.84350     -0.02704      3.53869        -0.002016     -0.001585     -0.002930
      3.98974      5.38738     10.20045        -0.001274     -0.002903      0.002150
      4.53144      4.89744      0.53792         0.002522      0.001786     -0.001973
      4.05589      0.98654      1.90668         0.000227     -0.000522     -0.000383
      0.97795      8.46680      5.67405        -0.000335      0.004801     -0.001700
      1.56338      3.95386      7.66362        -0.003256      0.001600     -0.000625
      4.61141      4.50545      5.33445         0.003256     -0.001600      0.000625
      5.19684     -0.00750      7.32402         0.000335     -0.004801      0.001700
      2.11890      7.47277     11.09139        -0.000227      0.000522      0.000383
      1.64335      3.56187     12.46015        -0.002522     -0.001786      0.001973
      3.64718      7.32083      0.80814        -0.000178      0.007031      0.002701
      5.59909      2.15672     12.28353        -0.000958     -0.000535      0.000656
      0.64918      5.87832      5.75179         0.001004     -0.000667      0.002380
      2.45801      1.44200      7.49582        -0.000404     -0.002083      0.001932
      0.34483      3.26261      4.66341         0.002578     -0.003946      0.005689
      6.39798      4.68376     10.97203         0.001037      0.006104     -0.004126
      1.03974      8.81936      1.16061        -0.000229      0.001827     -0.000202
      2.48613      7.53841      8.35122        -0.003989     -0.002592     -0.001781
      5.52561      2.58099      7.24629        -0.001004      0.000667     -0.002380
      3.71678      7.01730      5.50225         0.000404      0.002083     -0.001932
      2.52761      1.13848     12.18993         0.000178     -0.007031     -0.002701
      0.57570      6.30259      0.71454         0.000958      0.000535     -0.000656
      0.87654      7.14877      3.26830        -0.000531     -0.001453     -0.000273
      1.84370      2.47670      9.90234        -0.000099     -0.000745      0.000410
      4.33109      5.98261      3.09574         0.000099      0.000745     -0.000410
      5.29825      1.31054      9.72977         0.000531      0.001453      0.000273
     -0.22319      3.77554      2.02605        -0.001037     -0.006104      0.004126
      5.82996      5.19669      8.33466        -0.002578      0.003946     -0.005689
      3.68866      0.92090      4.64686         0.003989      0.002592      0.001781
      5.13505     -0.36005     11.83746         0.000229     -0.001827      0.000202
      3.36287      0.00879     -0.00692        -0.000000     -0.000000     -0.000000
      3.34226     -0.27254      6.49137        -0.000000     -0.000000     -0.000000
     -0.25486      4.50219      0.00766        -0.000000     -0.000000     -0.000000
     -0.27547      4.22086      6.50596        -0.000000     -0.000000     -0.000000
      6.54083      1.57903      4.11948        -0.000917      0.001157     -0.000406
     -0.36604      6.88028      8.87859         0.000917     -0.001157      0.000406
      5.28807      2.39399      1.99976         0.003641      0.003400      0.000947
      4.52173      7.01639     10.92303         0.002806      0.001064     -0.001946
      0.88672      6.06532     10.99831        -0.003641     -0.003400     -0.000947
      1.65306      1.44292      2.07504        -0.002806     -0.001064      0.001946
      4.23674      2.71288      4.79022         0.000375     -0.000715     -0.001223
      1.93805      5.74643      8.20785        -0.000375      0.000715      0.001223
      3.46914      5.60769      4.65727        -0.005902      0.001813      0.002239
      2.76442      2.68810     11.62652         0.002042      0.007009      0.000126
      0.01639      7.53287      1.70047        -0.000581     -0.001301     -0.000519
      6.14840      1.18782      7.95571         0.001122      0.003827     -0.000855
      6.15840      0.92644     11.29760         0.000581      0.001301      0.000519
      3.41037      5.77121      1.37155        -0.002042     -0.007009     -0.000126
      2.70565      2.85161      8.34080         0.005902     -0.001813     -0.002239
      0.02639      7.27148      5.04236        -0.001122     -0.003827      0.000855
      5.24216      4.34171      9.73510         0.002484     -0.001735      0.004786
      4.15017     -0.06961      3.30647        -0.000630     -0.001482      0.003342
      2.02462      8.52892      9.69160         0.000630      0.001482     -0.003342
      0.93264      4.11759      3.26297        -0.002484      0.001735     -0.004786
 -----------------------------------------------------------------------------------
    total drift:                               -0.000000      0.000000     -0.000000
```

The levels, in eV, are:

```
on the mesh  k = 0.0000 0.5000 0.5000  highest filled 3.2740  lowest empty 5.0937
on the mesh  k = 0.0000 0.0000 0.0000  highest filled 3.2586  lowest empty 5.0698
```

The gap is 5.0698 − 3.2740 = 1.7958 eV.

Step 3:

```
point 1
DAV:  11    -0.512025132308E+03   -0.10994E-05   -0.85273E-06  2928   0.253E-02
   1 F= -.51202513E+03 E0= -.51202513E+03  d E =-.135727E-18
  in kB     -25.46839   -35.04000  -124.20208     0.14793    -1.73266     0.28428
  largest force 842.6 meV/Å
point 2
DAV:  13    -0.512381625361E+03   -0.17738E-05   -0.48497E-06  2704   0.181E-02
   1 F= -.51238163E+03 E0= -.51238163E+03  d E =-.699999E-12
  in kB      -3.34148    -3.18663   -88.64523    -0.05103    -0.58286     0.07802
  largest force 85.6 meV/Å
point 3
DAV:  11    -0.512385433561E+03   -0.35695E-06   -0.16809E-05  3592   0.195E-02
   1 F= -.51238543E+03 E0= -.51238543E+03  d E =-.108488E-14
  in kB      -3.14262    -2.94361   -89.89375     0.06309     0.13107    -0.00472
  largest force 51.7 meV/Å
point 4
DAV:  10    -0.512387321333E+03   -0.10948E-05   -0.22817E-05  3944   0.331E-02
   1 F= -.51238732E+03 E0= -.51238732E+03  d E =-.375499E-12
  in kB      -4.16188    -3.74338   -90.35580     0.09613    -0.00132     0.15179
  largest force 30.0 meV/Å
point 5
DAV:   8    -0.512387815850E+03   -0.18918E-05   -0.12268E-05  3456   0.307E-02
   1 F= -.51238782E+03 E0= -.51238782E+03  d E =-.131519E-12
  in kB      -3.62652    -3.58482   -89.64631     0.00423    -0.12717     0.01736
  largest force 20.7 meV/Å
point 6
DAV:   8    -0.512387804644E+03    0.63212E-06   -0.45805E-06  2336   0.142E-02
   1 F= -.51238780E+03 E0= -.51238780E+03  d E =-.534280E-12
  in kB      -3.58985    -3.45268   -89.68586     0.05582    -0.04708    -0.01055
  largest force 6.0 meV/Å
```

The last point's cell, positions and forces are:

```
  volume of cell :      806.41
      direct lattice vectors                 reciprocal lattice vectors
     6.685995797  0.033211382 -0.012576999     0.149527357  0.008137086  0.000757020
    -0.485554703  8.920424745  0.023045165    -0.000548116  0.112060745  0.004531108
    -0.038677415 -0.546700233 13.515995844     0.000140074 -0.000183495  0.073979388

 POSITION                                       TOTAL-FORCE (eV/Angst)
 -----------------------------------------------------------------------------------
      2.20326      3.06253      2.94262         0.001629     -0.000892     -0.002068
      0.34321      8.42676      9.82727        -0.000784      0.001677      0.001021
      5.81855     -0.01982      3.69919         0.000784     -0.001677     -0.001021
      3.95850      5.34441     10.58384        -0.001629      0.000892      0.002068
      4.53322      4.85463      0.63259         0.001636     -0.000686     -0.001061
      4.03635      1.01038      2.07278         0.002124     -0.001071     -0.002145
      1.00684      8.40172      5.87168         0.000284      0.003545     -0.003911
      1.54395      3.91094      7.99404        -0.001778     -0.000903      0.001474
      4.61782      4.49600      5.53242         0.001778      0.000903     -0.001474
      5.15492      0.00522      7.65479        -0.000284     -0.003545      0.003911
      2.12542      7.39656     11.45368        -0.002124      0.001071      0.002145
      1.62855      3.55231     12.89387        -0.001636      0.000686      0.001061
      3.65609      7.27862      0.89940         0.001250      0.001016     -0.001078
      5.55578      2.18537     12.68931        -0.001263      0.002519      0.001397
      0.67090      5.82513      5.97146         0.002269     -0.000961      0.002032
      2.43079      1.40857      7.84880         0.002011     -0.002506      0.002868
      0.36541      3.24156      4.82040        -0.000926     -0.004276      0.004101
      6.34901      4.67114     11.39240         0.001170      0.000374      0.001487
      1.08473      8.74806      1.24251         0.001484     -0.000642      0.001461
      2.48223      7.46903      8.68914        -0.000563     -0.002290     -0.005386
      5.49086      2.58180      7.55500        -0.002269      0.000961     -0.002032
      3.73097      6.99836      5.67766        -0.002011      0.002506     -0.002868
      2.50568      1.12832     12.62707        -0.001250     -0.001016      0.001078
      0.60598      6.22157      0.83715         0.001263     -0.002519     -0.001397
      0.93864      7.11277      3.39859        -0.000630     -0.001848      0.000409
      1.82196      2.46143     10.27209         0.000574     -0.000216      0.001367
      4.33980      5.94551      3.25437        -0.000574      0.000216     -0.001367
      5.22313      1.29416     10.12787         0.000630      0.001848     -0.000409
     -0.18725      3.73579      2.13406        -0.001170     -0.000374     -0.001487
      5.79635      5.16537      8.70606         0.000926      0.004276     -0.004101
      3.67953      0.93791      4.83733         0.000563      0.002290      0.005386
      5.07703     -0.34113     12.28395        -0.001484      0.000642     -0.001461
      3.34300      0.01661     -0.00629        -0.000000     -0.000000     -0.000000
      3.32366     -0.25674      6.75171        -0.000000     -0.000000     -0.000000
     -0.24278      4.46021      0.01152        -0.000000     -0.000000     -0.000000
     -0.26212      4.18686      6.76952        -0.000000     -0.000000     -0.000000
      6.52716      1.57569      4.28565         0.001544      0.000401     -0.000665
     -0.36540      6.83124      9.24082        -0.001544     -0.000401      0.000665
      5.27175      2.39819      2.16450         0.000659      0.001895     -0.000286
      4.47584      6.96810     11.34102         0.000027     -0.001034     -0.000226
      0.89001      6.00874     11.36196        -0.000659     -0.001895      0.000286
      1.68593      1.43883      2.18544        -0.000027      0.001034      0.000226
      4.23368      2.71706      4.98459         0.000212     -0.001586      0.000671
      1.92809      5.68988      8.54187        -0.000212      0.001586     -0.000671
      3.48275      5.59085      4.82012         0.000144     -0.000523     -0.000789
      2.73775      2.67268     12.05059         0.001993     -0.000430     -0.001067
      0.07205      7.46259      1.82618        -0.003761      0.004164      0.001966
      6.09238      1.20169      8.30533         0.000456     -0.000646      0.000372
      6.08971      0.94435     11.70028         0.003761     -0.004164     -0.001966
      3.42401      5.73425      1.47587        -0.001993      0.000430      0.001067
      2.67901      2.81609      8.70634        -0.000144      0.000523      0.000789
      0.06939      7.20525      5.22113        -0.000456      0.000646     -0.000372
      5.22707      4.31502     10.12269        -0.002810     -0.002426      0.000916
      4.12319     -0.04318      3.47762         0.003032     -0.002248     -0.000490
      2.03857      8.45012     10.04884        -0.003032      0.002248      0.000490
      0.93470      4.09191      3.40377         0.002810      0.002426     -0.000916
 -----------------------------------------------------------------------------------
    total drift:                               -0.000000      0.000000     -0.000000
```

The levels, in eV, are:

```
on the mesh  k = 0.3333 0.5000 0.0000  highest filled 3.1056  lowest empty 4.7137
on the mesh  k = 0.0000 0.5000 0.5000  highest filled 3.1027  lowest empty 4.6628
```

The gap is 4.6628 − 3.1056 = 1.5572 eV.

Step 4:

```
point 1
DAV:  11    -0.510114049053E+03    0.12423E-05   -0.88695E-06  2984   0.223E-02
   1 F= -.51011405E+03 E0= -.51011405E+03  d E =-.678541E-12
  in kB     -24.60259   -33.95563  -140.20520     0.00009    -1.47300     0.25506
  largest force 833.3 meV/Å
point 2
DAV:  13    -0.510516666458E+03    0.27032E-06   -0.70762E-06  2896   0.209E-02
   1 F= -.51051667E+03 E0= -.51051667E+03  d E =-.304437E-28
  in kB      -2.89520    -3.05159   -95.08193     0.27703    -1.34886     0.34878
  largest force 359.4 meV/Å
point 3
DAV:  13    -0.510551412077E+03   -0.67302E-06   -0.16408E-05  3040   0.320E-02
   1 F= -.51055141E+03 E0= -.51055141E+03  d E =-.194844E-16
  in kB      -2.30264    -1.79600   -99.45420    -0.15249    -0.08621     0.07860
  largest force 234.7 meV/Å
point 4
DAV:  13    -0.510570358541E+03   -0.90789E-06   -0.17156E-05  3656   0.182E-02
   1 F= -.51057036E+03 E0= -.51057036E+03  d E =-.302253E-22
  in kB      -3.16839    -4.36964   -94.76287     0.16119     0.33998    -0.42371
  largest force 135.1 meV/Å
point 5
DAV:  12    -0.510579592762E+03    0.93754E-06   -0.53168E-06  2592   0.183E-02
   1 F= -.51057959E+03 E0= -.51057959E+03  d E =-.111861E-17
  in kB      -4.25019    -4.39819   -91.55290     0.00554     0.24950    -0.30864
  largest force 76.7 meV/Å
point 6
DAV:  10    -0.510582335349E+03   -0.16796E-06   -0.17698E-05  3544   0.323E-02
   1 F= -.51058234E+03 E0= -.51058234E+03  d E =-.125697E-16
  in kB      -3.79610    -3.29207   -90.74300     0.36578    -0.13638    -0.60170
  largest force 32.5 meV/Å
point 7
DAV:  11    -0.510583220563E+03   -0.26481E-05   -0.45358E-06  2296   0.138E-02
   1 F= -.51058322E+03 E0= -.51058322E+03  d E =-.388855E-16
  in kB      -3.61058    -3.59323   -91.11424     0.05446     0.23563    -0.43623
  largest force 19.7 meV/Å
point 8
DAV:   9    -0.510583579708E+03    0.10216E-05   -0.49813E-06  2376   0.190E-02
   1 F= -.51058358E+03 E0= -.51058358E+03  d E =-.113314E-13
  in kB      -3.60940    -3.46561   -90.77448     0.02938     0.21097    -0.39818
  largest force 11.7 meV/Å
point 9
DAV:   7    -0.510583692450E+03   -0.19734E-05   -0.27950E-05  3768   0.303E-02
   1 F= -.51058369E+03 E0= -.51058369E+03  d E =-.103662E-13
  in kB      -3.77533    -3.53764   -90.85349     0.06997     0.08768    -0.44982
  largest force 5.1 meV/Å
```

The last point's cell, positions and forces are:

```
  volume of cell :      821.67
      direct lattice vectors                 reciprocal lattice vectors
     6.602788743  0.045959418  0.058033258     0.151403736  0.007902681 -0.000863091
    -0.461956152  8.849818839 -0.005315813    -0.000827298  0.112956284  0.004670925
     0.110436625 -0.580497665 14.057648051    -0.000625343  0.000010090  0.071140984

 POSITION                                       TOTAL-FORCE (eV/Angst)
 -----------------------------------------------------------------------------------
      2.24170      3.04802      3.09075         0.001342     -0.002089     -0.000453
      0.36816      8.35272     10.06397         0.001900     -0.000655      0.001371
      5.88311     -0.03743      4.04639        -0.001900      0.000655     -0.001371
      4.00957      5.26726     11.01961        -0.001342      0.002089      0.000453
      4.52235      4.83040      0.80389        -0.000432      0.000471      0.002153
      4.06384      1.04630      2.50649         0.000983     -0.001353      0.000341
      1.05893      8.34892      5.99579         0.000557      0.003385     -0.000078
      1.54435      3.82990      8.32954        -0.001117     -0.000868      0.000647
      4.70691      4.48538      5.78083         0.001117      0.000868     -0.000647
      5.19234     -0.03364      8.11458        -0.000557     -0.003385      0.000078
      2.18742      7.26898     11.60387        -0.000983      0.001353     -0.000341
      1.72892      3.48488     13.30648         0.000432     -0.000471     -0.002153
      3.65929      7.26206      1.02772        -0.000681     -0.000946     -0.000530
      5.58580      2.14723     13.29327        -0.000447      0.000987     -0.000736
      0.76163      5.80653      6.28823         0.001422     -0.002636      0.001500
      2.42923      1.34600      8.16062         0.000774     -0.000884      0.001268
      0.53798      3.19947      5.10451        -0.000233     -0.002134      0.003314
      6.42793      4.50043     11.65423        -0.000054     -0.003239     -0.003250
      1.15100      8.72367      1.24161         0.001305     -0.000768     -0.000503
      2.48674      7.40054      8.86295         0.000458      0.000956      0.000119
      5.48963      2.50875      7.82214        -0.001422      0.002636     -0.001500
      3.82204      6.96928      5.94974        -0.000774      0.000884     -0.001268
      2.59197      1.05322     13.08264         0.000681      0.000946      0.000530
      0.66547      6.16805      0.81709         0.000447     -0.000987      0.000736
      1.09397      7.04405      3.35172        -0.000604     -0.000851      0.001720
      1.89061      2.38191     10.59874        -0.001002     -0.001229      0.004848
      4.36066      5.93337      3.51163         0.001002      0.001229     -0.004848
      5.15730      1.27123     10.75865         0.000604      0.000851     -0.001720
     -0.17666      3.81485      2.45613         0.000054      0.003239      0.003250
      5.71329      5.11581      9.00586         0.000233      0.002134     -0.003314
      3.76453      0.91475      5.24741        -0.000458     -0.000956     -0.000119
      5.10027     -0.40839     12.86876        -0.001305      0.000768      0.000503
      3.30139      0.02298      0.02902         0.000000      0.000000      0.000000
      3.35661     -0.26727      7.05784         0.000000     -0.000000      0.000000
     -0.23098      4.42491     -0.00266         0.000000      0.000000      0.000000
     -0.17576      4.13466      7.02617         0.000000     -0.000000      0.000000
      0.00984      1.50611      4.56736         0.000428      0.001136     -0.001074
      6.24143      6.80917      9.54301        -0.000428     -0.001136      0.001074
      5.25616      2.45600      2.59434         0.001680     -0.000789     -0.000845
      4.50939      6.87546     11.81882         0.000775      0.000545     -0.000510
      0.99511      5.85928     11.51603        -0.001680      0.000789      0.000845
      1.74188      1.43982      2.29155        -0.000775     -0.000545      0.000510
      4.31597      2.69434      5.32095        -0.001256     -0.000734     -0.004310
      1.93530      5.62094      8.78942         0.001256      0.000734      0.004310
      3.55714      5.56813      5.06249        -0.001228     -0.000833      0.004686
      2.82801      2.57983     12.47737        -0.003048      0.001382      0.001440
      0.18523      7.39389      1.87588        -0.001785      0.000902      0.000306
      6.08731      1.21473      8.70996         0.002399     -0.000300      0.003170
      6.06604      0.92139     12.23449         0.001785     -0.000902     -0.000306
      3.42326      5.73545      1.63300         0.003048     -0.001382     -0.001440
      2.69413      2.74715      9.04787         0.001228      0.000833     -0.004686
      0.16396      7.10055      5.40040        -0.002399      0.000300     -0.003170
      5.23049      4.23568     10.44792         0.000391      0.000262     -0.001511
      4.17914     -0.04273      3.84693         0.000946      0.002077      0.001527
      2.07212      8.35801     10.26344        -0.000946     -0.002077     -0.001527
      1.02078      4.07960      3.66244        -0.000391     -0.000262      0.001511
 -----------------------------------------------------------------------------------
    total drift:                                0.000000      0.000000      0.000000
```

The levels, in eV, are:

```
on the mesh  k = 0.3333 0.5000 0.0000  highest filled 2.9930  lowest empty 3.7219
on the mesh  k = 0.0000 0.5000 0.5000  highest filled 2.9329  lowest empty 3.6996
```

The gap is 3.6996 − 2.9930 = 0.7066 eV.

Step 5:

```
point 1
DAV:  13    -0.508268788439E+03    0.11547E-05   -0.16744E-06  2408   0.741E-03
   1 F= -.50826879E+03 E0= -.50826879E+03  d E =-.106776E-18
  in kB     -24.72313   -33.81213  -138.04172     0.33701     0.53467    -0.73146
  largest force 971.4 meV/Å
point 2
DAV:  14    -0.508815682172E+03   -0.65343E-06   -0.82211E-06  2872   0.257E-02
   1 F= -.50881568E+03 E0= -.50881567E+03  d E =-.204604E-04
  in kB      -7.30604    -6.32354   -85.55844     0.53950    -3.39466     0.78848
  largest force 598.2 meV/Å
point 3
DAV:  16    -0.509016750704E+03    0.27704E-05   -0.11153E-05  3024   0.167E-02
   1 F= -.50901675E+03 E0= -.50901635E+03  d E =-.791951E-03
  in kB      -7.00915    -4.69781   -78.59913     0.89161    -1.38437    -0.21572
  largest force 160.9 meV/Å
point 4
DAV:  19    -0.509149319896E+03    0.12993E-05   -0.39712E-06  2312   0.111E-02
   1 F= -.50914932E+03 E0= -.50914825E+03  d E =-.213189E-02
  in kB      -5.02571    -3.85615   -67.42335     0.90846    -0.05011    -0.87990
  largest force 332.9 meV/Å
point 5
DAV:  20    -0.509234308787E+03    0.12723E-05   -0.50643E-06  2344   0.121E-02
   1 F= -.50923431E+03 E0= -.50923336E+03  d E =-.189962E-02
  in kB      -3.68426    -1.95484   -66.65389     1.39994     2.82174    -2.24682
  largest force 547.5 meV/Å
point 6
DAV:  16    -0.509325992658E+03   -0.80386E-06   -0.44382E-06  2352   0.152E-02
   1 F= -.50932599E+03 E0= -.50932564E+03  d E =-.712667E-03
  in kB      -2.69229    -5.11191   -58.61691     0.49696     1.94234    -1.05704
  largest force 343.5 meV/Å
point 7
DAV:  19    -0.509401025561E+03   -0.39551E-06   -0.28961E-06  2312   0.919E-03
   1 F= -.50940103E+03 E0= -.50940099E+03  d E =-.622067E-04
  in kB      -4.85604    -7.61508   -58.92452     0.75938     1.30848    -1.10882
  largest force 427.8 meV/Å
point 8
DAV:  22    -0.509478214184E+03    0.54815E-06   -0.11493E-05  3128   0.140E-02
   1 F= -.50947821E+03 E0= -.50947821E+03  d E =-.131373E-05
  in kB      -5.02454    -7.72338   -62.12647     1.05219     1.10493     0.34518
  largest force 351.6 meV/Å
point 9
DAV:  16    -0.509521854120E+03    0.44488E-06   -0.58573E-06  2584   0.129E-02
   1 F= -.50952185E+03 E0= -.50952185E+03  d E =-.266857E-07
  in kB      -5.26802    -6.61156   -63.03553     0.45131     0.33346     0.16248
  largest force 241.7 meV/Å
point 10
DAV:  16    -0.509555314956E+03   -0.15208E-05   -0.53213E-06  2408   0.152E-02
   1 F= -.50955531E+03 E0= -.50955531E+03  d E =-.940188E-09
  in kB      -5.46082    -4.91300   -65.57620     0.30038     1.48853     1.41454
  largest force 287.1 meV/Å
point 11
DAV:  17    -0.509448346853E+03    0.10290E-05   -0.11693E-05  2808   0.212E-02
   1 F= -.50944835E+03 E0= -.50944835E+03  d E =-.106946E-09
  in kB      -3.47406     5.96898   -52.47785     1.17703    -5.79476     2.05164
  largest force 1651.0 meV/Å
point 12
DAV:  16    -0.509569747541E+03   -0.13165E-05   -0.15401E-06  2296   0.580E-03
   1 F= -.50956975E+03 E0= -.50956975E+03  d E =-.134745E-09
  in kB      -1.78939    -2.49143   -58.99357    -0.19470     0.95487     0.59860
  largest force 209.6 meV/Å
point 13
DAV:  15    -0.509570803199E+03   -0.19250E-05   -0.25242E-05  3160   0.310E-02
   1 F= -.50957080E+03 E0= -.50957080E+03  d E =-.121639E-10
  in kB      -4.16380    -4.67940   -57.80275    -0.11064    -0.56136     0.68026
  largest force 234.5 meV/Å
point 14
DAV:  13    -0.509581992119E+03   -0.19199E-05   -0.36661E-06  2336   0.111E-02
   1 F= -.50958199E+03 E0= -.50958199E+03  d E =-.155025E-11
  in kB      -4.15620    -2.04327   -60.03348     0.63894     0.42929     0.55286
  largest force 125.7 meV/Å
point 15
DAV:  14    -0.509584348961E+03   -0.17027E-05   -0.18413E-06  2240   0.931E-03
   1 F= -.50958435E+03 E0= -.50958435E+03  d E =-.122644E-11
  in kB      -4.19333    -3.62296   -59.89492     0.22986     0.05935     1.23286
  largest force 235.0 meV/Å
point 16
DAV:  12    -0.509592008110E+03    0.28683E-06   -0.12303E-05  2848   0.258E-02
   1 F= -.50959201E+03 E0= -.50959201E+03  d E =-.566004E-13
  in kB      -3.53965    -3.44760   -57.06690    -0.05392     0.78030     0.54158
  largest force 76.8 meV/Å
point 17
DAV:  13    -0.509604041686E+03   -0.21181E-05   -0.52002E-06  2392   0.148E-02
   1 F= -.50960404E+03 E0= -.50960404E+03  d E =-.885640E-13
  in kB      -3.96181    -4.12077   -57.36748     0.29230     0.30612     0.78210
  largest force 123.6 meV/Å
point 18
DAV:  13    -0.509631811150E+03   -0.19981E-05   -0.12373E-05  3200   0.294E-02
   1 F= -.50963181E+03 E0= -.50963181E+03  d E =-.146733E-15
  in kB      -6.10436    -5.38323   -57.09358     1.19911    -0.46348     1.06865
  largest force 340.1 meV/Å
```

The last point's cell, positions and forces are:

```
  volume of cell :      805.78
      direct lattice vectors                 reciprocal lattice vectors
     6.264821507  0.242129979 -0.079052763     0.159530814  0.003176774  0.002546007
    -0.174665386  8.793876616 -0.028141303    -0.004331514  0.113644868  0.004815329
    -0.220819091 -0.627882045 14.619788441     0.000854284  0.000235930  0.068423478

 POSITION                                       TOTAL-FORCE (eV/Angst)
 -----------------------------------------------------------------------------------
      2.15334      3.20951      3.00002        -0.002306      0.014392     -0.013263
      0.24568      8.27730     10.11930         0.112981      0.036361      0.048524
      5.62366      0.13083      4.39330        -0.112981     -0.036361     -0.048524
      3.71600      5.19861     11.51258         0.002306     -0.014392      0.013263
      4.26027      5.15172      0.31621        -0.164756      0.201936      0.158644
      3.84542      1.10553      2.73035         0.005599      0.022076     -0.016958
      1.01490      8.37687      6.35933        -0.011550     -0.019480      0.039083
      1.61124      3.94126      8.21310         0.028728     -0.057317      0.020249
      4.25810      4.46686      6.29950        -0.028728      0.057317     -0.020249
      4.85444      0.03125      8.15326         0.011550      0.019480     -0.039083
      2.02392      7.30259     11.78225        -0.005599     -0.022076      0.016958
      1.60906      3.25641     14.19638         0.164756     -0.201936     -0.158644
      3.63765      7.47891      1.12887        -0.018295     -0.170761      0.024698
      4.84880      2.18595     13.86708        -0.053023     -0.009571     -0.011794
      0.27014      6.04336      7.17460         0.007491     -0.142842      0.209673
      2.19652      1.37406      8.29309        -0.015100      0.054340      0.035190
      0.39747      3.41735      4.95175         0.014701      0.027023     -0.120386
     -0.14785      4.38160     12.35580         0.014725     -0.014731      0.004789
      1.39880      0.12979      0.98363        -0.021646      0.046546     -0.018438
      2.51613      7.42391      9.09358        -0.021573      0.012636      0.014803
      5.59920      2.36476      7.33800        -0.007491      0.142842     -0.209673
      3.67282      7.03406      6.21951         0.015100     -0.054340     -0.035190
      2.23169      0.92921     13.38372         0.018295      0.170761     -0.024698
      1.02054      6.22217      0.64551         0.053023      0.009571      0.011794
      1.43081      7.26558      3.04273        -0.027153     -0.009770     -0.092728
      1.46722      2.55620     10.54194         0.007431      0.014125     -0.032749
      4.40212      5.85193      3.97065        -0.007431     -0.014125      0.032749
      4.43853      1.14255     11.46986         0.027153      0.009770      0.092728
      6.01719      4.02653      2.15680        -0.014725      0.014731     -0.004789
      5.47187      4.99078      9.56084        -0.014701     -0.027023      0.120386
      3.35320      0.98421      5.41902         0.021573     -0.012636     -0.014803
      4.47054      8.27833     13.52897         0.021646     -0.046546      0.018438
      3.13241      0.12106     -0.03953         0.000000      0.000000     -0.000000
      3.02200     -0.19288      7.27037         0.000000      0.000000     -0.000000
     -0.08733      4.39694     -0.01407         0.000000      0.000000     -0.000000
     -0.19774      4.08300      7.29582         0.000000      0.000000     -0.000000
      0.00660      1.59667      4.75492         0.037829      0.104022      0.002380
      5.86273      6.81145      9.75767        -0.037829     -0.104022     -0.002380
      5.01567      2.51165      2.52714         0.000123     -0.007936      0.005365
      4.21684      6.81198     12.34404         0.002238     -0.015255      0.005807
      0.85367      5.89648     11.98546        -0.000123      0.007936     -0.005365
      1.65250      1.59615      2.16855        -0.002238      0.015255     -0.005807
      3.93968      2.70211      5.79072        -0.049024     -0.013339     -0.012794
      1.92966      5.70601      8.72188         0.049024      0.013339      0.012794
      3.39880      5.63608      5.29721         0.062291     -0.033218      0.060165
      2.58175      2.50845     13.08398        -0.194365      0.060327      0.272469
      0.46461      7.51552      1.72008         0.056761     -0.053370      0.073935
      5.58426      1.39426      8.72048         0.019405     -0.134336      0.188008
      5.40473      0.89261     12.79251        -0.056761      0.053370     -0.073935
      3.28758      5.89968      1.42861         0.194365     -0.060327     -0.272469
      2.47053      2.77205      9.21538        -0.062291      0.033218     -0.060165
      0.28507      7.01386      5.79212        -0.019405      0.134336     -0.188008
      4.98343      4.18331     11.02113         0.018324      0.049881     -0.101317
      3.91856      0.03407      4.07925         0.017457      0.009292      0.067123
      1.95078      8.37405     10.43334        -0.017457     -0.009292     -0.067123
      0.88591      4.22482      3.49146        -0.018324     -0.049881      0.101317
 -----------------------------------------------------------------------------------
    total drift:                                0.000000      0.000000     -0.000000
```

The levels, in eV, are:

```
on the mesh  k = 0.3333 0.5000 0.0000  highest filled 2.9231  lowest empty 3.3126
on the mesh  k = 0.0000 0.5000 0.5000  highest filled 2.8167  lowest empty 3.2800
```

The gap is 3.2800 − 2.9231 = 0.3569 eV.

The table follows the longest of each kind of bond that the unstrained crystal has, which are the contacts within 1.2 times an atom's nearest distance and under 1 Å longer than the sum of the covalent radii, or else under 1.1 times that sum, counting only a cation's distances to anions. Together, the steps are:

| strain (%) | stress (GPa) | energy (meV/atom) | volume (Å³/atom) | space group | gap on the mesh (eV) | longest Cu–O (Å) | longest Mg–O (Å) | longest Se–O (Å) |
| --- | --- | --- | --- | --- | --- | --- | --- | --- |
| 0.00 | 0.003 | 0.00 | 13.474 | P-1 | 1.991 | 1.935 | 2.197 | 1.916 |
| 4.00 | 3.447 | 5.85 | 13.737 | P-1 | 1.923 | 1.921 | 2.178 | 1.944 |
| 8.16 | 6.361 | 22.74 | 14.058 | P-1 | 1.796 | 1.910 | 2.258 | 1.971 |
| 12.49 | 8.614 | 49.13 | 14.400 | P-1 | 1.557 | 1.901 | 2.406 | 2.021 |
| 16.98 | 8.738 | 81.34 | 14.673 | P-1 | 0.707 | 1.890 | 2.787 | 2.251 |
| 21.64 | 5.355 | 98.34 | 14.389 | P-1 | 0.357 | 1.902 | 3.025 | 2.989 |

At step 5 the atoms were still moving when the relaxation stopped, with a force of 340 meV/Å, so that row is no relaxed state. In the relaxed steps the other five stresses stay within 0.046 GPa of the unstrained cell's. The first step's rise in stress over its strain is 86.1 GPa, where the elastic tensor, calculated separately, gives 91.4 for a very small one. The work of a step is the mean of stress times volume at its two ends, times its logarithmic strain, summed over the components. Up to step 4 that comes to 79.5 meV per atom, against a rise in energy of 81.3.

The stress was at its highest in the last relaxed step, and the next step did not settle, so that stress, 8.74 GPa at a strain of 17.0%, is only a lower bound on this path's strength.

### The shear on (0 0 −1) along [1 0 0]

In Cartesian axes the plane's normal is (0.00, 0.00, -1.00), and the side that it faces slides along (1.00, 0.00, 0.00). Each step adds a strain of 5.3% to the last cell. Step 5, where the stress falls, started without a guess.

Step 1:

```
point 1
DAV:  12    -0.514726205834E+03   -0.99379E-07   -0.60232E-06  2712   0.186E-02
   1 F= -.51472621E+03 E0= -.51472621E+03  d E =-.225466E-28
  in kB       1.11432    -2.71727    -2.78434     5.61357    -3.30317    32.99233
  largest force 1245.4 meV/Å
point 2
DAV:  14    -0.514968776216E+03   -0.89669E-07   -0.72226E-06  2600   0.217E-02
   1 F= -.51496878E+03 E0= -.51496878E+03  d E =-.112725E-16
  in kB      -2.88029    -3.75390    -3.28514     0.36940    -0.12187    11.63989
  largest force 187.0 meV/Å
point 3
DAV:  13    -0.514953340379E+03   -0.12968E-06   -0.11626E-05  2872   0.223E-02
   1 F= -.51495334E+03 E0= -.51495334E+03  d E =-.128993E-22
  in kB      -3.20847    -2.90005    -3.10582    -0.43145     0.41784    10.86690
  largest force 203.9 meV/Å
point 4
DAV:  12    -0.514983477261E+03   -0.38726E-06   -0.59560E-06  2584   0.147E-02
   1 F= -.51498348E+03 E0= -.51498348E+03  d E =-.905763E-18
  in kB      -3.41983    -3.29597    -3.41568    -0.14676     0.02241    12.40442
  largest force 54.1 meV/Å
point 5
DAV:   9    -0.514983934353E+03    0.19113E-05   -0.12324E-05  3360   0.313E-02
   1 F= -.51498393E+03 E0= -.51498393E+03  d E =-.144398E-18
  in kB      -3.87655    -3.63154    -4.00849     0.08335    -0.14447    12.08958
  largest force 19.4 meV/Å
point 6
DAV:   9    -0.514983877518E+03    0.10167E-05   -0.81755E-06  2760   0.213E-02
   1 F= -.51498388E+03 E0= -.51498388E+03  d E =-.688472E-19
  in kB      -3.95171    -3.84734    -3.92652     0.02789     0.10882    11.99511
  largest force 10.9 meV/Å
point 7
DAV:   8    -0.514984107568E+03    0.85036E-06   -0.12282E-05  3208   0.245E-02
   1 F= -.51498411E+03 E0= -.51498411E+03  d E =-.148306E-18
  in kB      -4.04934    -3.87329    -4.03495     0.09304    -0.07966    12.10788
  largest force 2.5 meV/Å
```

The last point's cell, positions and forces are:

```
  volume of cell :      757.57
      direct lattice vectors                 reciprocal lattice vectors
     6.823516810  0.020599407 -0.000773453     0.146528345  0.008151447  0.008453144
    -0.513375192  9.233848461 -0.005348627    -0.000326276  0.108282213  0.005430168
    -0.659890216 -0.604868040 12.021938395     0.000009282  0.000048700  0.083184221

 POSITION                                       TOTAL-FORCE (eV/Angst)
 -----------------------------------------------------------------------------------
      2.10228      3.07389      2.60599         0.000177     -0.000198     -0.000159
     -0.19187      8.68166      8.65357         0.000293      0.000476      0.000700
      5.84212     -0.03208      3.36225        -0.000293     -0.000476     -0.000700
      3.54797      5.57569      9.40983        -0.000177      0.000198      0.000159
      4.58888      5.07198      0.38026        -0.000338      0.000059     -0.000886
      4.10713      0.98281      1.70545         0.000045      0.000120      0.000415
      0.72654      8.63203      5.23862         0.001035     -0.001652     -0.000039
      1.18854      4.06767      7.10733         0.000974      0.001020     -0.001795
      4.46171      4.58191      4.90849        -0.000974     -0.001020      0.001795
      4.92371      0.01755      6.77720        -0.001035      0.001652      0.000039
      1.54312      7.66677     10.31037        -0.000045     -0.000120     -0.000415
      1.06137      3.57760     11.63556         0.000338     -0.000059      0.000886
      3.71278      7.50658      0.60865         0.001024      0.000197      0.001844
      5.10720      2.13895     11.54424        -0.000255     -0.000203     -0.000670
      0.44496      6.00119      5.38249        -0.001701     -0.000529     -0.000991
      2.07004      1.52082      6.79465        -0.000325     -0.001417      0.000944
      0.22626      3.28693      4.42125         0.000503     -0.000119     -0.000284
     -0.84524      4.73912     10.11402        -0.000544     -0.000445     -0.000476
      1.03294      9.00398      1.05324         0.001257      0.000016     -0.000349
      2.06959      7.74731      7.69066        -0.000651      0.000025      0.000166
      5.20529      2.64838      6.63333         0.001701      0.000529      0.000991
      3.58021      7.12876      5.22117         0.000325      0.001417     -0.000944
      1.93747      1.14300     11.40717        -0.001024     -0.000197     -0.001844
      0.54305      6.51063      0.47157         0.000255      0.000203      0.000670
      0.68552      7.19570      2.99324        -0.001273     -0.000002      0.000026
      1.35198      2.45543      9.18174        -0.000303      0.002030      0.000423
      4.29827      6.19415      2.83408         0.000303     -0.002030     -0.000423
      4.96473      1.45388      9.02258         0.001273      0.000002     -0.000026
      6.49549      3.91046      1.90180         0.000544      0.000445      0.000476
      5.42399      5.36265      7.59457        -0.000503      0.000119      0.000284
      3.58066      0.90227      4.32515         0.000651     -0.000025     -0.000166
      4.61731     -0.35440     10.96257        -0.001257     -0.000016      0.000349
      3.41176      0.01030     -0.00039        -0.000000      0.000000      0.000000
      3.08181     -0.29213      6.01058        -0.000000      0.000000     -0.000000
     -0.25669      4.61692     -0.00267        -0.000000      0.000000      0.000000
     -0.58663      4.31449      6.00829        -0.000000      0.000000     -0.000000
     -0.30256      1.58066      3.89470        -0.000309      0.000479      0.000575
      5.95281      7.06892      8.12112         0.000309     -0.000479     -0.000575
      5.32433      2.43525      1.79348        -0.001029     -0.000059     -0.000305
      4.08100      7.21485     10.09472        -0.000383      0.000004      0.000757
      0.32593      6.21433     10.22234         0.001029      0.000059      0.000305
      1.56926      1.43473      1.92110         0.000383     -0.000004     -0.000757
      4.10958      2.74260      4.38919        -0.001109      0.000134     -0.000654
      1.54067      5.90698      7.62662         0.001109     -0.000134      0.000654
      3.35142      5.75248      4.32889         0.000781      0.000102     -0.002329
      2.21457      2.69276     10.85678        -0.000942     -0.000808     -0.000728
     -0.06228      7.73332      1.44693         0.000013      0.000614     -0.000476
      5.86126      1.26008      7.33154         0.000572     -0.000917      0.000771
      5.71253      0.91626     10.56889        -0.000013     -0.000614      0.000476
      3.43568      5.95682      1.15904         0.000942      0.000808      0.000728
      2.29883      2.89710      7.68692        -0.000781     -0.000102      0.002329
     -0.21101      7.38950      4.68428        -0.000572      0.000917     -0.000771
      4.76306      4.49036      8.93575         0.000284      0.001185     -0.000311
      4.15967     -0.10277      3.06247        -0.000087      0.001365      0.000304
      1.49058      8.75235      8.95335         0.000087     -0.001365     -0.000304
      0.88719      4.15922      3.08006        -0.000284     -0.001185      0.000311
 -----------------------------------------------------------------------------------
    total drift:                               -0.000000      0.000000      0.000000
```

The levels, in eV, are:

```
on the mesh  k = 0.3333 0.5000 0.0000  highest filled 3.6459  lowest empty 5.6577
on the mesh  k = 0.0000 0.5000 0.5000  highest filled 3.6347  lowest empty 5.5648
```

The gap is 5.5648 − 3.6459 = 1.9189 eV.

Step 2:

```
point 1
DAV:  11    -0.514263759122E+03   -0.77964E-06   -0.14758E-05  3152   0.349E-02
   1 F= -.51426376E+03 E0= -.51426376E+03  d E =-.368849E-13
  in kB       1.00811    -1.69054    -1.41093     5.47980    -3.04092    45.05645
  largest force 1266.9 meV/Å
point 2
DAV:  14    -0.514525068052E+03   -0.27892E-06   -0.12784E-05  3144   0.245E-02
   1 F= -.51452507E+03 E0= -.51452507E+03  d E =-.721506E-20
  in kB      -1.70529    -3.19416    -3.20879     0.84871    -0.21388    22.79301
  largest force 146.1 meV/Å
point 3
DAV:  14    -0.514517669633E+03    0.29285E-06   -0.34747E-06  2248   0.138E-02
   1 F= -.51451767E+03 E0= -.51451767E+03  d E =-.277985E-12
  in kB      -3.73979    -3.95491    -3.42355    -0.22485     1.22609    22.21594
  largest force 171.7 meV/Å
point 4
DAV:  13    -0.514537770189E+03   -0.70358E-06   -0.17468E-05  3144   0.186E-02
   1 F= -.51453777E+03 E0= -.51453777E+03  d E =-.857067E-23
  in kB      -3.63353    -3.35008    -3.97687     0.31350    -0.12865    23.12141
  largest force 45.1 meV/Å
point 5
DAV:  10    -0.514539576594E+03    0.30829E-06   -0.15633E-05  3344   0.281E-02
   1 F= -.51453958E+03 E0= -.51453958E+03  d E =-.711318E-24
  in kB      -3.81564    -3.76305    -4.06765     0.20941     0.21832    22.72548
  largest force 31.6 meV/Å
point 6
DAV:   9    -0.514539728257E+03    0.87751E-06   -0.84775E-06  2936   0.222E-02
   1 F= -.51453973E+03 E0= -.51453973E+03  d E =-.674556E-24
  in kB      -3.85591    -3.80200    -3.82249     0.02271    -0.00540    22.65720
  largest force 11.6 meV/Å
point 7
DAV:   8    -0.514539933534E+03    0.36361E-06   -0.67850E-06  2704   0.154E-02
   1 F= -.51453993E+03 E0= -.51453993E+03  d E =-.253039E-23
  in kB      -3.86709    -3.68743    -3.79201     0.01457    -0.05640    22.71428
  largest force 8.6 meV/Å
```

The last point's cell, positions and forces are:

```
  volume of cell :      762.07
      direct lattice vectors                 reciprocal lattice vectors
     6.838879567  0.045495571 -0.000803344     0.146174022  0.007617038  0.016271553
    -0.480505597  9.261950109 -0.019124573    -0.000717435  0.107942902  0.005568874
    -1.306177558 -0.629242301 12.028488686     0.000008622  0.000172131  0.083145905

 POSITION                                       TOTAL-FORCE (eV/Angst)
 -----------------------------------------------------------------------------------
      1.94900      3.04073      2.72594         0.000801      0.002410     -0.000389
     -0.61735      8.69784      8.59639         0.002769      0.002073      0.000869
      5.66955     -0.01963      3.41217        -0.002769     -0.002073     -0.000869
      3.10320      5.63747      9.28262        -0.000801     -0.002410      0.000389
      4.61855      5.15433      0.34092         0.002312     -0.001026     -0.001927
      4.00525      1.00945      1.71643        -0.001208      0.000335      0.001038
      0.47197      8.63436      5.23403        -0.002148     -0.004136     -0.003336
      0.84236      4.07641      7.12159         0.002452      0.000719     -0.001929
      4.20984      4.60180      4.88697        -0.002452     -0.000719      0.001929
      4.58023      0.04384      6.77453         0.002148      0.004136      0.003336
      1.04694      7.66875     10.29213         0.001208     -0.000335     -0.001038
      0.43365      3.52388     11.66764        -0.002312      0.001026      0.001927
      3.73749      7.57297      0.61825         0.000776      0.000958      0.000162
      4.50987      2.14798     11.52931        -0.000089      0.000879     -0.001183
      0.20608      5.99403      5.38117         0.000286      0.000005     -0.000098
      1.67512      1.51112      6.81396        -0.000399      0.001888      0.000532
     -0.02118      3.28719      4.44499        -0.000343     -0.001831      0.000721
     -1.36831      4.76668     10.12264        -0.001328     -0.001585      0.003443
      1.02549      9.02535      1.05452         0.000277      0.000729     -0.000181
      1.70028      7.78572      7.69607         0.000319      0.000682     -0.000919
      4.84612      2.68418      6.62739        -0.000286     -0.000005      0.000098
      3.37707      7.16709      5.19460         0.000399     -0.001888     -0.000532
      1.31471      1.10523     11.39031        -0.000776     -0.000958     -0.000162
      0.54232      6.53022      0.47925         0.000089     -0.000879      0.001183
      0.57824      7.21116      2.99653        -0.000952     -0.001121      0.001488
      0.82314      2.45301      9.17919        -0.001083     -0.001523      0.001083
      4.22905      6.22519      2.82938         0.001083      0.001523     -0.001083
      4.47395      1.46705      9.01204         0.000952      0.001121     -0.001488
      6.42050      3.91153      1.88592         0.001328      0.001585     -0.003443
      5.07338      5.39101      7.56357         0.000343      0.001831     -0.000721
      3.35192      0.89248      4.31249        -0.000319     -0.000682      0.000919
      4.02670     -0.34715     10.95405        -0.000277     -0.000729      0.000181
      3.41944      0.02275     -0.00040         0.000000     -0.000000     -0.000000
      2.76635     -0.29187      6.01384         0.000000     -0.000000      0.000000
     -0.24025      4.63098     -0.00956        -0.000000     -0.000000     -0.000000
     -0.89334      4.31635      6.00468        -0.000000     -0.000000     -0.000000
     -0.51600      1.57209      3.94286         0.000089      0.000164      0.001139
      5.56820      7.10611      8.06570        -0.000089     -0.000164     -0.001139
      5.24984      2.43416      1.78268         0.001429     -0.000226      0.001273
      3.58775      7.26391     10.04128         0.000262     -0.000482      0.000224
     -0.19764      6.24405     10.22588        -0.001429      0.000226     -0.001273
      1.46445      1.41429      1.96728        -0.000262      0.000482     -0.000224
      3.84401      2.75394      4.37204         0.001219      0.000486     -0.000765
      1.20819      5.92426      7.63652        -0.001219     -0.000486      0.000765
      3.17272      5.81087      4.26438         0.003301      0.000759     -0.002681
      1.61033      2.66669     10.89187         0.003177     -0.000519     -0.000131
     -0.09117      7.76254      1.42295        -0.000100      0.002666      0.000823
      5.47302      1.30176      7.36553        -0.005310     -0.004810     -0.004821
      5.14337      0.91566     10.58561         0.000100     -0.002666     -0.000823
      3.44187      6.01151      1.11669        -0.003177      0.000519      0.000131
      1.87947      2.86733      7.74419        -0.003301     -0.000759      0.002681
     -0.42082      7.37644      4.64303         0.005310      0.004810      0.004821
      4.33386      4.53673      8.87320         0.004592      0.001441     -0.001865
      3.99871     -0.09361      3.06832         0.001239      0.000352     -0.000747
      1.05349      8.77182      8.94024        -0.001239     -0.000352      0.000747
      0.71833      4.14147      3.13536        -0.004592     -0.001441      0.001865
 -----------------------------------------------------------------------------------
    total drift:                               -0.000000      0.000000      0.000000
```

The levels, in eV, are:

```
on the mesh  k = 0.0000 0.5000 0.0000  highest filled 3.7036  lowest empty 5.4604
```

The gap is 5.4604 − 3.7036 = 1.7568 eV.

Step 3:

```
point 1
DAV:  11    -0.513549506141E+03   -0.18497E-05   -0.10169E-05  2944   0.290E-02
   1 F= -.51354951E+03 E0= -.51354951E+03  d E =-.553450E-17
  in kB       0.93397    -0.50592    -0.01348     5.17931    -2.95539    55.33563
  largest force 1289.1 meV/Å
point 2
DAV:  14    -0.513824678354E+03    0.29088E-06   -0.27499E-05  4376   0.250E-02
   1 F= -.51382468E+03 E0= -.51382468E+03  d E =-.335710E-25
  in kB      -1.93759    -4.51646    -3.31430     0.50386     0.56475    31.02769
  largest force 196.0 meV/Å
point 3
DAV:  14    -0.513817924050E+03    0.46028E-06   -0.92133E-06  2792   0.190E-02
   1 F= -.51381792E+03 E0= -.51381792E+03  d E =-.134581E-14
  in kB      -3.25078    -2.09894    -1.83311    -0.87409    -0.36098    29.84208
  largest force 193.7 meV/Å
point 4
DAV:  14    -0.513842353201E+03   -0.17722E-05   -0.16117E-05  3536   0.175E-02
   1 F= -.51384235E+03 E0= -.51384235E+03  d E =-.399683E-21
  in kB      -3.17202    -3.71291    -4.25631    -0.22752    -0.01468    31.80047
  largest force 36.4 meV/Å
point 5
DAV:  11    -0.513846681194E+03   -0.90873E-07   -0.24473E-05  3272   0.340E-02
   1 F= -.51384668E+03 E0= -.51384668E+03  d E =-.145410E-26
  in kB      -3.75700    -3.59646    -3.71833    -0.08160     0.02253    31.21811
  largest force 30.9 meV/Å
point 6
DAV:   9    -0.513847039167E+03    0.51413E-06   -0.12004E-05  3176   0.334E-02
   1 F= -.51384704E+03 E0= -.51384704E+03  d E =-.159978E-23
  in kB      -3.65576    -3.54730    -3.68554    -0.02760    -0.21172    31.02689
  largest force 18.2 meV/Å
point 7
DAV:   8    -0.513847296245E+03    0.26559E-05   -0.20874E-05  3256   0.264E-02
   1 F= -.51384730E+03 E0= -.51384730E+03  d E =-.109535E-24
  in kB      -3.84118    -3.79844    -3.81143    -0.05433     0.05971    31.03088
  largest force 9.8 meV/Å
```

The last point's cell, positions and forces are:

```
  volume of cell :      769.10
      direct lattice vectors                 reciprocal lattice vectors
     6.874798166  0.058616114 -0.000896156     0.145399219  0.007357930  0.024076838
    -0.464327596  9.296104927 -0.036849412    -0.000916239  0.107548896  0.005732981
    -1.959103158 -0.658069201 12.032065892     0.000008023  0.000329927  0.083130598

 POSITION                                       TOTAL-FORCE (eV/Angst)
 -----------------------------------------------------------------------------------
      1.75171      3.00056      2.83125        -0.001700      0.000877      0.001217
     -1.04031      8.71593      8.53854        -0.001697     -0.000021     -0.001147
      5.49168     -0.01928      3.45578         0.001697      0.000021      0.001147
      2.69966      5.69609      9.16308         0.001700     -0.000877     -0.001217
      4.67528      5.27447      0.27498         0.001042     -0.000053     -0.000570
      3.88653      1.03171      1.73238         0.005071      0.000403     -0.001551
      0.20511      8.64364      5.22634        -0.001503      0.004872      0.002162
      0.48979      4.08832      7.13638         0.002235     -0.000105     -0.001124
      3.96158      4.60834      4.85794        -0.002235      0.000105      0.001124
      4.24626      0.05301      6.76798         0.001503     -0.004872     -0.002162
      0.56484      7.66494     10.26194        -0.005071     -0.000403      0.001551
     -0.22392      3.42218     11.71934        -0.001042      0.000053      0.000570
      3.75402      7.65697      0.65243        -0.001149     -0.009552      0.001459
      3.89997      2.16309     11.48418         0.000016     -0.000571      0.000742
     -0.05304      5.99617      5.38049         0.001344      0.000447      0.000171
      1.28458      1.51298      6.85374         0.001608      0.001532     -0.003611
     -0.29551      3.28792      4.46167         0.002756      0.000988     -0.002352
     -1.87814      4.79358     10.12600        -0.001756      0.000750      0.000660
      0.98483      9.04312      1.05628        -0.000426     -0.001594     -0.000866
      1.32648      7.83018      7.69391         0.000247     -0.001444     -0.001323
      4.50441      2.70049      6.61383        -0.001344     -0.000447     -0.000171
      3.16678      7.18367      5.14058        -0.001608     -0.001532      0.003611
      0.69735      1.03968     11.34189         0.001149      0.009552     -0.001459
      0.55139      6.53357      0.51015        -0.000016      0.000571     -0.000742
      0.44325      7.23030      3.00838         0.001217      0.000475      0.000085
      0.29841      2.47235      9.18444        -0.001193     -0.000107      0.005740
      4.15296      6.22430      2.80988         0.001193      0.000107     -0.005740
      4.00812      1.46635      8.98594        -0.001217     -0.000475     -0.000085
      6.32951      3.90308      1.86832         0.001756     -0.000750     -0.000660
      4.74688      5.40873      7.53265        -0.002756     -0.000988      0.002352
      3.12489      0.86647      4.30041        -0.000247      0.001444      0.001323
      3.46654     -0.34647     10.93804         0.000426      0.001594      0.000866
      3.43740      0.02931     -0.00045         0.000000     -0.000000     -0.000000
      2.45785     -0.29973      6.01558         0.000000     -0.000000      0.000000
     -0.23216      4.64805     -0.01842         0.000000     -0.000000      0.000000
     -1.21172      4.31902      5.99761         0.000000     -0.000000      0.000000
      6.11897      1.61970      3.99216        -0.000257      0.000441     -0.001215
     -1.66760      7.07695      8.00216         0.000257     -0.000441      0.001215
      5.16212      2.42344      1.78294        -0.008302      0.003132      0.002408
      3.11898      7.31116      9.98856        -0.001462     -0.000454     -0.001046
     -0.71075      6.27321     10.21138         0.008302     -0.003132     -0.002408
      1.33238      1.38550      2.00576         0.001462      0.000454      0.001046
      3.58732      2.74368      4.38009         0.002046      0.000378      0.000510
      0.86404      5.95297      7.61423        -0.002046     -0.000378     -0.000510
      2.99478      5.84220      4.18142         0.002321     -0.001229     -0.003467
      0.99389      2.62702     10.94016        -0.003262     -0.009210     -0.001201
     -0.13792      7.77575      1.39788        -0.000830     -0.001814      0.000229
      5.09795      1.32295      7.39269         0.001308      0.005880      0.002560
      4.58929      0.92090     10.59644         0.000830      0.001814     -0.000229
      3.45748      6.06964      1.05416         0.003262      0.009210      0.001201
      1.45658      2.85445      7.81290        -0.002321      0.001229      0.003467
     -0.64658      7.37371      4.60163        -0.001308     -0.005880     -0.002560
      3.93526      4.57662      8.81212         0.000828      0.000285     -0.002166
      3.83294     -0.09721      3.07169        -0.003301      0.000568     -0.003546
      0.61842      8.79386      8.92264         0.003301     -0.000568      0.003546
      0.51611      4.12003      3.18220        -0.000828     -0.000285      0.002166
 -----------------------------------------------------------------------------------
    total drift:                                0.000000     -0.000000      0.000000
```

The levels, in eV, are:

```
on the mesh  k = 0.0000 0.5000 0.0000  highest filled 3.7566  lowest empty 5.3461
```

The gap is 5.3461 − 3.7566 = 1.5895 eV.

Step 4:

```
point 1
DAV:  11    -0.512643473765E+03   -0.14837E-05   -0.91471E-06  2920   0.273E-02
   1 F= -.51264347E+03 E0= -.51264347E+03  d E =-.183511E-24
  in kB       0.69334     0.44030     0.67896     4.86125    -3.08260    62.86445
  largest force 1295.4 meV/Å
point 2
DAV:  15    -0.512948228836E+03    0.15404E-05   -0.90458E-06  2936   0.158E-02
   1 F= -.51294823E+03 E0= -.51294823E+03  d E =-.156623E-18
  in kB      -2.41656    -6.19585    -4.06425    -0.36040     0.64779    35.93581
  largest force 229.4 meV/Å
point 3
DAV:  13    -0.512960095146E+03   -0.74214E-06   -0.25262E-05  4112   0.304E-02
   1 F= -.51296010E+03 E0= -.51296010E+03  d E =-.719186E-15
  in kB      -3.81275    -3.90496    -2.64060    -0.77792    -1.06513    33.48523
  largest force 193.2 meV/Å
point 4
DAV:  12    -0.512991215405E+03   -0.11515E-05   -0.14342E-05  3480   0.170E-02
   1 F= -.51299122E+03 E0= -.51299122E+03  d E =-.146558E-16
  in kB      -4.05940    -4.53215    -3.80029    -0.21717    -0.32571    34.72739
  largest force 131.7 meV/Å
point 5
DAV:  11    -0.512989742383E+03   -0.21118E-06   -0.27437E-05  3768   0.431E-02
   1 F= -.51298974E+03 E0= -.51298974E+03  d E =-.137123E-26
  in kB      -3.48939    -4.55571    -4.67529     0.21559    -0.02726    34.06814
  largest force 161.2 meV/Å
point 6
DAV:  11    -0.512998013560E+03   -0.89683E-06   -0.13386E-05  3240   0.262E-02
   1 F= -.51299801E+03 E0= -.51299801E+03  d E =-.289737E-15
  in kB      -3.48431    -3.82222    -3.80702    -0.03319    -0.11644    33.78091
  largest force 24.6 meV/Å
point 7
DAV:  10    -0.512999968685E+03    0.17277E-05   -0.13417E-05  3472   0.325E-02
   1 F= -.51299997E+03 E0= -.51299997E+03  d E =-.116703E-13
  in kB      -4.08181    -4.80313    -4.24449     0.22753    -0.20244    33.30661
  largest force 73.4 meV/Å
point 8
DAV:  10    -0.513001648309E+03   -0.78533E-07   -0.12540E-05  3088   0.302E-02
   1 F= -.51300165E+03 E0= -.51300165E+03  d E =-.360838E-13
  in kB      -4.08419    -3.99732    -4.24467     0.04551    -0.08589    32.39345
  largest force 29.7 meV/Å
point 9
DAV:  11    -0.513002469791E+03   -0.19385E-06   -0.73300E-06  2752   0.201E-02
   1 F= -.51300247E+03 E0= -.51300247E+03  d E =-.648086E-13
  in kB      -3.89456    -3.76286    -3.77992     0.29762    -0.08505    31.69356
  largest force 103.4 meV/Å
point 10
DAV:   8    -0.513003242219E+03    0.75600E-06   -0.81054E-06  2880   0.249E-02
   1 F= -.51300324E+03 E0= -.51300324E+03  d E =-.195337E-14
  in kB      -3.77235    -3.61551    -3.66110     0.00947    -0.06080    31.67104
  largest force 13.9 meV/Å
```

The last point's cell, positions and forces are:

```
  volume of cell :      780.83
      direct lattice vectors                 reciprocal lattice vectors
     6.979305903  0.017300116 -0.001087351     0.143265166  0.008284321  0.031944797
    -0.525374433  9.325661139 -0.062261008    -0.000264930  0.107256090  0.005993150
    -2.636566136 -0.677035432 11.999978230     0.000011607  0.000557241  0.083367474

 POSITION                                       TOTAL-FORCE (eV/Angst)
 -----------------------------------------------------------------------------------
      1.46037      2.92393      2.89160         0.001487     -0.001907     -0.000794
     -1.47499      8.73138      8.43642        -0.001566     -0.001598     -0.003004
      5.29235     -0.06546      3.50021         0.001566      0.001598      0.003004
      2.35699      5.74200      9.04503        -0.001487      0.001907      0.000794
      4.88840      5.54360      0.16211         0.002206      0.000535      0.001467
      3.71850      1.01128      1.75916         0.004768     -0.002335     -0.001208
     -0.15413      8.66271      5.23158        -0.003915      0.001343     -0.002447
      0.09131      4.12859      7.16077        -0.003310     -0.001602     -0.001299
      3.72606      4.53733      4.77586         0.003310      0.001602      0.001299
      3.97150      0.00322      6.70505         0.003915     -0.001343      0.002447
      0.09886      7.65465     10.17747        -0.004768      0.002335      0.001208
     -1.07104      3.12232     11.77452        -0.002206     -0.000535     -0.001467
      3.68107      7.73379      0.73836        -0.007544     -0.011457     -0.002066
      3.18807      2.23347     11.27818        -0.001526     -0.000075      0.003154
     -0.39993      6.00615      5.36387         0.002040     -0.001691      0.003996
      0.87788      1.56552      6.92610         0.004550      0.000011     -0.001747
     -0.61786      3.28555      4.46740        -0.002718      0.002884      0.004531
     -2.37830      4.84672     10.09912        -0.003425      0.000114     -0.002766
      0.83744      9.01019      1.04192         0.002721      0.003066     -0.001892
      0.94473      7.87699      7.65811         0.002266     -0.004083     -0.000409
      4.21730      2.65978      6.57276        -0.002040      0.001691     -0.003996
      2.93949      7.10041      5.01053        -0.004550     -0.000011      0.001747
      0.13630      0.93213     11.19827         0.007544      0.011457      0.002066
      0.62930      6.43246      0.65845         0.001526      0.000075     -0.003154
      0.24417      7.26911      3.05793         0.001725     -0.000305      0.000430
     -0.25504      2.55334      9.21501        -0.001177      0.001081      0.002972
      4.07241      6.11259      2.72162         0.001177     -0.001081     -0.002972
      3.57320      1.39681      8.87870        -0.001725      0.000305     -0.000430
      6.19566      3.81921      1.83751         0.003425     -0.000114      0.002766
      4.43523      5.38038      7.46923         0.002718     -0.002884     -0.004531
      2.87263      0.78894      4.27852        -0.002266      0.004083      0.000409
      2.97992     -0.34427     10.89471        -0.002721     -0.003066      0.001892
      3.48965      0.00865     -0.00054         0.000000      0.000000     -0.000000
      2.17137     -0.32987      5.99945         0.000000      0.000000     -0.000000
     -0.26269      4.66283     -0.03113         0.000000      0.000000     -0.000000
     -1.58097      4.32431      5.96886         0.000000      0.000000     -0.000000
      5.90779      1.56468      4.05577        -0.000072     -0.001935      0.000388
     -2.09043      7.10125      7.88086         0.000072      0.001935     -0.000388
      4.98269      2.39198      1.84815        -0.002831      0.000870      0.000039
      2.66963      7.35316      9.92034         0.000177      0.000557      0.002654
     -1.16532      6.27394     10.08848         0.002831     -0.000870     -0.000039
      1.14773      1.31276      2.01629        -0.000177     -0.000557     -0.002654
      3.34435      2.66450      4.37234        -0.000304     -0.001341      0.002958
      0.47301      6.00143      7.56429         0.000304      0.001341     -0.002958
      2.81412      5.77158      4.03151        -0.001234      0.000483      0.000874
      0.28741      2.57462     11.01337        -0.002416     -0.008527      0.001779
     -0.22018      7.68733      1.36576        -0.003621      0.000904     -0.000039
      4.76735      1.28362      7.38994        -0.002771      0.001452      0.000152
      4.03754      0.97860     10.57087         0.003621     -0.000904      0.000039
      3.52996      6.09131      0.92326         0.002416      0.008527     -0.001779
      1.00324      2.89434      7.90512         0.001234     -0.000483     -0.000874
     -0.94999      7.38231      4.54669         0.002771     -0.001452     -0.000152
      3.57735      4.59295      8.74600         0.005637     -0.001878      0.003964
      3.64943     -0.15898      3.07437        -0.002592      0.000605     -0.000835
      0.16794      8.82490      8.86226         0.002592     -0.000605      0.000835
      0.24001      4.07298      3.19063        -0.005637      0.001878     -0.003964
 -----------------------------------------------------------------------------------
    total drift:                               -0.000000     -0.000000      0.000000
```

The levels, in eV, are:

```
on the mesh  k = 0.0000 0.5000 0.0000  highest filled 3.6652  lowest empty 5.2555
on the mesh  k = 0.0000 0.5000 0.5000  highest filled 3.6573  lowest empty 5.2301
```

The gap is 5.2301 − 3.6652 = 1.5649 eV.

Step 5:

```
point 1
DAV:  10    -0.511780558890E+03   -0.15073E-05   -0.25440E-05  3864   0.456E-02
   1 F= -.51178056E+03 E0= -.51178056E+03  d E =-.100005E-15
  in kB      -0.59650     1.74704    -0.31799     4.86295    -3.32943    62.18501
  largest force 1260.9 meV/Å
point 2
DAV:  13    -0.512135491537E+03   -0.86893E-06   -0.19713E-05  3408   0.329E-02
   1 F= -.51213549E+03 E0= -.51213549E+03  d E =-.218441E-25
  in kB      -1.88918    -5.04894    -4.63076    -0.65395     0.22919    34.44493
  largest force 257.7 meV/Å
point 3
DAV:  14    -0.512163097492E+03   -0.96615E-06   -0.13302E-05  3240   0.224E-02
   1 F= -.51216310E+03 E0= -.51216310E+03  d E =-.258354E-18
  in kB      -5.18017    -4.14348    -3.61649    -0.04466    -0.59577    31.34297
  largest force 144.7 meV/Å
point 4
DAV:  13    -0.512176157661E+03   -0.20957E-06   -0.61966E-06  2672   0.198E-02
   1 F= -.51217616E+03 E0= -.51217616E+03  d E =-.483704E-23
  in kB      -3.93015    -3.45378    -4.89991    -1.71037     0.22325    29.27584
  largest force 142.9 meV/Å
point 5
DAV:  13    -0.512179530286E+03    0.45517E-06   -0.87553E-06  2768   0.219E-02
   1 F= -.51217953E+03 E0= -.51217953E+03  d E =-.199178E-11
  in kB      -3.24286    -5.78227    -5.37320     0.18992     0.63611    30.29262
  largest force 329.2 meV/Å
point 6
DAV:  13    -0.512192562731E+03   -0.15734E-06   -0.49803E-06  2624   0.166E-02
   1 F= -.51219256E+03 E0= -.51219256E+03  d E =-.417548E-25
  in kB      -2.68575    -2.15945    -3.67047     0.29799    -0.08897    29.07449
  largest force 181.2 meV/Å
point 7
DAV:  13    -0.512198161774E+03   -0.28245E-06   -0.17502E-05  3400   0.211E-02
   1 F= -.51219816E+03 E0= -.51219816E+03  d E =-.168052E-22
  in kB      -3.72907    -3.28084    -3.50372    -0.19319    -0.27392    27.77975
  largest force 135.2 meV/Å
point 8
DAV:  13    -0.512207087546E+03   -0.47192E-07   -0.64332E-06  2712   0.182E-02
   1 F= -.51220709E+03 E0= -.51220709E+03  d E =-.848547E-27
  in kB      -4.08263    -4.26068    -4.60625     0.04461    -0.19811    27.33512
  largest force 79.3 meV/Å
point 9
DAV:  13    -0.512209472170E+03    0.23102E-06   -0.46384E-06  2600   0.156E-02
   1 F= -.51220947E+03 E0= -.51220947E+03  d E =-.563740E-18
  in kB      -3.95265    -4.40973    -5.10190     0.17861     0.70717    26.01014
  largest force 149.4 meV/Å
point 10
DAV:  13    -0.512215911532E+03    0.46108E-07   -0.60410E-06  2592   0.144E-02
   1 F= -.51221591E+03 E0= -.51221591E+03  d E =-.245423E-16
  in kB      -2.95585    -3.19982    -3.53169     0.35994     0.15935    24.98633
  largest force 95.1 meV/Å
point 11
DAV:  13    -0.512220854483E+03    0.16901E-05   -0.87262E-06  2944   0.260E-02
   1 F= -.51222085E+03 E0= -.51222085E+03  d E =-.121555E-17
  in kB      -4.63457    -4.46368    -4.47066     0.78540    -0.43825    22.58836
  largest force 121.3 meV/Å
point 12
DAV:  11    -0.512224986865E+03   -0.60423E-06   -0.18657E-05  3496   0.320E-02
   1 F= -.51222499E+03 E0= -.51222499E+03  d E =-.427926E-18
  in kB      -4.97128    -4.12694    -3.91656     0.19658    -0.05595    22.02473
  largest force 77.2 meV/Å
point 13
DAV:  13    -0.512226074606E+03    0.41187E-06   -0.27062E-06  2360   0.127E-02
   1 F= -.51222607E+03 E0= -.51222607E+03  d E =-.156178E-13
  in kB      -4.92914    -4.75309    -4.70031     0.37851     0.19204    20.63046
  largest force 147.2 meV/Å
point 14
DAV:  10    -0.512230169143E+03   -0.55483E-06   -0.13411E-05  3080   0.283E-02
   1 F= -.51223017E+03 E0= -.51223017E+03  d E =-.258884E-15
  in kB      -4.01049    -4.16606    -4.30545     0.34535     0.10857    20.09267
  largest force 87.9 meV/Å
point 15
DAV:  10    -0.512230140546E+03   -0.18519E-05   -0.16690E-05  3504   0.307E-02
   1 F= -.51223014E+03 E0= -.51223014E+03  d E =-.283806E-18
  in kB      -3.65627    -3.03282    -3.01415     0.09377    -0.50200    20.57080
  largest force 71.0 meV/Å
point 16
DAV:  11    -0.512231693392E+03    0.25769E-06   -0.95813E-06  2864   0.280E-02
   1 F= -.51223169E+03 E0= -.51223169E+03  d E =-.503866E-16
  in kB      -3.89855    -3.56439    -3.81754     0.42893    -0.17033    20.15059
  largest force 18.2 meV/Å
```

The last point's cell, positions and forces are:

```
  volume of cell :      808.30
      direct lattice vectors                 reciprocal lattice vectors
     7.305682235 -0.109913462 -0.000886902     0.137036832  0.010114400  0.040412584
    -0.716618274  9.459773247  0.062435096     0.001592330  0.105800449  0.004690271
    -3.417657882 -0.467509560 11.706095930     0.000001890 -0.000563526  0.085403623

 POSITION                                       TOTAL-FORCE (eV/Angst)
 -----------------------------------------------------------------------------------
      1.14169      2.70787      3.07305        -0.006178      0.006390      0.000489
     -2.05778      8.96026      7.93782        -0.006023     -0.000420     -0.015367
      5.22919     -0.07791      3.82982         0.006023      0.000420      0.015367
      2.02972      6.17448      8.69460         0.006178     -0.006390     -0.000489
      5.25821      5.75360      0.06450         0.003202     -0.003444      0.000680
      3.95476      0.91671      1.76884         0.003488     -0.000263     -0.003246
     -0.43428      8.75200      5.04367        -0.004943     -0.004877     -0.002257
     -0.49936      4.51312      7.22990         0.002426      0.003118     -0.001132
      3.67076      4.36923      4.53775        -0.002426     -0.003118      0.001132
      3.60569      0.13036      6.72398         0.004943      0.004877      0.002257
     -0.78336      7.96564      9.99880        -0.003488      0.000263      0.003246
     -2.08680      3.12875     11.70315        -0.003202      0.003444     -0.000680
      3.82871      7.81054      0.79915        -0.007266      0.004469     -0.000621
      2.44708      2.39194     11.17251         0.000692     -0.000906     -0.000409
     -0.92279      6.16268      5.21046        -0.007823      0.006147     -0.007569
      0.09733      1.94499      7.00841         0.002104      0.000489     -0.002275
     -0.93027      3.41315      4.55025         0.011837      0.003319     -0.007045
     -3.21021      5.07567      9.84583        -0.004079      0.000507      0.001178
      0.88194      9.08215      1.10342        -0.001581     -0.001268      0.004707
      0.45036      8.21145      7.64227        -0.013341      0.009685      0.007746
      4.09420      2.71967      6.55718         0.007823     -0.006147      0.007569
      3.07408      6.93736      4.75924        -0.002104     -0.000489      0.002275
     -0.65730      1.07181     10.96849         0.007266     -0.004469      0.000621
      0.72433      6.49041      0.59514        -0.000692      0.000906      0.000409
      0.18302      7.23705      2.98102        -0.006782      0.001007      0.002552
     -1.04855      3.00217      9.27151         0.000025      0.000631      0.001107
      4.21996      5.88018      2.49614        -0.000025     -0.000631     -0.001107
      2.98838      1.64530      8.78662         0.006782     -0.001007     -0.002552
      6.38162      3.80668      1.92181         0.004079     -0.000507     -0.001178
      4.10167      5.46920      7.21740        -0.011837     -0.003319      0.007045
      2.72105      0.67090      4.12537         0.013341     -0.009685     -0.007746
      2.28947     -0.19980     10.66422         0.001581      0.001268     -0.004707
      3.65284     -0.05496     -0.00044         0.000000      0.000000      0.000000
      1.94401     -0.28871      5.85260         0.000000      0.000000      0.000000
     -0.35831      4.72989      0.03122         0.000000      0.000000      0.000000
     -2.06714      4.49613      5.88427         0.000000      0.000000      0.000000
      5.77754      1.60003      4.24602         0.000896     -0.000307     -0.000034
     -2.60613      7.28232      7.52163        -0.000896      0.000307      0.000034
      5.17429      2.34329      1.87490        -0.002338      0.000952      0.001283
      2.04491      7.69432      9.76724        -0.000163      0.001330     -0.004412
     -2.00288      6.53906      9.89274         0.002338     -0.000952     -0.001283
      1.12649      1.18803      2.00040         0.000163     -0.001330      0.004412
      3.22141      2.53523      4.22296        -0.000770     -0.000369     -0.002703
     -0.05001      6.34713      7.54469         0.000770      0.000369      0.002703
      2.87234      5.65599      3.75024        -0.002874     -0.000393     -0.001775
     -0.61950      2.72989     11.03759        -0.003487      0.001068     -0.001405
     -0.16969      7.72671      1.28474         0.005628     -0.001884      0.002546
      4.38211      1.36647      7.50505        -0.009213     -0.003809     -0.003966
      3.34110      1.15564     10.48290        -0.005628      0.001884     -0.002546
      3.79091      6.15246      0.73005         0.003487     -0.001068      0.001405
      0.29906      3.22636      8.01740         0.002874      0.000393      0.001775
     -1.21071      7.51588      4.26260         0.009213      0.003809      0.003966
      3.08213      4.85547      8.46258         0.008058      0.006133     -0.004019
      3.02207      9.20945      3.13049        -0.017761      0.002653     -0.001683
      0.14934     -0.32710      8.63715         0.017761     -0.002653      0.001683
      0.08928      4.02688      3.30506        -0.008058     -0.006133      0.004019
 -----------------------------------------------------------------------------------
    total drift:                               -0.000000     -0.000000      0.000000
```

The levels, in eV, are:

```
on the mesh  k = 0.0000 0.5000 0.0000  highest filled 3.3418  lowest empty 4.9906
on the mesh  k = 0.0000 0.5000 0.5000  highest filled 3.3387  lowest empty 4.9870
```

The gap is 4.9870 − 3.3418 = 1.6452 eV.

The table follows the longest of each kind of bond that the unstrained crystal has, which are the contacts within 1.2 times an atom's nearest distance and under 1 Å longer than the sum of the covalent radii, or else under 1.1 times that sum, counting only a cation's distances to anions. Together, the steps are:

| strain (%) | stress (GPa) | energy (meV/atom) | volume (Å³/atom) | space group | gap on the mesh (eV) | longest Cu–O (Å) | longest Mg–O (Å) | longest Se–O (Å) |
| --- | --- | --- | --- | --- | --- | --- | --- | --- |
| 0.00 | 0.002 | 0.00 | 13.474 | P-1 | 1.991 | 1.935 | 2.197 | 1.916 |
| 5.34 | 1.211 | 2.76 | 13.528 | P-1 | 1.919 | 1.943 | 2.219 | 1.924 |
| 10.70 | 2.271 | 10.69 | 13.608 | P-1 | 1.757 | 1.953 | 2.254 | 1.933 |
| 16.13 | 3.103 | 23.06 | 13.734 | P-1 | 1.589 | 1.961 | 2.316 | 1.936 |
| 21.79 | 3.167 | 38.14 | 13.943 | P-1 | 1.565 | 1.953 | 2.475 | 1.912 |
| 28.37 | 2.015 | 51.91 | 14.434 | P-1 | 1.645 | 1.933 | 3.120 | 1.914 |

In the relaxed steps the other five stresses stay within 0.040 GPa of the unstrained cell's. The first step's rise in stress over its strain is 22.6 GPa, where the elastic tensor, calculated separately, gives 23.6 for a very small one. The work of a step is the mean of stress times volume at its two ends, times its logarithmic strain, summed over the components. Up to step 4 that comes to 37.5 meV per atom, against a rise in energy of 38.1.

The highest stress is 3.17 GPa, at step 4, so the peak lies at a strain between 16.1 and 28.4%. If the curve bends downwards, no step rises by more than the one before it, so the peak is at most 2 × 3.103 − 2.271 = 3.93 GPa. The strength is then 3.17 to 3.93 GPa. At step 5 the bond that has stretched most in proportion, which need not be the longest, is Mg–O, from 2.20 Å at rest to 3.12.

### All the loads

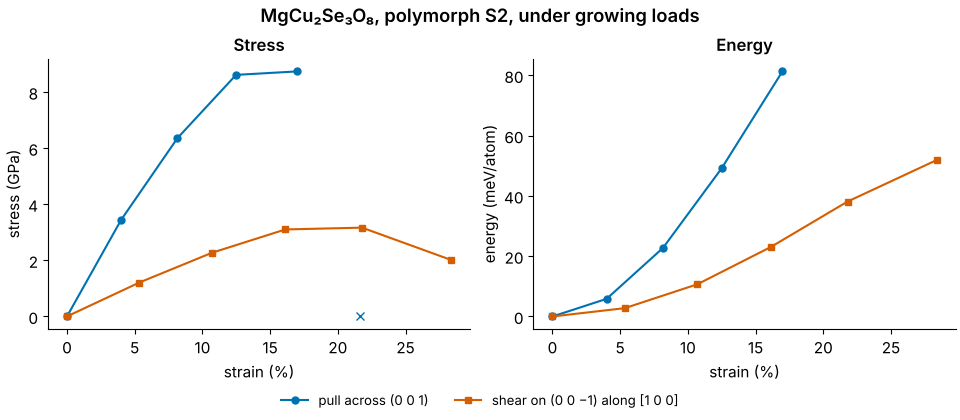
The stress (left) and the energy (right) of polymorph S2 along each load, with the other strains and the atoms relaxed at every step. A curve's peak, which lies near its highest point, is its ideal strength. A curve that ends without a peak gives only a lower bound on its strength. A cross at zero stress marks the strain of a further step, which isn't drawn since its atoms didn't settle.

In the pull across (0 0 1), the atoms were still moving when the last step stopped, with a force of 340 meV/Å. These strengths are for a perfect crystal at 0 K, with its symmetry kept, and along these loads alone. The weakest direction may be another, and vibrations and flaws would lower them all. Their ranges come from the steps' size alone, and leave out the k-mesh and the functional's error.

## Vibrations at the zone centre, in DFT: polymorph S2 of MgCu2Se3O8

### The relaxed cell

Frequencies are curvatures of the energy at its minimum, and a low one moves a lot with a small error in the structure. So the cell and the atoms were relaxed again with the settings that give the forces: r²SCAN+rVV10 in our DFT code, with projector-augmented waves up to 500 eV and a mesh of 5×3×3 k-points through Γ. All the runs here are without spin polarisation or spin–orbit coupling. Our DFT code's steps follow, between which the energy can also shift slightly as the basis follows the cell. The aim was forces under 0.004 eV/Å and stresses under 0.01 GPa.

| Step | Energy above the lowest (meV/atom) | Largest force component (eV/Å) | Pressure (GPa) |
| --- | --- | --- | --- |
| 1 | 0.159 | 0.1542 | -0.307 |
| 2 | 0.018 | 0.0371 | 0.022 |
| 3 | 0.010 | 0.0189 | -0.016 |
| 4 | 0.001 | 0.0088 | -0.001 |
| 5 | 0.000 | 0.0027 | -0.001 |

The volume went from 13.459 to 13.483 Å³ per atom. The total energy at rest is -2582.6369 eV per atom, which compares only with runs of the same build and settings. The space group is P-1 and the point group -1. The gap on this mesh is 2.01 eV. The primitive cell that it returned, averaged over that symmetry, has these vectors, as rows in Å. They fix the Cartesian axes x, y and z of every tensor below:

```
 6.8099  -0.0017  -0.0005
-0.5425   9.2212   0.0001
-0.0153  -0.5949  12.0244
```

| Atom | Fractional coordinates in the primitive cell |
| --- | --- |
| O1 | 0.35444 0.34955 0.20628 |
| O2 | 0.11717 0.98603 0.72384 |
| O3 | 0.88283 0.01397 0.27616 |
| O4 | 0.64556 0.65045 0.79372 |
| O5 | 0.71479 0.54744 0.03305 |
| O6 | 0.62603 0.11383 0.14149 |
| O7 | 0.22242 0.96383 0.43632 |
| O8 | 0.26732 0.47851 0.59036 |
| O9 | 0.73268 0.52149 0.40964 |
| O10 | 0.77758 0.03617 0.56368 |
| O11 | 0.37397 0.88617 0.85851 |
| O12 | 0.28521 0.45256 0.96695 |
| O13 | 0.60807 0.81340 0.05118 |
| O14 | 0.86219 0.29261 0.96110 |
| O15 | 0.15479 0.68113 0.44703 |
| O16 | 0.37897 0.20293 0.56518 |
| O17 | 0.09819 0.38025 0.36518 |
| O18 | 0.00225 0.56468 0.84023 |
| O19 | 0.22944 0.98104 0.08715 |
| O20 | 0.43181 0.87776 0.63941 |
| O21 | 0.84521 0.31887 0.55297 |
| O22 | 0.62103 0.79707 0.43482 |
| O23 | 0.39193 0.18660 0.94882 |
| O24 | 0.13781 0.70739 0.03890 |
| O25 | 0.18116 0.79631 0.24853 |
| O26 | 0.30240 0.31713 0.76463 |
| O27 | 0.69760 0.68287 0.23537 |
| O28 | 0.81884 0.20369 0.75147 |
| O29 | 0.99775 0.43532 0.15977 |
| O30 | 0.90181 0.61975 0.63482 |
| O31 | 0.56819 0.12224 0.36059 |
| O32 | 0.77056 0.01896 0.91285 |
| Mg1 | 0.50000 0.00000 0.00000 |
| Mg2 | 0.50000 0.00000 0.50000 |
| Mg3 | 0.00000 0.50000 0.00000 |
| Mg4 | 0.00000 0.50000 0.50000 |
| Cu1 | -0.00057 0.19352 0.32049 |
| Cu2 | 1.00057 0.80648 0.67951 |
| Cu3 | 0.81374 0.27459 0.15041 |
| Cu4 | 0.74474 0.83249 0.84452 |
| Cu5 | 0.18626 0.72541 0.84959 |
| Cu6 | 0.25526 0.16751 0.15548 |
| Cu7 | 0.66540 0.32023 0.36692 |
| Cu8 | 0.33460 0.67977 0.63308 |
| Se1 | 0.57098 0.64160 0.36397 |
| Se2 | 0.44232 0.35092 0.90106 |
| Se3 | 0.06323 0.84372 0.12222 |
| Se4 | 0.93226 0.17107 0.60748 |
| Se5 | 0.93677 0.15628 0.87778 |
| Se6 | 0.55768 0.64908 0.09894 |
| Se7 | 0.42902 0.35840 0.63603 |
| Se8 | 0.06774 0.82893 0.39252 |
| Se9 | 0.81007 0.53108 0.74864 |
| Se10 | 0.63418 0.00514 0.25430 |
| Se11 | 0.36582 0.99486 0.74570 |
| Se12 | 0.18993 0.46892 0.25136 |

### Displaced cells and force constants

Each atom that symmetry doesn't relate to an earlier one was moved by 0.015 Å, in as many directions as its site's symmetry needs, and in both senses unless symmetry turns one into the other. That takes 168 cells, where there would be 336 without symmetry. Our DFT code returned these energies in eV (at zero smearing) and forces along x, y and z in eV/Å, with the shifts in Å:

```
at rest; energy -144627.667554
O1 -0.00032 -0.00034 -0.00040
O2 0.00178 0.00037 0.00165
O3 -0.00178 -0.00037 -0.00165
O4 0.00032 0.00034 0.00040
O5 -0.00071 -0.00028 0.00049
O6 0.00107 0.00001 -0.00085
O7 0.00030 -0.00064 -0.00054
O8 -0.00107 0.00000 0.00007
O9 0.00107 0.00000 -0.00007
O10 -0.00030 0.00064 0.00054
O11 -0.00107 -0.00001 0.00085
O12 0.00071 0.00028 -0.00049
O13 0.00003 -0.00062 0.00075
O14 -0.00069 0.00048 0.00038
O15 0.00011 -0.00093 0.00001
O16 0.00017 0.00001 0.00005
O17 -0.00003 0.00068 0.00053
O18 -0.00059 0.00075 -0.00042
O19 -0.00120 -0.00143 0.00041
O20 0.00019 -0.00268 0.00081
O21 -0.00011 0.00093 -0.00001
O22 -0.00017 -0.00001 -0.00005
O23 -0.00003 0.00062 -0.00075
O24 0.00069 -0.00048 -0.00038
O25 -0.00073 0.00029 -0.00106
O26 0.00083 0.00045 -0.00063
O27 -0.00083 -0.00045 0.00063
O28 0.00073 -0.00029 0.00106
O29 0.00059 -0.00075 0.00042
O30 0.00003 -0.00068 -0.00053
O31 -0.00019 0.00268 -0.00081
O32 0.00120 0.00143 -0.00041
Mg1 0.00000 0.00000 0.00000
Mg2 0.00000 0.00000 0.00000
Mg3 0.00000 0.00000 0.00000
Mg4 0.00000 0.00000 0.00000
Cu1 0.00058 -0.00075 0.00022
Cu2 -0.00058 0.00075 -0.00022
Cu3 -0.00071 -0.00059 -0.00032
Cu4 -0.00165 0.00027 -0.00050
Cu5 0.00071 0.00059 0.00032
Cu6 0.00165 -0.00027 0.00050
Cu7 -0.00117 0.00069 0.00105
Cu8 0.00117 -0.00069 -0.00105
Se1 -0.00025 -0.00013 -0.00117
Se2 -0.00059 -0.00143 -0.00006
Se3 0.00098 0.00063 0.00110
Se4 -0.00010 -0.00060 0.00006
Se5 -0.00098 -0.00063 -0.00110
Se6 0.00059 0.00143 0.00006
Se7 0.00025 0.00013 0.00117
Se8 0.00010 0.00060 -0.00006
Se9 -0.00011 -0.00048 0.00056
Se10 0.00059 -0.00166 -0.00078
Se11 -0.00059 0.00166 0.00078
Se12 0.00011 0.00048 -0.00056

O1 moved by 0.01500 0.00000 0.00000; energy -144627.665574
O1 -0.26183 0.11853 0.07606
O2 0.00159 0.00045 0.00160
O3 0.00185 0.00048 -0.00103
O4 0.00041 0.00027 0.00021
O5 0.00406 -0.00111 0.00073
O6 0.00580 -0.00534 -0.00080
O7 -0.00025 -0.00081 -0.00055
O8 -0.00218 0.00010 -0.00115
O9 0.00380 0.00218 0.00114
O10 0.00003 0.00102 0.00073
O11 -0.00116 -0.00006 0.00062
O12 -0.00118 0.00064 -0.00060
O13 0.00098 0.00038 -0.00022
O14 -0.00045 0.00159 0.00172
O15 0.00042 -0.00310 -0.00009
O16 -0.00011 0.00023 0.00005
O17 0.01971 -0.00578 -0.02592
O18 -0.00059 0.00069 -0.00038
O19 -0.00757 -0.00413 -0.00023
O20 0.00014 -0.00278 0.00072
O21 0.00120 0.00195 -0.00074
O22 -0.00025 -0.00020 0.00015
O23 0.00002 0.00110 -0.00263
O24 0.00029 -0.00283 -0.00033
O25 -0.00022 -0.00075 -0.00031
O26 0.00070 0.00066 -0.00184
O27 0.00013 -0.00067 0.00092
O28 0.00073 -0.00019 0.00102
O29 0.03213 -0.01613 0.00865
O30 0.00027 -0.00078 -0.00079
O31 0.00222 -0.00230 0.00012
O32 0.00176 0.00195 -0.00076
Mg1 0.00030 0.00063 0.00117
Mg2 0.00052 0.00023 -0.00099
Mg3 0.00022 0.00221 -0.00697
Mg4 -0.00288 0.00365 0.00449
Cu1 0.00068 -0.00279 -0.00229
Cu2 -0.00062 0.00077 -0.00016
Cu3 -0.00545 -0.00386 -0.00187
Cu4 -0.00172 0.00022 -0.00027
Cu5 0.00080 0.00059 0.00039
Cu6 0.03371 0.04776 0.01986
Cu7 -0.00799 0.00058 -0.00429
Cu8 0.00127 -0.00046 -0.00091
Se1 -0.00003 -0.00178 -0.00287
Se2 -0.00060 -0.00268 0.00315
Se3 0.00023 0.00199 -0.00016
Se4 0.00017 -0.00166 0.00117
Se5 -0.00078 -0.00187 -0.00148
Se6 -0.00272 -0.00089 0.00182
Se7 0.00060 -0.00068 0.00186
Se8 -0.00069 0.00166 -0.00080
Se9 -0.00036 -0.00039 0.00083
Se10 -0.00315 0.00127 -0.00158
Se11 -0.00041 0.00178 0.00115
Se12 0.18645 -0.13154 -0.06735

O1 moved by -0.01500 0.00000 0.00000; energy -144627.665527
O1 0.27236 -0.13177 -0.08329
O2 0.00197 0.00029 0.00171
O3 -0.00534 -0.00120 -0.00226
O4 0.00022 0.00041 0.00060
O5 -0.00553 0.00062 0.00022
O6 -0.00356 0.00519 -0.00094
O7 0.00085 -0.00045 -0.00053
O8 0.00004 -0.00010 0.00129
O9 -0.00164 -0.00211 -0.00123
O10 -0.00064 0.00025 0.00034
O11 -0.00099 0.00004 0.00108
O12 0.00258 -0.00010 -0.00032
O13 -0.00092 -0.00160 0.00171
O14 -0.00091 -0.00065 -0.00096
O15 -0.00018 0.00124 0.00009
O16 0.00044 -0.00022 0.00006
O17 -0.02010 0.00734 0.02781
O18 -0.00058 0.00081 -0.00046
O19 0.00524 0.00119 0.00102
O20 0.00025 -0.00258 0.00089
O21 -0.00144 -0.00011 0.00073
O22 -0.00008 0.00020 -0.00025
O23 -0.00011 0.00014 0.00115
O24 0.00108 0.00189 -0.00042
O25 -0.00122 0.00130 -0.00180
O26 0.00096 0.00024 0.00059
O27 -0.00181 -0.00020 0.00036
O28 0.00074 -0.00040 0.00111
O29 -0.03240 0.01533 -0.00821
O30 -0.00020 -0.00058 -0.00026
O31 -0.00260 0.00757 -0.00170
O32 0.00066 0.00091 -0.00007
Mg1 -0.00029 -0.00064 -0.00116
Mg2 -0.00051 -0.00024 0.00099
Mg3 -0.00028 -0.00221 0.00704
Mg4 0.00288 -0.00368 -0.00451
Cu1 0.00042 0.00135 0.00275
Cu2 -0.00054 0.00073 -0.00027
Cu3 0.00394 0.00290 0.00125
Cu4 -0.00158 0.00031 -0.00073
Cu5 0.00061 0.00060 0.00026
Cu6 -0.02983 -0.04861 -0.01900
Cu7 0.00555 0.00083 0.00624
Cu8 0.00106 -0.00093 -0.00119
Se1 -0.00044 0.00146 0.00050
Se2 -0.00053 -0.00020 -0.00328
Se3 0.00172 -0.00075 0.00233
Se4 -0.00036 0.00047 -0.00104
Se5 -0.00119 0.00061 -0.00074
Se6 0.00396 0.00366 -0.00168
Se7 -0.00010 0.00096 0.00047
Se8 0.00087 -0.00047 0.00068
Se9 0.00014 -0.00057 0.00029
Se10 0.00430 -0.00457 0.00001
Se11 -0.00076 0.00154 0.00040
Se12 -0.19617 0.14456 0.07235

O1 moved by -0.00088 0.01497 0.00000; energy -144627.665143
O1 0.14868 -0.31326 -0.12500
O2 0.00174 0.00062 0.00171
O3 -0.00190 0.00179 -0.00205
O4 0.00024 0.00021 0.00036
O5 -0.00141 -0.00034 -0.00053
O6 -0.00535 0.00695 0.00033
O7 0.00196 0.00181 -0.00047
O8 -0.00026 -0.00068 0.00090
O9 0.00144 -0.00149 0.00009
O10 -0.00051 0.00082 -0.00018
O11 -0.00107 0.00042 0.00106
O12 0.00246 -0.00207 -0.00221
O13 0.00130 0.00290 0.00026
O14 -0.00065 -0.00097 -0.00090
O15 -0.00235 0.00435 0.00353
O16 0.00037 -0.00048 -0.00037
O17 -0.00129 -0.03107 0.00514
O18 -0.00056 0.00063 -0.00064
O19 0.00411 0.00035 0.00091
O20 0.00024 -0.00212 0.00114
O21 -0.00065 -0.00016 -0.00009
O22 0.00058 0.00168 0.00025
O23 -0.00202 -0.00132 0.00570
O24 0.00021 0.00147 -0.00090
O25 -0.00269 0.00766 -0.00341
O26 0.00095 -0.00007 0.00049
O27 -0.00081 0.00048 0.00130
O28 0.00092 -0.00045 0.00073
O29 -0.01618 -0.01950 -0.01616
O30 -0.00014 -0.00093 -0.00012
O31 -0.00257 0.00883 -0.00254
O32 0.00106 0.00176 -0.00012
Mg1 0.00041 -0.00290 -0.00158
Mg2 -0.00075 -0.00184 0.00157
Mg3 -0.00097 -0.00051 0.00472
Mg4 0.00144 -0.00021 -0.00325
Cu1 0.00012 0.00159 0.00336
Cu2 -0.00055 0.00055 -0.00032
Cu3 0.00388 0.00190 -0.00099
Cu4 -0.00168 -0.00004 -0.00037
Cu5 0.00060 0.00051 0.00046
Cu6 0.03435 0.11458 0.03762
Cu7 0.00216 0.00080 0.00476
Cu8 0.00094 -0.00074 -0.00142
Se1 -0.00324 0.00028 -0.00288
Se2 -0.00106 0.00418 -0.00285
Se3 0.00124 -0.00564 0.00465
Se4 -0.00012 -0.00005 0.00087
Se5 -0.00158 -0.00018 -0.00149
Se6 -0.00132 0.00146 0.00038
Se7 -0.00001 0.00146 0.00067
Se8 0.00200 -0.00681 -0.00048
Se9 0.00010 -0.00005 0.00052
Se10 0.00383 -0.00694 -0.00109
Se11 -0.00056 0.00099 0.00020
Se12 -0.16511 0.22986 0.08871

O1 moved by 0.00088 -0.01497 0.00000; energy -144627.665160
O1 -0.13223 0.31215 0.12189
O2 0.00182 0.00012 0.00160
O3 -0.00173 -0.00256 -0.00130
O4 0.00039 0.00048 0.00045
O5 0.00001 -0.00025 0.00151
O6 0.00755 -0.00702 -0.00209
O7 -0.00133 -0.00305 -0.00060
O8 -0.00187 0.00068 -0.00076
O9 0.00071 0.00140 -0.00022
O10 -0.00009 0.00047 0.00125
O11 -0.00108 -0.00043 0.00064
O12 -0.00103 0.00261 0.00128
O13 -0.00121 -0.00409 0.00122
O14 -0.00073 0.00191 0.00162
O15 0.00254 -0.00607 -0.00337
O16 -0.00003 0.00049 0.00048
O17 0.00148 0.03146 -0.00413
O18 -0.00062 0.00087 -0.00020
O19 -0.00654 -0.00344 -0.00037
O20 0.00015 -0.00324 0.00049
O21 0.00040 0.00202 0.00006
O22 -0.00089 -0.00168 -0.00035
O23 0.00196 0.00256 -0.00723
O24 0.00115 -0.00240 0.00015
O25 0.00122 -0.00694 0.00118
O26 0.00071 0.00097 -0.00172
O27 -0.00085 -0.00137 -0.00005
O28 0.00055 -0.00013 0.00139
O29 0.01716 0.01730 0.01653
O30 0.00020 -0.00044 -0.00093
O31 0.00224 -0.00348 0.00096
O32 0.00135 0.00111 -0.00070
Mg1 -0.00039 0.00286 0.00154
Mg2 0.00073 0.00182 -0.00157
Mg3 0.00095 0.00051 -0.00469
Mg4 -0.00140 0.00025 0.00318
Cu1 0.00122 -0.00298 -0.00292
Cu2 -0.00060 0.00095 -0.00012
Cu3 -0.00527 -0.00298 0.00033
Cu4 -0.00161 0.00057 -0.00063
Cu5 0.00081 0.00068 0.00018
Cu6 -0.03477 -0.12405 -0.04042
Cu7 -0.00448 0.00057 -0.00263
Cu8 0.00138 -0.00064 -0.00069
Se1 0.00265 -0.00046 0.00056
Se2 -0.00008 -0.00707 0.00266
Se3 0.00076 0.00677 -0.00236
Se4 -0.00008 -0.00118 -0.00075
Se5 -0.00039 -0.00107 -0.00073
Se6 0.00248 0.00158 -0.00028
Se7 0.00051 -0.00118 0.00165
Se8 -0.00178 0.00785 0.00038
Se9 -0.00032 -0.00092 0.00060
Se10 -0.00261 0.00356 -0.00040
Se11 -0.00061 0.00232 0.00134
Se12 0.15155 -0.21777 -0.08292

O1 moved by -0.00002 -0.00074 0.01498; energy -144627.666730
O1 0.07418 -0.10458 -0.11465
O2 0.00199 0.00034 0.00210
O3 -0.00189 -0.00044 -0.00259
O4 0.00012 0.00030 0.00091
O5 -0.00094 -0.00171 0.00025
O6 -0.00163 0.00365 -0.00285
O7 0.00036 -0.00034 -0.00045
O8 0.00010 -0.00033 0.00170
O9 -0.00039 0.00346 -0.00020
O10 -0.00034 0.00028 0.00091
O11 -0.00089 0.00015 0.00134
O12 -0.00022 -0.00150 0.00837
O13 -0.00086 -0.00226 0.00084
O14 -0.00057 0.00094 0.00017
O15 -0.00020 0.00137 0.00093
O16 0.00023 0.00048 0.00144
O17 -0.03075 0.01413 0.02415
O18 -0.00012 0.00055 0.00042
O19 0.00099 0.00107 -0.00533
O20 0.00012 -0.00237 0.00149
O21 -0.00028 -0.00095 0.00262
O22 -0.00021 0.00027 -0.00018
O23 -0.00151 0.00175 0.00347
O24 0.00131 -0.00104 -0.00088
O25 -0.00151 0.00235 -0.00333
O26 0.00084 0.00036 0.00418
O27 -0.00102 -0.00040 -0.00332
O28 0.00082 -0.00064 0.00332
O29 0.01064 -0.01316 -0.01265
O30 -0.00032 -0.00074 0.00068
O31 0.00058 -0.00062 -0.00218
O32 0.00096 0.00149 -0.00010
Mg1 0.00011 -0.00118 0.00027
Mg2 0.00020 0.00013 -0.00096
Mg3 -0.00185 0.00109 -0.00041
Mg4 0.00097 -0.00340 -0.00563
Cu1 0.00193 0.00276 0.00179
Cu2 -0.00059 0.00073 -0.00049
Cu3 0.00133 -0.00230 0.00012
Cu4 -0.00158 0.00032 -0.00075
Cu5 0.00056 0.00101 0.00004
Cu6 0.01391 0.03168 0.02649
Cu7 -0.00192 0.00067 0.00036
Cu8 0.00104 -0.00085 -0.00150
Se1 -0.00089 -0.00237 0.00184
Se2 0.00223 -0.00303 -0.00769
Se3 0.00055 0.00105 0.00410
Se4 -0.00054 0.00139 -0.00258
Se5 -0.00178 -0.00096 -0.00311
Se6 0.00291 0.00530 0.00331
Se7 0.00081 0.00092 -0.00274
Se8 0.00053 -0.00072 0.00065
Se9 0.00011 -0.00049 -0.00098
Se10 0.00057 -0.00274 0.00417
Se11 -0.00073 0.00104 -0.00045
Se12 -0.06749 0.06809 0.07356

O1 moved by 0.00002 0.00074 -0.01498; energy -144627.666740
O1 -0.07308 0.10293 0.11404
O2 0.00157 0.00040 0.00120
O3 -0.00161 -0.00027 -0.00071
O4 0.00051 0.00039 -0.00011
O5 -0.00044 0.00116 0.00075
O6 0.00381 -0.00369 0.00116
O7 0.00025 -0.00092 -0.00063
O8 -0.00225 0.00034 -0.00157
O9 0.00253 -0.00343 0.00007
O10 -0.00027 0.00099 0.00015
O11 -0.00126 -0.00016 0.00036
O12 0.00164 0.00213 -0.00961
O13 0.00092 0.00102 0.00066
O14 -0.00080 0.00002 0.00060
O15 0.00045 -0.00324 -0.00092
O16 0.00010 -0.00047 -0.00134
O17 0.02969 -0.01244 -0.02249
O18 -0.00107 0.00096 -0.00127
O19 -0.00343 -0.00411 0.00618
O20 0.00027 -0.00300 0.00012
O21 0.00004 0.00280 -0.00264
O22 -0.00012 -0.00028 0.00008
O23 0.00145 -0.00056 -0.00500
O24 0.00005 0.00007 0.00013
O25 0.00005 -0.00178 0.00123
O26 0.00082 0.00053 -0.00548
O27 -0.00062 -0.00050 0.00458
O28 0.00065 0.00005 -0.00120
O29 -0.00953 0.01149 0.01354
O30 0.00038 -0.00062 -0.00174
O31 -0.00094 0.00594 0.00056
O32 0.00145 0.00138 -0.00072
Mg1 -0.00011 0.00119 -0.00028
Mg2 -0.00019 -0.00013 0.00097
Mg3 0.00188 -0.00108 0.00036
Mg4 -0.00097 0.00339 0.00563
Cu1 -0.00078 -0.00421 -0.00137
Cu2 -0.00056 0.00077 0.00006
Cu3 -0.00279 0.00114 -0.00078
Cu4 -0.00172 0.00021 -0.00025
Cu5 0.00086 0.00018 0.00060
Cu6 -0.01056 -0.03223 -0.02504
Cu7 -0.00043 0.00072 0.00175
Cu8 0.00129 -0.00054 -0.00060
Se1 0.00038 0.00211 -0.00416
Se2 -0.00345 0.00022 0.00762
Se3 0.00142 0.00020 -0.00194
Se4 0.00034 -0.00259 0.00271
Se5 -0.00017 -0.00031 0.00089
Se6 -0.00175 -0.00245 -0.00319
Se7 -0.00032 -0.00065 0.00510
Se8 -0.00034 0.00192 -0.00077
Se9 -0.00034 -0.00048 0.00211
Se10 0.00057 -0.00056 -0.00574
Se11 -0.00044 0.00229 0.00201
Se12 0.06697 -0.06621 -0.07568

O2 moved by 0.01500 0.00000 0.00000; energy -144627.664655
O1 -0.00051 -0.00039 -0.00019
O2 -0.39427 -0.01669 -0.05940
O3 -0.00204 0.00010 -0.00143
O4 0.00393 0.00046 0.00027
O5 0.00017 -0.00136 -0.00008
O6 0.00153 0.00061 -0.00104
O7 -0.00156 0.00022 -0.00105
O8 -0.00173 -0.00086 0.00024
O9 0.00218 -0.00177 0.00041
O10 0.00926 0.00109 0.00345
O11 0.01342 -0.02184 0.03054
O12 -0.00034 0.00087 -0.00030
O13 0.00146 -0.00220 0.00207
O14 0.00559 -0.00574 -0.00476
O15 -0.00127 -0.00059 -0.00104
O16 -0.00013 0.00355 -0.00174
O17 -0.00043 0.00017 0.00087
O18 0.00023 0.00146 -0.00075
O19 -0.00212 -0.00072 0.00179
O20 0.03098 -0.02700 -0.02599
O21 0.00864 -0.00851 0.00428
O22 0.00068 -0.00182 -0.00298
O23 -0.00038 0.00486 0.00192
O24 -0.00001 -0.00084 0.00101
O25 -0.00085 0.00030 -0.00082
O26 0.00015 0.00222 0.00012
O27 -0.00070 -0.00067 0.00021
O28 0.00691 -0.00544 -0.00004
O29 0.00012 -0.00131 0.00002
O30 -0.00712 -0.00532 0.00009
O31 0.00026 0.00326 -0.00041
O32 0.00678 0.00219 -0.00219
Mg1 -0.00538 -0.00453 -0.00666
Mg2 -0.00424 -0.00700 0.00815
Mg3 0.00112 0.00272 0.00050
Mg4 0.00184 0.00302 -0.00055
Cu1 0.00085 -0.00092 -0.00012
Cu2 0.03028 0.03839 0.01355
Cu3 -0.00087 -0.00062 0.00097
Cu4 -0.00562 0.00084 -0.00044
Cu5 0.00310 0.00395 0.00180
Cu6 0.00180 -0.00061 0.00009
Cu7 -0.00186 0.00101 0.00024
Cu8 0.00372 0.00607 -0.00072
Se1 -0.00092 0.00266 0.00038
Se2 -0.00166 -0.00474 -0.00058
Se3 0.00206 -0.00007 -0.00001
Se4 -0.01220 0.00602 -0.00576
Se5 -0.01039 0.00234 0.00636
Se6 0.00040 0.00329 -0.00018
Se7 -0.00146 -0.00070 0.00065
Se8 0.00095 -0.00076 -0.00084
Se9 -0.00064 0.00263 -0.00035
Se10 0.00075 -0.00250 -0.00096
Se11 0.31903 0.03034 0.04199
Se12 0.00051 0.00090 -0.00060

O2 moved by -0.01500 0.00000 0.00000; energy -144627.664773
O1 -0.00012 -0.00029 -0.00061
O2 0.36352 0.01703 0.05713
O3 -0.00151 -0.00084 -0.00187
O4 -0.00326 0.00020 0.00052
O5 -0.00157 0.00079 0.00105
O6 0.00062 -0.00059 -0.00065
O7 0.00214 -0.00149 0.00001
O8 -0.00045 0.00088 -0.00011
O9 -0.00002 0.00176 -0.00053
O10 -0.00996 0.00028 -0.00257
O11 -0.01544 0.02114 -0.02800
O12 0.00173 -0.00028 -0.00069
O13 -0.00136 0.00093 -0.00055
O14 -0.00692 0.00669 0.00552
O15 0.00149 -0.00127 0.00108
O16 0.00044 -0.00352 0.00187
O17 0.00037 0.00120 0.00018
O18 -0.00140 0.00009 -0.00012
O19 -0.00032 -0.00215 -0.00093
O20 -0.02977 0.02074 0.02665
O21 -0.00890 0.01045 -0.00432
O22 -0.00100 0.00177 0.00282
O23 0.00029 -0.00356 -0.00341
O24 0.00138 -0.00014 -0.00178
O25 -0.00062 0.00028 -0.00128
O26 0.00147 -0.00135 -0.00141
O27 -0.00096 -0.00023 0.00104
O28 -0.00552 0.00521 0.00220
O29 0.00105 -0.00019 0.00082
O30 0.00740 0.00378 -0.00124
O31 -0.00065 0.00211 -0.00121
O32 -0.00433 0.00076 0.00152
Mg1 0.00536 0.00449 0.00654
Mg2 0.00430 0.00692 -0.00805
Mg3 -0.00112 -0.00274 -0.00047
Mg4 -0.00184 -0.00306 0.00052
Cu1 0.00031 -0.00058 0.00055
Cu2 -0.03214 -0.03745 -0.01417
Cu3 -0.00054 -0.00057 -0.00162
Cu4 0.00227 -0.00022 -0.00060
Cu5 -0.00154 -0.00257 -0.00114
Cu6 0.00150 0.00007 0.00090
Cu7 -0.00047 0.00037 0.00187
Cu8 -0.00121 -0.00727 -0.00141
Se1 0.00042 -0.00288 -0.00271
Se2 0.00053 0.00179 0.00047
Se3 -0.00009 0.00136 0.00220
Se4 0.01203 -0.00761 0.00615
Se5 0.00827 -0.00388 -0.00886
Se6 0.00077 -0.00039 0.00030
Se7 0.00200 0.00091 0.00170
Se8 -0.00078 0.00197 0.00066
Se9 0.00036 -0.00365 0.00151
Se10 0.00042 -0.00081 -0.00059
Se11 -0.28635 -0.02448 -0.03436
Se12 -0.00028 0.00006 -0.00053

O2 moved by -0.00088 0.01497 0.00000; energy -144627.666078
O1 -0.00022 -0.00008 -0.00043
O2 0.01037 -0.19563 -0.02941
O3 -0.00129 -0.00093 -0.00176
O4 0.00094 0.00260 0.00044
O5 -0.00115 0.00089 0.00071
O6 0.00091 -0.00057 -0.00069
O7 0.00004 -0.00165 0.00004
O8 -0.00212 0.00287 -0.00010
O9 0.00042 0.00145 -0.00030
O10 -0.00390 -0.00556 0.00071
O11 -0.02801 -0.01174 -0.00961
O12 -0.00047 0.00222 -0.00007
O13 -0.00031 0.00046 -0.00086
O14 -0.00611 0.00492 0.00384
O15 0.00023 -0.00074 0.00134
O16 0.00140 0.00297 -0.00022
O17 0.00022 0.00128 0.00015
O18 0.00169 0.00585 -0.00214
O19 -0.00155 -0.00262 0.00030
O20 -0.02982 -0.01367 0.00400
O21 -0.00814 0.00797 -0.00345
O22 -0.00031 0.00057 0.00102
O23 -0.00029 0.00078 -0.00003
O24 0.00117 -0.00126 -0.00164
O25 -0.00083 0.00020 -0.00130
O26 0.00266 0.00270 0.00009
O27 -0.00094 -0.00027 0.00028
O28 0.00081 0.00127 0.00198
O29 0.00085 -0.00023 0.00062
O30 0.00380 -0.00331 0.00240
O31 -0.00031 0.00202 -0.00121
O32 -0.00316 -0.00524 -0.00078
Mg1 0.00120 0.00347 0.00168
Mg2 0.00119 0.00339 -0.00114
Mg3 -0.00054 -0.00322 0.00127
Mg4 -0.00061 -0.00358 -0.00030
Cu1 0.00046 -0.00050 0.00044
Cu2 0.03592 0.12507 0.03616
Cu3 -0.00062 -0.00055 -0.00127
Cu4 -0.00006 0.00160 -0.00006
Cu5 -0.00031 0.00240 -0.00045
Cu6 0.00161 0.00006 0.00045
Cu7 -0.00069 0.00038 0.00179
Cu8 -0.00046 -0.00002 -0.00178
Se1 0.00026 -0.00156 -0.00175
Se2 0.00022 -0.00462 -0.00259
Se3 0.00107 0.00229 0.00190
Se4 0.00416 0.01359 -0.00651
Se5 0.00358 0.00811 0.00282
Se6 0.00100 -0.00029 0.00079
Se7 0.00119 -0.00568 0.00243
Se8 -0.00055 0.00175 -0.00146
Se9 -0.00109 -0.00292 -0.00154
Se10 0.00019 -0.00093 -0.00060
Se11 0.01636 0.06447 0.00631
Se12 -0.00008 -0.00022 -0.00049

O2 moved by 0.00088 -0.01497 0.00000; energy -144627.666032
O1 -0.00041 -0.00060 -0.00037
O2 -0.00020 0.20436 0.03684
O3 -0.00227 0.00019 -0.00154
O4 -0.00032 -0.00183 0.00038
O5 -0.00027 -0.00143 0.00028
O6 0.00123 0.00058 -0.00101
O7 0.00056 0.00037 -0.00111
O8 -0.00004 -0.00284 0.00023
O9 0.00171 -0.00143 0.00016
O10 0.00319 0.00676 0.00034
O11 0.02598 0.01175 0.01161
O12 0.00187 -0.00164 -0.00090
O13 0.00038 -0.00167 0.00232
O14 0.00464 -0.00388 -0.00303
O15 0.00001 -0.00111 -0.00132
O16 -0.00102 -0.00290 0.00028
O17 -0.00029 0.00009 0.00090
O18 -0.00291 -0.00440 0.00132
O19 -0.00086 -0.00025 0.00052
O20 0.03046 0.00830 -0.00268
O21 0.00777 -0.00597 0.00338
O22 -0.00002 -0.00057 -0.00111
O23 0.00024 0.00044 -0.00147
O24 0.00022 0.00030 0.00084
O25 -0.00065 0.00039 -0.00082
O26 -0.00089 -0.00163 -0.00131
O27 -0.00072 -0.00062 0.00098
O28 0.00058 -0.00179 0.00016
O29 0.00033 -0.00126 0.00023
O30 -0.00406 0.00162 -0.00361
O31 -0.00007 0.00334 -0.00041
O32 0.00550 0.00802 -0.00002
Mg1 -0.00119 -0.00342 -0.00165
Mg2 -0.00117 -0.00334 0.00111
Mg3 0.00054 0.00319 -0.00127
Mg4 0.00059 0.00355 0.00032
Cu1 0.00070 -0.00099 0.00000
Cu2 -0.04135 -0.13221 -0.03993
Cu3 -0.00079 -0.00063 0.00061
Cu4 -0.00324 -0.00107 -0.00095
Cu5 0.00167 -0.00116 0.00112
Cu6 0.00168 -0.00059 0.00055
Cu7 -0.00163 0.00100 0.00032
Cu8 0.00278 -0.00136 -0.00037
Se1 -0.00076 0.00126 -0.00059
Se2 -0.00140 0.00174 0.00240
Se3 0.00088 -0.00100 0.00032
Se4 -0.00446 -0.01456 0.00630
Se5 -0.00549 -0.00934 -0.00491
Se6 0.00017 0.00312 -0.00065
Se7 -0.00068 0.00587 -0.00005
Se8 0.00075 -0.00054 0.00132
Se9 0.00095 0.00192 0.00258
Se10 0.00098 -0.00238 -0.00095
Se11 -0.01951 -0.06089 -0.00508
Se12 0.00031 0.00118 -0.00063

O2 moved by -0.00002 -0.00074 0.01498; energy -144627.666912
O1 -0.00037 -0.00031 0.00005
O2 -0.05465 -0.02644 -0.08871
O3 -0.00158 -0.00044 -0.00091
O4 0.00088 -0.00010 -0.00056
O5 -0.00122 0.00010 0.00109
O6 0.00126 -0.00031 0.00064
O7 0.00125 0.00100 0.00300
O8 -0.00126 -0.00037 -0.00031
O9 0.00152 -0.00055 0.00057
O10 0.00135 -0.00030 0.00001
O11 0.03034 -0.00619 0.01315
O12 0.00108 0.00039 -0.00042
O13 0.00045 -0.00204 0.00256
O14 -0.00772 0.00559 0.00395
O15 0.00004 -0.00032 0.00046
O16 -0.00142 -0.00246 -0.00124
O17 -0.00036 0.00043 0.00162
O18 -0.00100 -0.00002 -0.00096
O19 -0.00187 -0.00180 0.00183
O20 -0.02607 -0.00118 -0.00535
O21 0.00697 -0.00539 0.00246
O22 -0.00012 0.00079 0.00089
O23 0.00003 0.00187 -0.00147
O24 0.00032 -0.00016 0.00055
O25 -0.00056 0.00016 0.00228
O26 0.00128 0.00112 -0.00418
O27 -0.00076 -0.00066 0.00309
O28 0.00054 0.00033 -0.00910
O29 0.00099 -0.00074 0.00156
O30 0.00098 -0.00041 -0.00851
O31 -0.00033 0.00285 0.00055
O32 0.00153 0.00075 -0.00226
Mg1 -0.00081 -0.00212 -0.00470
Mg2 0.00081 0.00057 -0.00226
Mg3 -0.00055 -0.00150 -0.00096
Mg4 0.00037 0.00132 -0.00053
Cu1 0.00055 -0.00054 -0.00047
Cu2 0.00881 0.02866 0.02100
Cu3 -0.00064 -0.00046 -0.00202
Cu4 -0.00567 -0.00055 0.00075
Cu5 0.00179 0.00334 0.00020
Cu6 0.00169 -0.00041 -0.00009
Cu7 -0.00149 0.00091 -0.00001
Cu8 0.00028 -0.00112 -0.00033
Se1 -0.00001 -0.00026 -0.00300
Se2 -0.00011 -0.00235 0.00207
Se3 0.00101 0.00154 -0.00193
Se4 -0.00667 -0.00531 0.01110
Se5 0.00631 0.00548 0.01435
Se6 0.00042 0.00246 -0.00220
Se7 -0.00034 0.00086 0.00482
Se8 -0.00145 -0.00217 -0.00386
Se9 0.00116 0.00107 0.00332
Se10 0.00047 -0.00170 -0.00269
Se11 0.04249 0.00659 0.05297
Se12 0.00007 0.00053 -0.00188

O2 moved by 0.00002 0.00074 -0.01498; energy -144627.666865
O1 -0.00026 -0.00038 -0.00086
O2 0.05891 0.02664 0.09166
O3 -0.00198 -0.00030 -0.00240
O4 -0.00026 0.00080 0.00136
O5 -0.00020 -0.00065 -0.00010
O6 0.00089 0.00032 -0.00234
O7 -0.00065 -0.00232 -0.00414
O8 -0.00090 0.00040 0.00043
O9 0.00062 0.00056 -0.00070
O10 -0.00202 0.00155 0.00102
O11 -0.03164 0.00594 -0.01127
O12 0.00034 0.00018 -0.00057
O13 -0.00039 0.00080 -0.00107
O14 0.00623 -0.00454 -0.00311
O15 0.00020 -0.00155 -0.00040
O16 0.00177 0.00252 0.00135
O17 0.00029 0.00094 -0.00057
O18 -0.00014 0.00157 0.00010
O19 -0.00054 -0.00108 -0.00101
O20 0.02655 -0.00439 0.00707
O21 -0.00731 0.00736 -0.00254
O22 -0.00021 -0.00079 -0.00097
O23 -0.00009 -0.00065 -0.00006
O24 0.00106 -0.00080 -0.00132
O25 -0.00091 0.00042 -0.00442
O26 0.00038 -0.00023 0.00290
O27 -0.00090 -0.00024 -0.00182
O28 0.00086 -0.00090 0.01122
O29 0.00019 -0.00076 -0.00071
O30 -0.00091 -0.00108 0.00754
O31 -0.00006 0.00251 -0.00216
O32 0.00085 0.00208 0.00145
Mg1 0.00082 0.00214 0.00472
Mg2 -0.00083 -0.00052 0.00221
Mg3 0.00054 0.00146 0.00097
Mg4 -0.00038 -0.00135 0.00052
Cu1 0.00061 -0.00096 0.00091
Cu2 -0.01005 -0.02676 -0.02101
Cu3 -0.00077 -0.00072 0.00136
Cu4 0.00236 0.00110 -0.00176
Cu5 -0.00039 -0.00210 0.00041
Cu6 0.00161 -0.00012 0.00109
Cu7 -0.00084 0.00047 0.00211
Cu8 0.00206 -0.00025 -0.00177
Se1 -0.00049 -0.00002 0.00064
Se2 -0.00105 -0.00052 -0.00218
Se3 0.00096 -0.00027 0.00415
Se4 0.00651 0.00415 -0.01088
Se5 -0.00834 -0.00645 -0.01638
Se6 0.00075 0.00040 0.00232
Se7 0.00088 -0.00062 -0.00249
Se8 0.00166 0.00345 0.00375
Se9 -0.00143 -0.00209 -0.00222
Se10 0.00070 -0.00162 0.00114
Se11 -0.04486 -0.00321 -0.05192
Se12 0.00016 0.00044 0.00075

O5 moved by 0.01500 0.00000 0.00000; energy -144627.664835
O1 0.00452 -0.00079 -0.00068
O2 0.00266 -0.00003 0.00112
O3 -0.00282 -0.00160 -0.00135
O4 -0.00158 0.00199 -0.00041
O5 -0.36062 0.20202 0.17077
O6 0.00095 -0.00279 -0.00126
O7 -0.00026 -0.00111 -0.00103
O8 -0.00100 -0.00006 -0.00035
O9 -0.00062 0.00290 -0.00242
O10 -0.00086 0.00003 -0.00026
O11 -0.00079 -0.00044 0.00236
O12 0.00671 0.00395 0.00299
O13 -0.01894 -0.03058 0.01455
O14 0.00384 -0.01342 -0.00615
O15 0.00008 -0.00046 -0.00074
O16 0.00012 -0.00040 -0.00028
O17 0.00061 0.00128 0.00309
O18 0.00307 0.00154 -0.01166
O19 0.00028 -0.00080 0.00102
O20 0.00044 -0.00265 0.00021
O21 -0.00038 0.00123 -0.00084
O22 0.00035 -0.00115 -0.00203
O23 -0.00045 0.00101 -0.00057
O24 0.01590 0.00890 0.00511
O25 0.00093 -0.00017 -0.00122
O26 0.00082 0.00044 -0.00026
O27 -0.02093 0.00015 -0.01682
O28 0.00039 -0.00039 -0.00129
O29 0.01924 -0.00643 0.01920
O30 -0.00005 0.00028 -0.00286
O31 -0.00050 0.00093 -0.00145
O32 -0.00193 -0.00309 0.00087
Mg1 -0.00313 0.00707 -0.00411
Mg2 -0.00010 0.00101 0.00145
Mg3 0.03602 -0.00334 -0.00550
Mg4 0.00075 -0.00060 0.00142
Cu1 0.00053 0.00017 -0.00020
Cu2 -0.00043 0.00039 -0.00010
Cu3 -0.00038 0.00495 -0.00339
Cu4 -0.00041 -0.00013 -0.00214
Cu5 -0.00130 -0.00100 0.00035
Cu6 0.00121 0.00037 0.00036
Cu7 -0.00081 0.00034 0.00054
Cu8 0.00116 -0.00097 -0.00029
Se1 -0.00549 -0.00391 0.01344
Se2 0.00797 -0.00239 -0.00078
Se3 0.00051 -0.00718 -0.00688
Se4 -0.00035 -0.00026 0.00199
Se5 -0.00014 0.00408 0.00290
Se6 0.31861 -0.16039 -0.17450
Se7 0.00050 0.00055 0.00143
Se8 0.00172 0.00078 0.00174
Se9 0.00454 -0.00022 0.00947
Se10 0.00145 0.00270 0.00176
Se11 -0.00122 0.00214 0.00037
Se12 -0.01039 -0.00448 -0.00673

O5 moved by -0.01500 0.00000 0.00000; energy -144627.664822
O1 -0.00507 0.00007 -0.00015
O2 0.00091 0.00076 0.00218
O3 -0.00075 0.00087 -0.00196
O4 0.00217 -0.00129 0.00128
O5 0.36616 -0.21466 -0.18101
O6 0.00120 0.00282 -0.00046
O7 0.00087 -0.00015 -0.00004
O8 -0.00113 0.00005 0.00049
O9 0.00276 -0.00290 0.00229
O10 0.00025 0.00124 0.00133
O11 -0.00136 0.00043 -0.00065
O12 -0.00540 -0.00348 -0.00406
O13 0.01944 0.02921 -0.01330
O14 -0.00521 0.01422 0.00686
O15 0.00016 -0.00140 0.00076
O16 0.00021 0.00041 0.00039
O17 -0.00069 0.00005 -0.00197
O18 -0.00419 -0.00001 0.01063
O19 -0.00265 -0.00203 -0.00021
O20 -0.00005 -0.00272 0.00140
O21 0.00015 0.00063 0.00082
O22 -0.00067 0.00113 0.00189
O23 0.00040 0.00025 -0.00095
O24 -0.01428 -0.00970 -0.00586
O25 -0.00243 0.00077 -0.00085
O26 0.00090 0.00047 -0.00094
O27 0.01977 -0.00117 0.01791
O28 0.00107 -0.00019 0.00339
O29 -0.01783 0.00474 -0.01807
O30 0.00010 -0.00163 0.00179
O31 0.00011 0.00444 -0.00017
O32 0.00432 0.00591 -0.00170
Mg1 0.00313 -0.00703 0.00408
Mg2 0.00009 -0.00101 -0.00145
Mg3 -0.03098 0.00203 0.00426
Mg4 -0.00074 0.00060 -0.00144
Cu1 0.00063 -0.00167 0.00063
Cu2 -0.00072 0.00111 -0.00033
Cu3 -0.00099 -0.00613 0.00273
Cu4 -0.00287 0.00068 0.00116
Cu5 0.00268 0.00217 0.00032
Cu6 0.00208 -0.00090 0.00064
Cu7 -0.00152 0.00105 0.00156
Cu8 0.00117 -0.00042 -0.00181
Se1 0.00492 0.00358 -0.01573
Se2 -0.00942 -0.00065 0.00054
Se3 0.00148 0.00831 0.00905
Se4 0.00015 -0.00095 -0.00186
Se5 -0.00179 -0.00533 -0.00509
Se6 -0.33077 0.17741 0.18754
Se7 0.00002 -0.00028 0.00086
Se8 -0.00152 0.00043 -0.00190
Se9 -0.00465 -0.00078 -0.00828
Se10 -0.00027 -0.00603 -0.00330
Se11 0.00004 0.00118 0.00117
Se12 0.01059 0.00552 0.00558

O5 moved by -0.00088 0.01497 0.00000; energy -144627.665742
O1 -0.00147 -0.00042 -0.00182
O2 0.00066 0.00149 0.00210
O3 -0.00113 0.00166 -0.00147
O4 0.00079 -0.00207 -0.00145
O5 0.23458 -0.22918 -0.14863
O6 0.00161 0.00475 -0.00051
O7 0.00076 0.00015 0.00013
O8 -0.00037 -0.00122 0.00098
O9 0.00333 -0.00347 0.00200
O10 0.00055 0.00166 0.00138
O11 -0.00162 0.00159 -0.00154
O12 0.00404 0.00003 -0.00013
O13 -0.02846 0.04909 0.00570
O14 -0.00762 0.01638 0.00874
O15 0.00018 -0.00170 0.00069
O16 0.00001 0.00108 0.00111
O17 0.00039 0.00047 -0.00165
O18 -0.00091 -0.00145 0.00272
O19 -0.00207 0.00122 0.00029
O20 -0.00008 -0.00192 0.00120
O21 0.00012 0.00052 0.00060
O22 -0.00122 0.00206 0.00331
O23 0.00157 0.00485 -0.00300
O24 0.00208 -0.00131 -0.00106
O25 -0.00054 -0.00017 0.00086
O26 0.00428 0.00135 0.00591
O27 -0.00446 -0.00381 0.02641
O28 0.00092 -0.00012 0.00353
O29 -0.01058 -0.00066 -0.01042
O30 0.00025 -0.00167 0.00031
O31 -0.00004 0.00494 -0.00003
O32 0.00477 0.00652 -0.00182
Mg1 0.00306 -0.01167 0.00603
Mg2 0.00020 -0.00190 -0.00139
Mg3 -0.01081 0.00672 0.00294
Mg4 -0.00124 0.00127 -0.00091
Cu1 0.00060 -0.00195 0.00080
Cu2 -0.00096 0.00070 -0.00006
Cu3 0.00110 -0.00642 0.00349
Cu4 -0.00267 -0.00084 0.00288
Cu5 0.00117 0.00177 0.00138
Cu6 0.00171 -0.00226 0.00086
Cu7 -0.00146 0.00103 0.00170
Cu8 0.00119 -0.00017 -0.00129
Se1 0.00550 0.00594 -0.01377
Se2 -0.01045 -0.00761 -0.00284
Se3 -0.00181 -0.00097 -0.00034
Se4 -0.00032 -0.00144 -0.00206
Se5 -0.00312 -0.00716 -0.00490
Se6 -0.18439 0.17480 0.12107
Se7 0.00147 0.00132 -0.00399
Se8 -0.00075 0.00023 -0.00232
Se9 -0.00190 0.00168 -0.00306
Se10 0.00013 -0.00666 -0.00399
Se11 0.00048 -0.00091 0.00135
Se12 0.00297 0.00388 0.00398

O5 moved by 0.00088 -0.01497 0.00000; energy -144627.665788
O1 0.00083 -0.00028 0.00103
O2 0.00291 -0.00076 0.00119
O3 -0.00241 -0.00241 -0.00184
O4 -0.00016 0.00276 0.00231
O5 -0.22377 0.22170 0.14103
O6 0.00054 -0.00471 -0.00115
O7 -0.00017 -0.00143 -0.00121
O8 -0.00178 0.00124 -0.00085
O9 -0.00119 0.00347 -0.00213
O10 -0.00116 -0.00040 -0.00031
O11 -0.00054 -0.00161 0.00323
O12 -0.00267 0.00062 -0.00081
O13 0.02729 -0.04863 -0.00374
O14 0.00645 -0.01571 -0.00815
O15 0.00006 -0.00015 -0.00067
O16 0.00032 -0.00107 -0.00102
O17 -0.00046 0.00090 0.00272
O18 -0.00028 0.00299 -0.00351
O19 -0.00039 -0.00411 0.00054
O20 0.00047 -0.00346 0.00041
O21 -0.00036 0.00134 -0.00062
O22 0.00089 -0.00208 -0.00342
O23 -0.00165 -0.00361 0.00152
O24 -0.00071 0.00025 0.00028
O25 -0.00093 0.00075 -0.00300
O26 -0.00270 -0.00046 -0.00728
O27 0.00268 0.00281 -0.02518
O28 0.00055 -0.00045 -0.00143
O29 0.01185 -0.00076 0.01133
O30 -0.00019 0.00031 -0.00135
O31 -0.00035 0.00044 -0.00157
O32 -0.00236 -0.00368 0.00098
Mg1 -0.00304 0.01166 -0.00600
Mg2 -0.00019 0.00191 0.00139
Mg3 0.01102 -0.00664 -0.00304
Mg4 0.00125 -0.00128 0.00091
Cu1 0.00055 0.00045 -0.00038
Cu2 -0.00019 0.00081 -0.00037
Cu3 -0.00260 0.00533 -0.00419
Cu4 -0.00063 0.00140 -0.00386
Cu5 0.00025 -0.00057 -0.00075
Cu6 0.00159 0.00174 0.00013
Cu7 -0.00087 0.00035 0.00039
Cu8 0.00114 -0.00121 -0.00081
Se1 -0.00600 -0.00623 0.01152
Se2 0.00950 0.00473 0.00272
Se3 0.00377 0.00236 0.00261
Se4 0.00013 0.00023 0.00220
Se5 0.00120 0.00586 0.00266
Se6 0.17420 -0.16653 -0.11271
Se7 -0.00098 -0.00108 0.00638
Se8 0.00094 0.00099 0.00221
Se9 0.00169 -0.00271 0.00414
Se10 0.00102 0.00331 0.00237
Se11 -0.00166 0.00424 0.00022
Se12 -0.00269 -0.00293 -0.00509

O5 moved by -0.00002 -0.00074 0.01498; energy -144627.666315
O1 -0.00002 -0.00134 -0.00063
O2 0.00127 0.00050 0.00224
O3 -0.00161 -0.00003 -0.00157
O4 0.00015 -0.00126 0.00928
O5 0.16820 -0.12715 -0.17222
O6 0.00111 0.00104 -0.00188
O7 0.00077 -0.00012 0.00054
O8 -0.00030 -0.00053 0.00179
O9 0.00398 -0.00278 0.00269
O10 0.00052 0.00128 0.00193
O11 -0.00092 0.00044 -0.00031
O12 0.00403 0.00084 -0.00261
O13 0.01230 0.00978 -0.01691
O14 -0.00376 0.00859 0.00178
O15 -0.00001 -0.00113 0.00195
O16 0.00019 0.00143 0.00192
O17 -0.00030 -0.00021 0.00173
O18 -0.00577 -0.00015 0.00782
O19 -0.00061 -0.00080 -0.00076
O20 -0.00008 -0.00243 0.00241
O21 0.00019 0.00049 0.00206
O22 -0.00140 0.00379 0.00637
O23 0.00210 0.00513 -0.00404
O24 -0.00304 -0.00211 -0.00453
O25 -0.00131 0.00069 -0.00078
O26 0.00395 0.00134 0.00527
O27 -0.01597 0.00448 0.03388
O28 0.00062 0.00001 0.00327
O29 0.00827 -0.00428 0.00302
O30 -0.00129 -0.00177 0.00337
O31 -0.00019 0.00351 0.00002
O32 0.00274 0.00370 -0.00166
Mg1 0.00129 -0.00444 0.00398
Mg2 0.00070 -0.00210 -0.00308
Mg3 -0.00359 0.00089 0.00814
Mg4 -0.00099 0.00011 -0.00418
Cu1 0.00037 -0.00066 0.00007
Cu2 -0.00041 0.00125 -0.00071
Cu3 -0.00090 -0.00052 0.00221
Cu4 -0.00191 0.00245 0.00020
Cu5 0.00177 0.00236 0.00151
Cu6 0.00139 -0.00032 0.00160
Cu7 -0.00142 0.00135 0.00052
Cu8 0.00093 -0.00020 -0.00248
Se1 0.00558 0.00749 -0.01762
Se2 -0.00933 -0.00795 0.00135
Se3 -0.00051 0.00095 0.00449
Se4 -0.00044 -0.00074 -0.00327
Se5 -0.00208 -0.00285 -0.00265
Se6 -0.16646 0.10771 0.14409
Se7 0.00112 0.00035 -0.00454
Se8 -0.00123 0.00031 -0.00265
Se9 0.00147 -0.00340 -0.00956
Se10 0.00090 -0.00481 -0.00105
Se11 -0.00034 0.00049 0.00012
Se12 0.00029 0.00136 -0.00196

O5 moved by 0.00002 0.00074 -0.01498; energy -144627.666307
O1 -0.00061 0.00066 -0.00017
O2 0.00229 0.00024 0.00107
O3 -0.00195 -0.00070 -0.00175
O4 0.00046 0.00202 -0.00872
O5 -0.16316 0.12134 0.17154
O6 0.00104 -0.00103 0.00016
O7 -0.00017 -0.00115 -0.00161
O8 -0.00185 0.00054 -0.00167
O9 -0.00181 0.00274 -0.00282
O10 -0.00112 -0.00001 -0.00086
O11 -0.00123 -0.00046 0.00203
O12 -0.00264 -0.00026 0.00168
O13 -0.01199 -0.01124 0.01833
O14 0.00240 -0.00766 -0.00099
O15 0.00023 -0.00072 -0.00194
O16 0.00014 -0.00143 -0.00183
O17 0.00023 0.00158 -0.00069
O18 0.00473 0.00166 -0.00875
O19 -0.00179 -0.00208 0.00158
O20 0.00047 -0.00293 -0.00079
O21 -0.00042 0.00136 -0.00209
O22 0.00105 -0.00374 -0.00638
O23 -0.00219 -0.00395 0.00260
O24 0.00437 0.00111 0.00377
O25 -0.00017 -0.00010 -0.00138
O26 -0.00236 -0.00045 -0.00664
O27 0.01381 -0.00491 -0.03175
O28 0.00085 -0.00060 -0.00114
O29 -0.00698 0.00271 -0.00217
O30 0.00137 0.00041 -0.00444
O31 -0.00019 0.00185 -0.00165
O32 -0.00034 -0.00085 0.00085
Mg1 -0.00131 0.00453 -0.00404
Mg2 -0.00070 0.00208 0.00309
Mg3 0.00351 -0.00096 -0.00801
Mg4 0.00098 -0.00010 0.00420
Cu1 0.00079 -0.00085 0.00037
Cu2 -0.00075 0.00025 0.00028
Cu3 -0.00050 -0.00070 -0.00284
Cu4 -0.00138 -0.00193 -0.00122
Cu5 -0.00036 -0.00119 -0.00089
Cu6 0.00191 -0.00020 -0.00061
Cu7 -0.00091 0.00004 0.00159
Cu8 0.00141 -0.00118 0.00038
Se1 -0.00602 -0.00766 0.01522
Se2 0.00830 0.00508 -0.00155
Se3 0.00248 0.00035 -0.00223
Se4 0.00026 -0.00047 0.00340
Se5 0.00014 0.00157 0.00042
Se6 0.16126 -0.09982 -0.14296
Se7 -0.00063 -0.00009 0.00692
Se8 0.00141 0.00089 0.00256
Se9 -0.00176 0.00247 0.01071
Se10 0.00028 0.00148 -0.00046
Se11 -0.00084 0.00284 0.00142
Se12 -0.00004 -0.00039 0.00086

O6 moved by 0.01500 0.00000 0.00000; energy -144627.666643
O1 0.00432 -0.00646 -0.00340
O2 0.00223 0.00024 0.00183
O3 0.01301 -0.02679 0.02855
O4 0.00023 0.00034 0.00059
O5 -0.00084 0.00025 0.00055
O6 -0.12281 -0.04756 -0.04682
O7 0.00131 -0.00146 -0.00047
O8 -0.00089 -0.00019 0.00038
O9 0.00040 0.00097 -0.00014
O10 -0.00075 0.00061 0.00065
O11 -0.00097 0.00003 0.00198
O12 0.00099 -0.00024 -0.00037
O13 -0.00139 0.00024 0.00066
O14 0.00070 0.00189 -0.00285
O15 0.00211 -0.00301 0.00036
O16 0.00023 0.00023 0.00045
O17 0.00210 0.00258 -0.00027
O18 -0.00043 0.00084 -0.00016
O19 0.01261 0.00987 0.00069
O20 0.00022 -0.00261 0.00124
O21 -0.00015 0.00110 0.00025
O22 -0.00077 0.00085 -0.00104
O23 0.00103 -0.00336 0.00396
O24 0.00125 0.00111 0.00004
O25 -0.00076 0.00007 -0.00419
O26 0.00086 0.00015 0.00106
O27 -0.00094 0.00105 -0.00019
O28 0.00070 -0.00016 0.00086
O29 -0.00314 0.00083 -0.00150
O30 -0.00003 -0.00071 -0.00029
O31 -0.00360 0.00358 -0.00514
O32 0.00138 0.00100 -0.00354
Mg1 0.01038 0.00741 0.00857
Mg2 -0.00062 -0.00008 0.00048
Mg3 -0.00044 -0.00039 -0.00058
Mg4 0.00008 0.00005 -0.00014
Cu1 -0.00100 -0.00327 0.00233
Cu2 -0.00060 0.00082 -0.00035
Cu3 0.05533 0.05001 0.00762
Cu4 -0.00144 0.00071 -0.00060
Cu5 0.00061 0.00054 -0.00009
Cu6 -0.00064 -0.00155 0.00049
Cu7 -0.00078 0.00172 0.00201
Cu8 0.00104 -0.00067 -0.00128
Se1 0.00024 -0.00168 -0.00001
Se2 -0.00015 0.00111 -0.00140
Se3 -0.00319 -0.00289 0.00704
Se4 -0.00012 -0.00058 -0.00076
Se5 -0.00247 -0.00061 -0.00031
Se6 0.00028 0.00059 0.00007
Se7 0.00074 0.00015 0.00005
Se8 -0.00454 0.00466 0.00009
Se9 -0.00004 -0.00063 0.00024
Se10 0.04325 0.00966 0.00163
Se11 -0.00085 0.00174 -0.00027
Se12 -0.00327 -0.00211 0.00144

O6 moved by -0.01500 0.00000 0.00000; energy -144627.666620
O1 -0.00503 0.00591 0.00266
O2 0.00133 0.00050 0.00147
O3 -0.01585 0.02559 -0.03094
O4 0.00040 0.00035 0.00021
O5 -0.00059 -0.00081 0.00044
O6 0.12311 0.04349 0.04590
O7 -0.00067 0.00020 -0.00058
O8 -0.00125 0.00019 -0.00025
O9 0.00175 -0.00098 0.00001
O10 0.00014 0.00067 0.00041
O11 -0.00118 -0.00005 -0.00029
O12 0.00042 0.00080 -0.00062
O13 0.00148 -0.00141 0.00085
O14 -0.00210 -0.00091 0.00363
O15 -0.00187 0.00113 -0.00033
O16 0.00011 -0.00023 -0.00037
O17 -0.00218 -0.00123 0.00135
O18 -0.00075 0.00066 -0.00069
O19 -0.01548 -0.01307 0.00003
O20 0.00016 -0.00276 0.00037
O21 -0.00009 0.00075 -0.00028
O22 0.00043 -0.00085 0.00094
O23 -0.00114 0.00465 -0.00556
O24 0.00014 -0.00212 -0.00082
O25 -0.00066 0.00050 0.00214
O26 0.00080 0.00076 -0.00235
O27 -0.00073 -0.00194 0.00148
O28 0.00077 -0.00041 0.00126
O29 0.00437 -0.00205 0.00235
O30 0.00010 -0.00066 -0.00077
O31 0.00324 0.00176 0.00344
O32 0.00103 0.00187 0.00269
Mg1 -0.01036 -0.00760 -0.00896
Mg2 0.00061 0.00004 -0.00044
Mg3 0.00046 0.00041 0.00059
Mg4 -0.00007 -0.00004 0.00014
Cu1 0.00216 0.00172 -0.00191
Cu2 -0.00055 0.00068 -0.00008
Cu3 -0.05474 -0.04798 -0.00792
Cu4 -0.00186 -0.00018 -0.00040
Cu5 0.00080 0.00065 0.00075
Cu6 0.00400 0.00099 0.00056
Cu7 -0.00154 -0.00034 0.00007
Cu8 0.00129 -0.00072 -0.00082
Se1 -0.00076 0.00141 -0.00234
Se2 -0.00101 -0.00401 0.00130
Se3 0.00511 0.00427 -0.00491
Se4 -0.00007 -0.00064 0.00088
Se5 0.00052 -0.00068 -0.00189
Se6 0.00088 0.00226 0.00004
Se7 -0.00025 0.00012 0.00232
Se8 0.00470 -0.00341 -0.00028
Se9 -0.00019 -0.00034 0.00089
Se10 -0.04244 -0.01165 -0.00460
Se11 -0.00032 0.00158 0.00184
Se12 0.00343 0.00314 -0.00260

O6 moved by -0.00088 0.01497 0.00000; energy -144627.665770
O1 -0.00590 0.00674 0.00380
O2 0.00235 -0.00016 0.00130
O3 -0.02388 -0.01165 -0.01013
O4 0.00027 0.00076 0.00056
O5 -0.00347 0.00422 0.00174
O6 -0.03924 -0.24019 0.10598
O7 0.00019 -0.00087 -0.00146
O8 -0.00138 0.00071 -0.00023
O9 -0.00099 0.00394 0.00033
O10 -0.00121 -0.00048 -0.00068
O11 -0.00104 -0.00057 0.00144
O12 0.00026 0.00187 0.00002
O13 0.00176 0.01419 0.00215
O14 0.00306 0.00147 -0.00751
O15 -0.00093 0.00100 -0.00070
O16 0.00020 -0.00070 -0.00042
O17 0.00001 0.00194 0.00234
O18 -0.00065 0.00129 -0.00052
O19 0.00185 -0.00207 0.00112
O20 0.00032 -0.00322 0.00014
O21 -0.00006 0.00083 0.00016
O22 0.00001 0.00610 -0.00244
O23 -0.00324 0.00401 -0.00688
O24 0.00001 0.00028 0.00055
O25 0.00004 0.00122 -0.00070
O26 0.00075 0.00086 -0.00299
O27 -0.00133 0.00409 0.00047
O28 0.00053 -0.00047 -0.00116
O29 0.00005 -0.00433 -0.00055
O30 0.00011 -0.00027 -0.00085
O31 -0.00049 -0.02499 0.00487
O32 -0.00009 -0.00162 -0.00016
Mg1 0.00812 0.01964 0.01189
Mg2 -0.00017 0.00103 0.00288
Mg3 0.00070 -0.00243 -0.00025
Mg4 0.00021 -0.00136 -0.00014
Cu1 0.00341 0.00269 0.00202
Cu2 -0.00054 0.00084 -0.00008
Cu3 0.04367 0.06976 0.00467
Cu4 -0.00137 0.00078 -0.00103
Cu5 0.00062 0.00043 -0.00005
Cu6 0.00848 0.00032 0.00040
Cu7 -0.00095 0.00258 -0.00119
Cu8 0.00120 -0.00100 -0.00079
Se1 0.00017 -0.00849 -0.00004
Se2 0.00006 -0.00649 0.00257
Se3 0.00337 -0.00059 -0.00160
Se4 0.00015 0.00078 0.00149
Se5 -0.00124 0.00370 0.00308
Se6 0.00110 -0.00722 -0.00027
Se7 0.00021 -0.00011 0.00229
Se8 0.00247 -0.00194 0.00232
Se9 0.00002 -0.00123 0.00087
Se10 0.00264 0.16399 -0.11766
Se11 -0.00106 0.00290 0.00124
Se12 0.00085 -0.00250 -0.00224

O6 moved by 0.00088 -0.01497 0.00000; energy -144627.665762
O1 0.00515 -0.00734 -0.00454
O2 0.00120 0.00090 0.00201
O3 0.02072 0.01129 0.00682
O4 0.00036 -0.00008 0.00024
O5 0.00211 -0.00485 -0.00077
O6 0.03733 0.24194 -0.11686
O7 0.00039 -0.00041 0.00041
O8 -0.00076 -0.00071 0.00036
O9 0.00319 -0.00399 -0.00046
O10 0.00062 0.00178 0.00177
O11 -0.00111 0.00056 0.00028
O12 0.00116 -0.00133 -0.00101
O13 -0.00174 -0.01590 -0.00083
O14 -0.00442 -0.00048 0.00826
O15 0.00116 -0.00287 0.00072
O16 0.00013 0.00072 0.00053
O17 -0.00010 -0.00060 -0.00127
O18 -0.00053 0.00021 -0.00033
O19 -0.00419 -0.00065 -0.00032
O20 0.00006 -0.00214 0.00149
O21 -0.00018 0.00103 -0.00019
O22 -0.00035 -0.00635 0.00245
O23 0.00313 -0.00282 0.00535
O24 0.00137 -0.00122 -0.00130
O25 -0.00153 -0.00064 -0.00146
O26 0.00090 0.00004 0.00173
O27 -0.00030 -0.00503 0.00076
O28 0.00094 -0.00012 0.00333
O29 0.00142 0.00294 0.00142
O30 -0.00004 -0.00110 -0.00020
O31 0.00006 0.03122 -0.00652
O32 0.00246 0.00449 -0.00059
Mg1 -0.00847 -0.01975 -0.01251
Mg2 0.00019 -0.00109 -0.00300
Mg3 -0.00070 0.00247 0.00024
Mg4 -0.00022 0.00138 0.00013
Cu1 -0.00227 -0.00430 -0.00158
Cu2 -0.00062 0.00066 -0.00036
Cu3 -0.04127 -0.06681 -0.00512
Cu4 -0.00194 -0.00027 0.00004
Cu5 0.00079 0.00076 0.00069
Cu6 -0.00515 -0.00083 0.00059
Cu7 -0.00145 -0.00131 0.00322
Cu8 0.00113 -0.00038 -0.00132
Se1 -0.00069 0.00843 -0.00226
Se2 -0.00123 0.00364 -0.00268
Se3 -0.00145 0.00178 0.00389
Se4 -0.00034 -0.00202 -0.00140
Se5 -0.00071 -0.00495 -0.00533
Se6 0.00005 0.01019 0.00036
Se7 0.00029 0.00038 0.00005
Se8 -0.00229 0.00321 -0.00247
Se9 -0.00025 0.00028 0.00025
Se10 -0.00128 -0.17393 0.12591
Se11 -0.00010 0.00042 0.00029
Se12 -0.00062 0.00354 0.00108

O6 moved by -0.00002 -0.00074 0.01498; energy -144627.665205
O1 0.00003 0.00051 -0.00256
O2 0.00156 0.00054 0.00316
O3 0.02887 -0.00873 0.01052
O4 0.00009 0.00052 0.00089
O5 -0.00098 -0.00020 -0.00056
O6 -0.04280 0.12886 -0.30872
O7 -0.00118 -0.00256 0.00026
O8 -0.00055 -0.00023 0.00142
O9 0.00153 -0.00052 -0.00002
O10 0.00264 0.00171 0.00470
O11 0.00005 0.00066 0.00348
O12 0.00223 -0.00208 -0.00178
O13 0.00089 0.01034 -0.00278
O14 -0.00440 -0.00217 0.00610
O15 0.00235 -0.00364 0.00176
O16 -0.00052 0.00297 0.00397
O17 0.00112 0.00117 -0.00001
O18 -0.00057 0.00027 0.00026
O19 0.00629 0.00284 -0.00300
O20 -0.00028 -0.00217 0.00338
O21 0.00067 0.00037 0.00249
O22 -0.00051 -0.00434 0.00062
O23 0.00623 -0.00991 0.01001
O24 0.00157 -0.00117 -0.00190
O25 -0.00163 0.00008 -0.00613
O26 0.00067 -0.00060 0.00631
O27 -0.00144 -0.00290 -0.00541
O28 0.00103 -0.00154 0.00911
O29 0.00227 0.00248 -0.00696
O30 -0.00049 -0.00093 0.00120
O31 -0.00553 -0.00535 0.04112
O32 -0.00623 0.00276 0.01231
Mg1 0.00165 0.00451 0.01655
Mg2 0.00194 0.00546 -0.00934
Mg3 0.00052 0.00188 0.00227
Mg4 -0.00015 0.00016 -0.00228
Cu1 -0.00132 -0.00453 -0.00001
Cu2 -0.00051 0.00070 -0.00099
Cu3 0.00894 0.00568 0.01965
Cu4 -0.00184 -0.00188 -0.00141
Cu5 0.00049 0.00037 0.00038
Cu6 -0.00583 0.00070 0.00403
Cu7 -0.00340 -0.00296 0.00180
Cu8 0.00099 -0.00056 -0.00203
Se1 -0.00058 0.00223 0.00188
Se2 -0.00189 0.00780 -0.00523
Se3 -0.00019 -0.00119 0.00932
Se4 -0.00074 -0.00184 -0.00739
Se5 0.00208 0.00334 -0.00885
Se6 0.00157 -0.00026 0.00803
Se7 0.00122 -0.00124 -0.00466
Se8 -0.00467 0.00641 -0.00063
Se9 0.00029 -0.00023 -0.00144
Se10 0.00970 -0.13250 0.19942
Se11 -0.00041 0.00122 -0.00325
Se12 -0.00081 -0.00028 0.00097

O6 moved by 0.00002 0.00074 -0.01498; energy -144627.665299
O1 -0.00062 -0.00127 0.00172
O2 0.00201 0.00019 0.00014
O3 -0.03169 0.00772 -0.01368
O4 0.00054 0.00017 -0.00008
O5 -0.00045 -0.00034 0.00157
O6 0.04503 -0.11309 0.29414
O7 0.00174 0.00126 -0.00133
O8 -0.00161 0.00025 -0.00131
O9 0.00063 0.00049 -0.00013
O10 -0.00320 -0.00044 -0.00360
O11 -0.00221 -0.00069 -0.00178
O12 -0.00083 0.00267 0.00083
O13 -0.00082 -0.01147 0.00433
O14 0.00309 0.00320 -0.00537
O15 -0.00211 0.00176 -0.00175
O16 0.00084 -0.00291 -0.00383
O17 -0.00121 0.00017 0.00102
O18 -0.00060 0.00124 -0.00110
O19 -0.00858 -0.00559 0.00387
O20 0.00066 -0.00320 -0.00177
O21 -0.00090 0.00151 -0.00253
O22 0.00018 0.00424 -0.00072
O23 -0.00646 0.01127 -0.01171
O24 -0.00020 0.00024 0.00116
O25 0.00017 0.00050 0.00396
O26 0.00099 0.00152 -0.00760
O27 -0.00022 0.00199 0.00665
O28 0.00044 0.00097 -0.00701
O29 -0.00100 -0.00392 0.00790
O30 0.00056 -0.00043 -0.00226
O31 0.00484 0.01038 -0.04092
O32 0.00878 0.00002 -0.01339
Mg1 -0.00289 -0.00597 -0.01882
Mg2 -0.00191 -0.00535 0.00925
Mg3 -0.00051 -0.00190 -0.00231
Mg4 0.00015 -0.00015 0.00232
Cu1 0.00247 0.00290 0.00049
Cu2 -0.00065 0.00080 0.00056
Cu3 -0.01098 -0.00755 -0.02079
Cu4 -0.00145 0.00244 0.00040
Cu5 0.00092 0.00082 0.00025
Cu6 0.00912 -0.00125 -0.00310
Cu7 0.00101 0.00416 0.00033
Cu8 0.00134 -0.00082 -0.00006
Se1 0.00007 -0.00243 -0.00417
Se2 0.00073 -0.01074 0.00511
Se3 0.00212 0.00239 -0.00706
Se4 0.00053 0.00059 0.00754
Se5 -0.00407 -0.00466 0.00665
Se6 -0.00040 0.00308 -0.00788
Se7 -0.00072 0.00147 0.00700
Se8 0.00483 -0.00510 0.00051
Se9 -0.00052 -0.00074 0.00256
Se10 -0.00727 0.11619 -0.18691
Se11 -0.00076 0.00211 0.00481
Se12 0.00105 0.00131 -0.00208

O7 moved by 0.01500 0.00000 0.00000; energy -144627.665400
O1 -0.00087 0.00127 -0.00027
O2 -0.00008 -0.00001 0.00257
O3 0.00782 -0.00337 -0.00011
O4 0.00065 0.00016 0.00035
O5 -0.00127 0.00015 0.00098
O6 0.00206 -0.00002 -0.00233
O7 -0.28737 -0.22021 -0.12825
O8 -0.00383 0.00401 -0.00137
O9 0.00236 -0.00074 -0.00075
O10 0.00348 0.00019 0.00032
O11 -0.00153 -0.00095 0.00373
O12 0.00016 0.00110 0.00037
O13 -0.00022 -0.00154 0.00089
O14 -0.00078 0.00092 0.00067
O15 -0.03312 0.00623 -0.01562
O16 0.00135 0.01025 0.00606
O17 0.00012 0.00269 0.00058
O18 -0.00019 0.00124 0.00001
O19 -0.00267 -0.00451 0.00216
O20 0.00215 -0.00529 0.01325
O21 -0.00010 0.00161 -0.00006
O22 0.01368 -0.01197 -0.00468
O23 -0.00008 0.00066 -0.00032
O24 0.00109 0.00056 0.00205
O25 -0.01710 -0.00322 0.01696
O26 0.00062 0.00081 0.00175
O27 0.00122 -0.00042 0.00137
O28 0.00061 -0.00028 0.00201
O29 0.00063 -0.00020 0.00054
O30 0.00056 0.00004 -0.00160
O31 0.01386 0.01074 -0.01130
O32 0.00117 0.00111 -0.00013
Mg1 0.00061 0.00066 -0.00088
Mg2 0.03893 0.00176 0.01421
Mg3 0.00001 -0.00133 -0.00081
Mg4 -0.00194 -0.00541 0.00280
Cu1 0.00170 -0.00140 0.00098
Cu2 -0.00006 0.00206 -0.00064
Cu3 -0.00091 -0.00062 -0.00047
Cu4 -0.00191 0.00046 -0.00076
Cu5 0.00086 0.00083 -0.00027
Cu6 0.00189 -0.00011 0.00120
Cu7 -0.00184 -0.00191 0.00102
Cu8 0.00289 0.00126 -0.00019
Se1 -0.00110 0.00591 0.00422
Se2 -0.00097 -0.00230 -0.00194
Se3 -0.00463 0.00528 -0.01055
Se4 0.00245 -0.00061 -0.00011
Se5 -0.00079 -0.00056 -0.00230
Se6 0.00195 0.00160 -0.00157
Se7 0.00278 -0.00459 -0.00068
Se8 0.26544 0.21050 0.10534
Se9 -0.00084 -0.00117 0.00076
Se10 -0.01151 0.00313 0.00947
Se11 0.00170 -0.00157 -0.00686
Se12 0.00092 -0.00287 -0.00177

O7 moved by -0.01500 0.00000 0.00000; energy -144627.665383
O1 0.00023 -0.00196 -0.00054
O2 0.00362 0.00073 0.00072
O3 -0.01139 0.00260 -0.00323
O4 -0.00002 0.00054 0.00044
O5 -0.00014 -0.00072 0.00000
O6 0.00009 0.00006 0.00060
O7 0.28950 0.23075 0.13058
O8 0.00165 -0.00398 0.00150
O9 -0.00020 0.00067 0.00062
O10 -0.00406 0.00112 0.00081
O11 -0.00064 0.00093 -0.00202
O12 0.00126 -0.00054 -0.00135
O13 0.00029 0.00031 0.00060
O14 -0.00059 0.00003 0.00008
O15 0.03387 -0.00781 0.01597
O16 -0.00103 -0.01015 -0.00590
O17 -0.00018 -0.00132 0.00049
O18 -0.00098 0.00027 -0.00086
O19 0.00025 0.00165 -0.00134
O20 -0.00177 -0.00011 -0.01153
O21 -0.00012 0.00024 0.00005
O22 -0.01381 0.01179 0.00456
O23 0.00001 0.00057 -0.00117
O24 0.00029 -0.00151 -0.00277
O25 0.01602 0.00402 -0.01893
O26 0.00104 0.00009 -0.00299
O27 -0.00291 -0.00049 -0.00017
O28 0.00087 -0.00030 0.00011
O29 0.00055 -0.00132 0.00031
O30 -0.00048 -0.00139 0.00054
O31 -0.01400 -0.00512 0.00956
O32 0.00125 0.00175 -0.00070
Mg1 -0.00060 -0.00066 0.00089
Mg2 -0.03434 -0.00082 -0.01194
Mg3 -0.00002 0.00133 0.00081
Mg4 0.00190 0.00537 -0.00278
Cu1 -0.00060 -0.00006 -0.00059
Cu2 -0.00110 -0.00056 0.00022
Cu3 -0.00052 -0.00056 -0.00018
Cu4 -0.00139 0.00007 -0.00023
Cu5 0.00055 0.00035 0.00092
Cu6 0.00142 -0.00043 -0.00020
Cu7 -0.00051 0.00327 0.00108
Cu8 -0.00056 -0.00263 -0.00194
Se1 0.00068 -0.00606 -0.00651
Se2 -0.00021 -0.00056 0.00181
Se3 0.00656 -0.00396 0.01271
Se4 -0.00272 -0.00059 0.00026
Se5 -0.00117 -0.00069 0.00010
Se6 -0.00078 0.00127 0.00175
Se7 -0.00224 0.00484 0.00302
Se8 -0.27253 -0.22281 -0.11168
Se9 0.00060 0.00019 0.00037
Se10 0.01261 -0.00647 -0.01093
Se11 -0.00283 0.00488 0.00838
Se12 -0.00069 0.00384 0.00062

O7 moved by -0.00088 0.01497 0.00000; energy -144627.665329
O1 -0.00046 0.00197 -0.00001
O2 0.00275 -0.00058 0.00320
O3 -0.00193 -0.00635 -0.00298
O4 0.00068 0.00056 0.00006
O5 -0.00115 0.00046 0.00101
O6 0.00019 -0.00028 -0.00268
O7 -0.19984 -0.30583 -0.10944
O8 -0.00462 0.00471 -0.00184
O9 0.00148 0.00255 -0.00019
O10 -0.00101 0.00174 0.00232
O11 -0.00108 -0.00108 0.00169
O12 0.00014 0.00123 0.00015
O13 -0.00003 -0.00146 0.00077
O14 -0.00068 0.00091 0.00057
O15 0.01531 0.04631 -0.00486
O16 0.00328 0.01206 0.00811
O17 0.00037 0.00694 0.00135
O18 -0.00019 0.00152 -0.00027
O19 -0.00373 -0.00551 0.00170
O20 -0.00025 -0.00618 -0.00015
O21 -0.00083 0.00321 -0.00086
O22 -0.00179 0.00077 0.00052
O23 -0.00005 0.00061 -0.00099
O24 0.00125 0.00096 0.00319
O25 0.00442 -0.00205 0.02644
O26 0.00073 0.00070 0.00141
O27 -0.00069 -0.00103 0.00256
O28 -0.00010 -0.00022 0.00413
O29 0.00154 0.00144 0.00024
O30 0.00108 0.00062 -0.00274
O31 0.00910 0.00623 -0.00708
O32 0.00074 0.00037 -0.00018
Mg1 0.00098 0.00131 0.00018
Mg2 0.00007 0.00556 0.00001
Mg3 -0.00009 -0.00216 -0.00013
Mg4 -0.00397 -0.01020 0.00441
Cu1 0.00484 -0.00529 0.00447
Cu2 -0.00058 0.00271 -0.00060
Cu3 -0.00041 -0.00170 0.00077
Cu4 -0.00177 0.00060 -0.00041
Cu5 0.00066 0.00062 -0.00006
Cu6 0.00144 0.00005 0.00115
Cu7 -0.00093 -0.00183 0.00075
Cu8 0.00310 -0.00099 0.00198
Se1 0.00290 -0.00302 -0.00276
Se2 -0.00075 -0.00247 -0.00151
Se3 -0.00523 0.00969 -0.01036
Se4 0.00410 -0.00521 -0.00353
Se5 -0.00133 0.00062 -0.00320
Se6 0.00123 0.00105 -0.00176
Se7 0.00361 -0.00560 -0.00037
Se8 0.17387 0.25210 0.08552
Se9 -0.00081 -0.00219 0.00121
Se10 -0.00291 0.00231 0.00398
Se11 -0.00279 0.00305 -0.00189
Se12 0.00015 -0.00431 -0.00300

O7 moved by 0.00088 -0.01497 0.00000; energy -144627.665276
O1 -0.00016 -0.00267 -0.00080
O2 0.00082 0.00130 0.00008
O3 -0.00162 0.00557 -0.00033
O4 -0.00005 0.00014 0.00075
O5 -0.00026 -0.00101 -0.00003
O6 0.00196 0.00028 0.00099
O7 0.21676 0.32011 0.11683
O8 0.00251 -0.00472 0.00199
O9 0.00062 -0.00254 0.00006
O10 0.00037 -0.00051 -0.00126
O11 -0.00107 0.00107 -0.00002
O12 0.00128 -0.00067 -0.00114
O13 0.00009 0.00023 0.00073
O14 -0.00070 0.00004 0.00018
O15 -0.01586 -0.05002 0.00485
O16 -0.00287 -0.01197 -0.00791
O17 -0.00043 -0.00558 -0.00034
O18 -0.00098 0.00000 -0.00058
O19 0.00132 0.00266 -0.00089
O20 0.00061 0.00082 0.00164
O21 0.00059 -0.00138 0.00085
O22 0.00146 -0.00066 -0.00058
O23 -0.00001 0.00062 -0.00051
O24 0.00013 -0.00193 -0.00398
O25 -0.00604 0.00272 -0.02877
O26 0.00093 0.00019 -0.00266
O27 -0.00098 0.00014 -0.00129
O28 0.00156 -0.00037 -0.00199
O29 -0.00037 -0.00295 0.00059
O30 -0.00103 -0.00198 0.00171
O31 -0.00939 -0.00086 0.00544
O32 0.00166 0.00249 -0.00065
Mg1 -0.00098 -0.00131 -0.00017
Mg2 -0.00028 -0.00553 -0.00009
Mg3 0.00010 0.00216 0.00015
Mg4 0.00403 0.01026 -0.00446
Cu1 -0.00358 0.00374 -0.00395
Cu2 -0.00058 -0.00122 0.00018
Cu3 -0.00099 0.00052 -0.00140
Cu4 -0.00153 -0.00007 -0.00058
Cu5 0.00075 0.00055 0.00072
Cu6 0.00186 -0.00059 -0.00014
Cu7 -0.00139 0.00323 0.00134
Cu8 -0.00080 -0.00042 -0.00412
Se1 -0.00341 0.00264 0.00038
Se2 -0.00042 -0.00040 0.00139
Se3 0.00724 -0.00846 0.01259
Se4 -0.00423 0.00405 0.00363
Se5 -0.00064 -0.00185 0.00098
Se6 -0.00007 0.00180 0.00188
Se7 -0.00310 0.00595 0.00274
Se8 -0.18915 -0.26481 -0.09381
Se9 0.00058 0.00121 -0.00010
Se10 0.00408 -0.00562 -0.00558
Se11 0.00160 0.00033 0.00351
Se12 0.00006 0.00532 0.00195

O7 moved by -0.00002 -0.00074 0.01498; energy -144627.666750
O1 -0.00032 -0.00039 -0.00032
O2 0.00121 0.00097 0.00521
O3 0.00114 0.00027 -0.00208
O4 0.00049 -0.00037 0.00076
O5 -0.00118 0.00032 0.00158
O6 0.00117 -0.00091 0.00000
O7 -0.11733 -0.10436 -0.11235
O8 -0.00253 0.00169 -0.00093
O9 0.00037 0.00061 -0.00106
O10 -0.00054 0.00237 0.00059
O11 -0.00095 -0.00117 0.00491
O12 -0.00006 0.00103 0.00091
O13 -0.00003 -0.00076 0.00205
O14 -0.00127 0.00169 0.00220
O15 -0.01418 -0.00335 -0.01310
O16 0.00218 0.00836 0.00370
O17 0.00033 0.00073 -0.00079
O18 -0.00010 0.00064 0.00105
O19 -0.00318 -0.00304 0.00230
O20 0.00522 -0.00515 0.01397
O21 -0.00132 0.00281 -0.00209
O22 0.00253 -0.00092 -0.00260
O23 -0.00027 0.00029 0.00094
O24 0.00014 0.00203 0.00605
O25 0.01550 0.01165 0.02442
O26 0.00095 0.00073 0.00201
O27 -0.00002 -0.00009 0.00111
O28 0.00032 -0.00016 0.00363
O29 0.00068 -0.00057 0.00075
O30 0.00015 -0.00059 -0.00108
O31 -0.00272 -0.00018 -0.00304
O32 0.00103 0.00145 0.00077
Mg1 0.00069 0.00016 -0.00347
Mg2 0.01530 0.00098 0.01422
Mg3 -0.00023 -0.00166 -0.00234
Mg4 0.00000 -0.00174 0.00247
Cu1 0.00002 0.00014 0.00084
Cu2 0.00025 0.00198 -0.00082
Cu3 -0.00087 -0.00024 -0.00118
Cu4 -0.00159 0.00053 -0.00156
Cu5 0.00088 0.00118 -0.00171
Cu6 0.00188 0.00028 0.00009
Cu7 -0.00130 0.00073 0.00192
Cu8 0.00187 0.00132 -0.00083
Se1 0.00066 -0.00105 0.00076
Se2 -0.00083 -0.00195 -0.00304
Se3 -0.00318 0.00704 -0.01237
Se4 0.00382 -0.00597 -0.00041
Se5 -0.00061 -0.00138 -0.00474
Se6 0.00145 0.00079 -0.00190
Se7 0.00201 -0.00206 0.00012
Se8 0.09394 0.08804 0.08318
Se9 -0.00076 -0.00050 0.00012
Se10 0.00013 0.00022 -0.00058
Se11 -0.00077 -0.00150 -0.00811
Se12 -0.00015 -0.00098 -0.00009

O7 moved by 0.00002 0.00074 -0.01498; energy -144627.666770
O1 -0.00031 -0.00028 -0.00048
O2 0.00235 -0.00021 -0.00182
O3 -0.00479 -0.00106 -0.00124
O4 0.00014 0.00105 0.00004
O5 -0.00024 -0.00088 -0.00058
O6 0.00098 0.00093 -0.00169
O7 0.11806 0.10418 0.11024
O8 0.00035 -0.00165 0.00103
O9 0.00177 -0.00059 0.00093
O10 -0.00009 -0.00108 0.00048
O11 -0.00120 0.00114 -0.00317
O12 0.00147 -0.00047 -0.00189
O13 0.00009 -0.00049 -0.00054
O14 -0.00011 -0.00072 -0.00143
O15 0.01451 0.00171 0.01294
O16 -0.00182 -0.00826 -0.00357
O17 -0.00041 0.00066 0.00187
O18 -0.00108 0.00086 -0.00189
O19 0.00078 0.00016 -0.00146
O20 -0.00467 -0.00030 -0.01212
O21 0.00107 -0.00092 0.00205
O22 -0.00287 0.00096 0.00250
O23 0.00020 0.00095 -0.00243
O24 0.00125 -0.00300 -0.00688
O25 -0.01734 -0.01174 -0.02713
O26 0.00071 0.00018 -0.00327
O27 -0.00163 -0.00081 0.00021
O28 0.00114 -0.00042 -0.00148
O29 0.00050 -0.00093 0.00010
O30 -0.00007 -0.00077 -0.00001
O31 0.00234 0.00555 0.00145
O32 0.00138 0.00141 -0.00159
Mg1 -0.00069 -0.00016 0.00345
Mg2 -0.01471 -0.00078 -0.01434
Mg3 0.00023 0.00166 0.00232
Mg4 -0.00004 0.00165 -0.00240
Cu1 0.00114 -0.00167 -0.00041
Cu2 -0.00139 -0.00044 0.00036
Cu3 -0.00054 -0.00094 0.00052
Cu4 -0.00170 0.00000 0.00055
Cu5 0.00053 0.00001 0.00237
Cu6 0.00142 -0.00082 0.00091
Cu7 -0.00103 0.00065 0.00018
Cu8 0.00049 -0.00269 -0.00124
Se1 -0.00114 0.00073 -0.00314
Se2 -0.00034 -0.00093 0.00290
Se3 0.00513 -0.00583 0.01456
Se4 -0.00395 0.00470 0.00054
Se5 -0.00135 0.00011 0.00251
Se6 -0.00029 0.00208 0.00198
Se7 -0.00147 0.00231 0.00224
Se8 -0.09431 -0.08752 -0.08159
Se9 0.00052 -0.00048 0.00101
Se10 0.00105 -0.00354 -0.00100
Se11 -0.00042 0.00479 0.00960
Se12 0.00038 0.00194 -0.00107

O8 moved by 0.01500 0.00000 0.00000; energy -144627.665700
O1 -0.00142 0.00040 0.00081
O2 0.00115 -0.00073 0.00142
O3 -0.00068 -0.00095 -0.00123
O4 0.00299 0.00089 -0.00104
O5 -0.00064 0.00043 0.00131
O6 0.00125 -0.00029 -0.00034
O7 -0.00244 -0.00437 -0.00217
O8 -0.24687 0.12411 -0.11377
O9 0.00265 0.00031 0.00037
O10 0.00097 0.00112 -0.00015
O11 -0.00176 -0.00217 0.00119
O12 -0.00098 0.00245 0.00252
O13 0.00001 -0.00077 0.00093
O14 -0.00072 0.00066 0.00092
O15 0.00379 -0.01323 0.00821
O16 -0.02197 -0.01332 -0.01714
O17 0.00018 0.00229 0.00949
O18 0.00237 0.00393 -0.00140
O19 -0.00178 -0.00216 0.00112
O20 -0.00311 -0.00154 0.00106
O21 0.01343 0.01024 -0.00249
O22 -0.00031 -0.00050 0.00003
O23 0.00018 -0.00169 0.00141
O24 0.00052 0.00002 0.00006
O25 -0.00047 -0.00058 0.00136
O26 -0.02122 -0.00281 0.01766
O27 -0.00088 -0.00066 0.00208
O28 0.00196 -0.00068 0.00125
O29 0.00134 -0.00082 0.00261
O30 0.01511 -0.00477 -0.00917
O31 0.00041 0.00209 -0.00204
O32 0.00026 0.00028 -0.00027
Mg1 -0.00013 0.00135 -0.00107
Mg2 -0.00224 0.00581 0.00345
Mg3 0.00100 -0.00106 -0.00087
Mg4 0.00731 0.00193 0.00194
Cu1 0.00028 -0.00194 0.00003
Cu2 0.00080 0.00249 -0.00002
Cu3 -0.00089 -0.00069 -0.00087
Cu4 -0.00209 0.00052 -0.00014
Cu5 0.00109 0.00042 0.00076
Cu6 0.00184 -0.00016 -0.00013
Cu7 -0.00187 -0.00029 0.00098
Cu8 0.02034 0.02966 0.00997
Se1 0.00162 0.00016 -0.00213
Se2 -0.00548 -0.00313 -0.01387
Se3 0.00060 0.00131 -0.00062
Se4 0.00000 -0.00853 0.00520
Se5 0.00125 0.00039 -0.00251
Se6 0.00040 0.00070 -0.00149
Se7 0.24018 -0.13215 0.09714
Se8 -0.00010 0.00728 -0.00204
Se9 -0.00890 -0.00938 0.00911
Se10 -0.00034 -0.00086 -0.00068
Se11 -0.00001 0.00694 -0.00114
Se12 0.00204 0.00204 -0.00562

O8 moved by -0.01500 0.00000 0.00000; energy -144627.665756
O1 0.00080 -0.00109 -0.00161
O2 0.00243 0.00143 0.00188
O3 -0.00288 0.00022 -0.00208
O4 -0.00244 -0.00017 0.00183
O5 -0.00078 -0.00099 -0.00032
O6 0.00089 0.00031 -0.00137
O7 0.00304 0.00310 0.00109
O8 0.23998 -0.11358 0.11065
O9 -0.00054 -0.00030 -0.00052
O10 -0.00159 0.00011 0.00121
O11 -0.00040 0.00210 0.00051
O12 0.00239 -0.00188 -0.00349
O13 0.00005 -0.00048 0.00056
O14 -0.00066 0.00030 -0.00016
O15 -0.00350 0.01145 -0.00824
O16 0.02204 0.01309 0.01691
O17 -0.00021 -0.00094 -0.00846
O18 -0.00349 -0.00236 0.00061
O19 -0.00063 -0.00070 -0.00030
O20 0.00359 -0.00373 0.00056
O21 -0.01381 -0.00851 0.00240
O22 -0.00004 0.00048 -0.00012
O23 -0.00026 0.00294 -0.00293
O24 0.00086 -0.00097 -0.00083
O25 -0.00100 0.00117 -0.00351
O26 0.02236 0.00387 -0.01896
O27 -0.00078 -0.00025 -0.00081
O28 -0.00046 0.00007 0.00093
O29 -0.00016 -0.00068 -0.00176
O30 -0.01537 0.00364 0.00820
O31 -0.00080 0.00328 0.00042
O32 0.00212 0.00256 -0.00055
Mg1 0.00014 -0.00134 0.00108
Mg2 0.00223 -0.00578 -0.00345
Mg3 -0.00100 0.00104 0.00087
Mg4 -0.00954 -0.00152 -0.00352
Cu1 0.00088 0.00044 0.00040
Cu2 -0.00197 -0.00101 -0.00042
Cu3 -0.00052 -0.00049 0.00022
Cu4 -0.00121 0.00002 -0.00086
Cu5 0.00032 0.00075 -0.00011
Cu6 0.00146 -0.00037 0.00113
Cu7 -0.00045 0.00167 0.00113
Cu8 -0.01892 -0.03129 -0.01218
Se1 -0.00208 -0.00043 -0.00025
Se2 0.00432 0.00029 0.01373
Se3 0.00136 -0.00004 0.00285
Se4 -0.00023 0.00744 -0.00507
Se5 -0.00319 -0.00161 0.00024
Se6 0.00077 0.00216 0.00161
Se7 -0.23067 0.12146 -0.08919
Se8 0.00030 -0.00605 0.00191
Se9 0.00868 0.00826 -0.00814
Se10 0.00152 -0.00245 -0.00087
Se11 -0.00116 -0.00356 0.00265
Se12 -0.00182 -0.00107 0.00448

O8 moved by -0.00088 0.01497 0.00000; energy -144627.665491
O1 -0.00016 -0.00106 -0.00083
O2 0.00096 0.00320 0.00142
O3 -0.00360 0.00100 -0.00217
O4 0.00229 -0.00097 0.00387
O5 -0.00077 -0.00154 -0.00015
O6 0.00088 0.00072 -0.00109
O7 0.00442 0.00451 0.00147
O8 0.12473 -0.26766 0.04889
O9 0.00129 -0.00122 -0.00114
O10 -0.00107 0.00310 0.00130
O11 -0.00007 0.00411 0.00052
O12 0.00367 -0.00310 -0.00354
O13 -0.00005 -0.00056 0.00108
O14 -0.00103 0.00048 0.00005
O15 -0.00924 0.01587 -0.01550
O16 -0.01666 0.03319 0.00463
O17 0.00027 -0.00223 0.00187
O18 -0.00172 -0.00249 0.00146
O19 -0.00016 0.00014 -0.00018
O20 -0.00276 -0.00184 0.00269
O21 0.00103 0.00052 0.00126
O22 0.00043 0.00079 -0.00174
O23 -0.00080 0.00495 -0.00415
O24 0.00062 -0.00080 0.00049
O25 -0.00094 0.00135 -0.00400
O26 -0.00536 0.00577 -0.03411
O27 -0.00055 -0.00009 -0.00160
O28 0.00091 -0.00009 -0.00198
O29 0.00049 -0.00141 0.00034
O30 -0.01107 -0.00126 0.00461
O31 -0.00092 0.00430 0.00176
O32 0.00221 0.00363 -0.00059
Mg1 0.00009 -0.00256 0.00024
Mg2 0.00200 -0.01146 -0.00559
Mg3 -0.00137 0.00216 -0.00060
Mg4 0.00196 0.01035 0.00191
Cu1 0.00041 -0.00106 -0.00026
Cu2 -0.00152 -0.00074 0.00010
Cu3 -0.00061 -0.00053 -0.00017
Cu4 -0.00097 -0.00101 -0.00139
Cu5 -0.00023 0.00148 -0.00037
Cu6 0.00146 -0.00072 0.00087
Cu7 -0.00097 0.00233 0.00036
Cu8 0.02620 0.07529 0.01646
Se1 -0.00304 0.00009 0.00292
Se2 0.00566 0.00369 0.01712
Se3 0.00149 -0.00134 0.00237
Se4 -0.00293 -0.00368 0.00155
Se5 -0.00204 -0.00324 0.00129
Se6 0.00104 0.00287 0.00185
Se7 -0.11619 0.13403 -0.04493
Se8 -0.00075 -0.00959 0.00252
Se9 0.00072 0.00819 -0.00432
Se10 0.00213 -0.00369 -0.00147
Se11 -0.00025 -0.00475 0.00387
Se12 0.00042 0.00258 0.00073

O8 moved by 0.00088 -0.01497 0.00000; energy -144627.665468
O1 -0.00049 0.00038 0.00004
O2 0.00262 -0.00253 0.00188
O3 0.00006 -0.00174 -0.00113
O4 -0.00166 0.00172 -0.00306
O5 -0.00065 0.00100 0.00115
O6 0.00127 -0.00071 -0.00061
O7 -0.00387 -0.00583 -0.00256
O8 -0.14096 0.27093 -0.05692
O9 0.00087 0.00122 0.00102
O10 0.00048 -0.00185 -0.00023
O11 -0.00209 -0.00419 0.00117
O12 -0.00231 0.00375 0.00264
O13 0.00011 -0.00068 0.00041
O14 -0.00034 0.00046 0.00070
O15 0.00937 -0.01760 0.01533
O16 0.01823 -0.03528 -0.00466
O17 -0.00031 0.00363 -0.00068
O18 0.00055 0.00404 -0.00230
O19 -0.00226 -0.00303 0.00101
O20 0.00322 -0.00342 -0.00106
O21 -0.00120 0.00146 -0.00130
O22 -0.00076 -0.00082 0.00165
O23 0.00075 -0.00385 0.00276
O24 0.00076 -0.00015 -0.00127
O25 -0.00054 -0.00078 0.00188
O26 0.00738 -0.00495 0.03375
O27 -0.00111 -0.00082 0.00290
O28 0.00057 -0.00050 0.00414
O29 0.00069 -0.00009 0.00054
O30 0.01101 -0.00009 -0.00565
O31 0.00055 0.00105 -0.00343
O32 0.00018 -0.00081 -0.00024
Mg1 -0.00009 0.00261 -0.00024
Mg2 -0.00207 0.01168 0.00567
Mg3 0.00140 -0.00220 0.00060
Mg4 -0.00193 -0.01029 -0.00189
Cu1 0.00075 -0.00046 0.00069
Cu2 0.00034 0.00225 -0.00053
Cu3 -0.00080 -0.00066 -0.00048
Cu4 -0.00233 0.00155 0.00041
Cu5 0.00165 -0.00032 0.00104
Cu6 0.00184 0.00019 0.00012
Cu7 -0.00138 -0.00097 0.00175
Cu8 -0.02227 -0.06949 -0.01625
Se1 0.00255 -0.00035 -0.00530
Se2 -0.00699 -0.00664 -0.01752
Se3 0.00047 0.00263 -0.00016
Se4 0.00280 0.00240 -0.00140
Se5 0.00010 0.00204 -0.00353
Se6 0.00012 -0.00004 -0.00175
Se7 0.12791 -0.14262 0.05251
Se8 0.00093 0.01093 -0.00271
Se9 -0.00102 -0.00927 0.00542
Se10 -0.00098 0.00040 -0.00006
Se11 -0.00094 0.00829 -0.00236
Se12 -0.00017 -0.00159 -0.00193

O8 moved by -0.00002 -0.00074 0.01498; energy -144627.666626
O1 -0.00153 0.00044 0.00128
O2 0.00199 0.00007 0.00129
O3 -0.00123 -0.00063 -0.00100
O4 0.00138 0.00063 0.00010
O5 -0.00112 0.00067 0.00229
O6 0.00140 -0.00030 0.00051
O7 -0.00131 -0.00286 -0.00170
O8 -0.11901 0.06028 -0.12089
O9 0.00151 -0.00099 0.00040
O10 -0.00095 0.00035 -0.00050
O11 -0.00120 0.00018 0.00094
O12 -0.00179 0.00237 0.00249
O13 -0.00005 -0.00098 0.00163
O14 -0.00060 0.00043 0.00155
O15 0.00540 -0.01348 0.00689
O16 -0.01537 0.00062 -0.01294
O17 0.00282 0.00254 0.01334
O18 -0.00163 0.00190 0.00012
O19 -0.00170 -0.00181 0.00145
O20 -0.00088 -0.00454 -0.00461
O21 0.00416 0.00321 -0.00349
O22 -0.00056 -0.00084 -0.00058
O23 0.00066 -0.00408 0.00402
O24 0.00029 0.00040 0.00150
O25 -0.00042 -0.00043 0.00190
O26 0.01688 -0.01248 0.02692
O27 -0.00109 -0.00098 0.00391
O28 0.00117 -0.00065 0.00059
O29 0.00157 -0.00107 0.00389
O30 0.00115 0.00071 -0.00474
O31 -0.00012 0.00270 -0.00118
O32 0.00091 0.00105 -0.00003
Mg1 -0.00047 0.00159 -0.00203
Mg2 -0.00002 0.00188 0.00200
Mg3 0.00113 -0.00028 -0.00300
Mg4 0.00400 0.00070 0.01067
Cu1 0.00021 -0.00252 -0.00008
Cu2 -0.00102 0.00127 0.00041
Cu3 -0.00090 -0.00072 -0.00144
Cu4 -0.00158 0.00009 -0.00064
Cu5 0.00010 0.00069 0.00057
Cu6 0.00194 -0.00028 -0.00063
Cu7 -0.00114 0.00012 0.00154
Cu8 0.00997 0.02366 0.01755
Se1 0.00230 0.00319 -0.00339
Se2 -0.00527 -0.00589 -0.01507
Se3 0.00084 0.00041 -0.00197
Se4 0.00051 -0.00183 0.00385
Se5 0.00019 -0.00006 -0.00219
Se6 0.00012 0.00052 -0.00358
Se7 0.09648 -0.06221 0.07776
Se8 0.00022 0.00553 -0.00167
Se9 0.00038 -0.00319 0.00372
Se10 0.00006 -0.00119 -0.00172
Se11 -0.00110 0.00288 0.00223
Se12 0.00231 0.00322 -0.00824

O8 moved by 0.00002 0.00074 -0.01498; energy -144627.666619
O1 0.00091 -0.00114 -0.00209
O2 0.00156 0.00066 0.00201
O3 -0.00234 -0.00010 -0.00231
O4 -0.00076 0.00005 0.00069
O5 -0.00029 -0.00123 -0.00132
O6 0.00075 0.00032 -0.00222
O7 0.00194 0.00162 0.00065
O8 0.11610 -0.05801 0.12226
O9 0.00065 0.00100 -0.00055
O10 0.00034 0.00093 0.00158
O11 -0.00095 -0.00021 0.00076
O12 0.00319 -0.00181 -0.00349
O13 0.00012 -0.00025 -0.00015
O14 -0.00077 0.00051 -0.00082
O15 -0.00527 0.01182 -0.00697
O16 0.01564 -0.00070 0.01311
O17 -0.00300 -0.00126 -0.01253
O18 0.00042 -0.00040 -0.00096
O19 -0.00071 -0.00106 -0.00063
O20 0.00132 -0.00070 0.00623
O21 -0.00437 -0.00134 0.00351
O22 0.00023 0.00085 0.00050
O23 -0.00072 0.00528 -0.00546
O24 0.00109 -0.00136 -0.00228
O25 -0.00105 0.00102 -0.00404
O26 -0.01468 0.01266 -0.02762
O27 -0.00055 0.00009 -0.00268
O28 0.00030 0.00007 0.00152
O29 -0.00041 -0.00043 -0.00308
O30 -0.00106 -0.00210 0.00371
O31 -0.00027 0.00267 -0.00041
O32 0.00150 0.00181 -0.00080
Mg1 0.00047 -0.00158 0.00205
Mg2 0.00003 -0.00195 -0.00205
Mg3 -0.00113 0.00028 0.00303
Mg4 -0.00487 -0.00052 -0.01092
Cu1 0.00095 0.00104 0.00051
Cu2 -0.00013 0.00023 -0.00085
Cu3 -0.00051 -0.00047 0.00081
Cu4 -0.00172 0.00044 -0.00036
Cu5 0.00131 0.00049 0.00009
Cu6 0.00136 -0.00025 0.00163
Cu7 -0.00120 0.00128 0.00055
Cu8 -0.00778 -0.02528 -0.02016
Se1 -0.00286 -0.00353 0.00108
Se2 0.00408 0.00297 0.01494
Se3 0.00112 0.00086 0.00421
Se4 -0.00071 0.00060 -0.00373
Se5 -0.00215 -0.00119 0.00001
Se6 0.00105 0.00234 0.00374
Se7 -0.09447 0.06101 -0.07625
Se8 -0.00006 -0.00433 0.00152
Se9 -0.00062 0.00225 -0.00260
Se10 0.00112 -0.00214 0.00016
Se11 -0.00006 0.00043 -0.00070
Se12 -0.00209 -0.00228 0.00718

O13 moved by 0.01500 0.00000 0.00000; energy -144627.666985
O1 0.00064 0.00096 -0.00123
O2 0.00319 0.00011 0.00206
O3 -0.00213 -0.00065 -0.00159
O4 0.00038 -0.00165 -0.00117
O5 -0.01997 -0.02946 0.01109
O6 -0.00037 0.00169 0.00009
O7 0.00005 -0.00070 -0.00059
O8 -0.00109 -0.00008 -0.00003
O9 0.00129 -0.00076 0.00058
O10 -0.00035 0.00062 0.00030
O11 0.00000 -0.00312 0.00702
O12 0.00029 0.00188 0.00174
O13 -0.07621 -0.02033 0.01289
O14 -0.00024 0.00123 0.00077
O15 0.00005 -0.00106 -0.00019
O16 0.00007 -0.00010 0.00014
O17 0.00063 0.00123 -0.00023
O18 -0.00017 0.00082 0.00043
O19 0.01183 -0.00462 -0.00321
O20 -0.00016 -0.00245 0.00144
O21 -0.00004 0.00107 -0.00041
O22 -0.00002 0.00004 -0.00043
O23 -0.00036 0.00063 -0.00041
O24 0.00676 -0.00020 -0.00126
O25 0.00299 -0.00135 0.00030
O26 0.00061 0.00038 -0.00006
O27 -0.01513 -0.01212 0.00391
O28 0.00085 0.00008 -0.00023
O29 0.00131 -0.00038 0.00093
O30 0.00047 -0.00086 -0.00087
O31 -0.00039 0.00334 -0.00046
O32 0.00378 0.00804 -0.00352
Mg1 0.01535 -0.01839 0.00686
Mg2 0.00022 0.00015 0.00000
Mg3 -0.00182 -0.00047 -0.00049
Mg4 -0.00034 0.00015 0.00065
Cu1 0.00027 -0.00095 0.00018
Cu2 -0.00145 0.00080 0.00008
Cu3 -0.00106 -0.00070 -0.00089
Cu4 -0.00075 -0.00109 0.00306
Cu5 -0.00017 0.00019 -0.00083
Cu6 0.00203 0.00028 0.00074
Cu7 -0.00117 0.00065 0.00129
Cu8 0.00116 -0.00069 -0.00098
Se1 0.00051 -0.00141 0.00087
Se2 0.00193 -0.00227 -0.00147
Se3 -0.00923 0.00197 0.00529
Se4 -0.00052 -0.00062 0.00094
Se5 -0.00302 -0.00292 -0.00057
Se6 0.08007 0.08254 -0.03899
Se7 0.00062 0.00036 0.00114
Se8 0.00069 0.00073 -0.00032
Se9 -0.00157 -0.00002 0.00052
Se10 0.00209 -0.00357 -0.00421
Se11 -0.00032 0.00304 -0.00134
Se12 -0.00209 0.00002 0.00066

O13 moved by -0.01500 0.00000 0.00000; energy -144627.666992
O1 -0.00127 -0.00166 0.00042
O2 0.00037 0.00063 0.00124
O3 -0.00146 -0.00008 -0.00169
O4 0.00024 0.00233 0.00198
O5 0.01841 0.02866 -0.01030
O6 0.00250 -0.00165 -0.00178
O7 0.00056 -0.00056 -0.00047
O8 -0.00105 0.00008 0.00016
O9 0.00086 0.00077 -0.00073
O10 -0.00026 0.00066 0.00077
O11 -0.00217 0.00314 -0.00538
O12 0.00114 -0.00130 -0.00271
O13 0.07460 0.01657 -0.01044
O14 -0.00115 -0.00024 0.00000
O15 0.00018 -0.00082 0.00023
O16 0.00026 0.00012 -0.00004
O17 -0.00070 0.00013 0.00128
O18 -0.00102 0.00068 -0.00127
O19 -0.01425 0.00196 0.00401
O20 0.00055 -0.00292 0.00017
O21 -0.00020 0.00080 0.00039
O22 -0.00031 -0.00007 0.00031
O23 0.00030 0.00064 -0.00110
O24 -0.00554 -0.00083 0.00051
O25 -0.00438 0.00186 -0.00224
O26 0.00105 0.00052 -0.00119
O27 0.01347 0.01129 -0.00271
O28 0.00062 -0.00066 0.00235
O29 -0.00015 -0.00113 -0.00010
O30 -0.00041 -0.00051 -0.00018
O31 -0.00001 0.00203 -0.00114
O32 -0.00137 -0.00511 0.00265
Mg1 -0.01514 0.01909 -0.00712
Mg2 -0.00023 -0.00014 0.00000
Mg3 0.00191 0.00051 0.00047
Mg4 0.00035 -0.00014 -0.00064
Cu1 0.00089 -0.00056 0.00025
Cu2 0.00030 0.00070 -0.00051
Cu3 -0.00035 -0.00051 0.00025
Cu4 -0.00254 0.00161 -0.00400
Cu5 0.00158 0.00100 0.00151
Cu6 0.00126 -0.00084 0.00025
Cu7 -0.00116 0.00073 0.00080
Cu8 0.00117 -0.00069 -0.00112
Se1 -0.00112 0.00112 -0.00306
Se2 -0.00312 -0.00064 0.00132
Se3 0.01124 -0.00069 -0.00310
Se4 0.00033 -0.00060 -0.00081
Se5 0.00107 0.00164 -0.00165
Se6 -0.07729 -0.07784 0.03855
Se7 -0.00012 -0.00009 0.00119
Se8 -0.00047 0.00048 0.00011
Se9 0.00135 -0.00095 0.00060
Se10 -0.00085 0.00022 0.00256
Se11 -0.00085 0.00027 0.00289
Se12 0.00233 0.00097 -0.00178

O13 moved by -0.00088 0.01497 0.00000; energy -144627.663917
O1 0.00061 0.00311 -0.00181
O2 0.00014 0.00135 0.00026
O3 0.00247 0.00006 -0.00037
O4 0.00078 -0.00141 0.00159
O5 -0.02910 0.04760 0.01261
O6 0.00199 0.01524 0.01085
O7 -0.00061 -0.00153 -0.00071
O8 -0.00122 0.00007 -0.00029
O9 -0.00124 0.00430 -0.00457
O10 -0.00026 0.00063 0.00022
O11 -0.00514 0.00331 -0.00992
O12 0.00110 0.00448 0.00414
O13 -0.01004 -0.48093 0.15589
O14 -0.00297 0.00925 0.00497
O15 0.00105 -0.00311 -0.00032
O16 0.00000 0.00133 0.00059
O17 0.00068 0.00250 -0.00116
O18 -0.00101 0.00012 0.00260
O19 -0.01407 -0.00007 0.00376
O20 0.00078 -0.00334 -0.00211
O21 -0.00058 0.00278 -0.00125
O22 0.00047 -0.00689 -0.00457
O23 -0.00003 0.00808 -0.00290
O24 0.00094 -0.00772 -0.00189
O25 0.00163 -0.00269 0.00359
O26 0.00235 0.00163 0.00249
O27 -0.00551 0.00013 -0.04079
O28 0.00070 0.00135 -0.00228
O29 -0.00221 0.00108 -0.00209
O30 0.00003 -0.00149 -0.00113
O31 -0.00014 0.00744 0.00377
O32 0.01402 0.01787 -0.01092
Mg1 -0.01892 0.03434 -0.00976
Mg2 -0.00030 0.00220 0.00020
Mg3 0.01258 -0.00225 -0.00435
Mg4 0.00125 -0.00033 0.00237
Cu1 0.00034 -0.00210 -0.00004
Cu2 -0.00110 0.00149 0.00080
Cu3 -0.00177 -0.00667 0.00123
Cu4 -0.00482 0.00179 0.00634
Cu5 0.00225 0.00319 0.00061
Cu6 0.00256 -0.00346 -0.00041
Cu7 -0.00149 -0.00122 0.00131
Cu8 0.00103 -0.00031 -0.00040
Se1 -0.01090 -0.00239 0.02213
Se2 -0.00378 -0.01253 -0.00556
Se3 0.00083 0.01294 -0.00046
Se4 -0.00028 -0.00198 0.00234
Se5 -0.00433 -0.01152 -0.00168
Se6 0.07433 0.36888 -0.11975
Se7 0.00115 -0.00069 -0.00032
Se8 0.00186 0.00370 -0.00197
Se9 -0.00105 -0.00110 -0.00264
Se10 -0.00361 -0.00350 -0.01695
Se11 -0.00033 -0.00232 0.00632
Se12 -0.00114 -0.00067 0.00239

O13 moved by 0.00088 -0.01497 0.00000; energy -144627.663787
O1 -0.00125 -0.00384 0.00102
O2 0.00343 -0.00063 0.00305
O3 -0.00597 -0.00081 -0.00293
O4 -0.00017 0.00218 -0.00073
O5 0.02832 -0.05001 -0.01173
O6 0.00017 -0.01475 -0.01233
O7 0.00121 0.00025 -0.00036
O8 -0.00093 -0.00005 0.00042
O9 0.00339 -0.00432 0.00444
O10 -0.00035 0.00063 0.00085
O11 0.00297 -0.00342 0.01166
O12 0.00029 -0.00385 -0.00510
O13 0.01837 0.51006 -0.16709
O14 0.00162 -0.00834 -0.00424
O15 -0.00082 0.00127 0.00034
O16 0.00033 -0.00132 -0.00048
O17 -0.00076 -0.00116 0.00224
O18 -0.00017 0.00140 -0.00346
O19 0.01152 -0.00288 -0.00291
O20 -0.00039 -0.00203 0.00374
O21 0.00035 -0.00091 0.00124
O22 -0.00082 0.00690 0.00452
O23 -0.00006 -0.00681 0.00139
O24 0.00057 0.00677 0.00110
O25 -0.00310 0.00330 -0.00580
O26 -0.00071 -0.00073 -0.00379
O27 0.00385 -0.00094 0.04224
O28 0.00076 -0.00191 0.00433
O29 0.00343 -0.00258 0.00296
O30 0.00003 0.00013 0.00010
O31 -0.00026 -0.00202 -0.00532
O32 -0.01147 -0.01487 0.00990
Mg1 0.01664 -0.02996 0.00791
Mg2 0.00031 -0.00220 -0.00022
Mg3 -0.01271 0.00215 0.00440
Mg4 -0.00125 0.00031 -0.00239
Cu1 0.00081 0.00060 0.00047
Cu2 -0.00004 0.00002 -0.00124
Cu3 0.00031 0.00551 -0.00190
Cu4 0.00153 -0.00117 -0.00740
Cu5 -0.00086 -0.00200 -0.00001
Cu6 0.00077 0.00296 0.00142
Cu7 -0.00084 0.00260 0.00078
Cu8 0.00130 -0.00108 -0.00171
Se1 0.01047 0.00219 -0.02453
Se2 0.00272 0.00964 0.00548
Se3 0.00109 -0.01161 0.00275
Se4 0.00008 0.00078 -0.00219
Se5 0.00241 0.01030 -0.00052
Se6 -0.07992 -0.39976 0.13453
Se7 -0.00065 0.00094 0.00267
Se8 -0.00169 -0.00248 0.00189
Se9 0.00087 0.00009 0.00377
Se10 0.00475 0.00012 0.01514
Se11 -0.00086 0.00566 -0.00479
Se12 0.00140 0.00168 -0.00356

O13 moved by -0.00002 -0.00074 0.01498; energy -144627.666574
O1 -0.00133 -0.00106 -0.00027
O2 0.00314 -0.00119 0.00345
O3 0.00070 0.00049 -0.00239
O4 -0.00158 0.00674 0.00484
O5 0.01473 0.00309 -0.01749
O6 0.00093 0.00072 -0.00494
O7 0.00049 -0.00057 0.00076
O8 -0.00088 0.00035 0.00099
O9 0.00336 -0.00358 0.00477
O10 0.00012 0.00042 0.00222
O11 0.00380 -0.00594 0.01183
O12 0.00088 -0.00219 -0.00416
O13 0.01312 0.18817 -0.12231
O14 0.00023 -0.00407 -0.00315
O15 0.00009 -0.00084 0.00201
O16 0.00013 0.00003 0.00146
O17 -0.00024 0.00015 0.00146
O18 -0.00178 0.00099 -0.00235
O19 0.00113 -0.00109 -0.00291
O20 -0.00017 -0.00237 0.00430
O21 0.00081 -0.00046 0.00259
O22 -0.00002 0.00265 0.00361
O23 0.00032 -0.00187 -0.00135
O24 0.00258 -0.00018 -0.00341
O25 -0.00149 0.00047 -0.00156
O26 0.00021 -0.00016 -0.00161
O27 -0.00952 -0.01810 0.02801
O28 0.00052 -0.00118 0.00425
O29 0.00032 -0.00128 -0.00066
O30 -0.00119 0.00017 0.00224
O31 0.00086 0.00705 0.00113
O32 -0.00775 -0.01280 0.00458
Mg1 0.00738 -0.01096 0.01020
Mg2 0.00073 -0.00033 -0.00450
Mg3 -0.00186 0.00070 0.00338
Mg4 -0.00109 -0.00009 -0.00388
Cu1 0.00044 -0.00077 0.00002
Cu2 0.00100 0.00038 -0.00224
Cu3 -0.00073 -0.00002 0.00099
Cu4 0.00093 0.00285 -0.00733
Cu5 -0.00064 -0.00108 0.00063
Cu6 0.00164 0.00019 0.00152
Cu7 -0.00184 0.00120 0.00096
Cu8 0.00106 -0.00103 -0.00250
Se1 0.00739 -0.00030 -0.01620
Se2 -0.00118 0.00163 0.00268
Se3 0.00115 0.00141 0.00652
Se4 -0.00032 0.00089 -0.00392
Se5 0.00160 0.00682 -0.00053
Se6 -0.03878 -0.15087 0.10002
Se7 -0.00025 -0.00034 0.00003
Se8 -0.00115 0.00065 -0.00256
Se9 0.00407 -0.00248 0.00023
Se10 -0.00274 -0.00724 0.00632
Se11 -0.00105 0.00533 -0.00474
Se12 0.00171 0.00089 -0.00107

O13 moved by 0.00002 0.00074 -0.01498; energy -144627.666554
O1 0.00069 0.00037 -0.00054
O2 0.00038 0.00194 -0.00017
O3 -0.00422 -0.00122 -0.00094
O4 0.00223 -0.00617 -0.00416
O5 -0.01608 -0.00340 0.01846
O6 0.00120 -0.00075 0.00319
O7 0.00010 -0.00071 -0.00184
O8 -0.00127 -0.00034 -0.00086
O9 -0.00119 0.00349 -0.00483
O10 -0.00072 0.00085 -0.00115
O11 -0.00611 0.00604 -0.01034
O12 0.00053 0.00274 0.00318
O13 -0.01229 -0.18499 0.12349
O14 -0.00162 0.00508 0.00394
O15 0.00014 -0.00101 -0.00200
O16 0.00019 -0.00002 -0.00136
O17 0.00018 0.00122 -0.00042
O18 0.00061 0.00052 0.00154
O19 -0.00347 -0.00182 0.00373
O20 0.00056 -0.00301 -0.00271
O21 -0.00104 0.00232 -0.00261
O22 -0.00032 -0.00264 -0.00370
O23 -0.00038 0.00312 -0.00014
O24 -0.00120 -0.00078 0.00268
O25 0.00001 0.00011 -0.00061
O26 0.00146 0.00107 0.00036
O27 0.00781 0.01635 -0.02598
O28 0.00095 0.00060 -0.00212
O29 0.00084 -0.00022 0.00148
O30 0.00127 -0.00153 -0.00329
O31 -0.00123 -0.00157 -0.00271
O32 0.01027 0.01591 -0.00549
Mg1 -0.00757 0.01151 -0.01012
Mg2 -0.00072 0.00033 0.00450
Mg3 0.00195 -0.00073 -0.00342
Mg4 0.00108 0.00010 0.00389
Cu1 0.00072 -0.00074 0.00041
Cu2 -0.00217 0.00112 0.00182
Cu3 -0.00067 -0.00118 -0.00163
Cu4 -0.00430 -0.00238 0.00650
Cu5 0.00208 0.00227 0.00001
Cu6 0.00166 -0.00071 -0.00052
Cu7 -0.00050 0.00019 0.00116
Cu8 0.00128 -0.00035 0.00041
Se1 -0.00779 0.00002 0.01383
Se2 -0.00002 -0.00451 -0.00283
Se3 0.00079 -0.00016 -0.00427
Se4 0.00013 -0.00211 0.00405
Se5 -0.00356 -0.00810 -0.00171
Se6 0.03928 0.14917 -0.10048
Se7 0.00076 0.00061 0.00230
Se8 0.00134 0.00056 0.00247
Se9 -0.00435 0.00151 0.00085
Se10 0.00386 0.00398 -0.00755
Se11 -0.00012 -0.00203 0.00632
Se12 -0.00147 0.00009 -0.00004

O14 moved by 0.01500 0.00000 0.00000; energy -144627.666682
O1 -0.00009 -0.00029 -0.00028
O2 0.00803 -0.00466 -0.00559
O3 -0.00247 0.00007 -0.00200
O4 -0.00008 -0.00015 0.00100
O5 0.00382 -0.00702 -0.00291
O6 0.00248 0.00383 -0.00439
O7 0.00021 -0.00063 -0.00111
O8 -0.00111 -0.00033 0.00013
O9 0.00090 -0.00009 -0.00047
O10 0.00010 0.00123 0.00003
O11 -0.00052 -0.00066 0.00170
O12 0.01581 0.00264 -0.00402
O13 0.00049 -0.00288 0.00156
O14 -0.11530 0.08018 0.07963
O15 0.00003 -0.00101 -0.00050
O16 -0.00001 0.00066 0.00004
O17 -0.00026 0.00033 0.00026
O18 -0.00170 0.00144 -0.00059
O19 -0.00109 -0.00155 0.00113
O20 0.00200 -0.00344 -0.00037
O21 -0.00017 0.00152 -0.00133
O22 -0.00010 -0.00027 -0.00090
O23 0.00602 0.00114 0.00116
O24 0.00056 -0.00062 0.00010
O25 -0.00064 0.00019 -0.00104
O26 0.00501 0.00242 0.00390
O27 -0.00069 -0.00035 -0.00048
O28 -0.01651 0.00965 -0.00145
O29 0.00011 0.00080 0.00296
O30 -0.00012 -0.00102 -0.00072
O31 0.00001 0.00266 -0.00177
O32 -0.02569 0.01638 0.01773
Mg1 -0.00037 -0.00327 -0.00221
Mg2 -0.00020 -0.00038 0.00164
Mg3 0.01295 0.01350 0.00180
Mg4 -0.00005 0.00001 0.00083
Cu1 0.00129 -0.00109 0.00097
Cu2 0.00024 0.00217 0.00025
Cu3 -0.00023 -0.00162 0.00748
Cu4 -0.00162 0.00058 -0.00204
Cu5 0.00053 0.00118 -0.00011
Cu6 0.00141 -0.00049 0.00083
Cu7 -0.00133 0.00072 0.00185
Cu8 0.00123 -0.00037 -0.00082
Se1 -0.00054 -0.00013 -0.00021
Se2 -0.01295 -0.00038 0.00086
Se3 0.00171 0.00107 0.00027
Se4 -0.00187 -0.00120 0.00613
Se5 0.12607 -0.11565 -0.09836
Se6 -0.00167 0.00333 0.00106
Se7 0.00182 0.00040 -0.00065
Se8 0.00055 0.00052 0.00081
Se9 0.00101 0.00114 -0.00090
Se10 0.00154 -0.00143 0.00076
Se11 -0.00750 0.00120 -0.00005
Se12 -0.00105 0.00002 -0.00161

O14 moved by -0.01500 0.00000 0.00000; energy -144627.666694
O1 -0.00055 -0.00039 -0.00051
O2 -0.00448 0.00537 0.00886
O3 -0.00108 -0.00080 -0.00130
O4 0.00071 0.00084 -0.00021
O5 -0.00524 0.00655 0.00392
O6 -0.00032 -0.00383 0.00273
O7 0.00039 -0.00064 0.00004
O8 -0.00105 0.00036 -0.00001
O9 0.00125 0.00007 0.00034
O10 -0.00070 0.00006 0.00108
O11 -0.00162 0.00063 -0.00001
O12 -0.01437 -0.00193 0.00313
O13 -0.00042 0.00167 -0.00008
O14 0.11565 -0.07744 -0.07703
O15 0.00020 -0.00084 0.00052
O16 0.00034 -0.00067 0.00004
O17 0.00018 0.00103 0.00080
O18 0.00051 0.00003 -0.00023
O19 -0.00133 -0.00133 -0.00030
O20 -0.00162 -0.00194 0.00198
O21 -0.00005 0.00031 0.00132
O22 -0.00023 0.00026 0.00080
O23 -0.00627 0.00004 -0.00269
O24 0.00080 -0.00033 -0.00085
O25 -0.00083 0.00039 -0.00107
O26 -0.00345 -0.00156 -0.00538
O27 -0.00096 -0.00055 0.00177
O28 0.01781 -0.01001 0.00377
O29 0.00102 -0.00233 -0.00215
O30 0.00019 -0.00034 -0.00034
O31 -0.00040 0.00272 0.00016
O32 0.02789 -0.01366 -0.01830
Mg1 0.00034 0.00334 0.00220
Mg2 0.00019 0.00038 -0.00164
Mg3 -0.01308 -0.01300 -0.00163
Mg4 0.00006 0.00000 -0.00083
Cu1 -0.00013 -0.00041 -0.00054
Cu2 -0.00139 -0.00067 -0.00068
Cu3 -0.00124 0.00047 -0.00823
Cu4 -0.00166 -0.00002 0.00104
Cu5 0.00089 0.00000 0.00076
Cu6 0.00189 -0.00003 0.00014
Cu7 -0.00101 0.00067 0.00026
Cu8 0.00110 -0.00102 -0.00128
Se1 0.00004 -0.00013 -0.00214
Se2 0.01181 -0.00243 -0.00099
Se3 0.00026 0.00020 0.00193
Se4 0.00177 0.00000 -0.00611
Se5 -0.12893 0.11180 0.09387
Se6 0.00281 -0.00049 -0.00095
Se7 -0.00136 -0.00016 0.00310
Se8 -0.00036 0.00068 -0.00094
Se9 -0.00128 -0.00212 0.00203
Se10 -0.00037 -0.00190 -0.00232
Se11 0.00635 0.00216 0.00164
Se12 0.00132 0.00095 0.00049

O14 moved by -0.00088 0.01497 0.00000; energy -144627.665049
O1 0.00079 -0.00173 -0.00002
O2 -0.00480 0.00468 0.00731
O3 -0.00209 -0.00119 -0.00136
O4 -0.00203 0.00215 -0.00012
O5 -0.01487 0.01551 0.00963
O6 0.00240 0.00087 -0.00328
O7 0.00076 -0.00017 0.00073
O8 -0.00089 0.00004 0.00002
O9 0.00158 -0.00030 0.00082
O10 0.00071 0.00212 0.00317
O11 0.00049 0.00087 0.00013
O12 0.00911 -0.00012 -0.00189
O13 0.00073 0.00837 -0.00343
O14 0.07984 -0.32845 -0.18766
O15 0.00007 -0.00031 0.00105
O16 0.00003 -0.00193 -0.00034
O17 -0.00034 -0.00036 0.00357
O18 -0.00004 0.01331 -0.01125
O19 -0.00084 -0.00069 -0.00057
O20 -0.00132 -0.00156 0.00247
O21 0.00076 -0.00366 0.00387
O22 -0.00008 0.00161 0.00166
O23 -0.00008 -0.00666 -0.00091
O24 0.00055 0.00304 -0.00004
O25 -0.00124 0.00081 -0.00012
O26 -0.00286 -0.00205 -0.00719
O27 -0.00095 0.00007 0.00407
O28 0.00997 -0.01017 0.02741
O29 0.00798 0.00261 0.01469
O30 -0.00029 0.00090 -0.00216
O31 -0.00024 0.00240 0.00003
O32 0.00807 0.04687 0.01327
Mg1 -0.00646 -0.00062 0.00615
Mg2 -0.00095 -0.00005 -0.00296
Mg3 0.00935 0.01620 0.00050
Mg4 0.00052 0.00102 -0.00193
Cu1 0.00030 0.00025 -0.00069
Cu2 -0.00062 -0.00133 -0.00098
Cu3 0.00096 0.00541 -0.01275
Cu4 -0.00070 -0.00460 -0.00228
Cu5 -0.00071 -0.00269 0.00083
Cu6 0.00097 0.00072 -0.00005
Cu7 -0.00126 0.00111 -0.00016
Cu8 0.00116 -0.00131 -0.00129
Se1 0.00012 -0.00043 -0.00407
Se2 0.00337 0.01134 0.00533
Se3 0.00164 -0.00233 0.00139
Se4 0.00472 0.00007 -0.01522
Se5 -0.11417 0.24009 0.14946
Se6 0.00413 -0.00752 -0.00323
Se7 -0.00244 0.00078 0.00430
Se8 -0.00015 -0.00038 -0.00216
Se9 0.00779 -0.00345 0.01043
Se10 0.00089 -0.00326 -0.00017
Se11 0.00488 0.00239 0.00069
Se12 -0.00420 0.00174 -0.00474

O14 moved by 0.00088 -0.01497 0.00000; energy -144627.664972
O1 -0.00142 0.00102 -0.00079
O2 0.00834 -0.00398 -0.00403
O3 -0.00148 0.00046 -0.00195
O4 0.00264 -0.00151 0.00090
O5 0.01324 -0.01575 -0.00849
O6 -0.00023 -0.00080 0.00157
O7 -0.00015 -0.00109 -0.00180
O8 -0.00125 -0.00004 0.00011
O9 0.00057 0.00028 -0.00095
O10 -0.00131 -0.00083 -0.00208
O11 -0.00266 -0.00089 0.00156
O12 -0.00768 0.00062 0.00090
O13 -0.00068 -0.00957 0.00493
O14 -0.09104 0.34116 0.20302
O15 0.00016 -0.00154 -0.00103
O16 0.00029 0.00194 0.00043
O17 0.00027 0.00171 -0.00250
O18 -0.00103 -0.01160 0.01027
O19 -0.00156 -0.00214 0.00139
O20 0.00170 -0.00381 -0.00087
O21 -0.00097 0.00550 -0.00391
O22 -0.00025 -0.00161 -0.00176
O23 0.00002 0.00786 -0.00056
O24 0.00082 -0.00395 -0.00069
O25 -0.00023 -0.00022 -0.00199
O26 0.00450 0.00294 0.00592
O27 -0.00071 -0.00097 -0.00276
O28 -0.00866 0.00978 -0.02522
O29 -0.00674 -0.00414 -0.01375
O30 0.00037 -0.00224 0.00107
O31 -0.00015 0.00298 -0.00165
O32 -0.00569 -0.04584 -0.01495
Mg1 0.00650 0.00056 -0.00618
Mg2 0.00094 0.00004 0.00297
Mg3 -0.00782 -0.01312 0.00041
Mg4 -0.00052 -0.00101 0.00195
Cu1 0.00086 -0.00174 0.00112
Cu2 -0.00053 0.00283 0.00056
Cu3 -0.00242 -0.00642 0.01211
Cu4 -0.00263 0.00530 0.00138
Cu5 0.00210 0.00386 -0.00020
Cu6 0.00233 -0.00126 0.00105
Cu7 -0.00108 0.00028 0.00229
Cu8 0.00117 -0.00007 -0.00080
Se1 -0.00063 0.00018 0.00170
Se2 -0.00450 -0.01413 -0.00550
Se3 0.00031 0.00354 0.00079
Se4 -0.00495 -0.00123 0.01538
Se5 0.12077 -0.25538 -0.16675
Se6 -0.00299 0.01040 0.00337
Se7 0.00295 -0.00051 -0.00197
Se8 0.00034 0.00158 0.00203
Se9 -0.00799 0.00244 -0.00921
Se10 0.00031 -0.00008 -0.00137
Se11 -0.00600 0.00094 0.00090
Se12 0.00443 -0.00074 0.00364

O14 moved by -0.00002 -0.00074 0.01498; energy -144627.666119
O1 0.00097 -0.00147 -0.00070
O2 -0.00306 0.00330 0.00509
O3 -0.00036 -0.00145 -0.00079
O4 0.00048 -0.00027 -0.00011
O5 -0.00654 0.00707 0.00182
O6 -0.00229 -0.00818 0.00466
O7 0.00057 -0.00045 0.00122
O8 -0.00054 -0.00029 0.00124
O9 0.00149 0.00091 0.00182
O10 0.00200 0.00419 0.00696
O11 -0.00073 0.00089 -0.00060
O12 0.00566 -0.00007 -0.00457
O13 0.00038 0.00358 -0.00236
O14 0.07167 -0.16879 -0.19936
O15 0.00023 -0.00081 0.00215
O16 -0.00020 -0.00060 0.00128
O17 -0.00024 0.00028 0.00451
O18 -0.00178 -0.00291 -0.00118
O19 -0.00198 -0.00243 -0.00108
O20 -0.00075 -0.00177 0.00231
O21 0.00155 -0.00431 0.00474
O22 0.00010 0.00146 0.00236
O23 -0.00093 -0.00056 -0.00387
O24 0.00117 -0.00030 -0.00250
O25 -0.00118 0.00057 -0.00017
O26 -0.00020 0.00008 -0.00231
O27 -0.00121 -0.00046 0.00117
O28 -0.01136 0.01024 0.04516
O29 0.01215 0.00916 0.01827
O30 -0.00038 -0.00130 0.00079
O31 -0.00047 0.00149 0.00270
O32 0.01662 0.01141 -0.00976
Mg1 -0.00201 0.00132 0.00736
Mg2 -0.00151 -0.00030 -0.00521
Mg3 0.00044 -0.00095 0.00982
Mg4 0.00073 0.00075 -0.00490
Cu1 -0.00051 0.00060 -0.00186
Cu2 -0.00066 -0.00047 -0.00074
Cu3 0.00083 -0.00081 -0.00634
Cu4 -0.00204 -0.00078 -0.00089
Cu5 0.00109 0.00002 0.00201
Cu6 0.00194 0.00063 0.00176
Cu7 -0.00053 0.00088 -0.00336
Cu8 0.00104 -0.00087 -0.00193
Se1 -0.00023 -0.00128 -0.00306
Se2 0.00143 -0.00131 0.00638
Se3 0.00092 0.00172 0.00275
Se4 0.00744 0.00242 -0.02198
Se5 -0.08614 0.13562 0.15058
Se6 0.00260 -0.00222 0.00035
Se7 -0.00118 0.00093 -0.00006
Se8 -0.00031 0.00055 -0.00330
Se9 -0.00083 0.00247 0.00017
Se10 -0.00272 -0.00166 -0.00370
Se11 0.00349 0.00145 0.00136
Se12 -0.00414 0.00308 -0.00412

O14 moved by 0.00002 0.00074 -0.01498; energy -144627.666085
O1 -0.00159 0.00076 -0.00012
O2 0.00661 -0.00258 -0.00176
O3 -0.00318 0.00079 -0.00253
O4 0.00015 0.00095 0.00091
O5 0.00509 -0.00757 -0.00085
O6 0.00434 0.00809 -0.00628
O7 0.00003 -0.00083 -0.00230
O8 -0.00160 0.00030 -0.00111
O9 0.00065 -0.00093 -0.00197
O10 -0.00270 -0.00311 -0.00608
O11 -0.00142 -0.00092 0.00230
O12 -0.00434 0.00061 0.00359
O13 -0.00032 -0.00481 0.00387
O14 -0.07728 0.18015 0.20529
O15 0.00000 -0.00105 -0.00213
O16 0.00055 0.00063 -0.00117
O17 0.00016 0.00106 -0.00346
O18 0.00061 0.00441 0.00039
O19 -0.00043 -0.00044 0.00192
O20 0.00112 -0.00362 -0.00070
O21 -0.00182 0.00634 -0.00489
O22 -0.00044 -0.00149 -0.00248
O23 0.00089 0.00182 0.00237
O24 0.00021 -0.00066 0.00174
O25 -0.00029 0.00001 -0.00195
O26 0.00187 0.00082 0.00111
O27 -0.00045 -0.00044 0.00010
O28 0.01328 -0.01161 -0.04486
O29 -0.01085 -0.01041 -0.01706
O30 0.00046 -0.00004 -0.00183
O31 0.00009 0.00390 -0.00434
O32 -0.01446 -0.00867 0.00909
Mg1 0.00203 -0.00134 -0.00739
Mg2 0.00156 0.00031 0.00525
Mg3 -0.00054 0.00095 -0.00981
Mg4 -0.00075 -0.00079 0.00493
Cu1 0.00167 -0.00212 0.00234
Cu2 -0.00050 0.00199 0.00031
Cu3 -0.00227 -0.00041 0.00639
Cu4 -0.00125 0.00137 -0.00008
Cu5 0.00033 0.00118 -0.00137
Cu6 0.00136 -0.00117 -0.00078
Cu7 -0.00178 0.00049 0.00550
Cu8 0.00129 -0.00051 -0.00017
Se1 -0.00028 0.00103 0.00072
Se2 -0.00259 -0.00161 -0.00653
Se3 0.00104 -0.00044 -0.00056
Se4 -0.00784 -0.00364 0.02240
Se5 0.08862 -0.14645 -0.15759
Se6 -0.00144 0.00511 -0.00023
Se7 0.00172 -0.00069 0.00238
Se8 0.00050 0.00067 0.00319
Se9 0.00058 -0.00349 0.00087
Se10 0.00383 -0.00172 0.00218
Se11 -0.00463 0.00189 0.00020
Se12 0.00438 -0.00207 0.00302

O15 moved by 0.01500 0.00000 0.00000; energy -144627.666535
O1 -0.00002 -0.00278 -0.00084
O2 0.00040 0.00039 0.00157
O3 0.00700 -0.00780 0.00514
O4 0.00163 -0.00010 0.00021
O5 -0.00074 -0.00023 0.00036
O6 0.00307 -0.00092 0.00134
O7 -0.03306 0.01299 -0.01410
O8 0.00258 -0.00914 0.00500
O9 0.01469 0.00183 0.00434
O10 -0.00029 -0.00007 -0.00069
O11 -0.00111 0.00005 0.00164
O12 0.00044 0.00050 -0.00018
O13 -0.00003 0.00033 0.00076
O14 -0.00077 0.00042 0.00049
O15 -0.13604 0.09736 -0.04872
O16 0.00064 -0.00251 -0.00117
O17 -0.00154 -0.00091 -0.00072
O18 -0.00105 0.00074 -0.00081
O19 -0.00108 -0.00149 0.00110
O20 0.00049 0.00163 0.00349
O21 -0.00016 0.00077 -0.00029
O22 0.00591 0.00077 -0.00217
O23 0.00005 0.00016 0.00016
O24 0.00063 0.00039 0.00135
O25 -0.01437 0.00624 0.00691
O26 0.00106 0.00001 0.00149
O27 0.00366 0.00252 -0.00292
O28 0.00078 -0.00031 0.00078
O29 -0.00083 -0.00214 -0.00034
O30 0.00232 0.00224 -0.00668
O31 0.00036 0.00160 -0.00159
O32 0.00120 0.00145 -0.00015
Mg1 -0.00006 -0.00022 -0.00145
Mg2 0.00068 -0.00231 0.00199
Mg3 -0.00003 -0.00046 -0.00011
Mg4 0.02029 0.02000 -0.00729
Cu1 0.00149 0.00136 0.00063
Cu2 0.00007 0.00081 -0.00114
Cu3 -0.00067 0.00000 -0.00066
Cu4 -0.00183 0.00015 -0.00055
Cu5 0.00140 0.00028 -0.00062
Cu6 0.00178 0.00021 0.00034
Cu7 -0.00090 0.00060 0.00104
Cu8 -0.00242 0.00050 -0.00781
Se1 -0.01246 0.00069 -0.00317
Se2 -0.00115 -0.00141 -0.00153
Se3 -0.00195 0.00191 -0.00677
Se4 0.00080 0.00056 0.00112
Se5 -0.00061 -0.00069 -0.00151
Se6 0.00189 0.00070 0.00177
Se7 -0.00296 0.00402 0.00038
Se8 0.14507 -0.13320 0.06881
Se9 -0.00120 -0.00099 0.00233
Se10 -0.00707 -0.00273 -0.00171
Se11 0.00148 0.00172 -0.00057
Se12 0.00256 0.00447 0.00173

O15 moved by -0.01500 0.00000 0.00000; energy -144627.666536
O1 -0.00061 0.00209 0.00005
O2 0.00316 0.00033 0.00173
O3 -0.01054 0.00710 -0.00845
O4 -0.00101 0.00080 0.00058
O5 -0.00066 -0.00034 0.00060
O6 -0.00092 0.00095 -0.00304
O7 0.03392 -0.01425 0.01337
O8 -0.00472 0.00907 -0.00480
O9 -0.01255 -0.00201 -0.00442
O10 -0.00031 0.00135 0.00177
O11 -0.00104 -0.00007 0.00006
O12 0.00098 0.00005 -0.00081
O13 0.00010 -0.00154 0.00072
O14 -0.00060 0.00053 0.00026
O15 0.13544 -0.10240 0.05050
O16 -0.00031 0.00250 0.00126
O17 0.00145 0.00229 0.00180
O18 -0.00013 0.00077 -0.00004
O19 -0.00132 -0.00137 -0.00026
O20 -0.00010 -0.00696 -0.00183
O21 -0.00006 0.00108 0.00028
O22 -0.00603 -0.00073 0.00203
O23 -0.00011 0.00108 -0.00165
O24 0.00075 -0.00134 -0.00211
O25 0.01309 -0.00586 -0.00901
O26 0.00060 0.00088 -0.00274
O27 -0.00521 -0.00334 0.00401
O28 0.00069 -0.00028 0.00134
O29 0.00200 0.00062 0.00118
O30 -0.00226 -0.00362 0.00568
O31 -0.00075 0.00377 -0.00002
O32 0.00121 0.00141 -0.00068
Mg1 0.00007 0.00022 0.00146
Mg2 -0.00061 0.00226 -0.00199
Mg3 0.00002 0.00045 0.00012
Mg4 -0.02024 -0.02092 0.00765
Cu1 -0.00035 -0.00286 -0.00022
Cu2 -0.00123 0.00069 0.00070
Cu3 -0.00075 -0.00119 0.00001
Cu4 -0.00147 0.00038 -0.00043
Cu5 0.00002 0.00090 0.00127
Cu6 0.00152 -0.00074 0.00066
Cu7 -0.00144 0.00082 0.00106
Cu8 0.00472 -0.00188 0.00559
Se1 0.01187 -0.00101 0.00079
Se2 -0.00002 -0.00145 0.00141
Se3 0.00383 -0.00065 0.00891
Se4 -0.00101 -0.00176 -0.00101
Se5 -0.00135 -0.00056 -0.00070
Se6 -0.00069 0.00217 -0.00155
Se7 0.00347 -0.00375 0.00197
Se8 -0.14476 0.13881 -0.07127
Se9 0.00098 0.00001 -0.00119
Se10 0.00821 -0.00064 0.00016
Se11 -0.00264 0.00161 0.00213
Se12 -0.00230 -0.00346 -0.00286

O15 moved by -0.00088 0.01497 0.00000; energy -144627.664428
O1 -0.00247 0.00485 0.00217
O2 0.00220 0.00056 0.00228
O3 -0.01174 0.00648 -0.00811
O4 0.00127 -0.00065 -0.00151
O5 -0.00024 -0.00103 0.00025
O6 -0.00111 0.00188 -0.00359
O7 0.00924 0.04808 0.00000
O8 -0.01353 0.01645 -0.01197
O9 0.00963 0.00001 0.00198
O10 0.00037 0.00300 0.00259
O11 -0.00090 -0.00011 0.00022
O12 0.00103 -0.00013 -0.00097
O13 -0.00008 -0.00287 0.00071
O14 -0.00077 0.00108 0.00051
O15 0.11522 -0.41348 0.15801
O16 0.00048 0.00755 0.00370
O17 -0.00006 0.01743 0.01183
O18 -0.00192 0.00025 -0.00303
O19 0.00060 0.00207 -0.00252
O20 0.00080 -0.00403 0.00302
O21 -0.00027 0.00589 -0.00159
O22 -0.00157 -0.00753 -0.00122
O23 0.00010 0.00249 -0.00210
O24 0.00129 -0.00508 -0.00606
O25 0.00006 0.00168 -0.03625
O26 0.00052 0.00184 -0.00479
O27 -0.00479 -0.00395 0.00489
O28 0.00009 0.00054 0.00103
O29 0.00392 0.00131 0.00382
O30 0.00464 0.00121 -0.01017
O31 0.00089 0.00547 -0.00102
O32 0.00152 0.00187 -0.00109
Mg1 -0.00109 -0.00039 0.00232
Mg2 -0.01116 -0.00202 -0.00673
Mg3 0.00034 0.00213 0.00035
Mg4 0.01407 0.02446 -0.00544
Cu1 0.00034 -0.00805 0.00108
Cu2 -0.00042 0.00322 0.00244
Cu3 -0.00082 -0.00196 -0.00006
Cu4 -0.00161 0.00086 0.00004
Cu5 0.00064 0.00138 0.00204
Cu6 0.00130 -0.00173 0.00051
Cu7 -0.00137 -0.00209 0.00046
Cu8 0.00624 0.00055 0.00697
Se1 0.00464 0.01310 -0.00121
Se2 0.00018 -0.00213 0.00261
Se3 0.00944 -0.00327 0.01961
Se4 0.00156 -0.00729 -0.00078
Se5 -0.00101 -0.00170 -0.00046
Se6 -0.00157 0.00399 -0.00181
Se7 0.00550 -0.00974 0.00273
Se8 -0.14637 0.30422 -0.11899
Se9 -0.00079 -0.00309 0.00531
Se10 0.00767 -0.00127 0.00183
Se11 -0.00121 0.00024 -0.00032
Se12 0.00106 -0.00258 -0.01350

O15 moved by 0.00088 -0.01497 0.00000; energy -144627.664564
O1 0.00189 -0.00560 -0.00299
O2 0.00136 0.00015 0.00103
O3 0.00822 -0.00721 0.00482
O4 -0.00063 0.00135 0.00231
O5 -0.00118 0.00047 0.00073
O6 0.00326 -0.00186 0.00188
O7 -0.00873 -0.04747 -0.00137
O8 0.01153 -0.01664 0.01234
O9 -0.00748 0.00008 -0.00209
O10 -0.00099 -0.00176 -0.00151
O11 -0.00125 0.00008 0.00147
O12 0.00039 0.00069 -0.00002
O13 0.00015 0.00163 0.00077
O14 -0.00060 -0.00014 0.00022
O15 -0.10028 0.39098 -0.14628
O16 -0.00013 -0.00753 -0.00357
O17 -0.00007 -0.01654 -0.01099
O18 0.00074 0.00128 0.00216
O19 -0.00302 -0.00493 0.00334
O20 -0.00042 -0.00141 -0.00141
O21 0.00003 -0.00406 0.00159
O22 0.00126 0.00754 0.00118
O23 -0.00016 -0.00126 0.00060
O24 0.00008 0.00411 0.00523
O25 -0.00155 -0.00116 0.03391
O26 0.00114 -0.00096 0.00359
O27 0.00315 0.00305 -0.00360
O28 0.00137 -0.00112 0.00112
O29 -0.00280 -0.00283 -0.00302
O30 -0.00454 -0.00246 0.00902
O31 -0.00123 -0.00010 -0.00062
O32 0.00088 0.00097 0.00025
Mg1 0.00109 0.00040 -0.00229
Mg2 0.01104 0.00211 0.00665
Mg3 -0.00033 -0.00213 -0.00031
Mg4 -0.01612 -0.02772 0.00689
Cu1 0.00087 0.00656 -0.00062
Cu2 -0.00074 -0.00172 -0.00284
Cu3 -0.00058 0.00076 -0.00056
Cu4 -0.00170 -0.00033 -0.00102
Cu5 0.00077 -0.00020 -0.00135
Cu6 0.00200 0.00120 0.00051
Cu7 -0.00096 0.00344 0.00163
Cu8 -0.00389 -0.00200 -0.00907
Se1 -0.00519 -0.01341 -0.00122
Se2 -0.00137 -0.00075 -0.00274
Se3 -0.00738 0.00446 -0.01729
Se4 -0.00171 0.00611 0.00085
Se5 -0.00096 0.00047 -0.00175
Se6 0.00271 -0.00113 0.00193
Se7 -0.00498 0.00997 -0.00040
Se8 0.13391 -0.28022 0.10606
Se9 0.00055 0.00209 -0.00415
Se10 -0.00657 -0.00204 -0.00335
Se11 0.00003 0.00310 0.00187
Se12 -0.00087 0.00363 0.01252

O15 moved by -0.00002 -0.00074 0.01498; energy -144627.666520
O1 -0.00030 0.00281 0.00057
O2 0.00071 0.00163 0.00212
O3 0.00302 -0.00387 0.00102
O4 -0.00049 0.00028 0.00313
O5 -0.00149 0.00039 0.00249
O6 0.00153 -0.00077 0.00101
O7 -0.01573 -0.00890 -0.01380
O8 0.00781 -0.01586 0.00691
O9 -0.00181 0.00114 -0.00362
O10 -0.00040 -0.00034 -0.00168
O11 -0.00082 0.00018 0.00339
O12 -0.00014 0.00086 0.00163
O13 -0.00017 -0.00086 0.00275
O14 -0.00119 0.00146 0.00256
O15 -0.05286 0.16533 -0.12985
O16 0.00038 -0.00519 -0.00313
O17 0.00046 0.00149 -0.00296
O18 0.00065 0.00019 0.00324
O19 -0.00314 -0.00487 0.00487
O20 0.00159 0.00362 0.00329
O21 -0.00040 -0.00092 -0.00149
O22 0.00123 0.00154 -0.00218
O23 -0.00044 -0.00074 0.00185
O24 -0.00066 0.00354 0.00487
O25 0.01476 -0.01561 0.02748
O26 0.00134 -0.00024 0.00365
O27 -0.00038 -0.00047 0.00185
O28 0.00128 -0.00083 0.00114
O29 0.00250 0.00082 0.00168
O30 -0.00695 -0.00719 0.01157
O31 -0.00018 0.00159 -0.00185
O32 0.00126 0.00236 0.00118
Mg1 0.00115 0.00013 -0.00462
Mg2 0.00259 0.00036 0.00668
Mg3 -0.00014 -0.00095 -0.00453
Mg4 -0.00747 -0.01097 0.01324
Cu1 0.00049 0.00085 0.00035
Cu2 -0.00067 -0.00013 -0.00049
Cu3 -0.00084 -0.00041 -0.00146
Cu4 -0.00097 -0.00015 -0.00270
Cu5 0.00090 0.00033 -0.00303
Cu6 0.00167 0.00032 -0.00023
Cu7 -0.00094 0.00093 0.00215
Cu8 -0.00346 -0.00083 -0.00589
Se1 0.00001 -0.00010 0.00308
Se2 -0.00106 -0.00120 -0.00444
Se3 -0.00568 0.00074 -0.01521
Se4 0.00024 0.00120 0.00245
Se5 -0.00057 -0.00214 -0.00355
Se6 0.00144 0.00070 -0.00324
Se7 -0.00388 0.00777 0.00041
Se8 0.07200 -0.11822 0.09085
Se9 -0.00047 0.00246 -0.00451
Se10 -0.00293 -0.00145 -0.00145
Se11 0.00117 0.00167 -0.00133
Se12 -0.00354 -0.00348 0.00378

O15 moved by 0.00002 0.00074 -0.01498; energy -144627.666513
O1 -0.00033 -0.00358 -0.00137
O2 0.00286 -0.00088 0.00120
O3 -0.00648 0.00308 -0.00425
O4 0.00108 0.00042 -0.00231
O5 0.00006 -0.00095 -0.00149
O6 0.00065 0.00078 -0.00268
O7 0.01642 0.00751 0.01280
O8 -0.00982 0.01558 -0.00665
O9 0.00404 -0.00111 0.00351
O10 -0.00021 0.00161 0.00274
O11 -0.00133 -0.00021 -0.00170
O12 0.00155 -0.00030 -0.00261
O13 0.00024 -0.00039 -0.00124
O14 -0.00019 -0.00050 -0.00180
O15 0.05571 -0.17187 0.13071
O16 -0.00005 0.00514 0.00320
O17 -0.00054 -0.00005 0.00408
O18 -0.00181 0.00132 -0.00407
O19 0.00077 0.00214 -0.00412
O20 -0.00115 -0.00888 -0.00163
O21 0.00017 0.00278 0.00145
O22 -0.00157 -0.00153 0.00207
O23 0.00038 0.00198 -0.00334
O24 0.00204 -0.00454 -0.00569
O25 -0.01666 0.01700 -0.03057
O26 0.00032 0.00113 -0.00491
O27 -0.00127 -0.00043 -0.00052
O28 0.00019 0.00024 0.00097
O29 -0.00136 -0.00235 -0.00082
O30 0.00681 0.00567 -0.01237
O31 -0.00021 0.00377 0.00023
O32 0.00114 0.00051 -0.00199
Mg1 -0.00117 -0.00014 0.00461
Mg2 -0.00253 -0.00032 -0.00662
Mg3 0.00015 0.00097 0.00452
Mg4 0.00723 0.01040 -0.01323
Cu1 0.00066 -0.00233 0.00007
Cu2 -0.00048 0.00164 -0.00002
Cu3 -0.00057 -0.00077 0.00080
Cu4 -0.00231 0.00068 0.00169
Cu5 0.00049 0.00086 0.00370
Cu6 0.00163 -0.00086 0.00122
Cu7 -0.00139 0.00045 -0.00005
Cu8 0.00572 -0.00060 0.00374
Se1 -0.00050 -0.00019 -0.00546
Se2 -0.00011 -0.00167 0.00431
Se3 0.00778 0.00051 0.01745
Se4 -0.00043 -0.00241 -0.00230
Se5 -0.00139 0.00086 0.00134
Se6 -0.00029 0.00218 0.00331
Se7 0.00438 -0.00750 0.00195
Se8 -0.07411 0.12439 -0.09107
Se9 0.00023 -0.00344 0.00560
Se10 0.00401 -0.00188 -0.00013
Se11 -0.00233 0.00168 0.00289
Se12 0.00387 0.00440 -0.00515

O16 moved by 0.01500 0.00000 0.00000; energy -144627.667011
O1 -0.00059 -0.00016 -0.00033
O2 0.00151 0.00154 0.00013
O3 -0.00094 -0.00046 -0.00161
O4 0.00024 0.00109 0.00040
O5 -0.00076 -0.00044 0.00051
O6 0.00113 0.00005 -0.00153
O7 0.00148 0.00249 0.00161
O8 -0.02309 -0.01859 -0.01646
O9 0.00093 0.00059 -0.00043
O10 0.01343 -0.00026 0.00317
O11 -0.00167 0.00013 0.00052
O12 0.00121 -0.00075 -0.00179
O13 -0.00007 -0.00079 0.00071
O14 -0.00087 0.00035 0.00001
O15 0.00060 -0.00060 0.00026
O16 -0.07220 -0.04710 -0.02747
O17 0.00035 -0.00038 0.00174
O18 0.00089 0.00205 0.00067
O19 -0.00125 -0.00148 0.00042
O20 -0.00029 -0.00202 0.00086
O21 0.00593 -0.00008 0.00133
O22 -0.00029 0.00010 0.00009
O23 0.00011 0.00129 -0.00058
O24 0.00075 -0.00039 -0.00011
O25 -0.00061 0.00028 -0.00023
O26 -0.01406 -0.01166 -0.00980
O27 -0.00091 -0.00050 0.00030
O28 0.00443 -0.00133 -0.00265
O29 0.00090 -0.00071 0.00074
O30 0.00051 0.00019 -0.00089
O31 0.00125 0.00044 -0.00552
O32 0.00110 0.00159 -0.00064
Mg1 0.00021 -0.00016 0.00027
Mg2 0.00855 -0.00475 -0.00181
Mg3 -0.00037 0.00032 -0.00048
Mg4 -0.00114 0.00068 0.00088
Cu1 -0.00036 -0.00087 -0.00045
Cu2 -0.00099 0.00013 -0.00043
Cu3 -0.00098 -0.00061 -0.00009
Cu4 -0.00164 0.00016 -0.00047
Cu5 0.00072 0.00040 0.00032
Cu6 0.00171 -0.00030 0.00054
Cu7 -0.00086 0.00017 0.00141
Cu8 0.00146 0.00019 0.00014
Se1 0.00055 -0.00079 -0.00094
Se2 0.00078 -0.00229 0.00041
Se3 0.00070 0.00075 0.00076
Se4 -0.00924 0.00244 -0.00388
Se5 0.00002 -0.00098 0.00024
Se6 0.00091 0.00178 0.00021
Se7 0.08043 0.08316 0.05880
Se8 -0.00093 -0.00008 -0.00060
Se9 -0.00147 -0.00283 -0.00010
Se10 -0.00045 -0.00099 0.00010
Se11 0.00264 -0.00086 0.00344
Se12 0.00057 0.00083 -0.00169

O16 moved by -0.01500 0.00000 0.00000; energy -144627.666995
O1 -0.00004 -0.00053 -0.00048
O2 0.00208 -0.00086 0.00321
O3 -0.00262 -0.00028 -0.00170
O4 0.00040 -0.00038 0.00042
O5 -0.00066 -0.00012 0.00048
O6 0.00101 -0.00004 -0.00017
O7 -0.00089 -0.00380 -0.00270
O8 0.02093 0.01896 0.01650
O9 0.00120 -0.00058 0.00030
O10 -0.01407 0.00137 -0.00219
O11 -0.00047 -0.00016 0.00119
O12 0.00020 0.00131 0.00077
O13 0.00013 -0.00045 0.00079
O14 -0.00051 0.00063 0.00077
O15 -0.00035 -0.00127 -0.00021
O16 0.07468 0.04922 0.02893
O17 -0.00041 0.00177 -0.00071
O18 -0.00205 -0.00055 -0.00151
O19 -0.00116 -0.00139 0.00040
O20 0.00069 -0.00336 0.00077
O21 -0.00600 0.00205 -0.00138
O22 -0.00005 -0.00012 -0.00020
O23 -0.00018 -0.00003 -0.00094
O24 0.00063 -0.00057 -0.00066
O25 -0.00086 0.00030 -0.00190
O26 0.01577 0.01246 0.00845
O27 -0.00076 -0.00041 0.00096
O28 -0.00302 0.00077 0.00502
O29 0.00028 -0.00079 0.00010
O30 -0.00042 -0.00155 -0.00016
O31 -0.00164 0.00490 0.00384
O32 0.00129 0.00125 -0.00017
Mg1 -0.00020 0.00016 -0.00026
Mg2 -0.00862 0.00440 0.00165
Mg3 0.00036 -0.00033 0.00050
Mg4 0.00110 -0.00074 -0.00091
Cu1 0.00152 -0.00063 0.00089
Cu2 -0.00016 0.00139 0.00000
Cu3 -0.00044 -0.00058 -0.00055
Cu4 -0.00166 0.00037 -0.00052
Cu5 0.00068 0.00079 0.00033
Cu6 0.00159 -0.00023 0.00046
Cu7 -0.00147 0.00121 0.00072
Cu8 0.00087 -0.00162 -0.00224
Se1 -0.00104 0.00052 -0.00140
Se2 -0.00184 -0.00059 -0.00038
Se3 0.00126 0.00052 0.00146
Se4 0.00886 -0.00370 0.00402
Se5 -0.00203 -0.00025 -0.00255
Se6 0.00026 0.00109 -0.00008
Se7 -0.08184 -0.08468 -0.05756
Se8 0.00110 0.00132 0.00047
Se9 0.00119 0.00182 0.00119
Se10 0.00162 -0.00232 -0.00165
Se11 -0.00387 0.00421 -0.00199
Se12 -0.00035 0.00013 0.00057

O16 moved by -0.00088 0.01497 0.00000; energy -144627.664538
O1 -0.00007 -0.00083 0.00005
O2 0.00526 0.00341 -0.00056
O3 -0.00363 0.00011 -0.00085
O4 0.00014 0.00198 0.00078
O5 -0.00111 0.00078 0.00198
O6 0.00130 -0.00069 0.00209
O7 0.01035 0.01172 0.00819
O8 -0.01303 0.03536 0.00357
O9 0.00059 0.00072 -0.00085
O10 -0.01288 0.00074 -0.00056
O11 -0.00021 0.00617 -0.00305
O12 -0.00046 0.00234 0.00344
O13 -0.00007 0.00070 0.00085
O14 -0.00002 -0.00141 -0.00030
O15 -0.00240 0.00643 -0.00480
O16 -0.04722 -0.40998 -0.23160
O17 -0.00041 0.00007 -0.00131
O18 -0.00022 0.00259 0.00117
O19 -0.00125 -0.00148 0.00070
O20 0.00005 0.00429 -0.00344
O21 0.00022 -0.00649 0.00106
O22 -0.00005 0.00347 0.00072
O23 0.00002 -0.00630 0.00156
O24 0.00042 0.00111 0.00116
O25 -0.00058 0.00115 0.00218
O26 -0.00595 -0.00981 0.03188
O27 -0.00025 0.00025 0.00186
O28 0.00191 -0.00178 -0.00587
O29 0.00040 -0.00100 0.00073
O30 -0.00206 0.00053 -0.00052
O31 -0.00400 0.00498 0.00941
O32 0.00038 0.00126 -0.00061
Mg1 -0.00007 0.00165 0.00004
Mg2 -0.00089 -0.00453 -0.00634
Mg3 0.00142 -0.00016 -0.00234
Mg4 0.00726 0.00008 0.00593
Cu1 0.00038 0.00060 -0.00055
Cu2 -0.00104 -0.00183 0.00006
Cu3 -0.00057 0.00005 -0.00090
Cu4 -0.00083 -0.00044 -0.00059
Cu5 0.00042 -0.00079 -0.00026
Cu6 0.00169 0.00019 -0.00032
Cu7 0.00045 0.00291 -0.00125
Cu8 -0.00070 -0.00534 -0.00290
Se1 -0.00060 -0.00301 -0.00067
Se2 -0.00939 0.00055 -0.01819
Se3 0.00083 -0.00009 -0.00149
Se4 -0.00052 0.01105 0.00337
Se5 0.00126 0.00098 0.00278
Se6 0.00047 -0.00096 -0.00162
Se7 0.07795 0.37180 0.20039
Se8 -0.00192 -0.00925 -0.00110
Se9 0.00096 -0.00185 0.00011
Se10 0.00220 -0.00503 -0.00547
Se11 -0.00356 -0.00685 0.01233
Se12 -0.00041 -0.00014 -0.00011

O16 moved by 0.00088 -0.01497 0.00000; energy -144627.664664
O1 -0.00056 0.00014 -0.00084
O2 -0.00184 -0.00274 0.00392
O3 0.00006 -0.00084 -0.00246
O4 0.00052 -0.00126 0.00006
O5 -0.00031 -0.00134 -0.00098
O6 0.00085 0.00071 -0.00380
O7 -0.00988 -0.01314 -0.00944
O8 0.01074 -0.03380 -0.00297
O9 0.00156 -0.00077 0.00073
O10 0.01246 0.00060 0.00166
O11 -0.00198 -0.00636 0.00487
O12 0.00187 -0.00178 -0.00443
O13 0.00014 -0.00195 0.00066
O14 -0.00137 0.00237 0.00107
O15 0.00265 -0.00832 0.00483
O16 0.04073 0.38437 0.21291
O17 0.00034 0.00126 0.00238
O18 -0.00092 -0.00106 -0.00198
O19 -0.00116 -0.00138 0.00013
O20 0.00038 -0.00992 0.00514
O21 -0.00057 0.00836 -0.00111
O22 -0.00028 -0.00353 -0.00085
O23 -0.00007 0.00756 -0.00302
O24 0.00095 -0.00207 -0.00191
O25 -0.00089 -0.00057 -0.00435
O26 0.00752 0.01044 -0.03317
O27 -0.00141 -0.00116 -0.00058
O28 -0.00045 0.00120 0.00793
O29 0.00077 -0.00052 0.00013
O30 0.00210 -0.00187 -0.00055
O31 0.00362 0.00046 -0.01104
O32 0.00204 0.00161 -0.00022
Mg1 0.00006 -0.00165 -0.00008
Mg2 0.00178 0.00287 0.00557
Mg3 -0.00142 0.00017 0.00232
Mg4 -0.00719 -0.00001 -0.00587
Cu1 0.00078 -0.00212 0.00097
Cu2 -0.00010 0.00333 -0.00049
Cu3 -0.00084 -0.00124 0.00023
Cu4 -0.00249 0.00095 -0.00042
Cu5 0.00100 0.00198 0.00090
Cu6 0.00161 -0.00073 0.00131
Cu7 -0.00275 -0.00152 0.00331
Cu8 0.00294 0.00371 0.00075
Se1 0.00007 0.00280 -0.00167
Se2 0.00819 -0.00349 0.01803
Se3 0.00114 0.00133 0.00371
Se4 0.00039 -0.01236 -0.00319
Se5 -0.00318 -0.00227 -0.00497
Se6 0.00070 0.00383 0.00172
Se7 -0.07122 -0.34497 -0.17855
Se8 0.00210 0.01047 0.00099
Se9 -0.00128 0.00085 0.00097
Se10 -0.00101 0.00173 0.00391
Se11 0.00249 0.01047 -0.01115
Se12 0.00064 0.00113 -0.00104

O16 moved by -0.00002 -0.00074 0.01498; energy -144627.666245
O1 -0.00033 -0.00074 0.00095
O2 -0.00021 -0.00015 0.00045
O3 -0.00457 0.00050 -0.00072
O4 0.00053 0.00058 0.00027
O5 -0.00102 0.00072 0.00234
O6 0.00148 -0.00041 0.00287
O7 0.00576 0.00707 0.00307
O8 -0.01745 0.00199 -0.01293
O9 0.00118 -0.00171 -0.00065
O10 -0.00436 0.00092 -0.00195
O11 -0.00211 -0.00286 0.00160
O12 -0.00121 0.00347 0.00590
O13 0.00013 -0.00014 0.00217
O14 -0.00071 0.00018 0.00161
O15 -0.00096 0.00226 -0.00272
O16 -0.02623 -0.20818 -0.18544
O17 -0.00003 -0.00183 0.00221
O18 -0.00075 0.00154 0.00001
O19 -0.00136 -0.00111 0.00165
O20 0.00020 -0.00187 -0.00294
O21 -0.00226 -0.00004 -0.00224
O22 -0.00003 0.00062 -0.00072
O23 -0.00041 -0.00364 0.00257
O24 -0.00015 0.00110 0.00204
O25 -0.00044 0.00050 0.00159
O26 0.01015 0.01654 0.03539
O27 -0.00032 -0.00012 0.00324
O28 0.00176 -0.00042 -0.00217
O29 0.00048 -0.00151 0.00257
O30 -0.00019 -0.00020 -0.00165
O31 -0.00569 0.00922 0.01181
O32 0.00134 0.00168 0.00019
Mg1 -0.00103 0.00079 -0.00375
Mg2 -0.00031 -0.00521 0.00449
Mg3 0.00188 -0.00034 -0.00305
Mg4 0.00169 0.00159 0.00470
Cu1 0.00024 -0.00060 -0.00094
Cu2 -0.00030 0.00035 0.00028
Cu3 -0.00043 -0.00017 -0.00227
Cu4 -0.00174 0.00015 -0.00095
Cu5 0.00108 0.00018 -0.00037
Cu6 0.00178 -0.00015 -0.00112
Cu7 0.00110 0.00325 -0.00025
Cu8 0.00106 -0.00111 -0.00086
Se1 -0.00078 0.00098 -0.00167
Se2 -0.01008 0.00069 -0.01643
Se3 0.00131 -0.00067 -0.00234
Se4 -0.00156 -0.00119 0.00564
Se5 0.00092 -0.00098 -0.00112
Se6 -0.00011 -0.00021 -0.00323
Se7 0.04985 0.18191 0.15094
Se8 -0.00074 -0.00409 -0.00019
Se9 -0.00029 -0.00096 0.00165
Se10 0.00268 -0.00458 -0.00587
Se11 0.00110 0.00466 0.00988
Se12 0.00049 0.00180 -0.00353

O16 moved by 0.00002 0.00074 -0.01498; energy -144627.666255
O1 -0.00030 0.00006 -0.00175
O2 0.00375 0.00087 0.00284
O3 0.00105 -0.00124 -0.00258
O4 0.00011 0.00012 0.00053
O5 -0.00039 -0.00127 -0.00136
O6 0.00068 0.00043 -0.00459
O7 -0.00518 -0.00841 -0.00416
O8 0.01520 -0.00204 0.01300
O9 0.00098 0.00174 0.00052
O10 0.00373 0.00037 0.00305
O11 -0.00006 0.00278 0.00011
O12 0.00259 -0.00284 -0.00678
O13 -0.00006 -0.00109 -0.00069
O14 -0.00065 0.00076 -0.00087
O15 0.00121 -0.00414 0.00278
O16 0.02531 0.19969 0.18287
O17 -0.00006 0.00322 -0.00117
O18 -0.00043 -0.00003 -0.00088
O19 -0.00106 -0.00176 -0.00083
O20 0.00019 -0.00346 0.00453
O21 0.00203 0.00186 0.00227
O22 -0.00031 -0.00062 0.00064
O23 0.00034 0.00482 -0.00405
O24 0.00153 -0.00206 -0.00281
O25 -0.00103 0.00008 -0.00370
O26 -0.00839 -0.01480 -0.03548
O27 -0.00134 -0.00078 -0.00197
O28 -0.00029 -0.00015 0.00423
O29 0.00069 0.00001 -0.00173
O30 0.00027 -0.00116 0.00059
O31 0.00543 -0.00398 -0.01365
O32 0.00108 0.00118 -0.00103
Mg1 0.00102 -0.00077 0.00376
Mg2 0.00039 0.00496 -0.00453
Mg3 -0.00186 0.00033 0.00307
Mg4 -0.00171 -0.00159 -0.00475
Cu1 0.00093 -0.00090 0.00138
Cu2 -0.00086 0.00115 -0.00071
Cu3 -0.00099 -0.00101 0.00164
Cu4 -0.00156 0.00038 -0.00004
Cu5 0.00034 0.00100 0.00104
Cu6 0.00152 -0.00038 0.00212
Cu7 -0.00351 -0.00189 0.00241
Cu8 0.00126 -0.00033 -0.00125
Se1 0.00029 -0.00127 -0.00068
Se2 0.00877 -0.00353 0.01620
Se3 0.00064 0.00195 0.00456
Se4 0.00142 0.00002 -0.00553
Se5 -0.00287 -0.00026 -0.00104
Se6 0.00128 0.00306 0.00336
Se7 -0.04804 -0.17332 -0.14700
Se8 0.00091 0.00532 0.00003
Se9 0.00001 -0.00001 -0.00052
Se10 -0.00151 0.00125 0.00430
Se11 -0.00224 -0.00147 -0.00806
Se12 -0.00027 -0.00085 0.00241

O17 moved by 0.01500 0.00000 0.00000; energy -144627.666641
O1 0.01983 -0.00058 -0.03111
O2 0.00138 0.00060 0.00134
O3 -0.00904 0.00303 -0.00058
O4 0.00055 0.00019 0.00004
O5 -0.00004 0.00017 0.00025
O6 0.00321 0.00019 0.00032
O7 0.00045 -0.00023 -0.00015
O8 -0.00089 0.00030 0.00299
O9 0.01614 -0.01003 0.00059
O10 0.00022 0.00172 0.00070
O11 -0.00114 0.00007 0.00033
O12 0.00064 0.00049 -0.00181
O13 0.00070 0.00015 0.00057
O14 -0.00091 0.00016 0.00017
O15 -0.00139 -0.00105 0.00050
O16 0.00054 -0.00035 0.00005
O17 -0.12182 -0.06264 0.08920
O18 -0.00089 0.00072 -0.00100
O19 -0.00156 -0.00195 -0.00011
O20 0.00029 -0.00278 0.00048
O21 0.00214 0.00563 -0.00659
O22 0.00030 -0.00204 -0.00038
O23 0.00041 0.00064 -0.00198
O24 0.00053 -0.00081 -0.00081
O25 -0.00177 0.00256 0.00031
O26 0.00085 0.00040 -0.00169
O27 -0.00110 -0.00091 0.00419
O28 0.00057 0.00020 -0.00125
O29 -0.01495 -0.01451 0.01292
O30 0.00023 -0.00097 -0.00182
O31 0.00221 0.00307 -0.00004
O32 0.00157 0.00183 -0.00081
Mg1 -0.00068 0.00016 0.00056
Mg2 -0.00077 0.00024 0.00008
Mg3 0.00032 0.00046 0.00029
Mg4 0.01045 -0.00777 -0.01249
Cu1 0.02948 0.03459 0.00956
Cu2 -0.00045 0.00080 -0.00006
Cu3 0.00060 0.00060 0.00013
Cu4 -0.00169 0.00019 -0.00030
Cu5 0.00076 0.00051 0.00070
Cu6 0.00246 0.00332 0.00268
Cu7 -0.00314 -0.00009 -0.00082
Cu8 0.00116 -0.00098 -0.00098
Se1 -0.00433 0.00475 -0.00609
Se2 -0.00125 -0.00146 0.00228
Se3 0.00214 0.00125 0.00137
Se4 0.00131 -0.00499 0.00295
Se5 -0.00044 -0.00104 0.00041
Se6 -0.00167 -0.00068 -0.00151
Se7 -0.00150 0.00075 0.00138
Se8 0.00072 0.00089 -0.00237
Se9 -0.00036 -0.00040 0.00191
Se10 -0.00085 -0.00290 -0.00218
Se11 -0.00030 0.00181 0.00140
Se12 0.07079 0.04669 -0.06371

O17 moved by -0.01500 0.00000 0.00000; energy -144627.666643
O1 -0.01998 -0.00016 0.02938
O2 0.00218 0.00014 0.00197
O3 0.00547 -0.00398 -0.00280
O4 0.00008 0.00050 0.00076
O5 -0.00134 -0.00075 0.00073
O6 -0.00106 -0.00017 -0.00203
O7 0.00015 -0.00105 -0.00093
O8 -0.00128 -0.00030 -0.00286
O9 -0.01434 0.01031 -0.00066
O10 -0.00082 -0.00045 0.00037
O11 -0.00101 -0.00008 0.00137
O12 0.00078 0.00006 0.00082
O13 -0.00063 -0.00137 0.00092
O14 -0.00047 0.00080 0.00061
O15 0.00160 -0.00087 -0.00048
O16 -0.00022 0.00036 0.00006
O17 0.12140 0.06309 -0.08604
O18 -0.00029 0.00078 0.00016
O19 -0.00083 -0.00088 0.00096
O20 0.00010 -0.00259 0.00113
O21 -0.00245 -0.00383 0.00671
O22 -0.00064 0.00208 0.00029
O23 -0.00048 0.00059 0.00048
O24 0.00084 -0.00013 0.00006
O25 0.00031 -0.00199 -0.00243
O26 0.00081 0.00050 0.00042
O27 -0.00053 0.00002 -0.00296
O28 0.00090 -0.00078 0.00340
O29 0.01600 0.01283 -0.01205
O30 -0.00016 -0.00039 0.00077
O31 -0.00261 0.00229 -0.00157
O32 0.00084 0.00104 -0.00001
Mg1 0.00069 -0.00016 -0.00057
Mg2 0.00078 -0.00025 -0.00008
Mg3 -0.00032 -0.00044 -0.00033
Mg4 -0.01031 0.00796 0.01297
Cu1 -0.02795 -0.03645 -0.00910
Cu2 -0.00071 0.00070 -0.00037
Cu3 -0.00199 -0.00177 -0.00080
Cu4 -0.00161 0.00034 -0.00070
Cu5 0.00065 0.00067 -0.00006
Cu6 0.00086 -0.00375 -0.00175
Cu7 0.00088 0.00147 0.00291
Cu8 0.00118 -0.00041 -0.00112
Se1 0.00380 -0.00508 0.00376
Se2 0.00007 -0.00140 -0.00240
Se3 -0.00020 -0.00003 0.00085
Se4 -0.00151 0.00381 -0.00286
Se5 -0.00153 -0.00023 -0.00264
Se6 0.00282 0.00355 0.00168
Se7 0.00202 -0.00049 0.00095
Se8 -0.00056 0.00034 0.00223
Se9 0.00013 -0.00056 -0.00079
Se10 0.00206 -0.00044 0.00065
Se11 -0.00088 0.00151 0.00015
Se12 -0.07074 -0.04452 0.06085

O17 moved by -0.00088 0.01497 0.00000; energy -144627.665731
O1 -0.00799 -0.03226 0.01319
O2 0.00128 0.00093 0.00144
O3 -0.00600 -0.00341 -0.00159
O4 0.00020 0.00010 0.00035
O5 -0.00011 -0.00050 -0.00041
O6 0.00284 0.00137 -0.00035
O7 0.00231 0.00575 -0.00020
O8 0.00050 -0.00286 0.00161
O9 -0.00401 -0.00028 0.00128
O10 0.00038 0.00192 0.00068
O11 -0.00109 0.00041 0.00065
O12 0.00167 -0.00068 -0.00156
O13 0.00056 0.00123 0.00031
O14 -0.00103 -0.00056 -0.00005
O15 -0.00140 0.01624 0.00169
O16 -0.00093 -0.00063 -0.00250
O17 -0.05488 -0.24638 0.03623
O18 -0.00072 0.00049 -0.00072
O19 -0.00057 0.00125 0.00057
O20 0.00027 -0.00204 0.00113
O21 0.00266 0.00266 -0.00592
O22 0.00068 0.00138 0.00051
O23 -0.00023 -0.00021 0.00014
O24 0.00035 0.00111 -0.00092
O25 -0.00269 0.00488 -0.00233
O26 0.00095 0.00020 -0.00157
O27 -0.00105 -0.00013 0.00024
O28 0.00083 0.00007 -0.00118
O29 -0.01206 -0.01554 -0.00786
O30 -0.00027 -0.00110 0.00032
O31 0.00151 0.00571 0.00038
O32 0.00163 0.00205 -0.00064
Mg1 0.00017 -0.00130 -0.00049
Mg2 -0.00057 -0.00225 0.00003
Mg3 0.00010 -0.00019 0.00322
Mg4 -0.01029 0.02643 0.02143
Cu1 0.03686 0.10987 0.02937
Cu2 -0.00052 0.00036 -0.00037
Cu3 0.00299 0.00273 0.00113
Cu4 -0.00166 0.00002 -0.00040
Cu5 0.00067 0.00049 0.00056
Cu6 0.00262 0.00231 0.00299
Cu7 -0.00186 0.00107 0.00042
Cu8 0.00073 -0.00054 -0.00177
Se1 -0.00326 -0.00117 -0.00114
Se2 -0.00093 0.00037 0.00083
Se3 0.00157 -0.00360 0.00356
Se4 0.00003 -0.00508 0.00387
Se5 -0.00100 -0.00104 0.00009
Se6 -0.00073 0.00052 0.00090
Se7 -0.00051 0.00342 0.00375
Se8 0.00197 -0.00916 0.00174
Se9 0.00022 0.00062 0.00067
Se10 0.00177 -0.00453 -0.00189
Se11 -0.00017 0.00097 0.00088
Se12 0.04819 0.13851 -0.10228

O17 moved by 0.00088 -0.01497 0.00000; energy -144627.665680
O1 0.00746 0.03102 -0.01377
O2 0.00227 -0.00018 0.00186
O3 0.00224 0.00248 -0.00184
O4 0.00043 0.00059 0.00045
O5 -0.00126 -0.00008 0.00137
O6 -0.00071 -0.00137 -0.00135
O7 -0.00167 -0.00695 -0.00086
O8 -0.00270 0.00284 -0.00157
O9 0.00616 0.00020 -0.00136
O10 -0.00098 -0.00064 0.00038
O11 -0.00106 -0.00042 0.00104
O12 -0.00024 0.00122 0.00055
O13 -0.00046 -0.00241 0.00117
O14 -0.00035 0.00151 0.00082
O15 0.00161 -0.01755 -0.00146
O16 0.00127 0.00065 0.00261
O17 0.05660 0.25403 -0.02772
O18 -0.00046 0.00101 -0.00013
O19 -0.00182 -0.00412 0.00023
O20 0.00012 -0.00332 0.00049
O21 -0.00293 -0.00080 0.00594
O22 -0.00100 -0.00136 -0.00061
O23 0.00017 0.00144 -0.00163
O24 0.00100 -0.00202 0.00014
O25 0.00122 -0.00431 0.00022
O26 0.00071 0.00071 0.00027
O27 -0.00061 -0.00077 0.00106
O28 0.00064 -0.00065 0.00329
O29 0.01303 0.01377 0.00877
O30 0.00034 -0.00028 -0.00139
O31 -0.00190 -0.00036 -0.00198
O32 0.00079 0.00083 -0.00018
Mg1 -0.00017 0.00128 0.00049
Mg2 0.00055 0.00223 -0.00004
Mg3 -0.00008 0.00021 -0.00319
Mg4 0.00977 -0.02615 -0.02024
Cu1 -0.03939 -0.12045 -0.03221
Cu2 -0.00063 0.00114 -0.00006
Cu3 -0.00438 -0.00384 -0.00175
Cu4 -0.00164 0.00051 -0.00060
Cu5 0.00075 0.00070 0.00010
Cu6 0.00070 -0.00279 -0.00186
Cu7 -0.00038 0.00030 0.00166
Cu8 0.00159 -0.00083 -0.00034
Se1 0.00267 0.00095 -0.00127
Se2 -0.00025 -0.00321 -0.00093
Se3 0.00040 0.00478 -0.00137
Se4 -0.00023 0.00387 -0.00370
Se5 -0.00097 -0.00024 -0.00230
Se6 0.00180 0.00233 -0.00077
Se7 0.00103 -0.00320 -0.00138
Se8 -0.00173 0.01023 -0.00176
Se9 -0.00045 -0.00159 0.00047
Se10 -0.00063 0.00116 0.00033
Se11 -0.00100 0.00234 0.00067
Se12 -0.04524 -0.13443 0.09523

O17 moved by -0.00002 -0.00074 0.01498; energy -144627.665083
O1 -0.02637 0.00423 0.02220
O2 0.00215 -0.00002 0.00274
O3 -0.00094 0.00274 -0.00955
O4 0.00006 0.00075 0.00164
O5 0.00175 -0.00229 0.00166
O6 0.00018 0.00169 -0.00129
O7 0.00024 -0.00010 -0.00185
O8 0.00788 0.00199 0.01312
O9 -0.00735 0.00464 -0.00415
O10 -0.00141 -0.00174 -0.00013
O11 -0.00083 -0.00034 0.00258
O12 -0.00165 0.00101 0.00349
O13 -0.00075 -0.00244 0.00163
O14 -0.00094 0.00353 0.00453
O15 -0.00106 0.00955 -0.00305
O16 0.00146 -0.00175 0.00178
O17 0.08773 0.04394 -0.32595
O18 0.00012 0.00067 0.00206
O19 -0.00043 -0.00024 0.00101
O20 -0.00005 -0.00270 0.00140
O21 -0.00654 -0.00920 0.01190
O22 -0.00058 -0.00008 -0.00121
O23 -0.00037 0.00001 0.00196
O24 0.00051 -0.00215 0.00089
O25 0.00002 -0.00156 -0.00589
O26 0.00099 -0.00063 0.00701
O27 0.00017 -0.00034 -0.00385
O28 0.00120 -0.00142 0.00802
O29 0.00789 -0.01141 0.04000
O30 -0.00125 0.00012 0.00243
O31 -0.00081 0.00267 -0.00412
O32 0.00093 0.00162 0.00098
Mg1 0.00035 -0.00047 -0.00273
Mg2 -0.00039 0.00124 0.00201
Mg3 0.00001 0.00295 -0.01069
Mg4 -0.01009 0.01516 0.03077
Cu1 0.01323 0.03774 0.03551
Cu2 -0.00062 0.00050 -0.00063
Cu3 -0.00235 -0.00430 -0.00105
Cu4 -0.00150 0.00021 -0.00137
Cu5 0.00071 0.00078 -0.00111
Cu6 -0.00020 -0.00272 -0.00064
Cu7 0.00336 0.00125 0.00506
Cu8 0.00105 -0.00280 -0.00175
Se1 -0.00053 -0.00363 0.00349
Se2 -0.00098 -0.00258 -0.00797
Se3 0.00035 -0.00010 0.00294
Se4 -0.00150 0.00947 -0.00695
Se5 -0.00136 -0.00220 -0.00771
Se6 0.00154 0.00596 0.00219
Se7 -0.00240 0.00540 -0.00591
Se8 0.00187 -0.00273 0.00779
Se9 0.00004 -0.00075 -0.00322
Se10 0.00107 -0.00265 0.00271
Se11 -0.00089 0.00222 -0.00132
Se12 -0.06271 -0.09871 0.18862

O17 moved by 0.00002 0.00074 -0.01498; energy -144627.665001
O1 0.02669 -0.00502 -0.02359
O2 0.00141 0.00075 0.00056
O3 -0.00274 -0.00361 0.00622
O4 0.00057 -0.00006 -0.00083
O5 -0.00324 0.00177 -0.00067
O6 0.00199 -0.00169 -0.00038
O7 0.00036 -0.00116 0.00076
O8 -0.00989 -0.00189 -0.01277
O9 0.00961 -0.00472 0.00399
O10 0.00080 0.00298 0.00118
O11 -0.00132 0.00032 -0.00088
O12 0.00309 -0.00046 -0.00449
O13 0.00082 0.00123 -0.00012
O14 -0.00044 -0.00262 -0.00379
O15 0.00129 -0.01146 0.00303
O16 -0.00110 0.00173 -0.00168
O17 -0.09403 -0.05597 0.33974
O18 -0.00129 0.00084 -0.00291
O19 -0.00198 -0.00261 -0.00016
O20 0.00044 -0.00267 0.00020
O21 0.00611 0.01094 -0.01169
O22 0.00024 0.00005 0.00109
O23 0.00030 0.00120 -0.00343
O24 0.00086 0.00126 -0.00163
O25 -0.00147 0.00211 0.00380
O26 0.00067 0.00152 -0.00826
O27 -0.00184 -0.00056 0.00519
O28 0.00027 0.00083 -0.00589
O29 -0.00706 0.01059 -0.04079
O30 0.00131 -0.00147 -0.00347
O31 0.00044 0.00274 0.00250
O32 0.00147 0.00123 -0.00180
Mg1 -0.00034 0.00047 0.00270
Mg2 0.00040 -0.00122 -0.00196
Mg3 -0.00003 -0.00300 0.01078
Mg4 0.00855 -0.01310 -0.02807
Cu1 -0.01194 -0.03906 -0.03441
Cu2 -0.00054 0.00100 0.00021
Cu3 0.00101 0.00326 0.00037
Cu4 -0.00180 0.00032 0.00037
Cu5 0.00070 0.00040 0.00175
Cu6 0.00357 0.00235 0.00162
Cu7 -0.00568 0.00012 -0.00294
Cu8 0.00128 0.00139 -0.00034
Se1 0.00001 0.00342 -0.00591
Se2 -0.00020 -0.00026 0.00785
Se3 0.00160 0.00129 -0.00080
Se4 0.00131 -0.01060 0.00707
Se5 -0.00061 0.00097 0.00550
Se6 -0.00037 -0.00315 -0.00212
Se7 0.00288 -0.00510 0.00824
Se8 -0.00170 0.00396 -0.00792
Se9 -0.00026 -0.00022 0.00434
Se10 0.00012 -0.00071 -0.00429
Se11 -0.00029 0.00111 0.00287
Se12 0.06998 0.11024 -0.20398

O18 moved by 0.01500 0.00000 0.00000; energy -144627.665473
O1 -0.00032 -0.00031 0.00007
O2 0.00259 0.00270 0.00135
O3 -0.00224 -0.00014 -0.00124
O4 0.03178 -0.01414 0.00955
O5 0.00294 -0.00038 -0.00474
O6 0.00123 -0.00004 -0.00084
O7 0.00069 -0.00022 -0.00003
O8 0.00184 -0.00096 -0.00102
O9 0.00182 -0.00005 0.00091
O10 -0.00026 0.00158 0.00068
O11 -0.00482 -0.00076 0.00246
O12 0.01931 -0.00993 0.00678
O13 0.00046 -0.00102 -0.00046
O14 -0.00177 0.00097 -0.00081
O15 -0.00034 -0.00227 0.00116
O16 0.00161 0.00040 -0.00010
O17 -0.00033 0.00053 0.00122
O18 -0.27502 -0.07995 -0.15189
O19 -0.00042 -0.00004 0.00041
O20 0.00126 -0.00355 -0.00051
O21 -0.00151 0.00416 0.00206
O22 0.00014 -0.00017 -0.00017
O23 0.00069 -0.00218 -0.00114
O24 0.00022 0.00685 0.01148
O25 -0.00082 0.00035 0.00239
O26 0.00495 -0.00185 -0.00606
O27 -0.00065 -0.00055 0.00030
O28 -0.00010 0.00068 -0.00010
O29 0.00041 -0.00112 0.00138
O30 -0.01522 -0.01394 0.00613
O31 -0.00027 0.00276 -0.00052
O32 0.00073 0.00087 -0.00042
Mg1 -0.00128 0.00094 0.00039
Mg2 -0.00027 -0.00030 -0.00043
Mg3 0.00696 0.00339 -0.00515
Mg4 0.00220 -0.00153 -0.00292
Cu1 0.00067 -0.00085 0.00004
Cu2 -0.00039 0.00144 0.00139
Cu3 -0.00054 -0.00056 -0.00023
Cu4 -0.00023 0.00453 0.00008
Cu5 0.04802 0.04876 0.00026
Cu6 0.00171 -0.00024 0.00010
Cu7 -0.00130 0.00054 0.00066
Cu8 -0.00030 -0.00040 -0.00194
Se1 -0.00118 0.00042 -0.00123
Se2 -0.00835 0.00399 0.00495
Se3 0.00264 -0.00354 -0.00146
Se4 0.00138 -0.00333 0.00093
Se5 0.00057 0.00158 -0.00067
Se6 -0.00181 0.00189 0.00122
Se7 -0.00558 0.00048 0.00613
Se8 0.00023 0.00149 -0.00173
Se9 0.18942 0.05089 0.12275
Se10 0.00097 -0.00153 -0.00088
Se11 -0.00207 0.00310 0.00114
Se12 -0.00007 0.00055 -0.00167

O18 moved by -0.01500 0.00000 0.00000; energy -144627.665432
O1 -0.00031 -0.00037 -0.00088
O2 0.00096 -0.00200 0.00198
O3 -0.00131 -0.00060 -0.00207
O4 -0.03275 0.01545 -0.00929
O5 -0.00431 -0.00018 0.00577
O6 0.00091 0.00006 -0.00087
O7 -0.00010 -0.00105 -0.00105
O8 -0.00402 0.00097 0.00112
O9 0.00031 0.00006 -0.00106
O10 -0.00034 -0.00034 0.00040
O11 0.00269 0.00106 -0.00072
O12 -0.01775 0.01036 -0.00754
O13 -0.00040 -0.00023 0.00197
O14 0.00044 0.00012 0.00155
O15 0.00058 0.00044 -0.00117
O16 -0.00132 -0.00047 0.00018
O17 0.00027 0.00084 -0.00018
O18 0.28547 0.08080 0.16467
O19 -0.00200 -0.00284 0.00041
O20 -0.00089 -0.00179 0.00213
O21 0.00132 -0.00240 -0.00212
O22 -0.00048 0.00016 0.00005
O23 -0.00077 0.00338 -0.00035
O24 0.00113 -0.00784 -0.01226
O25 -0.00065 0.00024 -0.00455
O26 -0.00329 0.00269 0.00484
O27 -0.00101 -0.00035 0.00094
O28 0.00158 -0.00125 0.00229
O29 0.00076 -0.00038 -0.00056
O30 0.01573 0.01301 -0.00745
O31 -0.00012 0.00260 -0.00110
O32 0.00168 0.00204 -0.00038
Mg1 0.00128 -0.00093 -0.00040
Mg2 0.00027 0.00031 0.00045
Mg3 -0.00684 -0.00323 0.00487
Mg4 -0.00222 0.00156 0.00300
Cu1 0.00049 -0.00065 0.00039
Cu2 -0.00082 -0.00009 -0.00180
Cu3 -0.00087 -0.00063 -0.00040
Cu4 -0.00310 -0.00421 -0.00115
Cu5 -0.04458 -0.04437 0.00077
Cu6 0.00159 -0.00029 0.00090
Cu7 -0.00103 0.00085 0.00145
Cu8 0.00267 -0.00102 -0.00008
Se1 0.00068 -0.00070 -0.00107
Se2 0.00725 -0.00683 -0.00516
Se3 -0.00068 0.00487 0.00375
Se4 -0.00159 0.00220 -0.00087
Se5 -0.00253 -0.00293 -0.00161
Se6 0.00299 0.00099 -0.00109
Se7 0.00620 -0.00016 -0.00379
Se8 -0.00004 -0.00030 0.00164
Se9 -0.20257 -0.05547 -0.13476
Se10 0.00020 -0.00179 -0.00066
Se11 0.00095 0.00023 0.00039
Se12 0.00031 0.00042 0.00058

O18 moved by -0.00088 0.01497 0.00000; energy -144627.666527
O1 -0.00038 -0.00047 -0.00064
O2 0.00242 0.00542 0.00112
O3 -0.00231 0.00010 -0.00165
O4 -0.01731 -0.01810 -0.01333
O5 -0.00013 -0.00245 -0.00023
O6 0.00115 0.00055 -0.00131
O7 0.00076 0.00012 -0.00064
O8 0.00188 -0.00300 0.00112
O9 0.00096 -0.00066 -0.00047
O10 0.00025 0.00279 0.00081
O11 0.00073 -0.00343 0.00381
O12 -0.00596 0.00062 -0.00440
O13 0.00008 -0.00124 0.00102
O14 0.00006 0.01282 -0.00251
O15 0.00013 -0.00136 -0.00065
O16 0.00137 0.00186 0.00093
O17 -0.00004 0.00043 0.00039
O18 -0.06737 -0.14265 0.02238
O19 -0.00058 -0.00021 0.00034
O20 0.00056 -0.00087 -0.00001
O21 -0.00140 0.00273 0.00154
O22 -0.00015 -0.00024 -0.00081
O23 0.00030 0.00264 -0.00116
O24 0.00231 0.00255 0.00887
O25 -0.00066 0.00043 0.00004
O26 -0.00213 0.00227 0.00084
O27 -0.00085 -0.00050 -0.00003
O28 0.00049 0.00085 0.00227
O29 0.00023 -0.00102 -0.00057
O30 -0.01263 -0.01529 -0.01278
O31 -0.00021 0.00307 -0.00079
O32 0.00285 0.00599 0.00010
Mg1 -0.00042 -0.00157 -0.00075
Mg2 -0.00028 -0.00147 0.00034
Mg3 0.00166 0.01423 -0.01669
Mg4 -0.00088 0.00209 0.00004
Cu1 0.00062 -0.00101 0.00026
Cu2 -0.00119 0.00233 -0.00318
Cu3 -0.00091 -0.00075 0.00081
Cu4 -0.00150 0.00143 -0.00109
Cu5 0.05556 0.08406 -0.00207
Cu6 0.00160 -0.00065 0.00064
Cu7 -0.00125 0.00086 0.00103
Cu8 0.00150 0.00005 -0.00044
Se1 -0.00062 0.00054 -0.00024
Se2 0.00026 -0.00356 0.00062
Se3 0.00207 -0.00278 -0.00062
Se4 0.00081 -0.00505 -0.00187
Se5 -0.00050 -0.01078 -0.00482
Se6 0.00048 0.00303 0.00052
Se7 -0.00189 0.00167 -0.00063
Se8 0.00012 0.00003 0.00095
Se9 0.04104 0.06544 0.02363
Se10 0.00106 -0.00213 -0.00049
Se11 -0.00219 -0.00086 0.00043
Se12 0.00043 0.00113 0.00003

O18 moved by 0.00088 -0.01497 0.00000; energy -144627.666525
O1 -0.00025 -0.00022 -0.00016
O2 0.00115 -0.00463 0.00216
O3 -0.00124 -0.00084 -0.00166
O4 0.01787 0.01881 0.01436
O5 -0.00125 0.00189 0.00118
O6 0.00099 -0.00054 -0.00039
O7 -0.00016 -0.00141 -0.00044
O8 -0.00405 0.00305 -0.00101
O9 0.00118 0.00066 0.00035
O10 -0.00087 -0.00154 0.00025
O11 -0.00259 0.00357 -0.00205
O12 0.00737 -0.00002 0.00346
O13 -0.00001 -0.00001 0.00047
O14 -0.00148 -0.01211 0.00343
O15 0.00010 -0.00049 0.00067
O16 -0.00106 -0.00189 -0.00084
O17 -0.00002 0.00094 0.00066
O18 0.06026 0.13953 -0.02481
O19 -0.00185 -0.00268 0.00049
O20 -0.00017 -0.00452 0.00161
O21 0.00118 -0.00087 -0.00157
O22 -0.00018 0.00022 0.00071
O23 -0.00037 -0.00140 -0.00034
O24 -0.00087 -0.00353 -0.00964
O25 -0.00081 0.00015 -0.00219
O26 0.00385 -0.00139 -0.00210
O27 -0.00081 -0.00040 0.00129
O28 0.00095 -0.00146 -0.00020
O29 0.00095 -0.00047 0.00141
O30 0.01285 0.01404 0.01155
O31 -0.00018 0.00229 -0.00083
O32 -0.00046 -0.00314 -0.00093
Mg1 0.00043 0.00159 0.00073
Mg2 0.00028 0.00149 -0.00033
Mg3 -0.00166 -0.01401 0.01713
Mg4 0.00089 -0.00212 -0.00005
Cu1 0.00053 -0.00049 0.00017
Cu2 0.00007 -0.00087 0.00272
Cu3 -0.00050 -0.00044 -0.00147
Cu4 -0.00178 -0.00092 0.00015
Cu5 -0.04969 -0.07861 0.00297
Cu6 0.00170 0.00012 0.00036
Cu7 -0.00108 0.00052 0.00107
Cu8 0.00082 -0.00145 -0.00165
Se1 0.00011 -0.00081 -0.00209
Se2 -0.00139 0.00065 -0.00080
Se3 -0.00011 0.00411 0.00286
Se4 -0.00101 0.00387 0.00205
Se5 -0.00148 0.00966 0.00265
Se6 0.00069 -0.00015 -0.00039
Se7 0.00249 -0.00142 0.00299
Se8 0.00006 0.00120 -0.00106
Se9 -0.04029 -0.06634 -0.02185
Se10 0.00010 -0.00118 -0.00106
Se11 0.00098 0.00417 0.00118
Se12 -0.00021 -0.00017 -0.00115

O18 moved by -0.00002 -0.00074 0.01498; energy -144627.665500
O1 -0.00027 -0.00056 0.00044
O2 0.00143 -0.00167 0.00107
O3 -0.00216 -0.00021 -0.00051
O4 0.00954 -0.01448 -0.01267
O5 -0.01196 0.00229 0.00900
O6 0.00133 -0.00010 -0.00015
O7 0.00072 -0.00049 0.00096
O8 -0.00222 0.00199 0.00065
O9 0.00325 0.00005 0.00343
O10 -0.00021 0.00036 0.00085
O11 -0.00304 -0.00089 -0.00684
O12 0.01970 -0.00955 0.00182
O13 0.00088 0.00252 -0.00107
O14 -0.00090 -0.01093 -0.00081
O15 -0.00025 -0.00351 0.00356
O16 0.00119 0.00156 0.00054
O17 -0.00062 0.00036 0.00301
O18 -0.14883 0.02492 -0.27269
O19 0.00011 0.00146 0.00048
O20 0.00017 -0.00389 0.00068
O21 -0.00080 0.00419 0.00134
O22 0.00015 0.00033 0.00216
O23 0.00046 -0.00199 -0.00193
O24 0.00324 0.01386 0.01768
O25 -0.00096 0.00012 0.00666
O26 0.00010 0.00092 -0.00874
O27 -0.00086 -0.00054 0.00608
O28 -0.00039 0.00129 -0.00329
O29 0.00158 -0.00168 0.00402
O30 0.01284 -0.00730 0.03924
O31 -0.00048 0.00295 0.00047
O32 0.00017 -0.00063 -0.00190
Mg1 -0.00031 0.00011 0.00216
Mg2 0.00003 0.00010 -0.00199
Mg3 -0.00265 -0.01637 0.04962
Mg4 0.00387 -0.00494 -0.00858
Cu1 0.00059 -0.00076 -0.00034
Cu2 0.00059 0.00467 0.00209
Cu3 -0.00038 0.00017 -0.00128
Cu4 0.00058 0.00096 0.00204
Cu5 -0.00259 -0.01075 0.01543
Cu6 0.00166 -0.00029 0.00005
Cu7 -0.00128 0.00029 0.00005
Cu8 0.00094 -0.00051 -0.00081
Se1 -0.00054 0.00121 -0.00679
Se2 -0.00409 0.00572 0.00994
Se3 0.00329 -0.00747 -0.00658
Se4 0.00012 -0.00197 0.00189
Se5 -0.00166 0.00568 0.00727
Se6 0.00086 -0.00558 -0.00358
Se7 -0.00189 -0.00363 0.00585
Se8 0.00058 0.00307 -0.00664
Se9 0.11867 0.02780 0.15004
Se10 0.00091 -0.00195 -0.00240
Se11 0.00068 0.00293 0.00324
Se12 -0.00089 0.00076 -0.00419

O18 moved by 0.00002 0.00074 -0.01498; energy -144627.665511
O1 -0.00036 -0.00013 -0.00124
O2 0.00212 0.00234 0.00224
O3 -0.00141 -0.00052 -0.00279
O4 -0.00876 0.01529 0.01377
O5 0.01039 -0.00285 -0.00790
O6 0.00082 0.00011 -0.00156
O7 -0.00010 -0.00077 -0.00200
O8 0.00010 -0.00197 -0.00051
O9 -0.00112 -0.00007 -0.00358
O10 -0.00039 0.00091 0.00024
O11 0.00094 0.00095 0.00844
O12 -0.01803 0.00997 -0.00278
O13 -0.00080 -0.00371 0.00253
O14 -0.00047 0.01185 0.00152
O15 0.00051 0.00167 -0.00354
O16 -0.00086 -0.00154 -0.00043
O17 0.00055 0.00099 -0.00194
O18 0.15859 -0.01836 0.27262
O19 -0.00249 -0.00427 0.00033
O20 0.00021 -0.00152 0.00097
O21 0.00057 -0.00236 -0.00132
O22 -0.00049 -0.00033 -0.00225
O23 -0.00052 0.00318 0.00041
O24 -0.00173 -0.01455 -0.01806
O25 -0.00052 0.00046 -0.00871
O26 0.00150 -0.00001 0.00743
O27 -0.00080 -0.00035 -0.00480
O28 0.00185 -0.00183 0.00541
O29 -0.00039 0.00016 -0.00313
O30 -0.01351 0.00632 -0.04198
O31 0.00009 0.00242 -0.00207
O32 0.00224 0.00349 0.00107
Mg1 0.00029 -0.00011 -0.00211
Mg2 -0.00003 -0.00010 0.00195
Mg3 0.00278 0.01414 -0.04398
Mg4 -0.00392 0.00502 0.00861
Cu1 0.00057 -0.00074 0.00076
Cu2 -0.00183 -0.00325 -0.00256
Cu3 -0.00102 -0.00135 0.00065
Cu4 -0.00390 -0.00051 -0.00304
Cu5 0.00339 0.01089 -0.01426
Cu6 0.00163 -0.00025 0.00095
Cu7 -0.00105 0.00110 0.00205
Cu8 0.00139 -0.00086 -0.00134
Se1 0.00005 -0.00149 0.00443
Se2 0.00295 -0.00854 -0.00995
Se3 -0.00130 0.00866 0.00875
Se4 -0.00033 0.00076 -0.00181
Se5 -0.00030 -0.00692 -0.00944
Se6 0.00030 0.00839 0.00369
Se7 0.00241 0.00388 -0.00351
Se8 -0.00039 -0.00189 0.00649
Se9 -0.12899 -0.03108 -0.15493
Se10 0.00027 -0.00138 0.00084
Se11 -0.00183 0.00043 -0.00167
Se12 0.00110 0.00022 0.00304

O19 moved by 0.01500 0.00000 0.00000; energy -144627.666012
O1 -0.00672 0.00468 0.00209
O2 0.00088 -0.00003 0.00096
O3 0.00381 -0.00436 -0.00148
O4 0.00087 0.00023 0.00015
O5 0.00076 -0.00106 0.00104
O6 0.01530 0.00397 0.00687
O7 -0.00116 -0.00324 -0.00264
O8 -0.00165 0.00103 -0.00038
O9 0.00016 0.00095 -0.00031
O10 -0.00034 0.00017 0.00034
O11 -0.00092 -0.00128 -0.00673
O12 -0.00242 0.00366 0.00121
O13 0.01315 -0.01275 0.00245
O14 -0.00056 0.00084 -0.00038
O15 0.00023 0.00090 -0.00187
O16 0.00012 -0.00004 -0.00010
O17 -0.00040 0.00126 0.00133
O18 0.00020 0.00143 0.00091
O19 -0.20415 -0.14059 0.08088
O20 0.00027 -0.00349 -0.00114
O21 -0.00012 0.00125 0.00006
O22 -0.00026 -0.00084 0.00004
O23 0.00252 0.01359 -0.00916
O24 -0.02594 0.00475 0.01521
O25 -0.02175 0.00152 -0.02052
O26 0.00063 0.00106 -0.00328
O27 0.00243 0.00069 -0.00124
O28 0.00060 -0.00014 0.00013
O29 0.00012 0.00085 -0.00053
O30 0.00040 -0.00023 -0.00078
O31 0.00049 0.00260 0.00109
O32 0.00304 0.00065 -0.00081
Mg1 0.01490 0.00022 -0.00517
Mg2 0.00098 0.00108 0.00017
Mg3 -0.00116 -0.00621 -0.00189
Mg4 -0.00002 -0.00147 0.00032
Cu1 0.00185 -0.00067 -0.00110
Cu2 -0.00071 0.00121 -0.00020
Cu3 -0.00119 -0.00318 -0.00035
Cu4 -0.00247 0.00074 -0.00017
Cu5 0.00199 0.00225 -0.00206
Cu6 0.01480 -0.00697 -0.00585
Cu7 -0.00143 0.00016 0.00068
Cu8 0.00159 -0.00068 -0.00104
Se1 0.00166 -0.00048 0.00095
Se2 0.00183 -0.00792 0.00076
Se3 0.19930 0.13361 -0.05446
Se4 -0.00008 -0.00027 0.00074
Se5 0.00022 0.00022 -0.00017
Se6 0.00012 0.00743 -0.00415
Se7 -0.00011 -0.00087 0.00286
Se8 -0.00433 0.00287 0.01218
Se9 -0.00109 -0.00071 0.00065
Se10 -0.00832 0.00329 -0.01083
Se11 -0.00027 -0.00024 0.00530
Se12 0.00234 -0.00144 -0.00056

O19 moved by -0.01500 0.00000 0.00000; energy -144627.666039
O1 0.00608 -0.00524 -0.00281
O2 0.00268 0.00076 0.00234
O3 -0.00730 0.00365 -0.00178
O4 -0.00023 0.00046 0.00065
O5 -0.00217 0.00045 -0.00007
O6 -0.01279 -0.00374 -0.00843
O7 0.00176 0.00199 0.00158
O8 -0.00050 -0.00102 0.00051
O9 0.00201 -0.00098 0.00019
O10 -0.00026 0.00110 0.00073
O11 -0.00126 0.00125 0.00842
O12 0.00382 -0.00311 -0.00220
O13 -0.01292 0.01135 -0.00100
O14 -0.00080 0.00011 0.00114
O15 0.00000 -0.00274 0.00187
O16 0.00021 0.00005 0.00020
O17 0.00034 0.00005 -0.00028
O18 -0.00138 0.00007 -0.00176
O19 0.20353 0.14778 -0.08033
O20 0.00011 -0.00188 0.00275
O21 -0.00011 0.00061 -0.00009
O22 -0.00007 0.00083 -0.00013
O23 -0.00262 -0.01224 0.00758
O24 0.02765 -0.00585 -0.01636
O25 0.02072 -0.00067 0.01839
O26 0.00103 -0.00015 0.00197
O27 -0.00413 -0.00162 0.00259
O28 0.00088 -0.00044 0.00199
O29 0.00107 -0.00240 0.00138
O30 -0.00033 -0.00112 -0.00028
O31 -0.00089 0.00282 -0.00267
O32 -0.00061 0.00223 -0.00004
Mg1 -0.01230 0.00023 0.00347
Mg2 -0.00098 -0.00108 -0.00018
Mg3 0.00115 0.00623 0.00189
Mg4 0.00001 0.00148 -0.00031
Cu1 -0.00072 -0.00086 0.00154
Cu2 -0.00045 0.00029 -0.00023
Cu3 -0.00025 0.00197 -0.00030
Cu4 -0.00083 -0.00021 -0.00082
Cu5 -0.00057 -0.00107 0.00277
Cu6 -0.01116 0.00535 0.00608
Cu7 -0.00092 0.00122 0.00142
Cu8 0.00074 -0.00071 -0.00106
Se1 -0.00218 0.00024 -0.00334
Se2 -0.00298 0.00506 -0.00089
Se3 -0.20328 -0.14224 0.05985
Se4 -0.00011 -0.00095 -0.00059
Se5 -0.00223 -0.00149 -0.00205
Se6 0.00111 -0.00447 0.00426
Se7 0.00061 0.00113 -0.00049
Se8 0.00452 -0.00162 -0.01231
Se9 0.00086 -0.00026 0.00049
Se10 0.00945 -0.00665 0.00912
Se11 -0.00090 0.00357 -0.00375
Se12 -0.00210 0.00248 -0.00057

O19 moved by -0.00088 0.01497 0.00000; energy -144627.665098
O1 -0.00250 0.00119 0.00220
O2 0.00255 -0.00075 0.00128
O3 -0.00142 -0.00670 -0.00265
O4 0.00080 0.00071 0.00049
O5 -0.00021 0.00246 0.00123
O6 0.01171 -0.00024 0.00291
O7 -0.00265 -0.00470 -0.00220
O8 -0.00176 0.00147 -0.00021
O9 0.00000 0.00207 -0.00033
O10 -0.00062 -0.00041 0.00051
O11 -0.00153 -0.00300 0.00258
O12 -0.00356 0.00488 0.00190
O13 -0.00402 0.00136 0.00106
O14 -0.00080 0.00117 -0.00053
O15 0.00005 0.00240 -0.00315
O16 0.00012 -0.00005 0.00038
O17 -0.00053 0.00327 0.00177
O18 0.00074 0.00201 0.00239
O19 -0.12756 -0.33361 -0.00844
O20 0.00003 -0.00380 0.00060
O21 -0.00009 0.00136 0.00092
O22 0.00000 -0.00013 0.00018
O23 0.00643 0.01664 -0.01382
O24 0.01685 0.04524 0.01076
O25 0.00429 0.00901 -0.03529
O26 0.00069 0.00104 -0.00328
O27 -0.00025 -0.00015 -0.00263
O28 -0.00010 0.00008 -0.00085
O29 0.00005 0.00365 -0.00132
O30 0.00041 -0.00008 -0.00029
O31 -0.00021 0.00104 0.00108
O32 0.00030 0.00008 -0.00144
Mg1 -0.00370 0.01060 0.00375
Mg2 0.00171 0.00182 -0.00064
Mg3 -0.00245 -0.01227 -0.00225
Mg4 -0.00028 -0.00287 -0.00056
Cu1 0.00105 0.00075 0.00001
Cu2 -0.00080 0.00132 -0.00034
Cu3 -0.00202 -0.00267 0.00041
Cu4 -0.00159 0.00138 -0.00073
Cu5 0.00157 0.00109 -0.00473
Cu6 0.00745 0.11018 0.05315
Cu7 -0.00048 0.00001 -0.00003
Cu8 0.00157 -0.00096 -0.00127
Se1 0.00090 -0.00232 0.00138
Se2 0.00277 -0.01026 0.00045
Se3 0.10039 0.15246 -0.02369
Se4 -0.00056 0.00068 0.00042
Se5 0.00193 -0.00064 0.00288
Se6 0.00378 -0.00360 0.00167
Se7 0.00019 -0.00125 0.00251
Se8 -0.00463 0.00728 0.01589
Se9 -0.00162 -0.00141 -0.00023
Se10 -0.00284 0.00436 -0.00508
Se11 -0.00178 0.00368 0.00188
Se12 0.00222 -0.00491 -0.00065

O19 moved by 0.00088 -0.01497 0.00000; energy -144627.665118
O1 0.00205 -0.00170 -0.00286
O2 0.00102 0.00149 0.00203
O3 -0.00219 0.00601 -0.00065
O4 -0.00018 -0.00001 0.00031
O5 -0.00127 -0.00304 -0.00025
O6 -0.00953 0.00029 -0.00464
O7 0.00332 0.00353 0.00118
O8 -0.00038 -0.00149 0.00034
O9 0.00217 -0.00212 0.00020
O10 0.00002 0.00169 0.00056
O11 -0.00065 0.00301 -0.00074
O12 0.00505 -0.00439 -0.00291
O13 0.00408 -0.00248 0.00041
O14 -0.00058 -0.00023 0.00130
O15 0.00019 -0.00437 0.00329
O16 0.00021 0.00005 -0.00029
O17 0.00049 -0.00197 -0.00077
O18 -0.00196 -0.00054 -0.00331
O19 0.13663 0.33542 -0.00017
O20 0.00036 -0.00155 0.00104
O21 -0.00014 0.00049 -0.00097
O22 -0.00034 0.00011 -0.00029
O23 -0.00640 -0.01535 0.01221
O24 -0.01632 -0.04861 -0.01217
O25 -0.00604 -0.00866 0.03420
O26 0.00097 -0.00015 0.00202
O27 -0.00145 -0.00076 0.00395
O28 0.00157 -0.00067 0.00296
O29 0.00115 -0.00522 0.00224
O30 -0.00034 -0.00129 -0.00077
O31 -0.00017 0.00436 -0.00271
O32 0.00210 0.00278 0.00063
Mg1 0.00359 -0.01053 -0.00370
Mg2 -0.00174 -0.00185 0.00065
Mg3 0.00252 0.01248 0.00227
Mg4 0.00028 0.00293 0.00059
Cu1 0.00007 -0.00229 0.00044
Cu2 -0.00035 0.00017 -0.00010
Cu3 0.00062 0.00151 -0.00108
Cu4 -0.00170 -0.00086 -0.00027
Cu5 -0.00019 0.00006 0.00550
Cu6 -0.00351 -0.10237 -0.04732
Cu7 -0.00185 0.00138 0.00215
Cu8 0.00074 -0.00043 -0.00083
Se1 -0.00144 0.00210 -0.00376
Se2 -0.00395 0.00754 -0.00062
Se3 -0.10964 -0.16210 0.03003
Se4 0.00037 -0.00191 -0.00028
Se5 -0.00387 -0.00062 -0.00509
Se6 -0.00263 0.00644 -0.00155
Se7 0.00031 0.00153 -0.00017
Se8 0.00493 -0.00623 -0.01633
Se9 0.00143 0.00044 0.00138
Se10 0.00408 -0.00776 0.00360
Se11 0.00060 -0.00032 -0.00040
Se12 -0.00209 0.00604 -0.00051

O19 moved by -0.00002 -0.00074 0.01498; energy -144627.666608
O1 -0.00076 0.00026 -0.00626
O2 0.00310 0.00039 0.00309
O3 -0.00370 -0.00054 -0.00349
O4 -0.00005 0.00060 0.00072
O5 -0.00013 -0.00049 -0.00071
O6 0.00079 0.00074 -0.00446
O7 0.00220 0.00098 0.00150
O8 -0.00033 -0.00063 0.00109
O9 0.00127 -0.00027 0.00032
O10 0.00000 0.00094 0.00172
O11 -0.00411 0.00016 0.01352
O12 0.00221 -0.00128 -0.00193
O13 -0.00344 0.00248 -0.00243
O14 0.00002 -0.00049 -0.00111
O15 0.00080 -0.00400 0.00455
O16 0.00017 0.00030 0.00129
O17 -0.00055 0.00068 0.00105
O18 -0.00065 0.00062 -0.00048
O19 0.08634 0.01607 -0.12554
O20 -0.00010 -0.00205 0.00462
O21 0.00015 0.00026 0.00149
O22 -0.00041 -0.00021 0.00053
O23 -0.00340 -0.01074 0.00439
O24 0.01801 0.01229 -0.00959
O25 -0.01435 -0.01720 0.02186
O26 0.00075 -0.00010 0.00185
O27 -0.00196 -0.00104 -0.00048
O28 0.00138 -0.00091 0.00376
O29 0.00059 -0.00046 -0.00096
O30 -0.00038 -0.00097 0.00084
O31 -0.00024 0.00312 -0.00071
O32 0.00085 0.00045 0.00010
Mg1 -0.00617 0.00072 0.01195
Mg2 -0.00072 -0.00017 -0.00294
Mg3 -0.00093 0.00053 0.00124
Mg4 0.00043 0.00110 -0.00223
Cu1 0.00028 -0.00015 0.00114
Cu2 -0.00067 0.00040 -0.00090
Cu3 -0.00079 -0.00054 0.00093
Cu4 -0.00115 -0.00028 -0.00040
Cu5 -0.00021 -0.00146 -0.00025
Cu6 0.00132 0.05087 0.04104
Cu7 -0.00089 0.00066 0.00079
Cu8 0.00071 -0.00085 -0.00216
Se1 -0.00143 0.00024 -0.00167
Se2 -0.00249 0.00252 -0.00033
Se3 -0.07295 -0.05616 0.06473
Se4 -0.00030 -0.00023 -0.00354
Se5 -0.00407 0.00310 -0.00265
Se6 0.00045 0.00087 0.00377
Se7 0.00050 0.00064 -0.00138
Se8 0.00270 -0.00306 -0.01294
Se9 0.00033 -0.00037 -0.00049
Se10 0.00261 -0.00445 0.00207
Se11 -0.00132 0.00535 -0.00665
Se12 0.00066 0.00175 0.00075

O19 moved by 0.00002 0.00074 -0.01498; energy -144627.666586
O1 0.00020 -0.00077 0.00546
O2 0.00045 0.00034 0.00020
O3 0.00009 -0.00023 0.00018
O4 0.00069 0.00009 0.00008
O5 -0.00129 -0.00005 0.00171
O6 0.00131 -0.00073 0.00277
O7 -0.00160 -0.00225 -0.00259
O8 -0.00182 0.00063 -0.00097
O9 0.00087 0.00027 -0.00046
O10 -0.00060 0.00033 -0.00066
O11 0.00207 -0.00022 -0.01208
O12 -0.00081 0.00186 0.00096
O13 0.00348 -0.00368 0.00396
O14 -0.00141 0.00146 0.00189
O15 -0.00056 0.00214 -0.00449
O16 0.00016 -0.00028 -0.00119
O17 0.00047 0.00067 0.00001
O18 -0.00052 0.00089 -0.00034
O19 -0.08932 -0.01945 0.12794
O20 0.00049 -0.00333 -0.00306
O21 -0.00038 0.00161 -0.00152
O22 0.00008 0.00019 -0.00064
O23 0.00342 0.01215 -0.00598
O24 -0.01656 -0.01336 0.00898
O25 0.01254 0.01699 -0.02363
O26 0.00091 0.00101 -0.00314
O27 0.00032 0.00015 0.00171
O28 0.00007 0.00034 -0.00168
O29 0.00058 -0.00104 0.00178
O30 0.00045 -0.00039 -0.00190
O31 -0.00015 0.00226 -0.00091
O32 0.00154 0.00242 -0.00093
Mg1 0.00711 -0.00055 -0.01219
Mg2 0.00072 0.00017 0.00296
Mg3 0.00092 -0.00062 -0.00128
Mg4 -0.00043 -0.00110 0.00224
Cu1 0.00088 -0.00135 -0.00072
Cu2 -0.00048 0.00111 0.00048
Cu3 -0.00061 -0.00065 -0.00159
Cu4 -0.00215 0.00082 -0.00061
Cu5 0.00163 0.00267 0.00088
Cu6 0.00189 -0.05013 -0.04046
Cu7 -0.00144 0.00072 0.00132
Cu8 0.00162 -0.00053 0.00006
Se1 0.00093 -0.00050 -0.00064
Se2 0.00135 -0.00540 0.00018
Se3 0.07464 0.05731 -0.06364
Se4 0.00010 -0.00099 0.00370
Se5 0.00217 -0.00441 0.00046
Se6 0.00073 0.00194 -0.00364
Se7 0.00000 -0.00038 0.00373
Se8 -0.00251 0.00424 0.01283
Se9 -0.00057 -0.00061 0.00162
Se10 -0.00141 0.00111 -0.00358
Se11 0.00015 -0.00207 0.00827
Se12 -0.00039 -0.00079 -0.00187

O20 moved by 0.01500 0.00000 0.00000; energy -144627.666641
O1 -0.00037 -0.00030 -0.00048
O2 0.03159 -0.02761 -0.02565
O3 -0.00133 -0.00046 -0.00179
O4 0.00273 -0.00196 0.00107
O5 -0.00046 -0.00054 0.00021
O6 0.00110 0.00014 -0.00131
O7 0.00227 -0.00095 0.00439
O8 -0.00440 -0.00325 -0.00120
O9 0.00168 -0.00070 -0.00003
O10 0.01374 0.01080 -0.00154
O11 -0.00445 -0.00048 -0.00438
O12 0.00040 0.00042 -0.00049
O13 -0.00033 -0.00006 0.00041
O14 0.00111 -0.00091 -0.00061
O15 0.00042 -0.00030 0.00143
O16 -0.00032 -0.00023 0.00004
O17 0.00006 0.00077 0.00028
O18 0.00050 0.00119 -0.00042
O19 -0.00112 -0.00159 0.00010
O20 -0.12198 0.02320 0.09699
O21 0.00043 0.00204 0.00005
O22 0.00129 -0.00374 -0.00584
O23 -0.00022 0.00065 0.00029
O24 0.00090 -0.00051 -0.00067
O25 -0.00073 0.00049 -0.00054
O26 0.00062 0.00112 0.00030
O27 -0.00074 -0.00054 -0.00147
O28 0.00101 -0.00131 0.00451
O29 0.00051 -0.00077 0.00014
O30 0.00245 0.00117 -0.00106
O31 -0.00013 0.00284 -0.00168
O32 0.00188 0.00146 -0.00044
Mg1 0.00044 0.00082 0.00094
Mg2 0.00672 0.00249 -0.00225
Mg3 -0.00002 0.00017 0.00045
Mg4 -0.00006 -0.00087 -0.00008
Cu1 0.00043 -0.00064 0.00029
Cu2 -0.00170 -0.00239 -0.00151
Cu3 -0.00076 -0.00059 0.00007
Cu4 -0.00229 -0.00001 -0.00078
Cu5 0.00095 -0.00012 -0.00070
Cu6 0.00169 -0.00013 0.00060
Cu7 -0.00118 0.00065 0.00129
Cu8 0.02113 0.03436 -0.00065
Se1 -0.00031 0.00242 0.00092
Se2 -0.00072 -0.00187 -0.00096
Se3 0.00045 0.00081 0.00122
Se4 -0.00423 -0.00225 -0.00685
Se5 -0.00607 0.00250 0.00060
Se6 0.00112 0.00120 0.00116
Se7 -0.00102 0.00100 0.00074
Se8 -0.00148 -0.00069 -0.00127
Se9 -0.00228 0.00015 0.00163
Se10 0.00032 -0.00180 0.00016
Se11 0.06054 -0.03561 -0.05525
Se12 0.00021 0.00030 -0.00036

O20 moved by -0.01500 0.00000 0.00000; energy -144627.666639
O1 -0.00026 -0.00039 -0.00033
O2 -0.02916 0.02921 0.02978
O3 -0.00223 -0.00028 -0.00151
O4 -0.00209 0.00257 -0.00024
O5 -0.00096 -0.00002 0.00078
O6 0.00104 -0.00013 -0.00039
O7 -0.00165 -0.00032 -0.00549
O8 0.00231 0.00314 0.00132
O9 0.00047 0.00070 -0.00010
O10 -0.01412 -0.00935 0.00249
O11 0.00239 0.00046 0.00605
O12 0.00102 0.00014 -0.00050
O13 0.00039 -0.00118 0.00109
O14 -0.00251 0.00190 0.00139
O15 -0.00017 -0.00156 -0.00138
O16 0.00066 0.00017 0.00006
O17 -0.00013 0.00060 0.00077
O18 -0.00165 0.00033 -0.00043
O19 -0.00128 -0.00128 0.00071
O20 0.12168 -0.02979 -0.09686
O21 -0.00068 -0.00014 -0.00008
O22 -0.00160 0.00372 0.00566
O23 0.00016 0.00056 -0.00181
O24 0.00049 -0.00044 -0.00010
O25 -0.00074 0.00009 -0.00158
O26 0.00104 -0.00025 -0.00155
O27 -0.00092 -0.00036 0.00273
O28 0.00043 0.00075 -0.00236
O29 0.00067 -0.00073 0.00071
O30 -0.00237 -0.00254 0.00000
O31 -0.00026 0.00252 0.00006
O32 0.00051 0.00141 -0.00036
Mg1 -0.00040 -0.00080 -0.00091
Mg2 -0.00681 -0.00250 0.00222
Mg3 0.00001 -0.00018 -0.00045
Mg4 0.00005 0.00085 0.00009
Cu1 0.00073 -0.00086 0.00014
Cu2 0.00054 0.00396 0.00108
Cu3 -0.00065 -0.00060 -0.00072
Cu4 -0.00101 0.00057 -0.00029
Cu5 0.00044 0.00131 0.00138
Cu6 0.00161 -0.00040 0.00041
Cu7 -0.00115 0.00073 0.00081
Cu8 -0.01825 -0.03595 -0.00142
Se1 -0.00019 -0.00269 -0.00325
Se2 -0.00044 -0.00097 0.00083
Se3 0.00150 0.00045 0.00100
Se4 0.00407 0.00098 0.00697
Se5 0.00415 -0.00382 -0.00288
Se6 0.00006 0.00166 -0.00103
Se7 0.00151 -0.00068 0.00157
Se8 0.00166 0.00192 0.00113
Se9 0.00202 -0.00112 -0.00052
Se10 0.00085 -0.00152 -0.00172
Se11 -0.06074 0.03945 0.05775
Se12 0.00001 0.00067 -0.00076

O20 moved by -0.00088 0.01497 0.00000; energy -144627.665427
O1 -0.00042 0.00021 -0.00005
O2 -0.02403 -0.01054 0.00420
O3 -0.00123 -0.00099 -0.00150
O4 -0.00473 0.00632 -0.00262
O5 -0.00069 0.00052 0.00080
O6 0.00115 -0.00054 -0.00032
O7 -0.00236 -0.00428 -0.00339
O8 0.00016 0.00098 -0.00182
O9 0.00044 0.00164 0.00003
O10 0.00680 0.00402 -0.00203
O11 0.00004 -0.02843 -0.00805
O12 -0.00104 0.00243 0.00044
O13 0.00029 -0.00130 0.00106
O14 -0.00155 0.00164 0.00142
O15 0.00438 -0.00203 0.00611
O16 0.00086 0.00733 0.00120
O17 -0.00013 0.00131 0.00056
O18 -0.00154 0.00249 -0.00152
O19 -0.00202 -0.00260 0.00102
O20 0.03705 -0.27893 -0.12208
O21 -0.00123 0.00359 -0.00098
O22 -0.00247 0.00236 0.00699
O23 0.00065 0.00547 0.00382
O24 0.00065 -0.00076 -0.00158
O25 -0.00076 -0.00040 -0.00015
O26 0.00079 0.00629 -0.00076
O27 -0.00094 -0.00040 0.00350
O28 0.00084 0.00066 0.00198
O29 0.00068 -0.00036 0.00073
O30 0.00027 0.00224 -0.00039
O31 -0.00004 0.00228 -0.00179
O32 0.00106 -0.00024 -0.00005
Mg1 -0.00056 0.00173 -0.00255
Mg2 0.00437 0.02481 -0.01570
Mg3 0.00066 -0.00178 0.00060
Mg4 0.00047 -0.00252 -0.00002
Cu1 0.00060 -0.00067 0.00027
Cu2 0.00327 0.00415 -0.00042
Cu3 -0.00076 -0.00071 -0.00074
Cu4 -0.00152 0.00125 0.00204
Cu5 0.00427 0.00129 -0.00059
Cu6 0.00180 -0.00006 -0.00004
Cu7 -0.00115 0.00004 0.00126
Cu8 0.01780 0.08714 0.00401
Se1 0.00052 -0.00429 -0.00495
Se2 -0.00122 -0.00901 -0.00193
Se3 0.00106 0.00246 0.00078
Se4 0.00223 -0.00540 0.00159
Se5 0.00191 -0.00159 -0.00479
Se6 -0.00009 0.00122 -0.00144
Se7 -0.00040 -0.00847 0.00148
Se8 0.00003 0.00671 -0.00215
Se9 0.00351 -0.00542 -0.00029
Se10 0.00002 -0.00021 -0.00084
Se11 -0.04797 0.18987 0.14075
Se12 0.00022 -0.00053 -0.00112

O20 moved by 0.00088 -0.01497 0.00000; energy -144627.665498
O1 -0.00022 -0.00089 -0.00074
O2 0.02719 0.01089 -0.00099
O3 -0.00232 0.00025 -0.00180
O4 0.00541 -0.00568 0.00345
O5 -0.00073 -0.00107 0.00020
O6 0.00100 0.00055 -0.00136
O7 0.00304 0.00300 0.00240
O8 -0.00242 -0.00111 0.00178
O9 0.00170 -0.00163 -0.00015
O10 -0.00740 -0.00282 0.00304
O11 -0.00216 0.02762 0.00982
O12 0.00242 -0.00183 -0.00142
O13 -0.00022 0.00005 0.00045
O14 0.00017 -0.00068 -0.00066
O15 -0.00416 0.00016 -0.00613
O16 -0.00053 -0.00698 -0.00109
O17 0.00006 0.00006 0.00050
O18 0.00034 -0.00100 0.00068
O19 -0.00041 -0.00028 -0.00018
O20 -0.02996 0.27595 0.11502
O21 0.00099 -0.00172 0.00095
O22 0.00215 -0.00235 -0.00709
O23 -0.00069 -0.00406 -0.00515
O24 0.00073 -0.00019 0.00083
O25 -0.00070 0.00098 -0.00192
O26 0.00086 -0.00529 -0.00060
O27 -0.00072 -0.00051 -0.00221
O28 0.00062 -0.00123 0.00011
O29 0.00050 -0.00115 0.00013
O30 -0.00023 -0.00366 -0.00069
O31 -0.00035 0.00307 0.00019
O32 0.00136 0.00310 -0.00075
Mg1 0.00054 -0.00168 0.00246
Mg2 -0.00407 -0.02426 0.01458
Mg3 -0.00065 0.00176 -0.00061
Mg4 -0.00048 0.00248 0.00001
Cu1 0.00055 -0.00082 0.00016
Cu2 -0.00434 -0.00254 -0.00001
Cu3 -0.00065 -0.00048 0.00008
Cu4 -0.00182 -0.00072 -0.00307
Cu5 -0.00273 -0.00003 0.00122
Cu6 0.00150 -0.00047 0.00102
Cu7 -0.00118 0.00134 0.00084
Cu8 -0.01859 -0.09717 -0.00635
Se1 -0.00100 0.00401 0.00256
Se2 0.00006 0.00597 0.00183
Se3 0.00090 -0.00118 0.00139
Se4 -0.00239 0.00418 -0.00141
Se5 -0.00381 0.00028 0.00255
Se6 0.00125 0.00164 0.00153
Se7 0.00090 0.00851 0.00087
Se8 0.00015 -0.00552 0.00198
Se9 -0.00374 0.00442 0.00143
Se10 0.00115 -0.00310 -0.00074
Se11 0.04309 -0.17968 -0.12891
Se12 0.00001 0.00149 -0.00003

O20 moved by -0.00002 -0.00074 0.01498; energy -144627.665445
O1 -0.00040 -0.00005 0.00028
O2 -0.02345 0.00277 -0.00470
O3 -0.00141 -0.00071 -0.00033
O4 0.00145 -0.00163 -0.00091
O5 -0.00129 0.00004 0.00208
O6 0.00151 -0.00061 0.00166
O7 0.01270 -0.00058 0.01253
O8 -0.00087 0.00180 -0.00517
O9 -0.00012 0.00243 -0.00033
O10 -0.01117 -0.00647 -0.00190
O11 -0.00557 0.00693 0.04352
O12 0.00015 0.00091 0.00032
O13 0.00067 -0.00349 0.00410
O14 -0.00182 0.00202 0.00190
O15 0.00256 0.00146 0.00229
O16 0.00018 -0.00467 -0.00395
O17 -0.00035 0.00095 0.00114
O18 -0.00185 -0.00022 -0.00057
O19 -0.00312 -0.00170 0.00422
O20 0.09831 -0.10917 -0.28913
O21 -0.00084 0.00055 -0.00101
O22 -0.00465 0.00980 0.01273
O23 0.00028 0.00498 0.00118
O24 -0.00028 0.00031 0.00324
O25 -0.00037 0.00007 0.00683
O26 0.00125 0.00339 -0.00450
O27 -0.00067 -0.00039 0.00827
O28 0.00087 0.00066 -0.00401
O29 0.00087 -0.00074 0.00168
O30 0.00078 0.00040 -0.00378
O31 -0.00107 0.00167 0.00174
O32 0.00310 0.00353 -0.00024
Mg1 -0.00438 -0.00396 -0.00866
Mg2 -0.00036 -0.00848 0.01883
Mg3 0.00044 0.00019 -0.00217
Mg4 -0.00041 -0.00141 0.00215
Cu1 0.00044 -0.00010 -0.00032
Cu2 -0.00133 0.00267 0.00254
Cu3 -0.00073 -0.00050 -0.00146
Cu4 -0.00309 0.00013 0.00033
Cu5 0.00366 0.00434 -0.00019
Cu6 0.00173 -0.00063 -0.00055
Cu7 -0.00100 0.00075 0.00087
Cu8 -0.00517 -0.01200 0.01616
Se1 0.00066 -0.00771 -0.00776
Se2 -0.00033 -0.00463 0.00099
Se3 0.00119 0.00163 -0.00628
Se4 0.00242 0.00112 0.00812
Se5 0.00198 -0.00551 -0.00126
Se6 -0.00076 0.00317 -0.00574
Se7 0.00043 0.00035 0.00711
Se8 -0.00362 -0.00524 -0.00651
Se9 0.00004 -0.00070 0.00424
Se10 0.00069 -0.00117 -0.00462
Se11 -0.05791 0.12383 0.19730
Se12 0.00004 -0.00033 -0.00231

O20 moved by 0.00002 0.00074 -0.01498; energy -144627.665458
O1 -0.00024 -0.00064 -0.00109
O2 0.02684 -0.00212 0.00765
O3 -0.00215 -0.00002 -0.00298
O4 -0.00084 0.00234 0.00169
O5 -0.00011 -0.00061 -0.00112
O6 0.00064 0.00064 -0.00337
O7 -0.01230 -0.00061 -0.01382
O8 -0.00127 -0.00190 0.00530
O9 0.00228 -0.00246 0.00021
O10 0.01049 0.00770 0.00303
O11 0.00308 -0.00674 -0.03999
O12 0.00126 -0.00034 -0.00132
O13 -0.00058 0.00223 -0.00260
O14 0.00046 -0.00108 -0.00117
O15 -0.00234 -0.00339 -0.00225
O16 0.00016 0.00461 0.00406
O17 0.00029 0.00041 -0.00008
O18 0.00070 0.00174 -0.00030
O19 0.00069 -0.00115 -0.00336
O20 -0.09305 0.08949 0.28179
O21 0.00061 0.00131 0.00100
O22 0.00447 -0.00991 -0.01306
O23 -0.00034 -0.00368 -0.00266
O24 0.00165 -0.00128 -0.00400
O25 -0.00110 0.00050 -0.00896
O26 0.00040 -0.00247 0.00321
O27 -0.00099 -0.00052 -0.00704
O28 0.00058 -0.00125 0.00611
O29 0.00030 -0.00077 -0.00084
O30 -0.00070 -0.00175 0.00273
O31 0.00069 0.00371 -0.00336
O32 -0.00067 -0.00065 -0.00061
Mg1 0.00430 0.00388 0.00860
Mg2 0.00107 0.01061 -0.02140
Mg3 -0.00043 -0.00018 0.00221
Mg4 0.00041 0.00141 -0.00220
Cu1 0.00072 -0.00141 0.00075
Cu2 0.00021 -0.00111 -0.00295
Cu3 -0.00068 -0.00069 0.00082
Cu4 -0.00024 0.00040 -0.00128
Cu5 -0.00223 -0.00303 0.00093
Cu6 0.00157 0.00009 0.00155
Cu7 -0.00134 0.00064 0.00122
Cu8 0.00780 0.01163 -0.01854
Se1 -0.00117 0.00748 0.00543
Se2 -0.00084 0.00173 -0.00107
Se3 0.00079 -0.00036 0.00849
Se4 -0.00257 -0.00230 -0.00798
Se5 -0.00393 0.00424 -0.00093
Se6 0.00193 -0.00027 0.00588
Se7 0.00006 -0.00009 -0.00476
Se8 0.00384 0.00653 0.00639
Se9 -0.00024 -0.00030 -0.00312
Se10 0.00048 -0.00215 0.00308
Se11 0.05137 -0.10940 -0.18513
Se12 0.00019 0.00130 0.00119

O25 moved by 0.01500 0.00000 0.00000; energy -144627.666432
O1 0.00019 -0.00227 -0.00128
O2 0.00167 0.00027 0.00182
O3 0.00440 0.00019 -0.00176
O4 0.00031 0.00053 0.00049
O5 0.00100 0.00001 -0.00008
O6 0.00102 0.00080 -0.00172
O7 -0.01627 0.00372 0.01606
O8 -0.00081 -0.00018 0.00037
O9 0.00230 0.00023 0.00040
O10 -0.00044 -0.00020 0.00009
O11 -0.00111 -0.00021 0.00113
O12 0.00037 0.00044 -0.00061
O13 0.00373 0.00198 0.00012
O14 -0.00059 -0.00003 -0.00010
O15 -0.01367 -0.00100 0.01578
O16 0.00029 0.00017 0.00035
O17 -0.00108 -0.00135 0.00118
O18 -0.00067 0.00082 -0.00064
O19 -0.02237 0.00264 -0.01284
O20 0.00019 -0.00272 0.00116
O21 -0.00007 0.00029 0.00051
O22 0.00359 0.00142 0.00106
O23 0.00008 0.00059 -0.00097
O24 -0.01650 0.00774 -0.01239
O25 -0.14892 0.05219 -0.02666
O26 0.00074 0.00035 -0.00043
O27 0.00041 -0.00070 -0.00013
O28 0.00066 -0.00052 0.00128
O29 -0.00025 -0.00104 -0.00072
O30 -0.00013 -0.00059 -0.00006
O31 0.00008 0.00282 -0.00064
O32 0.00106 0.00059 0.00019
Mg1 -0.00007 0.00011 0.00006
Mg2 -0.00076 -0.00032 -0.00071
Mg3 -0.00058 -0.00066 0.00007
Mg4 0.00033 0.00017 -0.00074
Cu1 0.00099 -0.00036 0.00056
Cu2 -0.00050 0.00068 -0.00053
Cu3 -0.00079 -0.00019 -0.00019
Cu4 -0.00174 0.00015 -0.00056
Cu5 0.00077 0.00045 0.00017
Cu6 0.00146 -0.00047 0.00024
Cu7 -0.00119 0.00085 0.00094
Cu8 0.00102 -0.00067 -0.00148
Se1 -0.00483 -0.00025 -0.00349
Se2 -0.00057 -0.00124 0.00010
Se3 0.12376 -0.04595 0.09464
Se4 0.00057 0.00050 -0.00016
Se5 -0.00044 0.00068 -0.00135
Se6 -0.00293 0.00002 0.00322
Se7 0.00021 0.00026 0.00078
Se8 0.08904 -0.01856 -0.07457
Se9 -0.00009 -0.00060 0.00040
Se10 -0.00407 -0.00660 -0.00054
Se11 -0.00060 0.00188 0.00030
Se12 0.00178 0.00317 0.00186

O25 moved by -0.01500 0.00000 0.00000; energy -144627.666455
O1 -0.00081 0.00159 0.00047
O2 0.00190 0.00046 0.00148
O3 -0.00804 -0.00077 -0.00151
O4 0.00032 0.00016 0.00031
O5 -0.00236 -0.00058 0.00104
O6 0.00112 -0.00076 0.00001
O7 0.01685 -0.00480 -0.01718
O8 -0.00134 0.00019 -0.00024
O9 -0.00012 -0.00025 -0.00051
O10 -0.00017 0.00148 0.00099
O11 -0.00104 0.00020 0.00057
O12 0.00105 0.00010 -0.00039
O13 -0.00364 -0.00320 0.00136
O14 -0.00078 0.00098 0.00084
O15 0.01379 -0.00101 -0.01565
O16 0.00004 -0.00016 -0.00025
O17 0.00101 0.00269 -0.00011
O18 -0.00050 0.00069 -0.00021
O19 0.02010 -0.00520 0.01374
O20 0.00018 -0.00266 0.00044
O21 -0.00016 0.00157 -0.00052
O22 -0.00387 -0.00139 -0.00114
O23 -0.00015 0.00064 -0.00054
O24 0.01782 -0.00891 0.01152
O25 0.14725 -0.05310 0.02602
O26 0.00092 0.00055 -0.00085
O27 -0.00215 -0.00024 0.00140
O28 0.00081 -0.00006 0.00083
O29 0.00142 -0.00048 0.00156
O30 0.00020 -0.00076 -0.00099
O31 -0.00050 0.00257 -0.00094
O32 0.00135 0.00228 -0.00104
Mg1 0.00010 -0.00011 -0.00003
Mg2 0.00082 0.00033 0.00069
Mg3 0.00057 0.00066 -0.00006
Mg4 -0.00035 -0.00019 0.00073
Cu1 0.00014 -0.00114 -0.00013
Cu2 -0.00066 0.00083 0.00010
Cu3 -0.00063 -0.00099 -0.00045
Cu4 -0.00155 0.00039 -0.00042
Cu5 0.00063 0.00073 0.00050
Cu6 0.00185 -0.00010 0.00074
Cu7 -0.00114 0.00054 0.00116
Cu8 0.00131 -0.00072 -0.00063
Se1 0.00426 -0.00003 0.00104
Se2 -0.00060 -0.00162 -0.00020
Se3 -0.12188 0.04834 -0.09599
Se4 -0.00078 -0.00170 0.00028
Se5 -0.00154 -0.00195 -0.00083
Se6 0.00402 0.00285 -0.00304
Se7 0.00030 0.00000 0.00156
Se8 -0.08836 0.01989 0.07646
Se9 -0.00014 -0.00037 0.00073
Se10 0.00529 0.00322 -0.00103
Se11 -0.00058 0.00145 0.00127
Se12 -0.00157 -0.00212 -0.00297

O25 moved by -0.00088 0.01497 0.00000; energy -144627.666890
O1 -0.00134 0.00692 0.00203
O2 0.00179 0.00028 0.00151
O3 -0.00760 0.00088 -0.00098
O4 0.00042 0.00018 0.00004
O5 -0.00129 -0.00078 0.00090
O6 0.00086 0.00088 -0.00098
O7 -0.00236 -0.00351 0.01011
O8 -0.00195 0.00102 -0.00063
O9 0.00063 0.00017 -0.00044
O10 -0.00029 0.00076 0.00069
O11 -0.00095 -0.00016 -0.00043
O12 0.00063 0.00042 -0.00018
O13 -0.00178 -0.00385 0.00081
O14 -0.00079 0.00101 0.00070
O15 0.00693 0.00077 -0.01682
O16 0.00015 0.00085 0.00028
O17 0.00227 0.00549 -0.00107
O18 -0.00053 0.00089 -0.00058
O19 0.00110 0.00734 -0.01568
O20 0.00039 -0.00336 0.00053
O21 -0.00013 0.00179 -0.00053
O22 -0.00141 -0.00161 -0.00032
O23 0.00033 0.00227 -0.00154
O24 0.01151 -0.01043 0.01061
O25 0.06029 -0.08509 0.02987
O26 0.00084 0.00069 -0.00145
O27 0.00075 -0.00093 0.00303
O28 0.00052 0.00000 0.00039
O29 0.00160 0.00048 0.00210
O30 0.00053 -0.00030 -0.00166
O31 -0.00126 0.00356 0.00020
O32 0.00136 0.00187 -0.00105
Mg1 -0.00319 -0.00043 0.00176
Mg2 -0.00119 0.00049 -0.00043
Mg3 0.00036 0.00059 -0.00103
Mg4 -0.00111 -0.00203 0.00163
Cu1 0.00059 -0.00247 -0.00056
Cu2 -0.00065 0.00117 0.00018
Cu3 -0.00086 -0.00155 -0.00051
Cu4 -0.00176 0.00050 -0.00023
Cu5 0.00091 0.00085 0.00058
Cu6 0.00078 -0.00272 -0.00039
Cu7 -0.00119 -0.00002 0.00113
Cu8 0.00175 -0.00062 -0.00031
Se1 0.00304 0.00149 -0.00043
Se2 -0.00018 -0.00265 0.00028
Se3 -0.04564 0.04810 -0.04176
Se4 0.00009 -0.00153 0.00053
Se5 -0.00063 -0.00185 -0.00025
Se6 0.00174 0.00500 -0.00310
Se7 0.00068 -0.00111 0.00186
Se8 -0.02260 0.03016 0.02342
Se9 -0.00025 -0.00073 0.00131
Se10 0.00352 -0.00111 -0.00093
Se11 -0.00081 0.00119 0.00172
Se12 -0.00461 0.00080 -0.00393

O25 moved by 0.00088 -0.01497 0.00000; energy -144627.666868
O1 0.00076 -0.00778 -0.00291
O2 0.00177 0.00046 0.00179
O3 0.00376 -0.00150 -0.00232
O4 0.00021 0.00051 0.00076
O5 -0.00014 0.00023 0.00009
O6 0.00127 -0.00087 -0.00075
O7 0.00292 0.00219 -0.01104
O8 -0.00018 -0.00102 0.00076
O9 0.00152 -0.00017 0.00032
O10 -0.00032 0.00051 0.00037
O11 -0.00120 0.00015 0.00213
O12 0.00079 0.00013 -0.00082
O13 0.00185 0.00263 0.00069
O14 -0.00058 -0.00007 0.00004
O15 -0.00676 -0.00278 0.01743
O16 0.00018 -0.00085 -0.00018
O17 -0.00240 -0.00421 0.00220
O18 -0.00065 0.00061 -0.00028
O19 -0.00358 -0.01000 0.01605
O20 0.00000 -0.00200 0.00107
O21 -0.00010 0.00006 0.00052
O22 0.00112 0.00165 0.00024
O23 -0.00039 -0.00104 0.00004
O24 -0.01012 0.00934 -0.01173
O25 -0.06217 0.08808 -0.03063
O26 0.00082 0.00021 0.00017
O27 -0.00243 0.00003 -0.00176
O28 0.00096 -0.00058 0.00172
O29 -0.00043 -0.00198 -0.00128
O30 -0.00047 -0.00106 0.00061
O31 0.00082 0.00181 -0.00178
O32 0.00104 0.00100 0.00022
Mg1 0.00320 0.00044 -0.00177
Mg2 0.00125 -0.00047 0.00045
Mg3 -0.00036 -0.00058 0.00105
Mg4 0.00112 0.00202 -0.00165
Cu1 0.00054 0.00097 0.00099
Cu2 -0.00051 0.00032 -0.00061
Cu3 -0.00055 0.00036 -0.00013
Cu4 -0.00154 0.00004 -0.00076
Cu5 0.00050 0.00034 0.00009
Cu6 0.00254 0.00219 0.00138
Cu7 -0.00114 0.00140 0.00096
Cu8 0.00057 -0.00077 -0.00180
Se1 -0.00356 -0.00182 -0.00193
Se2 -0.00100 -0.00021 -0.00039
Se3 0.04765 -0.04775 0.04318
Se4 -0.00030 0.00035 -0.00041
Se5 -0.00133 0.00060 -0.00195
Se6 -0.00057 -0.00216 0.00322
Se7 -0.00018 0.00138 0.00048
Se8 0.02342 -0.02986 -0.02406
Se9 0.00002 -0.00025 -0.00018
Se10 -0.00228 -0.00218 -0.00060
Se11 -0.00036 0.00213 -0.00015
Se12 0.00498 -0.00017 0.00284

O25 moved by -0.00002 -0.00074 0.01498; energy -144627.665818
O1 0.00049 -0.00293 -0.00290
O2 0.00201 0.00014 0.00500
O3 -0.00263 0.00040 -0.01181
O4 0.00026 0.00002 0.00266
O5 -0.00088 0.00166 0.00087
O6 -0.00208 0.00016 -0.00588
O7 0.01863 0.02874 0.02660
O8 0.00141 -0.00286 0.00295
O9 0.00124 -0.00308 -0.00066
O10 0.00065 0.00377 0.00326
O11 -0.00128 -0.00227 0.00886
O12 -0.00162 0.00261 0.00181
O13 0.00139 0.00430 0.00051
O14 -0.00067 0.00139 0.00131
O15 0.00779 -0.03618 0.02889
O16 0.00101 0.00330 0.00286
O17 0.00124 -0.00073 -0.00433
O18 0.00288 0.00206 0.00732
O19 -0.02061 -0.03716 0.02192
O20 0.00071 -0.00175 0.00879
O21 -0.00040 0.00083 0.00009
O22 -0.00394 -0.00708 -0.00360
O23 -0.00134 -0.00283 0.00230
O24 -0.00250 0.02588 0.04424
O25 -0.02478 0.03046 -0.22845
O26 0.00095 -0.00009 0.00684
O27 -0.00027 0.00130 -0.01639
O28 0.00097 -0.00095 0.00797
O29 -0.00065 0.00034 -0.00394
O30 -0.00231 -0.00307 0.00638
O31 0.00330 0.00379 -0.00587
O32 0.00026 -0.00055 0.00223
Mg1 0.00960 0.00395 -0.00632
Mg2 -0.01261 -0.00498 -0.00621
Mg3 -0.00342 -0.01253 -0.00315
Mg4 0.00437 0.01227 -0.00387
Cu1 0.00141 -0.00253 0.00310
Cu2 -0.00004 0.00123 -0.00355
Cu3 -0.00085 -0.00047 0.00060
Cu4 -0.00137 0.00056 -0.00278
Cu5 0.00199 0.00046 -0.00967
Cu6 0.00303 0.00501 0.00387
Cu7 -0.00131 0.00114 0.00216
Cu8 -0.00064 0.00055 -0.00713
Se1 -0.00766 0.00551 0.01194
Se2 -0.00127 -0.00192 -0.00612
Se3 0.05727 -0.02455 0.08643
Se4 0.00148 -0.00523 -0.00595
Se5 -0.00199 0.00247 -0.00788
Se6 0.00778 -0.00360 0.01081
Se7 0.00031 0.00167 -0.00423
Se8 -0.03438 0.00693 0.03342
Se9 -0.00126 0.00146 -0.00576
Se10 0.00008 -0.00150 0.01049
Se11 -0.00135 0.00176 -0.00917
Se12 0.00160 0.00277 0.00913

O25 moved by 0.00002 0.00074 -0.01498; energy -144627.665822
O1 -0.00110 0.00229 0.00211
O2 0.00155 0.00057 -0.00168
O3 -0.00091 -0.00116 0.00849
O4 0.00036 0.00068 -0.00186
O5 -0.00055 -0.00223 0.00011
O6 0.00422 -0.00013 0.00418
O7 -0.01763 -0.02885 -0.02664
O8 -0.00353 0.00284 -0.00278
O9 0.00089 0.00305 0.00053
O10 -0.00126 -0.00246 -0.00215
O11 -0.00087 0.00223 -0.00715
O12 0.00304 -0.00206 -0.00280
O13 -0.00129 -0.00554 0.00098
O14 -0.00071 -0.00043 -0.00054
O15 -0.00752 0.03326 -0.02732
O16 -0.00066 -0.00324 -0.00273
O17 -0.00127 0.00212 0.00532
O18 -0.00405 -0.00057 -0.00820
O19 0.01831 0.03556 -0.02165
O20 -0.00031 -0.00365 -0.00712
O21 0.00016 0.00104 -0.00012
O22 0.00363 0.00703 0.00349
O23 0.00128 0.00410 -0.00381
O24 0.00360 -0.02739 -0.04737
O25 0.03276 -0.03521 0.23160
O26 0.00070 0.00099 -0.00809
O27 -0.00135 -0.00217 0.01762
O28 0.00049 0.00037 -0.00582
O29 0.00183 -0.00186 0.00480
O30 0.00237 0.00172 -0.00739
O31 -0.00366 0.00160 0.00423
O32 0.00213 0.00341 -0.00308
Mg1 -0.00965 -0.00394 0.00634
Mg2 0.01247 0.00497 0.00618
Mg3 0.00345 0.01259 0.00314
Mg4 -0.00432 -0.01218 0.00385
Cu1 -0.00024 0.00099 -0.00265
Cu2 -0.00112 0.00029 0.00303
Cu3 -0.00057 -0.00072 -0.00124
Cu4 -0.00192 -0.00001 0.00180
Cu5 -0.00069 0.00064 0.01063
Cu6 0.00027 -0.00578 -0.00304
Cu7 -0.00102 0.00024 -0.00005
Cu8 0.00287 -0.00191 0.00486
Se1 0.00713 -0.00576 -0.01421
Se2 0.00011 -0.00095 0.00599
Se3 -0.06166 0.02974 -0.09544
Se4 -0.00166 0.00396 0.00602
Se5 0.00003 -0.00374 0.00567
Se6 -0.00661 0.00647 -0.01072
Se7 0.00021 -0.00143 0.00656
Se8 0.03145 -0.00502 -0.02716
Se9 0.00104 -0.00244 0.00686
Se10 0.00107 -0.00183 -0.01204
Se11 0.00016 0.00158 0.01068
Se12 -0.00147 -0.00167 -0.01024

O26 moved by 0.01500 0.00000 0.00000; energy -144627.666366
O1 -0.00044 -0.00023 -0.00039
O2 0.00113 0.00207 0.00218
O3 -0.00165 -0.00047 -0.00159
O4 0.00128 0.00043 0.00021
O5 -0.00074 0.00323 0.00384
O6 0.00110 -0.00007 -0.00101
O7 0.00010 -0.00075 -0.00043
O8 -0.02296 -0.00750 0.01546
O9 0.00102 0.00028 -0.00033
O10 0.00173 0.00089 0.00135
O11 -0.00117 -0.00053 0.00021
O12 -0.01975 -0.00438 -0.01562
O13 -0.00019 0.00090 0.00020
O14 0.00353 -0.00295 -0.00081
O15 0.00034 -0.00123 0.00051
O16 -0.01472 -0.00770 0.00897
O17 -0.00001 0.00081 0.00069
O18 0.00350 -0.00197 -0.00125
O19 -0.00140 -0.00159 0.00032
O20 -0.00001 -0.00272 0.00123
O21 0.00431 -0.00278 0.00026
O22 -0.00024 0.00058 0.00049
O23 -0.01432 -0.00497 -0.00974
O24 0.00082 -0.00058 -0.00076
O25 -0.00083 0.00030 -0.00093
O26 -0.15919 -0.04451 0.01807
O27 -0.00114 -0.00031 0.00171
O28 0.00199 0.00135 0.00168
O29 0.00077 -0.00077 0.00040
O30 -0.00026 -0.00092 0.00048
O31 -0.00011 0.00259 -0.00065
O32 0.00444 0.00221 -0.00150
Mg1 -0.00098 0.00055 0.00053
Mg2 -0.00083 0.00037 -0.00027
Mg3 -0.00105 0.00033 0.00165
Mg4 -0.00048 -0.00006 -0.00017
Cu1 0.00061 -0.00067 0.00015
Cu2 -0.00085 0.00045 -0.00038
Cu3 -0.00083 -0.00036 -0.00025
Cu4 -0.00195 -0.00018 -0.00038
Cu5 0.00119 0.00143 0.00086
Cu6 0.00169 -0.00012 0.00046
Cu7 -0.00122 0.00064 0.00101
Cu8 0.00122 0.00011 -0.00079
Se1 0.00056 -0.00078 -0.00163
Se2 0.10545 0.02475 0.07968
Se3 0.00092 0.00066 0.00140
Se4 -0.00440 0.00114 -0.00504
Se5 -0.00672 0.00030 0.00379
Se6 0.00363 -0.00104 -0.00169
Se7 0.12071 0.04907 -0.09848
Se8 0.00017 0.00063 -0.00056
Se9 -0.00743 -0.00081 -0.00241
Se10 0.00044 -0.00179 -0.00083
Se11 0.00310 -0.00366 0.00068
Se12 0.00015 0.00031 -0.00055

O26 moved by -0.01500 0.00000 0.00000; energy -144627.666343
O1 -0.00019 -0.00046 -0.00042
O2 0.00244 -0.00140 0.00111
O3 -0.00191 -0.00026 -0.00171
O4 -0.00067 0.00027 0.00060
O5 -0.00066 -0.00375 -0.00282
O6 0.00104 0.00008 -0.00069
O7 0.00051 -0.00052 -0.00065
O8 0.02062 0.00782 -0.01533
O9 0.00112 -0.00027 0.00018
O10 -0.00239 0.00036 -0.00030
O11 -0.00097 0.00052 0.00148
O12 0.02095 0.00517 0.01471
O13 0.00025 -0.00214 0.00130
O14 -0.00493 0.00393 0.00158
O15 -0.00011 -0.00063 -0.00049
O16 0.01510 0.00755 -0.00879
O17 -0.00005 0.00056 0.00037
O18 -0.00474 0.00354 0.00042
O19 -0.00100 -0.00127 0.00050
O20 0.00041 -0.00263 0.00038
O21 -0.00456 0.00465 -0.00028
O22 -0.00009 -0.00059 -0.00059
O23 0.01428 0.00609 0.00818
O24 0.00055 -0.00036 0.00001
O25 -0.00064 0.00028 -0.00118
O26 0.16064 0.04376 -0.01888
O27 -0.00052 -0.00059 -0.00044
O28 -0.00057 -0.00198 0.00043
O29 0.00041 -0.00074 0.00045
O30 0.00032 -0.00044 -0.00152
O31 -0.00028 0.00279 -0.00095
O32 -0.00211 0.00061 0.00069
Mg1 0.00101 -0.00058 -0.00053
Mg2 0.00085 -0.00040 0.00027
Mg3 0.00102 -0.00034 -0.00167
Mg4 0.00045 0.00005 0.00018
Cu1 0.00054 -0.00083 0.00029
Cu2 -0.00030 0.00105 -0.00004
Cu3 -0.00058 -0.00083 -0.00041
Cu4 -0.00134 0.00072 -0.00062
Cu5 0.00021 -0.00025 -0.00021
Cu6 0.00161 -0.00042 0.00054
Cu7 -0.00111 0.00075 0.00109
Cu8 0.00110 -0.00154 -0.00132
Se1 -0.00106 0.00050 -0.00070
Se2 -0.10615 -0.02724 -0.07663
Se3 0.00104 0.00060 0.00080
Se4 0.00430 -0.00234 0.00524
Se5 0.00489 -0.00154 -0.00607
Se6 -0.00245 0.00389 0.00180
Se7 -0.11995 -0.04773 0.09709
Se8 0.00002 0.00059 0.00044
Se9 0.00721 -0.00019 0.00351
Se10 0.00074 -0.00154 -0.00072
Se11 -0.00439 0.00699 0.00088
Se12 0.00007 0.00066 -0.00057

O26 moved by -0.00088 0.01497 0.00000; energy -144627.667042
O1 -0.00009 -0.00086 -0.00051
O2 0.00357 0.00251 0.00240
O3 -0.00201 -0.00020 -0.00186
O4 0.00004 0.00125 0.00051
O5 -0.00072 0.00041 0.00122
O6 0.00077 0.00040 -0.00188
O7 0.00067 -0.00035 -0.00026
O8 -0.00308 0.00570 -0.01335
O9 0.00087 0.00033 -0.00057
O10 -0.00038 0.00005 0.00082
O11 0.00040 0.00461 -0.00127
O12 0.00261 -0.00269 0.00498
O13 -0.00003 0.00045 0.00023
O14 0.00104 -0.00168 -0.00004
O15 -0.00033 0.00046 -0.00065
O16 -0.01099 -0.01045 0.01447
O17 -0.00009 0.00041 -0.00057
O18 -0.00312 0.00261 0.00019
O19 -0.00059 -0.00079 -0.00010
O20 0.00088 0.00307 0.00394
O21 0.00254 -0.00217 -0.00020
O22 -0.00020 0.00066 0.00027
O23 -0.01081 0.00069 -0.01720
O24 0.00078 0.00005 -0.00033
O25 -0.00083 0.00052 -0.00160
O26 -0.03338 -0.07041 0.02069
O27 -0.00068 -0.00016 0.00048
O28 0.00043 -0.00088 0.00273
O29 0.00048 -0.00081 0.00032
O30 -0.00041 -0.00038 -0.00047
O31 -0.00028 0.00274 -0.00075
O32 0.00217 0.00176 -0.00092
Mg1 0.00059 -0.00205 0.00154
Mg2 0.00002 0.00015 -0.00107
Mg3 0.00063 0.00036 -0.00079
Mg4 0.00249 -0.00048 0.00156
Cu1 0.00048 -0.00048 0.00040
Cu2 -0.00084 -0.00026 -0.00043
Cu3 -0.00057 -0.00030 -0.00008
Cu4 -0.00141 -0.00056 -0.00050
Cu5 0.00005 -0.00087 0.00011
Cu6 0.00133 -0.00027 0.00112
Cu7 -0.00100 0.00091 0.00115
Cu8 0.00085 -0.00306 -0.00130
Se1 -0.00032 -0.00125 -0.00067
Se2 0.02170 0.02585 0.02256
Se3 0.00085 -0.00032 0.00154
Se4 -0.00176 0.00319 -0.00292
Se5 -0.00373 0.00251 -0.00022
Se6 0.00080 0.00011 -0.00003
Se7 0.03507 0.04447 -0.03373
Se8 0.00000 -0.00060 0.00021
Se9 0.00076 -0.00066 0.00094
Se10 0.00069 -0.00219 -0.00023
Se11 -0.00574 -0.00136 0.00024
Se12 -0.00019 0.00028 -0.00010

O26 moved by 0.00088 -0.01497 0.00000; energy -144627.667019
O1 -0.00053 0.00017 -0.00030
O2 -0.00007 -0.00182 0.00088
O3 -0.00155 -0.00053 -0.00145
O4 0.00062 -0.00056 0.00029
O5 -0.00070 -0.00100 -0.00026
O6 0.00138 -0.00038 0.00018
O7 -0.00007 -0.00092 -0.00083
O8 0.00103 -0.00553 0.01308
O9 0.00127 -0.00034 0.00044
O10 -0.00021 0.00124 0.00025
O11 -0.00261 -0.00475 0.00308
O12 -0.00110 0.00328 -0.00585
O13 0.00009 -0.00172 0.00128
O14 -0.00244 0.00268 0.00080
O15 0.00056 -0.00232 0.00065
O16 0.01134 0.01032 -0.01470
O17 0.00002 0.00095 0.00163
O18 0.00190 -0.00110 -0.00101
O19 -0.00182 -0.00207 0.00093
O20 -0.00052 -0.00860 -0.00245
O21 -0.00278 0.00405 0.00018
O22 -0.00012 -0.00068 -0.00039
O23 0.01089 0.00034 0.01622
O24 0.00059 -0.00101 -0.00041
O25 -0.00064 0.00006 -0.00053
O26 0.03596 0.07354 -0.02120
O27 -0.00099 -0.00074 0.00076
O28 0.00105 0.00030 -0.00061
O29 0.00070 -0.00070 0.00051
O30 0.00049 -0.00100 -0.00060
O31 -0.00010 0.00263 -0.00086
O32 0.00025 0.00111 0.00010
Mg1 -0.00060 0.00204 -0.00157
Mg2 -0.00003 -0.00018 0.00111
Mg3 -0.00065 -0.00035 0.00080
Mg4 -0.00250 0.00050 -0.00157
Cu1 0.00068 -0.00102 0.00003
Cu2 -0.00030 0.00177 0.00001
Cu3 -0.00084 -0.00089 -0.00056
Cu4 -0.00190 0.00109 -0.00051
Cu5 0.00137 0.00207 0.00053
Cu6 0.00198 -0.00027 -0.00013
Cu7 -0.00133 0.00047 0.00095
Cu8 0.00148 0.00171 -0.00081
Se1 -0.00020 0.00099 -0.00164
Se2 -0.02372 -0.02949 -0.02332
Se3 0.00112 0.00158 0.00066
Se4 0.00158 -0.00444 0.00306
Se5 0.00177 -0.00382 -0.00201
Se6 0.00036 0.00281 0.00017
Se7 -0.03508 -0.04505 0.03613
Se8 0.00019 0.00181 -0.00031
Se9 -0.00102 -0.00027 0.00021
Se10 0.00049 -0.00113 -0.00132
Se11 0.00486 0.00449 0.00128
Se12 0.00041 0.00069 -0.00102

O26 moved by -0.00002 -0.00074 0.01498; energy -144627.665817
O1 -0.00153 0.00071 0.00449
O2 0.00246 0.00100 -0.00188
O3 -0.00217 -0.00075 0.00079
O4 0.00060 0.00100 -0.00352
O5 -0.00035 0.00628 0.00671
O6 0.00280 -0.00227 0.00605
O7 0.00264 0.00152 0.00220
O8 0.01739 -0.03249 0.02589
O9 0.00253 -0.00218 0.00314
O10 0.00046 0.00263 0.00107
O11 -0.00198 -0.00043 -0.00509
O12 -0.01669 0.02567 0.03395
O13 0.00061 0.00249 -0.00006
O14 0.00383 -0.00568 -0.00162
O15 0.00225 -0.00505 0.00412
O16 -0.00798 0.03215 0.03551
O17 -0.00109 -0.00029 0.00816
O18 -0.00589 0.00182 -0.00848
O19 -0.00387 -0.00429 0.00279
O20 0.00109 -0.00298 -0.00319
O21 -0.00373 0.00515 0.00139
O22 -0.00049 0.00116 0.00260
O23 0.00413 -0.04115 0.02566
O24 -0.00045 0.00286 0.00032
O25 -0.00052 -0.00052 0.00639
O26 0.01665 0.02411 -0.22933
O27 0.00025 -0.00055 0.01175
O28 -0.00002 0.00211 -0.01591
O29 0.00026 -0.00143 0.00584
O30 0.00363 -0.00088 -0.00505
O31 -0.00228 0.00542 0.00697
O32 -0.00078 -0.00201 -0.00165
Mg1 -0.00347 0.01255 -0.00248
Mg2 0.00431 -0.01253 -0.00569
Mg3 0.01052 -0.00573 -0.00212
Mg4 -0.00947 0.00340 -0.00802
Cu1 0.00087 -0.00096 -0.00194
Cu2 -0.00109 0.00087 0.00084
Cu3 -0.00093 0.00001 -0.00337
Cu4 -0.00189 0.00110 0.00121
Cu5 0.00133 -0.00161 0.00360
Cu6 0.00316 0.00154 -0.00434
Cu7 -0.00029 0.00206 -0.00245
Cu8 0.00114 0.00479 0.00200
Se1 0.00170 0.00329 -0.01063
Se2 0.03432 0.01184 0.02758
Se3 0.00107 0.00221 -0.00457
Se4 -0.00589 -0.00495 0.01079
Se5 0.00481 0.00246 0.01470
Se6 -0.00261 -0.00903 -0.01018
Se7 -0.05179 -0.02695 0.07412
Se8 -0.00075 0.00136 -0.00672
Se9 0.00010 0.00196 0.01249
Se10 0.00110 -0.00222 -0.00842
Se11 -0.00035 0.00112 0.01432
Se12 0.00232 0.00030 -0.01077

O26 moved by 0.00002 0.00074 -0.01498; energy -144627.665812
O1 0.00091 -0.00141 -0.00529
O2 0.00111 -0.00025 0.00520
O3 -0.00137 0.00002 -0.00409
O4 0.00002 -0.00029 0.00433
O5 -0.00102 -0.00685 -0.00575
O6 -0.00064 0.00229 -0.00774
O7 -0.00206 -0.00281 -0.00328
O8 -0.01955 0.03376 -0.02662
O9 -0.00038 0.00219 -0.00329
O10 -0.00107 -0.00137 0.00000
O11 -0.00016 0.00042 0.00676
O12 0.01798 -0.02425 -0.03367
O13 -0.00054 -0.00373 0.00154
O14 -0.00524 0.00664 0.00237
O15 -0.00202 0.00321 -0.00410
O16 0.00901 -0.03296 -0.03699
O17 0.00102 0.00165 -0.00711
O18 0.00478 -0.00031 0.00765
O19 0.00143 0.00140 -0.00196
O20 -0.00069 -0.00236 0.00484
O21 0.00348 -0.00328 -0.00139
O22 0.00016 -0.00117 -0.00269
O23 -0.00367 0.04150 -0.02598
O24 0.00181 -0.00379 -0.00108
O25 -0.00095 0.00110 -0.00851
O26 -0.02506 -0.02755 0.23266
O27 -0.00188 -0.00035 -0.01047
O28 0.00149 -0.00264 0.01804
O29 0.00089 -0.00008 -0.00498
O30 -0.00356 -0.00045 0.00400
O31 0.00190 -0.00004 -0.00859
O32 0.00316 0.00484 0.00082
Mg1 0.00344 -0.01250 0.00250
Mg2 -0.00436 0.01264 0.00568
Mg3 -0.01044 0.00572 0.00216
Mg4 0.00953 -0.00339 0.00801
Cu1 0.00029 -0.00054 0.00237
Cu2 -0.00008 0.00062 -0.00127
Cu3 -0.00049 -0.00120 0.00273
Cu4 -0.00141 -0.00057 -0.00220
Cu5 0.00009 0.00278 -0.00293
Cu6 0.00018 -0.00205 0.00526
Cu7 -0.00206 -0.00067 0.00458
Cu8 0.00114 -0.00640 -0.00423
Se1 -0.00222 -0.00358 0.00830
Se2 -0.03215 -0.01393 -0.02165
Se3 0.00088 -0.00094 0.00678
Se4 0.00572 0.00371 -0.01075
Se5 -0.00674 -0.00376 -0.01686
Se6 0.00368 0.01185 0.01028
Se7 0.05804 0.03040 -0.08224
Se8 0.00094 -0.00013 0.00658
Se9 -0.00041 -0.00301 -0.01145
Se10 0.00008 -0.00110 0.00686
Se11 -0.00088 0.00232 -0.01276
Se12 -0.00210 0.00067 0.00963

Mg1 moved by 0.01500 0.00000 0.00000; energy -144627.666703
O1 -0.00002 0.00008 -0.00026
O2 -0.00362 0.00126 0.00087
O3 -0.00711 0.00050 -0.00243
O4 0.00061 0.00076 0.00053
O5 -0.00382 0.00256 0.00193
O6 0.01148 0.00901 0.00206
O7 0.00091 0.00037 0.00020
O8 -0.00121 0.00009 -0.00040
O9 0.00094 0.00008 -0.00053
O10 0.00031 0.00165 0.00128
O11 0.00926 0.00881 0.00336
O12 -0.00244 0.00319 0.00096
O13 0.01524 -0.01785 0.00756
O14 -0.00106 -0.00607 -0.00197
O15 0.00005 -0.00202 0.00112
O16 0.00037 -0.00005 -0.00098
O17 -0.00072 0.00081 0.00088
O18 -0.00187 0.00025 -0.00075
O19 0.01112 -0.00450 -0.00558
O20 0.00062 -0.00322 -0.00358
O21 -0.00018 -0.00017 0.00111
O22 0.00004 -0.00006 -0.00108
O23 0.01525 -0.01593 0.00579
O24 0.00035 -0.00696 -0.00272
O25 -0.00081 -0.00290 0.00838
O26 -0.00017 0.00100 -0.00410
O27 -0.00182 0.00008 -0.00277
O28 0.00065 -0.00352 0.01058
O29 -0.00069 -0.00125 0.00009
O30 -0.00065 -0.00055 -0.00018
O31 0.00022 0.00216 -0.00516
O32 0.01608 -0.00120 -0.00799
Mg1 -0.11350 0.02761 -0.00630
Mg2 -0.00175 -0.00100 0.00131
Mg3 0.00398 0.00396 0.00106
Mg4 0.00099 0.00086 -0.00024
Cu1 0.00197 -0.00075 -0.00011
Cu2 0.00082 0.00075 -0.00054
Cu3 0.00174 0.00261 0.00229
Cu4 0.00043 -0.00902 -0.00972
Cu5 0.00317 0.00379 0.00290
Cu6 0.00375 -0.00946 -0.00862
Cu7 -0.00088 0.00104 0.00139
Cu8 0.00146 -0.00034 -0.00071
Se1 -0.00213 -0.00025 0.00095
Se2 0.00112 -0.00658 0.00123
Se3 0.01671 0.01985 -0.00686
Se4 0.00221 -0.00178 -0.00503
Se5 0.01503 0.01877 -0.00927
Se6 0.00235 -0.00358 0.00128
Se7 -0.00165 0.00001 0.00331
Se8 0.00238 -0.00056 -0.00511
Se9 0.00043 -0.00043 0.00049
Se10 0.00228 -0.00787 0.01456
Se11 0.00118 -0.00460 0.01620
Se12 0.00066 0.00053 -0.00064

Mg1 moved by -0.00088 0.01497 0.00000; energy -144627.666452
O1 0.00031 -0.00322 -0.00174
O2 -0.00242 0.00350 -0.00029
O3 -0.00596 0.00276 -0.00358
O4 0.00092 -0.00252 -0.00092
O5 0.00650 -0.01174 -0.00464
O6 0.00812 0.01971 0.00553
O7 0.00093 0.00065 -0.00035
O8 0.00028 -0.00251 0.00156
O9 0.00242 -0.00251 0.00142
O10 0.00032 0.00192 0.00072
O11 0.00566 0.01952 0.00661
O12 0.00794 -0.01110 -0.00560
O13 -0.01860 0.02933 -0.00851
O14 -0.00401 0.00009 0.00183
O15 -0.00010 -0.00128 0.00006
O16 0.00000 0.00165 0.00098
O17 0.00017 -0.00061 -0.00003
O18 0.00042 -0.00075 -0.00036
O19 -0.00193 0.00926 0.00192
O20 0.00098 -0.00090 -0.00279
O21 -0.00033 0.00059 0.00004
O22 -0.00033 0.00163 0.00086
O23 -0.02065 0.03476 -0.01175
O24 -0.00254 -0.00089 0.00103
O25 -0.00061 0.00004 0.00232
O26 0.00146 -0.00160 0.01201
O27 -0.00022 -0.00249 0.01323
O28 0.00084 -0.00052 0.00440
O29 0.00160 -0.00224 0.00047
O30 0.00023 -0.00197 -0.00108
O31 0.00058 0.00447 -0.00436
O32 0.00032 0.01220 0.00119
Mg1 0.03426 -0.14526 0.00534
Mg2 -0.00048 -0.00253 0.00100
Mg3 -0.00488 0.00571 0.00141
Mg4 -0.00107 0.00141 -0.00007
Cu1 0.00022 -0.00070 0.00133
Cu2 -0.00093 0.00080 0.00089
Cu3 0.00153 0.00336 0.00192
Cu4 -0.01030 -0.00029 0.00787
Cu5 0.00293 0.00457 0.00252
Cu6 -0.00707 -0.00090 0.00895
Cu7 -0.00114 0.00167 0.00190
Cu8 0.00120 0.00029 -0.00020
Se1 0.00221 0.00178 -0.00835
Se2 -0.00623 0.03117 -0.01023
Se3 0.00511 -0.00156 -0.00556
Se4 0.00039 -0.00222 -0.00176
Se5 0.00321 -0.00303 -0.00781
Se6 -0.00482 0.03376 -0.00996
Se7 0.00273 0.00205 -0.00605
Se8 0.00059 -0.00100 -0.00190
Se9 -0.00053 0.00224 0.00076
Se10 0.00110 -0.01648 0.00320
Se11 -0.00003 -0.01327 0.00496
Se12 -0.00032 0.00322 -0.00036

Mg1 moved by -0.00002 -0.00074 0.01498; energy -144627.666464
O1 0.00082 -0.00171 -0.00013
O2 -0.00457 0.00150 -0.00290
O3 -0.00815 0.00074 -0.00621
O4 0.00144 -0.00100 0.00066
O5 -0.00512 0.00602 0.00502
O6 0.01005 0.01241 0.01826
O7 -0.00061 -0.00057 -0.00400
O8 -0.00222 0.00030 -0.00204
O9 -0.00006 0.00029 -0.00217
O10 -0.00122 0.00069 -0.00294
O11 0.00672 0.01105 0.01777
O12 -0.00374 0.00664 0.00406
O13 0.00798 -0.01071 0.01094
O14 -0.00273 0.00656 0.00800
O15 -0.00132 0.00131 -0.00450
O16 0.00044 -0.00001 -0.00374
O17 0.00052 0.00029 -0.00218
O18 -0.00024 0.00012 0.00167
O19 -0.00590 0.00146 0.01276
O20 0.00108 -0.00521 -0.00777
O21 -0.00156 0.00317 -0.00453
O22 0.00011 0.00001 -0.00384
O23 0.00779 -0.00912 0.00951
O24 -0.00134 0.00561 0.00722
O25 -0.00068 0.00208 -0.00749
O26 0.00133 0.00213 -0.00370
O27 -0.00032 0.00124 -0.00234
O28 0.00076 0.00150 -0.00542
O29 0.00094 -0.00140 0.00253
O30 0.00059 -0.00107 -0.00324
O31 0.00067 0.00013 -0.00935
O32 -0.00272 0.00445 0.01161
Mg1 -0.00759 0.01196 -0.14493
Mg2 -0.00081 -0.00135 0.00958
Mg3 0.00213 -0.00311 -0.00700
Mg4 0.00023 0.00008 0.00600
Cu1 0.00071 0.00026 0.00194
Cu2 -0.00044 0.00176 0.00150
Cu3 0.00250 0.00488 -0.00446
Cu4 -0.00973 0.00838 0.00193
Cu5 0.00392 0.00606 -0.00379
Cu6 -0.00656 0.00793 0.00290
Cu7 -0.00037 0.00150 0.00326
Cu8 0.00196 0.00010 0.00116
Se1 -0.00074 -0.00071 0.00393
Se2 0.00160 -0.01521 0.00081
Se3 -0.00163 -0.01446 0.00009
Se4 0.00111 -0.00302 0.00930
Se5 -0.00349 -0.01573 -0.00208
Se6 0.00278 -0.01233 0.00086
Se7 -0.00024 -0.00044 0.00632
Se8 0.00129 -0.00182 0.00916
Se9 -0.00141 -0.00010 0.00158
Se10 0.00932 -0.00882 0.03447
Se11 0.00791 -0.00560 0.03555
Se12 -0.00119 0.00088 0.00043

Mg2 moved by 0.01500 0.00000 0.00000; energy -144627.666499
O1 0.00019 -0.00105 -0.00024
O2 -0.00253 0.00131 0.00249
O3 -0.00600 0.00056 -0.00077
O4 0.00083 -0.00037 0.00056
O5 -0.00080 -0.00009 0.00120
O6 0.00047 -0.00020 0.00104
O7 0.03464 0.00119 0.01358
O8 -0.00332 0.00194 0.00014
O9 -0.00115 0.00187 0.00000
O10 0.03864 0.00351 0.01684
O11 -0.00170 -0.00023 0.00280
O12 0.00061 0.00047 0.00022
O13 0.00026 -0.00091 0.00146
O14 -0.00088 -0.00049 -0.00122
O15 0.00078 -0.01196 0.00202
O16 0.00872 -0.00063 -0.00024
O17 -0.00081 0.00008 0.00011
O18 -0.00086 0.00046 -0.00041
O19 -0.00023 0.00035 -0.00022
O20 0.00699 0.00198 0.00030
O21 0.00050 -0.01021 0.00200
O22 0.00845 -0.00101 -0.00052
O23 0.00019 0.00033 -0.00004
O24 0.00049 -0.00143 -0.00195
O25 -0.00152 -0.00096 -0.01362
O26 -0.00001 0.00043 0.00373
O27 -0.00167 -0.00048 0.00495
O28 -0.00007 -0.00157 -0.01162
O29 0.00032 -0.00105 0.00044
O30 -0.00074 -0.00129 -0.00096
O31 0.00655 0.00725 -0.00124
O32 0.00219 0.00322 -0.00105
Mg1 -0.00175 -0.00059 -0.00084
Mg2 -0.14068 -0.02650 -0.01417
Mg3 0.00087 0.00149 -0.00025
Mg4 0.00451 0.00512 -0.00108
Cu1 0.00321 -0.00167 0.00054
Cu2 0.00206 -0.00019 0.00012
Cu3 -0.00039 -0.00044 -0.00036
Cu4 -0.00181 -0.00015 -0.00095
Cu5 0.00103 0.00074 0.00029
Cu6 0.00150 -0.00068 0.00005
Cu7 -0.00150 0.00262 -0.00045
Cu8 0.00086 0.00126 -0.00255
Se1 0.00053 -0.00233 -0.00405
Se2 -0.00245 -0.00136 -0.00250
Se3 0.00443 -0.00265 0.00710
Se4 0.01844 0.01941 0.01242
Se5 0.00250 -0.00393 0.00494
Se6 -0.00126 0.00152 -0.00236
Se7 0.00096 -0.00217 -0.00179
Se8 0.01821 0.02044 0.01205
Se9 -0.00075 0.00087 0.00175
Se10 0.00222 -0.00346 -0.01488
Se11 0.00125 -0.00020 -0.01342
Se12 -0.00052 0.00183 0.00061

Mg2 moved by -0.00088 0.01497 0.00000; energy -144627.667028
O1 -0.00011 -0.00211 -0.00037
O2 -0.00491 0.00327 0.00229
O3 -0.00848 0.00253 -0.00103
O4 0.00052 -0.00143 0.00043
O5 0.00030 -0.00213 -0.00172
O6 0.00106 0.00108 0.00447
O7 -0.00042 0.00485 -0.00020
O8 0.00486 -0.01133 0.00143
O9 0.00697 -0.01136 0.00129
O10 -0.00133 0.00611 0.00074
O11 -0.00110 0.00106 0.00621
O12 0.00172 -0.00158 -0.00272
O13 0.00016 0.00159 0.00049
O14 -0.00106 0.00048 0.00017
O15 -0.00216 -0.00252 0.00014
O16 -0.00528 -0.00314 -0.00486
O17 0.00026 -0.00151 0.00168
O18 -0.00088 -0.00073 -0.00040
O19 -0.00018 0.00037 0.00038
O20 0.00214 0.02141 -0.00685
O21 -0.00247 -0.00058 0.00008
O22 -0.00489 -0.00470 -0.00565
O23 0.00010 0.00285 -0.00102
O24 0.00032 -0.00049 -0.00060
O25 -0.00101 0.00081 -0.00531
O26 0.00127 0.00064 -0.01351
O27 -0.00041 -0.00026 -0.01215
O28 0.00045 0.00025 -0.00312
O29 0.00030 -0.00223 0.00045
O30 0.00032 -0.00287 0.00061
O31 0.00207 0.02742 -0.00968
O32 0.00223 0.00323 -0.00045
Mg1 -0.00089 -0.00256 -0.00143
Mg2 -0.01817 -0.07137 0.01883
Mg3 -0.00112 0.00143 0.00045
Mg4 -0.00304 0.00501 -0.00299
Cu1 0.00126 -0.00066 -0.00031
Cu2 0.00011 0.00086 -0.00075
Cu3 -0.00018 0.00024 -0.00094
Cu4 -0.00208 0.00004 -0.00107
Cu5 0.00123 0.00144 -0.00028
Cu6 0.00122 -0.00050 -0.00007
Cu7 0.00118 0.00824 -0.00130
Cu8 0.00349 0.00683 -0.00334
Se1 -0.00421 0.02473 0.01349
Se2 0.00204 -0.00086 0.00700
Se3 0.00165 -0.00208 0.00317
Se4 0.00735 0.00117 0.00659
Se5 -0.00032 -0.00334 0.00092
Se6 0.00318 0.00202 0.00707
Se7 -0.00384 0.02526 0.01598
Se8 0.00748 0.00262 0.00646
Se9 0.00020 0.00291 0.00064
Se10 0.00688 -0.01876 -0.01007
Se11 0.00578 -0.01551 -0.00877
Se12 0.00043 0.00389 -0.00050

Mg2 moved by -0.00002 -0.00074 0.01498; energy -144627.666469
O1 -0.00131 0.00125 -0.00130
O2 0.01025 -0.00042 -0.00064
O3 0.00663 -0.00117 -0.00395
O4 -0.00068 0.00196 -0.00049
O5 0.00069 -0.00149 -0.00255
O6 0.00154 0.00291 -0.01030
O7 0.01299 -0.00015 0.01374
O8 0.00208 -0.00485 0.00176
O9 0.00424 -0.00491 0.00163
O10 0.01284 0.00123 0.01477
O11 -0.00060 0.00292 -0.00854
O12 0.00211 -0.00093 -0.00353
O13 0.00003 -0.00050 -0.00374
O14 0.00096 -0.00239 -0.00497
O15 0.00222 -0.00740 0.00634
O16 -0.00136 -0.00579 0.00456
O17 0.00003 0.00083 0.00245
O18 -0.00101 0.00114 -0.00237
O19 -0.00108 -0.00215 -0.00257
O20 -0.00254 -0.02020 0.02182
O21 0.00197 -0.00551 0.00629
O22 -0.00167 -0.00596 0.00438
O23 -0.00004 0.00070 -0.00523
O24 0.00234 -0.00334 -0.00574
O25 -0.00140 -0.00021 -0.00706
O26 0.00055 -0.00068 -0.00571
O27 -0.00111 -0.00156 -0.00454
O28 0.00004 -0.00080 -0.00486
O29 0.00016 -0.00037 -0.00153
O30 0.00010 -0.00053 0.00141
O31 -0.00222 -0.01285 0.01771
O32 0.00132 0.00069 -0.00339
Mg1 0.00136 0.00121 0.00970
Mg2 -0.01258 0.02171 -0.14385
Mg3 -0.00069 0.00051 0.00528
Mg4 -0.00118 0.00207 -0.00778
Cu1 -0.00041 -0.00299 -0.00003
Cu2 -0.00157 -0.00149 -0.00047
Cu3 -0.00129 -0.00169 0.00246
Cu4 -0.00114 0.00002 0.00189
Cu5 0.00012 -0.00051 0.00312
Cu6 0.00215 -0.00051 0.00288
Cu7 -0.00385 -0.00489 -0.00150
Cu8 -0.00153 -0.00627 -0.00362
Se1 -0.00179 0.00951 0.00394
Se2 0.00013 0.00006 0.00666
Se3 0.00021 0.00342 0.00986
Se4 0.00236 0.01068 -0.00087
Se5 -0.00175 0.00219 0.00762
Se6 0.00131 0.00290 0.00683
Se7 -0.00130 0.00977 0.00621
Se8 0.00247 0.01192 -0.00092
Se9 0.00143 -0.00052 0.00070
Se10 -0.01536 0.00491 0.03818
Se11 -0.01683 0.00810 0.04029
Se12 0.00165 0.00046 -0.00041

Mg3 moved by 0.01500 0.00000 0.00000; energy -144627.666493
O1 -0.00004 -0.00131 -0.00234
O2 0.00290 -0.00011 0.00109
O3 -0.00067 -0.00085 -0.00222
O4 0.00053 -0.00059 -0.00149
O5 0.03030 -0.00858 -0.00288
O6 0.00062 0.00068 -0.00031
O7 0.00032 -0.00073 -0.00077
O8 -0.00006 -0.00133 0.00113
O9 0.00207 -0.00132 0.00099
O10 -0.00029 0.00054 0.00030
O11 -0.00153 0.00067 0.00140
O12 0.03670 -0.00941 -0.00507
O13 -0.00180 0.01186 -0.00055
O14 0.01234 0.00957 0.00128
O15 0.00010 -0.00059 -0.00012
O16 -0.00020 0.00142 0.00200
O17 0.00030 0.00078 0.00058
O18 0.00629 0.00273 -0.00281
O19 -0.00234 -0.00394 -0.00064
O20 0.00018 -0.00202 0.00128
O21 -0.00014 0.00126 -0.00014
O22 -0.00053 0.00139 0.00188
O23 -0.00192 0.01325 -0.00203
O24 0.01369 0.00911 0.00067
O25 -0.00131 0.00062 -0.00445
O26 -0.00023 0.00104 0.00996
O27 -0.00184 0.00012 0.01108
O28 0.00016 0.00003 -0.00238
O29 0.00752 0.00140 -0.00241
O30 0.00035 -0.00056 -0.00054
O31 -0.00021 0.00334 -0.00034
O32 0.00004 -0.00116 -0.00147
Mg1 0.00398 -0.00465 0.00191
Mg2 0.00087 -0.00107 -0.00074
Mg3 -0.14158 -0.00380 0.00805
Mg4 -0.00118 0.00024 -0.00049
Cu1 0.00003 -0.00051 0.00011
Cu2 -0.00113 0.00098 -0.00032
Cu3 -0.00162 0.00425 -0.00595
Cu4 -0.00182 -0.00053 0.00120
Cu5 -0.00030 0.00543 -0.00531
Cu6 0.00147 -0.00107 0.00221
Cu7 -0.00106 0.00102 0.00096
Cu8 0.00126 -0.00036 -0.00114
Se1 0.00219 0.00176 -0.00747
Se2 0.02045 -0.01665 -0.01027
Se3 -0.00196 0.00275 0.00631
Se4 -0.00147 -0.00081 0.00149
Se5 -0.00401 0.00166 0.00423
Se6 0.02116 -0.01358 -0.00991
Se7 0.00273 0.00205 -0.00521
Se8 -0.00126 0.00040 0.00135
Se9 0.00160 -0.00087 0.01099
Se10 -0.00004 -0.00370 -0.00204
Se11 -0.00122 -0.00039 -0.00050
Se12 0.00161 0.00013 0.00984

Mg3 moved by -0.00088 0.01497 0.00000; energy -144627.666656
O1 0.00190 -0.00068 0.00078
O2 0.00443 -0.00264 0.00007
O3 0.00088 -0.00339 -0.00325
O4 0.00249 0.00004 0.00158
O5 -0.00535 0.00674 0.00198
O6 0.00070 -0.00250 0.00088
O7 -0.00103 -0.00287 -0.00230
O8 -0.00218 0.00220 -0.00017
O9 -0.00003 0.00219 -0.00030
O10 -0.00163 -0.00159 -0.00122
O11 -0.00145 -0.00253 0.00259
O12 -0.00389 0.00735 0.00096
O13 -0.00033 -0.00354 0.00141
O14 0.01118 0.01391 -0.00029
O15 -0.00034 0.00116 -0.00084
O16 0.00052 -0.00023 -0.00041
O17 0.00040 0.00049 0.00353
O18 0.00230 0.01487 -0.01495
O19 -0.00736 -0.01398 0.00042
O20 0.00036 -0.00449 0.00088
O21 -0.00057 0.00300 -0.00085
O22 0.00018 -0.00022 -0.00050
O23 -0.00042 -0.00239 -0.00006
O24 0.01379 0.01588 -0.00014
O25 -0.00137 0.00082 -0.01343
O26 0.00121 0.00078 -0.00699
O27 -0.00043 -0.00010 -0.00566
O28 0.00011 0.00024 -0.01123
O29 0.00350 0.01352 -0.01374
O30 0.00046 -0.00085 0.00241
O31 -0.00002 0.00088 -0.00074
O32 -0.00493 -0.01120 -0.00043
Mg1 0.00372 0.00621 -0.00292
Mg2 0.00144 0.00158 0.00063
Mg3 0.00440 -0.11968 0.02442
Mg4 0.00047 -0.00278 -0.00100
Cu1 0.00054 0.00099 -0.00025
Cu2 -0.00062 0.00248 -0.00069
Cu3 0.00503 0.00574 -0.01090
Cu4 -0.00218 0.00341 -0.00092
Cu5 0.00651 0.00694 -0.01041
Cu6 0.00112 0.00288 0.00007
Cu7 -0.00081 0.00051 0.00000
Cu8 0.00152 -0.00088 -0.00210
Se1 -0.00063 -0.00278 0.00291
Se2 -0.00569 0.00243 0.00549
Se3 0.00016 0.03056 0.02390
Se4 -0.00169 0.00042 0.00687
Se5 -0.00194 0.02902 0.02153
Se6 -0.00463 0.00513 0.00560
Se7 -0.00014 -0.00251 0.00529
Se8 -0.00151 0.00161 0.00680
Se9 -0.00667 -0.00467 -0.00620
Se10 -0.00189 0.00143 -0.00111
Se11 -0.00305 0.00477 0.00043
Se12 -0.00658 -0.00370 -0.00746

Mg3 moved by -0.00002 -0.00074 0.01498; energy -144627.666223
O1 -0.00745 0.00398 -0.00063
O2 0.00213 0.00180 0.00082
O3 -0.00143 0.00109 -0.00247
O4 -0.00676 0.00465 0.00017
O5 -0.00534 0.00208 0.00858
O6 0.00051 -0.00015 0.00135
O7 -0.00044 -0.00071 -0.00279
O8 -0.00190 -0.00075 -0.00298
O9 0.00026 -0.00077 -0.00311
O10 -0.00105 0.00056 -0.00172
O11 -0.00164 -0.00016 0.00303
O12 -0.00418 0.00270 0.00771
O13 -0.00042 -0.00490 0.00389
O14 0.00040 -0.00010 0.01021
O15 0.00003 -0.00072 -0.00445
O16 -0.00034 -0.00235 -0.00312
O17 0.00027 0.00391 -0.01016
O18 -0.00588 -0.01615 0.04347
O19 -0.00277 -0.00313 0.00156
O20 0.00063 -0.00197 -0.00136
O21 -0.00021 0.00116 -0.00448
O22 -0.00068 -0.00237 -0.00321
O23 -0.00049 -0.00372 0.00242
O24 0.00169 -0.00118 0.00944
O25 -0.00064 -0.00079 -0.00360
O26 0.00245 -0.00026 -0.00258
O27 0.00084 -0.00117 -0.00123
O28 0.00082 -0.00135 -0.00155
O29 -0.00447 -0.01977 0.04986
O30 0.00031 0.00256 -0.01128
O31 0.00024 0.00341 -0.00297
O32 -0.00038 -0.00035 0.00072
Mg1 0.00086 0.00118 -0.00679
Mg2 -0.00032 0.00036 0.00527
Mg3 0.00835 0.03094 -0.17625
Mg4 -0.00110 0.00241 0.00971
Cu1 0.00049 -0.00300 0.00132
Cu2 -0.00067 -0.00149 0.00088
Cu3 -0.00776 -0.01129 -0.00188
Cu4 -0.00066 -0.00143 -0.00202
Cu5 -0.00629 -0.01002 -0.00120
Cu6 0.00265 -0.00198 -0.00105
Cu7 -0.00110 0.00017 0.00372
Cu8 0.00123 -0.00121 0.00161
Se1 -0.00007 0.00176 0.00388
Se2 -0.00510 0.00410 -0.00068
Se3 0.00201 0.00982 0.00420
Se4 -0.00003 -0.00104 0.00639
Se5 0.00004 0.00857 0.00214
Se6 -0.00402 0.00692 -0.00066
Se7 0.00043 0.00200 0.00626
Se8 0.00016 0.00018 0.00624
Se9 0.02380 -0.00136 0.02945
Se10 0.00000 -0.00174 -0.00020
Se11 -0.00118 0.00159 0.00137
Se12 0.02415 -0.00052 0.02872

Mg4 moved by 0.01500 0.00000 0.00000; energy -144627.666721
O1 -0.00316 0.00090 0.00061
O2 0.00363 -0.00012 0.00200
O3 0.00005 -0.00086 -0.00130
O4 -0.00260 0.00161 0.00145
O5 0.00003 -0.00148 -0.00055
O6 0.00115 0.00022 -0.00099
O7 -0.00162 -0.00472 -0.00072
O8 0.00843 0.00223 0.00534
O9 0.00842 0.00264 0.00384
O10 -0.00223 -0.00352 0.00035
O11 -0.00100 0.00021 0.00071
O12 0.00146 -0.00093 -0.00154
O13 -0.00031 0.00060 -0.00027
O14 -0.00075 0.00100 0.00115
O15 0.02043 0.01584 -0.00671
O16 -0.00098 0.00721 0.00210
O17 0.01033 -0.00886 -0.00945
O18 0.00164 -0.00001 0.00346
O19 -0.00122 -0.00171 0.00083
O20 0.00014 -0.00221 0.00041
O21 0.02009 0.01674 -0.00634
O22 -0.00126 0.00714 0.00201
O23 -0.00038 0.00185 -0.00178
O24 0.00063 0.00004 0.00039
O25 -0.00040 -0.00080 0.00321
O26 0.00036 0.00294 -0.01007
O27 -0.00129 0.00200 -0.00871
O28 0.00108 -0.00139 0.00538
O29 0.00279 -0.00151 0.00428
O30 0.01043 -0.01003 -0.01010
O31 -0.00025 0.00315 -0.00119
O32 0.00119 0.00115 0.00001
Mg1 0.00099 -0.00101 0.00018
Mg2 0.00451 -0.00279 -0.00131
Mg3 -0.00118 0.00040 -0.00109
Mg4 -0.11106 -0.02003 0.02927
Cu1 -0.00146 -0.00319 0.00032
Cu2 -0.00263 -0.00173 -0.00013
Cu3 -0.00107 -0.00057 -0.00031
Cu4 -0.00170 0.00023 -0.00049
Cu5 0.00034 0.00062 0.00034
Cu6 0.00159 -0.00031 0.00051
Cu7 0.00312 0.00871 0.00726
Cu8 0.00548 0.00742 0.00525
Se1 0.01459 -0.01846 0.00520
Se2 0.00189 -0.00007 0.00554
Se3 -0.00089 0.00078 -0.00094
Se4 -0.00489 0.00606 -0.00422
Se5 -0.00286 -0.00047 -0.00316
Se6 0.00304 0.00279 0.00561
Se7 0.01538 -0.01834 0.00774
Se8 -0.00459 0.00708 -0.00424
Se9 0.00460 0.00296 -0.01482
Se10 -0.00080 -0.00331 0.00003
Se11 -0.00198 0.00000 0.00159
Se12 0.00473 0.00387 -0.01591

Mg4 moved by -0.00088 0.01497 0.00000; energy -144627.666389
O1 0.00353 -0.00043 -0.00387
O2 0.00470 -0.00298 0.00279
O3 0.00115 -0.00373 -0.00050
O4 0.00413 0.00026 -0.00304
O5 -0.00135 0.00103 0.00072
O6 0.00112 -0.00138 -0.00075
O7 -0.00498 -0.01090 -0.00274
O8 0.00014 0.01024 0.00090
O9 0.00233 0.01031 0.00082
O10 -0.00555 -0.00971 -0.00168
O11 -0.00104 -0.00139 0.00094
O12 0.00007 0.00159 -0.00027
O13 0.00020 -0.00100 0.00070
O14 -0.00068 0.00145 0.00115
O15 0.02027 0.02695 -0.00963
O16 0.00092 -0.00036 0.00150
O17 -0.00823 0.02688 0.01587
O18 -0.00226 0.00281 -0.00552
O19 -0.00268 -0.00440 0.00134
O20 -0.00067 -0.00526 -0.00071
O21 0.01825 0.02573 -0.00825
O22 0.00063 -0.00032 0.00145
O23 0.00013 0.00023 -0.00079
O24 0.00069 0.00051 0.00040
O25 -0.00058 -0.00166 0.01082
O26 0.00080 -0.00020 0.00331
O27 -0.00085 -0.00108 0.00453
O28 0.00090 -0.00223 0.01291
O29 -0.00109 0.00131 -0.00470
O30 -0.00868 0.02590 0.01603
O31 -0.00105 0.00010 -0.00232
O32 -0.00027 -0.00154 0.00051
Mg1 0.00080 0.00152 0.00015
Mg2 0.00485 0.00547 0.00242
Mg3 0.00030 -0.00279 0.00233
Mg4 -0.01356 -0.15640 -0.01293
Cu1 0.00093 0.00572 0.00375
Cu2 -0.00024 0.00723 0.00337
Cu3 -0.00029 -0.00034 0.00048
Cu4 -0.00196 0.00137 0.00060
Cu5 0.00113 0.00084 0.00113
Cu6 0.00134 0.00084 0.00159
Cu7 0.00499 -0.00093 0.00605
Cu8 0.00734 -0.00238 0.00397
Se1 -0.00291 0.00023 -0.00700
Se2 -0.00115 -0.00301 -0.00264
Se3 -0.00115 0.00386 -0.00475
Se4 -0.00178 0.03375 -0.01692
Se5 -0.00310 0.00261 -0.00693
Se6 0.00003 -0.00014 -0.00250
Se7 -0.00233 0.00066 -0.00462
Se8 -0.00136 0.03526 -0.01721
Se9 -0.00402 -0.01314 0.00905
Se10 -0.00143 0.00096 -0.00048
Se11 -0.00259 0.00429 0.00108
Se12 -0.00386 -0.01224 0.00809

Mg4 moved by -0.00002 -0.00074 0.01498; energy -144627.666378
O1 0.00403 -0.00329 -0.00602
O2 0.00110 0.00019 0.00106
O3 -0.00247 -0.00054 -0.00226
O4 0.00461 -0.00262 -0.00518
O5 0.00075 -0.00117 -0.00374
O6 0.00093 -0.00007 -0.00316
O7 0.00337 0.00453 0.00225
O8 0.00189 0.00147 0.01108
O9 0.00334 0.00160 0.01061
O10 0.00275 0.00573 0.00331
O11 -0.00122 -0.00009 -0.00146
O12 0.00216 -0.00060 -0.00472
O13 0.00067 0.00181 -0.00301
O14 0.00014 -0.00146 -0.00466
O15 -0.00830 -0.00871 0.01338
O16 0.00102 0.00595 0.00499
O17 -0.01170 0.01861 0.02886
O18 -0.00347 0.00052 -0.00879
O19 -0.00081 -0.00183 -0.00190
O20 0.00015 -0.00258 0.00307
O21 -0.00869 -0.00721 0.01335
O22 0.00070 0.00594 0.00489
O23 0.00060 0.00305 -0.00450
O24 0.00152 -0.00243 -0.00544
O25 -0.00148 0.00199 -0.00549
O26 0.00065 0.00203 -0.00872
O27 -0.00099 0.00113 -0.00748
O28 -0.00001 0.00141 -0.00329
O29 -0.00231 -0.00097 -0.00795
O30 -0.01299 0.01909 0.03044
O31 -0.00024 0.00279 0.00144
O32 0.00159 0.00102 -0.00272
Mg1 -0.00028 -0.00016 0.00598
Mg2 -0.00134 -0.00332 -0.00805
Mg3 -0.00050 -0.00089 0.00955
Mg4 0.03041 -0.00346 -0.15716
Cu1 0.00271 0.00604 0.00080
Cu2 0.00153 0.00756 0.00036
Cu3 0.00000 0.00013 0.00270
Cu4 -0.00204 0.00104 0.00176
Cu5 0.00142 0.00132 0.00335
Cu6 0.00126 0.00051 0.00275
Cu7 0.00229 0.00656 -0.00038
Cu8 0.00465 0.00520 -0.00254
Se1 0.00153 -0.01321 0.00020
Se2 0.00009 -0.00188 0.00893
Se3 0.00124 0.00190 0.00800
Se4 0.00008 -0.01608 0.00299
Se5 -0.00073 0.00065 0.00576
Se6 0.00125 0.00099 0.00907
Se7 0.00214 -0.01294 0.00255
Se8 0.00032 -0.01488 0.00298
Se9 -0.01273 -0.00489 0.03101
Se10 0.00143 -0.00237 0.00003
Se11 0.00025 0.00096 0.00156
Se12 -0.01227 -0.00406 0.02954

Cu1 moved by 0.01500 0.00000 0.00000; energy -144627.666816
O1 -0.00011 -0.00096 0.00092
O2 0.00205 0.00026 0.00162
O3 0.02909 0.03903 0.00945
O4 0.00028 0.00037 0.00039
O5 -0.00076 -0.00026 0.00028
O6 -0.00049 0.00280 -0.00267
O7 0.00148 0.00371 -0.00089
O8 -0.00136 -0.00019 -0.00030
O9 0.00246 -0.00087 -0.00054
O10 0.00022 0.00067 0.00136
O11 -0.00110 0.00003 0.00093
O12 0.00086 -0.00010 -0.00035
O13 -0.00028 -0.00087 0.00060
O14 0.00002 0.00024 -0.00073
O15 0.00104 -0.00111 -0.00008
O16 -0.00077 -0.00026 -0.00032
O17 0.02850 0.04118 0.01521
O18 -0.00050 0.00080 -0.00041
O19 0.00009 -0.00083 0.00015
O20 0.00004 -0.00266 0.00067
O21 0.00053 0.00111 -0.00010
O22 -0.00058 -0.00051 0.00021
O23 -0.00091 0.00003 0.00082
O24 0.00151 -0.00047 -0.00046
O25 -0.00031 0.00034 -0.00023
O26 0.00086 0.00035 -0.00035
O27 -0.00111 -0.00074 0.00012
O28 0.00082 -0.00036 0.00160
O29 0.00073 -0.00143 0.00157
O30 0.00016 -0.00062 -0.00057
O31 -0.00136 0.00650 -0.00126
O32 0.00108 0.00120 -0.00052
Mg1 0.00140 -0.00028 0.00013
Mg2 0.00263 0.00083 -0.00093
Mg3 -0.00055 -0.00007 -0.00008
Mg4 -0.00201 0.00020 0.00209
Cu1 -0.09875 -0.10898 -0.02953
Cu2 -0.00069 0.00082 -0.00019
Cu3 0.00297 -0.00602 0.00957
Cu4 -0.00165 0.00033 -0.00042
Cu5 0.00067 0.00060 0.00033
Cu6 0.00748 -0.00099 -0.00544
Cu7 0.00635 -0.00412 0.00034
Cu8 0.00124 -0.00062 -0.00092
Se1 0.00048 -0.00089 -0.00121
Se2 -0.00036 -0.00055 -0.00048
Se3 -0.00280 0.00037 0.00242
Se4 -0.00174 -0.00032 -0.00183
Se5 -0.00156 -0.00001 -0.00129
Se6 0.00125 0.00191 0.00054
Se7 0.00099 0.00039 0.00110
Se8 -0.00595 -0.00190 -0.00336
Se9 -0.00008 -0.00067 0.00046
Se10 0.02824 0.01524 0.01029
Se11 -0.00072 0.00155 0.00076
Se12 0.00097 0.01680 -0.00843

Cu1 moved by -0.01500 0.00000 0.00000; energy -144627.666789
O1 -0.00038 0.00012 -0.00174
O2 0.00151 0.00048 0.00169
O3 -0.03330 -0.04187 -0.01351
O4 0.00035 0.00032 0.00042
O5 -0.00066 -0.00030 0.00070
O6 0.00266 -0.00270 0.00086
O7 -0.00083 -0.00487 -0.00020
O8 -0.00076 0.00019 0.00045
O9 -0.00031 0.00083 0.00042
O10 -0.00082 0.00061 -0.00028
O11 -0.00105 -0.00004 0.00077
O12 0.00056 0.00065 -0.00065
O13 0.00035 -0.00037 0.00090
O14 -0.00140 0.00072 0.00149
O15 -0.00080 -0.00069 0.00011
O16 0.00111 0.00026 0.00040
O17 -0.02892 -0.03841 -0.01398
O18 -0.00068 0.00070 -0.00044
O19 -0.00248 -0.00196 0.00069
O20 0.00034 -0.00270 0.00094
O21 -0.00077 0.00072 0.00006
O22 0.00025 0.00048 -0.00031
O23 0.00084 0.00120 -0.00230
O24 -0.00011 -0.00049 -0.00030
O25 -0.00116 0.00024 -0.00188
O26 0.00080 0.00055 -0.00092
O27 -0.00056 -0.00017 0.00116
O28 0.00065 -0.00022 0.00052
O29 0.00030 -0.00020 -0.00079
O30 -0.00010 -0.00075 -0.00049
O31 0.00087 -0.00099 -0.00008
O32 0.00134 0.00167 -0.00031
Mg1 -0.00139 0.00027 -0.00012
Mg2 -0.00263 -0.00085 0.00096
Mg3 0.00055 0.00007 0.00010
Mg4 0.00208 -0.00024 -0.00217
Cu1 0.10171 0.10812 0.03108
Cu2 -0.00047 0.00068 -0.00024
Cu3 -0.00446 0.00502 -0.01061
Cu4 -0.00165 0.00020 -0.00058
Cu5 0.00074 0.00059 0.00032
Cu6 -0.00385 0.00042 0.00597
Cu7 -0.00950 0.00595 0.00198
Cu8 0.00109 -0.00077 -0.00119
Se1 -0.00103 0.00068 -0.00117
Se2 -0.00081 -0.00230 0.00036
Se3 0.00468 0.00088 -0.00015
Se4 0.00155 -0.00089 0.00195
Se5 -0.00041 -0.00126 -0.00092
Se6 -0.00009 0.00097 -0.00041
Se7 -0.00051 -0.00010 0.00126
Se8 0.00604 0.00308 0.00317
Se9 -0.00014 -0.00029 0.00066
Se10 -0.02688 -0.01924 -0.01215
Se11 -0.00045 0.00176 0.00079
Se12 -0.00103 -0.01576 0.00767

Cu1 moved by -0.00088 0.01497 0.00000; energy -144627.665346
O1 -0.00234 0.00179 0.00309
O2 0.00160 0.00061 0.00187
O3 0.03187 0.12363 0.03009
O4 0.00034 0.00015 0.00038
O5 0.00022 -0.00143 0.00054
O6 -0.00128 0.00327 -0.00433
O7 -0.00040 -0.00544 0.00018
O8 -0.00225 -0.00035 -0.00171
O9 0.00274 -0.00133 0.00042
O10 0.00098 0.00268 0.00181
O11 -0.00101 0.00009 0.00080
O12 0.00035 0.00022 -0.00001
O13 -0.00015 -0.00197 0.00067
O14 -0.00107 0.00147 0.00185
O15 0.00215 -0.00806 0.00125
O16 0.00010 0.00137 0.00029
O17 0.03582 0.12058 0.04582
O18 -0.00070 0.00048 -0.00045
O19 -0.00118 0.00006 0.00109
O20 0.00031 -0.00260 0.00147
O21 -0.00009 0.00338 -0.00075
O22 -0.00077 -0.00259 -0.00059
O23 0.00007 0.00139 -0.00118
O24 0.00206 -0.00247 -0.00169
O25 -0.00038 -0.00141 -0.00293
O26 0.00091 0.00073 -0.00085
O27 -0.00111 -0.00147 0.00074
O28 0.00066 0.00013 0.00151
O29 0.00124 0.00096 0.00431
O30 0.00008 -0.00107 -0.00079
O31 -0.00330 0.00568 0.00131
O32 0.00168 0.00205 -0.00073
Mg1 -0.00008 0.00006 0.00102
Mg2 -0.00107 0.00000 -0.00220
Mg3 0.00027 0.00176 -0.00216
Mg4 -0.00234 0.00635 0.00702
Cu1 -0.10152 -0.30049 -0.06372
Cu2 -0.00050 0.00093 -0.00037
Cu3 -0.00699 -0.00227 -0.00824
Cu4 -0.00163 0.00029 -0.00050
Cu5 0.00073 0.00073 0.00058
Cu6 0.00193 -0.00267 -0.00118
Cu7 -0.00603 -0.00003 0.00157
Cu8 0.00103 -0.00008 -0.00121
Se1 -0.00050 0.00430 -0.00095
Se2 -0.00049 -0.00210 -0.00031
Se3 -0.00173 0.00355 0.00590
Se4 -0.00014 -0.00535 0.00012
Se5 -0.00102 -0.00203 -0.00166
Se6 0.00007 0.00372 0.00031
Se7 0.00090 -0.00113 0.00217
Se8 -0.00177 0.01559 -0.00226
Se9 -0.00023 -0.00033 0.00078
Se10 0.03252 0.00190 0.00695
Se11 -0.00043 0.00119 0.00039
Se12 0.02188 0.03560 -0.02554

Cu1 moved by 0.00088 -0.01497 0.00000; energy -144627.665377
O1 0.00180 -0.00260 -0.00393
O2 0.00196 0.00013 0.00143
O3 -0.04038 -0.13335 -0.03710
O4 0.00029 0.00054 0.00042
O5 -0.00163 0.00086 0.00044
O6 0.00351 -0.00311 0.00256
O7 0.00107 0.00417 -0.00121
O8 0.00010 0.00036 0.00184
O9 -0.00059 0.00136 -0.00054
O10 -0.00157 -0.00140 -0.00072
O11 -0.00115 -0.00010 0.00090
O12 0.00107 0.00033 -0.00098
O13 0.00021 0.00073 0.00081
O14 -0.00031 -0.00051 -0.00110
O15 -0.00195 0.00628 -0.00124
O16 0.00023 -0.00136 -0.00018
O17 -0.03190 -0.10925 -0.04103
O18 -0.00048 0.00102 -0.00040
O19 -0.00123 -0.00292 -0.00029
O20 0.00008 -0.00276 0.00014
O21 -0.00014 -0.00154 0.00077
O22 0.00044 0.00259 0.00051
O23 -0.00013 -0.00015 -0.00033
O24 -0.00068 0.00153 0.00094
O25 -0.00111 0.00200 0.00085
O26 0.00075 0.00017 -0.00042
O27 -0.00055 0.00055 0.00053
O28 0.00082 -0.00072 0.00060
O29 -0.00026 -0.00241 -0.00362
O30 -0.00001 -0.00030 -0.00026
O31 0.00291 -0.00021 -0.00283
O32 0.00074 0.00082 -0.00010
Mg1 0.00009 -0.00007 -0.00099
Mg2 0.00110 0.00001 0.00218
Mg3 -0.00027 -0.00174 0.00215
Mg4 0.00233 -0.00629 -0.00695
Cu1 0.10385 0.29743 0.06457
Cu2 -0.00066 0.00057 -0.00006
Cu3 0.00544 0.00102 0.00737
Cu4 -0.00167 0.00024 -0.00050
Cu5 0.00069 0.00046 0.00007
Cu6 0.00139 0.00217 0.00220
Cu7 0.00349 0.00144 0.00058
Cu8 0.00130 -0.00130 -0.00089
Se1 -0.00002 -0.00456 -0.00140
Se2 -0.00068 -0.00077 0.00020
Se3 0.00367 -0.00232 -0.00374
Se4 -0.00010 0.00416 0.00004
Se5 -0.00094 0.00076 -0.00054
Se6 0.00109 -0.00084 -0.00018
Se7 -0.00039 0.00139 0.00017
Se8 0.00198 -0.01461 0.00215
Se9 0.00000 -0.00064 0.00035
Se10 -0.03184 -0.00563 -0.00865
Se11 -0.00074 0.00213 0.00117
Se12 -0.02102 -0.03378 0.02422

Cu1 moved by -0.00002 -0.00074 0.01498; energy -144627.667041
O1 -0.00271 0.00245 0.00110
O2 0.00145 0.00056 0.00096
O3 0.00987 0.03169 0.01971
O4 0.00037 0.00026 0.00012
O5 -0.00116 0.00033 0.00037
O6 0.00332 0.00180 -0.00088
O7 0.00112 0.00388 0.00028
O8 -0.00119 -0.00048 -0.00015
O9 0.00118 0.00038 0.00056
O10 -0.00081 0.00011 -0.00015
O11 -0.00121 0.00012 0.00008
O12 0.00084 0.00045 -0.00101
O13 0.00001 -0.00081 0.00054
O14 0.00008 -0.00043 -0.00184
O15 0.00044 0.00033 0.00014
O16 -0.00050 -0.00086 -0.00116
O17 0.00761 0.02659 0.03465
O18 -0.00076 0.00080 -0.00097
O19 -0.00251 -0.00179 0.00128
O20 0.00026 -0.00263 0.00024
O21 -0.00107 0.00343 -0.00007
O22 -0.00035 0.00039 0.00049
O23 0.00026 0.00162 -0.00271
O24 0.00109 -0.00112 -0.00087
O25 -0.00042 -0.00038 0.00187
O26 0.00076 0.00061 -0.00277
O27 -0.00099 -0.00064 0.00166
O28 0.00042 0.00007 -0.00224
O29 0.00204 -0.00374 0.00236
O30 0.00018 -0.00081 -0.00094
O31 -0.00131 0.00231 0.00187
O32 0.00120 0.00129 -0.00110
Mg1 -0.00033 0.00108 0.00172
Mg2 0.00037 -0.00052 -0.00018
Mg3 -0.00012 -0.00056 0.00117
Mg4 0.00024 0.00327 0.00035
Cu1 -0.02400 -0.05161 -0.07107
Cu2 -0.00055 0.00059 0.00000
Cu3 0.00594 -0.00726 0.01426
Cu4 -0.00168 0.00034 -0.00023
Cu5 0.00071 0.00053 0.00075
Cu6 -0.00359 -0.00072 0.00632
Cu7 -0.00261 0.00113 -0.00071
Cu8 0.00119 -0.00064 -0.00090
Se1 0.00011 0.00029 -0.00223
Se2 -0.00010 -0.00244 0.00207
Se3 0.00014 0.00406 0.00079
Se4 0.00200 -0.00318 0.00512
Se5 -0.00039 -0.00003 0.00196
Se6 0.00091 0.00107 -0.00056
Se7 -0.00017 0.00105 0.00307
Se8 -0.00277 -0.00463 -0.00396
Se9 -0.00008 -0.00023 0.00142
Se10 0.01028 0.00197 -0.00221
Se11 -0.00033 0.00167 0.00189
Se12 -0.00268 -0.01104 -0.01028

Cu1 moved by 0.00002 0.00074 -0.01498; energy -144627.667029
O1 0.00212 -0.00333 -0.00199
O2 0.00210 0.00018 0.00234
O3 -0.01401 -0.03292 -0.02274
O4 0.00026 0.00043 0.00068
O5 -0.00024 -0.00091 0.00061
O6 -0.00117 -0.00171 -0.00093
O7 -0.00052 -0.00507 -0.00133
O8 -0.00094 0.00047 0.00031
O9 0.00096 -0.00041 -0.00069
O10 0.00019 0.00115 0.00121
O11 -0.00094 -0.00013 0.00162
O12 0.00058 0.00011 0.00002
O13 0.00006 -0.00043 0.00094
O14 -0.00146 0.00139 0.00258
O15 -0.00020 -0.00213 -0.00011
O16 0.00083 0.00087 0.00127
O17 -0.00746 -0.02431 -0.03397
O18 -0.00042 0.00070 0.00013
O19 0.00013 -0.00105 -0.00047
O20 0.00012 -0.00273 0.00138
O21 0.00077 -0.00151 0.00006
O22 0.00002 -0.00041 -0.00058
O23 -0.00033 -0.00038 0.00122
O24 0.00030 0.00016 0.00012
O25 -0.00106 0.00096 -0.00399
O26 0.00090 0.00028 0.00151
O27 -0.00068 -0.00028 -0.00041
O28 0.00104 -0.00065 0.00436
O29 -0.00107 0.00214 -0.00161
O30 -0.00012 -0.00056 -0.00011
O31 0.00096 0.00320 -0.00339
O32 0.00122 0.00158 0.00026
Mg1 0.00034 -0.00109 -0.00172
Mg2 -0.00037 0.00051 0.00015
Mg3 0.00012 0.00057 -0.00119
Mg4 -0.00019 -0.00324 -0.00045
Cu1 0.02559 0.04961 0.07256
Cu2 -0.00060 0.00091 -0.00043
Cu3 -0.00798 0.00653 -0.01582
Cu4 -0.00162 0.00019 -0.00077
Cu5 0.00070 0.00065 -0.00010
Cu6 0.00743 0.00021 -0.00578
Cu7 0.00027 0.00023 0.00279
Cu8 0.00114 -0.00075 -0.00120
Se1 -0.00063 -0.00054 -0.00012
Se2 -0.00108 -0.00042 -0.00219
Se3 0.00177 -0.00281 0.00149
Se4 -0.00208 0.00190 -0.00497
Se5 -0.00158 -0.00123 -0.00416
Se6 0.00025 0.00183 0.00071
Se7 0.00066 -0.00076 -0.00074
Se8 0.00289 0.00582 0.00377
Se9 -0.00014 -0.00073 -0.00030
Se10 -0.00881 -0.00552 0.00081
Se11 -0.00084 0.00165 -0.00033
Se12 0.00282 0.01180 0.00974

Cu3 moved by 0.01500 0.00000 0.00000; energy -144627.666564
O1 -0.00498 0.00395 0.00185
O2 0.00162 0.00044 0.00171
O3 0.00062 -0.00111 -0.00061
O4 0.00042 0.00025 0.00025
O5 -0.00040 0.00156 0.00040
O6 0.05500 0.04376 0.01136
O7 0.00011 -0.00035 -0.00069
O8 -0.00125 0.00008 -0.00012
O9 0.00147 -0.00096 -0.00073
O10 -0.00015 0.00060 0.00071
O11 -0.00117 -0.00010 0.00063
O12 -0.00128 0.00062 0.00059
O13 -0.00032 -0.00170 0.00067
O14 -0.00017 0.00217 0.00198
O15 0.00015 -0.00104 -0.00013
O16 -0.00010 0.00013 0.00033
O17 0.00124 0.00443 -0.00091
O18 -0.00042 0.00056 -0.00011
O19 -0.00168 -0.00279 0.00025
O20 0.00014 -0.00274 0.00078
O21 0.00057 0.00091 0.00019
O22 -0.00014 -0.00031 0.00031
O23 -0.00092 0.00212 -0.00204
O24 0.00051 -0.00189 -0.00007
O25 -0.00082 0.00014 -0.00121
O26 0.00071 0.00058 -0.00085
O27 -0.00033 -0.00109 0.00122
O28 0.00081 -0.00008 0.00239
O29 0.04810 0.05672 0.00050
O30 0.00008 -0.00072 -0.00052
O31 0.00006 0.00625 0.00233
O32 0.00249 0.00237 -0.00129
Mg1 0.00246 0.00237 0.00334
Mg2 0.00032 0.00054 -0.00056
Mg3 -0.00097 0.00573 -0.00676
Mg4 -0.00036 0.00040 0.00073
Cu1 0.00436 -0.00688 0.00707
Cu2 -0.00061 0.00077 -0.00020
Cu3 -0.13134 -0.13070 -0.01515
Cu4 -0.00167 0.00030 -0.00034
Cu5 0.00081 0.00069 0.00018
Cu6 0.00191 -0.00021 -0.00087
Cu7 -0.00202 -0.00106 0.00199
Cu8 0.00121 -0.00066 -0.00104
Se1 -0.00017 0.00055 -0.00168
Se2 0.00058 -0.00380 0.00123
Se3 0.00064 0.00181 0.00146
Se4 0.00014 -0.00068 -0.00036
Se5 -0.00019 -0.00526 -0.00519
Se6 0.00243 0.00043 -0.00157
Se7 0.00029 -0.00018 0.00113
Se8 -0.00037 0.00069 -0.00002
Se9 -0.00048 -0.00029 0.00046
Se10 -0.00211 0.01196 -0.01831
Se11 -0.00044 0.00172 0.00100
Se12 0.02565 0.00900 0.01432

Cu3 moved by -0.01500 0.00000 0.00000; energy -144627.666587
O1 0.00441 -0.00467 -0.00269
O2 0.00195 0.00029 0.00159
O3 -0.00402 0.00060 -0.00271
O4 0.00021 0.00044 0.00056
O5 -0.00100 -0.00218 0.00062
O6 -0.05506 -0.04775 -0.01326
O7 0.00050 -0.00092 -0.00038
O8 -0.00089 -0.00008 0.00025
O9 0.00071 0.00089 0.00058
O10 -0.00045 0.00067 0.00036
O11 -0.00098 0.00008 0.00107
O12 0.00270 -0.00006 -0.00157
O13 0.00039 0.00042 0.00083
O14 -0.00118 -0.00127 -0.00130
O15 0.00007 -0.00080 0.00015
O16 0.00044 -0.00011 -0.00024
O17 -0.00135 -0.00311 0.00207
O18 -0.00075 0.00095 -0.00073
O19 -0.00074 -0.00009 0.00056
O20 0.00025 -0.00262 0.00083
O21 -0.00081 0.00096 -0.00022
O22 -0.00018 0.00027 -0.00040
O23 0.00084 -0.00089 0.00053
O24 0.00086 0.00095 -0.00069
O25 -0.00066 0.00045 -0.00091
O26 0.00095 0.00032 -0.00042
O27 -0.00132 0.00017 0.00004
O28 0.00066 -0.00050 -0.00032
O29 -0.04450 -0.05407 0.00089
O30 -0.00002 -0.00065 -0.00053
O31 -0.00045 -0.00079 -0.00391
O32 -0.00008 0.00047 0.00046
Mg1 -0.00245 -0.00239 -0.00333
Mg2 -0.00032 -0.00055 0.00056
Mg3 0.00095 -0.00572 0.00674
Mg4 0.00037 -0.00040 -0.00073
Cu1 -0.00307 0.00514 -0.00627
Cu2 -0.00055 0.00073 -0.00022
Cu3 0.12960 0.12913 0.01371
Cu4 -0.00162 0.00024 -0.00066
Cu5 0.00060 0.00050 0.00046
Cu6 0.00131 -0.00036 0.00182
Cu7 -0.00038 0.00246 0.00027
Cu8 0.00112 -0.00072 -0.00106
Se1 -0.00038 -0.00076 -0.00065
Se2 -0.00174 0.00093 -0.00136
Se3 0.00132 -0.00057 0.00074
Se4 -0.00034 -0.00054 0.00052
Se5 -0.00183 0.00408 0.00307
Se6 -0.00130 0.00250 0.00171
Se7 0.00021 0.00044 0.00122
Se8 0.00058 0.00051 -0.00011
Se9 0.00026 -0.00068 0.00067
Se10 0.00316 -0.01547 0.01664
Se11 -0.00074 0.00160 0.00056
Se12 -0.02529 -0.00747 -0.01540

Cu3 moved by -0.00088 0.01497 0.00000; energy -144627.666117
O1 -0.00339 0.00157 -0.00218
O2 0.00177 0.00040 0.00178
O3 0.00145 0.00161 0.00114
O4 0.00030 0.00026 0.00082
O5 0.00484 -0.00597 0.00031
O6 0.04442 0.06611 0.00849
O7 0.00028 -0.00175 -0.00023
O8 -0.00116 0.00006 -0.00005
O9 0.00090 0.00093 0.00012
O10 -0.00007 0.00069 0.00111
O11 -0.00113 -0.00017 0.00063
O12 -0.00075 0.00134 0.00127
O13 -0.00003 -0.00667 0.00103
O14 -0.00172 0.00620 0.00029
O15 0.00071 -0.00224 0.00013
O16 0.00017 0.00064 0.00048
O17 0.00102 0.00372 -0.00298
O18 -0.00056 0.00061 0.00031
O19 -0.00375 -0.00359 0.00036
O20 0.00020 -0.00279 0.00089
O21 -0.00046 0.00170 -0.00026
O22 -0.00035 -0.00140 -0.00055
O23 -0.00039 0.00310 -0.00222
O24 0.00129 -0.00363 -0.00113
O25 -0.00033 -0.00063 -0.00098
O26 0.00107 0.00076 0.00000
O27 -0.00001 -0.00184 -0.00168
O28 0.00060 -0.00006 0.00087
O29 0.04694 0.08242 -0.00588
O30 -0.00005 -0.00079 -0.00035
O31 -0.00092 0.00318 0.00275
O32 0.00277 0.00197 -0.00240
Mg1 0.00304 0.00401 0.00548
Mg2 0.00013 0.00082 -0.00103
Mg3 0.00495 0.00630 -0.00999
Mg4 0.00005 0.00023 0.00069
Cu1 -0.00509 -0.00235 -0.00707
Cu2 -0.00057 0.00089 -0.00027
Cu3 -0.12300 -0.19863 0.01048
Cu4 -0.00152 0.00094 -0.00063
Cu5 0.00080 0.00091 0.00025
Cu6 0.00570 -0.00215 0.00132
Cu7 -0.00044 -0.00046 -0.00046
Cu8 0.00112 -0.00059 -0.00112
Se1 -0.00117 0.00095 0.00123
Se2 -0.00113 -0.00496 -0.00166
Se3 0.00007 0.00563 0.00234
Se4 -0.00024 -0.00134 -0.00081
Se5 -0.00256 -0.00433 0.00055
Se6 -0.00477 0.01040 0.00291
Se7 0.00036 -0.00029 0.00076
Se8 -0.00057 0.00336 -0.00067
Se9 -0.00024 -0.00073 -0.00018
Se10 0.01163 0.02788 -0.02480
Se11 -0.00051 0.00156 0.00087
Se12 0.02032 0.00621 0.01991

Cu3 moved by 0.00088 -0.01497 0.00000; energy -144627.666131
O1 0.00281 -0.00241 0.00132
O2 0.00180 0.00033 0.00152
O3 -0.00478 -0.00243 -0.00438
O4 0.00033 0.00042 -0.00002
O5 -0.00619 0.00535 0.00066
O6 -0.04702 -0.07085 -0.01047
O7 0.00032 0.00050 -0.00084
O8 -0.00098 -0.00006 0.00018
O9 0.00127 -0.00095 -0.00024
O10 -0.00053 0.00059 -0.00005
O11 -0.00102 0.00015 0.00108
O12 0.00218 -0.00077 -0.00225
O13 0.00011 0.00539 0.00047
O14 0.00043 -0.00531 0.00030
O15 -0.00048 0.00039 -0.00011
O16 0.00017 -0.00063 -0.00038
O17 -0.00119 -0.00254 0.00407
O18 -0.00062 0.00089 -0.00115
O19 0.00133 0.00073 0.00046
O20 0.00019 -0.00257 0.00072
O21 0.00023 0.00015 0.00023
O22 0.00004 0.00137 0.00045
O23 0.00032 -0.00186 0.00072
O24 0.00009 0.00269 0.00038
O25 -0.00114 0.00122 -0.00115
O26 0.00059 0.00015 -0.00127
O27 -0.00163 0.00093 0.00291
O28 0.00088 -0.00053 0.00119
O29 -0.04069 -0.07922 0.00728
O30 0.00012 -0.00057 -0.00071
O31 0.00053 0.00235 -0.00431
O32 -0.00038 0.00085 0.00156
Mg1 -0.00306 -0.00402 -0.00549
Mg2 -0.00013 -0.00082 0.00102
Mg3 -0.00484 -0.00628 0.00985
Mg4 -0.00004 -0.00023 -0.00070
Cu1 0.00637 0.00089 0.00769
Cu2 -0.00059 0.00062 -0.00016
Cu3 0.12124 0.19777 -0.01170
Cu4 -0.00177 -0.00041 -0.00037
Cu5 0.00062 0.00028 0.00040
Cu6 -0.00237 0.00164 -0.00033
Cu7 -0.00194 0.00184 0.00262
Cu8 0.00121 -0.00079 -0.00098
Se1 0.00062 -0.00118 -0.00353
Se2 -0.00004 0.00207 0.00154
Se3 0.00190 -0.00439 -0.00013
Se4 0.00003 0.00012 0.00099
Se5 0.00056 0.00319 -0.00266
Se6 0.00582 -0.00741 -0.00274
Se7 0.00014 0.00056 0.00159
Se8 0.00076 -0.00217 0.00055
Se9 0.00002 -0.00024 0.00131
Se10 -0.01102 -0.03171 0.02339
Se11 -0.00066 0.00176 0.00069
Se12 -0.01988 -0.00484 -0.02100

Cu3 moved by -0.00002 -0.00074 0.01498; energy -144627.667114
O1 -0.00167 -0.00126 0.00009
O2 0.00306 -0.00049 -0.00008
O3 -0.00036 -0.00108 -0.00191
O4 0.00038 0.00049 0.00011
O5 -0.00403 0.00365 0.00319
O6 0.00631 0.00167 0.01928
O7 0.00016 0.00051 -0.00134
O8 -0.00161 0.00011 -0.00105
O9 0.00154 -0.00077 0.00014
O10 -0.00090 0.00021 -0.00156
O11 -0.00149 -0.00039 0.00090
O12 0.00081 0.00128 0.00065
O13 -0.00053 0.00121 0.00212
O14 0.00723 -0.01163 -0.00699
O15 -0.00026 -0.00062 -0.00110
O16 0.00040 -0.00058 -0.00196
O17 0.00032 0.00187 0.00015
O18 -0.00051 0.00190 -0.00137
O19 -0.00113 -0.00058 0.00171
O20 0.00059 -0.00306 -0.00036
O21 -0.00105 0.00253 -0.00329
O22 -0.00015 -0.00053 -0.00075
O23 -0.00118 0.00074 -0.00037
O24 0.00023 0.00019 0.00136
O25 -0.00062 0.00015 -0.00013
O26 0.00090 0.00068 -0.00371
O27 -0.00034 -0.00056 0.00402
O28 0.00057 -0.00006 -0.00908
O29 -0.00190 -0.00756 0.01567
O30 0.00041 -0.00042 -0.00196
O31 -0.00122 0.00177 -0.00153
O32 -0.00129 -0.00384 -0.00115
Mg1 0.00244 0.00217 -0.00422
Mg2 -0.00004 -0.00066 0.00281
Mg3 -0.00582 -0.01126 -0.00150
Mg4 0.00002 0.00080 0.00302
Cu1 0.01129 -0.00809 0.01569
Cu2 -0.00058 0.00100 0.00022
Cu3 -0.00891 0.02010 -0.05753
Cu4 -0.00154 0.00117 -0.00030
Cu5 0.00056 0.00049 -0.00019
Cu6 0.00230 -0.00026 -0.00071
Cu7 -0.00093 0.00143 0.00428
Cu8 0.00126 -0.00064 -0.00043
Se1 -0.00051 0.00242 -0.00233
Se2 0.00281 -0.00272 0.00228
Se3 0.00126 -0.00043 -0.00131
Se4 -0.00132 -0.00193 0.00838
Se5 -0.00629 0.01749 0.01819
Se6 0.00267 -0.00181 -0.00491
Se7 -0.00014 0.00028 0.00509
Se8 0.00052 -0.00100 0.00066
Se9 0.00018 -0.00134 0.00275
Se10 -0.00817 -0.01257 -0.00194
Se11 -0.00164 0.00217 0.00187
Se12 0.00792 0.00765 0.00045

Cu3 moved by 0.00002 0.00074 -0.01498; energy -144627.667125
O1 0.00109 0.00047 -0.00089
O2 0.00048 0.00124 0.00340
O3 -0.00296 0.00052 -0.00135
O4 0.00025 0.00019 0.00069
O5 0.00262 -0.00421 -0.00224
O6 -0.00423 -0.00188 -0.02065
O7 0.00045 -0.00175 0.00028
O8 -0.00053 -0.00012 0.00118
O9 0.00066 0.00068 -0.00027
O10 0.00031 0.00106 0.00263
O11 -0.00066 0.00038 0.00078
O12 0.00061 -0.00074 -0.00167
O13 0.00060 -0.00247 -0.00063
O14 -0.00855 0.01292 0.00691
O15 0.00047 -0.00122 0.00114
O16 -0.00006 0.00059 0.00205
O17 -0.00049 -0.00072 0.00107
O18 -0.00067 -0.00041 0.00052
O19 -0.00133 -0.00229 -0.00088
O20 -0.00020 -0.00230 0.00197
O21 0.00080 -0.00067 0.00326
O22 -0.00016 0.00049 0.00067
O23 0.00111 0.00051 -0.00116
O24 0.00115 -0.00111 -0.00214
O25 -0.00085 0.00043 -0.00195
O26 0.00077 0.00022 0.00242
O27 -0.00133 -0.00035 -0.00271
O28 0.00089 -0.00051 0.01119
O29 0.00333 0.00598 -0.01440
O30 -0.00035 -0.00094 0.00090
O31 0.00079 0.00377 0.00006
O32 0.00370 0.00675 0.00031
Mg1 -0.00242 -0.00215 0.00435
Mg2 0.00004 0.00065 -0.00282
Mg3 0.00590 0.01139 0.00164
Mg4 -0.00001 -0.00079 -0.00303
Cu1 -0.00941 0.00614 -0.01438
Cu2 -0.00058 0.00050 -0.00065
Cu3 0.00673 -0.02112 0.05642
Cu4 -0.00176 -0.00065 -0.00069
Cu5 0.00085 0.00069 0.00085
Cu6 0.00109 -0.00025 0.00170
Cu7 -0.00162 -0.00006 -0.00170
Cu8 0.00107 -0.00075 -0.00167
Se1 -0.00006 -0.00259 -0.00007
Se2 -0.00401 -0.00014 -0.00236
Se3 0.00069 0.00169 0.00349
Se4 0.00112 0.00071 -0.00826
Se5 0.00448 -0.01903 -0.02063
Se6 -0.00150 0.00467 0.00503
Se7 0.00063 0.00000 -0.00272
Se8 -0.00031 0.00216 -0.00084
Se9 -0.00041 0.00038 -0.00162
Se10 0.00913 0.00930 -0.00015
Se11 0.00049 0.00115 -0.00030
Se12 -0.00785 -0.00641 -0.00207

Cu4 moved by 0.01500 0.00000 0.00000; energy -144627.667135
O1 -0.00039 -0.00038 -0.00033
O2 -0.00220 0.00168 -0.00232
O3 -0.00162 -0.00040 -0.00161
O4 0.03214 0.03601 0.01423
O5 0.00051 -0.00122 0.00020
O6 0.00128 0.00030 -0.00101
O7 0.00004 -0.00078 -0.00048
O8 -0.00152 0.00066 0.00016
O9 0.00126 -0.00018 0.00021
O10 -0.00008 0.00042 0.00076
O11 -0.00345 0.00661 -0.00624
O12 0.00027 0.00032 -0.00075
O13 0.00091 -0.00375 0.00322
O14 -0.00064 0.00155 0.00005
O15 -0.00006 -0.00089 0.00069
O16 0.00017 0.00082 0.00001
O17 -0.00008 0.00067 0.00068
O18 0.00094 0.00104 0.00190
O19 -0.00202 -0.00144 0.00091
O20 -0.00048 -0.00258 -0.00059
O21 0.00002 0.00057 -0.00002
O22 -0.00011 0.00005 0.00009
O23 0.00033 0.00152 -0.00072
O24 0.00046 -0.00118 -0.00013
O25 -0.00083 0.00018 -0.00078
O26 0.00052 0.00067 -0.00089
O27 -0.00079 -0.00077 0.00213
O28 0.00055 -0.00118 0.00232
O29 0.00065 -0.00080 0.00044
O30 0.00088 0.00042 -0.00240
O31 -0.00016 0.00283 -0.00071
O32 0.01411 0.00761 -0.00048
Mg1 0.00216 -0.00849 -0.00849
Mg2 -0.00014 -0.00042 0.00046
Mg3 -0.00019 -0.00057 0.00097
Mg4 -0.00006 -0.00032 -0.00040
Cu1 0.00058 -0.00073 0.00018
Cu2 0.00522 0.00132 -0.00591
Cu3 -0.00073 -0.00047 -0.00022
Cu4 -0.05406 -0.03936 -0.00543
Cu5 0.00092 0.00462 0.00116
Cu6 0.00165 -0.00035 0.00045
Cu7 -0.00120 0.00071 0.00102
Cu8 0.00357 -0.00007 -0.00063
Se1 0.00018 0.00010 -0.00224
Se2 -0.00032 -0.00144 0.00044
Se3 0.00146 0.00132 0.00170
Se4 0.00019 -0.00013 -0.00041
Se5 0.00164 0.00767 0.00165
Se6 0.00059 0.00650 -0.00288
Se7 0.00033 -0.00069 0.00128
Se8 0.00001 0.00106 -0.00112
Se9 -0.00994 -0.00657 -0.00192
Se10 0.00042 -0.00219 -0.00114
Se11 0.00686 -0.01032 0.01372
Se12 0.00024 0.00044 -0.00077

Cu4 moved by -0.01500 0.00000 0.00000; energy -144627.667181
O1 -0.00024 -0.00030 -0.00047
O2 0.00570 -0.00104 0.00559
O3 -0.00193 -0.00035 -0.00169
O4 -0.03139 -0.03680 -0.01395
O5 -0.00195 0.00067 0.00082
O6 0.00086 -0.00030 -0.00065
O7 0.00057 -0.00050 -0.00057
O8 -0.00064 -0.00064 -0.00004
O9 0.00088 0.00018 -0.00034
O10 -0.00055 0.00081 0.00031
O11 0.00120 -0.00677 0.00807
O12 0.00114 0.00025 -0.00024
O13 -0.00088 0.00251 -0.00171
O14 -0.00068 -0.00039 0.00075
O15 0.00029 -0.00095 -0.00065
O16 0.00015 -0.00084 0.00011
O17 0.00001 0.00070 0.00039
O18 -0.00193 0.00059 -0.00261
O19 -0.00039 -0.00145 -0.00010
O20 0.00081 -0.00281 0.00225
O21 -0.00023 0.00126 -0.00002
O22 -0.00023 -0.00005 -0.00017
O23 -0.00043 -0.00032 -0.00079
O24 0.00094 0.00022 -0.00064
O25 -0.00064 0.00040 -0.00132
O26 0.00114 0.00022 -0.00042
O27 -0.00087 -0.00013 -0.00083
O28 0.00093 0.00060 -0.00035
O29 0.00053 -0.00070 0.00042
O30 -0.00071 -0.00160 0.00126
O31 -0.00023 0.00253 -0.00089
O32 -0.01185 -0.00480 -0.00052
Mg1 -0.00202 0.00866 0.00867
Mg2 0.00017 0.00045 -0.00051
Mg3 0.00016 0.00051 -0.00097
Mg4 0.00005 0.00031 0.00040
Cu1 0.00058 -0.00077 0.00024
Cu2 -0.00611 0.00011 0.00504
Cu3 -0.00068 -0.00072 -0.00046
Cu4 0.05150 0.04100 0.00509
Cu5 0.00032 -0.00350 -0.00045
Cu6 0.00165 -0.00017 0.00055
Cu7 -0.00113 0.00067 0.00107
Cu8 -0.00120 -0.00134 -0.00149
Se1 -0.00067 -0.00038 -0.00013
Se2 -0.00080 -0.00141 -0.00055
Se3 0.00047 -0.00002 0.00052
Se4 -0.00043 -0.00099 0.00061
Se5 -0.00405 -0.00929 -0.00362
Se6 0.00060 -0.00364 0.00296
Se7 0.00022 0.00097 0.00111
Se8 0.00018 0.00016 0.00094
Se9 0.00912 0.00583 0.00318
Se10 0.00075 -0.00112 -0.00044
Se11 -0.00805 0.01395 -0.01243
Se12 -0.00001 0.00052 -0.00038

Cu4 moved by -0.00088 0.01497 0.00000; energy -144627.665398
O1 -0.00035 -0.00065 -0.00036
O2 0.00254 0.00161 0.00110
O3 -0.00213 -0.00006 -0.00178
O4 0.04453 0.11550 0.03548
O5 -0.00119 -0.00136 0.00264
O6 0.00151 0.00054 -0.00298
O7 0.00051 -0.00029 -0.00026
O8 -0.00081 -0.00129 -0.00018
O9 0.00117 -0.00043 -0.00012
O10 -0.00017 0.00096 0.00109
O11 -0.00231 0.00008 0.00225
O12 0.00137 -0.00168 -0.00063
O13 -0.00137 0.00095 0.00332
O14 -0.00040 -0.00438 -0.00087
O15 0.00001 -0.00034 -0.00041
O16 0.00005 -0.00075 -0.00010
O17 -0.00010 0.00043 0.00045
O18 0.00379 0.00216 0.00033
O19 -0.00068 -0.00030 -0.00011
O20 -0.00005 -0.00174 0.00079
O21 0.00036 -0.00050 0.00050
O22 -0.00020 0.00045 0.00008
O23 0.00051 -0.00263 -0.00046
O24 0.00046 0.00055 0.00054
O25 -0.00085 0.00052 -0.00078
O26 0.00040 -0.00042 0.00017
O27 -0.00068 -0.00042 0.00233
O28 0.00053 -0.00268 0.00618
O29 0.00061 -0.00113 0.00039
O30 0.00353 0.00209 -0.00287
O31 -0.00006 0.00289 -0.00116
O32 -0.00538 0.11159 0.05809
Mg1 -0.00940 -0.00064 0.00864
Mg2 -0.00041 -0.00022 -0.00029
Mg3 -0.00079 0.00309 -0.00162
Mg4 -0.00004 0.00111 0.00086
Cu1 0.00064 -0.00073 0.00029
Cu2 -0.00157 -0.00172 -0.00052
Cu3 -0.00067 0.00008 0.00060
Cu4 -0.03722 -0.29051 -0.11293
Cu5 0.00081 -0.00156 0.00018
Cu6 0.00156 -0.00021 0.00064
Cu7 -0.00125 0.00091 0.00116
Cu8 0.00273 -0.00110 0.00080
Se1 0.00007 0.00007 -0.00196
Se2 -0.00092 0.00381 -0.00047
Se3 0.00099 -0.00194 0.00021
Se4 0.00078 -0.00004 -0.00395
Se5 0.01698 0.03016 -0.00631
Se6 0.00220 0.00239 -0.00486
Se7 0.00000 0.00190 0.00099
Se8 0.00017 -0.00032 -0.00027
Se9 -0.01973 0.03575 0.01956
Se10 0.00077 -0.00312 0.00025
Se11 -0.00106 0.00288 -0.00302
Se12 0.00018 0.00069 -0.00064

Cu4 moved by 0.00088 -0.01497 0.00000; energy -144627.665383
O1 -0.00028 -0.00004 -0.00044
O2 0.00102 -0.00096 0.00214
O3 -0.00143 -0.00068 -0.00153
O4 -0.04814 -0.12453 -0.03907
O5 -0.00023 0.00081 -0.00166
O6 0.00064 -0.00053 0.00127
O7 0.00009 -0.00100 -0.00082
O8 -0.00136 0.00132 0.00031
O9 0.00097 0.00044 -0.00002
O10 -0.00046 0.00027 -0.00002
O11 -0.00005 -0.00014 -0.00058
O12 0.00005 0.00225 -0.00035
O13 0.00143 -0.00222 -0.00176
O14 -0.00099 0.00560 0.00173
O15 0.00022 -0.00151 0.00045
O16 0.00027 0.00075 0.00020
O17 0.00004 0.00093 0.00060
O18 -0.00476 -0.00069 -0.00102
O19 -0.00173 -0.00259 0.00093
O20 0.00045 -0.00366 0.00081
O21 -0.00058 0.00234 -0.00055
O22 -0.00013 -0.00046 -0.00018
O23 -0.00057 0.00383 -0.00104
O24 0.00089 -0.00149 -0.00132
O25 -0.00062 0.00006 -0.00134
O26 0.00126 0.00131 -0.00145
O27 -0.00098 -0.00048 -0.00108
O28 0.00088 0.00215 -0.00421
O29 0.00057 -0.00036 0.00047
O30 -0.00343 -0.00331 0.00170
O31 -0.00032 0.00248 -0.00045
O32 0.00837 -0.09953 -0.05347
Mg1 0.00929 0.00063 -0.00854
Mg2 0.00041 0.00024 0.00029
Mg3 0.00079 -0.00317 0.00160
Mg4 0.00003 -0.00113 -0.00085
Cu1 0.00051 -0.00077 0.00014
Cu2 0.00050 0.00327 0.00001
Cu3 -0.00074 -0.00126 -0.00127
Cu4 0.03711 0.29201 0.11117
Cu5 0.00069 0.00270 0.00047
Cu6 0.00174 -0.00032 0.00036
Cu7 -0.00108 0.00048 0.00094
Cu8 -0.00038 -0.00030 -0.00292
Se1 -0.00057 -0.00035 -0.00038
Se2 -0.00023 -0.00668 0.00033
Se3 0.00099 0.00324 0.00205
Se4 -0.00099 -0.00111 0.00414
Se5 -0.01859 -0.03097 0.00428
Se6 -0.00104 0.00050 0.00502
Se7 0.00055 -0.00163 0.00138
Se8 0.00002 0.00154 0.00013
Se9 0.01956 -0.03779 -0.01896
Se10 0.00039 -0.00020 -0.00179
Se11 -0.00011 0.00043 0.00461
Se12 0.00005 0.00027 -0.00049

Cu4 moved by -0.00002 -0.00074 0.01498; energy -144627.667002
O1 -0.00008 -0.00018 -0.00065
O2 0.00178 0.00071 0.00295
O3 -0.00217 -0.00046 -0.00224
O4 0.01719 0.03386 0.02642
O5 -0.00236 0.00310 0.00127
O6 0.00096 -0.00057 -0.00167
O7 0.00003 -0.00058 -0.00160
O8 -0.00073 -0.00081 -0.00011
O9 0.00043 0.00037 -0.00118
O10 0.00037 0.00128 0.00013
O11 -0.00104 -0.00013 0.00433
O12 0.00054 0.00074 0.00065
O13 0.00366 0.00646 -0.00599
O14 -0.00223 -0.00109 -0.00002
O15 0.00006 -0.00043 -0.00214
O16 0.00019 -0.00005 -0.00040
O17 0.00017 0.00081 -0.00034
O18 -0.00015 0.00016 0.00209
O19 -0.00090 -0.00171 0.00054
O20 -0.00002 -0.00021 0.00172
O21 -0.00030 0.00098 -0.00078
O22 -0.00012 -0.00085 -0.00172
O23 0.00018 -0.00012 0.00022
O24 0.00105 -0.00106 0.00083
O25 -0.00080 0.00054 -0.00335
O26 0.00098 0.00050 0.00101
O27 -0.00088 0.00018 -0.00425
O28 0.00047 -0.00107 0.00414
O29 0.00019 -0.00061 -0.00002
O30 0.00208 0.00179 -0.00147
O31 -0.00011 0.00214 -0.00186
O32 -0.00438 0.04707 0.04001
Mg1 -0.00874 0.00804 0.00237
Mg2 -0.00043 -0.00057 0.00236
Mg3 0.00175 -0.00051 -0.00150
Mg4 0.00001 0.00103 0.00227
Cu1 0.00066 -0.00074 0.00048
Cu2 -0.00599 -0.00118 0.00552
Cu3 -0.00055 -0.00075 -0.00019
Cu4 -0.00487 -0.09794 -0.07809
Cu5 -0.00063 0.00141 -0.00084
Cu6 0.00160 -0.00013 0.00044
Cu7 -0.00105 0.00068 0.00145
Cu8 0.00157 -0.00017 0.00012
Se1 -0.00129 -0.00028 0.00300
Se2 -0.00077 -0.00153 -0.00254
Se3 0.00274 0.00053 0.00248
Se4 0.00001 -0.00218 -0.00032
Se5 0.00782 0.00337 -0.00641
Se6 -0.00036 -0.01116 0.00747
Se7 0.00028 0.00124 0.00068
Se8 0.00044 -0.00023 0.00340
Se9 -0.00766 0.01213 0.00298
Se10 0.00076 -0.00048 0.00150
Se11 0.00076 -0.00174 -0.00358
Se12 -0.00016 0.00041 0.00043

Cu4 moved by 0.00002 0.00074 -0.01498; energy -144627.667018
O1 -0.00055 -0.00050 -0.00015
O2 0.00166 -0.00005 0.00031
O3 -0.00139 -0.00028 -0.00107
O4 -0.01680 -0.03421 -0.02532
O5 0.00090 -0.00356 -0.00026
O6 0.00119 0.00056 -0.00001
O7 0.00058 -0.00069 0.00053
O8 -0.00143 0.00082 0.00023
O9 0.00170 -0.00036 0.00104
O10 -0.00101 -0.00006 0.00094
O11 -0.00110 0.00013 -0.00271
O12 0.00088 -0.00017 -0.00161
O13 -0.00352 -0.00757 0.00740
O14 0.00087 0.00227 0.00085
O15 0.00017 -0.00142 0.00217
O16 0.00013 0.00005 0.00050
O17 -0.00024 0.00056 0.00139
O18 -0.00094 0.00147 -0.00284
O19 -0.00151 -0.00118 0.00030
O20 0.00044 -0.00520 -0.00014
O21 0.00008 0.00086 0.00073
O22 -0.00021 0.00083 0.00161
O23 -0.00026 0.00136 -0.00171
O24 0.00034 0.00009 -0.00157
O25 -0.00067 0.00004 0.00124
O26 0.00069 0.00040 -0.00231
O27 -0.00078 -0.00107 0.00546
O28 0.00095 0.00048 -0.00217
O29 0.00099 -0.00089 0.00088
O30 -0.00199 -0.00305 0.00029
O31 -0.00028 0.00321 0.00025
O32 0.00693 -0.04214 -0.04089
Mg1 0.00866 -0.00785 -0.00243
Mg2 0.00043 0.00060 -0.00238
Mg3 -0.00173 0.00045 0.00145
Mg4 -0.00001 -0.00105 -0.00226
Cu1 0.00050 -0.00075 -0.00005
Cu2 0.00537 0.00263 -0.00644
Cu3 -0.00086 -0.00044 -0.00049
Cu4 0.00160 0.09747 0.07690
Cu5 0.00207 -0.00025 0.00149
Cu6 0.00169 -0.00040 0.00055
Cu7 -0.00128 0.00071 0.00065
Cu8 0.00077 -0.00124 -0.00221
Se1 0.00078 -0.00001 -0.00530
Se2 -0.00038 -0.00135 0.00241
Se3 -0.00077 0.00077 -0.00030
Se4 -0.00021 0.00106 0.00053
Se5 -0.00992 -0.00490 0.00445
Se6 0.00147 0.01370 -0.00719
Se7 0.00025 -0.00096 0.00170
Se8 -0.00025 0.00144 -0.00354
Se9 0.00714 -0.01317 -0.00164
Se10 0.00041 -0.00281 -0.00304
Se11 -0.00194 0.00505 0.00534
Se12 0.00037 0.00055 -0.00156

Cu7 moved by 0.01500 0.00000 0.00000; energy -144627.667183
O1 -0.00704 0.00254 -0.00097
O2 0.00109 0.00080 0.00135
O3 0.00074 -0.00183 -0.00260
O4 0.00042 0.00013 0.00026
O5 -0.00034 -0.00057 0.00021
O6 0.00146 0.00034 -0.00309
O7 -0.00038 -0.00044 -0.00066
O8 -0.00179 0.00016 0.00010
O9 0.02028 0.02556 0.01009
O10 0.00145 0.00270 0.00135
O11 -0.00120 0.00002 0.00068
O12 0.00070 0.00030 -0.00073
O13 0.00002 -0.00095 0.00005
O14 -0.00085 0.00038 0.00101
O15 0.00039 -0.00113 0.00023
O16 0.00046 0.00163 0.00242
O17 -0.00206 -0.00024 0.00505
O18 -0.00072 0.00066 -0.00054
O19 -0.00146 -0.00075 0.00072
O20 0.00018 -0.00267 0.00099
O21 -0.00369 0.00582 -0.00441
O22 0.00009 -0.00171 -0.00023
O23 -0.00004 0.00049 -0.00086
O24 0.00075 -0.00048 -0.00050
O25 -0.00075 0.00026 -0.00122
O26 0.00078 0.00062 0.00026
O27 -0.00077 -0.00076 0.00053
O28 0.00059 0.00030 -0.00067
O29 -0.00087 -0.00051 0.00024
O30 0.00003 -0.00112 -0.00065
O31 0.01954 0.02151 -0.00637
O32 0.00164 0.00188 -0.00085
Mg1 0.00030 0.00004 0.00080
Mg2 -0.00029 0.00231 -0.00263
Mg3 0.00009 0.00038 0.00006
Mg4 0.00428 0.00651 0.00386
Cu1 0.00883 -0.00530 -0.00152
Cu2 -0.00051 0.00062 -0.00020
Cu3 -0.00152 0.00009 0.00003
Cu4 -0.00168 0.00018 -0.00039
Cu5 0.00075 0.00055 0.00041
Cu6 0.00404 0.00141 0.00096
Cu7 -0.04840 -0.04568 -0.00659
Cu8 0.00118 -0.00069 -0.00115
Se1 -0.00052 -0.00418 -0.00232
Se2 -0.00113 -0.00127 -0.00002
Se3 0.00051 0.00044 0.00160
Se4 0.00226 -0.00870 0.00381
Se5 -0.00049 -0.00145 -0.00002
Se6 0.00049 0.00178 0.00052
Se7 -0.00044 -0.00271 -0.00153
Se8 -0.00036 0.00027 -0.00027
Se9 -0.00019 0.00016 0.00120
Se10 -0.00561 0.00182 0.00826
Se11 -0.00008 0.00185 0.00072
Se12 0.00986 -0.00137 -0.00677

Cu7 moved by -0.01500 0.00000 0.00000; energy -144627.667219
O1 0.00650 -0.00331 0.00026
O2 0.00247 -0.00006 0.00196
O3 -0.00418 0.00113 -0.00068
O4 0.00021 0.00055 0.00054
O5 -0.00105 -0.00002 0.00076
O6 0.00070 -0.00021 0.00130
O7 0.00095 -0.00083 -0.00041
O8 -0.00036 -0.00017 0.00002
O9 -0.01897 -0.02521 -0.01023
O10 -0.00200 -0.00140 -0.00024
O11 -0.00095 -0.00003 0.00103
O12 0.00071 0.00025 -0.00025
O13 0.00004 -0.00030 0.00142
O14 -0.00053 0.00058 -0.00023
O15 -0.00015 -0.00075 -0.00021
O16 -0.00015 -0.00161 -0.00235
O17 0.00196 0.00148 -0.00392
O18 -0.00046 0.00084 -0.00030
O19 -0.00095 -0.00209 0.00011
O20 0.00020 -0.00269 0.00065
O21 0.00345 -0.00391 0.00430
O22 -0.00050 0.00190 0.00015
O23 -0.00003 0.00076 -0.00063
O24 0.00063 -0.00047 -0.00025
O25 -0.00071 0.00031 -0.00093
O26 0.00088 0.00028 -0.00153
O27 -0.00089 -0.00014 0.00057
O28 0.00088 -0.00087 0.00279
O29 0.00210 -0.00102 0.00067
O30 0.00005 -0.00025 -0.00038
O31 -0.01982 -0.01713 0.00466
O32 0.00078 0.00100 0.00002
Mg1 -0.00028 -0.00005 -0.00079
Mg2 0.00035 -0.00233 0.00252
Mg3 -0.00011 -0.00035 -0.00010
Mg4 -0.00432 -0.00635 -0.00373
Cu1 -0.00702 0.00331 0.00178
Cu2 -0.00065 0.00088 -0.00023
Cu3 0.00011 -0.00131 -0.00074
Cu4 -0.00162 0.00035 -0.00061
Cu5 0.00066 0.00064 0.00023
Cu6 -0.00073 -0.00199 -0.00001
Cu7 0.04587 0.04779 0.00859
Cu8 0.00115 -0.00068 -0.00095
Se1 0.00037 0.00369 0.00024
Se2 -0.00003 -0.00160 -0.00011
Se3 0.00143 0.00080 0.00064
Se4 -0.00247 0.00738 -0.00368
Se5 -0.00147 0.00016 -0.00220
Se6 0.00072 0.00116 -0.00030
Se7 0.00097 0.00301 0.00390
Se8 0.00051 0.00094 0.00016
Se9 -0.00003 -0.00111 -0.00009
Se10 0.00657 -0.00503 -0.00949
Se11 -0.00109 0.00145 0.00082
Se12 -0.00970 0.00263 0.00548

Cu7 moved by -0.00088 0.01497 0.00000; energy -144627.665901
O1 -0.00005 -0.00042 -0.00038
O2 0.00213 0.00006 0.00187
O3 0.00475 0.00077 -0.00197
O4 0.00054 0.00032 0.00025
O5 -0.00107 0.00004 0.00117
O6 0.00208 0.00207 -0.00423
O7 -0.00224 -0.00331 -0.00062
O8 -0.00201 0.00158 -0.00043
O9 0.03142 0.07665 0.02891
O10 0.00154 0.00036 0.00249
O11 -0.00104 -0.00031 0.00097
O12 0.00043 0.00078 0.00003
O13 -0.00001 -0.00251 0.00118
O14 -0.00065 0.00089 0.00056
O15 -0.00002 -0.00370 0.00010
O16 -0.00037 0.00209 0.00258
O17 -0.00073 0.00105 0.00084
O18 -0.00074 0.00091 -0.00081
O19 -0.00172 -0.00218 0.00033
O20 0.00015 -0.00333 0.00082
O21 0.00130 0.00199 0.00020
O22 0.00073 -0.00421 -0.00059
O23 -0.00003 0.00101 -0.00106
O24 0.00101 -0.00109 -0.00058
O25 -0.00058 -0.00041 -0.00065
O26 0.00078 0.00066 0.00068
O27 0.00002 -0.00276 0.00603
O28 0.00077 -0.00024 0.00238
O29 0.00096 -0.00003 0.00066
O30 -0.00025 -0.00053 -0.00261
O31 0.03215 0.09114 -0.00781
O32 0.00120 0.00115 -0.00056
Mg1 0.00033 0.00099 0.00081
Mg2 0.00195 0.00743 -0.00503
Mg3 0.00032 -0.00018 -0.00054
Mg4 0.00784 -0.00154 0.00565
Cu1 -0.00475 -0.00156 0.00069
Cu2 -0.00051 0.00137 -0.00013
Cu3 -0.00239 -0.00189 0.00029
Cu4 -0.00163 0.00048 -0.00051
Cu5 0.00073 0.00070 0.00038
Cu6 0.00215 -0.00074 0.00098
Cu7 -0.04448 -0.22396 -0.03679
Cu8 0.00116 -0.00074 -0.00086
Se1 -0.02231 0.03173 -0.01054
Se2 -0.00073 -0.00234 -0.00079
Se3 0.00086 0.00231 0.00131
Se4 -0.00160 -0.00156 -0.00212
Se5 -0.00124 -0.00061 -0.00180
Se6 -0.00057 0.00186 -0.00406
Se7 0.00106 -0.00378 -0.00108
Se8 0.00062 0.00575 -0.00072
Se9 -0.00057 -0.00155 0.00178
Se10 -0.00730 0.02713 0.02402
Se11 -0.00075 0.00213 0.00048
Se12 0.00136 0.00008 -0.00119

Cu7 moved by 0.00088 -0.01497 0.00000; energy -144627.665871
O1 -0.00059 -0.00029 -0.00041
O2 0.00142 0.00068 0.00143
O3 -0.00827 -0.00153 -0.00133
O4 0.00009 0.00036 0.00055
O5 -0.00032 -0.00063 -0.00020
O6 0.00007 -0.00191 0.00243
O7 0.00286 0.00207 -0.00044
O8 -0.00014 -0.00159 0.00057
O9 -0.02722 -0.06876 -0.02631
O10 -0.00214 0.00094 -0.00142
O11 -0.00111 0.00031 0.00072
O12 0.00098 -0.00023 -0.00102
O13 0.00007 0.00127 0.00028
O14 -0.00072 0.00006 0.00020
O15 0.00023 0.00182 -0.00008
O16 0.00070 -0.00208 -0.00249
O17 0.00059 0.00027 0.00021
O18 -0.00044 0.00059 -0.00004
O19 -0.00069 -0.00067 0.00049
O20 0.00023 -0.00203 0.00080
O21 -0.00149 -0.00013 -0.00021
O22 -0.00105 0.00452 0.00061
O23 -0.00003 0.00023 -0.00044
O24 0.00037 0.00012 -0.00018
O25 -0.00089 0.00099 -0.00149
O26 0.00088 0.00024 -0.00196
O27 -0.00161 0.00188 -0.00493
O28 0.00071 -0.00033 -0.00029
O29 0.00017 -0.00153 0.00020
O30 0.00032 -0.00084 0.00155
O31 -0.03589 -0.09507 0.00575
O32 0.00122 0.00173 -0.00027
Mg1 -0.00033 -0.00101 -0.00080
Mg2 -0.00197 -0.00760 0.00506
Mg3 -0.00033 0.00020 0.00053
Mg4 -0.00776 0.00157 -0.00557
Cu1 0.00622 -0.00001 -0.00029
Cu2 -0.00065 0.00013 -0.00030
Cu3 0.00103 0.00070 -0.00103
Cu4 -0.00167 0.00004 -0.00049
Cu5 0.00068 0.00049 0.00027
Cu6 0.00116 0.00019 0.00001
Cu7 0.04358 0.22700 0.03715
Cu8 0.00117 -0.00064 -0.00125
Se1 0.02132 -0.03145 0.00815
Se2 -0.00044 -0.00052 0.00068
Se3 0.00107 -0.00105 0.00092
Se4 0.00139 0.00033 0.00227
Se5 -0.00072 -0.00067 -0.00040
Se6 0.00176 0.00105 0.00427
Se7 -0.00057 0.00407 0.00344
Se8 -0.00046 -0.00455 0.00058
Se9 0.00034 0.00059 -0.00065
Se10 0.00834 -0.03144 -0.02596
Se11 -0.00041 0.00118 0.00107
Se12 -0.00106 0.00092 0.00007

Cu7 moved by -0.00002 -0.00074 0.01498; energy -144627.667334
O1 -0.00549 0.00301 -0.00093
O2 0.00094 0.00108 0.00061
O3 -0.00170 -0.00108 -0.00096
O4 0.00045 -0.00002 -0.00006
O5 -0.00119 0.00032 -0.00006
O6 0.00200 -0.00216 -0.00013
O7 0.00038 -0.00080 0.00033
O8 -0.00110 -0.00079 0.00056
O9 0.01051 0.01358 0.01816
O10 0.00050 0.00380 0.00082
O11 -0.00131 0.00026 -0.00013
O12 0.00148 0.00006 -0.00196
O13 0.00028 -0.00024 0.00063
O14 0.00010 -0.00072 -0.00410
O15 0.00012 -0.00138 0.00108
O16 0.00054 -0.00239 -0.00153
O17 -0.00186 -0.00009 0.00443
O18 -0.00098 0.00070 -0.00140
O19 -0.00155 -0.00250 0.00009
O20 0.00043 -0.00242 0.00065
O21 -0.00690 0.00856 -0.00446
O22 0.00094 -0.00146 0.00010
O23 0.00004 0.00126 -0.00216
O24 0.00091 -0.00068 -0.00126
O25 -0.00085 0.00040 0.00001
O26 0.00078 0.00054 -0.00421
O27 -0.00060 -0.00056 0.00339
O28 0.00030 0.00043 -0.00498
O29 -0.00038 -0.00027 0.00069
O30 0.00012 -0.00141 -0.00115
O31 -0.00155 0.00311 0.01714
O32 0.00122 0.00124 -0.00153
Mg1 0.00032 0.00081 0.00222
Mg2 -0.00160 -0.00282 -0.00250
Mg3 -0.00011 -0.00103 0.00263
Mg4 0.00584 0.00550 -0.00153
Cu1 -0.00002 -0.00026 -0.00151
Cu2 -0.00045 0.00056 -0.00008
Cu3 0.00030 -0.00205 0.00234
Cu4 -0.00168 0.00036 -0.00009
Cu5 0.00072 0.00052 0.00093
Cu6 0.00204 0.00161 0.00173
Cu7 -0.00651 -0.02555 -0.03169
Cu8 0.00106 -0.00050 -0.00114
Se1 -0.00586 0.00057 -0.00547
Se2 -0.00012 -0.00149 0.00349
Se3 0.00108 0.00187 0.00107
Se4 0.00475 -0.01303 0.00785
Se5 -0.00035 0.00078 0.00463
Se6 0.00031 -0.00025 -0.00039
Se7 -0.00227 0.00360 0.00515
Se8 0.00032 0.00110 -0.00183
Se9 0.00000 0.00046 0.00264
Se10 0.00169 0.01267 -0.00257
Se11 -0.00003 0.00126 0.00186
Se12 0.00399 -0.00406 -0.00544

Cu7 moved by 0.00002 0.00074 -0.01498; energy -144627.667304
O1 0.00500 -0.00375 0.00013
O2 0.00259 -0.00032 0.00269
O3 -0.00172 0.00039 -0.00236
O4 0.00019 0.00070 0.00086
O5 -0.00020 -0.00091 0.00102
O6 0.00016 0.00234 -0.00174
O7 0.00019 -0.00048 -0.00139
O8 -0.00106 0.00077 -0.00041
O9 -0.00856 -0.01299 -0.01844
O10 -0.00106 -0.00243 0.00029
O11 -0.00084 -0.00027 0.00183
O12 -0.00007 0.00049 0.00097
O13 -0.00021 -0.00098 0.00084
O14 -0.00148 0.00168 0.00489
O15 0.00013 -0.00048 -0.00105
O16 -0.00021 0.00235 0.00162
O17 0.00178 0.00141 -0.00343
O18 -0.00020 0.00080 0.00056
O19 -0.00085 -0.00034 0.00072
O20 -0.00005 -0.00293 0.00098
O21 0.00659 -0.00656 0.00441
O22 -0.00134 0.00161 -0.00018
O23 -0.00010 -0.00002 0.00066
O24 0.00047 -0.00028 0.00050
O25 -0.00062 0.00017 -0.00217
O26 0.00086 0.00035 0.00295
O27 -0.00104 -0.00033 -0.00228
O28 0.00116 -0.00100 0.00706
O29 0.00151 -0.00129 0.00013
O30 -0.00005 0.00002 0.00012
O31 0.00121 0.00208 -0.01879
O32 0.00120 0.00165 0.00070
Mg1 -0.00033 -0.00083 -0.00221
Mg2 0.00160 0.00277 0.00234
Mg3 0.00010 0.00106 -0.00265
Mg4 -0.00585 -0.00536 0.00142
Cu1 0.00113 -0.00127 0.00198
Cu2 -0.00071 0.00093 -0.00036
Cu3 -0.00159 0.00080 -0.00343
Cu4 -0.00162 0.00017 -0.00091
Cu5 0.00070 0.00066 -0.00029
Cu6 0.00126 -0.00219 -0.00073
Cu7 0.00394 0.02652 0.03372
Cu8 0.00127 -0.00088 -0.00097
Se1 0.00565 -0.00118 0.00342
Se2 -0.00105 -0.00137 -0.00362
Se3 0.00086 -0.00062 0.00119
Se4 -0.00483 0.01151 -0.00760
Se5 -0.00159 -0.00208 -0.00682
Se6 0.00089 0.00317 0.00061
Se7 0.00277 -0.00323 -0.00282
Se8 -0.00015 0.00011 0.00172
Se9 -0.00022 -0.00139 -0.00151
Se10 -0.00068 -0.01591 0.00162
Se11 -0.00112 0.00205 -0.00032
Se12 -0.00379 0.00512 0.00447

Se1 moved by 0.01500 0.00000 0.00000; energy -144627.664164
O1 -0.00015 -0.00331 -0.00119
O2 0.00110 0.00084 0.00191
O3 -0.00346 0.00047 -0.00221
O4 0.00067 0.00010 0.00095
O5 -0.00589 0.00511 0.00648
O6 0.00159 0.00052 -0.00116
O7 -0.00068 0.00242 0.00050
O8 0.00074 -0.00269 0.00253
O9 0.24195 -0.11448 0.09348
O10 0.00224 0.00417 0.00248
O11 -0.00058 -0.00002 0.00183
O12 0.00094 0.00152 0.00045
O13 0.00082 -0.01123 0.00775
O14 -0.00098 0.00083 0.00043
O15 -0.01202 0.00316 0.00047
O16 0.00096 -0.00028 -0.00050
O17 -0.00410 -0.00251 0.00012
O18 -0.00151 0.00034 -0.00074
O19 0.00072 -0.00015 -0.00069
O20 0.00011 -0.00192 0.00178
O21 -0.00332 0.00598 -0.00389
O22 0.08050 0.07934 0.05287
O23 0.00033 0.00154 -0.00120
O24 0.00227 -0.00307 -0.00194
O25 -0.00526 0.00329 -0.00822
O26 0.00164 0.00044 0.00132
O27 0.12055 0.04253 -0.05422
O28 0.00070 0.00014 0.00115
O29 -0.00534 -0.00332 -0.00188
O30 -0.00171 -0.00155 -0.00324
O31 -0.00147 0.00199 -0.00066
O32 0.00084 0.00135 -0.00017
Mg1 -0.00187 0.00235 -0.00037
Mg2 0.00086 -0.00408 -0.00179
Mg3 0.00244 -0.00024 0.00017
Mg4 0.01503 -0.00190 0.00191
Cu1 0.00133 -0.00094 0.00058
Cu2 0.00016 0.00145 -0.00059
Cu3 -0.00061 -0.00147 -0.00060
Cu4 -0.00123 0.00061 -0.00151
Cu5 0.00075 0.00071 -0.00005
Cu6 0.00171 -0.00052 0.00051
Cu7 -0.00158 -0.02105 -0.00575
Cu8 0.00051 0.00007 -0.00358
Se1 -0.45383 0.01132 -0.08788
Se2 -0.00141 -0.00367 -0.00151
Se3 0.00172 0.00085 0.00813
Se4 -0.00097 -0.00476 0.00005
Se5 -0.00054 -0.00090 -0.00130
Se6 -0.01284 -0.00258 -0.02014
Se7 -0.00419 0.00295 0.00056
Se8 0.01912 -0.00637 0.00171
Se9 -0.00043 -0.00138 0.00244
Se10 0.00096 -0.00054 0.00115
Se11 0.00017 0.00129 -0.00066
Se12 0.02252 0.01724 0.01396

Se1 moved by -0.01500 0.00000 0.00000; energy -144627.664235
O1 -0.00056 0.00258 0.00036
O2 0.00245 -0.00011 0.00139
O3 0.00001 -0.00120 -0.00106
O4 -0.00003 0.00058 -0.00016
O5 0.00450 -0.00579 -0.00567
O6 0.00059 -0.00041 -0.00056
O7 0.00111 -0.00380 -0.00160
O8 -0.00296 0.00269 -0.00238
O9 -0.22891 0.10240 -0.08773
O10 -0.00278 -0.00285 -0.00136
O11 -0.00157 0.00000 -0.00013
O12 0.00046 -0.00097 -0.00144
O13 -0.00081 0.01010 -0.00640
O14 -0.00039 0.00012 0.00034
O15 0.01232 -0.00526 -0.00043
O16 -0.00063 0.00030 0.00060
O17 0.00403 0.00391 0.00099
O18 0.00035 0.00118 -0.00011
O19 -0.00312 -0.00272 0.00154
O20 0.00023 -0.00344 -0.00013
O21 0.00311 -0.00414 0.00390
O22 -0.08174 -0.07921 -0.05304
O23 -0.00041 -0.00031 -0.00029
O24 -0.00090 0.00215 0.00122
O25 0.00382 -0.00278 0.00631
O26 0.00001 0.00046 -0.00260
O27 -0.12013 -0.04190 0.05109
O28 0.00078 -0.00072 0.00100
O29 0.00644 0.00176 0.00269
O30 0.00181 0.00021 0.00214
O31 0.00106 0.00343 -0.00096
O32 0.00157 0.00151 -0.00066
Mg1 0.00191 -0.00238 0.00039
Mg2 -0.00063 0.00390 0.00170
Mg3 -0.00249 0.00025 -0.00017
Mg4 -0.01495 0.00159 -0.00164
Cu1 -0.00018 -0.00055 -0.00015
Cu2 -0.00134 0.00007 0.00017
Cu3 -0.00081 0.00031 -0.00007
Cu4 -0.00208 -0.00008 0.00053
Cu5 0.00067 0.00048 0.00070
Cu6 0.00160 0.00002 0.00050
Cu7 -0.00067 0.02272 0.00795
Cu8 0.00193 -0.00148 0.00139
Se1 0.44061 -0.00090 0.08383
Se2 0.00026 0.00082 0.00140
Se3 0.00010 0.00040 -0.00607
Se4 0.00076 0.00353 0.00009
Se5 -0.00143 -0.00036 -0.00093
Se6 0.01446 0.00549 0.02080
Se7 0.00471 -0.00266 0.00175
Se8 -0.01895 0.00818 -0.00205
Se9 0.00019 0.00040 -0.00130
Se10 0.00011 -0.00311 -0.00258
Se11 -0.00134 0.00203 0.00220
Se12 -0.02214 -0.01642 -0.01529

Se1 moved by -0.00088 0.01497 0.00000; energy -144627.662989
O1 -0.00197 0.00002 -0.00262
O2 0.00458 -0.00090 0.00146
O3 -0.00251 -0.00622 -0.00115
O4 -0.00052 0.00163 0.00121
O5 -0.00408 0.00518 0.00791
O6 -0.00049 -0.00855 0.00109
O7 0.00639 -0.00327 -0.00159
O8 -0.00089 0.00038 0.00329
O9 -0.13353 0.13293 -0.05787
O10 -0.00517 -0.00564 -0.00209
O11 -0.00109 -0.00024 -0.00059
O12 0.00111 0.00141 -0.00029
O13 -0.00129 -0.00221 -0.00002
O14 -0.00067 0.00014 -0.00078
O15 0.00165 0.01213 0.00070
O16 -0.00053 -0.00293 0.00103
O17 0.00511 0.00007 -0.00300
O18 0.00003 0.00148 0.00097
O19 -0.00165 -0.00370 0.00074
O20 0.00276 -0.00673 -0.00706
O21 0.00393 -0.00900 0.00735
O22 0.08263 0.37216 0.20267
O23 0.00017 -0.00025 -0.00122
O24 0.00086 0.00035 0.00057
O25 -0.00062 0.00180 0.00507
O26 0.00014 -0.00071 0.00260
O27 0.04056 0.04450 -0.02280
O28 0.00087 -0.00155 0.00252
O29 0.00129 0.00096 -0.00309
O30 0.00076 0.00271 0.00504
O31 0.00068 -0.00569 -0.00098
O32 0.00024 0.00001 0.00001
Mg1 -0.00001 0.00172 -0.00047
Mg2 -0.00231 0.02519 0.01109
Mg3 0.00173 -0.00249 0.00175
Mg4 -0.01926 -0.00051 -0.01322
Cu1 -0.00024 0.00365 0.00082
Cu2 -0.00038 -0.00054 0.00065
Cu3 -0.00007 0.00058 0.00224
Cu4 -0.00144 0.00047 -0.00055
Cu5 0.00039 0.00014 0.00047
Cu6 0.00083 0.00147 0.00167
Cu7 -0.00495 0.03333 0.00388
Cu8 -0.00164 -0.00483 0.00229
Se1 0.02224 -0.61125 -0.12163
Se2 -0.00168 -0.00219 -0.00212
Se3 0.00045 0.00316 -0.00413
Se4 0.00050 0.01081 -0.00238
Se5 -0.00134 0.00169 -0.00121
Se6 -0.00543 0.00066 -0.01237
Se7 0.00331 0.00465 -0.00549
Se8 0.00460 -0.01014 0.00036
Se9 0.00094 -0.00090 -0.00385
Se10 0.00189 0.02345 -0.01028
Se11 -0.00304 0.00530 0.00415
Se12 0.00617 -0.00367 0.00927

Se1 moved by 0.00088 -0.01497 0.00000; energy -144627.663078
O1 0.00128 -0.00087 0.00175
O2 -0.00103 0.00165 0.00184
O3 -0.00110 0.00552 -0.00212
O4 0.00115 -0.00095 -0.00042
O5 0.00279 -0.00591 -0.00709
O6 0.00265 0.00861 -0.00276
O7 -0.00566 0.00205 0.00054
O8 -0.00127 -0.00041 -0.00316
O9 0.14729 -0.14159 0.06344
O10 0.00454 0.00689 0.00312
O11 -0.00106 0.00025 0.00226
O12 0.00031 -0.00090 -0.00074
O13 0.00133 0.00127 0.00137
O14 -0.00071 0.00080 0.00157
O15 -0.00149 -0.01399 -0.00065
O16 0.00087 0.00292 -0.00098
O17 -0.00518 0.00123 0.00405
O18 -0.00120 0.00002 -0.00183
O19 -0.00071 0.00091 0.00009
O20 -0.00236 0.00136 0.00862
O21 -0.00420 0.01085 -0.00743
O22 -0.07585 -0.34517 -0.18278
O23 -0.00024 0.00146 -0.00025
O24 0.00049 -0.00127 -0.00131
O25 -0.00093 -0.00114 -0.00721
O26 0.00151 0.00161 -0.00392
O27 -0.04196 -0.04574 0.02340
O28 0.00060 0.00098 -0.00045
O29 -0.00004 -0.00247 0.00399
O30 -0.00069 -0.00408 -0.00610
O31 -0.00113 0.01111 -0.00056
O32 0.00219 0.00289 -0.00084
Mg1 0.00001 -0.00181 0.00045
Mg2 0.00225 -0.02501 -0.01085
Mg3 -0.00179 0.00255 -0.00175
Mg4 0.01923 0.00055 0.01323
Cu1 0.00142 -0.00514 -0.00040
Cu2 -0.00078 0.00203 -0.00108
Cu3 -0.00136 -0.00173 -0.00291
Cu4 -0.00186 0.00005 -0.00043
Cu5 0.00102 0.00104 0.00019
Cu6 0.00248 -0.00199 -0.00070
Cu7 0.00284 -0.03195 -0.00176
Cu8 0.00399 0.00345 -0.00441
Se1 -0.04199 0.59275 0.09384
Se2 0.00052 -0.00060 0.00205
Se3 0.00142 -0.00201 0.00632
Se4 -0.00065 -0.01205 0.00258
Se5 -0.00061 -0.00298 -0.00098
Se6 0.00687 0.00230 0.01323
Se7 -0.00281 -0.00434 0.00790
Se8 -0.00445 0.01109 -0.00056
Se9 -0.00118 -0.00005 0.00500
Se10 -0.00070 -0.02676 0.00858
Se11 0.00187 -0.00197 -0.00254
Se12 -0.00593 0.00473 -0.01041

Se1 moved by -0.00002 -0.00074 0.01498; energy -144627.664802
O1 -0.00193 -0.00219 0.00258
O2 0.00320 -0.00007 -0.00018
O3 -0.00224 0.00114 0.00202
O4 0.00105 -0.00016 -0.00358
O5 0.01401 -0.01242 -0.01694
O6 0.00231 0.00164 0.00210
O7 0.00536 -0.00175 0.00143
O8 -0.00205 0.00405 -0.00208
O9 0.10125 -0.05065 0.07712
O10 -0.00192 -0.00074 -0.00047
O11 -0.00221 0.00105 -0.00487
O12 0.00097 -0.00492 -0.00648
O13 0.00201 0.02298 -0.01317
O14 0.00028 -0.00234 -0.00160
O15 -0.00195 -0.00167 0.00425
O16 0.00043 0.00069 -0.00044
O17 -0.00516 0.00046 0.00537
O18 -0.00069 0.00164 -0.00606
O19 0.00096 0.00138 0.00001
O20 0.00216 -0.00615 -0.00559
O21 -0.00109 0.00290 -0.00101
O22 0.05477 0.17935 0.14956
O23 -0.00007 -0.00083 -0.00194
O24 -0.00118 0.00249 -0.00152
O25 -0.00298 0.00083 0.01168
O26 0.00039 0.00096 -0.01023
O27 -0.09792 -0.04188 0.07285
O28 0.00034 0.00043 -0.00435
O29 0.00550 -0.00234 0.00517
O30 0.00021 0.00175 -0.00775
O31 -0.00066 0.00340 0.00513
O32 0.00292 0.00293 -0.00292
Mg1 0.00213 -0.00715 0.00482
Mg2 -0.00278 0.01334 0.00516
Mg3 -0.00642 0.00384 0.00518
Mg4 0.00735 -0.00541 0.00165
Cu1 0.00059 -0.00074 -0.00085
Cu2 -0.00067 0.00182 0.00169
Cu3 -0.00126 0.00170 -0.00145
Cu4 -0.00272 -0.00059 0.00362
Cu5 0.00067 0.00020 0.00421
Cu6 0.00178 -0.00053 -0.00007
Cu7 -0.00221 -0.01006 -0.00395
Cu8 -0.00137 -0.00295 0.00256
Se1 -0.09108 -0.08838 -0.36871
Se2 0.00086 0.00539 0.00999
Se3 -0.00725 -0.00413 -0.00177
Se4 0.00003 -0.00033 0.00341
Se5 -0.00141 -0.00080 0.00445
Se6 0.01958 0.00149 0.09307
Se7 -0.00047 -0.00685 0.00894
Se8 -0.00025 0.00321 -0.01703
Se9 -0.00156 -0.00239 0.01032
Se10 0.00089 -0.01068 -0.01359
Se11 -0.00202 0.00272 0.00757
Se12 0.01151 0.00536 -0.00732

Se1 moved by 0.00002 0.00074 -0.01498; energy -144627.664778
O1 0.00128 0.00147 -0.00345
O2 0.00039 0.00078 0.00349
O3 -0.00128 -0.00185 -0.00537
O4 -0.00042 0.00087 0.00439
O5 -0.01550 0.01177 0.01782
O6 -0.00017 -0.00157 -0.00389
O7 -0.00476 0.00052 -0.00245
O8 -0.00013 -0.00405 0.00232
O9 -0.09665 0.04845 -0.07808
O10 0.00133 0.00201 0.00158
O11 0.00006 -0.00108 0.00656
O12 0.00044 0.00554 0.00552
O13 -0.00205 -0.02420 0.01453
O14 -0.00165 0.00329 0.00234
O15 0.00207 -0.00011 -0.00421
O16 -0.00010 -0.00064 0.00059
O17 0.00516 0.00083 -0.00435
O18 -0.00048 -0.00012 0.00521
O19 -0.00336 -0.00424 0.00079
O20 -0.00175 0.00073 0.00719
O21 0.00087 -0.00108 0.00107
O22 -0.05310 -0.17003 -0.14810
O23 0.00000 0.00208 0.00042
O24 0.00260 -0.00350 0.00071
O25 0.00152 -0.00023 -0.01398
O26 0.00126 -0.00006 0.00899
O27 0.10270 0.04445 -0.08197
O28 0.00113 -0.00102 0.00652
O29 -0.00439 0.00085 -0.00441
O30 -0.00016 -0.00308 0.00668
O31 0.00025 0.00199 -0.00678
O32 -0.00053 -0.00009 0.00209
Mg1 -0.00213 0.00719 -0.00478
Mg2 0.00282 -0.01336 -0.00535
Mg3 0.00644 -0.00387 -0.00514
Mg4 -0.00735 0.00538 -0.00187
Cu1 0.00056 -0.00076 0.00130
Cu2 -0.00049 -0.00030 -0.00213
Cu3 -0.00016 -0.00289 0.00083
Cu4 -0.00058 0.00113 -0.00460
Cu5 0.00074 0.00099 -0.00355
Cu6 0.00152 0.00001 0.00109
Cu7 -0.00004 0.01183 0.00610
Cu8 0.00377 0.00150 -0.00485
Se1 0.07972 0.07732 0.37769
Se2 -0.00198 -0.00830 -0.01012
Se3 0.00920 0.00542 0.00410
Se4 -0.00023 -0.00086 -0.00335
Se5 -0.00056 -0.00043 -0.00666
Se6 -0.01821 0.00158 -0.09423
Se7 0.00099 0.00709 -0.00667
Se8 0.00035 -0.00208 0.01695
Se9 0.00133 0.00137 -0.00918
Se10 0.00029 0.00716 0.01229
Se11 0.00082 0.00064 -0.00600
Se12 -0.01136 -0.00443 0.00638

Se2 moved by 0.01500 0.00000 0.00000; energy -144627.663747
O1 -0.00037 -0.00082 0.00243
O2 0.00063 0.00111 0.00218
O3 -0.00196 0.00004 -0.00179
O4 -0.00297 -0.00173 0.00262
O5 0.00813 -0.00985 -0.00888
O6 0.00152 0.00067 -0.00212
O7 -0.00009 -0.00083 -0.00079
O8 -0.00599 0.00614 -0.00439
O9 0.00089 0.00045 -0.00052
O10 0.00106 0.00137 0.00145
O11 -0.00138 0.00045 0.00184
O12 0.31791 -0.15314 -0.16542
O13 0.00258 -0.00377 0.00002
O14 -0.01310 0.00382 0.00262
O15 -0.00046 -0.00018 -0.00044
O16 0.00151 -0.00876 -0.00989
O17 -0.00070 0.00030 0.00011
O18 -0.00835 0.00108 -0.00387
O19 0.00117 0.00204 -0.00131
O20 0.00004 -0.00337 0.00101
O21 0.00117 -0.00116 0.00076
O22 0.00016 -0.00011 -0.00076
O23 0.07899 0.08241 -0.03555
O24 -0.00157 0.00295 0.00181
O25 -0.00072 0.00070 -0.00172
O26 0.10547 0.02901 0.03221
O27 0.00224 -0.00005 -0.00251
O28 -0.00273 0.00066 0.00841
O29 -0.00184 -0.00101 0.00065
O30 -0.00221 -0.00207 0.00036
O31 0.00034 0.00204 -0.00219
O32 0.00078 0.00468 -0.00039
Mg1 0.00163 -0.00535 0.00190
Mg2 -0.00187 0.00252 0.00086
Mg3 0.02073 -0.00377 -0.00461
Mg4 0.00249 -0.00041 0.00067
Cu1 0.00081 -0.00064 0.00072
Cu2 0.00009 0.00027 0.00009
Cu3 0.00043 -0.00108 0.00310
Cu4 -0.00142 -0.00008 -0.00073
Cu5 0.00259 -0.00460 0.00216
Cu6 0.00168 0.00137 -0.00042
Cu7 -0.00172 0.00051 0.00151
Cu8 0.00105 -0.00188 -0.00141
Se1 -0.00110 -0.00129 0.00022
Se2 -0.50412 0.06191 0.17240
Se3 0.00036 -0.00197 0.00085
Se4 0.00126 0.00041 -0.00599
Se5 0.01652 -0.00630 -0.00521
Se6 -0.02153 0.00598 0.00649
Se7 -0.01363 -0.00690 0.02002
Se8 0.00050 0.00023 0.00032
Se9 0.01307 0.00597 -0.00501
Se10 0.00081 -0.00142 0.00108
Se11 -0.00079 0.00444 -0.00101
Se12 0.00199 -0.00100 -0.00395

Se2 moved by -0.01500 0.00000 0.00000; energy -144627.663678
O1 -0.00030 0.00017 -0.00320
O2 0.00283 -0.00038 0.00117
O3 -0.00159 -0.00077 -0.00151
O4 0.00371 0.00247 -0.00182
O5 -0.00926 0.00910 0.00968
O6 0.00066 -0.00067 0.00045
O7 0.00068 -0.00045 -0.00029
O8 0.00381 -0.00595 0.00438
O9 0.00125 -0.00045 0.00037
O10 -0.00166 -0.00009 -0.00037
O11 -0.00077 -0.00057 -0.00018
O12 -0.33148 0.16810 0.17806
O13 -0.00247 0.00245 0.00148
O14 0.01166 -0.00259 -0.00169
O15 0.00068 -0.00167 0.00044
O16 -0.00110 0.00869 0.00984
O17 0.00062 0.00106 0.00092
O18 0.00726 0.00035 0.00316
O19 -0.00365 -0.00498 0.00218
O20 0.00032 -0.00208 0.00057
O21 -0.00140 0.00298 -0.00077
O22 -0.00049 0.00008 0.00064
O23 -0.07835 -0.08094 0.03424
O24 0.00291 -0.00392 -0.00257
O25 -0.00075 -0.00013 -0.00039
O26 -0.10615 -0.02893 -0.03739
O27 -0.00384 -0.00085 0.00373
O28 0.00422 -0.00124 -0.00608
O29 0.00296 -0.00052 0.00012
O30 0.00228 0.00073 -0.00141
O31 -0.00072 0.00333 0.00056
O32 0.00177 -0.00170 -0.00043
Mg1 -0.00183 0.00552 -0.00196
Mg2 0.00184 -0.00249 -0.00083
Mg3 -0.02088 0.00413 0.00486
Mg4 -0.00244 0.00041 -0.00064
Cu1 0.00036 -0.00086 -0.00028
Cu2 -0.00125 0.00122 -0.00053
Cu3 -0.00189 -0.00013 -0.00367
Cu4 -0.00190 0.00058 -0.00030
Cu5 -0.00113 0.00579 -0.00151
Cu6 0.00170 -0.00187 0.00124
Cu7 -0.00062 0.00087 0.00060
Cu8 0.00129 0.00047 -0.00071
Se1 0.00057 0.00101 -0.00251
Se2 0.52019 -0.07865 -0.18264
Se3 0.00161 0.00328 0.00139
Se4 -0.00134 -0.00161 0.00599
Se5 -0.01848 0.00449 0.00256
Se6 0.02231 -0.00309 -0.00638
Se7 0.01367 0.00703 -0.01709
Se8 -0.00029 0.00097 -0.00044
Se9 -0.01352 -0.00694 0.00600
Se10 0.00037 -0.00188 -0.00265
Se11 -0.00028 -0.00086 0.00271
Se12 -0.00169 0.00196 0.00285

Se2 moved by -0.00088 0.01497 0.00000; energy -144627.662790
O1 -0.00153 0.00523 -0.00190
O2 -0.00141 -0.00306 0.00055
O3 0.00007 -0.00199 -0.00070
O4 -0.00177 0.00038 0.00414
O5 -0.00207 -0.00598 -0.00583
O6 0.00360 -0.00493 0.00820
O7 -0.00055 -0.00172 -0.00110
O8 -0.00256 0.00482 -0.00391
O9 0.00035 0.00140 -0.00089
O10 -0.00023 0.00021 -0.00019
O11 -0.00189 -0.00881 -0.00127
O12 -0.19273 0.17302 0.12535
O13 -0.00093 -0.01157 0.00329
O14 0.00108 0.01307 0.00104
O15 0.00016 -0.00165 0.00023
O16 -0.00073 0.00238 0.00273
O17 -0.00003 0.00249 -0.00053
O18 0.00526 -0.00104 0.00683
O19 -0.00781 -0.01090 0.00399
O20 -0.00024 -0.01018 -0.00275
O21 -0.00091 0.00356 -0.00067
O22 0.00016 -0.00237 -0.00177
O23 0.07187 0.36776 -0.12208
O24 0.00273 -0.00953 -0.00461
O25 -0.00055 -0.00093 -0.00159
O26 0.02072 0.02810 0.01161
O27 -0.00346 -0.00197 -0.00973
O28 -0.00045 0.00312 -0.00422
O29 0.00115 0.00088 -0.00647
O30 -0.00197 -0.00163 0.00394
O31 -0.00045 0.00249 0.00096
O32 0.00708 -0.00343 -0.00115
Mg1 -0.00513 0.03227 -0.01216
Mg2 0.00018 0.00048 0.00147
Mg3 -0.01624 0.00308 0.00593
Mg4 0.00124 -0.00149 -0.00054
Cu1 0.00144 -0.00136 -0.00085
Cu2 -0.00015 0.00309 -0.00050
Cu3 -0.00313 -0.00421 -0.00199
Cu4 -0.00167 0.00552 -0.00033
Cu5 -0.00044 0.00973 -0.00259
Cu6 0.00670 0.00090 -0.01181
Cu7 -0.00097 -0.00020 0.00093
Cu8 0.00148 -0.00022 -0.00273
Se1 -0.00245 -0.00101 0.00558
Se2 0.10886 -0.62404 -0.01918
Se3 0.00344 0.01201 0.00379
Se4 -0.00067 -0.00207 0.00494
Se5 0.00261 -0.00966 -0.00096
Se6 0.00632 0.02737 0.02099
Se7 -0.00311 -0.00065 0.00036
Se8 0.00043 0.00284 0.00040
Se9 0.00412 -0.00406 -0.01125
Se10 -0.00048 0.00371 -0.00505
Se11 0.00335 0.02093 0.01650
Se12 0.00229 -0.00013 0.00754

Se2 moved by 0.00088 -0.01497 0.00000; energy -144627.662691
O1 0.00093 -0.00593 0.00113
O2 0.00499 0.00377 0.00278
O3 -0.00363 0.00125 -0.00262
O4 0.00239 0.00052 -0.00332
O5 0.00069 0.00535 0.00673
O6 -0.00146 0.00498 -0.01000
O7 0.00114 0.00043 0.00001
O8 0.00028 -0.00461 0.00393
O9 0.00178 -0.00137 0.00074
O10 -0.00040 0.00103 0.00125
O11 -0.00026 0.00876 0.00306
O12 0.18243 -0.16734 -0.11782
O13 0.00100 0.01033 -0.00183
O14 -0.00243 -0.01214 -0.00027
O15 0.00006 -0.00018 -0.00022
O16 0.00112 -0.00259 -0.00283
O17 -0.00004 -0.00113 0.00157
O18 -0.00646 0.00258 -0.00767
O19 0.00544 0.00808 -0.00320
O20 0.00064 0.00477 0.00438
O21 0.00070 -0.00172 0.00065
O22 -0.00049 0.00236 0.00166
O23 -0.07944 -0.40073 0.13553
O24 -0.00135 0.00858 0.00384
O25 -0.00092 0.00153 -0.00057
O26 -0.01878 -0.02688 -0.01298
O27 0.00182 0.00107 0.01092
O28 0.00198 -0.00375 0.00636
O29 -0.00003 -0.00238 0.00736
O30 0.00199 0.00027 -0.00495
O31 0.00007 0.00286 -0.00262
O32 -0.00485 0.00628 0.00037
Mg1 0.00519 -0.03271 0.01242
Mg2 -0.00020 -0.00039 -0.00145
Mg3 0.01638 -0.00318 -0.00589
Mg4 -0.00118 0.00145 0.00057
Cu1 -0.00028 -0.00013 0.00129
Cu2 -0.00100 -0.00158 0.00006
Cu3 0.00173 0.00305 0.00135
Cu4 -0.00162 -0.00500 -0.00070
Cu5 0.00185 -0.00857 0.00323
Cu6 -0.00341 -0.00140 0.01280
Cu7 -0.00136 0.00158 0.00119
Cu8 0.00085 -0.00121 0.00061
Se1 0.00193 0.00070 -0.00785
Se2 -0.09091 0.65043 -0.00497
Se3 -0.00151 -0.01079 -0.00153
Se4 0.00056 0.00092 -0.00483
Se5 -0.00447 0.00866 -0.00132
Se6 -0.00532 -0.02438 -0.02063
Se7 0.00335 0.00065 0.00273
Se8 -0.00023 -0.00163 -0.00049
Se9 -0.00425 0.00298 0.01226
Se10 0.00165 -0.00704 0.00357
Se11 -0.00457 -0.01757 -0.01511
Se12 -0.00208 0.00109 -0.00871

Se2 moved by -0.00002 -0.00074 0.01498; energy -144627.664906
O1 0.00299 -0.00321 -0.00816
O2 0.00141 -0.00200 0.00369
O3 -0.00211 0.00043 -0.00392
O4 0.00219 0.00082 0.00347
O5 -0.00128 -0.00265 0.00225
O6 -0.00040 0.00281 -0.00632
O7 -0.00152 -0.00213 -0.00356
O8 -0.01472 0.01629 -0.01394
O9 -0.00043 0.00162 -0.00359
O10 -0.00197 -0.00127 -0.00148
O11 -0.00102 0.00007 0.00886
O12 -0.17559 0.10146 0.14327
O13 -0.00133 -0.00566 0.00311
O14 0.00024 0.00529 0.00705
O15 -0.00135 0.00168 -0.00425
O16 0.00064 -0.01817 -0.01730
O17 0.00232 0.00161 -0.00728
O18 0.00420 0.00186 0.00921
O19 -0.00006 -0.00038 0.00004
O20 -0.00067 -0.00426 0.00188
O21 0.00156 -0.00095 -0.00335
O22 -0.00004 -0.00155 -0.00334
O23 -0.04362 -0.15064 0.09921
O24 0.00160 -0.00326 -0.00002
O25 -0.00059 0.00069 -0.00705
O26 0.07560 0.02604 0.02173
O27 -0.00245 -0.00058 -0.00903
O28 0.00393 -0.00343 0.01182
O29 0.00175 -0.00032 -0.00284
O30 -0.00143 0.00014 0.00140
O31 0.00091 0.00129 -0.00676
O32 -0.00329 0.00299 0.00340
Mg1 0.00150 -0.01161 0.00086
Mg2 -0.00243 0.00685 0.00702
Mg3 -0.00936 0.00482 -0.00080
Mg4 0.00548 -0.00215 0.00893
Cu1 0.00011 -0.00100 0.00239
Cu2 -0.00013 0.00091 -0.00082
Cu3 0.00068 -0.00193 0.00196
Cu4 -0.00116 -0.00036 -0.00300
Cu5 -0.00086 0.00286 -0.00436
Cu6 -0.00153 -0.00549 0.00816
Cu7 -0.00113 0.00001 0.00459
Cu8 0.00156 -0.00485 -0.00166
Se1 -0.00159 -0.00224 0.00842
Se2 0.17985 0.03320 -0.35042
Se3 0.00153 -0.00073 0.00424
Se4 0.00637 0.00338 0.00085
Se5 0.00120 -0.00238 -0.02109
Se6 0.00682 0.02135 0.01373
Se7 -0.02004 -0.01382 0.09336
Se8 0.00103 -0.00017 0.00681
Se9 -0.00713 -0.00650 -0.00320
Se10 0.00082 -0.00198 0.00606
Se11 -0.00104 0.01314 -0.01038
Se12 -0.00603 0.00408 0.01014

Se2 moved by 0.00002 0.00074 -0.01498; energy -144627.664870
O1 -0.00356 0.00248 0.00728
O2 0.00214 0.00273 -0.00042
O3 -0.00145 -0.00114 0.00062
O4 -0.00154 -0.00007 -0.00269
O5 -0.00002 0.00234 -0.00106
O6 0.00255 -0.00277 0.00466
O7 0.00214 0.00088 0.00248
O8 0.01266 -0.01623 0.01405
O9 0.00259 -0.00166 0.00347
O10 0.00136 0.00254 0.00253
O11 -0.00113 -0.00016 -0.00723
O12 0.16987 -0.09559 -0.14323
O13 0.00138 0.00444 -0.00160
O14 -0.00154 -0.00438 -0.00632
O15 0.00159 -0.00356 0.00426
O16 -0.00021 0.01819 0.01731
O17 -0.00236 -0.00026 0.00832
O18 -0.00538 -0.00033 -0.01010
O19 -0.00234 -0.00246 0.00083
O20 0.00107 -0.00114 -0.00033
O21 -0.00182 0.00285 0.00330
O22 -0.00030 0.00154 0.00324
O23 0.04204 0.14654 -0.10141
O24 -0.00023 0.00236 -0.00068
O25 -0.00087 -0.00012 0.00497
O26 -0.07780 -0.02613 -0.02892
O27 0.00081 -0.00032 0.01041
O28 -0.00247 0.00287 -0.00988
O29 -0.00052 -0.00120 0.00370
O30 0.00154 -0.00145 -0.00253
O31 -0.00130 0.00410 0.00516
O32 0.00570 -0.00018 -0.00421
Mg1 -0.00150 0.01162 -0.00101
Mg2 0.00244 -0.00688 -0.00700
Mg3 0.00934 -0.00481 0.00062
Mg4 -0.00552 0.00219 -0.00891
Cu1 0.00103 -0.00051 -0.00195
Cu2 -0.00103 0.00059 0.00039
Cu3 -0.00213 0.00075 -0.00267
Cu4 -0.00215 0.00089 0.00200
Cu5 0.00232 -0.00174 0.00504
Cu6 0.00481 0.00486 -0.00720
Cu7 -0.00121 0.00138 -0.00246
Cu8 0.00077 0.00347 -0.00042
Se1 0.00109 0.00201 -0.01080
Se2 -0.16879 -0.03547 0.35758
Se3 0.00040 0.00197 -0.00207
Se4 -0.00656 -0.00463 -0.00062
Se5 -0.00309 0.00119 0.01901
Se6 -0.00564 -0.01845 -0.01374
Se7 0.02039 0.01407 -0.09245
Se8 -0.00085 0.00137 -0.00694
Se9 0.00691 0.00553 0.00431
Se10 0.00036 -0.00136 -0.00763
Se11 -0.00014 -0.00972 0.01216
Se12 0.00618 -0.00301 -0.01122

Se3 moved by 0.01500 0.00000 0.00000; energy -144627.664109
O1 -0.00104 -0.00015 -0.00082
O2 0.00285 0.00052 0.00169
O3 -0.01109 0.00360 0.00580
O4 0.00051 -0.00023 -0.00043
O5 -0.00127 -0.00307 -0.00112
O6 -0.00305 0.00217 -0.00190
O7 -0.00529 -0.00713 -0.00494
O8 -0.00145 0.00049 -0.00005
O9 0.00329 -0.00094 0.00106
O10 -0.00012 0.00031 0.00088
O11 -0.00256 -0.00036 0.00392
O12 0.00157 -0.00186 -0.00172
O13 -0.01027 -0.00126 0.00086
O14 0.00003 0.00118 0.00036
O15 -0.00280 0.00725 -0.00621
O16 -0.00011 -0.00017 0.00037
O17 0.00113 0.00131 -0.00005
O18 0.00104 0.00193 0.00190
O19 0.20413 0.12129 -0.06919
O20 -0.00033 -0.00264 0.00101
O21 0.00025 0.00093 0.00039
O22 0.00087 0.00227 0.00195
O23 -0.00207 -0.00287 0.00164
O24 0.12843 -0.11252 -0.09498
O25 0.12321 -0.04005 0.05905
O26 0.00077 0.00031 -0.00056
O27 -0.00663 -0.00353 0.00620
O28 0.00128 0.00009 0.00006
O29 0.00214 -0.00022 -0.00020
O30 0.00058 -0.00066 -0.00091
O31 -0.00529 0.00524 0.00226
O32 0.00240 0.00441 -0.00339
Mg1 0.01592 0.00524 -0.00240
Mg2 0.00343 0.00086 -0.00072
Mg3 -0.00291 -0.00095 0.00101
Mg4 -0.00186 -0.00222 0.00014
Cu1 -0.00316 -0.00369 -0.00075
Cu2 -0.00115 0.00068 0.00037
Cu3 -0.00104 -0.00153 -0.00009
Cu4 -0.00113 0.00030 0.00127
Cu5 0.00150 -0.00095 -0.00497
Cu6 0.00455 0.01753 0.01012
Cu7 -0.00162 0.00056 0.00115
Cu8 0.00165 -0.00092 -0.00045
Se1 0.00050 -0.00056 -0.00937
Se2 -0.00121 0.00102 0.00062
Se3 -0.46218 0.00322 0.08252
Se4 -0.00094 0.00006 0.00003
Se5 -0.00549 -0.00372 -0.00032
Se6 0.01810 0.00577 0.00247
Se7 0.00069 -0.00020 0.00074
Se8 -0.00927 0.00771 0.01868
Se9 -0.00161 -0.00003 0.00073
Se10 0.02769 -0.00468 -0.00263
Se11 -0.00077 0.00319 -0.00110
Se12 -0.00079 -0.00232 0.00002

Se3 moved by -0.01500 0.00000 0.00000; energy -144627.664135
O1 0.00046 -0.00055 0.00003
O2 0.00071 0.00020 0.00162
O3 0.00756 -0.00437 -0.00923
O4 0.00011 0.00094 0.00124
O5 -0.00031 0.00258 0.00215
O6 0.00525 -0.00217 0.00021
O7 0.00591 0.00603 0.00406
O8 -0.00069 -0.00049 0.00018
O9 -0.00116 0.00094 -0.00120
O10 -0.00049 0.00097 0.00018
O11 0.00043 0.00034 -0.00220
O12 -0.00007 0.00236 0.00071
O13 0.01020 0.00022 0.00060
O14 -0.00142 -0.00024 0.00041
O15 0.00298 -0.00925 0.00646
O16 0.00045 0.00018 -0.00028
O17 -0.00120 0.00000 0.00112
O18 -0.00228 -0.00046 -0.00283
O19 -0.19844 -0.11266 0.06657
O20 0.00072 -0.00274 0.00061
O21 -0.00049 0.00093 -0.00043
O22 -0.00119 -0.00230 -0.00207
O23 0.00202 0.00412 -0.00316
O24 -0.12656 0.10777 0.09060
O25 -0.12244 0.03900 -0.05627
O26 0.00090 0.00059 -0.00074
O27 0.00498 0.00267 -0.00504
O28 0.00018 -0.00067 0.00204
O29 -0.00096 -0.00140 0.00110
O30 -0.00051 -0.00069 -0.00015
O31 0.00493 0.00011 -0.00390
O32 -0.00006 -0.00154 0.00255
Mg1 -0.01582 -0.00496 0.00217
Mg2 -0.00350 -0.00088 0.00073
Mg3 0.00306 0.00121 -0.00091
Mg4 0.00189 0.00226 -0.00014
Cu1 0.00433 0.00216 0.00118
Cu2 0.00000 0.00082 -0.00081
Cu3 -0.00035 0.00035 -0.00057
Cu4 -0.00212 0.00025 -0.00225
Cu5 -0.00014 0.00208 0.00598
Cu6 -0.00114 -0.01842 -0.00942
Cu7 -0.00070 0.00082 0.00095
Cu8 0.00067 -0.00046 -0.00167
Se1 -0.00112 0.00031 0.00714
Se2 0.00004 -0.00386 -0.00075
Se3 0.45291 -0.00778 -0.07762
Se4 0.00076 -0.00127 0.00012
Se5 0.00357 0.00241 -0.00184
Se6 -0.01691 -0.00339 -0.00233
Se7 -0.00020 0.00047 0.00163
Se8 0.01002 -0.00661 -0.01953
Se9 0.00142 -0.00096 0.00041
Se10 -0.02672 0.00144 0.00115
Se11 -0.00040 0.00015 0.00265
Se12 0.00092 0.00346 -0.00120

Se3 moved by -0.00088 0.01497 0.00000; energy -144627.663711
O1 0.00110 -0.00647 -0.00025
O2 0.00100 0.00197 0.00264
O3 0.00182 0.00839 0.00447
O4 -0.00094 0.00075 0.00015
O5 -0.00836 -0.00227 0.00076
O6 -0.00226 -0.00148 -0.00265
O7 0.00529 0.00919 0.00667
O8 -0.00037 -0.00199 -0.00025
O9 0.00196 -0.00256 0.00031
O10 -0.00024 0.00191 -0.00017
O11 -0.00095 0.00434 0.00489
O12 0.00535 -0.00584 -0.00291
O13 0.00199 0.01180 0.00215
O14 -0.00030 -0.00246 0.00134
O15 0.00157 -0.00531 0.00041
O16 0.00030 -0.00068 -0.00131
O17 0.00054 -0.00353 -0.00037
O18 -0.00489 -0.00302 -0.00881
O19 0.13039 0.16244 -0.04614
O20 0.00041 -0.00085 0.00189
O21 -0.00020 -0.00016 -0.00160
O22 -0.00059 0.00146 -0.00046
O23 -0.00220 -0.01022 0.00605
O24 -0.11566 0.23980 0.15009
O25 -0.05466 0.04795 -0.02866
O26 0.00087 -0.00049 0.00091
O27 0.00037 0.00292 0.00362
O28 0.00202 -0.00146 0.00418
O29 0.00273 -0.01085 0.00623
O30 -0.00041 -0.00111 -0.00210
O31 0.00328 0.00182 -0.00591
O32 0.00199 0.00132 0.00352
Mg1 0.01835 -0.00148 -0.01500
Mg2 -0.00352 -0.00298 0.00270
Mg3 0.00237 0.02985 0.01046
Mg4 0.00027 0.00342 0.00144
Cu1 0.00054 0.00233 0.00387
Cu2 0.00008 -0.00060 0.00028
Cu3 0.00050 0.00454 -0.00116
Cu4 -0.00101 -0.00229 -0.00084
Cu5 -0.00400 -0.00335 0.01875
Cu6 0.01005 0.02967 0.00554
Cu7 -0.00132 0.00237 0.00239
Cu8 0.00033 -0.00069 0.00033
Se1 -0.00013 0.00252 -0.00534
Se2 -0.00316 0.00969 -0.00093
Se3 0.02247 -0.51180 -0.09093
Se4 0.00108 -0.00181 -0.00008
Se5 -0.00377 0.00458 -0.00824
Se6 -0.00581 -0.00822 -0.00230
Se7 -0.00004 0.00248 0.00112
Se8 0.00946 -0.00458 -0.01995
Se9 0.00332 -0.00007 0.00336
Se10 -0.00959 -0.00556 0.00595
Se11 0.00135 0.00236 -0.00330
Se12 -0.00875 0.01430 -0.00676

Se3 moved by 0.00088 -0.01497 0.00000; energy -144627.663669
O1 -0.00172 0.00581 -0.00055
O2 0.00254 -0.00122 0.00068
O3 -0.00548 -0.00896 -0.00746
O4 0.00157 -0.00006 0.00067
O5 0.00704 0.00164 0.00019
O6 0.00440 0.00157 0.00095
O7 -0.00459 -0.01028 -0.00766
O8 -0.00177 0.00196 0.00038
O9 0.00023 0.00249 -0.00044
O10 -0.00036 -0.00061 0.00125
O11 -0.00120 -0.00435 -0.00317
O12 -0.00395 0.00638 0.00197
O13 -0.00188 -0.01300 -0.00062
O14 -0.00108 0.00344 -0.00054
O15 -0.00132 0.00324 -0.00020
O16 0.00003 0.00070 0.00141
O17 -0.00059 0.00486 0.00136
O18 0.00370 0.00451 0.00797
O19 -0.12153 -0.15463 0.04272
O20 -0.00002 -0.00451 -0.00026
O21 -0.00003 0.00202 0.00155
O22 0.00026 -0.00148 0.00034
O23 0.00212 0.01145 -0.00749
O24 0.12647 -0.25526 -0.16653
O25 0.05388 -0.04700 0.02790
O26 0.00079 0.00139 -0.00214
O27 -0.00216 -0.00388 -0.00226
O28 -0.00055 0.00088 -0.00203
O29 -0.00158 0.00940 -0.00545
O30 0.00047 -0.00026 0.00106
O31 -0.00363 0.00361 0.00427
O32 0.00042 0.00158 -0.00434
Mg1 -0.01833 0.00144 0.01497
Mg2 0.00346 0.00293 -0.00270
Mg3 -0.00241 -0.03011 -0.01077
Mg4 -0.00026 -0.00333 -0.00142
Cu1 0.00061 -0.00384 -0.00340
Cu2 -0.00123 0.00210 -0.00072
Cu3 -0.00192 -0.00573 0.00048
Cu4 -0.00228 0.00281 -0.00014
Cu5 0.00542 0.00454 -0.01798
Cu6 -0.00656 -0.03033 -0.00468
Cu7 -0.00102 -0.00098 -0.00026
Cu8 0.00199 -0.00069 -0.00245
Se1 -0.00049 -0.00273 0.00298
Se2 0.00201 -0.01252 0.00074
Se3 -0.04210 0.51676 0.11182
Se4 -0.00126 0.00056 0.00021
Se5 0.00182 -0.00589 0.00598
Se6 0.00701 0.01127 0.00250
Se7 0.00055 -0.00219 0.00121
Se8 -0.00907 0.00559 0.01923
Se9 -0.00357 -0.00091 -0.00227
Se10 0.01057 0.00210 -0.00748
Se11 -0.00250 0.00097 0.00482
Se12 0.00906 -0.01325 0.00580

Se3 moved by -0.00002 -0.00074 0.01498; energy -144627.664557
O1 -0.00161 0.00342 0.00280
O2 0.00071 0.00099 -0.00141
O3 0.00565 0.00371 0.01382
O4 0.00001 -0.00007 -0.00161
O5 -0.00827 -0.00214 0.00371
O6 0.00727 -0.00231 0.00736
O7 -0.01153 -0.01319 -0.01493
O8 -0.00284 0.00127 -0.00295
O9 -0.00034 0.00246 -0.00106
O10 -0.00151 -0.00160 -0.00317
O11 -0.00029 0.00401 -0.00690
O12 0.00449 -0.00298 -0.00211
O13 0.00418 -0.00260 0.00602
O14 -0.00154 0.00086 0.00198
O15 -0.00780 0.01721 -0.01533
O16 -0.00019 -0.00259 -0.00346
O17 0.00019 0.00337 0.00258
O18 -0.00299 -0.00095 -0.00780
O19 -0.06479 -0.03939 0.06606
O20 0.00029 -0.00309 -0.00664
O21 -0.00052 0.00160 -0.00235
O22 0.00126 0.00390 0.00014
O23 0.00064 0.00064 -0.00056
O24 -0.08721 0.13494 0.15121
O25 0.10021 -0.04087 0.09494
O26 0.00113 0.00095 -0.00640
O27 0.00407 0.00057 0.01641
O28 0.00041 0.00060 -0.00584
O29 0.00094 -0.00399 0.00833
O30 0.00158 0.00064 -0.00698
O31 0.00139 -0.00085 -0.00089
O32 0.00208 0.00548 -0.00199
Mg1 -0.00906 -0.00711 -0.00050
Mg2 0.00619 0.00255 0.00872
Mg3 0.00520 0.02159 0.00384
Mg4 -0.00205 -0.00613 0.00650
Cu1 0.00188 0.00402 -0.00007
Cu2 -0.00079 0.00025 0.00276
Cu3 -0.00041 0.00041 -0.00262
Cu4 -0.00108 -0.00049 0.00090
Cu5 -0.00320 0.00212 0.01896
Cu6 0.00385 -0.00715 -0.00558
Cu7 -0.00068 0.00083 0.00093
Cu8 0.00229 -0.00133 0.00455
Se1 0.00682 -0.00509 -0.00414
Se2 -0.00072 0.00066 0.00330
Se3 0.07453 -0.06376 -0.40595
Se4 -0.00014 0.00164 0.00782
Se5 -0.00006 -0.00794 0.00448
Se6 -0.00312 0.00188 -0.01992
Se7 0.00008 -0.00012 0.00674
Se8 -0.00970 -0.00011 0.09105
Se9 0.00159 -0.00059 0.00737
Se10 -0.01469 0.00360 -0.01176
Se11 0.00081 -0.00055 0.01058
Se12 -0.00258 -0.00919 -0.01094

Se3 moved by 0.00002 0.00074 -0.01498; energy -144627.664574
O1 0.00100 -0.00406 -0.00357
O2 0.00285 -0.00030 0.00471
O3 -0.00927 -0.00403 -0.01671
O4 0.00062 0.00077 0.00240
O5 0.00687 0.00154 -0.00279
O6 -0.00502 0.00235 -0.00898
O7 0.01214 0.01204 0.01390
O8 0.00069 -0.00124 0.00309
O9 0.00251 -0.00247 0.00096
O10 0.00090 0.00285 0.00424
O11 -0.00187 -0.00406 0.00860
O12 -0.00302 0.00349 0.00105
O13 -0.00410 0.00133 -0.00451
O14 0.00017 0.00007 -0.00126
O15 0.00798 -0.01914 0.01554
O16 0.00053 0.00259 0.00356
O17 -0.00027 -0.00200 -0.00149
O18 0.00181 0.00247 0.00692
O19 0.06346 0.03761 -0.06413
O20 0.00009 -0.00231 0.00826
O21 0.00029 0.00025 0.00234
O22 -0.00156 -0.00386 -0.00020
O23 -0.00068 0.00063 -0.00100
O24 0.09387 -0.14637 -0.15692
O25 -0.09473 0.03742 -0.08585
O26 0.00052 -0.00005 0.00505
O27 -0.00571 -0.00149 -0.01494
O28 0.00106 -0.00118 0.00792
O29 0.00022 0.00243 -0.00744
O30 -0.00151 -0.00198 0.00593
O31 -0.00178 0.00623 -0.00068
O32 0.00028 -0.00259 0.00108
Mg1 0.00900 0.00711 0.00072
Mg2 -0.00616 -0.00253 -0.00874
Mg3 -0.00513 -0.02153 -0.00373
Mg4 0.00205 0.00611 -0.00653
Cu1 -0.00072 -0.00550 0.00049
Cu2 -0.00037 0.00126 -0.00324
Cu3 -0.00100 -0.00160 0.00197
Cu4 -0.00219 0.00104 -0.00180
Cu5 0.00459 -0.00101 -0.01821
Cu6 -0.00057 0.00625 0.00637
Cu7 -0.00165 0.00055 0.00116
Cu8 0.00004 -0.00006 -0.00670
Se1 -0.00734 0.00479 0.00170
Se2 -0.00044 -0.00352 -0.00335
Se3 -0.08576 0.07862 0.39888
Se4 -0.00005 -0.00282 -0.00769
Se5 -0.00190 0.00669 -0.00659
Se6 0.00415 0.00106 0.01998
Se7 0.00042 0.00036 -0.00436
Se8 0.01006 0.00099 -0.08990
Se9 -0.00181 -0.00039 -0.00623
Se10 0.01563 -0.00694 0.01004
Se11 -0.00199 0.00392 -0.00904
Se12 0.00278 0.01023 0.00972

Se4 moved by 0.01500 0.00000 0.00000; energy -144627.663776
O1 -0.00004 -0.00036 -0.00084
O2 -0.01043 0.00404 -0.00489
O3 -0.00093 -0.00098 -0.00326
O4 -0.00048 0.00223 0.00094
O5 -0.00096 -0.00051 0.00013
O6 0.00105 0.00025 -0.00146
O7 0.00295 0.00370 0.00358
O8 -0.00088 -0.00290 0.00054
O9 0.00084 -0.00081 0.00000
O10 0.26421 0.19088 0.10167
O11 -0.00572 0.00212 -0.00384
O12 0.00233 -0.00047 -0.00186
O13 -0.00040 -0.00083 0.00051
O14 -0.00247 0.00526 0.00843
O15 0.00103 0.00077 0.00044
O16 -0.00879 -0.00113 -0.00159
O17 0.00139 0.00091 -0.00090
O18 0.00091 0.00177 -0.00014
O19 -0.00119 -0.00189 0.00019
O20 -0.00396 -0.00059 0.00339
O21 0.14403 -0.12792 0.06526
O22 -0.00119 -0.00208 -0.00098
O23 0.00054 0.00244 -0.00192
O24 0.00115 -0.00069 -0.00080
O25 -0.00006 0.00053 0.00053
O26 -0.00351 -0.00149 -0.00663
O27 -0.00076 -0.00054 -0.00023
O28 0.08874 -0.01799 -0.03084
O29 0.00072 -0.00071 0.00091
O30 0.00069 0.00125 0.00138
O31 -0.00177 0.00254 -0.00453
O32 -0.00324 -0.00374 0.00203
Mg1 0.00233 0.00064 0.00124
Mg2 0.01825 0.00835 0.00271
Mg3 -0.00138 -0.00171 -0.00003
Mg4 -0.00482 -0.00196 0.00014
Cu1 -0.00107 -0.00087 0.00234
Cu2 -0.00661 -0.00145 -0.00319
Cu3 -0.00045 -0.00071 -0.00158
Cu4 -0.00134 0.00120 -0.00033
Cu5 0.00023 -0.00011 0.00071
Cu6 0.00156 -0.00019 0.00085
Cu7 0.00125 -0.00066 0.00587
Cu8 0.00073 -0.00018 -0.00079
Se1 -0.00112 0.00037 -0.00103
Se2 0.00078 -0.00198 0.00644
Se3 0.00012 0.00176 0.00111
Se4 -0.50153 -0.06401 -0.13182
Se5 -0.01100 0.00824 -0.01100
Se6 0.00099 0.00178 0.00103
Se7 0.01929 0.00607 0.00131
Se8 -0.00682 -0.00276 -0.00234
Se9 -0.00036 -0.00573 -0.00336
Se10 0.00062 -0.00007 0.00287
Se11 0.02598 0.00037 0.00436
Se12 0.00058 0.00054 -0.00074

Se4 moved by -0.01500 0.00000 0.00000; energy -144627.663718
O1 -0.00057 -0.00035 0.00004
O2 0.01380 -0.00316 0.00798
O3 -0.00267 0.00023 -0.00008
O4 0.00108 -0.00147 -0.00012
O5 -0.00047 -0.00004 0.00086
O6 0.00110 -0.00023 -0.00022
O7 -0.00223 -0.00495 -0.00463
O8 -0.00111 0.00283 -0.00040
O9 0.00124 0.00088 -0.00019
O10 -0.27375 -0.20416 -0.10711
O11 0.00352 -0.00211 0.00548
O12 -0.00091 0.00103 0.00085
O13 0.00045 -0.00041 0.00099
O14 0.00117 -0.00421 -0.00734
O15 -0.00078 -0.00262 -0.00040
O16 0.00931 0.00086 0.00152
O17 -0.00142 0.00048 0.00189
O18 -0.00207 -0.00023 -0.00070
O19 -0.00122 -0.00097 0.00063
O20 0.00434 -0.00473 -0.00179
O21 -0.14580 0.13557 -0.06842
O22 0.00084 0.00206 0.00088
O23 -0.00062 -0.00119 0.00040
O24 0.00024 -0.00026 0.00004
O25 -0.00140 0.00006 -0.00264
O26 0.00518 0.00236 0.00520
O27 -0.00090 -0.00035 0.00147
O28 -0.08869 0.01771 0.03654
O29 0.00045 -0.00079 -0.00006
O30 -0.00059 -0.00254 -0.00239
O31 0.00136 0.00286 0.00296
O32 0.00561 0.00635 -0.00269
Mg1 -0.00227 -0.00062 -0.00123
Mg2 -0.01839 -0.00866 -0.00301
Mg3 0.00135 0.00166 0.00001
Mg4 0.00466 0.00176 -0.00006
Cu1 0.00223 -0.00063 -0.00173
Cu2 0.00538 0.00301 0.00271
Cu3 -0.00093 -0.00047 0.00088
Cu4 -0.00195 -0.00062 -0.00065
Cu5 0.00117 0.00129 -0.00006
Cu6 0.00173 -0.00034 0.00015
Cu7 -0.00348 0.00207 -0.00361
Cu8 0.00159 -0.00121 -0.00131
Se1 0.00061 -0.00066 -0.00133
Se2 -0.00183 -0.00090 -0.00646
Se3 0.00183 -0.00048 0.00110
Se4 0.51357 0.07107 0.13851
Se5 0.00829 -0.00919 0.00797
Se6 0.00019 0.00108 -0.00089
Se7 -0.01879 -0.00524 0.00130
Se8 0.00693 0.00398 0.00225
Se9 0.00019 0.00458 0.00437
Se10 0.00060 -0.00329 -0.00446
Se11 -0.02682 0.00290 -0.00264
Se12 -0.00037 0.00044 -0.00036

Se4 moved by -0.00088 0.01497 0.00000; energy -144627.662755
O1 -0.00139 0.00016 0.00164
O2 0.00932 0.01443 -0.00181
O3 -0.00319 0.00072 -0.00432
O4 0.00142 -0.00702 -0.00131
O5 -0.00035 -0.00107 0.00034
O6 0.00111 0.00140 -0.00195
O7 0.00014 -0.00551 -0.00632
O8 -0.00911 -0.00330 -0.00139
O9 0.00773 -0.00980 0.00438
O10 0.19238 0.25322 0.09184
O11 0.00321 -0.00249 0.00675
O12 0.00078 -0.00004 -0.00072
O13 0.00004 -0.00198 0.00218
O14 -0.00117 0.00087 0.00309
O15 0.00122 -0.00766 0.00148
O16 0.00371 0.01191 0.00014
O17 -0.00452 -0.00407 0.01045
O18 -0.00344 -0.00391 -0.00206
O19 -0.00087 -0.00011 0.00087
O20 -0.00119 -0.00770 0.00212
O21 -0.15122 0.30446 -0.11805
O22 -0.00080 -0.00976 -0.00517
O23 0.00006 0.00361 -0.00049
O24 0.00058 -0.00145 -0.00047
O25 0.00032 -0.00060 -0.00577
O26 0.00285 0.00449 -0.00442
O27 -0.00082 -0.00165 0.00137
O28 -0.02351 0.02939 0.01042
O29 0.00148 -0.00128 0.00286
O30 0.00029 -0.01046 -0.00449
O31 -0.00142 0.00873 -0.00618
O32 0.00365 0.00851 -0.00382
Mg1 -0.00129 -0.00169 -0.00257
Mg2 0.01881 0.00258 0.01126
Mg3 -0.00013 0.00106 -0.00037
Mg4 0.00684 0.03519 -0.01390
Cu1 0.00094 -0.00549 -0.00265
Cu2 -0.00270 0.01577 -0.00451
Cu3 -0.00079 -0.00132 -0.00163
Cu4 -0.00124 0.00079 -0.00210
Cu5 0.00083 0.00340 -0.00112
Cu6 0.00210 -0.00117 -0.00040
Cu7 -0.00931 -0.00066 -0.01155
Cu8 0.00086 0.00441 -0.00032
Se1 -0.00434 0.01100 -0.00039
Se2 0.00038 -0.00286 0.00349
Se3 0.00169 -0.00056 0.00327
Se4 -0.02317 -0.64361 0.03891
Se5 0.00659 -0.00560 -0.00159
Se6 0.00019 0.00361 -0.00065
Se7 -0.00813 -0.01133 0.00329
Se8 -0.00289 0.01470 0.00829
Se9 -0.00225 0.01641 0.01323
Se10 0.00305 -0.00057 0.00436
Se11 -0.01455 -0.00038 -0.00815
Se12 0.00120 0.00429 -0.00540

Se4 moved by 0.00088 -0.01497 0.00000; energy -144627.662825
O1 0.00077 -0.00085 -0.00243
O2 -0.00571 -0.01410 0.00545
O3 -0.00035 -0.00148 0.00101
O4 -0.00079 0.00774 0.00210
O5 -0.00107 0.00053 0.00065
O6 0.00104 -0.00139 0.00027
O7 0.00047 0.00425 0.00529
O8 0.00684 0.00338 0.00147
O9 -0.00560 0.00984 -0.00451
O10 -0.20889 -0.26594 -0.09898
O11 -0.00539 0.00244 -0.00508
O12 0.00062 0.00062 -0.00027
O13 0.00002 0.00075 -0.00070
O14 -0.00019 0.00020 -0.00211
O15 -0.00099 0.00580 -0.00143
O16 -0.00349 -0.01197 -0.00001
O17 0.00443 0.00542 -0.00930
O18 0.00226 0.00546 0.00116
O19 -0.00154 -0.00279 -0.00005
O20 0.00155 0.00231 -0.00050
O21 0.13759 -0.27949 0.10490
O22 0.00048 0.00979 0.00511
O23 -0.00013 -0.00237 -0.00102
O24 0.00080 0.00049 -0.00030
O25 -0.00179 0.00118 0.00369
O26 -0.00113 -0.00358 0.00315
O27 -0.00085 0.00075 -0.00010
O28 0.02529 -0.03046 -0.00825
O29 -0.00029 -0.00021 -0.00199
O30 -0.00018 0.00913 0.00338
O31 0.00100 -0.00337 0.00454
O32 -0.00136 -0.00586 0.00306
Mg1 0.00133 0.00174 0.00258
Mg2 -0.01882 -0.00255 -0.01134
Mg3 0.00012 -0.00115 0.00039
Mg4 -0.00685 -0.03481 0.01359
Cu1 0.00018 0.00398 0.00314
Cu2 0.00155 -0.01440 0.00411
Cu3 -0.00062 0.00013 0.00094
Cu4 -0.00207 -0.00022 0.00111
Cu5 0.00059 -0.00223 0.00181
Cu6 0.00120 0.00064 0.00140
Cu7 0.00703 0.00201 0.01370
Cu8 0.00148 -0.00580 -0.00179
Se1 0.00383 -0.01131 -0.00200
Se2 -0.00148 -0.00004 -0.00362
Se3 0.00026 0.00186 -0.00107
Se4 0.05214 0.63367 -0.01749
Se5 -0.00883 0.00475 -0.00117
Se6 0.00098 -0.00077 0.00078
Se7 0.00864 0.01142 -0.00088
Se8 0.00303 -0.01353 -0.00850
Se9 0.00199 -0.01742 -0.01198
Se10 -0.00189 -0.00275 -0.00592
Se11 0.01374 0.00379 0.00980
Se12 -0.00096 -0.00328 0.00421

Se4 moved by -0.00002 -0.00074 0.01498; energy -144627.665377
O1 0.00084 0.00048 -0.00310
O2 -0.00447 -0.00732 0.01259
O3 -0.00246 -0.00184 -0.00540
O4 -0.00049 0.00025 0.00119
O5 0.00120 -0.00226 -0.00292
O6 0.00026 0.00135 -0.00819
O7 0.00013 -0.00406 -0.00098
O8 0.00445 0.00200 0.00400
O9 -0.00124 0.00298 -0.00180
O10 0.09636 0.08226 0.08369
O11 -0.00107 0.00250 0.00017
O12 0.00250 -0.00185 -0.00316
O13 0.00091 0.00178 -0.00319
O14 0.00549 -0.01452 -0.02262
O15 0.00112 -0.00136 0.00226
O16 -0.00393 0.00251 0.00583
O17 0.00308 0.00486 -0.00680
O18 0.00046 -0.00092 0.00144
O19 -0.00055 -0.00108 -0.00320
O20 -0.00669 -0.00138 0.00887
O21 0.07472 -0.11830 0.09101
O22 -0.00066 -0.00062 0.00002
O23 -0.00027 -0.00152 -0.00334
O24 0.00156 -0.00246 -0.00370
O25 -0.00101 0.00079 -0.00685
O26 -0.00438 -0.00304 0.01034
O27 -0.00132 -0.00015 -0.00606
O28 -0.07580 0.01800 0.03523
O29 -0.00115 0.00016 -0.00622
O30 -0.00228 0.00145 0.00763
O31 -0.00132 0.00026 -0.00712
O32 0.01337 0.01794 -0.01230
Mg1 -0.00503 -0.00206 0.00922
Mg2 0.01126 0.00711 -0.00095
Mg3 0.00144 0.00690 0.00665
Mg4 -0.00458 -0.01908 0.00292
Cu1 -0.00131 -0.00063 0.00555
Cu2 -0.00374 -0.00235 -0.00401
Cu3 -0.00113 -0.00147 0.00799
Cu4 -0.00219 -0.00384 -0.00106
Cu5 0.00074 -0.00015 0.00110
Cu6 0.00060 -0.00048 0.00398
Cu7 0.00298 -0.00119 0.00937
Cu8 0.00097 -0.00162 -0.00289
Se1 -0.00008 -0.00315 0.00208
Se2 -0.00663 0.00320 0.00060
Se3 0.00091 0.00050 0.00876
Se4 -0.12701 0.04909 -0.29031
Se5 0.01772 -0.01887 0.08922
Se6 0.00099 0.00179 0.00699
Se7 0.00252 0.00119 -0.01597
Se8 -0.00201 0.00822 0.00372
Se9 0.00054 0.00566 -0.00996
Se10 0.00217 -0.00053 0.00811
Se11 0.01381 -0.00288 -0.00462
Se12 -0.00031 -0.00222 0.00620

Se4 moved by 0.00002 0.00074 -0.01498; energy -144627.665430
O1 -0.00147 -0.00122 0.00230
O2 0.00808 0.00765 -0.00912
O3 -0.00109 0.00114 0.00208
O4 0.00109 0.00048 -0.00035
O5 -0.00261 0.00170 0.00392
O6 0.00191 -0.00131 0.00649
O7 0.00050 0.00268 -0.00021
O8 -0.00659 -0.00190 -0.00390
O9 0.00336 -0.00300 0.00159
O10 -0.09825 -0.08237 -0.08052
O11 -0.00105 -0.00254 0.00162
O12 -0.00111 0.00242 0.00222
O13 -0.00084 -0.00300 0.00469
O14 -0.00678 0.01545 0.02356
O15 -0.00089 -0.00051 -0.00227
O16 0.00423 -0.00242 -0.00564
O17 -0.00315 -0.00353 0.00778
O18 -0.00161 0.00243 -0.00222
O19 -0.00184 -0.00173 0.00404
O20 0.00694 -0.00405 -0.00717
O21 -0.07823 0.12607 -0.09081
O22 0.00033 0.00055 -0.00018
O23 0.00018 0.00267 0.00190
O24 -0.00019 0.00153 0.00298
O25 -0.00046 -0.00020 0.00462
O26 0.00604 0.00393 -0.01129
O27 -0.00033 -0.00073 0.00728
O28 0.07347 -0.01786 -0.02641
O29 0.00230 -0.00171 0.00707
O30 0.00234 -0.00273 -0.00860
O31 0.00095 0.00513 0.00543
O32 -0.01089 -0.01508 0.01145
Mg1 0.00499 0.00203 -0.00926
Mg2 -0.01116 -0.00706 0.00125
Mg3 -0.00142 -0.00686 -0.00671
Mg4 0.00452 0.01900 -0.00268
Cu1 0.00248 -0.00095 -0.00479
Cu2 0.00252 0.00392 0.00351
Cu3 -0.00026 0.00031 -0.00870
Cu4 -0.00112 0.00436 0.00003
Cu5 0.00066 0.00134 -0.00048
Cu6 0.00270 -0.00004 -0.00302
Cu7 -0.00529 0.00262 -0.00710
Cu8 0.00136 0.00023 0.00079
Se1 -0.00045 0.00292 -0.00436
Se2 0.00544 -0.00602 -0.00090
Se3 0.00106 0.00068 -0.00652
Se4 0.13484 -0.05503 0.27912
Se5 -0.01976 0.01765 -0.09006
Se6 0.00018 0.00107 -0.00686
Se7 -0.00190 -0.00104 0.01816
Se8 0.00222 -0.00695 -0.00368
Se9 -0.00073 -0.00678 0.01085
Se10 -0.00102 -0.00281 -0.00961
Se11 -0.01477 0.00621 0.00604
Se12 0.00055 0.00325 -0.00730

Se9 moved by 0.01500 0.00000 0.00000; energy -144627.663770
O1 -0.00057 -0.00015 -0.00018
O2 0.00131 -0.00069 0.00290
O3 -0.00138 -0.00054 -0.00171
O4 0.18641 -0.14047 -0.07072
O5 0.00388 -0.00182 0.00202
O6 0.00115 0.00015 -0.00044
O7 -0.00041 -0.00137 -0.00121
O8 -0.00988 0.00039 0.00060
O9 0.00298 0.00041 0.00213
O10 0.00049 0.00071 0.00028
O11 -0.00440 0.00057 -0.00006
O12 -0.00977 0.00249 -0.00025
O13 -0.00143 -0.00166 0.00491
O14 0.00047 0.00845 0.00007
O15 -0.00094 -0.00164 -0.00040
O16 -0.00119 0.00102 -0.00005
O17 -0.00027 0.00100 0.00069
O18 0.20204 0.05523 0.13344
O19 -0.00218 -0.00301 0.00077
O20 -0.00196 0.00082 0.00113
O21 0.00230 0.00196 -0.00368
O22 0.00028 -0.00050 0.00030
O23 -0.00223 -0.00077 0.00076
O24 -0.00048 -0.00486 -0.00486
O25 -0.00071 0.00016 -0.00223
O26 -0.00649 0.00095 -0.00036
O27 -0.00080 -0.00075 0.00282
O28 0.00236 -0.00500 0.00238
O29 0.00040 -0.00044 -0.00056
O30 0.07079 0.05132 -0.06530
O31 -0.00009 0.00279 -0.00088
O32 0.00342 0.00375 0.00025
Mg1 0.00055 -0.00040 -0.00131
Mg2 -0.00062 0.00027 0.00154
Mg3 0.00159 -0.00653 0.02371
Mg4 0.00456 -0.00363 -0.01263
Cu1 0.00061 -0.00086 0.00024
Cu2 0.00027 0.02213 -0.00195
Cu3 -0.00108 -0.00074 -0.00003
Cu4 -0.01121 -0.02022 -0.00899
Cu5 0.02611 0.02215 0.00944
Cu6 0.00177 -0.00019 0.00024
Cu7 -0.00124 0.00024 0.00114
Cu8 0.01094 0.00109 0.00293
Se1 -0.00054 0.00090 -0.00255
Se2 0.01271 0.00350 -0.00673
Se3 -0.00053 0.00400 0.00299
Se4 -0.00041 -0.00265 0.00057
Se5 -0.00187 -0.00956 -0.00426
Se6 0.00243 0.00374 -0.00592
Se7 0.02248 0.00735 0.01280
Se8 0.00056 0.00169 -0.00042
Se9 -0.50479 0.01014 -0.01051
Se10 0.00028 -0.00174 -0.00128
Se11 0.00334 0.00043 -0.00116
Se12 0.00100 0.00039 -0.00044

Se9 moved by -0.01500 0.00000 0.00000; energy -144627.663782
O1 -0.00006 -0.00054 -0.00064
O2 0.00231 0.00141 0.00042
O3 -0.00218 -0.00020 -0.00160
O4 -0.19622 0.15441 0.07822
O5 -0.00530 0.00124 -0.00108
O6 0.00100 -0.00013 -0.00127
O7 0.00103 0.00011 0.00015
O8 0.00770 -0.00031 -0.00041
O9 -0.00088 -0.00041 -0.00232
O10 -0.00112 0.00052 0.00080
O11 0.00230 -0.00051 0.00176
O12 0.01122 -0.00194 -0.00077
O13 0.00149 0.00043 -0.00341
O14 -0.00182 -0.00748 0.00069
O15 0.00124 -0.00018 0.00038
O16 0.00147 -0.00107 0.00014
O17 0.00022 0.00036 0.00036
O18 -0.18996 -0.04937 -0.12030
O19 -0.00023 0.00016 0.00004
O20 0.00233 -0.00619 0.00050
O21 -0.00256 -0.00026 0.00362
O22 -0.00064 0.00050 -0.00041
O23 0.00218 0.00203 -0.00228
O24 0.00189 0.00392 0.00410
O25 -0.00076 0.00043 0.00008
O26 0.00815 0.00002 -0.00089
O27 -0.00087 -0.00015 -0.00159
O28 -0.00098 0.00441 -0.00023
O29 0.00078 -0.00106 0.00140
O30 -0.07074 -0.05053 0.06210
O31 -0.00030 0.00257 -0.00074
O32 -0.00102 -0.00083 -0.00103
Mg1 -0.00053 0.00039 0.00134
Mg2 0.00065 -0.00028 -0.00157
Mg3 -0.00162 0.00656 -0.02366
Mg4 -0.00476 0.00371 0.01275
Cu1 0.00055 -0.00063 0.00019
Cu2 -0.00174 -0.02095 0.00142
Cu3 -0.00034 -0.00045 -0.00061
Cu4 0.00786 0.02027 0.00787
Cu5 -0.02483 -0.02110 -0.00856
Cu6 0.00152 -0.00034 0.00077
Cu7 -0.00108 0.00115 0.00097
Cu8 -0.00862 -0.00248 -0.00506
Se1 0.00007 -0.00119 0.00024
Se2 -0.01388 -0.00645 0.00679
Se3 0.00250 -0.00273 -0.00075
Se4 0.00014 0.00163 -0.00048
Se5 -0.00016 0.00838 0.00199
Se6 -0.00125 -0.00085 0.00607
Se7 -0.02217 -0.00741 -0.01089
Se8 -0.00038 -0.00053 0.00033
Se9 0.50283 -0.02998 -0.00672
Se10 0.00090 -0.00158 -0.00026
Se11 -0.00454 0.00290 0.00270
Se12 -0.00077 0.00059 -0.00067

Se9 moved by -0.00088 0.01497 0.00000; energy -144627.663711
O1 -0.00021 0.00008 -0.00039
O2 0.00495 -0.00175 0.00307
O3 -0.00139 -0.00103 -0.00164
O4 -0.15603 0.23078 0.08602
O5 -0.00077 0.00206 -0.00236
O6 0.00093 -0.00076 -0.00067
O7 -0.00033 -0.00233 -0.00058
O8 -0.00932 0.00821 -0.00230
O9 0.00249 0.00215 0.00263
O10 -0.00370 -0.00441 -0.00114
O11 -0.00343 -0.00317 -0.00006
O12 -0.00363 0.00323 0.00054
O13 0.00060 -0.00107 -0.00156
O14 0.00088 -0.00294 0.00321
O15 -0.00030 -0.00346 0.00283
O16 -0.00211 -0.00164 -0.00053
O17 0.00006 0.00177 0.00031
O18 0.04113 0.06682 0.02510
O19 -0.00138 -0.00227 0.00046
O20 0.00095 -0.00779 0.00035
O21 0.00369 -0.00210 -0.00389
O22 0.00016 -0.00057 0.00123
O23 -0.00040 -0.00060 -0.00048
O24 0.00031 0.00105 0.00255
O25 -0.00086 0.00006 0.00095
O26 0.00095 0.00017 0.00183
O27 -0.00101 -0.00064 0.00032
O28 0.00326 0.00041 0.00326
O29 0.00067 -0.00012 0.00079
O30 0.04311 0.13764 -0.09770
O31 -0.00038 0.00166 -0.00167
O32 -0.00091 -0.00428 0.00055
Mg1 -0.00001 0.00278 0.00065
Mg2 0.00137 0.00348 0.00003
Mg3 -0.00051 -0.00374 -0.00272
Mg4 0.00308 -0.01222 -0.00420
Cu1 0.00039 -0.00060 0.00047
Cu2 0.01566 0.03495 -0.00984
Cu3 -0.00049 -0.00081 -0.00121
Cu4 -0.00739 0.03767 0.01447
Cu5 0.00734 0.00503 0.00715
Cu6 0.00161 -0.00006 0.00045
Cu7 -0.00053 -0.00031 0.00192
Cu8 -0.00142 -0.00136 -0.00588
Se1 -0.00111 -0.00070 -0.00299
Se2 0.00511 -0.00474 -0.00585
Se3 0.00155 0.00086 0.00092
Se4 -0.00515 0.01615 0.00695
Se5 -0.00377 0.01358 -0.00986
Se6 -0.00097 0.00051 0.00389
Se7 0.01585 -0.00339 0.00531
Se8 0.00013 0.00429 -0.00262
Se9 0.05493 -0.51226 -0.01906
Se10 0.00021 -0.00021 -0.00030
Se11 -0.00381 0.00615 0.00212
Se12 -0.00004 -0.00020 -0.00084

Se9 moved by 0.00088 -0.01497 0.00000; energy -144627.663805
O1 -0.00042 -0.00077 -0.00040
O2 -0.00138 0.00260 0.00027
O3 -0.00217 0.00030 -0.00166
O4 0.14195 -0.21797 -0.07811
O5 -0.00078 -0.00254 0.00347
O6 0.00123 0.00078 -0.00104
O7 0.00094 0.00107 -0.00046
O8 0.00725 -0.00818 0.00240
O9 -0.00038 -0.00215 -0.00282
O10 0.00310 0.00563 0.00225
O11 0.00142 0.00325 0.00175
O12 0.00512 -0.00273 -0.00148
O13 -0.00050 -0.00005 0.00297
O14 -0.00223 0.00369 -0.00251
O15 0.00057 0.00169 -0.00285
O16 0.00238 0.00145 0.00056
O17 -0.00013 -0.00042 0.00074
O18 -0.04201 -0.06505 -0.02576
O19 -0.00103 -0.00058 0.00036
O20 -0.00057 0.00240 0.00127
O21 -0.00394 0.00377 0.00382
O22 -0.00049 0.00060 -0.00131
O23 0.00029 0.00164 -0.00098
O24 0.00109 -0.00189 -0.00325
O25 -0.00063 0.00054 -0.00305
O26 0.00071 0.00066 -0.00309
O27 -0.00065 -0.00024 0.00097
O28 -0.00182 -0.00142 -0.00109
O29 0.00051 -0.00140 0.00007
O30 -0.03973 -0.13469 0.08954
O31 0.00000 0.00371 0.00006
O32 0.00327 0.00718 -0.00136
Mg1 -0.00005 -0.00273 -0.00056
Mg2 -0.00140 -0.00344 -0.00007
Mg3 0.00042 0.00390 0.00235
Mg4 -0.00318 0.01232 0.00449
Cu1 0.00077 -0.00090 -0.00004
Cu2 -0.01675 -0.03380 0.00922
Cu3 -0.00092 -0.00036 0.00056
Cu4 0.00385 -0.03752 -0.01540
Cu5 -0.00612 -0.00445 -0.00647
Cu6 0.00169 -0.00047 0.00054
Cu7 -0.00181 0.00171 0.00019
Cu8 0.00373 -0.00007 0.00383
Se1 0.00064 0.00038 0.00066
Se2 -0.00621 0.00213 0.00566
Se3 0.00044 0.00035 0.00129
Se4 0.00509 -0.01732 -0.00704
Se5 0.00189 -0.01468 0.00784
Se6 0.00220 0.00217 -0.00383
Se7 -0.01513 0.00389 -0.00280
Se8 0.00008 -0.00316 0.00243
Se9 -0.04409 0.49588 0.01996
Se10 0.00096 -0.00312 -0.00126
Se11 0.00265 -0.00272 -0.00055
Se12 0.00026 0.00115 -0.00029

Se9 moved by -0.00002 -0.00074 0.01498; energy -144627.664139
O1 -0.00005 -0.00039 -0.00194
O2 0.00071 -0.00157 0.00425
O3 -0.00184 -0.00027 -0.00297
O4 -0.06324 0.07246 0.07477
O5 0.00820 -0.00349 -0.00969
O6 0.00076 0.00034 -0.00284
O7 0.00053 0.00011 -0.00095
O8 0.00795 -0.00477 0.00311
O9 -0.00402 0.00092 -0.00783
O10 -0.00133 -0.00164 0.00098
O11 0.00109 -0.00134 0.00236
O12 -0.00520 0.00429 -0.00172
O13 -0.00002 -0.00382 0.00039
O14 -0.00222 0.01036 0.00040
O15 0.00191 0.00404 -0.00498
O16 -0.00037 -0.00042 0.00112
O17 0.00130 0.00080 -0.00323
O18 0.13067 0.02925 0.15526
O19 -0.00112 -0.00219 -0.00068
O20 0.00124 -0.00321 0.00445
O21 0.00199 -0.01178 0.00389
O22 -0.00131 0.00041 -0.00307
O23 0.00119 0.00368 -0.00112
O24 -0.00034 -0.00479 -0.00429
O25 -0.00089 0.00103 -0.00744
O26 -0.00211 0.00065 0.01121
O27 -0.00081 0.00001 -0.00954
O28 0.00299 -0.00351 0.01043
O29 -0.00054 -0.00026 -0.00318
O30 -0.06075 -0.10432 0.18810
O31 0.00002 0.00220 -0.00254
O32 0.00131 0.00165 0.00086
Mg1 -0.00009 0.00008 0.00097
Mg2 0.00110 -0.00003 0.00016
Mg3 0.01057 -0.00605 0.02896
Mg4 -0.01535 0.00830 0.03067
Cu1 0.00049 -0.00055 0.00107
Cu2 -0.00946 -0.02659 -0.01098
Cu3 -0.00082 -0.00134 0.00187
Cu4 -0.00394 0.01744 0.00189
Cu5 0.01503 0.02141 0.00225
Cu6 0.00146 -0.00036 0.00148
Cu7 -0.00055 0.00199 0.00313
Cu8 -0.00487 -0.00166 -0.00578
Se1 0.00163 -0.00440 0.00846
Se2 -0.00643 -0.01336 -0.00409
Se3 0.00112 0.00345 0.00805
Se4 -0.00366 0.01089 -0.01004
Se5 -0.00022 -0.00754 -0.01130
Se6 -0.00279 0.00944 0.01097
Se7 0.01397 0.01095 -0.00532
Se8 -0.00010 -0.00441 0.00659
Se9 -0.01138 -0.00307 -0.45502
Se10 0.00063 -0.00156 0.00218
Se11 -0.00228 0.00230 -0.00386
Se12 0.00024 0.00025 0.00410

Se9 moved by 0.00002 0.00074 -0.01498; energy -144627.664069
O1 -0.00058 -0.00029 0.00115
O2 0.00287 0.00243 -0.00093
O3 -0.00172 -0.00047 -0.00034
O4 0.06293 -0.06995 -0.07488
O5 -0.00949 0.00289 0.01059
O6 0.00139 -0.00033 0.00115
O7 0.00007 -0.00139 -0.00013
O8 -0.01018 0.00477 -0.00303
O9 0.00622 -0.00094 0.00780
O10 0.00073 0.00295 0.00008
O11 -0.00322 0.00143 -0.00064
O12 0.00658 -0.00375 0.00080
O13 0.00009 0.00254 0.00113
O14 0.00086 -0.00937 0.00042
O15 -0.00166 -0.00589 0.00494
O16 0.00068 0.00037 -0.00106
O17 -0.00138 0.00056 0.00429
O18 -0.12071 -0.02449 -0.14945
O19 -0.00131 -0.00068 0.00152
O20 -0.00085 -0.00209 -0.00287
O21 -0.00219 0.01370 -0.00418
O22 0.00098 -0.00045 0.00296
O23 -0.00130 -0.00254 -0.00034
O24 0.00171 0.00382 0.00352
O25 -0.00057 -0.00046 0.00530
O26 0.00375 0.00024 -0.01250
O27 -0.00084 -0.00093 0.01080
O28 -0.00156 0.00304 -0.00841
O29 0.00171 -0.00124 0.00403
O30 0.06861 0.11481 -0.20402
O31 -0.00040 0.00317 0.00093
O32 0.00111 0.00125 -0.00166
Mg1 0.00007 -0.00005 -0.00101
Mg2 -0.00112 0.00004 -0.00013
Mg3 -0.01027 0.00596 -0.02868
Mg4 0.01569 -0.00828 -0.03113
Cu1 0.00067 -0.00095 -0.00064
Cu2 0.00825 0.02773 0.01060
Cu3 -0.00059 0.00014 -0.00252
Cu4 0.00051 -0.01724 -0.00321
Cu5 -0.01378 -0.02061 -0.00168
Cu6 0.00184 -0.00017 -0.00050
Cu7 -0.00178 -0.00063 -0.00105
Cu8 0.00720 0.00026 0.00380
Se1 -0.00219 0.00419 -0.01081
Se2 0.00525 0.01051 0.00400
Se3 0.00085 -0.00215 -0.00583
Se4 0.00355 -0.01223 0.01026
Se5 -0.00172 0.00628 0.00906
Se6 0.00386 -0.00649 -0.01084
Se7 -0.01353 -0.01076 0.00779
Se8 0.00029 0.00561 -0.00668
Se9 -0.00703 -0.01388 0.46576
Se10 0.00055 -0.00174 -0.00374
Se11 0.00113 0.00101 0.00542
Se12 0.00000 0.00072 -0.00524

Se10 moved by 0.01500 0.00000 0.00000; energy -144627.664029
O1 -0.00407 0.00266 -0.00025
O2 0.00194 -0.00002 0.00152
O3 0.31852 0.03701 0.04748
O4 0.00049 0.00037 0.00026
O5 0.00018 -0.00070 0.00078
O6 0.04434 0.00428 0.00832
O7 -0.01176 -0.00483 -0.00122
O8 -0.00201 0.00152 -0.00040
O9 0.00166 0.00037 -0.00056
O10 0.00200 -0.00143 0.00028
O11 -0.00134 -0.00051 0.00100
O12 0.00006 0.00132 -0.00018
O13 0.00145 -0.00481 -0.00277
O14 0.00028 0.00085 -0.00287
O15 -0.00753 0.00576 -0.00316
O16 -0.00089 0.00158 0.00227
O17 -0.00145 0.00187 0.00107
O18 -0.00020 0.00126 -0.00007
O19 -0.01015 -0.00542 0.00217
O20 -0.00007 -0.00326 0.00089
O21 0.00196 0.00044 0.00173
O22 0.00307 -0.00290 0.00148
O23 0.00019 0.00092 -0.00120
O24 -0.00626 0.00460 0.00396
O25 -0.00544 0.00287 -0.00145
O26 0.00068 0.00054 -0.00010
O27 0.00290 -0.00562 0.00066
O28 0.00073 -0.00051 0.00029
O29 -0.00090 -0.00244 0.00161
O30 0.00033 -0.00025 -0.00081
O31 0.06103 -0.03874 -0.05674
O32 0.00155 0.00026 -0.00124
Mg1 0.00187 0.00068 0.00878
Mg2 0.00183 0.00651 -0.01589
Mg3 -0.00065 -0.00252 -0.00074
Mg4 -0.00141 -0.00210 0.00076
Cu1 0.02823 0.03303 0.01148
Cu2 -0.00071 0.00090 0.00005
Cu3 -0.00352 0.01038 -0.00845
Cu4 -0.00182 0.00045 -0.00031
Cu5 0.00086 0.00068 -0.00075
Cu6 0.00924 -0.00039 0.00192
Cu7 -0.00734 -0.00776 0.00182
Cu8 0.00168 -0.00083 -0.00051
Se1 0.00020 0.00126 -0.00082
Se2 -0.00037 -0.00249 0.00011
Se3 0.02821 -0.00791 -0.01447
Se4 -0.00010 0.00187 0.00179
Se5 -0.00119 0.00126 0.00039
Se6 0.00035 0.00549 -0.00018
Se7 0.00101 -0.00231 -0.00040
Se8 0.02648 -0.01200 0.01367
Se9 -0.00043 -0.00088 0.00058
Se10 -0.47708 -0.01994 0.00019
Se11 -0.00070 0.00213 0.00066
Se12 0.00404 -0.00250 -0.00241

Se10 moved by -0.01500 0.00000 0.00000; energy -144627.664198
O1 0.00337 -0.00336 -0.00054
O2 0.00162 0.00075 0.00179
O3 -0.28687 -0.03452 -0.04452
O4 0.00015 0.00031 0.00054
O5 -0.00154 0.00008 0.00019
O6 -0.04134 -0.00465 -0.00921
O7 0.01236 0.00359 0.00015
O8 -0.00015 -0.00149 0.00052
O9 0.00052 -0.00039 0.00043
O10 -0.00253 0.00269 0.00083
O11 -0.00082 0.00048 0.00070
O12 0.00133 -0.00076 -0.00078
O13 -0.00149 0.00339 0.00424
O14 -0.00163 0.00015 0.00364
O15 0.00775 -0.00761 0.00315
O16 0.00118 -0.00151 -0.00209
O17 0.00145 -0.00036 0.00002
O18 -0.00096 0.00025 -0.00076
O19 0.00762 0.00256 -0.00144
O20 0.00045 -0.00211 0.00073
O21 -0.00215 0.00143 -0.00173
O22 -0.00345 0.00277 -0.00158
O23 -0.00034 0.00035 -0.00029
O24 0.00758 -0.00548 -0.00466
O25 0.00391 -0.00239 -0.00071
O26 0.00098 0.00036 -0.00113
O27 -0.00459 0.00454 0.00061
O28 0.00075 -0.00006 0.00183
O29 0.00212 0.00092 -0.00074
O30 -0.00025 -0.00111 -0.00025
O31 -0.06025 0.04539 0.05664
O32 0.00092 0.00261 0.00035
Mg1 -0.00159 -0.00060 -0.00854
Mg2 -0.00164 -0.00638 0.01570
Mg3 0.00061 0.00251 0.00069
Mg4 0.00137 0.00209 -0.00072
Cu1 -0.02690 -0.03469 -0.01106
Cu2 -0.00045 0.00061 -0.00048
Cu3 0.00175 -0.01199 0.00777
Cu4 -0.00149 0.00009 -0.00068
Cu5 0.00056 0.00051 0.00137
Cu6 -0.00566 -0.00033 -0.00080
Cu7 0.00485 0.00865 0.00028
Cu8 0.00066 -0.00055 -0.00159
Se1 -0.00065 -0.00138 -0.00155
Se2 -0.00080 -0.00039 -0.00025
Se3 -0.02620 0.00908 0.01667
Se4 -0.00013 -0.00308 -0.00164
Se5 -0.00082 -0.00257 -0.00260
Se6 0.00086 -0.00240 0.00034
Se7 -0.00050 0.00252 0.00269
Se8 -0.02632 0.01323 -0.01377
Se9 0.00019 -0.00009 0.00054
Se10 0.44087 0.01364 -0.01050
Se11 -0.00047 0.00120 0.00088
Se12 -0.00383 0.00351 0.00129

Se10 moved by -0.00088 0.01497 0.00000; energy -144627.663956
O1 0.00285 -0.00562 -0.00174
O2 0.00092 0.00107 0.00165
O3 0.00749 0.06198 0.00372
O4 0.00042 -0.00032 -0.00024
O5 0.00359 -0.00499 -0.00287
O6 0.00913 0.17334 -0.12268
O7 0.00579 0.00383 0.00164
O8 -0.00023 -0.00209 0.00046
O9 0.00627 -0.00622 0.00089
O10 -0.00362 0.00195 -0.00249
O11 -0.00098 0.00126 0.00045
O12 0.00122 -0.00232 -0.00180
O13 -0.00194 -0.00240 -0.00477
O14 -0.00052 -0.00108 0.00057
O15 -0.00043 -0.00107 0.00045
O16 0.00088 -0.00339 -0.00314
O17 -0.00117 -0.00224 -0.00062
O18 -0.00048 0.00025 -0.00076
O19 0.00423 0.00514 -0.00220
O20 0.00008 -0.00122 0.00137
O21 -0.00021 -0.00044 -0.00022
O22 -0.00287 -0.00872 0.00249
O23 0.00132 -0.00327 0.00273
O24 0.00066 -0.00015 -0.00086
O25 -0.00535 0.00032 -0.00085
O26 0.00071 -0.00009 -0.00125
O27 -0.00626 -0.00351 -0.00011
O28 0.00095 -0.00072 0.00118
O29 0.00213 -0.00305 0.00149
O30 0.00016 -0.00139 0.00001
O31 -0.04313 0.19174 0.13379
O32 -0.00069 0.00340 0.00341
Mg1 -0.00631 -0.01526 -0.00832
Mg2 -0.00190 -0.01757 0.00638
Mg3 -0.00198 0.00316 0.00009
Mg4 -0.00154 0.00267 -0.00061
Cu1 0.01610 0.00174 0.00350
Cu2 -0.00067 0.00027 -0.00025
Cu3 0.01307 0.02918 -0.00939
Cu4 -0.00217 -0.00123 0.00058
Cu5 0.00076 0.00050 0.00090
Cu6 -0.01087 0.00019 -0.00294
Cu7 0.00261 0.03052 0.01682
Cu8 0.00134 -0.00019 -0.00146
Se1 0.00095 0.02488 -0.00876
Se2 -0.00037 0.00398 -0.00012
Se3 -0.00373 -0.00272 0.00717
Se4 0.00149 0.00036 0.00115
Se5 0.00054 -0.00002 -0.00339
Se6 0.00318 0.02056 0.01231
Se7 -0.00017 0.00387 0.00250
Se8 -0.00277 -0.00063 -0.00561
Se9 -0.00017 0.00099 0.00072
Se10 0.01314 -0.48059 -0.02210
Se11 -0.00011 0.00027 0.00068
Se12 -0.00136 0.00507 0.00044

Se10 moved by 0.00088 -0.01497 0.00000; energy -144627.664083
O1 -0.00342 0.00490 0.00095
O2 0.00263 -0.00033 0.00166
O3 -0.01172 -0.06240 -0.00711
O4 0.00021 0.00101 0.00105
O5 -0.00501 0.00441 0.00391
O6 -0.00715 -0.16532 0.10993
O7 -0.00522 -0.00515 -0.00263
O8 -0.00192 0.00210 -0.00034
O9 -0.00414 0.00625 -0.00102
O10 0.00308 -0.00063 0.00365
O11 -0.00117 -0.00128 0.00123
O12 0.00019 0.00290 0.00084
O13 0.00203 0.00096 0.00622
O14 -0.00087 0.00211 0.00029
O15 0.00076 -0.00094 -0.00038
O16 -0.00056 0.00347 0.00327
O17 0.00112 0.00372 0.00168
O18 -0.00070 0.00124 -0.00010
O19 -0.00674 -0.00804 0.00293
O20 0.00032 -0.00416 0.00025
O21 -0.00007 0.00236 0.00014
O22 0.00258 0.00855 -0.00257
O23 -0.00141 0.00458 -0.00429
O24 0.00081 -0.00095 0.00002
O25 0.00391 0.00014 -0.00124
O26 0.00095 0.00100 -0.00002
O27 0.00482 0.00237 0.00143
O28 0.00052 0.00017 0.00097
O29 -0.00091 0.00161 -0.00063
O30 -0.00010 0.00002 -0.00107
O31 0.03890 -0.17837 -0.12388
O32 0.00314 -0.00052 -0.00429
Mg1 0.00635 0.01530 0.00864
Mg2 0.00196 0.01766 -0.00677
Mg3 0.00203 -0.00310 -0.00013
Mg4 0.00160 -0.00263 0.00065
Cu1 -0.01509 -0.00384 -0.00318
Cu2 -0.00048 0.00124 -0.00019
Cu3 -0.01464 -0.03070 0.00845
Cu4 -0.00112 0.00177 -0.00158
Cu5 0.00066 0.00070 -0.00023
Cu6 0.01424 -0.00083 0.00398
Cu7 -0.00497 -0.02941 -0.01458
Cu8 0.00099 -0.00119 -0.00065
Se1 -0.00158 -0.02532 0.00662
Se2 -0.00080 -0.00693 -0.00001
Se3 0.00558 0.00431 -0.00478
Se4 -0.00173 -0.00171 -0.00105
Se5 -0.00252 -0.00136 0.00117
Se6 -0.00215 -0.01777 -0.01250
Se7 0.00065 -0.00364 -0.00012
Se8 0.00286 0.00221 0.00530
Se9 -0.00005 -0.00196 0.00041
Se10 -0.00713 0.46236 0.02032
Se11 -0.00105 0.00304 0.00088
Se12 0.00157 -0.00401 -0.00149

Se10 moved by -0.00002 -0.00074 0.01498; energy -144627.663852
O1 -0.00124 -0.00047 0.00459
O2 0.00164 0.00050 -0.00025
O3 0.03423 0.00461 0.05051
O4 0.00068 -0.00017 -0.00082
O5 0.00159 -0.00306 0.00023
O6 0.00304 -0.12311 0.18466
O7 0.01033 0.00456 -0.00012
O8 -0.00101 -0.00060 -0.00092
O9 -0.00107 0.00334 0.00151
O10 -0.00781 -0.00259 -0.00838
O11 -0.00213 0.00034 -0.00314
O12 0.00029 0.00095 -0.00105
O13 -0.00323 -0.01674 0.00694
O14 0.00084 0.00125 -0.00251
O15 -0.00073 0.00155 -0.00052
O16 0.00100 -0.00447 -0.00510
O17 -0.00140 -0.00037 0.00404
O18 -0.00071 0.00105 -0.00201
O19 -0.01134 -0.00665 0.00306
O20 0.00114 -0.00275 -0.00307
O21 -0.00147 -0.00019 -0.00218
O22 0.00270 0.01222 0.00960
O23 -0.00222 0.00625 -0.00621
O24 -0.00009 -0.00070 0.00017
O25 -0.00022 0.00010 0.01019
O26 0.00078 0.00102 -0.00822
O27 -0.00071 -0.00075 0.01418
O28 0.00023 0.00063 -0.00882
O29 0.00092 -0.00094 0.00279
O30 0.00065 -0.00051 -0.00264
O31 -0.05752 0.13154 0.19638
O32 0.00580 0.00273 -0.00796
Mg1 0.01552 0.00578 0.03538
Mg2 -0.01421 -0.00946 0.03873
Mg3 -0.00115 -0.00055 0.00057
Mg4 0.00091 0.00024 0.00083
Cu1 0.01081 0.00726 -0.00119
Cu2 -0.00059 0.00038 0.00088
Cu3 -0.01895 -0.02734 -0.00199
Cu4 -0.00197 0.00133 0.00176
Cu5 0.00092 0.00070 0.00139
Cu6 0.01529 -0.00333 -0.00390
Cu7 0.00745 0.02461 -0.00061
Cu8 0.00111 -0.00101 0.00004
Se1 0.00153 -0.01073 -0.01419
Se2 0.00126 -0.00591 0.00659
Se3 -0.00086 0.00750 -0.00959
Se4 0.00352 0.00472 0.00913
Se5 -0.00291 -0.00483 0.00860
Se6 -0.00141 0.01609 -0.01101
Se7 -0.00116 0.00322 0.00806
Se8 0.00355 -0.00797 -0.00570
Se9 -0.00061 -0.00010 0.00354
Se10 0.01148 -0.01229 -0.49328
Se11 -0.00072 0.00163 0.00623
Se12 -0.00175 0.00150 -0.00518

Se10 moved by 0.00002 0.00074 -0.01498; energy -144627.663846
O1 0.00063 -0.00019 -0.00541
O2 0.00192 0.00024 0.00356
O3 -0.03833 -0.00481 -0.05434
O4 -0.00005 0.00086 0.00162
O5 -0.00302 0.00254 0.00077
O6 -0.00203 0.13725 -0.20109
O7 -0.00960 -0.00579 -0.00089
O8 -0.00113 0.00060 0.00106
O9 0.00324 -0.00328 -0.00163
O10 0.00711 0.00382 0.00936
O11 -0.00001 -0.00036 0.00484
O12 0.00114 -0.00039 0.00006
O13 0.00335 0.01556 -0.00589
O14 -0.00222 -0.00030 0.00329
O15 0.00102 -0.00347 0.00057
O16 -0.00068 0.00448 0.00523
O17 0.00131 0.00174 -0.00295
O18 -0.00048 0.00045 0.00116
O19 0.00906 0.00382 -0.00231
O20 -0.00075 -0.00261 0.00468
O21 0.00123 0.00202 0.00216
O22 -0.00297 -0.01245 -0.00926
O23 0.00214 -0.00501 0.00466
O24 0.00153 -0.00032 -0.00098
O25 -0.00121 0.00043 -0.01231
O26 0.00088 -0.00011 0.00695
O27 -0.00102 -0.00003 -0.01293
O28 0.00123 -0.00122 0.01094
O29 0.00031 -0.00048 -0.00197
O30 -0.00059 -0.00086 0.00159
O31 0.05185 -0.11379 -0.18665
O32 -0.00343 0.00011 0.00719
Mg1 -0.01583 -0.00571 -0.03594
Mg2 0.01388 0.00937 -0.03817
Mg3 0.00118 0.00057 -0.00055
Mg4 -0.00088 -0.00022 -0.00086
Cu1 -0.00983 -0.00911 0.00139
Cu2 -0.00057 0.00112 -0.00131
Cu3 0.01732 0.02598 0.00138
Cu4 -0.00132 -0.00081 -0.00277
Cu5 0.00049 0.00048 -0.00073
Cu6 -0.01200 0.00282 0.00496
Cu7 -0.00996 -0.02354 0.00260
Cu8 0.00122 -0.00037 -0.00215
Se1 -0.00207 0.01041 0.01185
Se2 -0.00244 0.00303 -0.00669
Se3 0.00268 -0.00613 0.01202
Se4 -0.00365 -0.00587 -0.00900
Se5 0.00098 0.00360 -0.01081
Se6 0.00256 -0.01339 0.01121
Se7 0.00166 -0.00296 -0.00572
Se8 -0.00349 0.00933 0.00539
Se9 0.00039 -0.00086 -0.00241
Se10 -0.00228 -0.01740 0.49586
Se11 -0.00045 0.00170 -0.00468
Se12 0.00199 -0.00051 0.00407
```

The force constants are Φ(iα, jβ) = −ΔF(jβ)/Δu(iα), with the forces at rest taken off. In the first cell the force on O1 changes by -0.26155 eV/Å along its shift, so its spring that way is 0.26155/0.015 = 17.437 eV/Å² from this one sense. The two senses are averaged, and symmetry supplies the other atoms.

An exact Φ is symmetric, and each row sums to zero over the atoms, since moving the whole crystal costs nothing. The raw one is asymmetric by 0.001 eV/Å² in root mean square and 0.019 at most, and its sums miss zero by up to 0.00061. Both faults were taken out. That repair, weighted by the masses and applied to a mode's eigenvector, measures the mode's noise, which is taken as no less than the root-mean-square asymmetry divided by the mode's mean mass, weighted by the squared displacements. For the lowest mode its size is 8.34e-05 eV/Å²/amu, which is worth 521.47 × √8.34e-05 = 4.8 cm⁻¹. A mode whose frequency is under its own noise can't be told from zero.

Each site's own block of Φ gives the springs that hold it when all other atoms stand still, and the frequencies at which it would rattle alone:

| Site | Atoms | Principal springs (eV/Å²) | Lone frequencies (cm⁻¹) |
| --- | --- | --- | --- |
| O1 | 2 | 4.01 10.82 31.38 | 261 429 730 |
| O2 | 2 | 4.83 13.78 26.22 | 286 484 668 |
| O5 | 2 | 3.95 5.04 41.37 | 259 293 839 |
| O6 | 2 | 4.91 13.82 25.51 | 289 485 658 |
| O7 | 2 | 3.20 5.73 39.93 | 233 312 824 |
| O8 | 2 | 3.37 10.70 27.65 | 239 426 685 |
| O13 | 2 | 3.62 5.03 37.20 | 248 292 795 |
| O14 | 2 | 4.05 6.32 33.51 | 262 328 755 |
| O15 | 2 | 3.79 6.80 33.14 | 254 340 751 |
| O16 | 2 | 3.41 4.48 36.75 | 241 276 790 |
| O17 | 2 | 5.12 16.14 25.89 | 295 524 663 |
| O18 | 2 | 4.11 12.96 29.51 | 264 469 708 |
| O19 | 2 | 3.30 12.29 29.35 | 237 457 706 |
| O20 | 2 | 4.96 12.73 28.27 | 290 465 693 |
| O25 | 2 | 3.55 10.56 16.60 | 246 424 531 |
| O26 | 2 | 3.66 11.22 16.10 | 250 437 523 |
| Mg1 | 1 | 6.47 9.47 10.88 | 269 325 349 |
| Mg2 | 1 | 3.89 9.47 10.44 | 209 325 342 |
| Mg3 | 1 | 7.36 9.32 12.44 | 287 323 373 |
| Mg4 | 1 | 5.95 11.02 11.48 | 258 351 358 |
| Cu1 | 2 | 3.52 3.87 24.70 | 123 129 325 |
| Cu3 | 2 | 1.57 4.40 20.25 | 82 137 294 |
| Cu4 | 2 | 1.88 3.59 23.20 | 90 124 315 |
| Cu7 | 2 | 1.83 2.40 16.46 | 89 101 265 |
| Se1 | 2 | 19.30 32.39 43.59 | 258 334 387 |
| Se2 | 2 | 15.64 38.40 45.99 | 232 364 398 |
| Se3 | 2 | 21.16 31.52 39.32 | 270 329 368 |
| Se4 | 2 | 14.35 36.33 45.01 | 222 354 394 |
| Se9 | 2 | 30.16 32.71 35.09 | 322 336 348 |
| Se10 | 2 | 29.50 31.80 33.93 | 319 331 342 |

### The modes

Dividing Φ by the square roots of the two masses gives the dynamical matrix, whose eigenvalues are the squared frequencies. Three are the crystal's rigid translations, which leaves 165 optical modes. The matrix was first split by the point group's representations, so that each mode has a label however close two frequencies lie. By symmetry the optical modes are 78Ag, allowed in Raman spectra alone; 87Au, allowed in infrared spectra alone.

For the highest mode the eigenvalue is 3.1601 eV/Å²/amu, and 521.47 × √3.1601 = 927.0 cm⁻¹. These are transverse frequencies, without the field of a long polar wave. The number of atoms that take part is the inverse of the sum of the squares of their shares of the kinetic energy.

| Mode | cm⁻¹ | THz | Symmetry | Allowed in | Atoms taking part | Kinetic energy and motion |
| --- | --- | --- | --- | --- | --- | --- |
| 1 | 42.9 | 1.29 | Au | infrared | 17.7 | Cu 55%, O 21%, Se 20% |
| 2 | 48.6 | 1.46 | Ag | Raman | 21.9 | Cu 54%, Se 23%, O 23% |
| 3 | 55.6 | 1.67 | Ag | Raman | 18.6 | Cu 56%, Se 22%, O 21% |
| 4 | 56.5 | 1.69 | Au | infrared | 22.6 | Se 37%, Cu 31%, O 26% |
| 5 | 62.4 | 1.87 | Ag | Raman | 20.4 | Cu 46%, Se 33%, O 21% |
| 6 | 63.4 | 1.90 | Au | infrared | 7.0 | Cu 67%, O 16% |
| 7 | 65.6 | 1.97 | Ag | Raman | 5.5 | Cu 81% |
| 8 | 66.6 | 2.00 | Au | infrared | 17.1 | Cu 51%, O 26%, Se 18% |
| 9 | 67.5 | 2.02 | Ag | Raman | 7.0 | Cu 66%, Se 21% |
| 10 | 70.8 | 2.12 | Ag | Raman | 23.0 | Se 48%, O 28%, Cu 25%; shifts Se₂O₅ groups |
| 11 | 73.3 | 2.20 | Au | infrared | 28.8 | Se 42%, Cu 32%, O 21% |
| 12 | 75.0 | 2.25 | Au | infrared | 10.5 | Cu 61%, Se 20%, O 16% |
| 13 | 77.7 | 2.33 | Ag | Raman | 12.8 | Cu 61%, Se 25% |
| 14 | 78.8 | 2.36 | Au | infrared | 24.0 | Se 37%, Cu 32%, O 27% |
| 15 | 80.3 | 2.41 | Au | infrared | 19.5 | Cu 41%, Se 33%, O 21% |
| 16 | 83.3 | 2.50 | Ag | Raman | 19.4 | Se 54%, O 31%, Cu 15%; shifts Se₂O₅ groups |
| 17 | 83.6 | 2.51 | Ag | Raman | 24.1 | Se 46%, Cu 31%, O 23% |
| 18 | 84.4 | 2.53 | Au | infrared | 25.6 | Se 41%, Cu 32%, O 23% |
| 19 | 85.6 | 2.57 | Ag | Raman | 15.3 | Cu 62%, Se 22%, O 16% |
| 20 | 89.6 | 2.69 | Au | infrared | 27.1 | Se 38%, O 30%, Cu 27% |
| 21 | 93.7 | 2.81 | Au | infrared | 34.9 | Se 38%, O 31%, Cu 26% |
| 22 | 98.0 | 2.94 | Ag | Raman | 20.6 | Cu 46%, Se 34%, O 20% |
| 23 | 99.0 | 2.97 | Au | infrared | 24.2 | Se 48%, Cu 26%, O 23% |
| 24 | 99.8 | 2.99 | Au | infrared | 24.8 | Cu 43%, Se 28%, O 25% |
| 25 | 100.2 | 3.01 | Ag | Raman | 19.6 | Cu 47%, Se 28%, O 25% |
| 26 | 104.8 | 3.14 | Ag | Raman | 26.1 | Se 42%, O 31%, Cu 28% |
| 27 | 107.2 | 3.21 | Au | infrared | 18.7 | Cu 36%, Se 34%, O 27% |
| 28 | 108.2 | 3.24 | Ag | Raman | 26.8 | Se 53%, O 33% |
| 29 | 111.3 | 3.34 | Au | infrared | 18.7 | Se 49%, O 28%, Cu 19% |
| 30 | 112.1 | 3.36 | Au | infrared | 18.4 | O 54%, Se 36% |
| 31 | 113.0 | 3.39 | Ag | Raman | 28.6 | Se 38%, O 36%, Cu 26% |
| 32 | 118.5 | 3.55 | Au | infrared | 21.9 | Se 50%, O 28%, Cu 16% |
| 33 | 118.6 | 3.55 | Ag | Raman | 19.4 | Se 55%, O 34% |
| 34 | 124.4 | 3.73 | Au | infrared | 33.9 | Se 41%, O 37%, Cu 19% |
| 35 | 124.6 | 3.74 | Ag | Raman | 29.5 | Se 47%, O 35%, Cu 18% |
| 36 | 127.9 | 3.83 | Ag | Raman | 14.1 | Cu 51%, O 29%, Se 20% |
| 37 | 131.3 | 3.94 | Au | infrared | 20.8 | Cu 41%, O 33%, Se 22% |
| 38 | 135.7 | 4.07 | Au | infrared | 26.8 | Cu 35%, Se 35%, O 26% |
| 39 | 136.3 | 4.09 | Ag | Raman | 25.5 | O 49%, Se 40% |
| 40 | 140.3 | 4.21 | Ag | Raman | 10.3 | Cu 64%, Se 19%, O 17% |
| 41 | 141.3 | 4.23 | Au | infrared | 16.3 | Cu 52%, Se 23%, O 22% |
| 42 | 142.8 | 4.28 | Ag | Raman | 19.5 | O 47%, Se 30%, Cu 23% |
| 43 | 146.7 | 4.40 | Ag | Raman | 23.6 | Se 50%, O 42% |
| 44 | 146.9 | 4.40 | Au | infrared | 22.7 | O 42%, Cu 34%, Se 18% |
| 45 | 147.6 | 4.43 | Ag | Raman | 28.9 | O 54%, Se 34% |
| 46 | 148.6 | 4.45 | Au | infrared | 17.7 | Se 54%, O 30% |
| 47 | 153.1 | 4.59 | Ag | Raman | 27.1 | Se 39%, O 36%, Cu 26% |
| 48 | 156.0 | 4.68 | Au | infrared | 30.7 | O 47%, Se 28%, Cu 21% |
| 49 | 156.8 | 4.70 | Au | infrared | 36.8 | O 49%, Se 32% |
| 50 | 159.5 | 4.78 | Ag | Raman | 33.1 | O 51%, Se 28%, Cu 21% |
| 51 | 162.2 | 4.86 | Ag | Raman | 26.5 | Se 48%, O 45% |
| 52 | 162.3 | 4.86 | Au | infrared | 31.5 | O 57%, Se 25% |
| 53 | 165.3 | 4.95 | Au | infrared | 39.8 | O 52%, Se 24%, Cu 19% |
| 54 | 169.1 | 5.07 | Au | infrared | 32.7 | O 60%, Se 23% |
| 55 | 170.3 | 5.11 | Ag | Raman | 17.5 | Se 54%, O 33% |
| 56 | 176.4 | 5.29 | Au | infrared | 25.4 | O 47%, Cu 30%, Se 17% |
| 57 | 178.4 | 5.35 | Ag | Raman | 30.8 | O 44%, Se 35%, Cu 21% |
| 58 | 182.3 | 5.47 | Ag | Raman | 14.2 | Se 49%, O 46% |
| 59 | 185.6 | 5.56 | Ag | Raman | 28.3 | O 51%, Se 33%, Cu 16% |
| 60 | 186.4 | 5.59 | Au | infrared | 19.0 | Se 46%, O 32% |
| 61 | 192.5 | 5.77 | Ag | Raman | 27.9 | O 44%, Se 31%, Cu 25% |
| 62 | 196.6 | 5.89 | Ag | Raman | 28.8 | O 72%, Se 24%; bends Se₂O₅ groups |
| 63 | 197.1 | 5.91 | Au | infrared | 11.1 | O 51%, Mg 31% |
| 64 | 200.7 | 6.02 | Au | infrared | 6.8 | O 46%, Mg 37% |
| 65 | 205.2 | 6.15 | Ag | Raman | 22.3 | O 73%, Se 22% |
| 66 | 209.2 | 6.27 | Ag | Raman | 17.8 | O 68%, Se 22% |
| 67 | 222.1 | 6.66 | Au | infrared | 17.7 | O 80%; bends Se₂O₅ groups |
| 68 | 224.1 | 6.72 | Au | infrared | 23.3 | O 74%; bends Se₂O₅ groups |
| 69 | 229.5 | 6.88 | Au | infrared | 12.3 | O 61%, Mg 23% |
| 70 | 235.8 | 7.07 | Ag | Raman | 16.1 | O 83%; bends Se₂O₅ groups |
| 71 | 236.9 | 7.10 | Au | infrared | 18.2 | O 66%, Se 15% |
| 72 | 244.6 | 7.33 | Ag | Raman | 23.4 | O 79%, Se 19%; bends Se₂O₅ groups |
| 73 | 251.0 | 7.52 | Au | infrared | 18.9 | O 48%, Se 27%, Mg 20% |
| 74 | 253.6 | 7.60 | Ag | Raman | 24.8 | O 72%, Se 23% |
| 75 | 256.6 | 7.69 | Au | infrared | 21.3 | O 54%, Se 24% |
| 76 | 259.3 | 7.77 | Ag | Raman | 23.1 | O 57%, Se 34% |
| 77 | 263.8 | 7.91 | Au | infrared | 8.4 | O 43%, Mg 39%, Se 16% |
| 78 | 264.5 | 7.93 | Ag | Raman | 18.7 | O 76%, Se 22%; bends Se₂O₅ groups |
| 79 | 270.8 | 8.12 | Au | infrared | 15.9 | O 44%, Mg 33%, Se 19% |
| 80 | 276.1 | 8.28 | Au | infrared | 12.3 | O 54%, Mg 31% |
| 81 | 279.2 | 8.37 | Au | infrared | 16.6 | O 55%, Mg 22%, Se 21%; bends Se₂O₅ groups |
| 82 | 279.6 | 8.38 | Ag | Raman | 9.1 | O 80%, Se 17%; bends Se₂O₅ groups |
| 83 | 283.9 | 8.51 | Au | infrared | 22.5 | O 52%, Mg 25%, Se 19% |
| 84 | 285.1 | 8.55 | Ag | Raman | 12.7 | O 76%, Se 16%; bends Se₂O₅ groups |
| 85 | 290.2 | 8.70 | Ag | Raman | 22.9 | O 74%, Se 23% |
| 86 | 290.5 | 8.71 | Au | infrared | 17.9 | Mg 36%, O 31%, Se 24% |
| 87 | 293.6 | 8.80 | Ag | Raman | 23.9 | O 76%, Se 21%; bends Se₂O₅ groups |
| 88 | 300.2 | 9.00 | Au | infrared | 15.9 | O 60%, Mg 23% |
| 89 | 306.7 | 9.20 | Au | infrared | 25.3 | O 50%, Mg 24%, Se 18% |
| 90 | 309.7 | 9.28 | Au | infrared | 12.1 | O 54%, Mg 34% |
| 91 | 310.1 | 9.30 | Ag | Raman | 19.1 | O 69%, Se 16%; bends Se₂O₅ groups |
| 92 | 316.0 | 9.47 | Au | infrared | 20.7 | O 58%, Mg 34% |
| 93 | 318.6 | 9.55 | Au | infrared | 11.3 | Mg 52%, O 42% |
| 94 | 320.4 | 9.61 | Ag | Raman | 27.5 | O 51%, Se 25%, Cu 23% |
| 95 | 323.6 | 9.70 | Ag | Raman | 12.0 | O 72%, Se 21%; bends Se₂O₅ groups |
| 96 | 327.4 | 9.82 | Au | infrared | 21.5 | O 60%, Mg 21% |
| 97 | 330.9 | 9.92 | Au | infrared | 9.9 | Mg 47%, O 43% |
| 98 | 332.4 | 9.97 | Ag | Raman | 14.2 | O 80%, Se 15% |
| 99 | 335.6 | 10.06 | Au | infrared | 10.5 | O 48%, Mg 41% |
| 100 | 338.7 | 10.15 | Ag | Raman | 15.8 | O 83% |
| 101 | 342.8 | 10.28 | Au | infrared | 10.8 | O 52%, Mg 35% |
| 102 | 344.9 | 10.34 | Au | infrared | 13.9 | O 47%, Mg 31% |
| 103 | 352.3 | 10.56 | Ag | Raman | 10.5 | O 84% |
| 104 | 353.8 | 10.61 | Au | infrared | 9.8 | O 46%, Mg 34% |
| 105 | 359.6 | 10.78 | Au | infrared | 4.7 | Mg 58%, O 28% |
| 106 | 367.4 | 11.01 | Ag | Raman | 11.8 | O 72%, Se 16%; bends SeO₃ groups |
| 107 | 377.7 | 11.32 | Au | infrared | 8.5 | Mg 52%, O 32% |
| 108 | 383.0 | 11.48 | Au | infrared | 7.1 | Mg 53%, O 28% |
| 109 | 391.2 | 11.73 | Au | infrared | 15.0 | Mg 41%, O 38% |
| 110 | 396.4 | 11.88 | Ag | Raman | 6.8 | O 80%, Se 20%; bends Se₂O₅ groups |
| 111 | 422.2 | 12.66 | Ag | Raman | 7.2 | O 84%, Se 15%; bends Se₂O₅ groups |
| 112 | 425.1 | 12.74 | Au | infrared | 7.0 | O 55%, Mg 27%, Se 17%; bends Se₂O₅ groups |
| 113 | 446.7 | 13.39 | Ag | Raman | 11.3 | O 94% |
| 114 | 452.5 | 13.56 | Au | infrared | 13.8 | O 74% |
| 115 | 456.0 | 13.67 | Au | infrared | 16.3 | O 79% |
| 116 | 457.5 | 13.72 | Ag | Raman | 16.1 | O 94% |
| 117 | 463.5 | 13.90 | Au | infrared | 8.2 | O 86% |
| 118 | 467.9 | 14.03 | Ag | Raman | 12.5 | O 88%; stretches Se–O out of phase |
| 119 | 472.4 | 14.16 | Ag | Raman | 15.2 | O 92% |
| 120 | 475.4 | 14.25 | Au | infrared | 15.2 | O 82% |
| 121 | 485.5 | 14.55 | Au | infrared | 14.4 | O 85% |
| 122 | 487.3 | 14.61 | Au | infrared | 13.9 | O 81% |
| 123 | 488.3 | 14.64 | Ag | Raman | 14.7 | O 81%; stretches Cu–O |
| 124 | 508.1 | 15.23 | Ag | Raman | 13.5 | O 80%, Cu 16%; stretches Cu–O |
| 125 | 510.1 | 15.29 | Au | infrared | 10.0 | O 83% |
| 126 | 520.2 | 15.60 | Ag | Raman | 17.9 | O 82% |
| 127 | 521.9 | 15.65 | Au | infrared | 10.4 | O 76%, Cu 15%; stretches Cu–O |
| 128 | 533.7 | 16.00 | Au | infrared | 7.5 | O 75%; bends Se₂O₅ groups |
| 129 | 535.2 | 16.05 | Ag | Raman | 10.0 | O 79% |
| 130 | 547.9 | 16.42 | Ag | Raman | 8.5 | O 79%, Se 20%; stretches Se–O |
| 131 | 552.4 | 16.56 | Au | infrared | 7.4 | O 78%, Se 20%; stretches Se–O |
| 132 | 562.9 | 16.87 | Ag | Raman | 10.3 | O 92%; bends SeO₃ groups |
| 133 | 565.6 | 16.95 | Au | infrared | 9.9 | O 80%, Se 17%; stretches Se–O |
| 134 | 573.7 | 17.20 | Au | infrared | 8.9 | O 87%; bends SeO₃ groups |
| 135 | 574.3 | 17.22 | Ag | Raman | 13.3 | O 86% |
| 136 | 587.8 | 17.62 | Ag | Raman | 10.6 | O 85%; stretches Cu–O |
| 137 | 593.6 | 17.80 | Au | infrared | 5.4 | O 82%; bends SeO₃ groups |
| 138 | 682.1 | 20.45 | Au | infrared | 6.2 | O 84%, Se 15%; stretches Se–O out of phase |
| 139 | 682.8 | 20.47 | Ag | Raman | 7.0 | O 84%; stretches Se–O out of phase |
| 140 | 692.6 | 20.76 | Ag | Raman | 8.4 | O 85%; stretches Se–O out of phase |
| 141 | 693.4 | 20.79 | Au | infrared | 4.0 | O 85%; stretches Se–O out of phase |
| 142 | 708.4 | 21.24 | Au | infrared | 8.2 | O 83%, Se 16%; stretches Se–O out of phase |
| 143 | 717.7 | 21.52 | Ag | Raman | 11.2 | O 85%; stretches Se–O out of phase |
| 144 | 726.8 | 21.79 | Ag | Raman | 11.6 | O 85%; stretches Se–O out of phase |
| 145 | 735.6 | 22.05 | Au | infrared | 6.2 | O 85%; stretches Se–O |
| 146 | 736.4 | 22.08 | Ag | Raman | 8.7 | O 84%, Se 16%; stretches Se–O |
| 147 | 742.9 | 22.27 | Au | infrared | 10.9 | O 85%; stretches Se–O out of phase |
| 148 | 746.4 | 22.38 | Au | infrared | 10.0 | O 85%; stretches Se–O out of phase |
| 149 | 749.3 | 22.46 | Ag | Raman | 9.1 | O 86%; stretches Se–O out of phase |
| 150 | 768.4 | 23.04 | Au | infrared | 6.7 | O 90%; stretches Se–O symmetrically |
| 151 | 768.7 | 23.04 | Ag | Raman | 6.2 | O 90%; stretches Se–O symmetrically |
| 152 | 797.3 | 23.90 | Au | infrared | 7.5 | O 88%; stretches Se–O |
| 153 | 800.2 | 23.99 | Ag | Raman | 4.8 | O 89%; stretches Se–O |
| 154 | 811.3 | 24.32 | Au | infrared | 8.1 | O 86%; stretches Se–O |
| 155 | 819.8 | 24.58 | Ag | Raman | 5.8 | O 86%; stretches Se–O |
| 156 | 825.6 | 24.75 | Ag | Raman | 6.0 | O 87%; stretches Se–O |
| 157 | 829.1 | 24.86 | Au | infrared | 4.4 | O 87%; stretches Se–O |
| 158 | 841.5 | 25.23 | Au | infrared | 4.2 | O 85%, Se 15%; stretches Se–O out of phase |
| 159 | 862.5 | 25.86 | Ag | Raman | 7.5 | O 86%; stretches Se–O |
| 160 | 863.1 | 25.87 | Au | infrared | 3.4 | O 85%; stretches Se–O |
| 161 | 870.8 | 26.11 | Ag | Raman | 7.4 | O 85%; stretches Se–O |
| 162 | 901.8 | 27.04 | Au | infrared | 3.5 | O 86%; stretches Se–O |
| 163 | 905.6 | 27.15 | Ag | Raman | 4.0 | O 86%; stretches Se–O |
| 164 | 916.6 | 27.48 | Ag | Raman | 3.7 | O 88%; stretches Se–O |
| 165 | 927.0 | 27.79 | Au | infrared | 3.8 | O 87%; stretches Se–O |

The eigenvectors of the lowest and highest modes follow, weighted by mass and of unit length, with one partner of any degenerate set:

| Atom | 43 cm⁻¹ (Au) | 49 cm⁻¹ (Ag) | 56 cm⁻¹ (Ag) | 917 cm⁻¹ (Ag) | 927 cm⁻¹ (Au) |
| --- | --- | --- | --- | --- | --- |
| O1 | 0.047 -0.044 0.164 | -0.096 0.006 -0.037 | -0.028 -0.020 -0.071 | 0.001 0.008 0.008 | 0.000 -0.010 0.002 |
| O2 | -0.012 0.003 -0.005 | 0.078 -0.022 0.059 | -0.048 0.008 0.092 | -0.004 0.005 -0.001 | 0.000 0.005 0.000 |
| O3 | -0.012 0.003 -0.005 | -0.078 0.022 -0.059 | 0.048 -0.008 -0.092 | 0.004 -0.005 0.001 | 0.000 0.005 0.000 |
| O4 | 0.047 -0.044 0.164 | 0.096 -0.006 0.037 | 0.028 0.020 0.071 | -0.001 -0.008 -0.008 | 0.000 -0.010 0.002 |
| O5 | 0.103 -0.011 0.024 | -0.002 0.042 -0.011 | 0.006 0.037 0.003 | -0.442 0.307 0.264 | 0.430 -0.309 -0.271 |
| O6 | 0.018 -0.005 -0.032 | -0.118 0.039 0.004 | -0.039 0.041 0.030 | 0.002 -0.005 0.012 | 0.001 0.004 -0.008 |
| O7 | -0.029 0.014 0.005 | -0.031 0.004 0.042 | 0.048 -0.002 -0.123 | -0.042 -0.043 -0.022 | 0.042 0.044 0.024 |
| O8 | -0.104 0.008 0.006 | 0.090 0.027 -0.079 | -0.076 -0.013 0.018 | 0.010 -0.011 0.006 | 0.017 -0.016 0.012 |
| O9 | -0.104 0.008 0.006 | -0.090 -0.027 0.079 | 0.076 0.013 -0.018 | -0.010 0.011 -0.006 | 0.017 -0.016 0.012 |
| O10 | -0.029 0.014 0.005 | 0.031 -0.004 -0.042 | -0.048 0.002 0.123 | 0.042 0.043 0.022 | 0.042 0.044 0.024 |
| O11 | 0.018 -0.005 -0.032 | 0.118 -0.039 -0.004 | 0.039 -0.041 -0.030 | -0.002 0.005 -0.012 | 0.001 0.004 -0.008 |
| O12 | 0.103 -0.011 0.024 | 0.002 -0.042 0.011 | -0.006 -0.037 -0.003 | 0.442 -0.307 -0.264 | 0.430 -0.309 -0.271 |
| O13 | 0.038 -0.025 -0.048 | -0.038 0.017 0.079 | -0.021 0.019 0.030 | -0.018 -0.207 0.079 | 0.024 0.233 -0.090 |
| O14 | 0.073 -0.007 0.014 | -0.019 0.014 -0.011 | -0.027 0.015 0.085 | 0.019 -0.091 -0.066 | -0.030 0.042 0.024 |
| O15 | -0.067 0.013 0.041 | -0.071 0.013 -0.039 | 0.028 0.000 -0.035 | -0.004 0.007 -0.005 | 0.006 -0.015 0.012 |
| O16 | -0.013 0.051 -0.022 | 0.042 0.008 -0.009 | -0.054 -0.002 -0.020 | 0.004 0.038 0.026 | 0.004 0.033 0.024 |
| O17 | -0.088 0.016 0.034 | -0.078 0.010 -0.024 | 0.050 -0.036 0.014 | 0.001 0.003 0.004 | -0.007 -0.011 0.012 |
| O18 | 0.086 -0.054 -0.023 | 0.089 -0.027 0.004 | 0.031 -0.068 -0.052 | -0.048 -0.004 -0.069 | -0.042 -0.009 -0.027 |
| O19 | 0.060 -0.006 0.044 | -0.077 0.024 -0.082 | -0.040 -0.006 -0.085 | -0.016 -0.020 0.007 | 0.002 0.002 -0.002 |
| O20 | -0.031 0.003 -0.044 | 0.062 0.002 -0.005 | -0.112 0.000 -0.044 | -0.002 0.003 0.005 | -0.002 0.005 0.006 |
| O21 | -0.067 0.013 0.041 | 0.071 -0.013 0.039 | -0.028 0.000 0.035 | 0.004 -0.007 0.005 | 0.006 -0.015 0.012 |
| O22 | -0.013 0.051 -0.022 | -0.042 -0.008 0.009 | 0.054 0.002 0.020 | -0.004 -0.038 -0.026 | 0.004 0.033 0.024 |
| O23 | 0.038 -0.025 -0.048 | 0.038 -0.017 -0.079 | 0.021 -0.019 -0.030 | 0.018 0.207 -0.079 | 0.024 0.233 -0.090 |
| O24 | 0.073 -0.007 0.014 | 0.019 -0.014 0.011 | 0.027 -0.015 -0.085 | -0.019 0.091 0.066 | -0.030 0.042 0.024 |
| O25 | 0.000 -0.020 0.025 | -0.003 0.078 -0.010 | 0.028 -0.039 -0.087 | 0.002 -0.001 0.000 | -0.005 0.004 -0.004 |
| O26 | 0.033 0.021 -0.002 | 0.022 0.042 -0.038 | 0.008 -0.014 -0.006 | 0.005 -0.005 0.055 | 0.013 -0.003 0.071 |
| O27 | 0.033 0.021 -0.002 | -0.022 -0.042 0.038 | -0.008 0.014 0.006 | -0.005 0.005 -0.055 | 0.013 -0.003 0.071 |
| O28 | 0.000 -0.020 0.025 | 0.003 -0.078 0.010 | -0.028 0.039 0.087 | -0.002 0.001 0.000 | -0.005 0.004 -0.004 |
| O29 | 0.086 -0.054 -0.023 | -0.089 0.027 -0.004 | -0.031 0.068 0.052 | 0.048 0.004 0.069 | -0.042 -0.009 -0.027 |
| O30 | -0.088 0.016 0.034 | 0.078 -0.010 0.024 | -0.050 0.036 -0.014 | -0.001 -0.003 -0.004 | -0.007 -0.011 0.012 |
| O31 | -0.031 0.003 -0.044 | -0.062 -0.002 0.005 | 0.112 0.000 0.044 | 0.002 -0.003 -0.005 | -0.002 0.005 0.006 |
| O32 | 0.060 -0.006 0.044 | 0.077 -0.024 0.082 | 0.040 0.006 0.085 | 0.016 0.020 -0.007 | 0.002 0.002 -0.002 |
| Mg1 | 0.017 -0.013 -0.027 | 0.000 0.000 0.000 | 0.000 0.000 0.000 | 0.000 0.000 0.000 | 0.019 -0.044 0.020 |
| Mg2 | -0.030 0.059 -0.023 | 0.000 0.000 0.000 | 0.000 0.000 0.000 | 0.000 0.000 0.000 | -0.004 -0.004 -0.008 |
| Mg3 | 0.126 -0.014 -0.006 | 0.000 0.000 0.000 | 0.000 0.000 0.000 | 0.000 0.000 0.000 | -0.047 0.010 0.019 |
| Mg4 | -0.146 0.020 0.017 | 0.000 0.000 0.000 | 0.000 0.000 0.000 | 0.000 0.000 0.000 | -0.001 0.005 -0.011 |
| Cu1 | -0.156 0.035 0.066 | -0.216 0.060 -0.096 | 0.187 -0.082 -0.080 | 0.000 0.000 -0.001 | 0.000 0.000 0.000 |
| Cu2 | -0.156 0.035 0.066 | 0.216 -0.060 0.096 | -0.187 0.082 0.080 | 0.000 0.000 0.001 | 0.000 0.000 0.000 |
| Cu3 | 0.120 -0.070 -0.125 | -0.275 0.116 -0.004 | -0.167 0.185 0.182 | -0.001 0.003 -0.004 | 0.003 0.000 0.004 |
| Cu4 | 0.136 -0.087 0.255 | 0.205 -0.041 0.141 | 0.074 -0.004 0.206 | 0.000 -0.002 0.000 | 0.000 0.001 0.001 |
| Cu5 | 0.120 -0.070 -0.125 | 0.275 -0.116 0.004 | 0.167 -0.185 -0.182 | 0.001 -0.003 0.004 | 0.003 0.000 0.004 |
| Cu6 | 0.136 -0.087 0.255 | -0.205 0.041 -0.141 | -0.074 0.004 -0.206 | 0.000 0.002 0.000 | 0.000 0.001 0.001 |
| Cu7 | -0.254 0.081 -0.214 | -0.206 -0.007 0.113 | 0.294 -0.024 0.049 | 0.000 -0.001 -0.001 | -0.001 0.001 -0.001 |
| Cu8 | -0.254 0.081 -0.214 | 0.206 0.007 -0.113 | -0.294 0.024 -0.049 | 0.000 0.001 0.001 | -0.001 0.001 -0.001 |
| Se1 | -0.081 0.140 -0.071 | -0.129 -0.033 0.060 | 0.093 0.001 0.061 | 0.000 0.008 0.026 | -0.001 -0.003 -0.031 |
| Se2 | 0.142 -0.052 -0.054 | 0.030 0.014 -0.064 | 0.015 -0.020 -0.033 | -0.186 0.052 0.138 | -0.197 0.038 0.137 |
| Se3 | 0.106 -0.028 0.004 | -0.055 -0.003 -0.062 | 0.000 -0.077 -0.180 | 0.017 -0.023 -0.028 | 0.008 -0.016 -0.006 |
| Se4 | -0.075 0.043 0.013 | 0.085 -0.083 0.038 | -0.095 0.032 0.201 | -0.017 -0.017 -0.011 | -0.020 -0.014 -0.014 |
| Se5 | 0.106 -0.028 0.004 | 0.055 0.003 0.062 | 0.000 0.077 0.180 | -0.017 0.023 0.028 | 0.008 -0.016 -0.006 |
| Se6 | 0.142 -0.052 -0.054 | -0.030 -0.014 0.064 | -0.015 0.020 0.033 | 0.186 -0.052 -0.138 | -0.197 0.038 0.137 |
| Se7 | -0.081 0.140 -0.071 | 0.129 0.033 -0.060 | -0.093 -0.001 -0.061 | 0.000 -0.008 -0.026 | -0.001 -0.003 -0.031 |
| Se8 | -0.075 0.043 0.013 | -0.085 0.083 -0.038 | 0.095 -0.032 -0.201 | 0.017 0.017 0.011 | -0.020 -0.014 -0.014 |
| Se9 | 0.017 -0.048 0.120 | 0.172 -0.033 0.039 | -0.048 0.027 -0.029 | 0.019 0.009 0.021 | 0.013 0.010 0.001 |
| Se10 | -0.013 -0.014 -0.066 | -0.181 0.034 -0.040 | 0.066 0.035 -0.001 | -0.003 0.007 -0.001 | 0.001 -0.006 0.000 |
| Se11 | -0.013 -0.014 -0.066 | 0.181 -0.034 0.040 | -0.066 -0.035 0.001 | 0.003 -0.007 0.001 | 0.001 -0.006 0.000 |
| Se12 | 0.017 -0.048 0.120 | -0.172 0.033 -0.039 | 0.048 -0.027 0.029 | -0.019 -0.009 -0.021 | 0.013 0.010 0.001 |

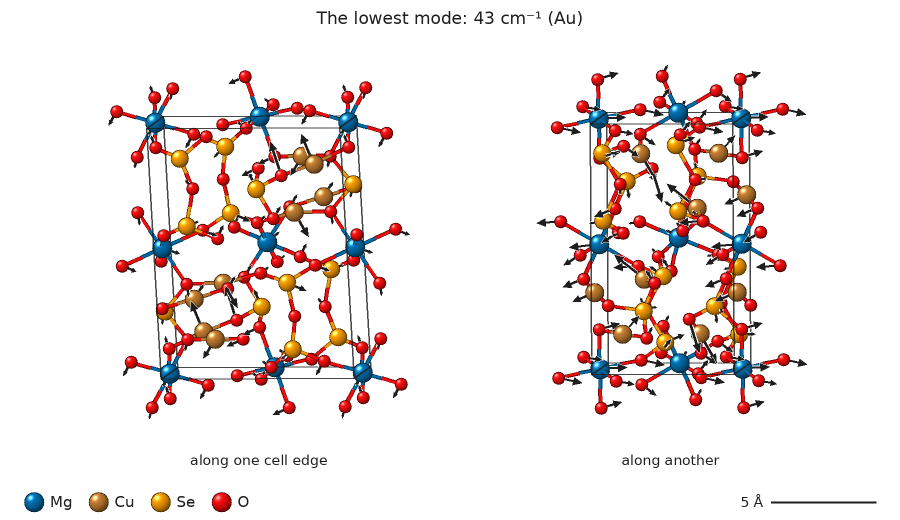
The lowest mode of polymorph S2 of MgCu2Se3O8, at 43 cm⁻¹ (Au). Its kinetic energy and motion: Cu 55%, O 21%, Se 20%. The arrows give the atoms' displacements, much enlarged and seen along two edges of the cell. Those under 15% of the largest are left out.

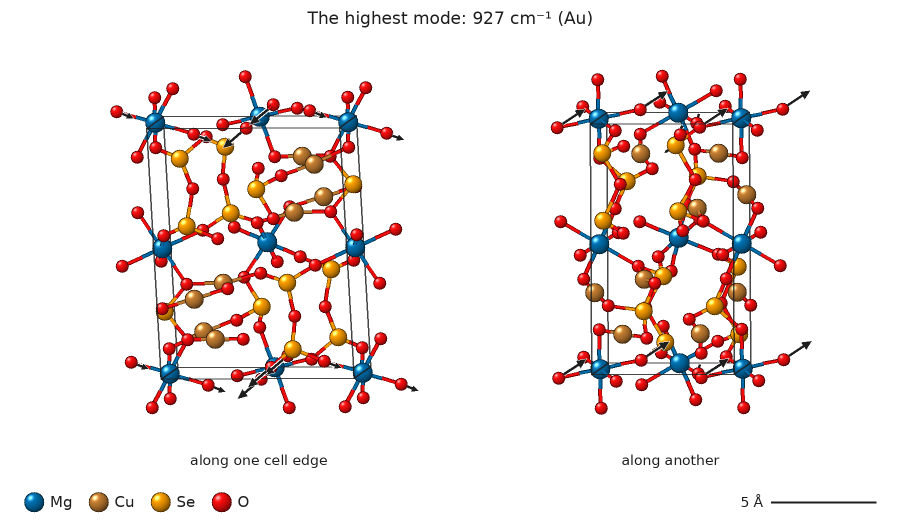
The highest mode of polymorph S2 of MgCu2Se3O8, at 927 cm⁻¹ (Au). Its kinetic energy and motion: O 87%; stretches Se–O. The arrows give the atoms' displacements, much enlarged and seen along two edges of the cell. Those under 15% of the largest are left out.

### Convergence and error bars

To test the settings, a mode was frozen in, by 0.03 Å for the atom that moves most, in both senses. The table has its normal coordinate Q in Å √amu, and the returned forces projected on it, in eV/(Å √amu). The frequency is 521.47 times the root of (F₋ − F₊)/2Q.

| Mode | k-mesh | Cutoff (eV) | Q | F₊ | F₋ | cm⁻¹ |
| --- | --- | --- | --- | --- | --- | --- |
| 43 cm⁻¹ (Au) | 5×3×3 | 500 | 0.68006 | -0.004644 | 0.004644 | 43.09 |
| 43 cm⁻¹ (Au) | 5×4×3 | 500 | 0.68006 | -0.004644 | 0.004644 | 43.09 |
| 43 cm⁻¹ (Au) | 5×3×3 | 650 | 0.68006 | -0.004639 | 0.004639 | 43.07 |
| 927 cm⁻¹ (Au) | 5×3×3 | 500 | 0.20165 | -0.640246 | 0.640246 | 929.19 |
| 927 cm⁻¹ (Au) | 5×4×3 | 500 | 0.20165 | -0.640246 | 0.640246 | 929.19 |
| 927 cm⁻¹ (Au) | 5×3×3 | 650 | 0.20165 | -0.640241 | 0.640241 | 929.19 |

So the mode at 43 cm⁻¹ (Au) moves by 0.00 for the finer mesh, 0.02 for the higher cutoff, 0.15 for freezing the mode in place of single atoms and 0.26 for the noise in the force constants, which add in quadrature to ±0.4 cm⁻¹.

So the mode at 927 cm⁻¹ (Au) moves by 0.00 for the finer mesh, 0.00 for the higher cutoff, 2.19 for freezing the mode in place of single atoms and 0.07 for the noise in the force constants, which add in quadrature to ±2.2 cm⁻¹.

The error bars are numerical, and rounded up. They leave out the functional's own error, which is usually the larger, and all effects of temperature.

### Against the learned potential

The search for structures calculated the same modes in its learned interatomic potential, which is neither PET-MAD nor PET-OMat, and returned the frequencies in the last column.

| Place | DFT (cm⁻¹) | Potential (cm⁻¹) |
| --- | --- | --- |
| 1 | 43 | 42 |
| 2 | 49 | 50 |
| 3 | 56 | 54 |
| 4 | 57 | 56 |
| 5 | 62 | 62 |
| 6 | 63 | 64 |
| 7 | 66 | 67 |
| 8 | 67 | 68 |
| 9 | 68 | 69 |
| 10 | 71 | 72 |
| 11 | 73 | 72 |
| 12 | 75 | 75 |
| 13 | 78 | 77 |
| 14 | 79 | 80 |
| 15 | 80 | 81 |
| 16 | 83 | 82 |
| 17 | 84 | 83 |
| 18 | 84 | 84 |
| 19 | 86 | 84 |
| 20 | 90 | 89 |
| 21 | 94 | 92 |
| 22 | 98 | 93 |
| 23 | 99 | 97 |
| 24 | 100 | 98 |
| 25 | 100 | 98 |
| 26 | 105 | 98 |
| 27 | 107 | 100 |
| 28 | 108 | 104 |
| 29 | 111 | 110 |
| 30 | 112 | 111 |
| 31 | 113 | 112 |
| 32 | 119 | 113 |
| 33 | 119 | 116 |
| 34 | 124 | 121 |
| 35 | 125 | 122 |
| 36 | 128 | 123 |
| 37 | 131 | 126 |
| 38 | 136 | 127 |
| 39 | 136 | 130 |
| 40 | 140 | 136 |
| 41 | 141 | 137 |
| 42 | 143 | 140 |
| 43 | 147 | 144 |
| 44 | 147 | 144 |
| 45 | 148 | 146 |
| 46 | 149 | 149 |
| 47 | 153 | 151 |
| 48 | 156 | 151 |
| 49 | 157 | 155 |
| 50 | 159 | 158 |
| 51 | 162 | 159 |
| 52 | 162 | 161 |
| 53 | 165 | 164 |
| 54 | 169 | 165 |
| 55 | 170 | 170 |
| 56 | 176 | 172 |
| 57 | 178 | 176 |
| 58 | 182 | 177 |
| 59 | 186 | 183 |
| 60 | 186 | 186 |
| 61 | 192 | 188 |
| 62 | 197 | 191 |
| 63 | 197 | 198 |
| 64 | 201 | 202 |
| 65 | 205 | 206 |
| 66 | 209 | 211 |
| 67 | 222 | 222 |
| 68 | 224 | 229 |
| 69 | 230 | 233 |
| 70 | 236 | 235 |
| 71 | 237 | 242 |
| 72 | 245 | 245 |
| 73 | 251 | 247 |
| 74 | 254 | 255 |
| 75 | 257 | 256 |
| 76 | 259 | 257 |
| 77 | 264 | 262 |
| 78 | 265 | 271 |
| 79 | 271 | 274 |
| 80 | 276 | 276 |
| 81 | 279 | 282 |
| 82 | 280 | 284 |
| 83 | 284 | 284 |
| 84 | 285 | 293 |
| 85 | 290 | 299 |
| 86 | 290 | 299 |
| 87 | 294 | 302 |
| 88 | 300 | 304 |
| 89 | 307 | 310 |
| 90 | 310 | 314 |
| 91 | 310 | 317 |
| 92 | 316 | 320 |
| 93 | 319 | 322 |
| 94 | 320 | 327 |
| 95 | 324 | 330 |
| 96 | 327 | 333 |
| 97 | 331 | 334 |
| 98 | 332 | 339 |
| 99 | 336 | 340 |
| 100 | 339 | 345 |
| 101 | 343 | 348 |
| 102 | 345 | 351 |
| 103 | 352 | 355 |
| 104 | 354 | 358 |
| 105 | 360 | 361 |
| 106 | 367 | 371 |
| 107 | 378 | 375 |
| 108 | 383 | 385 |
| 109 | 391 | 395 |
| 110 | 396 | 403 |
| 111 | 422 | 424 |
| 112 | 425 | 431 |
| 113 | 447 | 458 |
| 114 | 452 | 460 |
| 115 | 456 | 467 |
| 116 | 458 | 468 |
| 117 | 464 | 473 |
| 118 | 468 | 480 |
| 119 | 472 | 493 |
| 120 | 475 | 495 |
| 121 | 485 | 496 |
| 122 | 487 | 517 |
| 123 | 488 | 523 |
| 124 | 508 | 524 |
| 125 | 510 | 534 |
| 126 | 520 | 535 |
| 127 | 522 | 538 |
| 128 | 534 | 548 |
| 129 | 535 | 557 |
| 130 | 548 | 575 |
| 131 | 552 | 581 |
| 132 | 563 | 584 |
| 133 | 566 | 594 |
| 134 | 574 | 600 |
| 135 | 574 | 605 |
| 136 | 588 | 623 |
| 137 | 594 | 626 |
| 138 | 682 | 725 |
| 139 | 683 | 727 |
| 140 | 693 | 741 |
| 141 | 693 | 744 |
| 142 | 708 | 757 |
| 143 | 718 | 766 |
| 144 | 727 | 774 |
| 145 | 736 | 781 |
| 146 | 736 | 782 |
| 147 | 743 | 792 |
| 148 | 746 | 796 |
| 149 | 749 | 798 |
| 150 | 768 | 821 |
| 151 | 769 | 822 |
| 152 | 797 | 838 |
| 153 | 800 | 847 |
| 154 | 811 | 854 |
| 155 | 820 | 857 |
| 156 | 826 | 867 |
| 157 | 829 | 868 |
| 158 | 841 | 874 |
| 159 | 862 | 887 |
| 160 | 863 | 887 |
| 161 | 871 | 898 |
| 162 | 902 | 926 |
| 163 | 906 | 928 |
| 164 | 917 | 937 |
| 165 | 927 | 945 |

Paired in order of frequency, the learned potential's 165 optical modes differ from DFT's by 19 cm⁻¹ in root mean square, and by 53 at most. Above 100 cm⁻¹ the potential is 1.5% higher at the median. Its lowest is 42 cm⁻¹ and its highest 945. Each method is on its own relaxed cell.

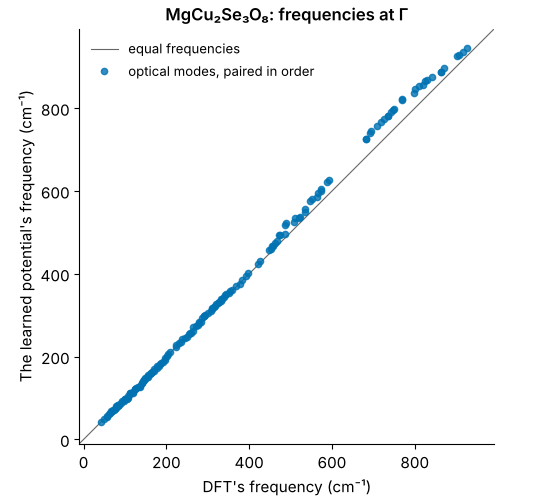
The optical frequencies at Γ of polymorph S2 of MgCu2Se3O8, in the learned potential against DFT, paired in order of frequency and not by symmetry. An imaginary frequency is drawn as negative.


```
Our DFT code, r²SCAN+rVV10, a relaxation of the cell and the atoms: 56 atoms (P-1 at rest), 5×3×3 k-points, 500 eV, 9 s on one NVIDIA H100 GPU
Our DFT code, r²SCAN+rVV10, the forces and stress at rest: 56 atoms (P-1 at rest), 5×3×3 k-points, 500 eV, 4 s on one NVIDIA H100 GPU
Our DFT code, r²SCAN+rVV10, the forces of a displaced cell: 56 atoms (P-1 at rest), 5×3×3 k-points, 500 eV, 5 s (median of 168 runs) on one NVIDIA H100 GPU
Our DFT code, r²SCAN+rVV10, the forces of a frozen mode: 56 atoms (P-1 at rest), 5×3×3 k-points, 500 eV, 5 s (median of 4 runs) on one NVIDIA H100 GPU
Our DFT code, r²SCAN+rVV10, the forces of a frozen mode: 56 atoms (P-1 at rest), 5×4×3 k-points, 500 eV, 6 s (median of 4 runs) on one NVIDIA H100 GPU
Our DFT code, r²SCAN+rVV10, the forces of a frozen mode: 56 atoms (P-1 at rest), 5×3×3 k-points, 650 eV, 6 s (median of 4 runs) on one NVIDIA H100 GPU
```

### Limits

Only Γ was calculated, so these modes say nothing of distortions that enlarge the cell. They are harmonic, at 0 K.

## The vibrations under pressure: polymorph S2 of MgCu2Se3O8

The modes are from r²SCAN+rVV10, in our DFT code.

Pressure shortens bonds and usually raises their frequencies, and a mode that falls instead may point to a coming distortion. The elastic constants and the atoms' shifts under strain, from strained cells, gave the cell and the atoms for a small pressure of each sign. Each of those cells then had its force constants calculated as the relaxed one had, by displacements of 0.015 Å in r²SCAN+rVV10, in our DFT code.

### The squeezed cell

Its vectors, as rows in Å, are:

```
 6.7578   0.0030   0.0034
-0.5320   9.2038   0.0038
-0.0087  -0.5885  11.9940
```

It returned this stress in GPa, positive in tension:

```
-0.5360   0.0016   0.0004
 0.0016  -0.5239   0.0010
 0.0004   0.0010  -0.5295
```

So its pressure is +0.5305 GPa from the relaxed cell's -0.0007, at a volume -1.20% from it. The largest force left on an atom is 3.7 meV/Å. Its displaced cells returned these forces in eV/Å, with the shifts in Å:

```
at rest
O1 -0.00191 -0.00029 0.00023
O2 0.00273 -0.00069 0.00176
O3 -0.00273 0.00069 -0.00176
O4 0.00191 0.00029 -0.00023
O5 0.00136 0.00120 0.00188
O6 0.00179 -0.00026 0.00017
O7 0.00054 -0.00296 -0.00121
O8 -0.00043 -0.00006 0.00079
O9 0.00043 0.00006 -0.00079
O10 -0.00054 0.00296 0.00121
O11 -0.00179 0.00026 -0.00017
O12 -0.00136 -0.00120 -0.00188
O13 -0.00027 -0.00233 0.00100
O14 0.00003 0.00051 0.00022
O15 -0.00126 0.00106 -0.00003
O16 0.00043 0.00087 0.00072
O17 0.00081 0.00126 -0.00105
O18 -0.00055 0.00113 -0.00045
O19 -0.00171 -0.00218 0.00107
O20 -0.00006 -0.00286 0.00143
O21 0.00126 -0.00106 0.00003
O22 -0.00043 -0.00087 -0.00072
O23 0.00027 0.00233 -0.00100
O24 -0.00003 -0.00051 -0.00022
O25 -0.00111 0.00009 -0.00134
O26 0.00090 0.00046 -0.00017
O27 -0.00090 -0.00046 0.00017
O28 0.00111 -0.00009 0.00134
O29 0.00055 -0.00113 0.00045
O30 -0.00081 -0.00126 0.00105
O31 0.00006 0.00286 -0.00143
O32 0.00171 0.00218 -0.00107
Mg1 0.00000 0.00000 0.00000
Mg2 0.00000 0.00000 0.00000
Mg3 0.00000 0.00000 0.00000
Mg4 0.00000 0.00000 0.00000
Cu1 0.00084 -0.00082 0.00091
Cu2 -0.00084 0.00082 -0.00091
Cu3 -0.00005 -0.00036 -0.00029
Cu4 -0.00171 -0.00024 -0.00024
Cu5 0.00005 0.00036 0.00029
Cu6 0.00171 0.00024 0.00024
Cu7 -0.00109 0.00086 0.00094
Cu8 0.00109 -0.00086 -0.00094
Se1 0.00069 -0.00011 -0.00061
Se2 -0.00211 -0.00217 0.00116
Se3 0.00318 0.00162 0.00107
Se4 -0.00344 -0.00111 -0.00051
Se5 -0.00318 -0.00162 -0.00107
Se6 0.00211 0.00217 -0.00116
Se7 -0.00069 0.00011 0.00061
Se8 0.00344 0.00111 0.00051
Se9 0.00142 0.00199 0.00003
Se10 -0.00061 -0.00144 -0.00103
Se11 0.00061 0.00144 0.00103
Se12 -0.00142 -0.00199 -0.00003

O1 moved by 0.01500 0.00001 0.00001
O1 -0.26373 0.11700 0.07820
O2 0.00254 -0.00060 0.00170
O3 0.00091 0.00154 -0.00111
O4 0.00200 0.00022 -0.00044
O5 0.00620 0.00053 0.00206
O6 0.00654 -0.00589 0.00016
O7 0.00002 -0.00310 -0.00122
O8 -0.00155 0.00002 -0.00046
O9 0.00314 0.00244 0.00050
O10 -0.00023 0.00333 0.00139
O11 -0.00188 0.00022 -0.00041
O12 -0.00326 -0.00086 -0.00190
O13 0.00071 -0.00127 0.00000
O14 0.00028 0.00162 0.00155
O15 -0.00096 -0.00109 -0.00012
O16 0.00015 0.00110 0.00071
O17 0.02045 -0.00511 -0.02756
O18 -0.00055 0.00107 -0.00042
O19 -0.00792 -0.00494 0.00043
O20 -0.00012 -0.00296 0.00134
O21 0.00260 -0.00004 -0.00068
O22 -0.00059 -0.00114 -0.00053
O23 0.00029 0.00280 -0.00284
O24 -0.00044 -0.00283 -0.00016
O25 -0.00059 -0.00096 -0.00058
O26 0.00077 0.00067 -0.00136
O27 0.00009 -0.00067 0.00052
O28 0.00111 0.00001 0.00130
O29 0.03237 -0.01658 0.00824
O30 -0.00057 -0.00136 0.00080
O31 0.00244 -0.00230 -0.00043
O32 0.00227 0.00271 -0.00143
Mg1 0.00032 0.00059 0.00119
Mg2 0.00052 0.00024 -0.00099
Mg3 0.00013 0.00220 -0.00699
Mg4 -0.00295 0.00367 0.00443
Cu1 0.00088 -0.00284 -0.00156
Cu2 -0.00088 0.00083 -0.00085
Cu3 -0.00482 -0.00356 -0.00185
Cu4 -0.00179 -0.00030 0.00001
Cu5 0.00015 0.00035 0.00035
Cu6 0.03424 0.04884 0.01987
Cu7 -0.00802 0.00077 -0.00461
Cu8 0.00120 -0.00062 -0.00079
Se1 0.00112 -0.00181 -0.00240
Se2 -0.00209 -0.00341 0.00435
Se3 0.00237 0.00297 -0.00022
Se4 -0.00317 -0.00216 0.00062
Se5 -0.00298 -0.00286 -0.00143
Se6 -0.00116 -0.00036 0.00061
Se7 -0.00031 -0.00070 0.00130
Se8 0.00260 0.00215 -0.00023
Se9 0.00118 0.00208 0.00031
Se10 -0.00431 0.00146 -0.00187
Se11 0.00079 0.00155 0.00141
Se12 0.18450 -0.13269 -0.06787

O1 moved by -0.01500 -0.00001 -0.00001
O1 0.27111 -0.12989 -0.08423
O2 0.00292 -0.00078 0.00181
O3 -0.00630 -0.00014 -0.00238
O4 0.00182 0.00035 -0.00002
O5 -0.00353 0.00195 0.00166
O6 -0.00287 0.00519 0.00014
O7 0.00107 -0.00281 -0.00119
O8 0.00070 -0.00015 0.00205
O9 -0.00228 -0.00223 -0.00203
O10 -0.00086 0.00258 0.00102
O11 -0.00170 0.00030 0.00006
O12 0.00053 -0.00156 -0.00179
O13 -0.00125 -0.00336 0.00200
O14 -0.00021 -0.00061 -0.00111
O15 -0.00154 0.00320 0.00004
O16 0.00071 0.00064 0.00073
O17 -0.01914 0.00782 0.02628
O18 -0.00056 0.00120 -0.00049
O19 0.00457 0.00048 0.00169
O20 -0.00001 -0.00276 0.00152
O21 -0.00010 -0.00209 0.00075
O22 -0.00028 -0.00059 -0.00089
O23 0.00022 0.00185 0.00087
O24 0.00038 0.00182 -0.00027
O25 -0.00161 0.00110 -0.00209
O26 0.00103 0.00024 0.00104
O27 -0.00190 -0.00021 -0.00017
O28 0.00111 -0.00019 0.00139
O29 -0.03274 0.01502 -0.00773
O30 -0.00105 -0.00116 0.00131
O31 -0.00230 0.00792 -0.00240
O32 0.00116 0.00166 -0.00072
Mg1 -0.00032 -0.00060 -0.00118
Mg2 -0.00051 -0.00024 0.00099
Mg3 -0.00019 -0.00220 0.00706
Mg4 0.00295 -0.00370 -0.00444
Cu1 0.00074 0.00127 0.00341
Cu2 -0.00079 0.00080 -0.00097
Cu3 0.00461 0.00308 0.00131
Cu4 -0.00163 -0.00020 -0.00049
Cu5 -0.00005 0.00036 0.00022
Cu6 -0.03029 -0.04876 -0.01955
Cu7 0.00573 0.00097 0.00634
Cu8 0.00098 -0.00110 -0.00109
Se1 0.00030 0.00153 0.00114
Se2 -0.00209 -0.00095 -0.00205
Se3 0.00397 0.00024 0.00231
Se4 -0.00372 -0.00006 -0.00164
Se5 -0.00338 -0.00038 -0.00071
Se6 0.00544 0.00460 -0.00289
Se7 -0.00107 0.00094 -0.00009
Se8 0.00427 0.00006 0.00127
Se9 0.00167 0.00190 -0.00025
Se10 0.00305 -0.00433 -0.00021
Se11 0.00044 0.00133 0.00066
Se12 -0.19725 0.14061 0.07403

O1 moved by -0.00087 0.01498 0.00001
O1 0.14535 -0.30916 -0.12445
O2 0.00267 -0.00043 0.00181
O3 -0.00297 0.00293 -0.00217
O4 0.00183 0.00013 -0.00028
O5 0.00072 0.00103 0.00082
O6 -0.00483 0.00709 0.00142
O7 0.00216 -0.00051 -0.00113
O8 0.00037 -0.00075 0.00162
O9 0.00082 -0.00145 -0.00066
O10 -0.00073 0.00317 0.00049
O11 -0.00179 0.00070 0.00002
O12 0.00037 -0.00360 -0.00368
O13 0.00112 0.00127 0.00045
O14 0.00006 -0.00091 -0.00098
O15 -0.00378 0.00636 0.00355
O16 0.00064 0.00038 0.00030
O17 0.00001 -0.03036 0.00310
O18 -0.00052 0.00100 -0.00068
O19 0.00358 -0.00070 0.00155
O20 -0.00001 -0.00229 0.00176
O21 0.00074 -0.00213 -0.00010
O22 0.00030 0.00083 -0.00042
O23 -0.00180 0.00041 0.00565
O24 -0.00056 0.00134 -0.00076
O25 -0.00310 0.00745 -0.00359
O26 0.00102 -0.00007 0.00095
O27 -0.00084 0.00048 0.00094
O28 0.00130 -0.00024 0.00101
O29 -0.01610 -0.01982 -0.01591
O30 -0.00099 -0.00153 0.00146
O31 -0.00234 0.00925 -0.00327
O32 0.00160 0.00256 -0.00079
Mg1 0.00036 -0.00297 -0.00156
Mg2 -0.00077 -0.00185 0.00159
Mg3 -0.00098 -0.00042 0.00462
Mg4 0.00143 -0.00013 -0.00316
Cu1 0.00041 0.00147 0.00399
Cu2 -0.00080 0.00062 -0.00100
Cu3 0.00463 0.00206 -0.00095
Cu4 -0.00176 -0.00057 -0.00009
Cu5 -0.00005 0.00027 0.00044
Cu6 0.03469 0.11328 0.03666
Cu7 0.00235 0.00082 0.00483
Cu8 0.00087 -0.00090 -0.00131
Se1 -0.00231 0.00035 -0.00241
Se2 -0.00257 0.00357 -0.00165
Se3 0.00361 -0.00454 0.00450
Se4 -0.00346 -0.00060 0.00034
Se5 -0.00376 -0.00126 -0.00149
Se6 0.00007 0.00255 -0.00089
Se7 -0.00096 0.00143 0.00012
Se8 0.00550 -0.00638 0.00011
Se9 0.00163 0.00245 -0.00001
Se10 0.00265 -0.00685 -0.00128
Se11 0.00065 0.00076 0.00048
Se12 -0.16573 0.22438 0.09013

O1 moved by 0.00087 -0.01498 -0.00001
O1 -0.13230 0.30816 0.12250
O2 0.00279 -0.00095 0.00171
O3 -0.00257 -0.00158 -0.00139
O4 0.00198 0.00044 -0.00017
O5 0.00201 0.00134 0.00293
O6 0.00847 -0.00771 -0.00114
O7 -0.00105 -0.00537 -0.00128
O8 -0.00121 0.00061 -0.00002
O9 0.00004 0.00149 -0.00091
O10 -0.00035 0.00276 0.00193
O11 -0.00179 -0.00017 -0.00036
O12 -0.00308 0.00117 -0.00001
O13 -0.00162 -0.00586 0.00153
O14 -0.00002 0.00191 0.00140
O15 0.00123 -0.00411 -0.00347
O16 0.00023 0.00136 0.00114
O17 0.00189 0.03192 -0.00526
O18 -0.00058 0.00126 -0.00022
O19 -0.00703 -0.00390 0.00032
O20 -0.00011 -0.00342 0.00112
O21 0.00176 0.00002 0.00015
O22 -0.00114 -0.00256 -0.00101
O23 0.00234 0.00424 -0.00769
O24 0.00050 -0.00234 0.00032
O25 0.00087 -0.00714 0.00081
O26 0.00078 0.00099 -0.00125
O27 -0.00095 -0.00139 -0.00062
O28 0.00093 0.00007 0.00167
O29 0.01702 0.01686 0.01635
O30 -0.00065 -0.00101 0.00066
O31 0.00253 -0.00355 0.00044
O32 0.00184 0.00181 -0.00136
Mg1 -0.00033 0.00292 0.00153
Mg2 0.00075 0.00182 -0.00159
Mg3 0.00097 0.00041 -0.00459
Mg4 -0.00139 0.00018 0.00309
Cu1 0.00144 -0.00301 -0.00217
Cu2 -0.00086 0.00102 -0.00082
Cu3 -0.00473 -0.00266 0.00037
Cu4 -0.00167 0.00007 -0.00039
Cu5 0.00015 0.00044 0.00013
Cu6 -0.03502 -0.12151 -0.03990
Cu7 -0.00452 0.00088 -0.00292
Cu8 0.00131 -0.00081 -0.00058
Se1 0.00360 -0.00050 0.00119
Se2 -0.00162 -0.00794 0.00389
Se3 0.00278 0.00764 -0.00229
Se4 -0.00342 -0.00164 -0.00137
Se5 -0.00261 -0.00197 -0.00066
Se6 0.00413 0.00199 -0.00145
Se7 -0.00043 -0.00119 0.00108
Se8 0.00142 0.00843 0.00093
Se9 0.00122 0.00154 0.00006
Se10 -0.00385 0.00391 -0.00072
Se11 0.00058 0.00212 0.00158
Se12 0.14932 -0.21750 -0.08323

O1 moved by -0.00001 -0.00074 0.01498
O1 0.07433 -0.10478 -0.11627
O2 0.00295 -0.00073 0.00223
O3 -0.00282 0.00062 -0.00273
O4 0.00170 0.00023 0.00031
O5 0.00104 -0.00033 0.00166
O6 -0.00100 0.00358 -0.00188
O7 0.00059 -0.00266 -0.00111
O8 0.00077 -0.00039 0.00245
O9 -0.00100 0.00368 -0.00088
O10 -0.00057 0.00259 0.00159
O11 -0.00159 0.00041 0.00032
O12 -0.00227 -0.00311 0.00727
O13 -0.00122 -0.00407 0.00111
O14 0.00014 0.00099 0.00002
O15 -0.00162 0.00340 0.00094
O16 0.00050 0.00134 0.00211
O17 -0.03011 0.01458 0.02306
O18 -0.00008 0.00093 0.00041
O19 0.00047 0.00007 -0.00465
O20 -0.00014 -0.00255 0.00213
O21 0.00108 -0.00296 0.00274
O22 -0.00051 -0.00064 -0.00087
O23 -0.00128 0.00351 0.00345
O24 0.00062 -0.00116 -0.00076
O25 -0.00191 0.00219 -0.00362
O26 0.00092 0.00039 0.00468
O27 -0.00114 -0.00043 -0.00387
O28 0.00119 -0.00044 0.00364
O29 0.01047 -0.01354 -0.01289
O30 -0.00117 -0.00133 0.00229
O31 0.00089 -0.00064 -0.00279
O32 0.00146 0.00224 -0.00076
Mg1 0.00007 -0.00118 0.00028
Mg2 0.00020 0.00014 -0.00099
Mg3 -0.00185 0.00109 -0.00039
Mg4 0.00099 -0.00344 -0.00565
Cu1 0.00214 0.00273 0.00248
Cu2 -0.00085 0.00081 -0.00119
Cu3 0.00211 -0.00209 0.00018
Cu4 -0.00163 -0.00018 -0.00051
Cu5 -0.00010 0.00078 0.00000
Cu6 0.01411 0.03185 0.02600
Cu7 -0.00188 0.00079 0.00021
Cu8 0.00096 -0.00101 -0.00140
Se1 0.00010 -0.00237 0.00246
Se2 0.00075 -0.00380 -0.00658
Se3 0.00284 0.00214 0.00412
Se4 -0.00391 0.00093 -0.00321
Se5 -0.00398 -0.00198 -0.00311
Se6 0.00451 0.00625 0.00222
Se7 -0.00012 0.00091 -0.00334
Se8 0.00391 -0.00024 0.00122
Se9 0.00166 0.00198 -0.00156
Se10 -0.00066 -0.00255 0.00406
Se11 0.00046 0.00082 -0.00021
Se12 -0.07052 0.06664 0.07558

O1 moved by 0.00001 0.00074 -0.01498
O1 -0.07627 0.10314 0.11689
O2 0.00251 -0.00065 0.00128
O3 -0.00258 0.00079 -0.00078
O4 0.00211 0.00034 -0.00077
O5 0.00172 0.00274 0.00211
O6 0.00461 -0.00416 0.00223
O7 0.00049 -0.00325 -0.00131
O8 -0.00162 0.00027 -0.00088
O9 0.00185 -0.00352 -0.00070
O10 -0.00051 0.00333 0.00081
O11 -0.00199 0.00011 -0.00066
O12 -0.00045 0.00078 -0.01129
O13 0.00068 -0.00058 0.00088
O14 -0.00009 0.00003 0.00044
O15 -0.00089 -0.00129 -0.00102
O16 0.00037 0.00039 -0.00069
O17 0.03073 -0.01174 -0.02454
O18 -0.00104 0.00134 -0.00132
O19 -0.00392 -0.00461 0.00683
O20 0.00001 -0.00317 0.00074
O21 0.00143 0.00083 -0.00267
O22 -0.00035 -0.00110 -0.00056
O23 0.00182 0.00109 -0.00548
O24 -0.00069 0.00012 0.00033
O25 -0.00029 -0.00202 0.00096
O26 0.00088 0.00052 -0.00506
O27 -0.00065 -0.00048 0.00420
O28 0.00103 0.00026 -0.00096
O29 -0.00943 0.01110 0.01382
O30 -0.00045 -0.00119 -0.00019
O31 -0.00074 0.00632 -0.00008
O32 0.00197 0.00213 -0.00139
Mg1 -0.00008 0.00119 -0.00029
Mg2 -0.00020 -0.00014 0.00100
Mg3 0.00189 -0.00108 0.00034
Mg4 -0.00100 0.00344 0.00564
Cu1 -0.00047 -0.00431 -0.00068
Cu2 -0.00082 0.00083 -0.00062
Cu3 -0.00227 0.00140 -0.00076
Cu4 -0.00179 -0.00031 0.00003
Cu5 0.00021 -0.00008 0.00057
Cu6 -0.01064 -0.03139 -0.02509
Cu7 -0.00032 0.00092 0.00168
Cu8 0.00122 -0.00071 -0.00047
Se1 0.00127 0.00215 -0.00367
Se2 -0.00502 -0.00048 0.00895
Se3 0.00353 0.00108 -0.00203
Se4 -0.00297 -0.00315 0.00219
Se5 -0.00237 -0.00125 0.00097
Se6 -0.00031 -0.00193 -0.00453
Se7 -0.00128 -0.00068 0.00459
Se8 0.00297 0.00246 -0.00020
Se9 0.00119 0.00200 0.00162
Se10 -0.00059 -0.00032 -0.00613
Se11 0.00077 0.00207 0.00228
Se12 0.06682 -0.06959 -0.07659

O2 moved by 0.01500 0.00001 0.00001
O1 -0.00210 -0.00035 0.00044
O2 -0.39274 -0.01756 -0.06018
O3 -0.00303 0.00118 -0.00153
O4 0.00553 0.00028 -0.00035
O5 0.00224 0.00009 0.00131
O6 0.00225 0.00036 -0.00004
O7 -0.00128 -0.00205 -0.00168
O8 -0.00105 -0.00096 0.00099
O9 0.00154 -0.00175 -0.00032
O10 0.00947 0.00316 0.00459
O11 0.01292 -0.02144 0.02969
O12 -0.00233 -0.00065 -0.00171
O13 0.00117 -0.00396 0.00237
O14 0.00641 -0.00581 -0.00507
O15 -0.00264 0.00141 -0.00114
O16 0.00009 0.00452 -0.00115
O17 0.00041 0.00073 -0.00070
O18 0.00029 0.00181 -0.00069
O19 -0.00262 -0.00142 0.00245
O20 0.03133 -0.02724 -0.02531
O21 0.01039 -0.01076 0.00444
O22 0.00041 -0.00270 -0.00371
O23 -0.00013 0.00650 0.00165
O24 -0.00074 -0.00086 0.00123
O25 -0.00121 0.00011 -0.00110
O26 0.00025 0.00226 0.00060
O27 -0.00077 -0.00069 -0.00024
O28 0.00781 -0.00579 0.00014
O29 0.00009 -0.00171 0.00005
O30 -0.00791 -0.00613 0.00170
O31 0.00052 0.00345 -0.00101
O32 0.00733 0.00289 -0.00303
Mg1 -0.00540 -0.00458 -0.00672
Mg2 -0.00429 -0.00707 0.00818
Mg3 0.00109 0.00278 0.00046
Mg4 0.00182 0.00312 -0.00049
Cu1 0.00112 -0.00099 0.00056
Cu2 0.03011 0.03904 0.01287
Cu3 -0.00022 -0.00038 0.00103
Cu4 -0.00570 0.00042 -0.00015
Cu5 0.00237 0.00370 0.00169
Cu6 0.00187 -0.00011 -0.00016
Cu7 -0.00179 0.00119 0.00010
Cu8 0.00361 0.00589 -0.00064
Se1 0.00001 0.00273 0.00098
Se2 -0.00332 -0.00537 0.00064
Se3 0.00426 0.00086 -0.00007
Se4 -0.01583 0.00598 -0.00673
Se5 -0.01256 0.00169 0.00692
Se6 0.00195 0.00407 -0.00142
Se7 -0.00253 -0.00068 0.00008
Se8 0.00429 -0.00036 -0.00021
Se9 0.00087 0.00525 -0.00091
Se10 -0.00043 -0.00232 -0.00122
Se11 0.31787 0.02981 0.04260
Se12 -0.00103 -0.00155 -0.00007

O2 moved by -0.01500 -0.00001 -0.00001
O1 -0.00172 -0.00022 0.00001
O2 0.36412 0.01579 0.05808
O3 -0.00242 0.00019 -0.00198
O4 -0.00168 0.00026 -0.00012
O5 0.00050 0.00230 0.00243
O6 0.00133 -0.00087 0.00039
O7 0.00235 -0.00386 -0.00069
O8 0.00017 0.00085 0.00059
O9 -0.00068 0.00187 -0.00125
O10 -0.01067 0.00286 -0.00239
O11 -0.01635 0.02127 -0.02919
O12 -0.00041 -0.00172 -0.00205
O13 -0.00167 -0.00073 -0.00035
O14 -0.00631 0.00682 0.00550
O15 0.00012 0.00071 0.00110
O16 0.00076 -0.00276 0.00260
O17 0.00122 0.00180 -0.00141
O18 -0.00138 0.00050 -0.00024
O19 -0.00083 -0.00295 -0.00027
O20 -0.03061 0.02061 0.02721
O21 -0.00790 0.00873 -0.00440
O22 -0.00125 0.00091 0.00222
O23 0.00065 -0.00178 -0.00364
O24 0.00068 -0.00019 -0.00168
O25 -0.00101 0.00007 -0.00156
O26 0.00151 -0.00136 -0.00097
O27 -0.00103 -0.00023 0.00056
O28 -0.00568 0.00600 0.00258
O29 0.00101 -0.00056 0.00085
O30 0.00649 0.00343 0.00031
O31 -0.00040 0.00228 -0.00187
O32 -0.00387 0.00157 0.00105
Mg1 0.00538 0.00454 0.00659
Mg2 0.00436 0.00699 -0.00807
Mg3 -0.00109 -0.00279 -0.00042
Mg4 -0.00182 -0.00316 0.00047
Cu1 0.00055 -0.00065 0.00126
Cu2 -0.03250 -0.03799 -0.01490
Cu3 0.00011 -0.00034 -0.00160
Cu4 0.00221 -0.00082 -0.00037
Cu5 -0.00212 -0.00280 -0.00111
Cu6 0.00156 0.00059 0.00065
Cu7 -0.00039 0.00052 0.00178
Cu8 -0.00125 -0.00741 -0.00126
Se1 0.00137 -0.00291 -0.00218
Se2 -0.00086 0.00094 0.00168
Se3 0.00211 0.00241 0.00220
Se4 0.00895 -0.00862 0.00598
Se5 0.00604 -0.00521 -0.00936
Se6 0.00227 0.00030 -0.00088
Se7 0.00118 0.00085 0.00115
Se8 0.00257 0.00258 0.00118
Se9 0.00192 -0.00131 0.00100
Se10 -0.00081 -0.00055 -0.00084
Se11 -0.28297 -0.02434 -0.03439
Se12 -0.00181 -0.00244 0.00001

O2 moved by -0.00087 0.01498 0.00001
O1 -0.00181 -0.00001 0.00019
O2 0.01125 -0.19825 -0.02930
O3 -0.00222 0.00011 -0.00187
O4 0.00254 0.00263 -0.00019
O5 0.00088 0.00243 0.00212
O6 0.00163 -0.00085 0.00033
O7 0.00031 -0.00400 -0.00057
O8 -0.00143 0.00281 0.00063
O9 -0.00026 0.00157 -0.00104
O10 -0.00410 -0.00359 0.00151
O11 -0.02892 -0.01122 -0.01099
O12 -0.00252 0.00074 -0.00146
O13 -0.00060 -0.00119 -0.00068
O14 -0.00567 0.00509 0.00387
O15 -0.00114 0.00126 0.00132
O16 0.00171 0.00379 0.00051
O17 0.00108 0.00188 -0.00145
O18 0.00166 0.00626 -0.00217
O19 -0.00205 -0.00341 0.00096
O20 -0.03049 -0.01349 0.00482
O21 -0.00732 0.00623 -0.00360
O22 -0.00058 -0.00027 0.00039
O23 0.00001 0.00244 -0.00034
O24 0.00046 -0.00130 -0.00150
O25 -0.00120 -0.00001 -0.00158
O26 0.00267 0.00259 0.00058
O27 -0.00102 -0.00027 -0.00020
O28 0.00111 0.00167 0.00229
O29 0.00082 -0.00060 0.00065
O30 0.00301 -0.00385 0.00408
O31 -0.00006 0.00217 -0.00184
O32 -0.00277 -0.00478 -0.00153
Mg1 0.00122 0.00349 0.00176
Mg2 0.00123 0.00344 -0.00123
Mg3 -0.00056 -0.00327 0.00128
Mg4 -0.00064 -0.00367 -0.00029
Cu1 0.00070 -0.00056 0.00114
Cu2 0.03567 0.12473 0.03536
Cu3 0.00004 -0.00031 -0.00127
Cu4 -0.00009 0.00119 0.00025
Cu5 -0.00094 0.00208 -0.00048
Cu6 0.00167 0.00058 0.00019
Cu7 -0.00059 0.00054 0.00171
Cu8 -0.00058 -0.00024 -0.00166
Se1 0.00123 -0.00158 -0.00121
Se2 -0.00127 -0.00537 -0.00137
Se3 0.00327 0.00331 0.00190
Se4 0.00090 0.01432 -0.00766
Se5 0.00139 0.00780 0.00332
Se6 0.00253 0.00037 -0.00041
Se7 0.00030 -0.00571 0.00182
Se8 0.00274 0.00225 -0.00091
Se9 0.00046 -0.00059 -0.00211
Se10 -0.00103 -0.00070 -0.00085
Se11 0.01903 0.06401 0.00671
Se12 -0.00163 -0.00272 0.00005

O2 moved by 0.00087 -0.01498 -0.00001
O1 -0.00200 -0.00056 0.00027
O2 0.00086 0.20476 0.03698
O3 -0.00324 0.00126 -0.00164
O4 0.00127 -0.00197 -0.00025
O5 0.00183 0.00000 0.00164
O6 0.00195 0.00032 0.00002
O7 0.00077 -0.00193 -0.00184
O8 0.00057 -0.00291 0.00095
O9 0.00110 -0.00142 -0.00055
O10 0.00290 0.00944 0.00087
O11 0.02546 0.01176 0.01095
O12 -0.00021 -0.00313 -0.00228
O13 0.00007 -0.00344 0.00264
O14 0.00563 -0.00397 -0.00337
O15 -0.00138 0.00086 -0.00139
O16 -0.00080 -0.00200 0.00088
O17 0.00055 0.00065 -0.00067
O18 -0.00280 -0.00405 0.00129
O19 -0.00138 -0.00098 0.00118
O20 0.03061 0.00776 -0.00225
O21 0.00968 -0.00819 0.00361
O22 -0.00028 -0.00146 -0.00181
O23 0.00054 0.00219 -0.00166
O24 -0.00050 0.00028 0.00102
O25 -0.00102 0.00019 -0.00110
O26 -0.00076 -0.00150 -0.00087
O27 -0.00078 -0.00064 0.00053
O28 0.00103 -0.00177 0.00041
O29 0.00029 -0.00166 0.00025
O30 -0.00496 0.00099 -0.00212
O31 0.00019 0.00354 -0.00103
O32 0.00612 0.00906 -0.00059
Mg1 -0.00120 -0.00343 -0.00173
Mg2 -0.00120 -0.00338 0.00120
Mg3 0.00056 0.00324 -0.00128
Mg4 0.00062 0.00364 0.00031
Cu1 0.00097 -0.00108 0.00068
Cu2 -0.04162 -0.13168 -0.04053
Cu3 -0.00015 -0.00040 0.00069
Cu4 -0.00335 -0.00168 -0.00074
Cu5 0.00100 -0.00132 0.00107
Cu6 0.00176 -0.00009 0.00029
Cu7 -0.00158 0.00117 0.00018
Cu8 0.00275 -0.00148 -0.00027
Se1 0.00015 0.00133 -0.00001
Se2 -0.00295 0.00101 0.00361
Se3 0.00308 -0.00004 0.00026
Se4 -0.00789 -0.01628 0.00627
Se5 -0.00769 -0.01101 -0.00532
Se6 0.00169 0.00394 -0.00189
Se7 -0.00168 0.00587 -0.00056
Se8 0.00415 -0.00003 0.00192
Se9 0.00246 0.00454 0.00208
Se10 -0.00020 -0.00217 -0.00121
Se11 -0.01974 -0.06088 -0.00496
Se12 -0.00122 -0.00128 -0.00010

O2 moved by -0.00001 -0.00074 0.01498
O1 -0.00197 -0.00025 0.00071
O2 -0.05473 -0.02749 -0.09020
O3 -0.00253 0.00061 -0.00097
O4 0.00249 -0.00018 -0.00122
O5 0.00081 0.00162 0.00250
O6 0.00197 -0.00060 0.00172
O7 0.00151 -0.00127 0.00246
O8 -0.00063 -0.00047 0.00042
O9 0.00091 -0.00054 -0.00012
O10 0.00136 0.00188 0.00081
O11 0.02991 -0.00605 0.01248
O12 -0.00098 -0.00108 -0.00180
O13 0.00015 -0.00377 0.00286
O14 -0.00749 0.00594 0.00412
O15 -0.00134 0.00167 0.00042
O16 -0.00122 -0.00166 -0.00063
O17 0.00048 0.00099 0.00008
O18 -0.00092 0.00040 -0.00100
O19 -0.00239 -0.00257 0.00252
O20 -0.02642 -0.00121 -0.00485
O21 0.00888 -0.00772 0.00268
O22 -0.00038 -0.00007 0.00023
O23 0.00034 0.00354 -0.00174
O24 -0.00040 -0.00019 0.00071
O25 -0.00092 -0.00004 0.00204
O26 0.00137 0.00112 -0.00382
O27 -0.00083 -0.00067 0.00268
O28 0.00090 0.00055 -0.00912
O29 0.00098 -0.00112 0.00164
O30 0.00010 -0.00110 -0.00688
O31 -0.00007 0.00303 -0.00002
O32 0.00194 0.00141 -0.00298
Mg1 -0.00075 -0.00212 -0.00474
Mg2 0.00077 0.00052 -0.00230
Mg3 -0.00059 -0.00160 -0.00099
Mg4 0.00040 0.00142 -0.00056
Cu1 0.00080 -0.00059 0.00017
Cu2 0.00871 0.02905 0.02013
Cu3 0.00001 -0.00022 -0.00210
Cu4 -0.00582 -0.00105 0.00105
Cu5 0.00111 0.00308 0.00018
Cu6 0.00175 0.00011 -0.00037
Cu7 -0.00144 0.00109 -0.00019
Cu8 0.00021 -0.00129 -0.00018
Se1 0.00092 -0.00022 -0.00247
Se2 -0.00157 -0.00308 0.00336
Se3 0.00320 0.00254 -0.00203
Se4 -0.01043 -0.00615 0.01093
Se5 0.00455 0.00500 0.01509
Se6 0.00196 0.00319 -0.00348
Se7 -0.00132 0.00090 0.00437
Se8 0.00187 -0.00175 -0.00332
Se9 0.00270 0.00356 0.00284
Se10 -0.00073 -0.00148 -0.00301
Se11 0.04426 0.00635 0.05325
Se12 -0.00148 -0.00194 -0.00139

O2 moved by 0.00001 0.00074 -0.01498
O1 -0.00185 -0.00032 -0.00025
O2 0.06086 0.02555 0.09332
O3 -0.00293 0.00076 -0.00255
O4 0.00131 0.00076 0.00076
O5 0.00191 0.00080 0.00126
O6 0.00161 0.00007 -0.00137
O7 -0.00043 -0.00469 -0.00495
O8 -0.00024 0.00037 0.00116
O9 -0.00006 0.00068 -0.00146
O10 -0.00252 0.00402 0.00155
O11 -0.03263 0.00633 -0.01263
O12 -0.00174 -0.00132 -0.00196
O13 -0.00068 -0.00088 -0.00087
O14 0.00743 -0.00481 -0.00359
O15 -0.00117 0.00043 -0.00045
O16 0.00210 0.00345 0.00207
O17 0.00115 0.00154 -0.00219
O18 -0.00015 0.00191 0.00009
O19 -0.00104 -0.00181 -0.00038
O20 0.02638 -0.00471 0.00783
O21 -0.00648 0.00573 -0.00268
O22 -0.00049 -0.00165 -0.00164
O23 0.00021 0.00108 -0.00029
O24 0.00035 -0.00083 -0.00117
O25 -0.00130 0.00021 -0.00474
O26 0.00043 -0.00021 0.00347
O27 -0.00097 -0.00025 -0.00233
O28 0.00125 -0.00071 0.01180
O29 0.00014 -0.00114 -0.00073
O30 -0.00173 -0.00156 0.00907
O31 0.00020 0.00268 -0.00284
O32 0.00145 0.00293 0.00084
Mg1 0.00077 0.00214 0.00477
Mg2 -0.00079 -0.00046 0.00225
Mg3 0.00058 0.00157 0.00100
Mg4 -0.00041 -0.00145 0.00055
Cu1 0.00087 -0.00105 0.00164
Cu2 -0.01047 -0.02704 -0.02153
Cu3 -0.00012 -0.00049 0.00151
Cu4 0.00237 0.00057 -0.00154
Cu5 -0.00102 -0.00231 0.00036
Cu6 0.00167 0.00038 0.00086
Cu7 -0.00074 0.00062 0.00207
Cu8 0.00198 -0.00041 -0.00169
Se1 0.00047 -0.00003 0.00123
Se2 -0.00264 -0.00126 -0.00104
Se3 0.00316 0.00070 0.00417
Se4 0.00359 0.00398 -0.01186
Se5 -0.01097 -0.00792 -0.01703
Se6 0.00225 0.00114 0.00117
Se7 -0.00003 -0.00069 -0.00316
Se8 0.00504 0.00405 0.00437
Se9 0.00011 0.00037 -0.00281
Se10 -0.00050 -0.00140 0.00095
Se11 -0.04417 -0.00340 -0.05168
Se12 -0.00137 -0.00204 0.00133

O5 moved by 0.01500 0.00001 0.00001
O1 0.00300 -0.00067 -0.00014
O2 0.00360 -0.00112 0.00118
O3 -0.00370 -0.00052 -0.00144
O4 0.00000 0.00191 -0.00102
O5 -0.36077 0.20351 0.17082
O6 0.00167 -0.00299 -0.00022
O7 -0.00005 -0.00346 -0.00171
O8 -0.00036 -0.00013 0.00038
O9 -0.00119 0.00288 -0.00308
O10 -0.00107 0.00237 0.00042
O11 -0.00152 -0.00017 0.00132
O12 0.00565 0.00308 0.00216
O13 -0.01942 -0.03152 0.01475
O14 0.00478 -0.01365 -0.00646
O15 -0.00128 0.00151 -0.00079
O16 0.00038 0.00047 0.00041
O17 0.00155 0.00191 0.00148
O18 0.00314 0.00191 -0.01159
O19 -0.00035 -0.00160 0.00172
O20 0.00018 -0.00281 0.00086
O21 0.00100 -0.00076 -0.00078
O22 0.00007 -0.00193 -0.00259
O23 -0.00020 0.00285 -0.00082
O24 0.01531 0.00878 0.00533
O25 0.00061 -0.00041 -0.00169
O26 0.00080 0.00045 0.00022
O27 -0.02099 0.00015 -0.01655
O28 0.00076 -0.00018 -0.00097
O29 0.01963 -0.00678 0.01961
O30 -0.00091 -0.00032 -0.00120
O31 -0.00024 0.00115 -0.00204
O32 -0.00139 -0.00233 0.00019
Mg1 -0.00300 0.00690 -0.00399
Mg2 -0.00007 0.00097 0.00141
Mg3 0.03871 -0.00359 -0.00604
Mg4 0.00071 -0.00059 0.00139
Cu1 0.00077 0.00010 0.00049
Cu2 -0.00067 0.00047 -0.00080
Cu3 0.00022 0.00523 -0.00337
Cu4 -0.00045 -0.00065 -0.00190
Cu5 -0.00193 -0.00121 0.00030
Cu6 0.00126 0.00087 0.00012
Cu7 -0.00074 0.00052 0.00042
Cu8 0.00110 -0.00113 -0.00018
Se1 -0.00438 -0.00372 0.01366
Se2 0.00746 -0.00325 0.00041
Se3 0.00285 -0.00598 -0.00684
Se4 -0.00371 -0.00077 0.00139
Se5 -0.00240 0.00308 0.00297
Se6 0.31675 -0.16057 -0.17527
Se7 -0.00044 0.00054 0.00083
Se8 0.00502 0.00132 0.00242
Se9 0.00606 0.00228 0.00889
Se10 0.00021 0.00279 0.00142
Se11 -0.00003 0.00190 0.00062
Se12 -0.01200 -0.00711 -0.00609

O5 moved by -0.01500 -0.00001 -0.00001
O1 -0.00673 0.00007 0.00057
O2 0.00187 -0.00027 0.00233
O3 -0.00178 0.00190 -0.00208
O4 0.00378 -0.00133 0.00063
O5 0.36994 -0.21304 -0.17805
O6 0.00191 0.00248 0.00055
O7 0.00115 -0.00244 -0.00069
O8 -0.00049 -0.00001 0.00121
O9 0.00203 -0.00275 0.00150
O10 -0.00002 0.00355 0.00199
O11 -0.00206 0.00069 -0.00166
O12 -0.00852 -0.00560 -0.00602
O13 0.01932 0.02673 -0.01300
O14 -0.00472 0.01451 0.00685
O15 -0.00123 0.00060 0.00073
O16 0.00049 0.00127 0.00103
O17 0.00007 0.00057 -0.00353
O18 -0.00418 0.00038 0.01050
O19 -0.00304 -0.00273 0.00043
O20 -0.00030 -0.00290 0.00201
O21 0.00151 -0.00136 0.00085
O22 -0.00092 0.00018 0.00112
O23 0.00076 0.00182 -0.00120
O24 -0.01511 -0.00965 -0.00577
O25 -0.00287 0.00061 -0.00094
O26 0.00106 0.00048 -0.00049
O27 0.01968 -0.00118 0.01671
O28 0.00146 0.00001 0.00362
O29 -0.01827 0.00433 -0.01842
O30 -0.00073 -0.00220 0.00330
O31 0.00037 0.00457 -0.00083
O32 0.00480 0.00667 -0.00234
Mg1 0.00300 -0.00686 0.00396
Mg2 0.00006 -0.00097 -0.00141
Mg3 -0.03346 0.00227 0.00475
Mg4 -0.00070 0.00059 -0.00140
Cu1 0.00090 -0.00173 0.00133
Cu2 -0.00099 0.00116 -0.00101
Cu3 -0.00028 -0.00593 0.00279
Cu4 -0.00297 0.00018 0.00144
Cu5 0.00201 0.00190 0.00029
Cu6 0.00217 -0.00039 0.00037
Cu7 -0.00144 0.00119 0.00146
Cu8 0.00108 -0.00058 -0.00170
Se1 0.00569 0.00343 -0.01483
Se2 -0.01197 -0.00128 0.00176
Se3 0.00354 0.00909 0.00894
Se4 -0.00319 -0.00145 -0.00240
Se5 -0.00393 -0.00631 -0.00509
Se6 -0.32551 0.17898 0.18570
Se7 -0.00093 -0.00031 0.00035
Se8 0.00186 0.00090 -0.00143
Se9 -0.00310 0.00166 -0.00876
Se10 -0.00144 -0.00569 -0.00347
Se11 0.00125 0.00098 0.00144
Se12 0.00913 0.00321 0.00600

O5 moved by -0.00087 0.01498 0.00001
O1 -0.00291 -0.00046 -0.00129
O2 0.00158 0.00048 0.00225
O3 -0.00213 0.00272 -0.00156
O4 0.00237 -0.00217 -0.00221
O5 0.23675 -0.23093 -0.14855
O6 0.00231 0.00449 0.00051
O7 0.00103 -0.00214 -0.00052
O8 0.00030 -0.00132 0.00173
O9 0.00268 -0.00342 0.00130
O10 0.00031 0.00401 0.00206
O11 -0.00233 0.00189 -0.00260
O12 0.00254 -0.00156 -0.00142
O13 -0.02850 0.04825 0.00587
O14 -0.00718 0.01678 0.00877
O15 -0.00122 0.00029 0.00067
O16 0.00027 0.00198 0.00180
O17 0.00123 0.00102 -0.00325
O18 -0.00082 -0.00108 0.00266
O19 -0.00253 0.00057 0.00091
O20 -0.00034 -0.00207 0.00183
O21 0.00149 -0.00146 0.00066
O22 -0.00151 0.00120 0.00269
O23 0.00194 0.00663 -0.00338
O24 0.00143 -0.00118 -0.00090
O25 -0.00092 -0.00036 0.00065
O26 0.00459 0.00144 0.00660
O27 -0.00456 -0.00358 0.02630
O28 0.00127 0.00011 0.00380
O29 -0.01069 -0.00120 -0.01050
O30 -0.00060 -0.00229 0.00189
O31 0.00021 0.00512 -0.00066
O32 0.00531 0.00734 -0.00252
Mg1 0.00303 -0.01176 0.00602
Mg2 0.00019 -0.00192 -0.00141
Mg3 -0.01141 0.00670 0.00312
Mg4 -0.00125 0.00128 -0.00094
Cu1 0.00086 -0.00202 0.00149
Cu2 -0.00123 0.00076 -0.00074
Cu3 0.00180 -0.00619 0.00356
Cu4 -0.00281 -0.00139 0.00329
Cu5 0.00051 0.00156 0.00138
Cu6 0.00177 -0.00181 0.00064
Cu7 -0.00137 0.00120 0.00161
Cu8 0.00111 -0.00033 -0.00117
Se1 0.00656 0.00600 -0.01340
Se2 -0.01246 -0.00862 -0.00171
Se3 0.00035 -0.00023 -0.00047
Se4 -0.00367 -0.00197 -0.00267
Se5 -0.00532 -0.00826 -0.00487
Se6 -0.18281 0.17774 0.12096
Se7 0.00059 0.00133 -0.00475
Se8 0.00258 0.00070 -0.00181
Se9 -0.00038 0.00422 -0.00358
Se10 -0.00103 -0.00645 -0.00424
Se11 0.00172 -0.00119 0.00162
Se12 0.00131 0.00157 0.00450

O5 moved by 0.00087 -0.01498 -0.00001
O1 -0.00093 -0.00012 0.00176
O2 0.00389 -0.00187 0.00126
O3 -0.00331 -0.00135 -0.00195
O4 0.00145 0.00274 0.00181
O5 -0.22163 0.22615 0.14357
O6 0.00127 -0.00499 -0.00013
O7 0.00005 -0.00379 -0.00190
O8 -0.00116 0.00121 -0.00016
O9 -0.00184 0.00356 -0.00288
O10 -0.00140 0.00191 0.00034
O11 -0.00125 -0.00138 0.00224
O12 -0.00530 -0.00074 -0.00228
O13 0.02673 -0.05116 -0.00342
O14 0.00745 -0.01606 -0.00849
O15 -0.00129 0.00182 -0.00073
O16 0.00059 -0.00024 -0.00038
O17 0.00039 0.00151 0.00115
O18 -0.00031 0.00338 -0.00351
O19 -0.00095 -0.00497 0.00124
O20 0.00022 -0.00366 0.00103
O21 0.00103 -0.00064 -0.00059
O22 0.00065 -0.00295 -0.00413
O23 -0.00142 -0.00198 0.00140
O24 -0.00149 0.00005 0.00044
O25 -0.00130 0.00053 -0.00334
O26 -0.00288 -0.00053 -0.00705
O27 0.00265 0.00256 -0.02598
O28 0.00095 -0.00028 -0.00114
O29 0.01188 -0.00098 0.01146
O30 -0.00104 -0.00023 0.00024
O31 -0.00008 0.00061 -0.00219
O32 -0.00189 -0.00299 0.00036
Mg1 -0.00301 0.01175 -0.00599
Mg2 -0.00019 0.00193 0.00141
Mg3 0.01159 -0.00661 -0.00322
Mg4 0.00126 -0.00129 0.00094
Cu1 0.00081 0.00039 0.00031
Cu2 -0.00044 0.00089 -0.00108
Cu3 -0.00199 0.00557 -0.00418
Cu4 -0.00063 0.00092 -0.00376
Cu5 -0.00038 -0.00083 -0.00082
Cu6 0.00167 0.00231 -0.00015
Cu7 -0.00081 0.00051 0.00027
Cu8 0.00107 -0.00139 -0.00071
Se1 -0.00518 -0.00625 0.01226
Se2 0.00850 0.00426 0.00402
Se3 0.00600 0.00359 0.00267
Se4 -0.00321 -0.00025 0.00166
Se5 -0.00100 0.00500 0.00270
Se6 0.17550 -0.16778 -0.11487
Se7 -0.00199 -0.00113 0.00603
Se8 0.00430 0.00154 0.00284
Se9 0.00323 -0.00030 0.00359
Se10 -0.00022 0.00354 0.00210
Se11 -0.00049 0.00409 0.00045
Se12 -0.00409 -0.00556 -0.00453

O5 moved by -0.00001 -0.00074 0.01498
O1 -0.00168 -0.00132 0.00003
O2 0.00223 -0.00054 0.00237
O3 -0.00259 0.00102 -0.00167
O4 0.00183 -0.00141 0.00894
O5 0.16889 -0.12690 -0.17162
O6 0.00183 0.00076 -0.00088
O7 0.00104 -0.00242 -0.00010
O8 0.00038 -0.00063 0.00258
O9 0.00332 -0.00270 0.00199
O10 0.00028 0.00361 0.00262
O11 -0.00162 0.00073 -0.00135
O12 0.00249 -0.00052 -0.00404
O13 0.01208 0.00788 -0.01681
O14 -0.00313 0.00875 0.00161
O15 -0.00142 0.00087 0.00196
O16 0.00046 0.00234 0.00263
O17 0.00051 0.00031 0.00024
O18 -0.00569 0.00020 0.00780
O19 -0.00106 -0.00149 -0.00014
O20 -0.00033 -0.00260 0.00304
O21 0.00155 -0.00149 0.00214
O22 -0.00166 0.00293 0.00570
O23 0.00251 0.00700 -0.00447
O24 -0.00391 -0.00206 -0.00445
O25 -0.00173 0.00051 -0.00098
O26 0.00427 0.00143 0.00601
O27 -0.01583 0.00476 0.03349
O28 0.00096 0.00024 0.00353
O29 0.00862 -0.00476 0.00331
O30 -0.00214 -0.00238 0.00497
O31 0.00007 0.00370 -0.00059
O32 0.00327 0.00451 -0.00234
Mg1 0.00126 -0.00449 0.00398
Mg2 0.00069 -0.00211 -0.00311
Mg3 -0.00423 0.00104 0.00818
Mg4 -0.00098 0.00011 -0.00423
Cu1 0.00062 -0.00070 0.00076
Cu2 -0.00068 0.00132 -0.00141
Cu3 -0.00026 -0.00027 0.00229
Cu4 -0.00198 0.00194 0.00051
Cu5 0.00108 0.00216 0.00150
Cu6 0.00144 0.00018 0.00141
Cu7 -0.00136 0.00152 0.00039
Cu8 0.00082 -0.00035 -0.00240
Se1 0.00662 0.00747 -0.01716
Se2 -0.01119 -0.00901 0.00270
Se3 0.00165 0.00179 0.00444
Se4 -0.00381 -0.00126 -0.00389
Se5 -0.00428 -0.00393 -0.00259
Se6 -0.16393 0.10956 0.14313
Se7 0.00025 0.00035 -0.00534
Se8 0.00209 0.00079 -0.00217
Se9 0.00302 -0.00092 -0.01012
Se10 -0.00030 -0.00462 -0.00127
Se11 0.00086 0.00022 0.00039
Se12 -0.00120 -0.00109 -0.00149

O5 moved by 0.00001 0.00074 -0.01498
O1 -0.00214 0.00075 0.00043
O2 0.00324 -0.00084 0.00115
O3 -0.00288 0.00037 -0.00186
O4 0.00197 0.00205 -0.00964
O5 -0.15974 0.12402 0.17373
O6 0.00175 -0.00129 0.00121
O7 0.00004 -0.00350 -0.00232
O8 -0.00124 0.00051 -0.00101
O9 -0.00245 0.00280 -0.00357
O10 -0.00137 0.00231 -0.00021
O11 -0.00195 -0.00022 0.00103
O12 -0.00525 -0.00186 0.00035
O13 -0.01237 -0.01275 0.01874
O14 0.00320 -0.00776 -0.00113
O15 -0.00111 0.00126 -0.00203
O16 0.00040 -0.00061 -0.00121
O17 0.00112 0.00222 -0.00236
O18 0.00472 0.00208 -0.00879
O19 -0.00235 -0.00289 0.00229
O20 0.00020 -0.00311 -0.00017
O21 0.00097 -0.00063 -0.00208
O22 0.00077 -0.00461 -0.00704
O23 -0.00201 -0.00241 0.00254
O24 0.00381 0.00099 0.00401
O25 -0.00050 -0.00033 -0.00173
O26 -0.00256 -0.00053 -0.00646
O27 0.01354 -0.00519 -0.03229
O28 0.00126 -0.00042 -0.00085
O29 -0.00739 0.00242 -0.00240
O30 0.00052 -0.00014 -0.00287
O31 0.00006 0.00202 -0.00229
O32 0.00015 -0.00017 0.00021
Mg1 -0.00128 0.00457 -0.00404
Mg2 -0.00068 0.00210 0.00312
Mg3 0.00414 -0.00111 -0.00804
Mg4 0.00097 -0.00011 0.00425
Cu1 0.00105 -0.00093 0.00106
Cu2 -0.00099 0.00031 -0.00041
Cu3 0.00016 -0.00049 -0.00285
Cu4 -0.00145 -0.00245 -0.00102
Cu5 -0.00098 -0.00146 -0.00095
Cu6 0.00199 0.00031 -0.00093
Cu7 -0.00083 0.00021 0.00150
Cu8 0.00137 -0.00137 0.00053
Se1 -0.00518 -0.00760 0.01588
Se2 0.00715 0.00467 -0.00047
Se3 0.00473 0.00148 -0.00225
Se4 -0.00306 -0.00097 0.00287
Se5 -0.00205 0.00068 0.00042
Se6 0.16179 -0.10015 -0.14443
Se7 -0.00165 -0.00013 0.00662
Se8 0.00478 0.00143 0.00323
Se9 -0.00023 0.00495 0.01019
Se10 -0.00093 0.00173 -0.00075
Se11 0.00037 0.00267 0.00166
Se12 -0.00161 -0.00288 0.00146

O6 moved by 0.01500 0.00001 0.00001
O1 0.00276 -0.00660 -0.00286
O2 0.00319 -0.00082 0.00193
O3 0.01227 -0.02596 0.02873
O4 0.00182 0.00028 -0.00003
O5 0.00124 0.00172 0.00195
O6 -0.12260 -0.04916 -0.04647
O7 0.00159 -0.00382 -0.00109
O8 -0.00025 -0.00026 0.00110
O9 -0.00026 0.00103 -0.00087
O10 -0.00099 0.00294 0.00133
O11 -0.00169 0.00031 0.00096
O12 -0.00109 -0.00173 -0.00174
O13 -0.00168 -0.00149 0.00094
O14 0.00147 0.00200 -0.00308
O15 0.00084 -0.00111 0.00034
O16 0.00050 0.00108 0.00111
O17 0.00292 0.00317 -0.00187
O18 -0.00040 0.00122 -0.00020
O19 0.01230 0.00917 0.00142
O20 -0.00003 -0.00279 0.00186
O21 0.00122 -0.00088 0.00027
O22 -0.00106 -0.00002 -0.00175
O23 0.00136 -0.00173 0.00389
O24 0.00057 0.00102 0.00016
O25 -0.00114 -0.00019 -0.00443
O26 0.00093 0.00016 0.00152
O27 -0.00100 0.00109 -0.00067
O28 0.00107 0.00005 0.00112
O29 -0.00334 0.00020 -0.00153
O30 -0.00088 -0.00129 0.00129
O31 -0.00331 0.00373 -0.00593
O32 0.00197 0.00173 -0.00439
Mg1 0.01067 0.00801 0.00962
Mg2 -0.00065 -0.00010 0.00050
Mg3 -0.00043 -0.00035 -0.00062
Mg4 0.00008 0.00007 -0.00012
Cu1 -0.00068 -0.00332 0.00299
Cu2 -0.00086 0.00089 -0.00104
Cu3 0.05590 0.05101 0.00793
Cu4 -0.00150 0.00022 -0.00035
Cu5 -0.00004 0.00030 -0.00013
Cu6 -0.00029 -0.00106 0.00022
Cu7 -0.00071 0.00191 0.00191
Cu8 0.00096 -0.00083 -0.00117
Se1 0.00117 -0.00165 0.00057
Se2 -0.00164 0.00036 -0.00018
Se3 -0.00104 -0.00175 0.00716
Se4 -0.00347 -0.00110 -0.00132
Se5 -0.00470 -0.00166 -0.00030
Se6 0.00179 0.00137 -0.00118
Se7 -0.00020 0.00014 -0.00050
Se8 -0.00133 0.00537 0.00051
Se9 0.00151 0.00185 -0.00029
Se10 0.04147 0.01040 0.00074
Se11 0.00035 0.00152 -0.00002
Se12 -0.00468 -0.00468 0.00205

O6 moved by -0.01500 -0.00001 -0.00001
O1 -0.00665 0.00617 0.00337
O2 0.00227 -0.00055 0.00158
O3 -0.01701 0.02688 -0.03132
O4 0.00200 0.00029 -0.00043
O5 0.00148 0.00069 0.00181
O6 0.12431 0.04451 0.04764
O7 -0.00046 -0.00209 -0.00130
O8 -0.00060 0.00013 0.00048
O9 0.00111 -0.00091 -0.00071
O10 -0.00011 0.00298 0.00108
O11 -0.00189 0.00022 -0.00132
O12 -0.00163 -0.00068 -0.00202
O13 0.00117 -0.00309 0.00107
O14 -0.00144 -0.00095 0.00354
O15 -0.00334 0.00320 -0.00039
O16 0.00037 0.00065 0.00030
O17 -0.00130 -0.00066 -0.00021
O18 -0.00071 0.00104 -0.00071
O19 -0.01619 -0.01388 0.00062
O20 -0.00010 -0.00293 0.00099
O21 0.00129 -0.00124 -0.00022
O22 0.00019 -0.00171 0.00032
O23 -0.00086 0.00644 -0.00599
O24 -0.00060 -0.00209 -0.00062
O25 -0.00103 0.00036 0.00183
O26 0.00087 0.00076 -0.00189
O27 -0.00082 -0.00199 0.00103
O28 0.00115 -0.00022 0.00155
O29 0.00449 -0.00218 0.00244
O30 -0.00074 -0.00123 0.00081
O31 0.00347 0.00197 0.00298
O32 0.00145 0.00264 0.00222
Mg1 -0.01065 -0.00822 -0.01002
Mg2 0.00064 0.00006 -0.00046
Mg3 0.00045 0.00038 0.00063
Mg4 -0.00007 -0.00006 0.00012
Cu1 0.00235 0.00162 -0.00119
Cu2 -0.00081 0.00074 -0.00077
Cu3 -0.05401 -0.04849 -0.00814
Cu4 -0.00193 -0.00070 -0.00014
Cu5 0.00015 0.00041 0.00071
Cu6 0.00376 0.00152 0.00032
Cu7 -0.00146 -0.00020 -0.00005
Cu8 0.00122 -0.00089 -0.00070
Se1 0.00019 0.00142 -0.00181
Se2 -0.00258 -0.00473 0.00251
Se3 0.00735 0.00510 -0.00510
Se4 -0.00341 -0.00114 0.00029
Se5 -0.00165 -0.00160 -0.00183
Se6 0.00241 0.00296 -0.00114
Se7 -0.00120 0.00010 0.00175
Se8 0.00818 -0.00310 0.00044
Se9 0.00134 0.00214 0.00036
Se10 -0.04306 -0.01194 -0.00427
Se11 0.00088 0.00136 0.00210
Se12 0.00178 0.00076 -0.00214

O6 moved by -0.00087 0.01498 0.00001
O1 -0.00778 0.00721 0.00465
O2 0.00331 -0.00123 0.00139
O3 -0.02467 -0.01032 -0.01031
O4 0.00187 0.00072 -0.00007
O5 -0.00134 0.00571 0.00311
O6 -0.03985 -0.24299 0.10722
O7 0.00037 -0.00320 -0.00217
O8 -0.00073 0.00065 0.00050
O9 -0.00163 0.00400 -0.00037
O10 -0.00143 0.00184 0.00000
O11 -0.00175 -0.00029 0.00042
O12 -0.00180 0.00043 -0.00134
O13 0.00155 0.01248 0.00239
O14 0.00384 0.00158 -0.00781
O15 -0.00232 0.00299 -0.00073
O16 0.00047 0.00016 0.00025
O17 0.00086 0.00252 0.00076
O18 -0.00061 0.00167 -0.00055
O19 0.00134 -0.00291 0.00181
O20 0.00007 -0.00340 0.00077
O21 0.00131 -0.00116 0.00020
O22 -0.00024 0.00535 -0.00318
O23 -0.00304 0.00585 -0.00738
O24 -0.00071 0.00024 0.00072
O25 -0.00029 0.00106 -0.00097
O26 0.00082 0.00087 -0.00254
O27 -0.00139 0.00413 0.00007
O28 0.00090 -0.00028 -0.00086
O29 -0.00003 -0.00480 -0.00058
O30 -0.00074 -0.00084 0.00073
O31 -0.00030 -0.02475 0.00456
O32 0.00037 -0.00092 -0.00072
Mg1 0.00861 0.02002 0.01296
Mg2 -0.00015 0.00106 0.00284
Mg3 0.00070 -0.00241 -0.00024
Mg4 0.00022 -0.00136 -0.00016
Cu1 0.00367 0.00258 0.00270
Cu2 -0.00079 0.00091 -0.00077
Cu3 0.04500 0.07102 0.00510
Cu4 -0.00142 0.00026 -0.00080
Cu5 -0.00003 0.00018 -0.00008
Cu6 0.00861 0.00076 0.00019
Cu7 -0.00092 0.00276 -0.00138
Cu8 0.00113 -0.00117 -0.00068
Se1 0.00107 -0.00859 0.00046
Se2 -0.00153 -0.00733 0.00378
Se3 0.00562 0.00038 -0.00175
Se4 -0.00321 0.00028 0.00089
Se5 -0.00343 0.00279 0.00313
Se6 0.00247 -0.00654 -0.00147
Se7 -0.00074 -0.00012 0.00171
Se8 0.00588 -0.00154 0.00300
Se9 0.00156 0.00124 0.00035
Se10 0.00172 0.16472 -0.11955
Se11 0.00013 0.00268 0.00149
Se12 -0.00058 -0.00498 -0.00171

O6 moved by 0.00087 -0.01498 -0.00001
O1 0.00383 -0.00768 -0.00413
O2 0.00214 -0.00015 0.00213
O3 0.01961 0.01208 0.00680
O4 0.00195 -0.00015 -0.00039
O5 0.00412 -0.00338 0.00063
O6 0.03937 0.24412 -0.11614
O7 0.00069 -0.00273 -0.00022
O8 -0.00012 -0.00078 0.00108
O9 0.00253 -0.00392 -0.00121
O10 0.00036 0.00410 0.00243
O11 -0.00183 0.00082 -0.00075
O12 -0.00092 -0.00285 -0.00242
O13 -0.00213 -0.01760 -0.00057
O14 -0.00377 -0.00052 0.00825
O15 -0.00020 -0.00089 0.00067
O16 0.00039 0.00159 0.00119
O17 0.00075 -0.00003 -0.00286
O18 -0.00050 0.00059 -0.00035
O19 -0.00470 -0.00131 0.00031
O20 -0.00020 -0.00231 0.00212
O21 0.00120 -0.00095 -0.00014
O22 -0.00062 -0.00734 0.00187
O23 0.00353 -0.00125 0.00535
O24 0.00066 -0.00124 -0.00116
O25 -0.00195 -0.00089 -0.00175
O26 0.00098 0.00005 0.00220
O27 -0.00038 -0.00508 0.00023
O28 0.00132 0.00010 0.00358
O29 0.00144 0.00264 0.00151
O30 -0.00089 -0.00169 0.00139
O31 0.00038 0.03133 -0.00746
O32 0.00301 0.00529 -0.00135
Mg1 -0.00897 -0.02012 -0.01359
Mg2 0.00017 -0.00111 -0.00297
Mg3 -0.00070 0.00245 0.00024
Mg4 -0.00022 0.00138 0.00015
Cu1 -0.00202 -0.00433 -0.00087
Cu2 -0.00088 0.00072 -0.00105
Cu3 -0.04126 -0.06753 -0.00544
Cu4 -0.00201 -0.00077 0.00032
Cu5 0.00014 0.00052 0.00066
Cu6 -0.00514 -0.00025 0.00028
Cu7 -0.00133 -0.00116 0.00318
Cu8 0.00106 -0.00054 -0.00120
Se1 0.00030 0.00856 -0.00164
Se2 -0.00268 0.00301 -0.00146
Se3 0.00070 0.00279 0.00396
Se4 -0.00367 -0.00253 -0.00195
Se5 -0.00292 -0.00601 -0.00531
Se6 0.00172 0.01099 -0.00087
Se7 -0.00066 0.00035 -0.00049
Se8 0.00099 0.00383 -0.00200
Se9 0.00129 0.00276 -0.00029
Se10 -0.00282 -0.17424 0.12736
Se11 0.00111 0.00020 0.00056
Se12 -0.00226 0.00107 0.00161

O6 moved by -0.00001 -0.00074 0.01498
O1 -0.00161 0.00061 -0.00199
O2 0.00249 -0.00052 0.00333
O3 0.02808 -0.00809 0.01075
O4 0.00167 0.00044 0.00027
O5 0.00111 0.00129 0.00079
O6 -0.04265 0.12909 -0.31350
O7 -0.00090 -0.00492 -0.00035
O8 0.00010 -0.00031 0.00216
O9 0.00088 -0.00049 -0.00074
O10 0.00234 0.00403 0.00534
O11 -0.00066 0.00093 0.00249
O12 0.00014 -0.00361 -0.00319
O13 0.00065 0.00863 -0.00247
O14 -0.00376 -0.00223 0.00603
O15 0.00105 -0.00169 0.00175
O16 -0.00027 0.00387 0.00470
O17 0.00195 0.00173 -0.00159
O18 -0.00053 0.00065 0.00024
O19 0.00588 0.00213 -0.00234
O20 -0.00053 -0.00235 0.00402
O21 0.00205 -0.00162 0.00253
O22 -0.00079 -0.00528 -0.00001
O23 0.00669 -0.00846 0.01012
O24 0.00088 -0.00121 -0.00177
O25 -0.00204 -0.00018 -0.00646
O26 0.00074 -0.00059 0.00682
O27 -0.00151 -0.00295 -0.00586
O28 0.00142 -0.00134 0.00935
O29 0.00228 0.00212 -0.00689
O30 -0.00133 -0.00152 0.00279
O31 -0.00530 -0.00532 0.04090
O32 -0.00586 0.00360 0.01191
Mg1 0.00260 0.00573 0.01832
Mg2 0.00185 0.00545 -0.00932
Mg3 0.00050 0.00188 0.00226
Mg4 -0.00014 0.00017 -0.00227
Cu1 -0.00107 -0.00458 0.00066
Cu2 -0.00077 0.00079 -0.00171
Cu3 0.00978 0.00626 0.01954
Cu4 -0.00190 -0.00242 -0.00116
Cu5 -0.00016 0.00012 0.00034
Cu6 -0.00593 0.00132 0.00378
Cu7 -0.00332 -0.00275 0.00179
Cu8 0.00091 -0.00072 -0.00194
Se1 0.00038 0.00233 0.00242
Se2 -0.00333 0.00716 -0.00404
Se3 0.00202 -0.00021 0.00953
Se4 -0.00406 -0.00231 -0.00796
Se5 -0.00013 0.00239 -0.00883
Se6 0.00307 0.00044 0.00688
Se7 0.00027 -0.00130 -0.00525
Se8 -0.00149 0.00712 -0.00021
Se9 0.00182 0.00224 -0.00198
Se10 0.00798 -0.13384 0.20159
Se11 0.00081 0.00102 -0.00302
Se12 -0.00235 -0.00276 0.00147

O6 moved by 0.00001 0.00074 -0.01498
O1 -0.00216 -0.00127 0.00240
O2 0.00298 -0.00086 0.00018
O3 -0.03280 0.00919 -0.01411
O4 0.00214 0.00013 -0.00072
O5 0.00160 0.00114 0.00298
O6 0.04642 -0.11363 0.30091
O7 0.00195 -0.00103 -0.00206
O8 -0.00097 0.00020 -0.00060
O9 -0.00002 0.00059 -0.00085
O10 -0.00339 0.00189 -0.00291
O11 -0.00293 -0.00043 -0.00283
O12 -0.00288 0.00123 -0.00053
O13 -0.00118 -0.01316 0.00452
O14 0.00387 0.00333 -0.00561
O15 -0.00356 0.00378 -0.00182
O16 0.00111 -0.00209 -0.00322
O17 -0.00034 0.00077 -0.00057
O18 -0.00057 0.00162 -0.00114
O19 -0.00918 -0.00639 0.00454
O20 0.00040 -0.00338 -0.00115
O21 0.00047 -0.00048 -0.00249
O22 -0.00007 0.00344 -0.00141
O23 -0.00633 0.01323 -0.01233
O24 -0.00093 0.00021 0.00135
O25 -0.00016 0.00035 0.00374
O26 0.00106 0.00152 -0.00718
O27 -0.00028 0.00203 0.00617
O28 0.00080 0.00118 -0.00669
O29 -0.00107 -0.00433 0.00788
O30 -0.00029 -0.00100 -0.00069
O31 0.00512 0.01072 -0.04193
O32 0.00943 0.00068 -0.01432
Mg1 -0.00389 -0.00726 -0.02069
Mg2 -0.00182 -0.00535 0.00923
Mg3 -0.00050 -0.00190 -0.00231
Mg4 0.00014 -0.00017 0.00231
Cu1 0.00273 0.00281 0.00120
Cu2 -0.00091 0.00085 -0.00011
Cu3 -0.01052 -0.00767 -0.02062
Cu4 -0.00152 0.00195 0.00067
Cu5 0.00027 0.00059 0.00022
Cu6 0.00935 -0.00085 -0.00338
Cu7 0.00108 0.00429 0.00012
Cu8 0.00128 -0.00100 0.00006
Se1 0.00099 -0.00250 -0.00361
Se2 -0.00088 -0.01158 0.00635
Se3 0.00430 0.00338 -0.00734
Se4 -0.00284 0.00005 0.00696
Se5 -0.00625 -0.00568 0.00669
Se6 0.00115 0.00385 -0.00916
Se7 -0.00166 0.00148 0.00648
Se8 0.00833 -0.00479 0.00123
Se9 0.00102 0.00174 0.00204
Se10 -0.00802 0.11783 -0.18944
Se11 0.00042 0.00187 0.00509
Se12 -0.00048 -0.00117 -0.00152

O7 moved by 0.01500 0.00001 0.00001
O1 -0.00244 0.00129 0.00035
O2 0.00090 -0.00103 0.00270
O3 0.00733 -0.00226 0.00003
O4 0.00222 0.00011 -0.00027
O5 0.00077 0.00165 0.00239
O6 0.00282 -0.00035 -0.00128
O7 -0.28453 -0.22068 -0.12834
O8 -0.00313 0.00390 -0.00061
O9 0.00165 -0.00062 -0.00151
O10 0.00342 0.00226 0.00071
O11 -0.00224 -0.00067 0.00266
O12 -0.00189 -0.00038 -0.00101
O13 -0.00053 -0.00324 0.00116
O14 -0.00007 0.00094 0.00049
O15 -0.03448 0.00715 -0.01561
O16 0.00173 0.01125 0.00682
O17 0.00095 0.00322 -0.00105
O18 -0.00016 0.00162 -0.00002
O19 -0.00309 -0.00518 0.00280
O20 0.00202 -0.00545 0.01369
O21 0.00127 -0.00045 0.00000
O22 0.01364 -0.01288 -0.00537
O23 0.00023 0.00237 -0.00058
O24 0.00037 0.00049 0.00209
O25 -0.01755 -0.00358 0.01602
O26 0.00070 0.00082 0.00221
O27 0.00117 -0.00043 0.00105
O28 0.00095 -0.00010 0.00225
O29 0.00058 -0.00060 0.00055
O30 -0.00031 -0.00055 0.00002
O31 0.01444 0.01113 -0.01208
O32 0.00167 0.00186 -0.00079
Mg1 0.00059 0.00065 -0.00087
Mg2 0.03948 0.00161 0.01430
Mg3 0.00003 -0.00129 -0.00079
Mg4 -0.00182 -0.00523 0.00270
Cu1 0.00209 -0.00150 0.00172
Cu2 -0.00031 0.00211 -0.00137
Cu3 -0.00024 -0.00036 -0.00043
Cu4 -0.00197 -0.00006 -0.00051
Cu5 0.00019 0.00059 -0.00029
Cu6 0.00195 0.00041 0.00091
Cu7 -0.00175 -0.00175 0.00092
Cu8 0.00278 0.00107 -0.00014
Se1 -0.00010 0.00581 0.00471
Se2 -0.00251 -0.00306 -0.00073
Se3 -0.00235 0.00602 -0.01025
Se4 -0.00054 -0.00092 -0.00068
Se5 -0.00298 -0.00155 -0.00227
Se6 0.00347 0.00229 -0.00290
Se7 0.00182 -0.00457 -0.00122
Se8 0.26374 0.21038 0.10595
Se9 0.00073 0.00129 0.00021
Se10 -0.01287 0.00348 0.00930
Se11 0.00281 -0.00177 -0.00657
Se12 -0.00066 -0.00529 -0.00117

O7 moved by -0.01500 -0.00001 -0.00001
O1 -0.00139 -0.00186 0.00010
O2 0.00453 -0.00036 0.00079
O3 -0.01281 0.00360 -0.00359
O4 0.00160 0.00046 -0.00019
O5 0.00197 0.00074 0.00135
O6 0.00076 -0.00015 0.00158
O7 0.28668 0.22625 0.12920
O8 0.00224 -0.00400 0.00218
O9 -0.00079 0.00069 -0.00007
O10 -0.00450 0.00369 0.00176
O11 -0.00136 0.00118 -0.00299
O12 -0.00084 -0.00203 -0.00274
O13 0.00000 -0.00140 0.00082
O14 0.00012 0.00007 -0.00006
O15 0.03247 -0.00477 0.01589
O16 -0.00088 -0.00942 -0.00533
O17 0.00067 -0.00069 -0.00104
O18 -0.00094 0.00066 -0.00088
O19 -0.00035 0.00082 -0.00066
O20 -0.00216 -0.00030 -0.01071
O21 0.00126 -0.00166 0.00007
O22 -0.01429 0.01097 0.00392
O23 0.00031 0.00228 -0.00142
O24 -0.00041 -0.00150 -0.00249
O25 0.01571 0.00398 -0.01855
O26 0.00110 0.00009 -0.00251
O27 -0.00300 -0.00050 -0.00078
O28 0.00128 -0.00008 0.00043
O29 0.00053 -0.00168 0.00036
O30 -0.00131 -0.00196 0.00208
O31 -0.01406 -0.00515 0.00908
O32 0.00176 0.00251 -0.00137
Mg1 -0.00058 -0.00065 0.00088
Mg2 -0.03485 -0.00069 -0.01202
Mg3 -0.00004 0.00128 0.00079
Mg4 0.00178 0.00519 -0.00268
Cu1 -0.00049 -0.00010 0.00005
Cu2 -0.00137 -0.00048 -0.00043
Cu3 0.00012 -0.00035 -0.00014
Cu4 -0.00146 -0.00043 0.00003
Cu5 -0.00009 0.00012 0.00086
Cu6 0.00149 0.00007 -0.00042
Cu7 -0.00045 0.00344 0.00096
Cu8 -0.00059 -0.00277 -0.00176
Se1 0.00157 -0.00593 -0.00589
Se2 -0.00171 -0.00129 0.00303
Se3 0.00866 -0.00272 0.01233
Se4 -0.00643 -0.00129 -0.00032
Se5 -0.00338 -0.00167 0.00014
Se6 0.00075 0.00206 0.00064
Se7 -0.00316 0.00479 0.00245
Se8 -0.26370 -0.22135 -0.11099
Se9 0.00211 0.00268 -0.00015
Se10 0.01158 -0.00638 -0.01127
Se11 -0.00153 0.00464 0.00860
Se12 -0.00218 0.00131 0.00109

O7 moved by -0.00087 0.01498 0.00001
O1 -0.00202 0.00204 0.00063
O2 0.00374 -0.00166 0.00335
O3 -0.00315 -0.00567 -0.00325
O4 0.00226 0.00053 -0.00058
O5 0.00088 0.00197 0.00243
O6 0.00087 -0.00055 -0.00170
O7 -0.19781 -0.31151 -0.11147
O8 -0.00401 0.00470 -0.00114
O9 0.00078 0.00268 -0.00094
O10 -0.00151 0.00413 0.00317
O11 -0.00178 -0.00082 0.00066
O12 -0.00192 -0.00023 -0.00123
O13 -0.00032 -0.00315 0.00103
O14 0.00004 0.00094 0.00041
O15 0.01334 0.04865 -0.00487
O16 0.00369 0.01315 0.00894
O17 0.00123 0.00767 -0.00031
O18 -0.00015 0.00192 -0.00029
O19 -0.00419 -0.00630 0.00241
O20 -0.00053 -0.00636 0.00045
O21 0.00052 0.00125 -0.00085
O22 -0.00197 -0.00003 -0.00014
O23 0.00026 0.00234 -0.00126
O24 0.00059 0.00092 0.00331
O25 0.00389 -0.00219 0.02629
O26 0.00081 0.00073 0.00186
O27 -0.00076 -0.00106 0.00219
O28 0.00025 -0.00002 0.00448
O29 0.00153 0.00112 0.00025
O30 0.00024 0.00007 -0.00117
O31 0.00964 0.00653 -0.00782
O32 0.00124 0.00108 -0.00083
Mg1 0.00098 0.00132 0.00020
Mg2 0.00000 0.00561 -0.00002
Mg3 -0.00008 -0.00216 -0.00011
Mg4 -0.00401 -0.01024 0.00437
Cu1 0.00542 -0.00569 0.00548
Cu2 -0.00086 0.00284 -0.00135
Cu3 0.00028 -0.00150 0.00086
Cu4 -0.00184 0.00010 -0.00015
Cu5 0.00000 0.00038 -0.00008
Cu6 0.00148 0.00060 0.00087
Cu7 -0.00081 -0.00170 0.00064
Cu8 0.00303 -0.00116 0.00211
Se1 0.00402 -0.00313 -0.00227
Se2 -0.00228 -0.00326 -0.00030
Se3 -0.00334 0.01068 -0.01042
Se4 0.00085 -0.00591 -0.00428
Se5 -0.00355 -0.00034 -0.00322
Se6 0.00278 0.00172 -0.00306
Se7 0.00271 -0.00567 -0.00090
Se8 0.17606 0.25582 0.08735
Se9 0.00074 0.00022 0.00067
Se10 -0.00417 0.00260 0.00368
Se11 -0.00163 0.00286 -0.00164
Se12 -0.00147 -0.00685 -0.00248

O7 moved by 0.00087 -0.01498 -0.00001
O1 -0.00178 -0.00263 -0.00018
O2 0.00173 0.00026 0.00014
O3 -0.00230 0.00700 -0.00026
O4 0.00155 0.00006 0.00013
O5 0.00183 0.00044 0.00133
O6 0.00271 0.00001 0.00205
O7 0.21527 0.32164 0.11772
O8 0.00318 -0.00484 0.00274
O9 0.00002 -0.00254 -0.00064
O10 0.00038 0.00174 -0.00077
O11 -0.00180 0.00134 -0.00104
O12 -0.00080 -0.00217 -0.00254
O13 -0.00022 -0.00149 0.00097
O14 0.00002 0.00007 0.00002
O15 -0.01661 -0.04842 0.00477
O16 -0.00275 -0.01134 -0.00741
O17 0.00040 -0.00515 -0.00185
O18 -0.00095 0.00036 -0.00061
O19 0.00077 0.00194 -0.00027
O20 0.00037 0.00064 0.00230
O21 0.00199 -0.00339 0.00092
O22 0.00111 -0.00158 -0.00125
O23 0.00028 0.00230 -0.00075
O24 -0.00064 -0.00195 -0.00379
O25 -0.00627 0.00245 -0.02918
O26 0.00099 0.00017 -0.00218
O27 -0.00104 0.00015 -0.00185
O28 0.00196 -0.00016 -0.00177
O29 -0.00043 -0.00339 0.00063
O30 -0.00188 -0.00259 0.00331
O31 -0.00941 -0.00080 0.00493
O32 0.00218 0.00327 -0.00132
Mg1 -0.00098 -0.00132 -0.00019
Mg2 -0.00022 -0.00558 -0.00006
Mg3 0.00008 0.00216 0.00012
Mg4 0.00408 0.01031 -0.00443
Cu1 -0.00364 0.00399 -0.00357
Cu2 -0.00082 -0.00122 -0.00046
Cu3 -0.00038 0.00079 -0.00142
Cu4 -0.00159 -0.00059 -0.00033
Cu5 0.00010 0.00032 0.00067
Cu6 0.00195 -0.00011 -0.00037
Cu7 -0.00136 0.00342 0.00123
Cu8 -0.00088 -0.00059 -0.00402
Se1 -0.00264 0.00278 0.00100
Se2 -0.00194 -0.00108 0.00261
Se3 0.00975 -0.00748 0.01258
Se4 -0.00766 0.00374 0.00322
Se5 -0.00282 -0.00287 0.00107
Se6 0.00143 0.00261 0.00075
Se7 -0.00408 0.00598 0.00215
Se8 -0.18475 -0.26798 -0.09471
Se9 0.00210 0.00375 -0.00063
Se10 0.00293 -0.00548 -0.00579
Se11 0.00284 0.00008 0.00378
Se12 -0.00139 0.00292 0.00250

O7 moved by -0.00001 -0.00074 0.01498
O1 -0.00192 -0.00032 0.00032
O2 0.00219 -0.00003 0.00546
O3 0.00068 0.00151 -0.00204
O4 0.00207 -0.00044 0.00014
O5 0.00087 0.00183 0.00300
O6 0.00194 -0.00121 0.00108
O7 -0.11662 -0.10797 -0.11394
O8 -0.00188 0.00164 -0.00021
O9 -0.00031 0.00072 -0.00182
O10 -0.00106 0.00485 0.00137
O11 -0.00166 -0.00090 0.00386
O12 -0.00212 -0.00044 -0.00045
O13 -0.00033 -0.00247 0.00233
O14 -0.00058 0.00175 0.00209
O15 -0.01552 -0.00154 -0.01316
O16 0.00255 0.00944 0.00446
O17 0.00117 0.00129 -0.00238
O18 -0.00006 0.00103 0.00102
O19 -0.00365 -0.00380 0.00297
O20 0.00500 -0.00535 0.01438
O21 0.00001 0.00088 -0.00212
O22 0.00241 -0.00174 -0.00327
O23 0.00002 0.00198 0.00070
O24 -0.00053 0.00199 0.00622
O25 0.01494 0.01159 0.02415
O26 0.00104 0.00076 0.00249
O27 -0.00008 -0.00009 0.00072
O28 0.00068 0.00005 0.00400
O29 0.00063 -0.00097 0.00079
O30 -0.00069 -0.00116 0.00051
O31 -0.00265 -0.00016 -0.00367
O32 0.00153 0.00219 0.00014
Mg1 0.00068 0.00015 -0.00349
Mg2 0.01536 0.00091 0.01423
Mg3 -0.00022 -0.00165 -0.00234
Mg4 0.00001 -0.00175 0.00250
Cu1 0.00022 0.00016 0.00156
Cu2 -0.00001 0.00208 -0.00154
Cu3 -0.00022 0.00001 -0.00117
Cu4 -0.00165 0.00004 -0.00134
Cu5 0.00021 0.00094 -0.00176
Cu6 0.00195 0.00078 -0.00016
Cu7 -0.00123 0.00090 0.00183
Cu8 0.00180 0.00113 -0.00073
Se1 0.00163 -0.00112 0.00130
Se2 -0.00236 -0.00271 -0.00187
Se3 -0.00120 0.00800 -0.01243
Se4 0.00056 -0.00680 -0.00107
Se5 -0.00279 -0.00239 -0.00484
Se6 0.00300 0.00149 -0.00320
Se7 0.00108 -0.00212 -0.00041
Se8 0.09687 0.08978 0.08446
Se9 0.00078 0.00194 -0.00042
Se10 -0.00120 0.00045 -0.00081
Se11 0.00032 -0.00170 -0.00785
Se12 -0.00165 -0.00346 0.00043

O7 moved by 0.00001 0.00074 -0.01498
O1 -0.00190 -0.00023 0.00015
O2 0.00327 -0.00133 -0.00185
O3 -0.00625 -0.00018 -0.00150
O4 0.00175 0.00100 -0.00060
O5 0.00184 0.00058 0.00077
O6 0.00164 0.00070 -0.00073
O7 0.11791 0.10321 0.11050
O8 0.00100 -0.00174 0.00176
O9 0.00116 -0.00056 0.00023
O10 -0.00006 0.00108 0.00104
O11 -0.00192 0.00141 -0.00417
O12 -0.00061 -0.00196 -0.00330
O13 -0.00021 -0.00219 -0.00032
O14 0.00062 -0.00071 -0.00163
O15 0.01311 0.00388 0.01292
O16 -0.00165 -0.00760 -0.00300
O17 0.00045 0.00126 0.00029
O18 -0.00105 0.00124 -0.00192
O19 0.00023 -0.00058 -0.00081
O20 -0.00497 -0.00046 -0.01129
O21 0.00249 -0.00297 0.00216
O22 -0.00329 0.00005 0.00185
O23 0.00051 0.00267 -0.00270
O24 0.00049 -0.00303 -0.00674
O25 -0.01752 -0.01209 -0.02742
O26 0.00076 0.00016 -0.00282
O27 -0.00172 -0.00083 -0.00033
O28 0.00153 -0.00022 -0.00129
O29 0.00048 -0.00129 0.00013
O30 -0.00093 -0.00136 0.00158
O31 0.00278 0.00588 0.00083
O32 0.00190 0.00218 -0.00228
Mg1 -0.00068 -0.00015 0.00347
Mg2 -0.01478 -0.00072 -0.01435
Mg3 0.00022 0.00165 0.00233
Mg4 -0.00005 0.00166 -0.00243
Cu1 0.00146 -0.00183 0.00026
Cu2 -0.00164 -0.00040 -0.00031
Cu3 0.00012 -0.00072 0.00059
Cu4 -0.00178 -0.00052 0.00084
Cu5 -0.00011 -0.00023 0.00234
Cu6 0.00148 -0.00029 0.00065
Cu7 -0.00095 0.00080 0.00006
Cu8 0.00041 -0.00284 -0.00111
Se1 -0.00022 0.00084 -0.00257
Se2 -0.00185 -0.00165 0.00416
Se3 0.00754 -0.00481 0.01455
Se4 -0.00737 0.00451 0.00004
Se5 -0.00356 -0.00085 0.00268
Se6 0.00121 0.00286 0.00085
Se7 -0.00244 0.00234 0.00166
Se8 -0.09060 -0.08831 -0.08173
Se9 0.00206 0.00203 0.00049
Se10 -0.00003 -0.00334 -0.00129
Se11 0.00089 0.00455 0.00985
Se12 -0.00119 -0.00054 -0.00053

O8 moved by 0.01500 0.00001 0.00001
O1 -0.00303 0.00044 0.00146
O2 0.00213 -0.00174 0.00151
O3 -0.00162 0.00007 -0.00130
O4 0.00458 0.00085 -0.00163
O5 0.00142 0.00194 0.00273
O6 0.00197 -0.00056 0.00069
O7 -0.00214 -0.00671 -0.00284
O8 -0.25044 0.12631 -0.11595
O9 0.00205 0.00037 -0.00033
O10 0.00067 0.00339 0.00049
O11 -0.00248 -0.00188 0.00018
O12 -0.00297 0.00097 0.00112
O13 -0.00029 -0.00248 0.00120
O14 0.00000 0.00070 0.00079
O15 0.00246 -0.01139 0.00828
O16 -0.02173 -0.01229 -0.01654
O17 0.00102 0.00291 0.00809
O18 0.00258 0.00446 -0.00137
O19 -0.00228 -0.00292 0.00179
O20 -0.00332 -0.00168 0.00167
O21 0.01526 0.00825 -0.00258
O22 -0.00057 -0.00138 -0.00064
O23 0.00048 0.00009 0.00117
O24 -0.00020 -0.00001 0.00023
O25 -0.00083 -0.00079 0.00109
O26 -0.02119 -0.00277 0.01807
O27 -0.00096 -0.00066 0.00166
O28 0.00236 -0.00052 0.00165
O29 0.00132 -0.00120 0.00264
O30 0.01441 -0.00536 -0.00757
O31 0.00066 0.00226 -0.00266
O32 0.00072 0.00099 -0.00090
Mg1 -0.00011 0.00132 -0.00108
Mg2 -0.00221 0.00577 0.00345
Mg3 0.00098 -0.00104 -0.00089
Mg4 0.00960 0.00156 0.00343
Cu1 0.00054 -0.00202 0.00073
Cu2 0.00054 0.00256 -0.00071
Cu3 -0.00023 -0.00046 -0.00084
Cu4 -0.00216 0.00002 0.00012
Cu5 0.00044 0.00016 0.00070
Cu6 0.00191 0.00036 -0.00040
Cu7 -0.00177 -0.00014 0.00084
Cu8 0.02012 0.02991 0.01029
Se1 0.00263 0.00022 -0.00163
Se2 -0.00709 -0.00399 -0.01263
Se3 0.00279 0.00229 -0.00067
Se4 -0.00330 -0.00896 0.00466
Se5 -0.00091 -0.00056 -0.00256
Se6 0.00191 0.00142 -0.00276
Se7 0.24050 -0.13443 0.09761
Se8 0.00309 0.00782 -0.00149
Se9 -0.00741 -0.00717 0.00862
Se10 -0.00155 -0.00064 -0.00095
Se11 0.00118 0.00670 -0.00090
Se12 0.00048 -0.00036 -0.00512

O8 moved by -0.01500 -0.00001 -0.00001
O1 -0.00078 -0.00101 -0.00101
O2 0.00335 0.00033 0.00200
O3 -0.00384 0.00130 -0.00221
O4 -0.00084 -0.00025 0.00116
O5 0.00129 0.00047 0.00103
O6 0.00161 0.00004 -0.00035
O7 0.00322 0.00080 0.00042
O8 0.24490 -0.11585 0.11436
O9 -0.00122 -0.00022 -0.00127
O10 -0.00178 0.00249 0.00191
O11 -0.00111 0.00236 -0.00052
O12 0.00025 -0.00337 -0.00486
O13 -0.00024 -0.00218 0.00079
O14 0.00005 0.00032 -0.00035
O15 -0.00492 0.01358 -0.00839
O16 0.02232 0.01380 0.01763
O17 0.00064 -0.00039 -0.01022
O18 -0.00364 -0.00212 0.00053
O19 -0.00115 -0.00146 0.00035
O20 0.00328 -0.00394 0.00120
O21 -0.01290 -0.01049 0.00258
O22 -0.00030 -0.00037 -0.00078
O23 0.00004 0.00457 -0.00319
O24 0.00015 -0.00101 -0.00069
O25 -0.00140 0.00098 -0.00380
O26 0.02245 0.00385 -0.01845
O27 -0.00085 -0.00025 -0.00131
O28 -0.00010 0.00031 0.00109
O29 -0.00021 -0.00106 -0.00174
O30 -0.01636 0.00308 0.00977
O31 -0.00053 0.00345 -0.00021
O32 0.00268 0.00334 -0.00124
Mg1 0.00012 -0.00132 0.00108
Mg2 0.00220 -0.00575 -0.00345
Mg3 -0.00098 0.00103 0.00089
Mg4 -0.01196 -0.00112 -0.00513
Cu1 0.00113 0.00039 0.00109
Cu2 -0.00222 -0.00094 -0.00111
Cu3 0.00012 -0.00026 0.00027
Cu4 -0.00127 -0.00050 -0.00060
Cu5 -0.00033 0.00053 -0.00012
Cu6 0.00152 0.00013 0.00089
Cu7 -0.00040 0.00185 0.00105
Cu8 -0.01884 -0.03186 -0.01227
Se1 -0.00121 -0.00046 0.00036
Se2 0.00290 -0.00032 0.01491
Se3 0.00357 0.00095 0.00283
Se4 -0.00361 0.00685 -0.00568
Se5 -0.00542 -0.00263 0.00037
Se6 0.00230 0.00292 0.00044
Se7 -0.23278 0.12358 -0.09074
Se8 0.00380 -0.00557 0.00251
Se9 0.01025 0.01099 -0.00872
Se10 0.00033 -0.00223 -0.00111
Se11 0.00005 -0.00376 0.00292
Se12 -0.00334 -0.00362 0.00506

O8 moved by -0.00087 0.01498 0.00001
O1 -0.00177 -0.00100 -0.00020
O2 0.00187 0.00214 0.00148
O3 -0.00459 0.00211 -0.00233
O4 0.00408 -0.00105 0.00339
O5 0.00130 -0.00009 0.00121
O6 0.00158 0.00046 -0.00008
O7 0.00461 0.00223 0.00081
O8 0.12766 -0.26982 0.05064
O9 0.00063 -0.00113 -0.00191
O10 -0.00126 0.00550 0.00201
O11 -0.00079 0.00437 -0.00054
O12 0.00152 -0.00461 -0.00492
O13 -0.00036 -0.00228 0.00133
O14 -0.00033 0.00052 -0.00012
O15 -0.01084 0.01825 -0.01596
O16 -0.01630 0.03393 0.00532
O17 0.00114 -0.00171 0.00046
O18 -0.00175 -0.00222 0.00142
O19 -0.00067 -0.00061 0.00047
O20 -0.00307 -0.00220 0.00338
O21 0.00232 -0.00137 0.00137
O22 0.00014 -0.00004 -0.00238
O23 -0.00052 0.00657 -0.00445
O24 -0.00009 -0.00083 0.00064
O25 -0.00133 0.00117 -0.00429
O26 -0.00554 0.00580 -0.03378
O27 -0.00063 -0.00010 -0.00210
O28 0.00130 0.00013 -0.00175
O29 0.00046 -0.00180 0.00039
O30 -0.01198 -0.00184 0.00615
O31 -0.00064 0.00449 0.00113
O32 0.00274 0.00440 -0.00128
Mg1 0.00008 -0.00252 0.00025
Mg2 0.00194 -0.01138 -0.00562
Mg3 -0.00134 0.00213 -0.00061
Mg4 0.00134 0.01030 0.00155
Cu1 0.00066 -0.00115 0.00043
Cu2 -0.00178 -0.00071 -0.00058
Cu3 0.00004 -0.00029 -0.00013
Cu4 -0.00103 -0.00155 -0.00113
Cu5 -0.00088 0.00127 -0.00038
Cu6 0.00152 -0.00021 0.00063
Cu7 -0.00092 0.00251 0.00027
Cu8 0.02630 0.07538 0.01678
Se1 -0.00212 0.00004 0.00356
Se2 0.00432 0.00317 0.01829
Se3 0.00371 -0.00035 0.00235
Se4 -0.00630 -0.00433 0.00100
Se5 -0.00424 -0.00424 0.00137
Se6 0.00259 0.00367 0.00067
Se7 -0.11848 0.13550 -0.04630
Se8 0.00276 -0.00922 0.00311
Se9 0.00213 0.01087 -0.00484
Se10 0.00097 -0.00348 -0.00170
Se11 0.00095 -0.00491 0.00426
Se12 -0.00109 0.00015 0.00126

O8 moved by 0.00087 -0.01498 -0.00001
O1 -0.00207 0.00044 0.00067
O2 0.00361 -0.00359 0.00203
O3 -0.00085 -0.00074 -0.00119
O4 -0.00026 0.00169 -0.00384
O5 0.00142 0.00252 0.00256
O6 0.00200 -0.00099 0.00042
O7 -0.00357 -0.00820 -0.00325
O8 -0.14272 0.27300 -0.05727
O9 0.00023 0.00126 0.00034
O10 0.00019 0.00040 0.00040
O11 -0.00280 -0.00391 0.00019
O12 -0.00429 0.00229 0.00125
O13 -0.00018 -0.00237 0.00066
O14 0.00039 0.00049 0.00056
O15 0.00822 -0.01600 0.01569
O16 0.01840 -0.03431 -0.00401
O17 0.00051 0.00428 -0.00243
O18 0.00066 0.00453 -0.00231
O19 -0.00277 -0.00378 0.00169
O20 0.00302 -0.00342 -0.00050
O21 0.00025 -0.00062 -0.00132
O22 -0.00101 -0.00171 0.00096
O23 0.00107 -0.00206 0.00256
O24 0.00004 -0.00018 -0.00110
O25 -0.00089 -0.00100 0.00162
O26 0.00769 -0.00497 0.03436
O27 -0.00117 -0.00082 0.00246
O28 0.00093 -0.00031 0.00447
O29 0.00066 -0.00046 0.00054
O30 0.01022 -0.00068 -0.00403
O31 0.00079 0.00121 -0.00406
O32 0.00067 -0.00008 -0.00088
Mg1 -0.00008 0.00257 -0.00025
Mg2 -0.00201 0.01160 0.00570
Mg3 0.00137 -0.00217 0.00061
Mg4 -0.00129 -0.01025 -0.00151
Cu1 0.00101 -0.00051 0.00139
Cu2 0.00009 0.00236 -0.00124
Cu3 -0.00015 -0.00042 -0.00045
Cu4 -0.00241 0.00106 0.00067
Cu5 0.00100 -0.00059 0.00097
Cu6 0.00191 0.00070 -0.00016
Cu7 -0.00128 -0.00081 0.00162
Cu8 -0.02251 -0.06992 -0.01631
Se1 0.00352 -0.00026 -0.00482
Se2 -0.00869 -0.00761 -0.01625
Se3 0.00264 0.00361 -0.00020
Se4 -0.00052 0.00203 -0.00200
Se5 -0.00209 0.00106 -0.00353
Se6 0.00162 0.00064 -0.00300
Se7 0.12841 -0.14416 0.05277
Se8 0.00410 0.01158 -0.00215
Se9 0.00064 -0.00701 0.00488
Se10 -0.00222 0.00063 -0.00034
Se11 0.00026 0.00803 -0.00223
Se12 -0.00173 -0.00410 -0.00139

O8 moved by -0.00001 -0.00074 0.01498
O1 -0.00316 0.00049 0.00194
O2 0.00297 -0.00098 0.00139
O3 -0.00218 0.00041 -0.00107
O4 0.00305 0.00054 -0.00049
O5 0.00095 0.00219 0.00374
O6 0.00211 -0.00057 0.00155
O7 -0.00103 -0.00521 -0.00238
O8 -0.12143 0.06131 -0.12213
O9 0.00089 -0.00097 -0.00030
O10 -0.00123 0.00265 0.00014
O11 -0.00192 0.00047 -0.00008
O12 -0.00379 0.00092 0.00113
O13 -0.00037 -0.00268 0.00190
O14 0.00013 0.00046 0.00143
O15 0.00415 -0.01177 0.00701
O16 -0.01503 0.00154 -0.01220
O17 0.00379 0.00322 0.01224
O18 -0.00162 0.00231 0.00017
O19 -0.00220 -0.00256 0.00212
O20 -0.00120 -0.00485 -0.00393
O21 0.00577 0.00114 -0.00353
O22 -0.00082 -0.00172 -0.00128
O23 0.00095 -0.00236 0.00385
O24 -0.00042 0.00037 0.00168
O25 -0.00078 -0.00064 0.00162
O26 0.01729 -0.01275 0.02772
O27 -0.00114 -0.00098 0.00349
O28 0.00156 -0.00046 0.00092
O29 0.00156 -0.00147 0.00396
O30 0.00029 0.00014 -0.00317
O31 0.00012 0.00288 -0.00181
O32 0.00140 0.00179 -0.00068
Mg1 -0.00045 0.00157 -0.00203
Mg2 0.00001 0.00186 0.00198
Mg3 0.00109 -0.00026 -0.00304
Mg4 0.00568 0.00047 0.01159
Cu1 0.00047 -0.00262 0.00062
Cu2 -0.00129 0.00133 -0.00027
Cu3 -0.00024 -0.00048 -0.00143
Cu4 -0.00163 -0.00043 -0.00039
Cu5 -0.00056 0.00045 0.00053
Cu6 0.00202 0.00024 -0.00092
Cu7 -0.00106 0.00029 0.00144
Cu8 0.01004 0.02404 0.01749
Se1 0.00325 0.00330 -0.00286
Se2 -0.00696 -0.00677 -0.01389
Se3 0.00303 0.00137 -0.00204
Se4 -0.00286 -0.00227 0.00329
Se5 -0.00199 -0.00102 -0.00220
Se6 0.00162 0.00122 -0.00486
Se7 0.09602 -0.06308 0.07714
Se8 0.00346 0.00608 -0.00110
Se9 0.00192 -0.00073 0.00325
Se10 -0.00115 -0.00098 -0.00199
Se11 0.00009 0.00267 0.00251
Se12 0.00082 0.00088 -0.00779

O8 moved by 0.00001 0.00074 -0.01498
O1 -0.00064 -0.00107 -0.00150
O2 0.00248 -0.00041 0.00212
O3 -0.00329 0.00097 -0.00245
O4 0.00076 0.00002 0.00002
O5 0.00177 0.00022 0.00000
O6 0.00147 0.00005 -0.00121
O7 0.00214 -0.00069 -0.00002
O8 0.11988 -0.05920 0.12502
O9 -0.00002 0.00111 -0.00130
O10 0.00014 0.00328 0.00228
O11 -0.00167 0.00003 -0.00026
O12 0.00106 -0.00332 -0.00490
O13 -0.00017 -0.00196 0.00008
O14 -0.00008 0.00055 -0.00101
O15 -0.00677 0.01409 -0.00718
O16 0.01582 0.00011 0.01371
O17 -0.00229 -0.00078 -0.01460
O18 0.00049 -0.00005 -0.00108
O19 -0.00123 -0.00181 0.00002
O20 0.00111 -0.00075 0.00679
O21 -0.00323 -0.00324 0.00362
O22 -0.00003 0.00000 -0.00014
O23 -0.00041 0.00697 -0.00579
O24 0.00038 -0.00140 -0.00215
O25 -0.00145 0.00082 -0.00432
O26 -0.01494 0.01293 -0.02748
O27 -0.00064 0.00008 -0.00319
O28 0.00066 0.00029 0.00174
O29 -0.00046 -0.00079 -0.00310
O30 -0.00189 -0.00269 0.00531
O31 0.00000 0.00285 -0.00104
O32 0.00203 0.00257 -0.00148
Mg1 0.00044 -0.00157 0.00205
Mg2 0.00001 -0.00193 -0.00203
Mg3 -0.00109 0.00025 0.00307
Mg4 -0.00662 -0.00029 -0.01186
Cu1 0.00120 0.00101 0.00119
Cu2 -0.00038 0.00030 -0.00155
Cu3 0.00014 -0.00022 0.00087
Cu4 -0.00180 -0.00006 -0.00009
Cu5 0.00068 0.00025 0.00005
Cu6 0.00141 0.00025 0.00140
Cu7 -0.00113 0.00144 0.00043
Cu8 -0.00799 -0.02597 -0.01988
Se1 -0.00192 -0.00360 0.00166
Se2 0.00272 0.00237 0.01620
Se3 0.00333 0.00187 0.00421
Se4 -0.00403 0.00002 -0.00431
Se5 -0.00436 -0.00221 0.00009
Se6 0.00260 0.00312 0.00259
Se7 -0.09591 0.06186 -0.07679
Se8 0.00340 -0.00386 0.00210
Se9 0.00090 0.00474 -0.00319
Se10 -0.00008 -0.00191 -0.00008
Se11 0.00116 0.00021 -0.00047
Se12 -0.00367 -0.00489 0.00780

O13 moved by 0.01500 0.00001 0.00001
O1 -0.00093 0.00114 -0.00066
O2 0.00414 -0.00095 0.00216
O3 -0.00314 0.00041 -0.00169
O4 0.00194 -0.00178 -0.00188
O5 -0.01808 -0.02766 0.01259
O6 0.00036 0.00152 0.00118
O7 0.00029 -0.00302 -0.00126
O8 -0.00045 -0.00016 0.00068
O9 0.00065 -0.00071 -0.00016
O10 -0.00058 0.00295 0.00096
O11 -0.00069 -0.00296 0.00616
O12 -0.00184 0.00047 0.00047
O13 -0.07765 -0.02366 0.01371
O14 0.00046 0.00135 0.00066
O15 -0.00132 0.00089 -0.00025
O16 0.00033 0.00075 0.00080
O17 0.00150 0.00185 -0.00186
O18 -0.00014 0.00119 0.00042
O19 0.01139 -0.00531 -0.00257
O20 -0.00043 -0.00262 0.00205
O21 0.00134 -0.00092 -0.00040
O22 -0.00030 -0.00085 -0.00111
O23 -0.00006 0.00239 -0.00065
O24 0.00634 -0.00021 -0.00118
O25 0.00287 -0.00163 0.00020
O26 0.00068 0.00040 0.00042
O27 -0.01530 -0.01217 0.00360
O28 0.00123 0.00029 0.00003
O29 0.00126 -0.00075 0.00096
O30 -0.00037 -0.00146 0.00070
O31 -0.00014 0.00354 -0.00108
O32 0.00452 0.00916 -0.00434
Mg1 0.01533 -0.01906 0.00693
Mg2 0.00021 0.00014 0.00002
Mg3 -0.00175 -0.00044 -0.00055
Mg4 -0.00034 0.00017 0.00069
Cu1 0.00053 -0.00103 0.00087
Cu2 -0.00174 0.00088 -0.00057
Cu3 -0.00040 -0.00048 -0.00086
Cu4 -0.00081 -0.00168 0.00342
Cu5 -0.00082 -0.00005 -0.00089
Cu6 0.00209 0.00076 0.00046
Cu7 -0.00109 0.00081 0.00120
Cu8 0.00109 -0.00085 -0.00086
Se1 0.00145 -0.00133 0.00152
Se2 0.00050 -0.00304 -0.00027
Se3 -0.00692 0.00309 0.00551
Se4 -0.00387 -0.00114 0.00039
Se5 -0.00525 -0.00397 -0.00056
Se6 0.08211 0.08464 -0.04160
Se7 -0.00031 0.00036 0.00060
Se8 0.00408 0.00125 0.00019
Se9 -0.00005 0.00246 -0.00005
Se10 0.00086 -0.00330 -0.00446
Se11 0.00092 0.00281 -0.00107
Se12 -0.00369 -0.00247 0.00126

O13 moved by -0.01500 -0.00001 -0.00001
O1 -0.00289 -0.00172 0.00111
O2 0.00131 -0.00043 0.00135
O3 -0.00236 0.00099 -0.00180
O4 0.00187 0.00235 0.00142
O5 0.02066 0.02984 -0.00902
O6 0.00321 -0.00201 -0.00082
O7 0.00081 -0.00289 -0.00114
O8 -0.00040 0.00002 0.00089
O9 0.00020 0.00085 -0.00144
O10 -0.00050 0.00298 0.00145
O11 -0.00291 0.00351 -0.00657
O12 -0.00087 -0.00285 -0.00421
O13 0.07543 0.01658 -0.01080
O14 -0.00042 -0.00029 -0.00021
O15 -0.00119 0.00120 0.00020
O16 0.00053 0.00099 0.00063
O17 0.00012 0.00067 -0.00025
O18 -0.00098 0.00107 -0.00132
O19 -0.01482 0.00114 0.00469
O20 0.00031 -0.00310 0.00081
O21 0.00118 -0.00119 0.00046
O22 -0.00057 -0.00091 -0.00034
O23 0.00060 0.00229 -0.00136
O24 -0.00656 -0.00089 0.00075
O25 -0.00500 0.00174 -0.00269
O26 0.00113 0.00052 -0.00074
O27 0.01350 0.01134 -0.00332
O28 0.00099 -0.00046 0.00264
O29 -0.00017 -0.00151 -0.00007
O30 -0.00126 -0.00107 0.00141
O31 0.00026 0.00219 -0.00177
O32 -0.00109 -0.00472 0.00215
Mg1 -0.01510 0.01974 -0.00717
Mg2 -0.00022 -0.00014 -0.00002
Mg3 0.00184 0.00048 0.00053
Mg4 0.00035 -0.00016 -0.00068
Cu1 0.00114 -0.00062 0.00094
Cu2 0.00007 0.00076 -0.00125
Cu3 0.00030 -0.00025 0.00029
Cu4 -0.00262 0.00118 -0.00384
Cu5 0.00093 0.00076 0.00150
Cu6 0.00133 -0.00030 0.00002
Cu7 -0.00109 0.00090 0.00067
Cu8 0.00109 -0.00086 -0.00102
Se1 -0.00017 0.00108 -0.00260
Se2 -0.00473 -0.00135 0.00256
Se3 0.01333 0.00017 -0.00338
Se4 -0.00301 -0.00109 -0.00142
Se5 -0.00110 0.00071 -0.00158
Se6 -0.07626 -0.07858 0.03876
Se7 -0.00107 -0.00013 0.00061
Se8 0.00283 0.00098 0.00075
Se9 0.00290 0.00152 0.00009
Se10 -0.00202 0.00039 0.00231
Se11 0.00031 0.00007 0.00314
Se12 0.00086 -0.00149 -0.00131

O13 moved by -0.00087 0.01498 0.00001
O1 -0.00093 0.00323 -0.00128
O2 0.00104 0.00035 0.00034
O3 0.00145 0.00106 -0.00051
O4 0.00237 -0.00144 0.00101
O5 -0.02631 0.04994 0.01385
O6 0.00267 0.01496 0.01185
O7 -0.00037 -0.00384 -0.00139
O8 -0.00058 -0.00001 0.00044
O9 -0.00183 0.00429 -0.00528
O10 -0.00050 0.00297 0.00088
O11 -0.00594 0.00372 -0.01120
O12 -0.00084 0.00307 0.00291
O13 -0.01163 -0.48431 0.15837
O14 -0.00232 0.00935 0.00487
O15 -0.00025 -0.00117 -0.00038
O16 0.00027 0.00221 0.00126
O17 0.00157 0.00311 -0.00281
O18 -0.00096 0.00048 0.00254
O19 -0.01446 -0.00068 0.00433
O20 0.00051 -0.00351 -0.00151
O21 0.00079 0.00079 -0.00123
O22 0.00019 -0.00774 -0.00516
O23 0.00032 0.00984 -0.00314
O24 0.00029 -0.00780 -0.00174
O25 0.00143 -0.00297 0.00343
O26 0.00250 0.00168 0.00306
O27 -0.00560 0.00008 -0.04103
O28 0.00105 0.00157 -0.00199
O29 -0.00220 0.00067 -0.00201
O30 -0.00083 -0.00210 0.00044
O31 0.00011 0.00755 0.00306
O32 0.01476 0.01896 -0.01174
Mg1 -0.01972 0.03636 -0.01027
Mg2 -0.00030 0.00214 0.00021
Mg3 0.01244 -0.00210 -0.00433
Mg4 0.00120 -0.00029 0.00239
Cu1 0.00061 -0.00214 0.00066
Cu2 -0.00137 0.00154 0.00014
Cu3 -0.00106 -0.00643 0.00126
Cu4 -0.00504 0.00131 0.00679
Cu5 0.00158 0.00299 0.00059
Cu6 0.00264 -0.00298 -0.00068
Cu7 -0.00140 -0.00102 0.00123
Cu8 0.00096 -0.00047 -0.00030
Se1 -0.01000 -0.00222 0.02249
Se2 -0.00556 -0.01356 -0.00465
Se3 0.00290 0.01384 -0.00050
Se4 -0.00362 -0.00253 0.00180
Se5 -0.00642 -0.01255 -0.00169
Se6 0.07703 0.36773 -0.12229
Se7 0.00026 -0.00070 -0.00094
Se8 0.00521 0.00425 -0.00148
Se9 0.00054 0.00138 -0.00316
Se10 -0.00476 -0.00317 -0.01714
Se11 0.00085 -0.00261 0.00664
Se12 -0.00278 -0.00311 0.00295

O13 moved by 0.00087 -0.01498 -0.00001
O1 -0.00290 -0.00385 0.00175
O2 0.00443 -0.00175 0.00318
O3 -0.00686 0.00030 -0.00300
O4 0.00143 0.00209 -0.00141
O5 0.02966 -0.04942 -0.01019
O6 0.00093 -0.01500 -0.01129
O7 0.00145 -0.00208 -0.00103
O8 -0.00028 -0.00010 0.00114
O9 0.00268 -0.00418 0.00371
O10 -0.00059 0.00293 0.00153
O11 0.00233 -0.00329 0.01089
O12 -0.00191 -0.00540 -0.00664
O13 0.01963 0.50959 -0.16914
O14 0.00239 -0.00837 -0.00445
O15 -0.00227 0.00330 0.00032
O16 0.00060 -0.00047 0.00018
O17 0.00004 -0.00061 0.00072
O18 -0.00016 0.00180 -0.00345
O19 0.01089 -0.00378 -0.00215
O20 -0.00064 -0.00221 0.00439
O21 0.00173 -0.00290 0.00129
O22 -0.00107 0.00602 0.00377
O23 0.00019 -0.00516 0.00112
O24 -0.00021 0.00679 0.00127
O25 -0.00365 0.00317 -0.00619
O26 -0.00072 -0.00077 -0.00344
O27 0.00381 -0.00091 0.04156
O28 0.00117 -0.00172 0.00459
O29 0.00335 -0.00293 0.00294
O30 -0.00081 -0.00042 0.00169
O31 0.00000 -0.00178 -0.00587
O32 -0.01118 -0.01445 0.00939
Mg1 0.01739 -0.03184 0.00838
Mg2 0.00031 -0.00214 -0.00023
Mg3 -0.01257 0.00200 0.00438
Mg4 -0.00120 0.00028 -0.00241
Cu1 0.00106 0.00051 0.00115
Cu2 -0.00029 0.00010 -0.00197
Cu3 0.00089 0.00574 -0.00186
Cu4 0.00162 -0.00170 -0.00734
Cu5 -0.00150 -0.00228 -0.00007
Cu6 0.00082 0.00350 0.00117
Cu7 -0.00079 0.00273 0.00064
Cu8 0.00122 -0.00125 -0.00159
Se1 0.01145 0.00205 -0.02378
Se2 0.00146 0.00920 0.00701
Se3 0.00341 -0.01054 0.00273
Se4 -0.00328 0.00032 -0.00280
Se5 0.00011 0.00936 -0.00044
Se6 -0.07979 -0.39682 0.13472
Se7 -0.00165 0.00091 0.00217
Se8 0.00164 -0.00202 0.00254
Se9 0.00236 0.00256 0.00323
Se10 0.00350 0.00022 0.01482
Se11 0.00036 0.00551 -0.00460
Se12 -0.00003 -0.00083 -0.00305

O13 moved by -0.00001 -0.00074 0.01498
O1 -0.00296 -0.00107 0.00039
O2 0.00415 -0.00232 0.00360
O3 -0.00027 0.00149 -0.00252
O4 0.00004 0.00688 0.00444
O5 0.01670 0.00445 -0.01625
O6 0.00168 0.00045 -0.00384
O7 0.00075 -0.00288 0.00013
O8 -0.00022 0.00028 0.00174
O9 0.00273 -0.00357 0.00412
O10 -0.00013 0.00273 0.00291
O11 0.00325 -0.00592 0.01116
O12 -0.00119 -0.00380 -0.00574
O13 0.01341 0.18873 -0.12429
O14 0.00097 -0.00408 -0.00335
O15 -0.00133 0.00117 0.00203
O16 0.00041 0.00089 0.00215
O17 0.00057 0.00070 -0.00008
O18 -0.00176 0.00137 -0.00238
O19 0.00067 -0.00181 -0.00227
O20 -0.00041 -0.00255 0.00497
O21 0.00220 -0.00245 0.00267
O22 -0.00029 0.00178 0.00299
O23 0.00062 -0.00015 -0.00164
O24 0.00190 -0.00023 -0.00337
O25 -0.00187 0.00024 -0.00179
O26 0.00026 -0.00018 -0.00121
O27 -0.00956 -0.01820 0.02815
O28 0.00091 -0.00097 0.00448
O29 0.00027 -0.00168 -0.00065
O30 -0.00204 -0.00038 0.00386
O31 0.00113 0.00715 0.00047
O32 -0.00741 -0.01236 0.00400
Mg1 0.00757 -0.01167 0.01023
Mg2 0.00071 -0.00034 -0.00453
Mg3 -0.00181 0.00063 0.00341
Mg4 -0.00108 -0.00009 -0.00393
Cu1 0.00071 -0.00081 0.00070
Cu2 0.00078 0.00047 -0.00303
Cu3 -0.00008 0.00023 0.00105
Cu4 0.00093 0.00244 -0.00716
Cu5 -0.00130 -0.00134 0.00058
Cu6 0.00170 0.00069 0.00130
Cu7 -0.00176 0.00138 0.00084
Cu8 0.00096 -0.00119 -0.00242
Se1 0.00850 -0.00029 -0.01579
Se2 -0.00272 0.00094 0.00402
Se3 0.00353 0.00253 0.00669
Se4 -0.00369 0.00043 -0.00453
Se5 -0.00068 0.00582 -0.00043
Se6 -0.03847 -0.15096 0.10017
Se7 -0.00124 -0.00037 -0.00053
Se8 0.00217 0.00112 -0.00208
Se9 0.00565 -0.00002 -0.00030
Se10 -0.00398 -0.00694 0.00600
Se11 0.00015 0.00516 -0.00455
Se12 0.00024 -0.00156 -0.00057

O13 moved by 0.00001 0.00074 -0.01498
O1 -0.00086 0.00049 0.00006
O2 0.00127 0.00095 -0.00011
O3 -0.00515 -0.00010 -0.00102
O4 0.00380 -0.00644 -0.00502
O5 -0.01391 -0.00179 0.01999
O6 0.00188 -0.00103 0.00414
O7 0.00033 -0.00304 -0.00255
O8 -0.00064 -0.00041 -0.00016
O9 -0.00184 0.00360 -0.00562
O10 -0.00096 0.00319 -0.00050
O11 -0.00700 0.00657 -0.01173
O12 -0.00153 0.00138 0.00198
O13 -0.01313 -0.18882 0.12591
O14 -0.00093 0.00515 0.00383
O15 -0.00120 0.00095 -0.00210
O16 0.00045 0.00086 -0.00072
O17 0.00106 0.00183 -0.00205
O18 0.00067 0.00091 0.00151
O19 -0.00403 -0.00260 0.00441
O20 0.00028 -0.00318 -0.00213
O21 0.00032 0.00033 -0.00261
O22 -0.00058 -0.00350 -0.00441
O23 -0.00008 0.00481 -0.00035
O24 -0.00194 -0.00079 0.00295
O25 -0.00037 -0.00006 -0.00095
O26 0.00155 0.00110 0.00089
O27 0.00772 0.01642 -0.02701
O28 0.00132 0.00080 -0.00180
O29 0.00082 -0.00059 0.00153
O30 0.00043 -0.00214 -0.00176
O31 -0.00098 -0.00132 -0.00330
O32 0.01096 0.01697 -0.00624
Mg1 -0.00775 0.01222 -0.01013
Mg2 -0.00070 0.00034 0.00452
Mg3 0.00189 -0.00066 -0.00345
Mg4 0.00106 0.00010 0.00394
Cu1 0.00096 -0.00083 0.00112
Cu2 -0.00247 0.00117 0.00123
Cu3 -0.00002 -0.00095 -0.00161
Cu4 -0.00442 -0.00298 0.00684
Cu5 0.00143 0.00206 -0.00002
Cu6 0.00174 -0.00019 -0.00080
Cu7 -0.00043 0.00033 0.00106
Cu8 0.00123 -0.00052 0.00054
Se1 -0.00701 0.00005 0.01453
Se2 -0.00154 -0.00530 -0.00173
Se3 0.00281 0.00069 -0.00452
Se4 -0.00319 -0.00267 0.00351
Se5 -0.00567 -0.00906 -0.00174
Se6 0.04194 0.15060 -0.10302
Se7 -0.00013 0.00060 0.00174
Se8 0.00470 0.00110 0.00314
Se9 -0.00285 0.00401 0.00031
Se10 0.00269 0.00411 -0.00774
Se11 0.00108 -0.00230 0.00664
Se12 -0.00308 -0.00240 0.00053

O14 moved by 0.01500 0.00001 0.00001
O1 -0.00167 -0.00023 0.00036
O2 0.00908 -0.00599 -0.00598
O3 -0.00344 0.00113 -0.00211
O4 0.00150 -0.00027 0.00039
O5 0.00610 -0.00579 -0.00161
O6 0.00325 0.00363 -0.00344
O7 0.00045 -0.00296 -0.00181
O8 -0.00046 -0.00042 0.00087
O9 0.00026 -0.00002 -0.00119
O10 -0.00015 0.00361 0.00075
O11 -0.00120 -0.00040 0.00070
O12 0.01386 0.00122 -0.00556
O13 0.00018 -0.00464 0.00182
O14 -0.11507 0.07959 0.07977
O15 -0.00134 0.00097 -0.00055
O16 0.00025 0.00157 0.00072
O17 0.00059 0.00092 -0.00133
O18 -0.00167 0.00180 -0.00061
O19 -0.00162 -0.00232 0.00182
O20 0.00180 -0.00364 0.00025
O21 0.00117 -0.00045 -0.00126
O22 -0.00037 -0.00113 -0.00158
O23 0.00662 0.00291 0.00094
O24 -0.00014 -0.00068 0.00025
O25 -0.00101 -0.00002 -0.00132
O26 0.00534 0.00257 0.00464
O27 -0.00077 -0.00036 -0.00094
O28 -0.01628 0.00979 -0.00085
O29 0.00005 0.00042 0.00293
O30 -0.00097 -0.00158 0.00088
O31 0.00027 0.00284 -0.00238
O32 -0.02503 0.01697 0.01699
Mg1 -0.00039 -0.00333 -0.00218
Mg2 -0.00022 -0.00039 0.00165
Mg3 0.01289 0.01383 0.00184
Mg4 -0.00006 0.00002 0.00082
Cu1 0.00156 -0.00117 0.00165
Cu2 0.00002 0.00226 -0.00044
Cu3 0.00034 -0.00137 0.00742
Cu4 -0.00170 0.00009 -0.00177
Cu5 -0.00013 0.00097 -0.00016
Cu6 0.00148 0.00002 0.00064
Cu7 -0.00127 0.00088 0.00173
Cu8 0.00115 -0.00053 -0.00071
Se1 0.00040 -0.00011 0.00035
Se2 -0.01466 -0.00125 0.00222
Se3 0.00394 0.00209 0.00022
Se4 -0.00504 -0.00183 0.00543
Se5 0.12359 -0.11564 -0.09830
Se6 -0.00017 0.00409 -0.00016
Se7 0.00097 0.00038 -0.00134
Se8 0.00392 0.00103 0.00141
Se9 0.00255 0.00362 -0.00152
Se10 0.00034 -0.00120 0.00050
Se11 -0.00655 0.00097 0.00019
Se12 -0.00257 -0.00246 -0.00106

O14 moved by -0.01500 -0.00001 -0.00001
O1 -0.00216 -0.00033 0.00012
O2 -0.00364 0.00458 0.00946
O3 -0.00202 0.00026 -0.00140
O4 0.00232 0.00084 -0.00086
O5 -0.00339 0.00829 0.00540
O6 0.00034 -0.00416 0.00382
O7 0.00064 -0.00296 -0.00060
O8 -0.00041 0.00031 0.00069
O9 0.00060 0.00014 -0.00039
O10 -0.00094 0.00233 0.00170
O11 -0.00237 0.00091 -0.00105
O12 -0.01657 -0.00347 0.00192
O13 -0.00071 0.00002 0.00016
O14 0.11684 -0.07678 -0.07744
O15 -0.00118 0.00115 0.00049
O16 0.00062 0.00015 0.00069
O17 0.00103 0.00161 -0.00078
O18 0.00055 0.00044 -0.00027
O19 -0.00182 -0.00206 0.00034
O20 -0.00193 -0.00209 0.00261
O21 0.00135 -0.00169 0.00134
O22 -0.00049 -0.00061 0.00015
O23 -0.00628 0.00167 -0.00298
O24 0.00008 -0.00033 -0.00069
O25 -0.00122 0.00019 -0.00135
O26 -0.00364 -0.00170 -0.00520
O27 -0.00103 -0.00055 0.00130
O28 0.01834 -0.00974 0.00372
O29 0.00101 -0.00271 -0.00206
O30 -0.00065 -0.00094 0.00124
O31 -0.00014 0.00289 -0.00047
O32 0.02825 -0.01273 -0.01888
Mg1 0.00036 0.00340 0.00218
Mg2 0.00020 0.00040 -0.00165
Mg3 -0.01303 -0.01334 -0.00167
Mg4 0.00007 -0.00002 -0.00082
Cu1 0.00012 -0.00047 0.00016
Cu2 -0.00169 -0.00062 -0.00137
Cu3 -0.00051 0.00070 -0.00810
Cu4 -0.00171 -0.00056 0.00129
Cu5 0.00025 -0.00027 0.00074
Cu6 0.00195 0.00048 -0.00018
Cu7 -0.00092 0.00083 0.00016
Cu8 0.00103 -0.00119 -0.00116
Se1 0.00098 -0.00011 -0.00159
Se2 0.01046 -0.00304 0.00007
Se3 0.00242 0.00115 0.00191
Se4 -0.00174 -0.00038 -0.00656
Se5 -0.13083 0.10981 0.09387
Se6 0.00435 0.00023 -0.00216
Se7 -0.00240 -0.00018 0.00268
Se8 0.00297 0.00119 -0.00039
Se9 0.00024 0.00035 0.00157
Se10 -0.00157 -0.00170 -0.00257
Se11 0.00780 0.00196 0.00191
Se12 -0.00023 -0.00152 0.00102

O14 moved by -0.00087 0.01498 0.00001
O1 -0.00080 -0.00165 0.00063
O2 -0.00396 0.00376 0.00776
O3 -0.00303 -0.00015 -0.00146
O4 -0.00040 0.00200 -0.00083
O5 -0.01310 0.01738 0.01117
O6 0.00318 0.00067 -0.00234
O7 0.00098 -0.00249 0.00008
O8 -0.00024 -0.00002 0.00074
O9 0.00094 -0.00024 0.00010
O10 0.00043 0.00442 0.00383
O11 -0.00028 0.00113 -0.00090
O12 0.00697 -0.00145 -0.00319
O13 0.00051 0.00674 -0.00322
O14 0.08023 -0.32875 -0.18768
O15 -0.00132 0.00169 0.00102
O16 0.00027 -0.00111 0.00032
O17 0.00052 0.00022 0.00196
O18 0.00000 0.01379 -0.01134
O19 -0.00135 -0.00143 0.00005
O20 -0.00163 -0.00173 0.00309
O21 0.00218 -0.00562 0.00387
O22 -0.00033 0.00077 0.00101
O23 0.00024 -0.00501 -0.00118
O24 -0.00020 0.00305 0.00009
O25 -0.00164 0.00062 -0.00041
O26 -0.00300 -0.00218 -0.00684
O27 -0.00100 0.00009 0.00359
O28 0.01035 -0.00979 0.02748
O29 0.00792 0.00234 0.01483
O30 -0.00115 0.00029 -0.00057
O31 0.00002 0.00256 -0.00062
O32 0.00837 0.04806 0.01271
Mg1 -0.00644 -0.00061 0.00609
Mg2 -0.00092 -0.00004 -0.00296
Mg3 0.00983 0.01739 0.00075
Mg4 0.00051 0.00099 -0.00192
Cu1 0.00055 0.00019 0.00000
Cu2 -0.00090 -0.00127 -0.00167
Cu3 0.00164 0.00566 -0.01288
Cu4 -0.00088 -0.00524 -0.00195
Cu5 -0.00132 -0.00298 0.00081
Cu6 0.00097 0.00126 -0.00036
Cu7 -0.00118 0.00128 -0.00029
Cu8 0.00110 -0.00148 -0.00116
Se1 0.00107 -0.00044 -0.00352
Se2 0.00201 0.01080 0.00655
Se3 0.00385 -0.00142 0.00143
Se4 0.00134 -0.00029 -0.01568
Se5 -0.11571 0.23668 0.14899
Se6 0.00558 -0.00689 -0.00448
Se7 -0.00349 0.00078 0.00381
Se8 0.00320 0.00012 -0.00162
Se9 0.00929 -0.00086 0.00994
Se10 -0.00032 -0.00305 -0.00038
Se11 0.00628 0.00219 0.00097
Se12 -0.00577 -0.00076 -0.00423

O14 moved by 0.00087 -0.01498 -0.00001
O1 -0.00301 0.00105 -0.00018
O2 0.00940 -0.00517 -0.00427
O3 -0.00245 0.00152 -0.00206
O4 0.00420 -0.00147 0.00036
O5 0.01560 -0.01464 -0.00725
O6 0.00041 -0.00114 0.00268
O7 0.00011 -0.00342 -0.00249
O8 -0.00062 -0.00011 0.00084
O9 -0.00008 0.00035 -0.00168
O10 -0.00151 0.00151 -0.00139
O11 -0.00332 -0.00061 0.00054
O12 -0.00968 -0.00102 -0.00057
O13 -0.00106 -0.01135 0.00523
O14 -0.08999 0.34124 0.20261
O15 -0.00120 0.00043 -0.00109
O16 0.00058 0.00284 0.00110
O17 0.00110 0.00229 -0.00406
O18 -0.00100 -0.01131 0.01030
O19 -0.00206 -0.00291 0.00209
O20 0.00150 -0.00399 -0.00024
O21 0.00036 0.00348 -0.00383
O22 -0.00053 -0.00250 -0.00244
O23 0.00030 0.00962 -0.00079
O24 0.00015 -0.00404 -0.00051
O25 -0.00058 -0.00044 -0.00226
O26 0.00478 0.00309 0.00650
O27 -0.00081 -0.00101 -0.00320
O28 -0.00828 0.00980 -0.02474
O29 -0.00675 -0.00464 -0.01382
O30 -0.00047 -0.00280 0.00265
O31 0.00011 0.00317 -0.00225
O32 -0.00496 -0.04554 -0.01572
Mg1 0.00648 0.00054 -0.00613
Mg2 0.00091 0.00003 0.00297
Mg3 -0.00828 -0.01421 0.00017
Mg4 -0.00051 -0.00098 0.00194
Cu1 0.00113 -0.00183 0.00182
Cu2 -0.00076 0.00290 -0.00013
Cu3 -0.00179 -0.00620 0.01231
Cu4 -0.00259 0.00491 0.00157
Cu5 0.00140 0.00368 -0.00024
Cu6 0.00245 -0.00077 0.00085
Cu7 -0.00101 0.00044 0.00219
Cu8 0.00109 -0.00023 -0.00071
Se1 0.00032 0.00022 0.00227
Se2 -0.00618 -0.01507 -0.00429
Se3 0.00249 0.00460 0.00067
Se4 -0.00826 -0.00189 0.01469
Se5 0.11786 -0.25372 -0.16612
Se6 -0.00139 0.01125 0.00218
Se7 0.00212 -0.00054 -0.00258
Se8 0.00369 0.00210 0.00264
Se9 -0.00642 0.00479 -0.00979
Se10 -0.00088 0.00015 -0.00167
Se11 -0.00501 0.00070 0.00113
Se12 0.00293 -0.00319 0.00419

O14 moved by -0.00001 -0.00074 0.01498
O1 -0.00063 -0.00134 -0.00006
O2 -0.00225 0.00242 0.00551
O3 -0.00125 -0.00041 -0.00089
O4 0.00208 -0.00034 -0.00077
O5 -0.00463 0.00873 0.00320
O6 -0.00164 -0.00860 0.00576
O7 0.00080 -0.00277 0.00060
O8 0.00013 -0.00037 0.00199
O9 0.00086 0.00097 0.00112
O10 0.00165 0.00648 0.00764
O11 -0.00147 0.00117 -0.00165
O12 0.00367 -0.00156 -0.00604
O13 0.00012 0.00193 -0.00215
O14 0.07288 -0.16858 -0.20110
O15 -0.00114 0.00117 0.00213
O16 0.00003 0.00026 0.00197
O17 0.00062 0.00087 0.00290
O18 -0.00172 -0.00263 -0.00111
O19 -0.00252 -0.00323 -0.00048
O20 -0.00106 -0.00191 0.00296
O21 0.00294 -0.00623 0.00479
O22 -0.00014 0.00060 0.00174
O23 -0.00070 0.00113 -0.00423
O24 0.00045 -0.00036 -0.00239
O25 -0.00157 0.00036 -0.00045
O26 -0.00011 0.00008 -0.00178
O27 -0.00128 -0.00047 0.00067
O28 -0.01088 0.01031 0.04516
O29 0.01204 0.00894 0.01833
O30 -0.00120 -0.00185 0.00238
O31 -0.00021 0.00164 0.00207
O32 0.01720 0.01217 -0.01060
Mg1 -0.00201 0.00134 0.00739
Mg2 -0.00147 -0.00030 -0.00524
Mg3 0.00048 -0.00079 0.00981
Mg4 0.00072 0.00073 -0.00489
Cu1 -0.00025 0.00055 -0.00118
Cu2 -0.00095 -0.00043 -0.00145
Cu3 0.00138 -0.00070 -0.00543
Cu4 -0.00214 -0.00134 -0.00056
Cu5 0.00044 -0.00022 0.00200
Cu6 0.00203 0.00118 0.00157
Cu7 -0.00042 0.00105 -0.00353
Cu8 0.00096 -0.00103 -0.00182
Se1 0.00069 -0.00126 -0.00249
Se2 0.00013 -0.00219 0.00785
Se3 0.00313 0.00273 0.00279
Se4 0.00419 0.00200 -0.02253
Se5 -0.08878 0.13437 0.15116
Se6 0.00414 -0.00150 -0.00083
Se7 -0.00216 0.00097 -0.00071
Se8 0.00302 0.00106 -0.00280
Se9 0.00062 0.00492 -0.00044
Se10 -0.00402 -0.00145 -0.00396
Se11 0.00489 0.00121 0.00164
Se12 -0.00569 0.00053 -0.00357

O14 moved by 0.00001 0.00074 -0.01498
O1 -0.00318 0.00075 0.00051
O2 0.00771 -0.00381 -0.00198
O3 -0.00419 0.00186 -0.00264
O4 0.00174 0.00090 0.00032
O5 0.00731 -0.00626 0.00054
O6 0.00512 0.00797 -0.00534
O7 0.00029 -0.00315 -0.00302
O8 -0.00099 0.00025 -0.00042
O9 0.00000 -0.00085 -0.00271
O10 -0.00282 -0.00075 -0.00542
O11 -0.00211 -0.00067 0.00130
O12 -0.00649 -0.00087 0.00229
O13 -0.00066 -0.00657 0.00416
O14 -0.07709 0.18007 0.20673
O15 -0.00138 0.00094 -0.00220
O16 0.00085 0.00151 -0.00054
O17 0.00099 0.00163 -0.00503
O18 0.00063 0.00490 0.00026
O19 -0.00090 -0.00115 0.00265
O20 0.00091 -0.00382 -0.00009
O21 -0.00045 0.00428 -0.00486
O22 -0.00072 -0.00236 -0.00318
O23 0.00126 0.00354 0.00224
O24 -0.00051 -0.00067 0.00195
O25 -0.00065 -0.00018 -0.00222
O26 0.00191 0.00083 0.00151
O27 -0.00051 -0.00045 -0.00032
O28 0.01354 -0.01128 -0.04431
O29 -0.01081 -0.01096 -0.01706
O30 -0.00042 -0.00065 -0.00026
O31 0.00034 0.00411 -0.00497
O32 -0.01402 -0.00794 0.00860
Mg1 0.00203 -0.00136 -0.00742
Mg2 0.00152 0.00031 0.00529
Mg3 -0.00058 0.00078 -0.00980
Mg4 -0.00074 -0.00077 0.00492
Cu1 0.00192 -0.00221 0.00304
Cu2 -0.00072 0.00209 -0.00037
Cu3 -0.00152 -0.00004 0.00563
Cu4 -0.00128 0.00090 0.00011
Cu5 -0.00033 0.00095 -0.00143
Cu6 0.00141 -0.00069 -0.00110
Cu7 -0.00175 0.00065 0.00545
Cu8 0.00122 -0.00068 -0.00005
Se1 0.00068 0.00105 0.00127
Se2 -0.00434 -0.00219 -0.00557
Se3 0.00323 0.00051 -0.00067
Se4 -0.01130 -0.00424 0.02181
Se5 0.08694 -0.14722 -0.15818
Se6 0.00007 0.00587 -0.00149
Se7 0.00081 -0.00076 0.00191
Se8 0.00386 0.00117 0.00384
Se9 0.00220 -0.00098 0.00041
Se10 0.00273 -0.00149 0.00192
Se11 -0.00363 0.00169 0.00044
Se12 0.00286 -0.00447 0.00355

O15 moved by 0.01500 0.00001 0.00001
O1 -0.00162 -0.00278 -0.00025
O2 0.00134 -0.00065 0.00167
O3 0.00642 -0.00728 0.00554
O4 0.00326 -0.00014 -0.00043
O5 0.00134 0.00123 0.00172
O6 0.00388 -0.00120 0.00243
O7 -0.03281 0.01013 -0.01475
O8 0.00327 -0.00944 0.00584
O9 0.01451 0.00182 0.00384
O10 -0.00054 0.00223 -0.00006
O11 -0.00183 0.00031 0.00062
O12 -0.00162 -0.00099 -0.00158
O13 -0.00034 -0.00131 0.00097
O14 -0.00005 0.00044 0.00033
O15 -0.14073 0.10072 -0.04966
O16 0.00090 -0.00169 -0.00053
O17 -0.00067 -0.00040 -0.00234
O18 -0.00102 0.00112 -0.00083
O19 -0.00157 -0.00221 0.00176
O20 0.00025 0.00150 0.00417
O21 0.00123 -0.00125 -0.00024
O22 0.00604 0.00006 -0.00295
O23 0.00035 0.00185 -0.00008
O24 -0.00012 0.00040 0.00152
O25 -0.01487 0.00592 0.00667
O26 0.00113 0.00002 0.00195
O27 0.00392 0.00275 -0.00378
O28 0.00116 -0.00011 0.00107
O29 -0.00086 -0.00255 -0.00032
O30 0.00155 0.00177 -0.00522
O31 0.00064 0.00176 -0.00223
O32 0.00170 0.00219 -0.00080
Mg1 -0.00006 -0.00025 -0.00146
Mg2 0.00075 -0.00244 0.00200
Mg3 -0.00004 -0.00044 -0.00010
Mg4 0.02041 0.02030 -0.00731
Cu1 0.00178 0.00137 0.00134
Cu2 -0.00020 0.00084 -0.00191
Cu3 -0.00003 0.00026 -0.00062
Cu4 -0.00190 -0.00036 -0.00028
Cu5 0.00075 0.00004 -0.00066
Cu6 0.00185 0.00073 0.00006
Cu7 -0.00083 0.00081 0.00093
Cu8 -0.00252 0.00037 -0.00765
Se1 -0.01180 0.00048 -0.00299
Se2 -0.00269 -0.00214 -0.00031
Se3 0.00023 0.00277 -0.00687
Se4 -0.00253 0.00010 0.00056
Se5 -0.00280 -0.00166 -0.00150
Se6 0.00353 0.00143 0.00076
Se7 -0.00398 0.00403 -0.00017
Se8 0.15024 -0.13286 0.07025
Se9 0.00039 0.00145 0.00181
Se10 -0.00863 -0.00262 -0.00201
Se11 0.00270 0.00150 -0.00031
Se12 0.00114 0.00208 0.00239

O15 moved by -0.01500 -0.00001 -0.00001
O1 -0.00220 0.00220 0.00072
O2 0.00411 -0.00074 0.00184
O3 -0.01186 0.00870 -0.00906
O4 0.00056 0.00073 -0.00004
O5 0.00139 0.00116 0.00202
O6 -0.00030 0.00069 -0.00210
O7 0.03416 -0.01604 0.01269
O8 -0.00411 0.00924 -0.00419
O9 -0.01365 -0.00188 -0.00537
O10 -0.00054 0.00369 0.00248
O11 -0.00175 0.00021 -0.00097
O12 -0.00110 -0.00142 -0.00218
O13 -0.00020 -0.00331 0.00100
O14 0.00011 0.00057 0.00009
O15 0.13747 -0.10198 0.05148
O16 -0.00004 0.00341 0.00195
O17 0.00228 0.00295 0.00025
O18 -0.00009 0.00116 -0.00008
O19 -0.00185 -0.00216 0.00041
O20 -0.00037 -0.00719 -0.00126
O21 0.00130 -0.00086 0.00032
O22 -0.00667 -0.00174 0.00147
O23 0.00019 0.00279 -0.00192
O24 0.00007 -0.00141 -0.00197
O25 0.01285 -0.00595 -0.00934
O26 0.00067 0.00089 -0.00228
O27 -0.00560 -0.00357 0.00393
O28 0.00107 -0.00007 0.00161
O29 0.00197 0.00027 0.00122
O30 -0.00319 -0.00431 0.00738
O31 -0.00052 0.00397 -0.00063
O32 0.00172 0.00217 -0.00135
Mg1 0.00007 0.00024 0.00147
Mg2 -0.00068 0.00240 -0.00200
Mg3 0.00003 0.00044 0.00011
Mg4 -0.02037 -0.02123 0.00767
Cu1 -0.00013 -0.00300 0.00046
Cu2 -0.00147 0.00079 0.00008
Cu3 -0.00008 -0.00097 0.00006
Cu4 -0.00154 -0.00013 -0.00019
Cu5 -0.00064 0.00067 0.00124
Cu6 0.00158 -0.00024 0.00042
Cu7 -0.00136 0.00093 0.00095
Cu8 0.00468 -0.00207 0.00565
Se1 0.01309 -0.00077 0.00171
Se2 -0.00153 -0.00220 0.00262
Se3 0.00605 0.00047 0.00895
Se4 -0.00436 -0.00232 -0.00159
Se5 -0.00356 -0.00156 -0.00063
Se6 0.00071 0.00292 -0.00297
Se7 0.00260 -0.00380 0.00140
Se8 -0.14338 0.13970 -0.07168
Se9 0.00246 0.00251 -0.00174
Se10 0.00737 -0.00031 -0.00005
Se11 -0.00145 0.00140 0.00238
Se12 -0.00395 -0.00602 -0.00245

O15 moved by -0.00087 0.01498 0.00001
O1 -0.00404 0.00494 0.00284
O2 0.00316 -0.00049 0.00239
O3 -0.01297 0.00780 -0.00858
O4 0.00286 -0.00070 -0.00217
O5 0.00182 0.00047 0.00165
O6 -0.00048 0.00162 -0.00261
O7 0.00833 0.04611 -0.00089
O8 -0.01303 0.01677 -0.01150
O9 0.00896 0.00017 0.00115
O10 0.00005 0.00534 0.00332
O11 -0.00161 0.00016 -0.00080
O12 -0.00105 -0.00160 -0.00235
O13 -0.00041 -0.00462 0.00099
O14 -0.00006 0.00113 0.00035
O15 0.11559 -0.40867 0.15738
O16 0.00076 0.00842 0.00437
O17 0.00078 0.01792 0.01010
O18 -0.00186 0.00062 -0.00302
O19 0.00000 0.00128 -0.00187
O20 0.00057 -0.00416 0.00361
O21 0.00106 0.00389 -0.00153
O22 -0.00190 -0.00851 -0.00191
O23 0.00040 0.00420 -0.00235
O24 0.00060 -0.00508 -0.00583
O25 -0.00046 0.00156 -0.03613
O26 0.00058 0.00186 -0.00435
O27 -0.00508 -0.00409 0.00458
O28 0.00045 0.00075 0.00131
O29 0.00390 0.00097 0.00380
O30 0.00381 0.00065 -0.00857
O31 0.00109 0.00564 -0.00162
O32 0.00202 0.00263 -0.00175
Mg1 -0.00106 -0.00037 0.00230
Mg2 -0.01098 -0.00198 -0.00661
Mg3 0.00033 0.00207 0.00033
Mg4 0.01435 0.02487 -0.00547
Cu1 0.00070 -0.00829 0.00190
Cu2 -0.00070 0.00334 0.00178
Cu3 -0.00013 -0.00173 -0.00001
Cu4 -0.00167 0.00035 0.00030
Cu5 -0.00003 0.00115 0.00197
Cu6 0.00136 -0.00120 0.00026
Cu7 -0.00126 -0.00193 0.00035
Cu8 0.00613 0.00031 0.00708
Se1 0.00590 0.01342 -0.00038
Se2 -0.00131 -0.00287 0.00382
Se3 0.01172 -0.00206 0.01935
Se4 -0.00171 -0.00791 -0.00143
Se5 -0.00321 -0.00270 -0.00042
Se6 -0.00012 0.00477 -0.00312
Se7 0.00467 -0.00979 0.00217
Se8 -0.14355 0.30026 -0.11762
Se9 0.00078 -0.00065 0.00477
Se10 0.00668 -0.00101 0.00159
Se11 -0.00002 0.00002 -0.00006
Se12 -0.00075 -0.00506 -0.01289

O15 moved by 0.00087 -0.01498 -0.00001
O1 0.00028 -0.00557 -0.00241
O2 0.00230 -0.00092 0.00112
O3 0.00754 -0.00642 0.00507
O4 0.00097 0.00128 0.00170
O5 0.00090 0.00194 0.00210
O6 0.00406 -0.00213 0.00294
O7 -0.00738 -0.05013 -0.00184
O8 0.01232 -0.01711 0.01333
O9 -0.00812 0.00005 -0.00272
O10 -0.00116 0.00055 -0.00090
O11 -0.00197 0.00035 0.00044
O12 -0.00167 -0.00080 -0.00141
O13 -0.00012 -0.00002 0.00099
O14 0.00012 -0.00013 0.00007
O15 -0.10330 0.39061 -0.14588
O16 0.00012 -0.00668 -0.00291
O17 0.00078 -0.01588 -0.01242
O18 0.00075 0.00166 0.00209
O19 -0.00343 -0.00564 0.00401
O20 -0.00070 -0.00163 -0.00075
O21 0.00145 -0.00603 0.00162
O22 0.00106 0.00679 0.00054
O23 0.00014 0.00044 0.00035
O24 -0.00066 0.00405 0.00532
O25 -0.00179 -0.00144 0.03324
O26 0.00122 -0.00096 0.00408
O27 0.00331 0.00318 -0.00423
O28 0.00176 -0.00093 0.00139
O29 -0.00285 -0.00325 -0.00294
O30 -0.00541 -0.00306 0.01058
O31 -0.00091 0.00009 -0.00127
O32 0.00140 0.00171 -0.00040
Mg1 0.00106 0.00038 -0.00227
Mg2 0.01086 0.00208 0.00654
Mg3 -0.00032 -0.00207 -0.00029
Mg4 -0.01642 -0.02815 0.00692
Cu1 0.00102 0.00666 -0.00006
Cu2 -0.00098 -0.00170 -0.00357
Cu3 0.00003 0.00101 -0.00054
Cu4 -0.00177 -0.00084 -0.00076
Cu5 0.00013 -0.00045 -0.00137
Cu6 0.00206 0.00169 0.00024
Cu7 -0.00092 0.00362 0.00151
Cu8 -0.00394 -0.00209 -0.00896
Se1 -0.00456 -0.01370 -0.00093
Se2 -0.00292 -0.00149 -0.00152
Se3 -0.00526 0.00522 -0.01711
Se4 -0.00513 0.00571 0.00035
Se5 -0.00315 -0.00049 -0.00172
Se6 0.00431 -0.00044 0.00080
Se7 -0.00604 0.00999 -0.00095
Se8 0.13771 -0.27570 0.10599
Se9 0.00205 0.00460 -0.00468
Se10 -0.00799 -0.00186 -0.00363
Se11 0.00124 0.00289 0.00212
Se12 -0.00213 0.00116 0.01299

O15 moved by -0.00001 -0.00074 0.01498
O1 -0.00188 0.00293 0.00125
O2 0.00160 0.00060 0.00223
O3 0.00221 -0.00301 0.00111
O4 0.00112 0.00018 0.00257
O5 0.00057 0.00190 0.00392
O6 0.00227 -0.00104 0.00207
O7 -0.01540 -0.01115 -0.01448
O8 0.00858 -0.01637 0.00780
O9 -0.00257 0.00127 -0.00441
O10 -0.00061 0.00196 -0.00108
O11 -0.00155 0.00044 0.00237
O12 -0.00219 -0.00061 0.00028
O13 -0.00048 -0.00259 0.00305
O14 -0.00049 0.00151 0.00243
O15 -0.05531 0.16661 -0.13057
O16 0.00064 -0.00435 -0.00248
O17 0.00129 0.00202 -0.00453
O18 0.00068 0.00058 0.00317
O19 -0.00355 -0.00561 0.00555
O20 0.00136 0.00354 0.00400
O21 0.00099 -0.00289 -0.00150
O22 0.00117 0.00071 -0.00291
O23 -0.00017 0.00094 0.00164
O24 -0.00135 0.00346 0.00502
O25 0.01460 -0.01563 0.02695
O26 0.00143 -0.00022 0.00414
O27 -0.00051 -0.00052 0.00151
O28 0.00167 -0.00062 0.00142
O29 0.00247 0.00042 0.00170
O30 -0.00789 -0.00791 0.01322
O31 0.00009 0.00176 -0.00249
O32 0.00178 0.00313 0.00055
Mg1 0.00114 0.00012 -0.00462
Mg2 0.00250 0.00032 0.00667
Mg3 -0.00013 -0.00093 -0.00452
Mg4 -0.00743 -0.01099 0.01320
Cu1 0.00076 0.00082 0.00105
Cu2 -0.00090 -0.00008 -0.00114
Cu3 -0.00018 -0.00017 -0.00144
Cu4 -0.00103 -0.00066 -0.00252
Cu5 0.00027 0.00009 -0.00307
Cu6 0.00173 0.00083 -0.00053
Cu7 -0.00085 0.00106 0.00205
Cu8 -0.00347 -0.00098 -0.00565
Se1 0.00077 0.00012 0.00385
Se2 -0.00260 -0.00194 -0.00327
Se3 -0.00363 0.00165 -0.01516
Se4 -0.00309 0.00070 0.00194
Se5 -0.00274 -0.00314 -0.00358
Se6 0.00296 0.00140 -0.00458
Se7 -0.00492 0.00780 -0.00012
Se8 0.07639 -0.11679 0.09137
Se9 0.00097 0.00498 -0.00506
Se10 -0.00425 -0.00124 -0.00173
Se11 0.00244 0.00146 -0.00109
Se12 -0.00526 -0.00588 0.00445

O15 moved by 0.00001 0.00074 -0.01498
O1 -0.00193 -0.00358 -0.00080
O2 0.00387 -0.00196 0.00130
O3 -0.00757 0.00433 -0.00454
O4 0.00265 0.00041 -0.00301
O5 0.00214 0.00051 -0.00015
O6 0.00134 0.00051 -0.00169
O7 0.01657 0.00511 0.01213
O8 -0.00930 0.01594 -0.00609
O9 0.00352 -0.00111 0.00285
O10 -0.00048 0.00396 0.00348
O11 -0.00203 0.00006 -0.00272
O12 -0.00053 -0.00180 -0.00403
O13 -0.00005 -0.00207 -0.00104
O14 0.00054 -0.00048 -0.00198
O15 0.05546 -0.16917 0.13136
O16 0.00022 0.00604 0.00388
O17 0.00032 0.00059 0.00248
O18 -0.00177 0.00170 -0.00406
O19 0.00017 0.00137 -0.00348
O20 -0.00143 -0.00914 -0.00109
O21 0.00153 0.00078 0.00154
O22 -0.00205 -0.00244 0.00147
O23 0.00070 0.00370 -0.00363
O24 0.00131 -0.00453 -0.00553
O25 -0.01726 0.01661 -0.03060
O26 0.00037 0.00113 -0.00447
O27 -0.00128 -0.00039 -0.00110
O28 0.00056 0.00044 0.00124
O29 -0.00140 -0.00272 -0.00078
O30 0.00605 0.00522 -0.01085
O31 0.00004 0.00395 -0.00038
O32 0.00165 0.00125 -0.00269
Mg1 -0.00116 -0.00013 0.00461
Mg2 -0.00244 -0.00029 -0.00661
Mg3 0.00014 0.00095 0.00451
Mg4 0.00720 0.01043 -0.01320
Cu1 0.00090 -0.00244 0.00075
Cu2 -0.00077 0.00171 -0.00076
Cu3 0.00007 -0.00053 0.00085
Cu4 -0.00239 0.00017 0.00202
Cu5 -0.00017 0.00063 0.00366
Cu6 0.00170 -0.00036 0.00100
Cu7 -0.00133 0.00064 -0.00017
Cu8 0.00558 -0.00078 0.00373
Se1 0.00063 -0.00037 -0.00511
Se2 -0.00161 -0.00240 0.00558
Se3 0.01013 0.00158 0.01734
Se4 -0.00380 -0.00293 -0.00294
Se5 -0.00361 -0.00010 0.00144
Se6 0.00123 0.00295 0.00222
Se7 0.00354 -0.00756 0.00137
Se8 -0.07186 0.12397 -0.09044
Se9 0.00186 -0.00102 0.00508
Se10 0.00292 -0.00165 -0.00037
Se11 -0.00120 0.00145 0.00316
Se12 0.00251 0.00185 -0.00476

O16 moved by 0.01500 0.00001 0.00001
O1 -0.00219 -0.00010 0.00030
O2 0.00241 0.00052 0.00018
O3 -0.00190 0.00059 -0.00171
O4 0.00176 0.00101 -0.00027
O5 0.00130 0.00104 0.00190
O6 0.00186 -0.00022 -0.00052
O7 0.00185 0.00033 0.00105
O8 -0.02246 -0.01851 -0.01563
O9 0.00029 0.00064 -0.00116
O10 0.01339 0.00214 0.00398
O11 -0.00241 0.00041 -0.00052
O12 -0.00087 -0.00225 -0.00316
O13 -0.00037 -0.00250 0.00097
O14 -0.00016 0.00035 -0.00019
O15 -0.00078 0.00140 0.00021
O16 -0.07382 -0.04694 -0.02666
O17 0.00120 0.00016 0.00019
O18 0.00097 0.00251 0.00069
O19 -0.00175 -0.00223 0.00108
O20 -0.00055 -0.00217 0.00147
O21 0.00770 -0.00212 0.00157
O22 -0.00054 -0.00076 -0.00057
O23 0.00040 0.00297 -0.00083
O24 0.00003 -0.00041 0.00007
O25 -0.00098 0.00008 -0.00050
O26 -0.01393 -0.01161 -0.00929
O27 -0.00098 -0.00051 -0.00015
O28 0.00506 -0.00115 -0.00275
O29 0.00086 -0.00110 0.00078
O30 -0.00036 -0.00036 0.00068
O31 0.00152 0.00057 -0.00629
O32 0.00162 0.00237 -0.00133
Mg1 0.00019 -0.00016 0.00027
Mg2 0.00883 -0.00564 -0.00219
Mg3 -0.00036 0.00034 -0.00052
Mg4 -0.00115 0.00067 0.00093
Cu1 -0.00011 -0.00093 0.00024
Cu2 -0.00125 0.00018 -0.00112
Cu3 -0.00032 -0.00037 -0.00005
Cu4 -0.00170 -0.00034 -0.00022
Cu5 0.00009 0.00016 0.00027
Cu6 0.00177 0.00021 0.00028
Cu7 -0.00074 0.00035 0.00126
Cu8 0.00139 0.00001 0.00027
Se1 0.00149 -0.00076 -0.00038
Se2 -0.00073 -0.00295 0.00162
Se3 0.00289 0.00172 0.00071
Se4 -0.01218 0.00222 -0.00483
Se5 -0.00208 -0.00198 0.00042
Se6 0.00245 0.00253 -0.00102
Se7 0.07944 0.08418 0.05866
Se8 0.00242 0.00044 0.00000
Se9 0.00019 -0.00046 -0.00063
Se10 -0.00166 -0.00078 -0.00019
Se11 0.00392 -0.00114 0.00379
Se12 -0.00095 -0.00164 -0.00117

O16 moved by -0.01500 -0.00001 -0.00001
O1 -0.00163 -0.00047 0.00015
O2 0.00308 -0.00196 0.00338
O3 -0.00356 0.00079 -0.00181
O4 0.00207 -0.00042 -0.00017
O5 0.00141 0.00136 0.00185
O6 0.00172 -0.00030 0.00085
O7 -0.00077 -0.00629 -0.00349
O8 0.02159 0.01875 0.01712
O9 0.00056 -0.00050 -0.00042
O10 -0.01452 0.00361 -0.00167
O11 -0.00116 0.00010 0.00019
O12 -0.00186 -0.00016 -0.00063
O13 -0.00017 -0.00216 0.00102
O14 0.00021 0.00069 0.00065
O15 -0.00172 0.00070 -0.00024
O16 0.07687 0.05075 0.02943
O17 0.00044 0.00239 -0.00232
O18 -0.00206 -0.00024 -0.00159
O19 -0.00168 -0.00215 0.00107
O20 0.00044 -0.00356 0.00141
O21 -0.00501 0.00012 -0.00155
O22 -0.00032 -0.00099 -0.00086
O23 0.00013 0.00171 -0.00118
O24 -0.00008 -0.00062 -0.00053
O25 -0.00124 0.00009 -0.00219
O26 0.01577 0.01243 0.00886
O27 -0.00083 -0.00041 0.00048
O28 -0.00291 0.00099 0.00569
O29 0.00025 -0.00116 0.00012
O30 -0.00125 -0.00215 0.00143
O31 -0.00139 0.00513 0.00336
O32 0.00180 0.00198 -0.00081
Mg1 -0.00018 0.00016 -0.00026
Mg2 -0.00890 0.00527 0.00203
Mg3 0.00034 -0.00035 0.00053
Mg4 0.00111 -0.00073 -0.00095
Cu1 0.00178 -0.00070 0.00159
Cu2 -0.00042 0.00147 -0.00070
Cu3 0.00022 -0.00034 -0.00052
Cu4 -0.00173 -0.00015 -0.00026
Cu5 0.00001 0.00055 0.00031
Cu6 0.00165 0.00028 0.00021
Cu7 -0.00144 0.00136 0.00065
Cu8 0.00080 -0.00177 -0.00215
Se1 -0.00010 0.00053 -0.00084
Se2 -0.00337 -0.00141 0.00084
Se3 0.00346 0.00152 0.00144
Se4 0.00508 -0.00451 0.00384
Se5 -0.00433 -0.00121 -0.00267
Se6 0.00177 0.00182 -0.00128
Se7 -0.08274 -0.08568 -0.05850
Se8 0.00444 0.00182 0.00102
Se9 0.00258 0.00441 0.00064
Se10 0.00042 -0.00210 -0.00187
Se11 -0.00275 0.00405 -0.00183
Se12 -0.00190 -0.00235 0.00112

O16 moved by -0.00087 0.01498 0.00001
O1 -0.00166 -0.00077 0.00068
O2 0.00631 0.00232 -0.00052
O3 -0.00459 0.00119 -0.00095
O4 0.00166 0.00194 0.00010
O5 0.00096 0.00230 0.00341
O6 0.00200 -0.00097 0.00315
O7 0.01071 0.00962 0.00773
O8 -0.01228 0.03517 0.00431
O9 -0.00007 0.00081 -0.00158
O10 -0.01316 0.00313 0.00016
O11 -0.00093 0.00656 -0.00413
O12 -0.00245 0.00087 0.00206
O13 -0.00038 -0.00098 0.00109
O14 0.00074 -0.00141 -0.00047
O15 -0.00383 0.00843 -0.00487
O16 -0.04731 -0.41187 -0.23211
O17 0.00044 0.00066 -0.00294
O18 -0.00015 0.00306 0.00121
O19 -0.00175 -0.00222 0.00136
O20 -0.00029 0.00414 -0.00284
O21 0.00173 -0.00859 0.00113
O22 -0.00031 0.00270 0.00009
O23 0.00030 -0.00458 0.00132
O24 -0.00029 0.00110 0.00132
O25 -0.00097 0.00097 0.00190
O26 -0.00582 -0.00960 0.03246
O27 -0.00030 0.00027 0.00143
O28 0.00239 -0.00162 -0.00569
O29 0.00038 -0.00137 0.00074
O30 -0.00290 0.00000 0.00101
O31 -0.00376 0.00520 0.00900
O32 0.00085 0.00200 -0.00127
Mg1 -0.00004 0.00163 0.00010
Mg2 -0.00186 -0.00274 -0.00559
Mg3 0.00139 -0.00014 -0.00238
Mg4 0.00726 0.00007 0.00599
Cu1 0.00060 0.00057 0.00011
Cu2 -0.00130 -0.00181 -0.00059
Cu3 0.00008 0.00029 -0.00086
Cu4 -0.00086 -0.00094 -0.00034
Cu5 -0.00019 -0.00102 -0.00029
Cu6 0.00176 0.00071 -0.00059
Cu7 0.00054 0.00309 -0.00144
Cu8 -0.00075 -0.00538 -0.00282
Se1 0.00036 -0.00308 -0.00010
Se2 -0.01105 -0.00023 -0.01698
Se3 0.00302 0.00086 -0.00155
Se4 -0.00404 0.01060 0.00268
Se5 -0.00089 0.00010 0.00290
Se6 0.00197 -0.00028 -0.00288
Se7 0.07777 0.37225 0.19971
Se8 0.00157 -0.00878 -0.00048
Se9 0.00274 0.00050 -0.00033
Se10 0.00101 -0.00488 -0.00572
Se11 -0.00241 -0.00721 0.01270
Se12 -0.00195 -0.00264 0.00045

O16 moved by 0.00087 -0.01498 -0.00001
O1 -0.00216 0.00020 -0.00021
O2 -0.00099 -0.00376 0.00409
O3 -0.00089 0.00020 -0.00257
O4 0.00219 -0.00133 -0.00052
O5 0.00176 0.00010 0.00036
O6 0.00158 0.00045 -0.00281
O7 -0.00976 -0.01568 -0.01032
O8 0.01128 -0.03373 -0.00226
O9 0.00093 -0.00073 0.00001
O10 0.01226 0.00287 0.00228
O11 -0.00269 -0.00622 0.00391
O12 -0.00028 -0.00327 -0.00583
O13 -0.00015 -0.00368 0.00092
O14 -0.00070 0.00244 0.00092
O15 0.00132 -0.00634 0.00482
O16 0.04117 0.38799 0.21483
O17 0.00118 0.00183 0.00085
O18 -0.00092 -0.00076 -0.00208
O19 -0.00168 -0.00214 0.00080
O20 0.00021 -0.01013 0.00580
O21 0.00066 0.00648 -0.00109
O22 -0.00055 -0.00449 -0.00154
O23 0.00026 0.00925 -0.00327
O24 0.00024 -0.00212 -0.00176
O25 -0.00125 -0.00080 -0.00463
O26 0.00752 0.01024 -0.03280
O27 -0.00150 -0.00119 -0.00108
O28 -0.00016 0.00145 0.00830
O29 0.00072 -0.00091 0.00018
O30 0.00124 -0.00251 0.00109
O31 0.00390 0.00060 -0.01188
O32 0.00258 0.00238 -0.00088
Mg1 0.00002 -0.00164 -0.00014
Mg2 0.00282 0.00096 0.00475
Mg3 -0.00139 0.00014 0.00236
Mg4 -0.00719 0.00000 -0.00593
Cu1 0.00107 -0.00223 0.00170
Cu2 -0.00035 0.00345 -0.00122
Cu3 -0.00018 -0.00101 0.00027
Cu4 -0.00258 0.00044 -0.00016
Cu5 0.00031 0.00174 0.00087
Cu6 0.00167 -0.00023 0.00106
Cu7 -0.00270 -0.00137 0.00327
Cu8 0.00284 0.00341 0.00088
Se1 0.00100 0.00291 -0.00112
Se2 0.00681 -0.00419 0.01925
Se3 0.00335 0.00236 0.00370
Se4 -0.00277 -0.01292 -0.00365
Se5 -0.00542 -0.00337 -0.00502
Se6 0.00225 0.00464 0.00056
Se7 -0.07282 -0.34535 -0.17900
Se8 0.00531 0.01102 0.00151
Se9 0.00001 0.00343 0.00033
Se10 -0.00223 0.00201 0.00365
Se11 0.00374 0.01040 -0.01102
Se12 -0.00089 -0.00132 -0.00052

O16 moved by -0.00001 -0.00074 0.01498
O1 -0.00193 -0.00068 0.00159
O2 0.00068 -0.00115 0.00050
O3 -0.00559 0.00159 -0.00082
O4 0.00211 0.00051 -0.00038
O5 0.00107 0.00223 0.00378
O6 0.00218 -0.00067 0.00395
O7 0.00608 0.00490 0.00248
O8 -0.01689 0.00197 -0.01213
O9 0.00053 -0.00163 -0.00140
O10 -0.00462 0.00326 -0.00129
O11 -0.00287 -0.00267 0.00060
O12 -0.00318 0.00203 0.00452
O13 -0.00018 -0.00185 0.00245
O14 0.00001 0.00020 0.00148
O15 -0.00236 0.00425 -0.00278
O16 -0.02561 -0.20842 -0.18521
O17 0.00084 -0.00132 0.00068
O18 -0.00070 0.00195 0.00001
O19 -0.00187 -0.00186 0.00233
O20 -0.00009 -0.00203 -0.00234
O21 -0.00100 -0.00205 -0.00226
O22 -0.00029 -0.00022 -0.00140
O23 -0.00011 -0.00186 0.00238
O24 -0.00088 0.00108 0.00223
O25 -0.00082 0.00031 0.00132
O26 0.01039 0.01666 0.03576
O27 -0.00036 -0.00010 0.00281
O28 0.00218 -0.00021 -0.00188
O29 0.00045 -0.00190 0.00261
O30 -0.00104 -0.00077 -0.00009
O31 -0.00560 0.00963 0.01168
O32 0.00184 0.00244 -0.00045
Mg1 -0.00102 0.00075 -0.00377
Mg2 -0.00073 -0.00439 0.00474
Mg3 0.00184 -0.00031 -0.00307
Mg4 0.00164 0.00160 0.00472
Cu1 0.00046 -0.00067 -0.00027
Cu2 -0.00056 0.00038 -0.00039
Cu3 0.00022 0.00007 -0.00227
Cu4 -0.00182 -0.00036 -0.00071
Cu5 0.00043 -0.00006 -0.00042
Cu6 0.00185 0.00037 -0.00140
Cu7 0.00113 0.00344 -0.00035
Cu8 0.00098 -0.00129 -0.00072
Se1 0.00017 0.00096 -0.00110
Se2 -0.01177 -0.00021 -0.01519
Se3 0.00352 0.00027 -0.00244
Se4 -0.00519 -0.00187 0.00507
Se5 -0.00123 -0.00195 -0.00114
Se6 0.00137 0.00048 -0.00452
Se7 0.04941 0.18195 0.14958
Se8 0.00268 -0.00359 0.00044
Se9 0.00131 0.00148 0.00115
Se10 0.00152 -0.00442 -0.00611
Se11 0.00240 0.00438 0.01046
Se12 -0.00100 -0.00066 -0.00300

O16 moved by 0.00001 0.00074 -0.01498
O1 -0.00189 0.00011 -0.00113
O2 0.00477 -0.00025 0.00299
O3 0.00016 -0.00022 -0.00270
O4 0.00172 0.00007 -0.00008
O5 0.00166 0.00019 -0.00002
O6 0.00140 0.00016 -0.00364
O7 -0.00503 -0.01089 -0.00492
O8 0.01592 -0.00215 0.01365
O9 0.00034 0.00179 -0.00018
O10 0.00351 0.00269 0.00373
O11 -0.00073 0.00312 -0.00094
O12 0.00043 -0.00437 -0.00817
O13 -0.00036 -0.00280 -0.00046
O14 0.00005 0.00079 -0.00107
O15 -0.00014 -0.00216 0.00276
O16 0.02518 0.20172 0.18401
O17 0.00077 0.00388 -0.00281
O18 -0.00042 0.00032 -0.00093
O19 -0.00157 -0.00252 -0.00018
O20 -0.00003 -0.00365 0.00518
O21 0.00351 -0.00010 0.00237
O22 -0.00057 -0.00152 -0.00002
O23 0.00065 0.00646 -0.00436
O24 0.00083 -0.00210 -0.00269
O25 -0.00141 -0.00014 -0.00399
O26 -0.00849 -0.01490 -0.03491
O27 -0.00144 -0.00082 -0.00246
O28 0.00004 0.00004 0.00449
O29 0.00066 -0.00036 -0.00171
O30 -0.00057 -0.00176 0.00220
O31 0.00586 -0.00404 -0.01479
O32 0.00160 0.00193 -0.00171
Mg1 0.00101 -0.00073 0.00379
Mg2 0.00081 0.00412 -0.00478
Mg3 -0.00182 0.00030 0.00309
Mg4 -0.00166 -0.00160 -0.00477
Cu1 0.00122 -0.00096 0.00210
Cu2 -0.00112 0.00125 -0.00142
Cu3 -0.00034 -0.00078 0.00171
Cu4 -0.00162 -0.00014 0.00024
Cu5 -0.00032 0.00076 0.00102
Cu6 0.00158 0.00013 0.00189
Cu7 -0.00339 -0.00175 0.00228
Cu8 0.00120 -0.00049 -0.00117
Se1 0.00123 -0.00121 -0.00014
Se2 0.00742 -0.00411 0.01739
Se3 0.00283 0.00298 0.00459
Se4 -0.00164 -0.00031 -0.00612
Se5 -0.00511 -0.00126 -0.00094
Se6 0.00284 0.00385 0.00220
Se7 -0.04947 -0.17345 -0.14680
Se8 0.00418 0.00582 0.00054
Se9 0.00149 0.00250 -0.00110
Se10 -0.00276 0.00152 0.00403
Se11 -0.00114 -0.00163 -0.00811
Se12 -0.00185 -0.00334 0.00295

O17 moved by 0.01500 0.00001 0.00001
O1 0.01812 -0.00010 -0.03065
O2 0.00233 -0.00045 0.00144
O3 -0.00994 0.00416 -0.00071
O4 0.00215 0.00013 -0.00059
O5 0.00211 0.00166 0.00159
O6 0.00390 -0.00008 0.00132
O7 0.00068 -0.00253 -0.00083
O8 -0.00024 0.00026 0.00386
O9 0.01563 -0.01002 -0.00016
O10 -0.00005 0.00405 0.00138
O11 -0.00186 0.00033 -0.00068
O12 -0.00145 -0.00099 -0.00320
O13 0.00042 -0.00151 0.00079
O14 -0.00020 0.00022 0.00003
O15 -0.00274 0.00095 0.00044
O16 0.00081 0.00052 0.00074
O17 -0.12034 -0.06165 0.08700
O18 -0.00085 0.00111 -0.00102
O19 -0.00207 -0.00268 0.00055
O20 0.00002 -0.00295 0.00111
O21 0.00359 0.00367 -0.00664
O22 0.00001 -0.00289 -0.00105
O23 0.00071 0.00234 -0.00224
O24 -0.00019 -0.00085 -0.00062
O25 -0.00216 0.00238 -0.00002
O26 0.00092 0.00040 -0.00120
O27 -0.00117 -0.00090 0.00371
O28 0.00094 0.00040 -0.00094
O29 -0.01469 -0.01498 0.01327
O30 -0.00061 -0.00155 -0.00023
O31 0.00248 0.00317 -0.00070
O32 0.00208 0.00259 -0.00147
Mg1 -0.00065 0.00014 0.00055
Mg2 -0.00074 0.00025 0.00007
Mg3 0.00030 0.00047 0.00020
Mg4 0.01078 -0.00831 -0.01313
Cu1 0.02969 0.03483 0.01047
Cu2 -0.00071 0.00087 -0.00075
Cu3 0.00117 0.00084 0.00017
Cu4 -0.00176 -0.00032 -0.00003
Cu5 0.00011 0.00027 0.00065
Cu6 0.00257 0.00378 0.00244
Cu7 -0.00313 0.00011 -0.00099
Cu8 0.00109 -0.00115 -0.00086
Se1 -0.00345 0.00468 -0.00558
Se2 -0.00277 -0.00219 0.00350
Se3 0.00432 0.00220 0.00135
Se4 -0.00198 -0.00551 0.00236
Se5 -0.00263 -0.00203 0.00043
Se6 -0.00018 -0.00002 -0.00268
Se7 -0.00249 0.00075 0.00081
Se8 0.00407 0.00139 -0.00177
Se9 0.00117 0.00207 0.00138
Se10 -0.00204 -0.00267 -0.00239
Se11 0.00091 0.00159 0.00165
Se12 0.06799 0.04378 -0.06211

O17 moved by -0.01500 -0.00001 -0.00001
O1 -0.02147 -0.00051 0.03018
O2 0.00314 -0.00093 0.00208
O3 0.00447 -0.00299 -0.00288
O4 0.00167 0.00044 0.00014
O5 0.00064 0.00073 0.00216
O6 -0.00032 -0.00043 -0.00099
O7 0.00040 -0.00339 -0.00159
O8 -0.00063 -0.00039 -0.00228
O9 -0.01513 0.01044 -0.00136
O10 -0.00104 0.00187 0.00103
O11 -0.00172 0.00019 0.00035
O12 -0.00127 -0.00142 -0.00056
O13 -0.00096 -0.00312 0.00120
O14 0.00025 0.00082 0.00043
O15 0.00021 0.00110 -0.00051
O16 0.00005 0.00123 0.00070
O17 0.12170 0.06333 -0.08715
O18 -0.00026 0.00116 0.00012
O19 -0.00134 -0.00166 0.00162
O20 -0.00015 -0.00276 0.00176
O21 -0.00115 -0.00584 0.00685
O22 -0.00088 0.00120 -0.00038
O23 -0.00018 0.00230 0.00024
O24 0.00013 -0.00015 0.00019
O25 -0.00006 -0.00220 -0.00266
O26 0.00088 0.00052 0.00087
O27 -0.00060 0.00000 -0.00342
O28 0.00128 -0.00058 0.00365
O29 0.01568 0.01254 -0.01235
O30 -0.00102 -0.00097 0.00235
O31 -0.00236 0.00255 -0.00217
O32 0.00135 0.00178 -0.00067
Mg1 0.00066 -0.00015 -0.00056
Mg2 0.00075 -0.00026 -0.00007
Mg3 -0.00029 -0.00045 -0.00024
Mg4 -0.01064 0.00852 0.01363
Cu1 -0.02764 -0.03684 -0.00863
Cu2 -0.00096 0.00077 -0.00106
Cu3 -0.00127 -0.00153 -0.00076
Cu4 -0.00167 -0.00017 -0.00045
Cu5 0.00000 0.00044 -0.00008
Cu6 0.00089 -0.00319 -0.00202
Cu7 0.00101 0.00161 0.00286
Cu8 0.00110 -0.00057 -0.00101
Se1 0.00480 -0.00498 0.00437
Se2 -0.00145 -0.00215 -0.00119
Se3 0.00201 0.00099 0.00080
Se4 -0.00491 0.00332 -0.00342
Se5 -0.00372 -0.00122 -0.00259
Se6 0.00438 0.00437 0.00042
Se7 0.00112 -0.00053 0.00041
Se8 0.00278 0.00086 0.00279
Se9 0.00167 0.00191 -0.00133
Se10 0.00085 -0.00023 0.00035
Se11 0.00032 0.00129 0.00041
Se12 -0.07107 -0.04664 0.06046

O17 moved by -0.00087 0.01498 0.00001
O1 -0.00945 -0.03209 0.01371
O2 0.00222 -0.00011 0.00153
O3 -0.00719 -0.00231 -0.00179
O4 0.00180 0.00003 -0.00029
O5 0.00202 0.00095 0.00092
O6 0.00357 0.00111 0.00065
O7 0.00250 0.00358 -0.00088
O8 0.00118 -0.00299 0.00243
O9 -0.00467 -0.00021 0.00057
O10 0.00013 0.00428 0.00136
O11 -0.00182 0.00068 -0.00038
O12 -0.00040 -0.00220 -0.00298
O13 0.00029 -0.00044 0.00053
O14 -0.00031 -0.00053 -0.00019
O15 -0.00286 0.01814 0.00158
O16 -0.00070 0.00025 -0.00191
O17 -0.05362 -0.24835 0.03582
O18 -0.00069 0.00087 -0.00076
O19 -0.00108 0.00055 0.00123
O20 0.00001 -0.00221 0.00175
O21 0.00414 0.00070 -0.00601
O22 0.00044 0.00057 -0.00014
O23 0.00004 0.00147 -0.00009
O24 -0.00035 0.00106 -0.00073
O25 -0.00314 0.00480 -0.00259
O26 0.00103 0.00019 -0.00112
O27 -0.00114 -0.00015 -0.00019
O28 0.00120 0.00028 -0.00090
O29 -0.01216 -0.01594 -0.00786
O30 -0.00111 -0.00168 0.00191
O31 0.00173 0.00595 -0.00017
O32 0.00215 0.00282 -0.00132
Mg1 0.00020 -0.00132 -0.00047
Mg2 -0.00052 -0.00228 0.00002
Mg3 0.00006 -0.00017 0.00324
Mg4 -0.01090 0.02691 0.02216
Cu1 0.03755 0.10995 0.03038
Cu2 -0.00078 0.00042 -0.00106
Cu3 0.00362 0.00298 0.00120
Cu4 -0.00173 -0.00050 -0.00013
Cu5 0.00002 0.00025 0.00052
Cu6 0.00276 0.00284 0.00271
Cu7 -0.00177 0.00126 0.00027
Cu8 0.00066 -0.00071 -0.00165
Se1 -0.00246 -0.00116 -0.00059
Se2 -0.00245 -0.00030 0.00210
Se3 0.00379 -0.00261 0.00358
Se4 -0.00326 -0.00568 0.00334
Se5 -0.00319 -0.00204 0.00013
Se6 0.00077 0.00130 -0.00033
Se7 -0.00148 0.00348 0.00326
Se8 0.00539 -0.00868 0.00220
Se9 0.00176 0.00313 0.00014
Se10 0.00061 -0.00444 -0.00222
Se11 0.00105 0.00073 0.00115
Se12 0.04656 0.13759 -0.10362

O17 moved by 0.00087 -0.01498 -0.00001
O1 0.00574 0.03096 -0.01303
O2 0.00324 -0.00126 0.00198
O3 0.00152 0.00349 -0.00185
O4 0.00202 0.00054 -0.00017
O5 0.00076 0.00142 0.00282
O6 -0.00001 -0.00164 -0.00031
O7 -0.00138 -0.00942 -0.00152
O8 -0.00210 0.00284 -0.00095
O9 0.00553 0.00026 -0.00210
O10 -0.00121 0.00166 0.00104
O11 -0.00176 -0.00016 0.00003
O12 -0.00230 -0.00023 -0.00080
O13 -0.00080 -0.00414 0.00145
O14 0.00035 0.00154 0.00064
O15 0.00032 -0.01547 -0.00144
O16 0.00157 0.00150 0.00335
O17 0.05707 0.25705 -0.03030
O18 -0.00042 0.00140 -0.00015
O19 -0.00233 -0.00492 0.00089
O20 -0.00014 -0.00350 0.00112
O21 -0.00166 -0.00281 0.00611
O22 -0.00129 -0.00228 -0.00129
O23 0.00049 0.00317 -0.00190
O24 0.00027 -0.00203 0.00027
O25 0.00092 -0.00465 -0.00008
O26 0.00077 0.00073 0.00075
O27 -0.00066 -0.00076 0.00056
O28 0.00102 -0.00046 0.00356
O29 0.01306 0.01340 0.00883
O30 -0.00051 -0.00086 0.00019
O31 -0.00160 -0.00025 -0.00269
O32 0.00128 0.00156 -0.00083
Mg1 -0.00020 0.00129 0.00047
Mg2 0.00050 0.00226 -0.00003
Mg3 -0.00004 0.00019 -0.00321
Mg4 0.01036 -0.02662 -0.02094
Cu1 -0.03959 -0.12071 -0.03184
Cu2 -0.00089 0.00121 -0.00076
Cu3 -0.00371 -0.00362 -0.00174
Cu4 -0.00170 0.00000 -0.00035
Cu5 0.00009 0.00046 0.00006
Cu6 0.00069 -0.00229 -0.00210
Cu7 -0.00032 0.00044 0.00159
Cu8 0.00152 -0.00099 -0.00024
Se1 0.00374 0.00097 -0.00071
Se2 -0.00177 -0.00401 0.00024
Se3 0.00258 0.00576 -0.00145
Se4 -0.00364 0.00345 -0.00431
Se5 -0.00316 -0.00121 -0.00226
Se6 0.00334 0.00303 -0.00197
Se7 0.00012 -0.00330 -0.00200
Se8 0.00153 0.01077 -0.00107
Se9 0.00109 0.00086 -0.00007
Se10 -0.00187 0.00151 0.00015
Se11 0.00019 0.00214 0.00091
Se12 -0.04665 -0.13831 0.09745

O17 moved by -0.00001 -0.00074 0.01498
O1 -0.02802 0.00383 0.02328
O2 0.00311 -0.00109 0.00289
O3 -0.00186 0.00390 -0.00960
O4 0.00165 0.00068 0.00104
O5 0.00379 -0.00083 0.00313
O6 0.00087 0.00143 -0.00027
O7 0.00044 -0.00251 -0.00253
O8 0.00870 0.00209 0.01434
O9 -0.00798 0.00467 -0.00489
O10 -0.00162 0.00058 0.00054
O11 -0.00155 -0.00008 0.00157
O12 -0.00365 -0.00047 0.00212
O13 -0.00110 -0.00422 0.00192
O14 -0.00024 0.00354 0.00434
O15 -0.00248 0.01139 -0.00308
O16 0.00175 -0.00094 0.00250
O17 0.08817 0.04551 -0.32981
O18 0.00014 0.00106 0.00203
O19 -0.00093 -0.00100 0.00168
O20 -0.00031 -0.00290 0.00202
O21 -0.00528 -0.01116 0.01201
O22 -0.00086 -0.00100 -0.00189
O23 -0.00009 0.00171 0.00175
O24 -0.00019 -0.00218 0.00105
O25 -0.00036 -0.00177 -0.00610
O26 0.00107 -0.00063 0.00751
O27 0.00012 -0.00037 -0.00431
O28 0.00159 -0.00121 0.00826
O29 0.00790 -0.01176 0.03962
O30 -0.00210 -0.00045 0.00398
O31 -0.00053 0.00287 -0.00477
O32 0.00144 0.00236 0.00033
Mg1 0.00034 -0.00046 -0.00273
Mg2 -0.00041 0.00127 0.00202
Mg3 0.00006 0.00287 -0.01064
Mg4 -0.01076 0.01587 0.03157
Cu1 0.01354 0.03781 0.03599
Cu2 -0.00088 0.00058 -0.00133
Cu3 -0.00160 -0.00409 -0.00103
Cu4 -0.00156 -0.00029 -0.00114
Cu5 0.00006 0.00054 -0.00116
Cu6 -0.00020 -0.00212 -0.00085
Cu7 0.00342 0.00136 0.00509
Cu8 0.00098 -0.00298 -0.00165
Se1 0.00034 -0.00362 0.00401
Se2 -0.00255 -0.00336 -0.00684
Se3 0.00254 0.00093 0.00287
Se4 -0.00494 0.00900 -0.00754
Se5 -0.00356 -0.00320 -0.00768
Se6 0.00308 0.00686 0.00095
Se7 -0.00345 0.00545 -0.00655
Se8 0.00532 -0.00216 0.00835
Se9 0.00157 0.00170 -0.00377
Se10 -0.00016 -0.00243 0.00245
Se11 0.00031 0.00203 -0.00107
Se12 -0.06313 -0.10262 0.19005

O17 moved by 0.00001 0.00074 -0.01498
O1 0.02517 -0.00450 -0.02344
O2 0.00236 -0.00029 0.00062
O3 -0.00373 -0.00264 0.00606
O4 0.00216 -0.00011 -0.00149
O5 -0.00114 0.00327 0.00063
O6 0.00272 -0.00196 0.00063
O7 0.00064 -0.00340 0.00010
O8 -0.00941 -0.00212 -0.01252
O9 0.00895 -0.00462 0.00329
O10 0.00052 0.00531 0.00185
O11 -0.00203 0.00059 -0.00190
O12 0.00095 -0.00195 -0.00589
O13 0.00057 -0.00040 0.00009
O14 0.00028 -0.00255 -0.00392
O15 -0.00005 -0.00934 0.00297
O16 -0.00087 0.00264 -0.00107
O17 -0.09259 -0.05659 0.34047
O18 -0.00125 0.00121 -0.00294
O19 -0.00249 -0.00336 0.00050
O20 0.00018 -0.00283 0.00084
O21 0.00760 0.00894 -0.01172
O22 -0.00001 -0.00076 0.00045
O23 0.00062 0.00291 -0.00373
O24 0.00013 0.00122 -0.00148
O25 -0.00185 0.00191 0.00345
O26 0.00073 0.00154 -0.00784
O27 -0.00193 -0.00055 0.00473
O28 0.00064 0.00103 -0.00557
O29 -0.00715 0.01018 -0.04033
O30 0.00046 -0.00206 -0.00186
O31 0.00068 0.00289 0.00191
O32 0.00199 0.00200 -0.00247
Mg1 -0.00033 0.00046 0.00270
Mg2 0.00041 -0.00126 -0.00198
Mg3 -0.00008 -0.00291 0.01073
Mg4 0.00919 -0.01377 -0.02886
Cu1 -0.01173 -0.03927 -0.03349
Cu2 -0.00080 0.00106 -0.00048
Cu3 0.00157 0.00352 0.00043
Cu4 -0.00187 -0.00020 0.00066
Cu5 0.00005 0.00016 0.00173
Cu6 0.00370 0.00277 0.00131
Cu7 -0.00560 0.00035 -0.00319
Cu8 0.00121 0.00124 -0.00021
Se1 0.00102 0.00344 -0.00531
Se2 -0.00168 -0.00095 0.00915
Se3 0.00380 0.00224 -0.00080
Se4 -0.00195 -0.01115 0.00651
Se5 -0.00280 -0.00001 0.00554
Se6 0.00113 -0.00258 -0.00332
Se7 0.00204 -0.00518 0.00777
Se8 0.00155 0.00441 -0.00733
Se9 0.00128 0.00227 0.00382
Se10 -0.00105 -0.00049 -0.00455
Se11 0.00092 0.00086 0.00313
Se12 0.06720 0.10936 -0.20437

O18 moved by 0.01500 0.00001 0.00001
O1 -0.00191 -0.00026 0.00071
O2 0.00356 0.00158 0.00150
O3 -0.00319 0.00093 -0.00133
O4 0.03365 -0.01414 0.00876
O5 0.00504 0.00116 -0.00331
O6 0.00194 -0.00031 0.00019
O7 0.00093 -0.00254 -0.00069
O8 0.00267 -0.00109 -0.00033
O9 0.00119 0.00001 0.00021
O10 -0.00052 0.00393 0.00133
O11 -0.00570 -0.00055 0.00148
O12 0.01767 -0.01149 0.00577
O13 0.00015 -0.00270 -0.00023
O14 -0.00107 0.00102 -0.00095
O15 -0.00172 -0.00027 0.00112
O16 0.00193 0.00130 0.00059
O17 0.00052 0.00111 -0.00038
O18 -0.27801 -0.08005 -0.15414
O19 -0.00094 -0.00081 0.00106
O20 0.00102 -0.00372 0.00011
O21 -0.00014 0.00220 0.00211
O22 -0.00012 -0.00102 -0.00083
O23 0.00098 -0.00043 -0.00141
O24 -0.00053 0.00679 0.01158
O25 -0.00119 0.00016 0.00207
O26 0.00521 -0.00201 -0.00566
O27 -0.00072 -0.00055 -0.00011
O28 0.00030 0.00086 0.00015
O29 0.00039 -0.00149 0.00141
O30 -0.01578 -0.01457 0.00778
O31 -0.00001 0.00294 -0.00115
O32 0.00123 0.00170 -0.00107
Mg1 -0.00121 0.00094 0.00040
Mg2 -0.00023 -0.00032 -0.00044
Mg3 0.00680 0.00333 -0.00521
Mg4 0.00221 -0.00154 -0.00288
Cu1 0.00092 -0.00092 0.00073
Cu2 -0.00068 0.00154 0.00064
Cu3 0.00011 -0.00032 -0.00021
Cu4 -0.00010 0.00387 0.00035
Cu5 0.04705 0.04897 0.00047
Cu6 0.00178 0.00028 -0.00015
Cu7 -0.00122 0.00070 0.00054
Cu8 -0.00047 -0.00055 -0.00183
Se1 -0.00024 0.00046 -0.00069
Se2 -0.00998 0.00320 0.00617
Se3 0.00481 -0.00249 -0.00143
Se4 -0.00195 -0.00384 0.00039
Se5 -0.00167 0.00058 -0.00063
Se6 -0.00030 0.00255 -0.00006
Se7 -0.00657 0.00060 0.00575
Se8 0.00357 0.00200 -0.00115
Se9 0.19323 0.05363 0.12385
Se10 -0.00023 -0.00132 -0.00114
Se11 -0.00082 0.00291 0.00131
Se12 -0.00162 -0.00193 -0.00113

O18 moved by -0.01500 -0.00001 -0.00001
O1 -0.00191 -0.00031 -0.00025
O2 0.00189 -0.00299 0.00205
O3 -0.00227 0.00045 -0.00219
O4 -0.03146 0.01532 -0.00976
O5 -0.00227 0.00124 0.00710
O6 0.00164 -0.00021 0.00015
O7 0.00015 -0.00338 -0.00172
O8 -0.00356 0.00097 0.00188
O9 -0.00035 0.00012 -0.00181
O10 -0.00057 0.00196 0.00109
O11 0.00214 0.00139 -0.00177
O12 -0.02024 0.00894 -0.00929
O13 -0.00069 -0.00195 0.00224
O14 0.00116 0.00014 0.00137
O15 -0.00079 0.00241 -0.00121
O16 -0.00111 0.00035 0.00081
O17 0.00111 0.00142 -0.00176
O18 0.28884 0.08176 0.16701
O19 -0.00250 -0.00357 0.00108
O20 -0.00116 -0.00196 0.00276
O21 0.00270 -0.00440 -0.00209
O22 -0.00074 -0.00071 -0.00061
O23 -0.00046 0.00505 -0.00058
O24 0.00045 -0.00786 -0.01204
O25 -0.00104 0.00002 -0.00479
O26 -0.00341 0.00286 0.00536
O27 -0.00108 -0.00036 0.00042
O28 0.00194 -0.00102 0.00260
O29 0.00071 -0.00077 -0.00054
O30 0.01459 0.01248 -0.00595
O31 0.00014 0.00277 -0.00173
O32 0.00220 0.00272 -0.00105
Mg1 0.00121 -0.00092 -0.00041
Mg2 0.00023 0.00034 0.00045
Mg3 -0.00669 -0.00317 0.00492
Mg4 -0.00223 0.00157 0.00296
Cu1 0.00075 -0.00071 0.00109
Cu2 -0.00104 -0.00006 -0.00244
Cu3 -0.00022 -0.00040 -0.00035
Cu4 -0.00336 -0.00457 -0.00091
Cu5 -0.04498 -0.04508 0.00048
Cu6 0.00165 0.00022 0.00064
Cu7 -0.00096 0.00101 0.00134
Cu8 0.00269 -0.00120 0.00004
Se1 0.00163 -0.00070 -0.00050
Se2 0.00585 -0.00751 -0.00394
Se3 0.00153 0.00580 0.00365
Se4 -0.00495 0.00169 -0.00148
Se5 -0.00467 -0.00390 -0.00158
Se6 0.00453 0.00181 -0.00224
Se7 0.00531 -0.00032 -0.00453
Se8 0.00331 0.00020 0.00220
Se9 -0.20355 -0.05332 -0.13709
Se10 -0.00100 -0.00156 -0.00091
Se11 0.00210 -0.00002 0.00073
Se12 -0.00121 -0.00205 0.00110

O18 moved by -0.00087 0.01498 0.00001
O1 -0.00197 -0.00042 -0.00001
O2 0.00334 0.00439 0.00126
O3 -0.00327 0.00117 -0.00175
O4 -0.01575 -0.01810 -0.01393
O5 0.00193 -0.00098 0.00112
O6 0.00187 0.00028 -0.00028
O7 0.00100 -0.00218 -0.00130
O8 0.00266 -0.00316 0.00187
O9 0.00031 -0.00060 -0.00122
O10 -0.00001 0.00517 0.00147
O11 -0.00023 -0.00326 0.00281
O12 -0.00799 -0.00102 -0.00590
O13 -0.00023 -0.00297 0.00127
O14 0.00074 0.01295 -0.00278
O15 -0.00125 0.00062 -0.00068
O16 0.00170 0.00281 0.00162
O17 0.00081 0.00101 -0.00118
O18 -0.06800 -0.14392 0.02155
O19 -0.00110 -0.00095 0.00100
O20 0.00029 -0.00100 0.00061
O21 -0.00006 0.00078 0.00158
O22 -0.00041 -0.00109 -0.00149
O23 0.00060 0.00430 -0.00143
O24 0.00159 0.00264 0.00922
O25 -0.00103 0.00024 -0.00021
O26 -0.00228 0.00238 0.00125
O27 -0.00093 -0.00051 -0.00050
O28 0.00086 0.00103 0.00251
O29 0.00021 -0.00141 -0.00052
O30 -0.01358 -0.01589 -0.01115
O31 0.00004 0.00325 -0.00141
O32 0.00334 0.00681 -0.00057
Mg1 -0.00039 -0.00157 -0.00077
Mg2 -0.00024 -0.00150 0.00033
Mg3 0.00166 0.01398 -0.01673
Mg4 -0.00091 0.00208 0.00004
Cu1 0.00088 -0.00108 0.00096
Cu2 -0.00149 0.00235 -0.00390
Cu3 -0.00026 -0.00051 0.00085
Cu4 -0.00157 0.00108 -0.00075
Cu5 0.05573 0.08571 -0.00171
Cu6 0.00166 -0.00015 0.00039
Cu7 -0.00117 0.00103 0.00093
Cu8 0.00144 -0.00011 -0.00030
Se1 0.00032 0.00056 0.00034
Se2 -0.00128 -0.00419 0.00199
Se3 0.00431 -0.00182 -0.00065
Se4 -0.00251 -0.00561 -0.00241
Se5 -0.00266 -0.01186 -0.00481
Se6 0.00200 0.00382 -0.00066
Se7 -0.00289 0.00176 -0.00106
Se8 0.00348 0.00053 0.00153
Se9 0.04286 0.06746 0.02312
Se10 -0.00012 -0.00191 -0.00075
Se11 -0.00092 -0.00109 0.00064
Se12 -0.00111 -0.00134 0.00055

O18 moved by 0.00087 -0.01498 -0.00001
O1 -0.00185 -0.00015 0.00047
O2 0.00214 -0.00572 0.00223
O3 -0.00218 0.00021 -0.00177
O4 0.01950 0.01870 0.01369
O5 0.00083 0.00339 0.00260
O6 0.00171 -0.00081 0.00063
O7 0.00008 -0.00375 -0.00112
O8 -0.00355 0.00309 -0.00030
O9 0.00054 0.00074 -0.00036
O10 -0.00109 0.00072 0.00093
O11 -0.00306 0.00394 -0.00308
O12 0.00526 -0.00134 0.00219
O13 -0.00031 -0.00169 0.00073
O14 -0.00074 -0.01217 0.00338
O15 -0.00127 0.00150 0.00062
O16 -0.00086 -0.00112 -0.00021
O17 0.00082 0.00152 -0.00093
O18 0.06086 0.14139 -0.02407
O19 -0.00235 -0.00344 0.00115
O20 -0.00042 -0.00475 0.00225
O21 0.00259 -0.00290 -0.00152
O22 -0.00045 -0.00065 0.00006
O23 -0.00007 0.00034 -0.00057
O24 -0.00158 -0.00368 -0.00968
O25 -0.00119 -0.00007 -0.00251
O26 0.00414 -0.00150 -0.00159
O27 -0.00087 -0.00040 0.00083
O28 0.00134 -0.00123 0.00012
O29 0.00090 -0.00085 0.00142
O30 0.01211 0.01348 0.01308
O31 0.00009 0.00246 -0.00146
O32 0.00007 -0.00245 -0.00157
Mg1 0.00040 0.00158 0.00074
Mg2 0.00025 0.00152 -0.00032
Mg3 -0.00167 -0.01375 0.01713
Mg4 0.00092 -0.00211 -0.00004
Cu1 0.00079 -0.00055 0.00086
Cu2 -0.00014 -0.00076 0.00205
Cu3 0.00016 -0.00021 -0.00144
Cu4 -0.00183 -0.00160 0.00032
Cu5 -0.05110 -0.08056 0.00256
Cu6 0.00177 0.00064 0.00009
Cu7 -0.00101 0.00069 0.00095
Cu8 0.00073 -0.00162 -0.00157
Se1 0.00106 -0.00080 -0.00156
Se2 -0.00288 -0.00020 0.00026
Se3 0.00205 0.00512 0.00282
Se4 -0.00438 0.00341 0.00144
Se5 -0.00370 0.00876 0.00270
Se6 0.00221 0.00054 -0.00164
Se7 0.00160 -0.00155 0.00231
Se8 0.00340 0.00172 -0.00048
Se9 -0.03903 -0.06340 -0.02240
Se10 -0.00111 -0.00096 -0.00132
Se11 0.00211 0.00397 0.00148
Se12 -0.00173 -0.00265 -0.00060

O18 moved by -0.00001 -0.00074 0.01498
O1 -0.00187 -0.00051 0.00109
O2 0.00247 -0.00272 0.00115
O3 -0.00311 0.00084 -0.00057
O4 0.01072 -0.01437 -0.01355
O5 -0.00980 0.00375 0.01040
O6 0.00204 -0.00037 0.00088
O7 0.00096 -0.00281 0.00029
O8 -0.00153 0.00191 0.00146
O9 0.00261 0.00014 0.00275
O10 -0.00047 0.00266 0.00152
O11 -0.00380 -0.00067 -0.00782
O12 0.01803 -0.01114 0.00070
O13 0.00060 0.00078 -0.00082
O14 -0.00017 -0.01096 -0.00087
O15 -0.00162 -0.00149 0.00348
O16 0.00150 0.00249 0.00123
O17 0.00024 0.00093 0.00143
O18 -0.15109 0.02464 -0.27383
O19 -0.00042 0.00070 0.00114
O20 -0.00007 -0.00404 0.00129
O21 0.00057 0.00216 0.00137
O22 -0.00011 -0.00055 0.00150
O23 0.00077 -0.00023 -0.00220
O24 0.00244 0.01391 0.01788
O25 -0.00133 -0.00006 0.00632
O26 0.00011 0.00094 -0.00834
O27 -0.00091 -0.00053 0.00558
O28 -0.00002 0.00147 -0.00302
O29 0.00155 -0.00204 0.00405
O30 0.01228 -0.00793 0.04040
O31 -0.00022 0.00312 -0.00016
O32 0.00068 0.00017 -0.00257
Mg1 -0.00028 0.00011 0.00213
Mg2 0.00004 0.00007 -0.00198
Mg3 -0.00279 -0.01644 0.05049
Mg4 0.00385 -0.00489 -0.00850
Cu1 0.00084 -0.00082 0.00035
Cu2 0.00029 0.00478 0.00133
Cu3 0.00027 0.00041 -0.00128
Cu4 0.00066 0.00027 0.00229
Cu5 -0.00280 -0.01057 0.01514
Cu6 0.00172 0.00023 -0.00021
Cu7 -0.00121 0.00047 -0.00008
Cu8 0.00081 -0.00069 -0.00066
Se1 0.00037 0.00124 -0.00625
Se2 -0.00560 0.00512 0.01125
Se3 0.00553 -0.00647 -0.00658
Se4 -0.00321 -0.00247 0.00131
Se5 -0.00392 0.00472 0.00737
Se6 0.00236 -0.00490 -0.00484
Se7 -0.00282 -0.00361 0.00542
Se8 0.00393 0.00359 -0.00604
Se9 0.12181 0.03041 0.15002
Se10 -0.00029 -0.00172 -0.00265
Se11 0.00183 0.00270 0.00346
Se12 -0.00243 -0.00173 -0.00367

O18 moved by 0.00001 0.00074 -0.01498
O1 -0.00194 -0.00007 -0.00063
O2 0.00298 0.00128 0.00236
O3 -0.00236 0.00054 -0.00294
O4 -0.00675 0.01506 0.01340
O5 0.01237 -0.00136 -0.00653
O6 0.00154 -0.00015 -0.00054
O7 0.00014 -0.00309 -0.00268
O8 0.00071 -0.00202 0.00013
O9 -0.00177 -0.00003 -0.00435
O10 -0.00061 0.00326 0.00091
O11 0.00027 0.00128 0.00737
O12 -0.02048 0.00858 -0.00442
O13 -0.00113 -0.00538 0.00279
O14 0.00022 0.01194 0.00126
O15 -0.00087 0.00361 -0.00355
O16 -0.00064 -0.00075 0.00021
O17 0.00138 0.00158 -0.00352
O18 0.16096 -0.01731 0.27353
O19 -0.00299 -0.00501 0.00100
O20 -0.00007 -0.00172 0.00161
O21 0.00196 -0.00429 -0.00126
O22 -0.00076 -0.00117 -0.00292
O23 -0.00023 0.00484 0.00018
O24 -0.00236 -0.01467 -0.01793
O25 -0.00090 0.00024 -0.00893
O26 0.00163 -0.00001 0.00796
O27 -0.00089 -0.00038 -0.00522
O28 0.00223 -0.00161 0.00570
O29 -0.00043 -0.00024 -0.00311
O30 -0.01466 0.00579 -0.03996
O31 0.00035 0.00260 -0.00269
O32 0.00275 0.00418 0.00041
Mg1 0.00027 -0.00010 -0.00208
Mg2 -0.00004 -0.00008 0.00194
Mg3 0.00291 0.01422 -0.04478
Mg4 -0.00391 0.00498 0.00853
Cu1 0.00083 -0.00081 0.00146
Cu2 -0.00205 -0.00323 -0.00318
Cu3 -0.00037 -0.00111 0.00071
Cu4 -0.00410 -0.00084 -0.00278
Cu5 0.00228 0.01021 -0.01406
Cu6 0.00170 0.00026 0.00070
Cu7 -0.00098 0.00126 0.00195
Cu8 0.00138 -0.00102 -0.00126
Se1 0.00103 -0.00147 0.00501
Se2 0.00142 -0.00941 -0.00882
Se3 0.00085 0.00963 0.00867
Se4 -0.00368 0.00024 -0.00239
Se5 -0.00243 -0.00794 -0.00946
Se6 0.00185 0.00918 0.00252
Se7 0.00146 0.00383 -0.00419
Se8 0.00296 -0.00139 0.00704
Se9 -0.12909 -0.02875 -0.15592
Se10 -0.00093 -0.00117 0.00058
Se11 -0.00058 0.00022 -0.00139
Se12 -0.00044 -0.00225 0.00358

O19 moved by 0.01500 0.00001 0.00001
O1 -0.00816 0.00474 0.00270
O2 0.00183 -0.00108 0.00107
O3 0.00290 -0.00343 -0.00169
O4 0.00246 0.00020 -0.00049
O5 0.00271 0.00047 0.00249
O6 0.01622 0.00370 0.00798
O7 -0.00082 -0.00551 -0.00326
O8 -0.00100 0.00096 0.00035
O9 -0.00054 0.00103 -0.00105
O10 -0.00058 0.00249 0.00100
O11 -0.00155 -0.00105 -0.00788
O12 -0.00446 0.00222 -0.00015
O13 0.01292 -0.01434 0.00275
O14 0.00013 0.00087 -0.00058
O15 -0.00112 0.00279 -0.00182
O16 0.00039 0.00084 0.00056
O17 0.00045 0.00185 -0.00025
O18 0.00022 0.00181 0.00087
O19 -0.20486 -0.14298 0.08222
O20 0.00002 -0.00367 -0.00052
O21 0.00125 -0.00075 0.00011
O22 -0.00052 -0.00174 -0.00063
O23 0.00306 0.01554 -0.00959
O24 -0.02650 0.00457 0.01545
O25 -0.02234 0.00098 -0.02015
O26 0.00069 0.00106 -0.00280
O27 0.00252 0.00081 -0.00191
O28 0.00096 0.00005 0.00042
O29 0.00007 0.00045 -0.00051
O30 -0.00045 -0.00080 0.00080
O31 0.00076 0.00272 0.00045
O32 0.00364 0.00130 -0.00134
Mg1 0.01615 0.00027 -0.00573
Mg2 0.00094 0.00107 0.00017
Mg3 -0.00110 -0.00614 -0.00185
Mg4 0.00000 -0.00143 0.00032
Cu1 0.00212 -0.00068 -0.00043
Cu2 -0.00096 0.00128 -0.00089
Cu3 -0.00048 -0.00297 -0.00033
Cu4 -0.00257 0.00023 0.00007
Cu5 0.00134 0.00202 -0.00207
Cu6 0.01443 -0.00526 -0.00542
Cu7 -0.00134 0.00033 0.00056
Cu8 0.00152 -0.00084 -0.00095
Se1 0.00263 -0.00045 0.00165
Se2 0.00027 -0.00871 0.00195
Se3 0.19968 0.13533 -0.05552
Se4 -0.00342 -0.00077 0.00015
Se5 -0.00182 -0.00063 -0.00012
Se6 0.00176 0.00789 -0.00545
Se7 -0.00106 -0.00089 0.00230
Se8 -0.00096 0.00326 0.01246
Se9 0.00044 0.00174 0.00013
Se10 -0.00960 0.00371 -0.01115
Se11 0.00091 -0.00050 0.00559
Se12 0.00078 -0.00393 -0.00004

O19 moved by -0.01500 -0.00001 -0.00001
O1 0.00434 -0.00517 -0.00217
O2 0.00362 -0.00030 0.00245
O3 -0.00830 0.00483 -0.00178
O4 0.00136 0.00037 0.00002
O5 0.00002 0.00189 0.00126
O6 -0.01227 -0.00399 -0.00750
O7 0.00190 -0.00039 0.00087
O8 0.00014 -0.00108 0.00123
O9 0.00142 -0.00093 -0.00052
O10 -0.00050 0.00343 0.00141
O11 -0.00207 0.00156 0.00753
O12 0.00173 -0.00463 -0.00361
O13 -0.01329 0.00954 -0.00080
O14 -0.00007 0.00015 0.00102
O15 -0.00140 -0.00066 0.00173
O16 0.00047 0.00090 0.00086
O17 0.00119 0.00063 -0.00188
O18 -0.00133 0.00046 -0.00178
O19 0.20295 0.14857 -0.08032
O20 -0.00015 -0.00206 0.00338
O21 0.00127 -0.00137 -0.00006
O22 -0.00034 0.00000 -0.00079
O23 -0.00255 -0.01077 0.00751
O24 0.02677 -0.00574 -0.01629
O25 0.02055 -0.00053 0.01746
O26 0.00111 -0.00013 0.00241
O27 -0.00436 -0.00176 0.00233
O28 0.00127 -0.00022 0.00224
O29 0.00104 -0.00277 0.00141
O30 -0.00117 -0.00172 0.00130
O31 -0.00064 0.00304 -0.00329
O32 -0.00018 0.00308 -0.00084
Mg1 -0.01346 0.00018 0.00399
Mg2 -0.00093 -0.00107 -0.00018
Mg3 0.00110 0.00616 0.00185
Mg4 -0.00001 0.00144 -0.00030
Cu1 -0.00048 -0.00099 0.00225
Cu2 -0.00071 0.00036 -0.00092
Cu3 0.00035 0.00224 -0.00024
Cu4 -0.00087 -0.00071 -0.00054
Cu5 -0.00122 -0.00131 0.00270
Cu6 -0.01068 0.00467 0.00514
Cu7 -0.00086 0.00138 0.00132
Cu8 0.00067 -0.00088 -0.00093
Se1 -0.00126 0.00025 -0.00293
Se2 -0.00446 0.00438 0.00035
Se3 -0.19908 -0.14190 0.06084
Se4 -0.00346 -0.00146 -0.00116
Se5 -0.00459 -0.00262 -0.00202
Se6 0.00251 -0.00345 0.00312
Se7 -0.00033 0.00111 -0.00105
Se8 0.00783 -0.00100 -0.01145
Se9 0.00239 0.00224 -0.00007
Se10 0.00833 -0.00664 0.00893
Se11 0.00033 0.00340 -0.00352
Se12 -0.00362 0.00002 -0.00001

O19 moved by -0.00087 0.01498 0.00001
O1 -0.00416 0.00096 0.00257
O2 0.00355 -0.00183 0.00137
O3 -0.00242 -0.00593 -0.00285
O4 0.00239 0.00070 -0.00014
O5 0.00182 0.00404 0.00268
O6 0.01248 -0.00061 0.00397
O7 -0.00233 -0.00705 -0.00289
O8 -0.00112 0.00141 0.00052
O9 -0.00068 0.00215 -0.00106
O10 -0.00087 0.00188 0.00117
O11 -0.00227 -0.00278 0.00165
O12 -0.00564 0.00347 0.00059
O13 -0.00425 -0.00022 0.00134
O14 -0.00011 0.00122 -0.00072
O15 -0.00129 0.00436 -0.00318
O16 0.00039 0.00082 0.00105
O17 0.00033 0.00390 0.00018
O18 0.00075 0.00240 0.00235
O19 -0.12962 -0.33691 -0.00606
O20 -0.00022 -0.00399 0.00125
O21 0.00127 -0.00062 0.00097
O22 -0.00024 -0.00100 -0.00048
O23 0.00708 0.01870 -0.01437
O24 0.01591 0.04562 0.01094
O25 0.00372 0.00891 -0.03572
O26 0.00077 0.00105 -0.00280
O27 -0.00028 -0.00014 -0.00315
O28 0.00024 0.00029 -0.00064
O29 0.00008 0.00335 -0.00124
O30 -0.00043 -0.00064 0.00128
O31 0.00005 0.00120 0.00046
O32 0.00071 0.00079 -0.00217
Mg1 -0.00366 0.01061 0.00368
Mg2 0.00169 0.00182 -0.00064
Mg3 -0.00241 -0.01232 -0.00223
Mg4 -0.00027 -0.00286 -0.00055
Cu1 0.00131 0.00075 0.00070
Cu2 -0.00106 0.00139 -0.00103
Cu3 -0.00139 -0.00244 0.00044
Cu4 -0.00166 0.00091 -0.00050
Cu5 0.00092 0.00084 -0.00482
Cu6 0.00876 0.11033 0.05298
Cu7 -0.00038 0.00018 -0.00016
Cu8 0.00150 -0.00112 -0.00118
Se1 0.00191 -0.00232 0.00202
Se2 0.00125 -0.01111 0.00158
Se3 0.10316 0.15589 -0.02491
Se4 -0.00393 0.00021 -0.00013
Se5 -0.00018 -0.00162 0.00313
Se6 0.00538 -0.00306 0.00043
Se7 -0.00074 -0.00126 0.00195
Se8 -0.00154 0.00781 0.01647
Se9 -0.00009 0.00102 -0.00076
Se10 -0.00404 0.00465 -0.00535
Se11 -0.00063 0.00349 0.00212
Se12 0.00045 -0.00730 -0.00010

O19 moved by 0.00087 -0.01498 -0.00001
O1 0.00053 -0.00136 -0.00197
O2 0.00192 0.00046 0.00216
O3 -0.00309 0.00735 -0.00065
O4 0.00141 -0.00012 -0.00032
O5 0.00085 -0.00165 0.00108
O6 -0.00888 0.00011 -0.00365
O7 0.00348 0.00123 0.00052
O8 0.00027 -0.00156 0.00106
O9 0.00155 -0.00207 -0.00052
O10 -0.00022 0.00405 0.00124
O11 -0.00134 0.00333 -0.00186
O12 0.00299 -0.00595 -0.00437
O13 0.00372 -0.00432 0.00063
O14 0.00016 -0.00021 0.00118
O15 -0.00122 -0.00235 0.00324
O16 0.00047 0.00091 0.00037
O17 0.00132 -0.00144 -0.00234
O18 -0.00191 -0.00017 -0.00333
O19 0.13767 0.33753 -0.00137
O20 0.00009 -0.00172 0.00165
O21 0.00125 -0.00150 -0.00094
O22 -0.00063 -0.00074 -0.00096
O23 -0.00645 -0.01400 0.01226
O24 -0.01680 -0.04908 -0.01203
O25 -0.00621 -0.00897 0.03408
O26 0.00104 -0.00014 0.00247
O27 -0.00156 -0.00079 0.00356
O28 0.00198 -0.00047 0.00331
O29 0.00105 -0.00568 0.00221
O30 -0.00120 -0.00189 0.00082
O31 0.00009 0.00456 -0.00335
O32 0.00270 0.00358 0.00003
Mg1 0.00353 -0.01054 -0.00362
Mg2 -0.00172 -0.00185 0.00065
Mg3 0.00247 0.01253 0.00224
Mg4 0.00027 0.00292 0.00058
Cu1 0.00032 -0.00243 0.00113
Cu2 -0.00061 0.00023 -0.00078
Cu3 0.00129 0.00176 -0.00104
Cu4 -0.00176 -0.00142 0.00002
Cu5 -0.00085 -0.00017 0.00552
Cu6 -0.00461 -0.10150 -0.04770
Cu7 -0.00181 0.00154 0.00206
Cu8 0.00067 -0.00059 -0.00070
Se1 -0.00056 0.00214 -0.00328
Se2 -0.00546 0.00692 0.00067
Se3 -0.10813 -0.16382 0.03133
Se4 -0.00295 -0.00246 -0.00087
Se5 -0.00615 -0.00161 -0.00527
Se6 -0.00118 0.00738 -0.00273
Se7 -0.00065 0.00151 -0.00072
Se8 0.00853 -0.00574 -0.01576
Se9 0.00297 0.00297 0.00084
Se10 0.00288 -0.00762 0.00336
Se11 0.00185 -0.00056 -0.00013
Se12 -0.00339 0.00348 0.00000

O19 moved by -0.00001 -0.00074 0.01498
O1 -0.00236 0.00031 -0.00560
O2 0.00404 -0.00067 0.00322
O3 -0.00483 0.00043 -0.00364
O4 0.00153 0.00053 0.00010
O5 0.00198 0.00095 0.00062
O6 0.00160 0.00052 -0.00344
O7 0.00242 -0.00131 0.00084
O8 0.00033 -0.00071 0.00183
O9 0.00065 -0.00023 -0.00039
O10 -0.00024 0.00328 0.00243
O11 -0.00502 0.00051 0.01276
O12 0.00011 -0.00280 -0.00334
O13 -0.00376 0.00067 -0.00221
O14 0.00077 -0.00049 -0.00133
O15 -0.00058 -0.00202 0.00452
O16 0.00044 0.00115 0.00197
O17 0.00030 0.00126 -0.00052
O18 -0.00063 0.00099 -0.00052
O19 0.08648 0.01707 -0.12604
O20 -0.00036 -0.00221 0.00529
O21 0.00153 -0.00174 0.00157
O22 -0.00070 -0.00107 -0.00012
O23 -0.00327 -0.00920 0.00423
O24 0.01722 0.01234 -0.00961
O25 -0.01445 -0.01761 0.02186
O26 0.00081 -0.00010 0.00230
O27 -0.00208 -0.00110 -0.00088
O28 0.00180 -0.00073 0.00413
O29 0.00057 -0.00086 -0.00093
O30 -0.00123 -0.00156 0.00243
O31 -0.00001 0.00332 -0.00132
O32 0.00150 0.00115 -0.00048
Mg1 -0.00675 0.00062 0.01217
Mg2 -0.00071 -0.00017 -0.00296
Mg3 -0.00093 0.00056 0.00126
Mg4 0.00043 0.00110 -0.00224
Cu1 0.00051 -0.00023 0.00188
Cu2 -0.00092 0.00048 -0.00161
Cu3 -0.00017 -0.00029 0.00101
Cu4 -0.00122 -0.00084 -0.00013
Cu5 -0.00086 -0.00172 -0.00029
Cu6 0.00194 0.05126 0.04035
Cu7 -0.00082 0.00083 0.00068
Cu8 0.00064 -0.00101 -0.00205
Se1 -0.00055 0.00028 -0.00118
Se2 -0.00398 0.00183 0.00092
Se3 -0.07124 -0.05655 0.06561
Se4 -0.00364 -0.00072 -0.00423
Se5 -0.00637 0.00231 -0.00274
Se6 0.00196 0.00178 0.00260
Se7 -0.00046 0.00063 -0.00195
Se8 0.00620 -0.00257 -0.01246
Se9 0.00187 0.00212 -0.00105
Se10 0.00153 -0.00425 0.00182
Se11 -0.00010 0.00520 -0.00647
Se12 -0.00089 -0.00069 0.00134

O19 moved by 0.00001 0.00074 -0.01498
O1 -0.00139 -0.00071 0.00607
O2 0.00141 -0.00072 0.00028
O3 -0.00068 0.00092 0.00013
O4 0.00229 0.00004 -0.00055
O5 0.00074 0.00148 0.00315
O6 0.00194 -0.00105 0.00379
O7 -0.00133 -0.00461 -0.00327
O8 -0.00118 0.00059 -0.00025
O9 0.00020 0.00036 -0.00120
O10 -0.00085 0.00264 -0.00003
O11 0.00156 -0.00004 -0.01336
O12 -0.00286 0.00042 -0.00040
O13 0.00320 -0.00528 0.00423
O14 -0.00073 0.00153 0.00179
O15 -0.00193 0.00413 -0.00455
O16 0.00042 0.00059 -0.00054
O17 0.00132 0.00125 -0.00159
O18 -0.00047 0.00128 -0.00036
O19 -0.09044 -0.02188 0.12975
O20 0.00024 -0.00351 -0.00247
O21 0.00099 -0.00037 -0.00151
O22 -0.00016 -0.00068 -0.00133
O23 0.00389 0.01402 -0.00632
O24 -0.01719 -0.01348 0.00931
O25 0.01190 0.01700 -0.02417
O26 0.00100 0.00102 -0.00266
O27 0.00030 0.00020 0.00118
O28 0.00040 0.00056 -0.00149
O29 0.00053 -0.00141 0.00182
O30 -0.00039 -0.00096 -0.00032
O31 0.00013 0.00241 -0.00155
O32 0.00191 0.00323 -0.00168
Mg1 0.00770 -0.00045 -0.01240
Mg2 0.00071 0.00017 0.00298
Mg3 0.00092 -0.00065 -0.00129
Mg4 -0.00043 -0.00110 0.00225
Cu1 0.00116 -0.00141 -0.00007
Cu2 -0.00075 0.00117 -0.00020
Cu3 0.00007 -0.00042 -0.00159
Cu4 -0.00222 0.00036 -0.00037
Cu5 0.00098 0.00246 0.00085
Cu6 0.00142 -0.04950 -0.04029
Cu7 -0.00136 0.00088 0.00120
Cu8 0.00155 -0.00070 0.00017
Se1 0.00193 -0.00051 -0.00001
Se2 -0.00021 -0.00619 0.00136
Se3 0.07727 0.05961 -0.06460
Se4 -0.00325 -0.00151 0.00324
Se5 0.00008 -0.00560 0.00063
Se6 0.00226 0.00251 -0.00490
Se7 -0.00092 -0.00041 0.00319
Se8 0.00068 0.00476 0.01349
Se9 0.00096 0.00185 0.00110
Se10 -0.00273 0.00135 -0.00384
Se11 0.00134 -0.00235 0.00861
Se12 -0.00190 -0.00330 -0.00139

O20 moved by 0.01500 0.00001 0.00001
O1 -0.00196 -0.00024 0.00016
O2 0.03313 -0.02906 -0.02566
O3 -0.00227 0.00059 -0.00189
O4 0.00428 -0.00206 0.00049
O5 0.00160 0.00094 0.00160
O6 0.00183 -0.00013 -0.00028
O7 0.00264 -0.00329 0.00376
O8 -0.00370 -0.00335 -0.00054
O9 0.00102 -0.00062 -0.00076
O10 0.01381 0.01342 -0.00106
O11 -0.00514 -0.00029 -0.00541
O12 -0.00166 -0.00107 -0.00187
O13 -0.00064 -0.00177 0.00069
O14 0.00188 -0.00093 -0.00082
O15 -0.00094 0.00171 0.00142
O16 -0.00006 0.00055 0.00067
O17 0.00090 0.00134 -0.00130
O18 0.00054 0.00156 -0.00043
O19 -0.00163 -0.00234 0.00077
O20 -0.12312 0.02322 0.09874
O21 0.00183 0.00000 0.00010
O22 0.00104 -0.00462 -0.00666
O23 0.00007 0.00236 0.00006
O24 0.00019 -0.00054 -0.00050
O25 -0.00111 0.00028 -0.00082
O26 0.00070 0.00118 0.00076
O27 -0.00082 -0.00056 -0.00190
O28 0.00140 -0.00120 0.00479
O29 0.00048 -0.00116 0.00017
O30 0.00161 0.00054 0.00054
O31 0.00012 0.00301 -0.00229
O32 0.00241 0.00221 -0.00113
Mg1 0.00042 0.00080 0.00090
Mg2 0.00663 0.00274 -0.00256
Mg3 -0.00002 0.00018 0.00043
Mg4 -0.00005 -0.00086 -0.00005
Cu1 0.00068 -0.00070 0.00098
Cu2 -0.00203 -0.00230 -0.00224
Cu3 -0.00011 -0.00035 0.00011
Cu4 -0.00230 -0.00055 -0.00046
Cu5 0.00032 -0.00032 -0.00081
Cu6 0.00175 0.00038 0.00034
Cu7 -0.00110 0.00082 0.00118
Cu8 0.02102 0.03471 -0.00048
Se1 0.00067 0.00242 0.00145
Se2 -0.00227 -0.00260 0.00023
Se3 0.00263 0.00179 0.00116
Se4 -0.00762 -0.00264 -0.00762
Se5 -0.00834 0.00166 0.00087
Se6 0.00264 0.00196 -0.00009
Se7 -0.00199 0.00102 0.00022
Se8 0.00184 -0.00021 -0.00070
Se9 -0.00073 0.00265 0.00107
Se10 -0.00088 -0.00159 -0.00011
Se11 0.06174 -0.03656 -0.05539
Se12 -0.00132 -0.00218 0.00017

O20 moved by -0.01500 -0.00001 -0.00001
O1 -0.00185 -0.00033 0.00030
O2 -0.02882 0.02856 0.03001
O3 -0.00319 0.00079 -0.00162
O4 -0.00046 0.00256 -0.00092
O5 0.00112 0.00147 0.00216
O6 0.00175 -0.00040 0.00063
O7 -0.00154 -0.00263 -0.00621
O8 0.00290 0.00312 0.00210
O9 -0.00017 0.00075 -0.00082
O10 -0.01467 -0.00731 0.00334
O11 0.00165 0.00080 0.00504
O12 -0.00105 -0.00134 -0.00189
O13 0.00010 -0.00288 0.00131
O14 -0.00186 0.00199 0.00128
O15 -0.00156 0.00040 -0.00145
O16 0.00093 0.00111 0.00076
O17 0.00072 0.00119 -0.00082
O18 -0.00162 0.00072 -0.00047
O19 -0.00179 -0.00204 0.00137
O20 0.12227 -0.03014 -0.09736
O21 0.00067 -0.00207 -0.00005
O22 -0.00188 0.00287 0.00515
O23 0.00047 0.00226 -0.00207
O24 -0.00023 -0.00048 0.00005
O25 -0.00112 -0.00011 -0.00186
O26 0.00111 -0.00029 -0.00108
O27 -0.00098 -0.00036 0.00223
O28 0.00079 0.00105 -0.00208
O29 0.00063 -0.00110 0.00074
O30 -0.00323 -0.00308 0.00157
O31 0.00001 0.00270 -0.00058
O32 0.00100 0.00217 -0.00100
Mg1 -0.00038 -0.00079 -0.00087
Mg2 -0.00673 -0.00276 0.00256
Mg3 0.00001 -0.00020 -0.00043
Mg4 0.00004 0.00084 0.00006
Cu1 0.00099 -0.00093 0.00084
Cu2 0.00035 0.00400 0.00043
Cu3 0.00000 -0.00036 -0.00069
Cu4 -0.00113 0.00009 -0.00010
Cu5 -0.00023 0.00104 0.00141
Cu6 0.00167 0.00012 0.00015
Cu7 -0.00108 0.00089 0.00070
Cu8 -0.01829 -0.03666 -0.00136
Se1 0.00072 -0.00265 -0.00266
Se2 -0.00194 -0.00171 0.00207
Se3 0.00371 0.00145 0.00098
Se4 0.00078 0.00036 0.00659
Se5 0.00203 -0.00495 -0.00309
Se6 0.00158 0.00238 -0.00222
Se7 0.00060 -0.00074 0.00097
Se8 0.00503 0.00245 0.00171
Se9 0.00354 0.00133 -0.00102
Se10 -0.00035 -0.00129 -0.00196
Se11 -0.05950 0.03996 0.05839
Se12 -0.00153 -0.00181 -0.00022

O20 moved by -0.00087 0.01498 0.00001
O1 -0.00201 0.00028 0.00058
O2 -0.02315 -0.01122 0.00446
O3 -0.00217 0.00004 -0.00160
O4 -0.00330 0.00650 -0.00344
O5 0.00139 0.00202 0.00219
O6 0.00186 -0.00081 0.00070
O7 -0.00210 -0.00659 -0.00407
O8 0.00084 0.00074 -0.00123
O9 -0.00021 0.00171 -0.00069
O10 0.00676 0.00646 -0.00151
O11 -0.00068 -0.02809 -0.00920
O12 -0.00307 0.00096 -0.00093
O13 -0.00001 -0.00300 0.00131
O14 -0.00086 0.00169 0.00129
O15 0.00306 0.00000 0.00616
O16 0.00115 0.00823 0.00188
O17 0.00071 0.00190 -0.00104
O18 -0.00151 0.00293 -0.00153
O19 -0.00253 -0.00336 0.00169
O20 0.03725 -0.28267 -0.12221
O21 0.00012 0.00160 -0.00094
O22 -0.00279 0.00153 0.00657
O23 0.00096 0.00711 0.00349
O24 -0.00007 -0.00082 -0.00145
O25 -0.00114 -0.00061 -0.00045
O26 0.00089 0.00642 -0.00017
O27 -0.00101 -0.00039 0.00306
O28 0.00122 0.00090 0.00228
O29 0.00064 -0.00073 0.00075
O30 -0.00066 0.00172 0.00121
O31 0.00021 0.00245 -0.00243
O32 0.00152 0.00049 -0.00069
Mg1 -0.00054 0.00171 -0.00255
Mg2 0.00451 0.02545 -0.01686
Mg3 0.00065 -0.00178 0.00062
Mg4 0.00052 -0.00253 0.00000
Cu1 0.00086 -0.00074 0.00096
Cu2 0.00311 0.00419 -0.00108
Cu3 -0.00011 -0.00047 -0.00070
Cu4 -0.00158 0.00076 0.00232
Cu5 0.00364 0.00106 -0.00063
Cu6 0.00187 0.00045 -0.00030
Cu7 -0.00108 0.00021 0.00115
Cu8 0.01838 0.08748 0.00436
Se1 0.00145 -0.00433 -0.00442
Se2 -0.00288 -0.00977 -0.00083
Se3 0.00325 0.00348 0.00076
Se4 -0.00104 -0.00602 0.00108
Se5 -0.00022 -0.00265 -0.00497
Se6 0.00142 0.00193 -0.00266
Se7 -0.00149 -0.00839 0.00085
Se8 0.00333 0.00728 -0.00155
Se9 0.00512 -0.00306 -0.00092
Se10 -0.00119 0.00003 -0.00110
Se11 -0.04802 0.19139 0.14299
Se12 -0.00132 -0.00303 -0.00057

O20 moved by 0.00087 -0.01498 -0.00001
O1 -0.00181 -0.00084 -0.00011
O2 0.02820 0.00946 -0.00104
O3 -0.00328 0.00133 -0.00191
O4 0.00717 -0.00597 0.00301
O5 0.00133 0.00039 0.00157
O6 0.00172 0.00028 -0.00033
O7 0.00327 0.00066 0.00174
O8 -0.00181 -0.00099 0.00265
O9 0.00106 -0.00157 -0.00088
O10 -0.00784 -0.00061 0.00385
O11 -0.00287 0.02781 0.00893
O12 0.00031 -0.00333 -0.00282
O13 -0.00052 -0.00166 0.00070
O14 0.00090 -0.00066 -0.00084
O15 -0.00558 0.00210 -0.00625
O16 -0.00029 -0.00614 -0.00044
O17 0.00091 0.00063 -0.00106
O18 0.00038 -0.00068 0.00062
O19 -0.00091 -0.00102 0.00047
O20 -0.03059 0.27918 0.11626
O21 0.00239 -0.00370 0.00100
O22 0.00194 -0.00324 -0.00800
O23 -0.00040 -0.00229 -0.00532
O24 0.00001 -0.00020 0.00101
O25 -0.00108 0.00078 -0.00218
O26 0.00090 -0.00540 -0.00026
O27 -0.00079 -0.00053 -0.00270
O28 0.00100 -0.00107 0.00036
O29 0.00047 -0.00154 0.00016
O30 -0.00099 -0.00430 0.00088
O31 -0.00009 0.00325 -0.00042
O32 0.00192 0.00387 -0.00144
Mg1 0.00053 -0.00166 0.00246
Mg2 -0.00421 -0.02489 0.01572
Mg3 -0.00064 0.00176 -0.00063
Mg4 -0.00053 0.00250 0.00000
Cu1 0.00081 -0.00089 0.00085
Cu2 -0.00470 -0.00245 -0.00073
Cu3 0.00000 -0.00024 0.00012
Cu4 -0.00189 -0.00125 -0.00283
Cu5 -0.00340 -0.00028 0.00119
Cu6 0.00157 0.00004 0.00077
Cu7 -0.00110 0.00150 0.00073
Cu8 -0.01935 -0.09786 -0.00647
Se1 -0.00005 0.00409 0.00314
Se2 -0.00133 0.00526 0.00317
Se3 0.00310 -0.00022 0.00134
Se4 -0.00581 0.00379 -0.00205
Se5 -0.00608 -0.00063 0.00279
Se6 0.00279 0.00241 0.00032
Se7 0.00011 0.00839 0.00038
Se8 0.00354 -0.00507 0.00253
Se9 -0.00227 0.00701 0.00100
Se10 -0.00004 -0.00290 -0.00099
Se11 0.04547 -0.18146 -0.13047
Se12 -0.00152 -0.00097 0.00049

O20 moved by -0.00001 -0.00074 0.01498
O1 -0.00199 0.00000 0.00092
O2 -0.02242 0.00190 -0.00472
O3 -0.00233 0.00035 -0.00037
O4 0.00314 -0.00181 -0.00153
O5 0.00079 0.00152 0.00347
O6 0.00222 -0.00088 0.00270
O7 0.01274 -0.00296 0.01164
O8 -0.00024 0.00181 -0.00437
O9 -0.00076 0.00250 -0.00105
O10 -0.01155 -0.00427 -0.00122
O11 -0.00648 0.00748 0.04291
O12 -0.00189 -0.00058 -0.00105
O13 0.00035 -0.00522 0.00440
O14 -0.00111 0.00205 0.00176
O15 0.00123 0.00340 0.00233
O16 0.00044 -0.00383 -0.00331
O17 0.00049 0.00152 -0.00045
O18 -0.00182 0.00016 -0.00061
O19 -0.00363 -0.00243 0.00492
O20 0.09936 -0.10995 -0.29165
O21 0.00051 -0.00141 -0.00098
O22 -0.00507 0.00913 0.01255
O23 0.00058 0.00661 0.00090
O24 -0.00099 0.00025 0.00340
O25 -0.00074 -0.00015 0.00647
O26 0.00133 0.00340 -0.00398
O27 -0.00073 -0.00036 0.00786
O28 0.00124 0.00091 -0.00371
O29 0.00084 -0.00112 0.00170
O30 -0.00008 -0.00011 -0.00222
O31 -0.00079 0.00183 0.00112
O32 0.00359 0.00429 -0.00089
Mg1 -0.00437 -0.00397 -0.00865
Mg2 -0.00057 -0.00968 0.02030
Mg3 0.00042 0.00021 -0.00216
Mg4 -0.00041 -0.00140 0.00213
Cu1 0.00068 -0.00013 0.00035
Cu2 -0.00147 0.00265 0.00188
Cu3 -0.00008 -0.00026 -0.00143
Cu4 -0.00316 -0.00039 0.00058
Cu5 0.00299 0.00407 -0.00018
Cu6 0.00180 -0.00013 -0.00082
Cu7 -0.00092 0.00092 0.00075
Cu8 -0.00523 -0.01228 0.01594
Se1 0.00157 -0.00780 -0.00724
Se2 -0.00190 -0.00531 0.00215
Se3 0.00338 0.00258 -0.00632
Se4 -0.00093 0.00054 0.00768
Se5 -0.00020 -0.00654 -0.00134
Se6 0.00074 0.00390 -0.00700
Se7 -0.00046 0.00034 0.00656
Se8 -0.00020 -0.00458 -0.00592
Se9 0.00154 0.00177 0.00379
Se10 -0.00051 -0.00093 -0.00490
Se11 -0.05741 0.12519 0.19867
Se12 -0.00150 -0.00281 -0.00178

O20 moved by 0.00001 0.00074 -0.01498
O1 -0.00182 -0.00057 -0.00047
O2 0.02772 -0.00337 0.00787
O3 -0.00313 0.00104 -0.00314
O4 0.00067 0.00240 0.00105
O5 0.00194 0.00087 0.00026
O6 0.00136 0.00037 -0.00236
O7 -0.01186 -0.00287 -0.01427
O8 -0.00060 -0.00205 0.00595
O9 0.00163 -0.00240 -0.00051
O10 0.01039 0.01014 0.00370
O11 0.00256 -0.00675 -0.04140
O12 -0.00084 -0.00182 -0.00272
O13 -0.00086 0.00055 -0.00239
O14 0.00118 -0.00104 -0.00135
O15 -0.00376 -0.00136 -0.00237
O16 0.00044 0.00551 0.00475
O17 0.00113 0.00100 -0.00165
O18 0.00074 0.00213 -0.00031
O19 0.00019 -0.00192 -0.00274
O20 -0.09459 0.08973 0.28569
O21 0.00200 -0.00070 0.00106
O22 0.00437 -0.01098 -0.01423
O23 -0.00003 -0.00190 -0.00288
O24 0.00092 -0.00130 -0.00384
O25 -0.00148 0.00031 -0.00916
O26 0.00046 -0.00246 0.00361
O27 -0.00107 -0.00056 -0.00756
O28 0.00095 -0.00109 0.00637
O29 0.00027 -0.00115 -0.00080
O30 -0.00153 -0.00240 0.00434
O31 0.00093 0.00390 -0.00399
O32 -0.00015 0.00009 -0.00128
Mg1 0.00430 0.00389 0.00859
Mg2 0.00128 0.01189 -0.02295
Mg3 -0.00042 -0.00020 0.00219
Mg4 0.00041 0.00141 -0.00217
Cu1 0.00099 -0.00151 0.00147
Cu2 -0.00017 -0.00096 -0.00368
Cu3 -0.00003 -0.00045 0.00087
Cu4 -0.00030 -0.00010 -0.00102
Cu5 -0.00286 -0.00324 0.00084
Cu6 0.00163 0.00061 0.00131
Cu7 -0.00126 0.00080 0.00112
Cu8 0.00772 0.01158 -0.01810
Se1 -0.00018 0.00760 0.00601
Se2 -0.00231 0.00093 0.00019
Se3 0.00299 0.00066 0.00846
Se4 -0.00591 -0.00274 -0.00869
Se5 -0.00615 0.00331 -0.00078
Se6 0.00348 0.00048 0.00470
Se7 -0.00094 -0.00012 -0.00533
Se8 0.00711 0.00689 0.00696
Se9 0.00133 0.00218 -0.00375
Se10 -0.00072 -0.00195 0.00284
Se11 0.05325 -0.11112 -0.18602
Se12 -0.00134 -0.00116 0.00172

O25 moved by 0.01500 0.00001 0.00001
O1 -0.00140 -0.00224 -0.00068
O2 0.00263 -0.00079 0.00194
O3 0.00397 0.00121 -0.00189
O4 0.00191 0.00047 -0.00014
O5 0.00313 0.00149 0.00127
O6 0.00173 0.00059 -0.00074
O7 -0.01610 0.00126 0.01522
O8 -0.00014 -0.00027 0.00112
O9 0.00167 0.00031 -0.00032
O10 -0.00071 0.00210 0.00074
O11 -0.00183 0.00004 0.00014
O12 -0.00171 -0.00107 -0.00203
O13 0.00368 0.00046 0.00038
O14 0.00013 -0.00001 -0.00027
O15 -0.01518 0.00082 0.01595
O16 0.00056 0.00102 0.00102
O17 -0.00024 -0.00084 -0.00041
O18 -0.00062 0.00121 -0.00066
O19 -0.02309 0.00168 -0.01190
O20 -0.00006 -0.00289 0.00180
O21 0.00131 -0.00171 0.00056
O22 0.00358 0.00065 0.00045
O23 0.00038 0.00226 -0.00121
O24 -0.01736 0.00772 -0.01207
O25 -0.15178 0.05194 -0.02714
O26 0.00081 0.00035 0.00003
O27 0.00029 -0.00076 -0.00061
O28 0.00104 -0.00032 0.00157
O29 -0.00027 -0.00142 -0.00069
O30 -0.00098 -0.00118 0.00154
O31 0.00035 0.00300 -0.00127
O32 0.00156 0.00131 -0.00043
Mg1 -0.00004 0.00011 0.00007
Mg2 -0.00075 -0.00032 -0.00072
Mg3 -0.00060 -0.00069 0.00008
Mg4 0.00036 0.00019 -0.00078
Cu1 0.00127 -0.00043 0.00125
Cu2 -0.00077 0.00074 -0.00124
Cu3 -0.00015 0.00006 -0.00015
Cu4 -0.00181 -0.00037 -0.00032
Cu5 0.00012 0.00020 0.00013
Cu6 0.00154 0.00007 -0.00001
Cu7 -0.00112 0.00102 0.00082
Cu8 0.00093 -0.00083 -0.00140
Se1 -0.00404 -0.00027 -0.00311
Se2 -0.00211 -0.00194 0.00134
Se3 0.12746 -0.04463 0.09415
Se4 -0.00276 0.00000 -0.00076
Se5 -0.00260 -0.00026 -0.00132
Se6 -0.00146 0.00062 0.00218
Se7 -0.00075 0.00025 0.00022
Se8 0.09306 -0.01761 -0.07376
Se9 0.00144 0.00188 -0.00014
Se10 -0.00533 -0.00663 -0.00079
Se11 0.00059 0.00168 0.00054
Se12 0.00026 0.00077 0.00248

O25 moved by -0.01500 -0.00001 -0.00001
O1 -0.00242 0.00168 0.00113
O2 0.00284 -0.00059 0.00157
O3 -0.00952 0.00035 -0.00158
O4 0.00191 0.00010 -0.00032
O5 -0.00035 0.00090 0.00246
O6 0.00184 -0.00107 0.00107
O7 0.01717 -0.00700 -0.01769
O8 -0.00071 0.00015 0.00046
O9 -0.00078 -0.00019 -0.00124
O10 -0.00038 0.00382 0.00168
O11 -0.00175 0.00047 -0.00048
O12 -0.00101 -0.00135 -0.00174
O13 -0.00419 -0.00509 0.00160
O14 -0.00007 0.00103 0.00070
O15 0.01255 0.00114 -0.01592
O16 0.00030 0.00071 0.00041
O17 0.00186 0.00335 -0.00169
O18 -0.00048 0.00106 -0.00024
O19 0.01981 -0.00576 0.01414
O20 -0.00007 -0.00283 0.00106
O21 0.00122 -0.00041 -0.00049
O22 -0.00439 -0.00235 -0.00185
O23 0.00015 0.00238 -0.00080
O24 0.01725 -0.00896 0.01153
O25 0.14956 -0.05331 0.02602
O26 0.00099 0.00057 -0.00038
O27 -0.00217 -0.00020 0.00096
O28 0.00119 0.00015 0.00110
O29 0.00137 -0.00085 0.00159
O30 -0.00064 -0.00134 0.00057
O31 -0.00026 0.00274 -0.00156
O32 0.00187 0.00307 -0.00175
Mg1 0.00007 -0.00012 -0.00004
Mg2 0.00081 0.00033 0.00071
Mg3 0.00059 0.00068 -0.00007
Mg4 -0.00038 -0.00022 0.00076
Cu1 0.00038 -0.00121 0.00056
Cu2 -0.00091 0.00090 -0.00058
Cu3 0.00003 -0.00078 -0.00042
Cu4 -0.00161 -0.00011 -0.00015
Cu5 -0.00002 0.00050 0.00047
Cu6 0.00191 0.00038 0.00047
Cu7 -0.00107 0.00070 0.00105
Cu8 0.00125 -0.00088 -0.00048
Se1 0.00534 0.00003 0.00177
Se2 -0.00211 -0.00239 0.00100
Se3 -0.12132 0.04903 -0.09569
Se4 -0.00414 -0.00222 -0.00027
Se5 -0.00376 -0.00298 -0.00080
Se6 0.00560 0.00373 -0.00442
Se7 -0.00063 -0.00003 0.00101
Se8 -0.08574 0.01996 0.07685
Se9 0.00140 0.00210 0.00020
Se10 0.00415 0.00368 -0.00129
Se11 0.00063 0.00121 0.00154
Se12 -0.00312 -0.00467 -0.00251

O25 moved by -0.00087 0.01498 0.00001
O1 -0.00295 0.00698 0.00270
O2 0.00276 -0.00078 0.00161
O3 -0.00915 0.00210 -0.00105
O4 0.00201 0.00013 -0.00059
O5 0.00074 0.00071 0.00231
O6 0.00151 0.00065 -0.00001
O7 -0.00229 -0.00575 0.00963
O8 -0.00132 0.00097 0.00009
O9 -0.00006 0.00025 -0.00118
O10 -0.00054 0.00307 0.00137
O11 -0.00165 0.00009 -0.00146
O12 -0.00143 -0.00103 -0.00154
O13 -0.00217 -0.00564 0.00103
O14 -0.00008 0.00106 0.00053
O15 0.00545 0.00282 -0.01667
O16 0.00042 0.00174 0.00097
O17 0.00312 0.00620 -0.00266
O18 -0.00049 0.00129 -0.00059
O19 0.00024 0.00668 -0.01525
O20 0.00013 -0.00354 0.00115
O21 0.00124 -0.00019 -0.00048
O22 -0.00171 -0.00253 -0.00098
O23 0.00064 0.00399 -0.00179
O24 0.01072 -0.01028 0.01064
O25 0.05992 -0.08553 0.02911
O26 0.00091 0.00070 -0.00096
O27 0.00069 -0.00095 0.00260
O28 0.00088 0.00020 0.00067
O29 0.00154 0.00007 0.00210
O30 -0.00032 -0.00087 -0.00007
O31 -0.00110 0.00377 -0.00038
O32 0.00186 0.00262 -0.00174
Mg1 -0.00316 -0.00041 0.00177
Mg2 -0.00119 0.00052 -0.00047
Mg3 0.00035 0.00054 -0.00103
Mg4 -0.00112 -0.00202 0.00162
Cu1 0.00084 -0.00259 0.00011
Cu2 -0.00091 0.00125 -0.00051
Cu3 -0.00018 -0.00132 -0.00047
Cu4 -0.00183 0.00000 0.00004
Cu5 0.00026 0.00062 0.00052
Cu6 0.00085 -0.00224 -0.00064
Cu7 -0.00111 0.00013 0.00103
Cu8 0.00168 -0.00079 -0.00020
Se1 0.00411 0.00155 0.00016
Se2 -0.00169 -0.00342 0.00148
Se3 -0.04270 0.04854 -0.04012
Se4 -0.00323 -0.00206 -0.00006
Se5 -0.00281 -0.00286 -0.00017
Se6 0.00328 0.00586 -0.00435
Se7 -0.00024 -0.00116 0.00129
Se8 -0.01869 0.03046 0.02277
Se9 0.00129 0.00173 0.00076
Se10 0.00259 -0.00083 -0.00112
Se11 0.00037 0.00098 0.00197
Se12 -0.00627 -0.00148 -0.00350

O25 moved by 0.00087 -0.01498 -0.00001
O1 -0.00082 -0.00772 -0.00232
O2 0.00271 -0.00060 0.00190
O3 0.00339 -0.00060 -0.00245
O4 0.00181 0.00045 0.00014
O5 0.00197 0.00170 0.00145
O6 0.00205 -0.00118 0.00033
O7 0.00333 -0.00021 -0.01190
O8 0.00048 -0.00111 0.00149
O9 0.00092 -0.00011 -0.00040
O10 -0.00055 0.00284 0.00103
O11 -0.00193 0.00043 0.00111
O12 -0.00128 -0.00139 -0.00223
O13 0.00165 0.00102 0.00097
O14 0.00014 -0.00004 -0.00011
O15 -0.00802 -0.00086 0.01719
O16 0.00044 -0.00002 0.00046
O17 -0.00157 -0.00376 0.00062
O18 -0.00063 0.00098 -0.00033
O19 -0.00374 -0.01084 0.01694
O20 -0.00026 -0.00217 0.00171
O21 0.00128 -0.00194 0.00056
O22 0.00089 0.00084 -0.00043
O23 -0.00010 0.00065 -0.00021
O24 -0.01077 0.00913 -0.01144
O25 -0.06256 0.08807 -0.03048
O26 0.00089 0.00022 0.00062
O27 -0.00252 0.00003 -0.00226
O28 0.00134 -0.00038 0.00200
O29 -0.00044 -0.00233 -0.00122
O30 -0.00131 -0.00165 0.00218
O31 0.00118 0.00195 -0.00245
O32 0.00157 0.00175 -0.00041
Mg1 0.00317 0.00042 -0.00178
Mg2 0.00124 -0.00050 0.00048
Mg3 -0.00034 -0.00053 0.00105
Mg4 0.00113 0.00201 -0.00164
Cu1 0.00081 0.00096 0.00169
Cu2 -0.00076 0.00038 -0.00130
Cu3 0.00007 0.00061 -0.00009
Cu4 -0.00160 -0.00049 -0.00052
Cu5 -0.00016 0.00009 0.00007
Cu6 0.00261 0.00274 0.00112
Cu7 -0.00108 0.00158 0.00084
Cu8 0.00049 -0.00093 -0.00168
Se1 -0.00275 -0.00184 -0.00140
Se2 -0.00253 -0.00091 0.00085
Se3 0.04913 -0.04622 0.04152
Se4 -0.00367 -0.00013 -0.00096
Se5 -0.00354 -0.00037 -0.00195
Se6 0.00093 -0.00154 0.00204
Se7 -0.00115 0.00139 -0.00006
Se8 0.02621 -0.02913 -0.02227
Se9 0.00156 0.00224 -0.00070
Se10 -0.00374 -0.00202 -0.00093
Se11 0.00086 0.00191 0.00010
Se12 0.00358 -0.00284 0.00349

O25 moved by -0.00001 -0.00074 0.01498
O1 -0.00109 -0.00278 -0.00228
O2 0.00296 -0.00093 0.00515
O3 -0.00365 0.00149 -0.01221
O4 0.00185 -0.00003 0.00207
O5 0.00100 0.00319 0.00233
O6 -0.00133 -0.00009 -0.00491
O7 0.01816 0.02647 0.02593
O8 0.00207 -0.00294 0.00367
O9 0.00073 -0.00305 -0.00133
O10 0.00036 0.00615 0.00402
O11 -0.00201 -0.00198 0.00780
O12 -0.00365 0.00112 0.00041
O13 0.00127 0.00272 0.00082
O14 0.00005 0.00141 0.00114
O15 0.00648 -0.03382 0.02862
O16 0.00128 0.00417 0.00353
O17 0.00205 -0.00013 -0.00584
O18 0.00287 0.00247 0.00723
O19 -0.02046 -0.03801 0.02287
O20 0.00045 -0.00195 0.00934
O21 0.00099 -0.00114 0.00014
O22 -0.00458 -0.00805 -0.00425
O23 -0.00105 -0.00111 0.00200
O24 -0.00295 0.02564 0.04411
O25 -0.02532 0.02999 -0.22678
O26 0.00104 -0.00005 0.00723
O27 -0.00032 0.00128 -0.01706
O28 0.00135 -0.00076 0.00833
O29 -0.00071 -0.00007 -0.00392
O30 -0.00313 -0.00365 0.00792
O31 0.00356 0.00399 -0.00648
O32 0.00079 0.00014 0.00165
Mg1 0.00951 0.00396 -0.00622
Mg2 -0.01239 -0.00497 -0.00618
Mg3 -0.00328 -0.01243 -0.00305
Mg4 0.00428 0.01212 -0.00383
Cu1 0.00175 -0.00275 0.00390
Cu2 -0.00027 0.00133 -0.00426
Cu3 -0.00019 -0.00023 0.00067
Cu4 -0.00145 0.00005 -0.00261
Cu5 0.00134 0.00018 -0.00964
Cu6 0.00309 0.00555 0.00355
Cu7 -0.00123 0.00129 0.00208
Cu8 -0.00068 0.00040 -0.00703
Se1 -0.00709 0.00568 0.01262
Se2 -0.00282 -0.00272 -0.00489
Se3 0.05862 -0.02276 0.08493
Se4 -0.00179 -0.00585 -0.00666
Se5 -0.00422 0.00156 -0.00799
Se6 0.00956 -0.00298 0.00974
Se7 -0.00067 0.00163 -0.00475
Se8 -0.03024 0.00678 0.03346
Se9 0.00025 0.00390 -0.00629
Se10 -0.00119 -0.00131 0.01033
Se11 -0.00017 0.00157 -0.00885
Se12 0.00023 0.00030 0.00971

O25 moved by 0.00001 0.00074 -0.01498
O1 -0.00271 0.00225 0.00276
O2 0.00250 -0.00048 -0.00162
O3 -0.00179 -0.00013 0.00868
O4 0.00195 0.00062 -0.00253
O5 0.00171 -0.00080 0.00142
O6 0.00489 -0.00041 0.00525
O7 -0.01670 -0.03124 -0.02731
O8 -0.00289 0.00279 -0.00206
O9 0.00012 0.00315 -0.00025
O10 -0.00146 -0.00019 -0.00157
O11 -0.00156 0.00247 -0.00814
O12 0.00094 -0.00353 -0.00417
O13 -0.00177 -0.00738 0.00117
O14 0.00001 -0.00039 -0.00069
O15 -0.00895 0.03487 -0.02713
O16 -0.00040 -0.00237 -0.00207
O17 -0.00038 0.00269 0.00367
O18 -0.00397 -0.00021 -0.00817
O19 0.01713 0.03490 -0.02128
O20 -0.00056 -0.00380 -0.00641
O21 0.00153 -0.00095 -0.00009
O22 0.00374 0.00627 0.00282
O23 0.00160 0.00579 -0.00402
O24 0.00261 -0.02721 -0.04692
O25 0.03260 -0.03500 0.22924
O26 0.00076 0.00097 -0.00756
O27 -0.00145 -0.00217 0.01736
O28 0.00086 0.00058 -0.00561
O29 0.00182 -0.00221 0.00484
O30 0.00150 0.00113 -0.00577
O31 -0.00341 0.00176 0.00359
O32 0.00262 0.00423 -0.00382
Mg1 -0.00956 -0.00395 0.00624
Mg2 0.01225 0.00495 0.00615
Mg3 0.00330 0.01250 0.00304
Mg4 -0.00423 -0.01204 0.00380
Cu1 -0.00006 0.00107 -0.00206
Cu2 -0.00141 0.00033 0.00236
Cu3 0.00009 -0.00049 -0.00124
Cu4 -0.00198 -0.00054 0.00215
Cu5 -0.00134 0.00044 0.01052
Cu6 0.00034 -0.00530 -0.00323
Cu7 -0.00095 0.00042 -0.00019
Cu8 0.00276 -0.00209 0.00498
Se1 0.00844 -0.00589 -0.01377
Se2 -0.00139 -0.00162 0.00719
Se3 -0.05863 0.02981 -0.09382
Se4 -0.00508 0.00355 0.00558
Se5 -0.00213 -0.00481 0.00585
Se6 -0.00535 0.00732 -0.01208
Se7 -0.00070 -0.00143 0.00597
Se8 0.03402 -0.00389 -0.02611
Se9 0.00260 0.00006 0.00632
Se10 -0.00006 -0.00158 -0.01239
Se11 0.00138 0.00133 0.01088
Se12 -0.00318 -0.00415 -0.00974

O26 moved by 0.01500 0.00001 0.00001
O1 -0.00204 -0.00017 0.00025
O2 0.00211 0.00096 0.00230
O3 -0.00260 0.00058 -0.00169
O4 0.00289 0.00040 -0.00047
O5 0.00123 0.00496 0.00550
O6 0.00182 -0.00034 0.00001
O7 0.00035 -0.00306 -0.00107
O8 -0.02234 -0.00782 0.01653
O9 0.00037 0.00034 -0.00104
O10 0.00151 0.00321 0.00203
O11 -0.00187 -0.00025 -0.00082
O12 -0.02180 -0.00586 -0.01677
O13 -0.00050 -0.00072 0.00043
O14 0.00451 -0.00312 -0.00096
O15 -0.00102 0.00075 0.00049
O16 -0.01441 -0.00674 0.00985
O17 0.00083 0.00139 -0.00087
O18 0.00372 -0.00180 -0.00135
O19 -0.00192 -0.00233 0.00097
O20 -0.00026 -0.00287 0.00187
O21 0.00601 -0.00498 0.00023
O22 -0.00051 -0.00027 -0.00015
O23 -0.01412 -0.00330 -0.00996
O24 0.00010 -0.00059 -0.00061
O25 -0.00120 0.00010 -0.00119
O26 -0.16065 -0.04456 0.01859
O27 -0.00123 -0.00030 0.00134
O28 0.00231 0.00156 0.00197
O29 0.00074 -0.00115 0.00044
O30 -0.00110 -0.00152 0.00208
O31 0.00014 0.00276 -0.00126
O32 0.00511 0.00300 -0.00222
Mg1 -0.00100 0.00056 0.00056
Mg2 -0.00081 0.00034 -0.00030
Mg3 -0.00108 0.00034 0.00170
Mg4 -0.00054 -0.00008 -0.00018
Cu1 0.00087 -0.00073 0.00083
Cu2 -0.00110 0.00052 -0.00107
Cu3 -0.00018 -0.00011 -0.00022
Cu4 -0.00204 -0.00070 -0.00011
Cu5 0.00056 0.00121 0.00084
Cu6 0.00175 0.00040 0.00020
Cu7 -0.00113 0.00081 0.00090
Cu8 0.00116 -0.00002 -0.00070
Se1 0.00154 -0.00075 -0.00113
Se2 0.10479 0.02420 0.08073
Se3 0.00310 0.00162 0.00137
Se4 -0.00781 0.00082 -0.00568
Se5 -0.00904 -0.00046 0.00389
Se6 0.00535 -0.00041 -0.00298
Se7 0.11994 0.04934 -0.09984
Se8 0.00349 0.00112 -0.00002
Se9 -0.00615 0.00156 -0.00301
Se10 -0.00076 -0.00158 -0.00110
Se11 0.00429 -0.00410 0.00092
Se12 -0.00139 -0.00216 -0.00005

O26 moved by -0.01500 -0.00001 -0.00001
O1 -0.00178 -0.00040 0.00020
O2 0.00336 -0.00240 0.00120
O3 -0.00286 0.00080 -0.00183
O4 0.00090 0.00017 0.00002
O5 0.00150 -0.00252 -0.00171
O6 0.00175 -0.00018 0.00033
O7 0.00074 -0.00286 -0.00134
O8 0.02129 0.00800 -0.01494
O9 0.00048 -0.00020 -0.00056
O10 -0.00266 0.00268 0.00036
O11 -0.00170 0.00078 0.00047
O12 0.01886 0.00368 0.01308
O13 -0.00005 -0.00393 0.00157
O14 -0.00448 0.00416 0.00141
O15 -0.00149 0.00136 -0.00055
O16 0.01532 0.00832 -0.00834
O17 0.00080 0.00114 -0.00123
O18 -0.00489 0.00414 0.00046
O19 -0.00150 -0.00203 0.00118
O20 0.00015 -0.00283 0.00100
O21 -0.00351 0.00288 -0.00017
O22 -0.00036 -0.00147 -0.00128
O23 0.01467 0.00783 0.00790
O24 -0.00015 -0.00042 0.00017
O25 -0.00102 0.00008 -0.00148
O26 0.16218 0.04381 -0.01852
O27 -0.00057 -0.00061 -0.00100
O28 -0.00015 -0.00180 0.00069
O29 0.00038 -0.00112 0.00047
O30 -0.00053 -0.00100 0.00005
O31 -0.00002 0.00297 -0.00159
O32 -0.00177 0.00132 0.00008
Mg1 0.00102 -0.00058 -0.00056
Mg2 0.00083 -0.00037 0.00030
Mg3 0.00106 -0.00035 -0.00172
Mg4 0.00051 0.00007 0.00019
Cu1 0.00080 -0.00091 0.00099
Cu2 -0.00057 0.00112 -0.00074
Cu3 0.00007 -0.00060 -0.00036
Cu4 -0.00139 0.00022 -0.00037
Cu5 -0.00046 -0.00050 -0.00027
Cu6 0.00167 0.00009 0.00028
Cu7 -0.00105 0.00092 0.00099
Cu8 0.00101 -0.00174 -0.00119
Se1 -0.00015 0.00051 -0.00008
Se2 -0.10846 -0.02814 -0.07518
Se3 0.00325 0.00161 0.00076
Se4 0.00102 -0.00304 0.00473
Se5 0.00283 -0.00275 -0.00610
Se6 -0.00112 0.00473 0.00065
Se7 -0.12104 -0.04803 0.09731
Se8 0.00339 0.00111 0.00104
Se9 0.00900 0.00240 0.00305
Se10 -0.00046 -0.00131 -0.00097
Se11 -0.00319 0.00699 0.00115
Se12 -0.00147 -0.00181 -0.00001

O26 moved by -0.00087 0.01498 0.00001
O1 -0.00169 -0.00081 0.00013
O2 0.00455 0.00134 0.00249
O3 -0.00297 0.00087 -0.00196
O4 0.00164 0.00121 -0.00014
O5 0.00135 0.00196 0.00268
O6 0.00149 0.00014 -0.00085
O7 0.00092 -0.00265 -0.00091
O8 -0.00241 0.00566 -0.01289
O9 0.00022 0.00039 -0.00129
O10 -0.00061 0.00235 0.00150
O11 -0.00028 0.00493 -0.00234
O12 0.00051 -0.00393 0.00388
O13 -0.00032 -0.00121 0.00046
O14 0.00188 -0.00177 -0.00020
O15 -0.00171 0.00246 -0.00068
O16 -0.01071 -0.00937 0.01528
O17 0.00075 0.00098 -0.00216
O18 -0.00326 0.00311 0.00017
O19 -0.00111 -0.00155 0.00056
O20 0.00066 0.00301 0.00457
O21 0.00413 -0.00427 -0.00021
O22 -0.00048 -0.00018 -0.00036
O23 -0.01056 0.00234 -0.01753
O24 0.00006 0.00005 -0.00018
O25 -0.00121 0.00032 -0.00184
O26 -0.03339 -0.07142 0.02139
O27 -0.00073 -0.00016 0.00010
O28 0.00076 -0.00069 0.00300
O29 0.00044 -0.00119 0.00038
O30 -0.00124 -0.00097 0.00109
O31 -0.00004 0.00293 -0.00134
O32 0.00280 0.00254 -0.00164
Mg1 0.00055 -0.00201 0.00155
Mg2 0.00004 0.00009 -0.00113
Mg3 0.00069 0.00035 -0.00081
Mg4 0.00249 -0.00049 0.00156
Cu1 0.00073 -0.00054 0.00109
Cu2 -0.00109 -0.00017 -0.00112
Cu3 0.00008 -0.00005 -0.00005
Cu4 -0.00147 -0.00109 -0.00023
Cu5 -0.00059 -0.00114 0.00009
Cu6 0.00138 0.00025 0.00087
Cu7 -0.00091 0.00109 0.00103
Cu8 0.00077 -0.00321 -0.00118
Se1 0.00065 -0.00124 -0.00017
Se2 0.02037 0.02515 0.02342
Se3 0.00305 0.00065 0.00149
Se4 -0.00518 0.00283 -0.00355
Se5 -0.00594 0.00172 -0.00015
Se6 0.00229 0.00074 -0.00132
Se7 0.03400 0.04447 -0.03433
Se8 0.00336 -0.00012 0.00075
Se9 0.00226 0.00186 0.00048
Se10 -0.00051 -0.00199 -0.00051
Se11 -0.00478 -0.00137 0.00066
Se12 -0.00172 -0.00220 0.00040

O26 moved by 0.00087 -0.01498 -0.00001
O1 -0.00213 0.00024 0.00032
O2 0.00086 -0.00277 0.00101
O3 -0.00250 0.00052 -0.00155
O4 0.00221 -0.00063 -0.00031
O5 0.00137 0.00041 0.00104
O6 0.00209 -0.00065 0.00120
O7 0.00016 -0.00327 -0.00152
O8 0.00166 -0.00562 0.01406
O9 0.00063 -0.00027 -0.00030
O10 -0.00045 0.00358 0.00091
O11 -0.00336 -0.00453 0.00210
O12 -0.00314 0.00155 -0.00752
O13 -0.00022 -0.00347 0.00155
O14 -0.00186 0.00284 0.00065
O15 -0.00082 -0.00035 0.00060
O16 0.01159 0.01097 -0.01419
O17 0.00087 0.00155 0.00005
O18 0.00211 -0.00083 -0.00105
O19 -0.00232 -0.00282 0.00160
O20 -0.00082 -0.00890 -0.00183
O21 -0.00163 0.00218 0.00027
O22 -0.00038 -0.00157 -0.00109
O23 0.01123 0.00209 0.01606
O24 -0.00011 -0.00108 -0.00025
O25 -0.00101 -0.00015 -0.00084
O26 0.03612 0.07459 -0.02100
O27 -0.00107 -0.00076 0.00022
O28 0.00147 0.00052 -0.00032
O29 0.00066 -0.00107 0.00052
O30 -0.00038 -0.00156 0.00101
O31 0.00017 0.00279 -0.00153
O32 0.00063 0.00184 -0.00051
Mg1 -0.00057 0.00200 -0.00159
Mg2 -0.00005 -0.00012 0.00116
Mg3 -0.00071 -0.00033 0.00081
Mg4 -0.00250 0.00051 -0.00158
Cu1 0.00094 -0.00110 0.00073
Cu2 -0.00057 0.00182 -0.00069
Cu3 -0.00019 -0.00067 -0.00052
Cu4 -0.00197 0.00059 -0.00027
Cu5 0.00071 0.00187 0.00047
Cu6 0.00206 0.00023 -0.00040
Cu7 -0.00127 0.00063 0.00085
Cu8 0.00142 0.00153 -0.00070
Se1 0.00073 0.00102 -0.00103
Se2 -0.02544 -0.03026 -0.02173
Se3 0.00331 0.00258 0.00064
Se4 -0.00169 -0.00510 0.00255
Se5 -0.00040 -0.00500 -0.00201
Se6 0.00191 0.00366 -0.00097
Se7 -0.03590 -0.04511 0.03563
Se8 0.00353 0.00234 0.00029
Se9 0.00055 0.00217 -0.00040
Se10 -0.00072 -0.00089 -0.00155
Se11 0.00631 0.00405 0.00138
Se12 -0.00113 -0.00177 -0.00044

O26 moved by -0.00001 -0.00074 0.01498
O1 -0.00312 0.00076 0.00515
O2 0.00344 -0.00002 -0.00188
O3 -0.00311 0.00029 0.00074
O4 0.00226 0.00105 -0.00422
O5 0.00174 0.00799 0.00838
O6 0.00351 -0.00255 0.00711
O7 0.00287 -0.00083 0.00154
O8 0.01798 -0.03272 0.02695
O9 0.00192 -0.00215 0.00245
O10 0.00036 0.00506 0.00182
O11 -0.00271 -0.00010 -0.00610
O12 -0.01806 0.02456 0.03264
O13 0.00032 0.00090 0.00012
O14 0.00482 -0.00575 -0.00171
O15 0.00087 -0.00310 0.00410
O16 -0.00773 0.03309 0.03607
O17 -0.00022 0.00028 0.00662
O18 -0.00590 0.00215 -0.00856
O19 -0.00435 -0.00501 0.00345
O20 0.00083 -0.00304 -0.00250
O21 -0.00276 0.00331 0.00155
O22 -0.00075 0.00033 0.00196
O23 0.00458 -0.03924 0.02603
O24 -0.00116 0.00281 0.00043
O25 -0.00090 -0.00071 0.00604
O26 0.01679 0.02444 -0.23091
O27 0.00026 -0.00047 0.01146
O28 0.00035 0.00235 -0.01583
O29 0.00028 -0.00182 0.00583
O30 0.00278 -0.00143 -0.00347
O31 -0.00200 0.00562 0.00640
O32 -0.00048 -0.00133 -0.00225
Mg1 -0.00331 0.01243 -0.00237
Mg2 0.00423 -0.01254 -0.00570
Mg3 0.01026 -0.00561 -0.00206
Mg4 -0.00946 0.00344 -0.00809
Cu1 0.00112 -0.00102 -0.00129
Cu2 -0.00134 0.00091 0.00015
Cu3 -0.00030 0.00025 -0.00338
Cu4 -0.00197 0.00058 0.00149
Cu5 0.00067 -0.00185 0.00359
Cu6 0.00331 0.00207 -0.00469
Cu7 -0.00026 0.00226 -0.00261
Cu8 0.00110 0.00454 0.00219
Se1 0.00270 0.00335 -0.01022
Se2 0.03221 0.01049 0.02822
Se3 0.00323 0.00312 -0.00458
Se4 -0.00932 -0.00571 0.01041
Se5 0.00264 0.00147 0.01507
Se6 -0.00124 -0.00867 -0.01161
Se7 -0.05259 -0.02724 0.07448
Se8 0.00257 0.00190 -0.00614
Se9 0.00153 0.00456 0.01212
Se10 -0.00010 -0.00203 -0.00867
Se11 0.00087 0.00069 0.01445
Se12 0.00079 -0.00213 -0.01019

O26 moved by 0.00001 0.00074 -0.01498
O1 -0.00069 -0.00134 -0.00469
O2 0.00204 -0.00135 0.00541
O3 -0.00234 0.00109 -0.00425
O4 0.00155 -0.00045 0.00378
O5 0.00103 -0.00559 -0.00465
O6 0.00009 0.00204 -0.00677
O7 -0.00180 -0.00511 -0.00396
O8 -0.01885 0.03388 -0.02625
O9 -0.00106 0.00228 -0.00405
O10 -0.00146 0.00084 0.00059
O11 -0.00087 0.00062 0.00572
O12 0.01524 -0.02610 -0.03513
O13 -0.00085 -0.00555 0.00185
O14 -0.00480 0.00678 0.00215
O15 -0.00340 0.00523 -0.00416
O16 0.00928 -0.03218 -0.03622
O17 0.00185 0.00224 -0.00874
O18 0.00487 0.00012 0.00768
O19 0.00091 0.00062 -0.00129
O20 -0.00094 -0.00265 0.00540
O21 0.00526 -0.00541 -0.00148
O22 -0.00012 -0.00207 -0.00338
O23 -0.00352 0.04299 -0.02682
O24 0.00110 -0.00381 -0.00088
O25 -0.00132 0.00088 -0.00872
O26 -0.02514 -0.02789 0.23528
O27 -0.00204 -0.00044 -0.01111
O28 0.00187 -0.00248 0.01852
O29 0.00081 -0.00046 -0.00492
O30 -0.00439 -0.00106 0.00559
O31 0.00213 0.00011 -0.00927
O32 0.00388 0.00567 0.00010
Mg1 0.00328 -0.01238 0.00240
Mg2 -0.00427 0.01265 0.00569
Mg3 -0.01019 0.00561 0.00210
Mg4 0.00952 -0.00344 0.00809
Cu1 0.00056 -0.00062 0.00311
Cu2 -0.00034 0.00072 -0.00197
Cu3 0.00018 -0.00096 0.00282
Cu4 -0.00146 -0.00107 -0.00196
Cu5 -0.00055 0.00254 -0.00299
Cu6 0.00017 -0.00155 0.00510
Cu7 -0.00194 -0.00054 0.00452
Cu8 0.00103 -0.00648 -0.00420
Se1 -0.00132 -0.00361 0.00900
Se2 -0.03305 -0.01404 -0.01989
Se3 0.00313 0.00012 0.00673
Se4 0.00246 0.00344 -0.01152
Se5 -0.00895 -0.00475 -0.01715
Se6 0.00535 0.01296 0.00927
Se7 0.05701 0.03064 -0.08379
Se8 0.00431 0.00035 0.00715
Se9 0.00122 -0.00066 -0.01215
Se10 -0.00112 -0.00085 0.00660
Se11 0.00030 0.00232 -0.01239
Se12 -0.00364 -0.00184 0.01012

Mg1 moved by 0.01500 0.00001 0.00001
O1 -0.00159 0.00008 0.00033
O2 -0.00270 0.00022 0.00103
O3 -0.00809 0.00158 -0.00248
O4 0.00223 0.00065 -0.00014
O5 -0.00162 0.00402 0.00328
O6 0.01249 0.00927 0.00410
O7 0.00112 -0.00194 -0.00048
O8 -0.00054 0.00001 0.00034
O9 0.00031 0.00013 -0.00123
O10 0.00004 0.00398 0.00194
O11 0.00884 0.00960 0.00335
O12 -0.00438 0.00168 -0.00046
O13 0.01490 -0.02033 0.00794
O14 -0.00036 -0.00601 -0.00212
O15 -0.00132 0.00000 0.00106
O16 0.00062 0.00085 -0.00030
O17 0.00016 0.00142 -0.00071
O18 -0.00177 0.00067 -0.00075
O19 0.01178 -0.00513 -0.00549
O20 0.00034 -0.00338 -0.00295
O21 0.00120 -0.00213 0.00113
O22 -0.00024 -0.00089 -0.00173
O23 0.01553 -0.01502 0.00568
O24 -0.00039 -0.00696 -0.00256
O25 -0.00117 -0.00307 0.00801
O26 -0.00011 0.00097 -0.00347
O27 -0.00191 0.00004 -0.00307
O28 0.00105 -0.00329 0.01077
O29 -0.00065 -0.00160 0.00015
O30 -0.00147 -0.00110 0.00140
O31 0.00046 0.00235 -0.00578
O32 0.01784 -0.00033 -0.00925
Mg1 -0.11681 0.02803 -0.00715
Mg2 -0.00168 -0.00099 0.00130
Mg3 0.00385 0.00395 0.00106
Mg4 0.00095 0.00084 -0.00024
Cu1 0.00220 -0.00084 0.00056
Cu2 0.00053 0.00080 -0.00125
Cu3 0.00239 0.00285 0.00235
Cu4 0.00047 -0.00973 -0.00960
Cu5 0.00251 0.00355 0.00288
Cu6 0.00392 -0.00914 -0.00901
Cu7 -0.00081 0.00121 0.00128
Cu8 0.00138 -0.00051 -0.00060
Se1 -0.00118 -0.00023 0.00141
Se2 -0.00057 -0.00716 0.00237
Se3 0.01915 0.02081 -0.00694
Se4 -0.00111 -0.00231 -0.00555
Se5 0.01308 0.01775 -0.00928
Se6 0.00370 -0.00268 0.00000
Se7 -0.00258 0.00000 0.00265
Se8 0.00575 -0.00007 -0.00448
Se9 0.00187 0.00204 -0.00003
Se10 0.00103 -0.00770 0.01433
Se11 0.00234 -0.00487 0.01650
Se12 -0.00097 -0.00195 -0.00009

Mg1 moved by -0.00087 0.01498 0.00001
O1 -0.00133 -0.00323 -0.00111
O2 -0.00152 0.00246 -0.00018
O3 -0.00697 0.00383 -0.00368
O4 0.00248 -0.00264 -0.00155
O5 0.00840 -0.01035 -0.00330
O6 0.00943 0.01983 0.00778
O7 0.00116 -0.00166 -0.00103
O8 0.00090 -0.00254 0.00227
O9 0.00175 -0.00241 0.00068
O10 0.00007 0.00426 0.00138
O11 0.00553 0.02018 0.00679
O12 0.00570 -0.01268 -0.00703
O13 -0.01953 0.02951 -0.00886
O14 -0.00336 0.00013 0.00169
O15 -0.00150 0.00073 0.00001
O16 0.00026 0.00250 0.00160
O17 0.00100 -0.00005 -0.00160
O18 0.00044 -0.00037 -0.00040
O19 -0.00245 0.00852 0.00251
O20 0.00071 -0.00109 -0.00218
O21 0.00102 -0.00138 0.00007
O22 -0.00060 0.00075 0.00016
O23 -0.02103 0.03850 -0.01264
O24 -0.00332 -0.00092 0.00121
O25 -0.00099 -0.00015 0.00207
O26 0.00153 -0.00155 0.01234
O27 -0.00029 -0.00246 0.01263
O28 0.00122 -0.00031 0.00471
O29 0.00155 -0.00263 0.00050
O30 -0.00063 -0.00257 0.00052
O31 0.00083 0.00462 -0.00501
O32 0.00081 0.01296 0.00046
Mg1 0.03485 -0.15036 0.00397
Mg2 -0.00048 -0.00249 0.00102
Mg3 -0.00480 0.00566 0.00138
Mg4 -0.00105 0.00138 -0.00007
Cu1 0.00047 -0.00079 0.00204
Cu2 -0.00119 0.00086 0.00022
Cu3 0.00218 0.00363 0.00201
Cu4 -0.01065 -0.00062 0.00844
Cu5 0.00228 0.00436 0.00253
Cu6 -0.00730 -0.00021 0.00901
Cu7 -0.00106 0.00183 0.00179
Cu8 0.00113 0.00012 -0.00008
Se1 0.00316 0.00175 -0.00770
Se2 -0.00747 0.03065 -0.00897
Se3 0.00741 -0.00068 -0.00572
Se4 -0.00291 -0.00277 -0.00231
Se5 0.00112 -0.00412 -0.00790
Se6 -0.00302 0.03471 -0.01114
Se7 0.00179 0.00198 -0.00652
Se8 0.00397 -0.00054 -0.00131
Se9 0.00105 0.00473 0.00020
Se10 -0.00012 -0.01622 0.00292
Se11 0.00115 -0.01345 0.00520
Se12 -0.00181 0.00077 0.00016

Mg1 moved by -0.00001 -0.00074 0.01498
O1 -0.00075 -0.00163 0.00051
O2 -0.00367 0.00053 -0.00284
O3 -0.00916 0.00188 -0.00636
O4 0.00306 -0.00104 0.00005
O5 -0.00293 0.00750 0.00640
O6 0.01181 0.01329 0.02114
O7 -0.00035 -0.00287 -0.00469
O8 -0.00157 0.00025 -0.00132
O9 -0.00071 0.00037 -0.00289
O10 -0.00145 0.00303 -0.00228
O11 0.00699 0.01239 0.01851
O12 -0.00569 0.00516 0.00267
O13 0.00777 -0.01300 0.01120
O14 -0.00199 0.00654 0.00786
O15 -0.00271 0.00328 -0.00454
O16 0.00070 0.00091 -0.00310
O17 0.00136 0.00089 -0.00377
O18 -0.00020 0.00048 0.00161
O19 -0.00696 0.00060 0.01363
O20 0.00080 -0.00538 -0.00713
O21 -0.00020 0.00117 -0.00449
O22 -0.00016 -0.00080 -0.00453
O23 0.00819 -0.00801 0.00929
O24 -0.00204 0.00552 0.00740
O25 -0.00105 0.00189 -0.00766
O26 0.00143 0.00215 -0.00312
O27 -0.00037 0.00125 -0.00269
O28 0.00114 0.00172 -0.00503
O29 0.00092 -0.00180 0.00252
O30 -0.00026 -0.00163 -0.00166
O31 0.00090 0.00031 -0.00996
O32 -0.00276 0.00509 0.01117
Mg1 -0.00843 0.01082 -0.14991
Mg2 -0.00078 -0.00134 0.00955
Mg3 0.00208 -0.00302 -0.00693
Mg4 0.00021 0.00008 0.00596
Cu1 0.00098 0.00013 0.00265
Cu2 -0.00069 0.00177 0.00083
Cu3 0.00311 0.00514 -0.00438
Cu4 -0.01000 0.00808 0.00214
Cu5 0.00323 0.00584 -0.00379
Cu6 -0.00670 0.00865 0.00261
Cu7 -0.00030 0.00165 0.00315
Cu8 0.00188 -0.00007 0.00127
Se1 0.00024 -0.00071 0.00445
Se2 -0.00006 -0.01602 0.00195
Se3 0.00055 -0.01341 -0.00005
Se4 -0.00219 -0.00361 0.00875
Se5 -0.00571 -0.01666 -0.00215
Se6 0.00416 -0.01166 -0.00043
Se7 -0.00115 -0.00047 0.00572
Se8 0.00468 -0.00139 0.00976
Se9 0.00015 0.00238 0.00107
Se10 0.00817 -0.00870 0.03465
Se11 0.00915 -0.00592 0.03623
Se12 -0.00270 -0.00159 0.00100

Mg2 moved by 0.01500 0.00001 0.00001
O1 -0.00140 -0.00101 0.00039
O2 -0.00163 0.00028 0.00256
O3 -0.00701 0.00165 -0.00091
O4 0.00243 -0.00045 -0.00007
O5 0.00130 0.00138 0.00257
O6 0.00115 -0.00045 0.00197
O7 0.03538 -0.00121 0.01296
O8 -0.00264 0.00181 0.00088
O9 -0.00177 0.00188 -0.00070
O10 0.03895 0.00574 0.01756
O11 -0.00244 0.00006 0.00168
O12 -0.00142 -0.00102 -0.00118
O13 -0.00006 -0.00262 0.00168
O14 -0.00018 -0.00042 -0.00134
O15 -0.00052 -0.00979 0.00191
O16 0.00927 -0.00076 -0.00005
O17 0.00007 0.00071 -0.00149
O18 -0.00079 0.00088 -0.00042
O19 -0.00078 -0.00042 0.00045
O20 0.00664 0.00195 0.00071
O21 0.00195 -0.01201 0.00197
O22 0.00845 -0.00289 -0.00166
O23 0.00048 0.00203 -0.00031
O24 -0.00023 -0.00143 -0.00175
O25 -0.00188 -0.00115 -0.01368
O26 0.00008 0.00046 0.00410
O27 -0.00172 -0.00046 0.00439
O28 0.00032 -0.00136 -0.01112
O29 0.00032 -0.00139 0.00048
O30 -0.00156 -0.00182 0.00061
O31 0.00671 0.00756 -0.00206
O32 0.00265 0.00395 -0.00171
Mg1 -0.00168 -0.00057 -0.00080
Mg2 -0.14218 -0.02476 -0.01277
Mg3 0.00082 0.00145 -0.00025
Mg4 0.00442 0.00503 -0.00106
Cu1 0.00355 -0.00185 0.00129
Cu2 0.00188 -0.00023 -0.00051
Cu3 0.00025 -0.00022 -0.00032
Cu4 -0.00187 -0.00065 -0.00070
Cu5 0.00037 0.00049 0.00025
Cu6 0.00156 -0.00016 -0.00021
Cu7 -0.00143 0.00277 -0.00060
Cu8 0.00078 0.00108 -0.00247
Se1 0.00140 -0.00221 -0.00337
Se2 -0.00399 -0.00209 -0.00122
Se3 0.00667 -0.00161 0.00693
Se4 0.01524 0.01873 0.01176
Se5 0.00034 -0.00486 0.00486
Se6 0.00024 0.00226 -0.00351
Se7 -0.00006 -0.00209 -0.00224
Se8 0.02171 0.02077 0.01254
Se9 0.00077 0.00331 0.00122
Se10 0.00085 -0.00322 -0.01518
Se11 0.00229 -0.00039 -0.01321
Se12 -0.00207 -0.00068 0.00115

Mg2 moved by -0.00087 0.01498 0.00001
O1 -0.00170 -0.00206 0.00027
O2 -0.00403 0.00226 0.00235
O3 -0.00950 0.00363 -0.00118
O4 0.00212 -0.00150 -0.00019
O5 0.00233 -0.00067 -0.00035
O6 0.00175 0.00083 0.00549
O7 -0.00030 0.00257 -0.00092
O8 0.00547 -0.01132 0.00214
O9 0.00630 -0.01122 0.00055
O10 -0.00171 0.00848 0.00136
O11 -0.00183 0.00135 0.00519
O12 -0.00038 -0.00308 -0.00412
O13 -0.00014 -0.00017 0.00073
O14 -0.00035 0.00051 0.00001
O15 -0.00367 -0.00053 0.00008
O16 -0.00593 -0.00035 -0.00320
O17 0.00111 -0.00096 0.00014
O18 -0.00087 -0.00038 -0.00046
O19 -0.00070 -0.00039 0.00103
O20 0.00214 0.02186 -0.00740
O21 -0.00124 -0.00256 0.00010
O22 -0.00601 -0.00376 -0.00540
O23 0.00039 0.00450 -0.00128
O24 -0.00040 -0.00052 -0.00044
O25 -0.00139 0.00064 -0.00559
O26 0.00131 0.00059 -0.01304
O27 -0.00050 -0.00032 -0.01261
O28 0.00083 0.00048 -0.00285
O29 0.00024 -0.00265 0.00045
O30 -0.00052 -0.00348 0.00223
O31 0.00258 0.02824 -0.01153
O32 0.00273 0.00398 -0.00111
Mg1 -0.00089 -0.00252 -0.00142
Mg2 -0.01645 -0.07638 0.01928
Mg3 -0.00109 0.00140 0.00047
Mg4 -0.00302 0.00501 -0.00302
Cu1 0.00150 -0.00076 0.00037
Cu2 -0.00017 0.00090 -0.00145
Cu3 0.00047 0.00048 -0.00090
Cu4 -0.00214 -0.00047 -0.00081
Cu5 0.00058 0.00120 -0.00032
Cu6 0.00129 0.00001 -0.00032
Cu7 0.00124 0.00842 -0.00147
Cu8 0.00340 0.00667 -0.00329
Se1 -0.00323 0.02494 0.01407
Se2 0.00058 -0.00151 0.00822
Se3 0.00388 -0.00111 0.00310
Se4 0.00413 0.00049 0.00614
Se5 -0.00249 -0.00434 0.00093
Se6 0.00477 0.00285 0.00586
Se7 -0.00474 0.02543 0.01545
Se8 0.01094 0.00296 0.00716
Se9 0.00174 0.00546 0.00010
Se10 0.00569 -0.01871 -0.01021
Se11 0.00700 -0.01590 -0.00841
Se12 -0.00110 0.00148 0.00004

Mg2 moved by -0.00001 -0.00074 0.01498
O1 -0.00291 0.00133 -0.00070
O2 0.01123 -0.00158 -0.00057
O3 0.00570 -0.00021 -0.00409
O4 0.00090 0.00191 -0.00115
O5 0.00273 -0.00003 -0.00120
O6 0.00227 0.00261 -0.00926
O7 0.01334 -0.00252 0.01309
O8 0.00273 -0.00495 0.00246
O9 0.00360 -0.00488 0.00089
O10 0.01270 0.00350 0.01545
O11 -0.00129 0.00316 -0.00954
O12 0.00000 -0.00243 -0.00495
O13 -0.00025 -0.00219 -0.00351
O14 0.00170 -0.00236 -0.00516
O15 0.00086 -0.00531 0.00630
O16 -0.00143 -0.00424 0.00546
O17 0.00087 0.00140 0.00088
O18 -0.00098 0.00151 -0.00239
O19 -0.00158 -0.00290 -0.00193
O20 -0.00313 -0.02162 0.02401
O21 0.00336 -0.00739 0.00633
O22 -0.00226 -0.00615 0.00396
O23 0.00028 0.00242 -0.00550
O24 0.00165 -0.00338 -0.00562
O25 -0.00179 -0.00044 -0.00731
O26 0.00059 -0.00072 -0.00526
O27 -0.00121 -0.00161 -0.00501
O28 0.00041 -0.00063 -0.00457
O29 0.00013 -0.00076 -0.00149
O30 -0.00076 -0.00112 0.00301
O31 -0.00229 -0.01383 0.01856
O32 0.00183 0.00145 -0.00407
Mg1 0.00134 0.00122 0.00968
Mg2 -0.01128 0.02252 -0.14860
Mg3 -0.00067 0.00048 0.00526
Mg4 -0.00116 0.00205 -0.00775
Cu1 -0.00010 -0.00307 0.00067
Cu2 -0.00178 -0.00143 -0.00116
Cu3 -0.00062 -0.00144 0.00252
Cu4 -0.00122 -0.00049 0.00218
Cu5 -0.00051 -0.00073 0.00310
Cu6 0.00221 0.00000 0.00266
Cu7 -0.00378 -0.00472 -0.00152
Cu8 -0.00159 -0.00643 -0.00341
Se1 -0.00084 0.00967 0.00449
Se2 -0.00134 -0.00065 0.00794
Se3 0.00237 0.00447 0.00993
Se4 -0.00105 0.01017 -0.00160
Se5 -0.00399 0.00127 0.00777
Se6 0.00288 0.00366 0.00567
Se7 -0.00223 0.00990 0.00564
Se8 0.00575 0.01242 -0.00050
Se9 0.00295 0.00196 0.00015
Se10 -0.01669 0.00519 0.03851
Se11 -0.01575 0.00794 0.04115
Se12 0.00010 -0.00201 0.00012

Mg3 moved by 0.01500 0.00001 0.00001
O1 -0.00172 -0.00127 -0.00171
O2 0.00383 -0.00119 0.00115
O3 -0.00164 0.00019 -0.00236
O4 0.00204 -0.00066 -0.00212
O5 0.03486 -0.00756 -0.00214
O6 0.00134 0.00041 0.00070
O7 0.00058 -0.00304 -0.00143
O8 0.00056 -0.00137 0.00182
O9 0.00139 -0.00123 0.00024
O10 -0.00051 0.00288 0.00098
O11 -0.00223 0.00094 0.00037
O12 0.03734 -0.01136 -0.00715
O13 -0.00204 0.01002 -0.00025
O14 0.01301 0.01008 0.00117
O15 -0.00130 0.00138 -0.00015
O16 0.00008 0.00224 0.00262
O17 0.00112 0.00132 -0.00096
O18 0.00616 0.00311 -0.00296
O19 -0.00280 -0.00466 0.00003
O20 -0.00008 -0.00221 0.00189
O21 0.00122 -0.00073 -0.00009
O22 -0.00078 0.00049 0.00117
O23 -0.00156 0.01482 -0.00223
O24 0.01291 0.00954 0.00088
O25 -0.00170 0.00040 -0.00460
O26 -0.00020 0.00110 0.01017
O27 -0.00196 0.00017 0.01036
O28 0.00052 0.00022 -0.00197
O29 0.00733 0.00101 -0.00251
O30 -0.00052 -0.00118 0.00109
O31 0.00005 0.00350 -0.00098
O32 0.00060 -0.00037 -0.00213
Mg1 0.00385 -0.00458 0.00186
Mg2 0.00083 -0.00105 -0.00072
Mg3 -0.14762 -0.00397 0.00904
Mg4 -0.00113 0.00023 -0.00049
Cu1 0.00030 -0.00057 0.00081
Cu2 -0.00137 0.00106 -0.00100
Cu3 -0.00097 0.00455 -0.00593
Cu4 -0.00188 -0.00107 0.00149
Cu5 -0.00096 0.00526 -0.00536
Cu6 0.00153 -0.00059 0.00198
Cu7 -0.00098 0.00118 0.00085
Cu8 0.00120 -0.00054 -0.00102
Se1 0.00311 0.00173 -0.00678
Se2 0.01960 -0.01718 -0.00879
Se3 0.00024 0.00366 0.00618
Se4 -0.00480 -0.00133 0.00086
Se5 -0.00620 0.00059 0.00417
Se6 0.02336 -0.01263 -0.01085
Se7 0.00176 0.00199 -0.00563
Se8 0.00210 0.00089 0.00187
Se9 0.00324 0.00166 0.01054
Se10 -0.00124 -0.00344 -0.00226
Se11 -0.00002 -0.00057 -0.00021
Se12 0.00017 -0.00230 0.01047

Mg3 moved by -0.00087 0.01498 0.00001
O1 0.00029 -0.00053 0.00141
O2 0.00544 -0.00375 0.00007
O3 -0.00001 -0.00238 -0.00347
O4 0.00408 0.00007 0.00095
O5 -0.00363 0.00820 0.00356
O6 0.00145 -0.00274 0.00190
O7 -0.00074 -0.00519 -0.00296
O8 -0.00152 0.00211 0.00057
O9 -0.00066 0.00223 -0.00100
O10 -0.00183 0.00073 -0.00054
O11 -0.00213 -0.00223 0.00157
O12 -0.00634 0.00586 -0.00023
O13 -0.00061 -0.00507 0.00160
O14 0.01223 0.01502 -0.00024
O15 -0.00170 0.00310 -0.00087
O16 0.00080 0.00066 0.00029
O17 0.00126 0.00109 0.00185
O18 0.00229 0.01499 -0.01504
O19 -0.00779 -0.01478 0.00112
O20 0.00013 -0.00466 0.00153
O21 0.00082 0.00096 -0.00080
O22 -0.00007 -0.00106 -0.00113
O23 -0.00010 -0.00052 -0.00037
O24 0.01343 0.01702 0.00024
O25 -0.00176 0.00057 -0.01363
O26 0.00130 0.00077 -0.00638
O27 -0.00048 -0.00013 -0.00598
O28 0.00047 0.00039 -0.01087
O29 0.00342 0.01288 -0.01379
O30 -0.00037 -0.00140 0.00389
O31 0.00026 0.00106 -0.00134
O32 -0.00435 -0.01049 -0.00106
Mg1 0.00372 0.00616 -0.00284
Mg2 0.00140 0.00154 0.00060
Mg3 0.00451 -0.12160 0.02390
Mg4 0.00045 -0.00271 -0.00099
Cu1 0.00081 0.00092 0.00043
Cu2 -0.00087 0.00254 -0.00139
Cu3 0.00571 0.00609 -0.01103
Cu4 -0.00228 0.00294 -0.00073
Cu5 0.00588 0.00682 -0.01062
Cu6 0.00116 0.00343 -0.00025
Cu7 -0.00074 0.00068 -0.00013
Cu8 0.00145 -0.00104 -0.00202
Se1 0.00034 -0.00272 0.00341
Se2 -0.00733 0.00136 0.00664
Se3 0.00219 0.03176 0.02399
Se4 -0.00508 -0.00009 0.00625
Se5 -0.00431 0.02825 0.02169
Se6 -0.00322 0.00553 0.00432
Se7 -0.00106 -0.00249 0.00467
Se8 0.00178 0.00212 0.00732
Se9 -0.00500 -0.00223 -0.00658
Se10 -0.00317 0.00163 -0.00139
Se11 -0.00193 0.00453 0.00067
Se12 -0.00799 -0.00621 -0.00677

Mg3 moved by -0.00001 -0.00074 0.01498
O1 -0.00906 0.00394 0.00001
O2 0.00303 0.00075 0.00091
O3 -0.00244 0.00215 -0.00259
O4 -0.00518 0.00449 -0.00044
O5 -0.00376 0.00371 0.00999
O6 0.00118 -0.00042 0.00237
O7 -0.00018 -0.00301 -0.00346
O8 -0.00127 -0.00082 -0.00229
O9 -0.00041 -0.00070 -0.00387
O10 -0.00127 0.00291 -0.00105
O11 -0.00239 0.00010 0.00200
O12 -0.00675 0.00137 0.00637
O13 -0.00078 -0.00659 0.00417
O14 0.00114 0.00013 0.01005
O15 -0.00133 0.00125 -0.00449
O16 -0.00010 -0.00152 -0.00247
O17 0.00103 0.00451 -0.01169
O18 -0.00591 -0.01579 0.04425
O19 -0.00325 -0.00386 0.00224
O20 0.00036 -0.00213 -0.00072
O21 0.00118 -0.00084 -0.00443
O22 -0.00097 -0.00326 -0.00389
O23 -0.00025 -0.00200 0.00219
O24 0.00100 -0.00102 0.00959
O25 -0.00100 -0.00098 -0.00378
O26 0.00257 -0.00027 -0.00206
O27 0.00081 -0.00119 -0.00163
O28 0.00122 -0.00113 -0.00118
O29 -0.00457 -0.02017 0.05077
O30 -0.00063 0.00199 -0.00965
O31 0.00048 0.00360 -0.00358
O32 0.00015 0.00043 0.00008
Mg1 0.00087 0.00116 -0.00672
Mg2 -0.00032 0.00038 0.00525
Mg3 0.00936 0.03059 -0.17805
Mg4 -0.00111 0.00239 0.00967
Cu1 0.00077 -0.00309 0.00202
Cu2 -0.00090 -0.00144 0.00020
Cu3 -0.00709 -0.01122 -0.00179
Cu4 -0.00066 -0.00197 -0.00181
Cu5 -0.00693 -0.01042 -0.00118
Cu6 0.00277 -0.00150 -0.00134
Cu7 -0.00101 0.00031 0.00366
Cu8 0.00117 -0.00140 0.00177
Se1 0.00089 0.00179 0.00444
Se2 -0.00668 0.00334 0.00035
Se3 0.00416 0.01083 0.00409
Se4 -0.00337 -0.00157 0.00578
Se5 -0.00220 0.00761 0.00210
Se6 -0.00255 0.00763 -0.00207
Se7 -0.00050 0.00200 0.00570
Se8 0.00351 0.00068 0.00678
Se9 0.02548 0.00127 0.02899
Se10 -0.00116 -0.00154 -0.00048
Se11 0.00007 0.00135 0.00161
Se12 0.02276 -0.00283 0.02933

Mg4 moved by 0.01500 0.00001 0.00001
O1 -0.00482 0.00095 0.00126
O2 0.00456 -0.00121 0.00214
O3 -0.00092 0.00016 -0.00137
O4 -0.00107 0.00153 0.00084
O5 0.00206 -0.00001 0.00085
O6 0.00187 -0.00004 0.00004
O7 -0.00125 -0.00708 -0.00138
O8 0.01151 0.00165 0.00782
O9 0.01006 0.00222 0.00475
O10 -0.00234 -0.00123 0.00103
O11 -0.00171 0.00049 -0.00030
O12 -0.00065 -0.00242 -0.00292
O13 -0.00061 -0.00115 -0.00001
O14 -0.00004 0.00102 0.00098
O15 0.01919 0.01812 -0.00672
O16 -0.00073 0.00807 0.00272
O17 0.01151 -0.00884 -0.01170
O18 0.00167 0.00034 0.00341
O19 -0.00171 -0.00245 0.00149
O20 -0.00011 -0.00233 0.00105
O21 0.02159 0.01503 -0.00627
O22 -0.00155 0.00628 0.00130
O23 -0.00008 0.00352 -0.00202
O24 -0.00009 0.00000 0.00053
O25 -0.00075 -0.00101 0.00285
O26 0.00037 0.00295 -0.00960
O27 -0.00141 0.00200 -0.00917
O28 0.00148 -0.00120 0.00557
O29 0.00276 -0.00192 0.00428
O30 0.00992 -0.01116 -0.00917
O31 0.00001 0.00338 -0.00181
O32 0.00172 0.00191 -0.00065
Mg1 0.00095 -0.00099 0.00016
Mg2 0.00443 -0.00277 -0.00130
Mg3 -0.00113 0.00039 -0.00108
Mg4 -0.11727 -0.01864 0.02742
Cu1 -0.00120 -0.00326 0.00101
Cu2 -0.00288 -0.00167 -0.00082
Cu3 -0.00041 -0.00033 -0.00027
Cu4 -0.00177 -0.00028 -0.00025
Cu5 -0.00031 0.00038 0.00030
Cu6 0.00166 0.00021 0.00024
Cu7 0.00323 0.00887 0.00727
Cu8 0.00544 0.00725 0.00549
Se1 0.01610 -0.01844 0.00579
Se2 0.00043 -0.00075 0.00672
Se3 0.00129 0.00174 -0.00093
Se4 -0.00854 0.00560 -0.00480
Se5 -0.00508 -0.00149 -0.00308
Se6 0.00462 0.00359 0.00436
Se7 0.01500 -0.01835 0.00722
Se8 -0.00153 0.00764 -0.00367
Se9 0.00610 0.00556 -0.01557
Se10 -0.00199 -0.00311 -0.00024
Se11 -0.00077 -0.00024 0.00183
Se12 0.00317 0.00153 -0.01559

Mg4 moved by -0.00087 0.01498 0.00001
O1 0.00196 -0.00030 -0.00328
O2 0.00575 -0.00412 0.00299
O3 0.00031 -0.00276 -0.00051
O4 0.00574 0.00027 -0.00371
O5 0.00073 0.00253 0.00211
O6 0.00186 -0.00164 0.00028
O7 -0.00457 -0.01325 -0.00342
O8 0.00026 0.01014 0.00129
O9 0.00117 0.01034 -0.00023
O10 -0.00562 -0.00742 -0.00101
O11 -0.00173 -0.00112 -0.00007
O12 -0.00199 0.00012 -0.00165
O13 -0.00008 -0.00266 0.00094
O14 0.00005 0.00146 0.00097
O15 0.01921 0.02937 -0.00970
O16 0.00117 0.00051 0.00219
O17 -0.00797 0.02793 0.01502
O18 -0.00223 0.00319 -0.00550
O19 -0.00315 -0.00514 0.00200
O20 -0.00091 -0.00546 -0.00008
O21 0.01992 0.02414 -0.00824
O22 0.00035 -0.00118 0.00080
O23 0.00045 0.00198 -0.00105
O24 -0.00001 0.00045 0.00054
O25 -0.00094 -0.00186 0.01041
O26 0.00085 -0.00020 0.00381
O27 -0.00094 -0.00109 0.00410
O28 0.00129 -0.00203 0.01306
O29 -0.00113 0.00092 -0.00462
O30 -0.01013 0.02580 0.01837
O31 -0.00077 0.00027 -0.00294
O32 0.00028 -0.00077 -0.00015
Mg1 0.00078 0.00149 0.00014
Mg2 0.00477 0.00546 0.00238
Mg3 0.00030 -0.00272 0.00232
Mg4 -0.01181 -0.15826 -0.01347
Cu1 0.00112 0.00575 0.00445
Cu2 -0.00056 0.00740 0.00269
Cu3 0.00035 -0.00010 0.00052
Cu4 -0.00203 0.00085 0.00087
Cu5 0.00046 0.00061 0.00109
Cu6 0.00141 0.00134 0.00135
Cu7 0.00508 -0.00073 0.00599
Cu8 0.00729 -0.00250 0.00413
Se1 -0.00193 0.00023 -0.00657
Se2 -0.00270 -0.00382 -0.00145
Se3 0.00101 0.00480 -0.00470
Se4 -0.00545 0.03352 -0.01756
Se5 -0.00534 0.00158 -0.00681
Se6 0.00153 0.00052 -0.00373
Se7 -0.00324 0.00063 -0.00530
Se8 0.00166 0.03605 -0.01671
Se9 -0.00239 -0.01085 0.00848
Se10 -0.00271 0.00118 -0.00076
Se11 -0.00146 0.00408 0.00131
Se12 -0.00531 -0.01491 0.00860

Mg4 moved by -0.00001 -0.00074 0.01498
O1 0.00237 -0.00315 -0.00540
O2 0.00211 -0.00085 0.00113
O3 -0.00337 0.00054 -0.00239
O4 0.00614 -0.00260 -0.00583
O5 0.00279 0.00028 -0.00242
O6 0.00166 -0.00035 -0.00214
O7 0.00349 0.00215 0.00160
O8 0.00413 0.00113 0.01273
O9 0.00423 0.00140 0.01080
O10 0.00239 0.00800 0.00400
O11 -0.00191 0.00016 -0.00247
O12 0.00006 -0.00212 -0.00617
O13 0.00041 0.00013 -0.00281
O14 0.00085 -0.00141 -0.00481
O15 -0.00970 -0.00676 0.01331
O16 0.00132 0.00688 0.00567
O17 -0.01149 0.01984 0.02808
O18 -0.00338 0.00090 -0.00874
O19 -0.00133 -0.00258 -0.00125
O20 -0.00008 -0.00274 0.00367
O21 -0.00733 -0.00922 0.01335
O22 0.00047 0.00513 0.00425
O23 0.00094 0.00478 -0.00480
O24 0.00080 -0.00245 -0.00527
O25 -0.00189 0.00178 -0.00571
O26 0.00071 0.00204 -0.00833
O27 -0.00107 0.00113 -0.00802
O28 0.00033 0.00160 -0.00295
O29 -0.00230 -0.00135 -0.00783
O30 -0.01450 0.01918 0.03282
O31 0.00005 0.00298 0.00079
O32 0.00209 0.00178 -0.00339
Mg1 -0.00028 -0.00016 0.00595
Mg2 -0.00130 -0.00334 -0.00801
Mg3 -0.00050 -0.00089 0.00951
Mg4 0.02854 -0.00406 -0.16115
Cu1 0.00290 0.00599 0.00145
Cu2 0.00121 0.00765 -0.00037
Cu3 0.00063 0.00037 0.00274
Cu4 -0.00212 0.00051 0.00206
Cu5 0.00074 0.00109 0.00333
Cu6 0.00131 0.00100 0.00254
Cu7 0.00239 0.00678 -0.00039
Cu8 0.00460 0.00509 -0.00233
Se1 0.00255 -0.01330 0.00077
Se2 -0.00138 -0.00259 0.01025
Se3 0.00342 0.00291 0.00797
Se4 -0.00314 -0.01666 0.00234
Se5 -0.00294 -0.00033 0.00580
Se6 0.00283 0.00176 0.00795
Se7 0.00128 -0.01307 0.00200
Se8 0.00379 -0.01444 0.00348
Se9 -0.01127 -0.00249 0.03071
Se10 0.00019 -0.00216 -0.00021
Se11 0.00142 0.00073 0.00184
Se12 -0.01387 -0.00661 0.03032

Cu1 moved by 0.01500 0.00001 0.00001
O1 -0.00177 -0.00087 0.00150
O2 0.00302 -0.00080 0.00172
O3 0.02822 0.04016 0.00949
O4 0.00187 0.00031 -0.00024
O5 0.00129 0.00122 0.00166
O6 0.00029 0.00255 -0.00165
O7 0.00186 0.00171 -0.00161
O8 -0.00071 -0.00026 0.00043
O9 0.00181 -0.00082 -0.00128
O10 -0.00002 0.00298 0.00203
O11 -0.00181 0.00030 -0.00010
O12 -0.00120 -0.00160 -0.00175
O13 -0.00057 -0.00257 0.00086
O14 0.00074 0.00026 -0.00087
O15 -0.00030 0.00098 -0.00010
O16 -0.00051 0.00058 0.00032
O17 0.02928 0.04227 0.01371
O18 -0.00047 0.00118 -0.00045
O19 -0.00040 -0.00157 0.00079
O20 -0.00022 -0.00284 0.00128
O21 0.00189 -0.00089 -0.00004
O22 -0.00085 -0.00138 -0.00046
O23 -0.00064 0.00173 0.00061
O24 0.00084 -0.00053 -0.00034
O25 -0.00067 0.00013 -0.00042
O26 0.00093 0.00035 0.00010
O27 -0.00117 -0.00074 -0.00034
O28 0.00119 -0.00016 0.00191
O29 0.00067 -0.00187 0.00156
O30 -0.00069 -0.00120 0.00102
O31 -0.00118 0.00677 -0.00176
O32 0.00159 0.00196 -0.00118
Mg1 0.00137 -0.00028 0.00014
Mg2 0.00272 0.00081 -0.00089
Mg3 -0.00054 -0.00006 -0.00006
Mg4 -0.00201 0.00015 0.00203
Cu1 -0.09874 -0.10948 -0.02829
Cu2 -0.00095 0.00089 -0.00088
Cu3 0.00363 -0.00575 0.00958
Cu4 -0.00171 -0.00018 -0.00016
Cu5 0.00002 0.00036 0.00030
Cu6 0.00789 -0.00050 -0.00641
Cu7 0.00674 -0.00406 0.00031
Cu8 0.00116 -0.00079 -0.00080
Se1 0.00143 -0.00088 -0.00068
Se2 -0.00188 -0.00126 0.00076
Se3 -0.00072 0.00145 0.00247
Se4 -0.00515 -0.00076 -0.00250
Se5 -0.00377 -0.00101 -0.00128
Se6 0.00277 0.00266 -0.00068
Se7 0.00007 0.00041 0.00056
Se8 -0.00291 -0.00155 -0.00301
Se9 0.00146 0.00180 -0.00008
Se10 0.02697 0.01525 0.00988
Se11 0.00048 0.00134 0.00103
Se12 -0.00065 0.01411 -0.00775

Cu1 moved by -0.01500 -0.00001 -0.00001
O1 -0.00190 0.00015 -0.00106
O2 0.00245 -0.00057 0.00179
O3 -0.03436 -0.04091 -0.01378
O4 0.00195 0.00026 -0.00022
O5 0.00143 0.00118 0.00209
O6 0.00332 -0.00298 0.00188
O7 -0.00072 -0.00751 -0.00082
O8 -0.00012 0.00013 0.00117
O9 -0.00095 0.00090 -0.00029
O10 -0.00107 0.00295 0.00039
O11 -0.00177 0.00022 -0.00024
O12 -0.00151 -0.00082 -0.00202
O13 0.00004 -0.00208 0.00113
O14 -0.00069 0.00076 0.00132
O15 -0.00221 0.00119 0.00004
O16 0.00138 0.00115 0.00110
O17 -0.02802 -0.03833 -0.01566
O18 -0.00064 0.00109 -0.00046
O19 -0.00300 -0.00272 0.00138
O20 0.00009 -0.00288 0.00159
O21 0.00061 -0.00125 0.00008
O22 -0.00001 -0.00038 -0.00097
O23 0.00117 0.00291 -0.00259
O24 -0.00087 -0.00049 -0.00011
O25 -0.00156 0.00005 -0.00224
O26 0.00087 0.00056 -0.00044
O27 -0.00064 -0.00019 0.00069
O28 0.00104 -0.00002 0.00077
O29 0.00030 -0.00053 -0.00072
O30 -0.00094 -0.00133 0.00109
O31 0.00121 -0.00091 -0.00083
O32 0.00184 0.00242 -0.00098
Mg1 -0.00136 0.00027 -0.00013
Mg2 -0.00271 -0.00084 0.00092
Mg3 0.00054 0.00007 0.00008
Mg4 0.00208 -0.00018 -0.00211
Cu1 0.10227 0.10849 0.03128
Cu2 -0.00072 0.00074 -0.00093
Cu3 -0.00382 0.00522 -0.01055
Cu4 -0.00172 -0.00031 -0.00033
Cu5 0.00009 0.00035 0.00027
Cu6 -0.00412 0.00095 0.00640
Cu7 -0.00976 0.00624 0.00178
Cu8 0.00102 -0.00093 -0.00108
Se1 -0.00009 0.00072 -0.00058
Se2 -0.00234 -0.00306 0.00155
Se3 0.00699 0.00178 -0.00027
Se4 -0.00173 -0.00147 0.00146
Se5 -0.00259 -0.00224 -0.00086
Se6 0.00143 0.00170 -0.00163
Se7 -0.00147 -0.00015 0.00068
Se8 0.00969 0.00375 0.00397
Se9 0.00139 0.00219 0.00014
Se10 -0.02802 -0.01882 -0.01226
Se11 0.00076 0.00154 0.00103
Se12 -0.00248 -0.01804 0.00805

Cu1 moved by -0.00087 0.01498 0.00001
O1 -0.00392 0.00180 0.00376
O2 0.00254 -0.00043 0.00200
O3 0.03143 0.12432 0.03023
O4 0.00193 0.00008 -0.00025
O5 0.00229 0.00004 0.00195
O6 -0.00055 0.00297 -0.00329
O7 -0.00019 -0.00810 -0.00041
O8 -0.00162 -0.00044 -0.00103
O9 0.00210 -0.00131 -0.00031
O10 0.00072 0.00507 0.00251
O11 -0.00172 0.00035 -0.00021
O12 -0.00171 -0.00127 -0.00139
O13 -0.00045 -0.00365 0.00094
O14 -0.00036 0.00151 0.00171
O15 0.00086 -0.00624 0.00124
O16 0.00037 0.00228 0.00096
O17 0.03693 0.12135 0.04435
O18 -0.00066 0.00086 -0.00047
O19 -0.00163 -0.00062 0.00175
O20 0.00006 -0.00277 0.00213
O21 0.00125 0.00145 -0.00072
O22 -0.00105 -0.00350 -0.00129
O23 0.00038 0.00309 -0.00141
O24 0.00136 -0.00251 -0.00157
O25 -0.00076 -0.00166 -0.00336
O26 0.00099 0.00075 -0.00037
O27 -0.00119 -0.00146 0.00024
O28 0.00103 0.00035 0.00182
O29 0.00123 0.00053 0.00439
O30 -0.00077 -0.00166 0.00079
O31 -0.00301 0.00583 0.00060
O32 0.00218 0.00281 -0.00139
Mg1 -0.00010 0.00005 0.00096
Mg2 -0.00118 -0.00003 -0.00221
Mg3 0.00027 0.00175 -0.00217
Mg4 -0.00236 0.00645 0.00704
Cu1 -0.10156 -0.30118 -0.06370
Cu2 -0.00075 0.00101 -0.00108
Cu3 -0.00630 -0.00199 -0.00822
Cu4 -0.00169 -0.00022 -0.00025
Cu5 0.00007 0.00049 0.00054
Cu6 0.00192 -0.00228 -0.00142
Cu7 -0.00612 0.00021 0.00149
Cu8 0.00095 -0.00023 -0.00111
Se1 0.00042 0.00441 -0.00035
Se2 -0.00202 -0.00282 0.00087
Se3 0.00052 0.00459 0.00611
Se4 -0.00340 -0.00605 -0.00051
Se5 -0.00321 -0.00303 -0.00166
Se6 0.00158 0.00447 -0.00090
Se7 -0.00003 -0.00118 0.00165
Se8 0.00169 0.01692 -0.00167
Se9 0.00131 0.00215 0.00024
Se10 0.03114 0.00226 0.00687
Se11 0.00077 0.00096 0.00061
Se12 0.02003 0.03349 -0.02505

Cu1 moved by 0.00087 -0.01498 -0.00001
O1 0.00020 -0.00250 -0.00333
O2 0.00292 -0.00095 0.00152
O3 -0.04187 -0.13187 -0.03747
O4 0.00189 0.00049 -0.00021
O5 0.00044 0.00235 0.00180
O6 0.00420 -0.00334 0.00356
O7 0.00136 0.00219 -0.00196
O8 0.00076 0.00032 0.00260
O9 -0.00124 0.00147 -0.00125
O10 -0.00180 0.00086 -0.00008
O11 -0.00187 0.00017 -0.00014
O12 -0.00100 -0.00114 -0.00238
O13 -0.00008 -0.00100 0.00104
O14 0.00042 -0.00049 -0.00127
O15 -0.00341 0.00845 -0.00131
O16 0.00049 -0.00054 0.00048
O17 -0.03130 -0.10881 -0.04272
O18 -0.00045 0.00141 -0.00043
O19 -0.00179 -0.00375 0.00038
O20 -0.00019 -0.00294 0.00073
O21 0.00128 -0.00359 0.00082
O22 0.00019 0.00178 -0.00013
O23 0.00016 0.00156 -0.00059
O24 -0.00141 0.00149 0.00113
O25 -0.00148 0.00184 0.00073
O26 0.00081 0.00017 0.00003
O27 -0.00062 0.00053 0.00010
O28 0.00120 -0.00053 0.00084
O29 -0.00033 -0.00275 -0.00363
O30 -0.00085 -0.00087 0.00131
O31 0.00314 0.00000 -0.00337
O32 0.00125 0.00156 -0.00077
Mg1 0.00011 -0.00005 -0.00094
Mg2 0.00121 0.00004 0.00218
Mg3 -0.00028 -0.00174 0.00217
Mg4 0.00235 -0.00639 -0.00697
Cu1 0.10441 0.29789 0.06594
Cu2 -0.00092 0.00063 -0.00074
Cu3 0.00606 0.00121 0.00744
Cu4 -0.00174 -0.00027 -0.00023
Cu5 0.00004 0.00022 0.00003
Cu6 0.00153 0.00280 0.00193
Cu7 0.00373 0.00153 0.00045
Cu8 0.00123 -0.00148 -0.00076
Se1 0.00094 -0.00463 -0.00089
Se2 -0.00220 -0.00152 0.00145
Se3 0.00581 -0.00139 -0.00402
Se4 -0.00352 0.00384 -0.00048
Se5 -0.00314 -0.00021 -0.00047
Se6 0.00262 -0.00011 -0.00140
Se7 -0.00135 0.00140 -0.00043
Se8 0.00522 -0.01495 0.00272
Se9 0.00154 0.00183 -0.00018
Se10 -0.03287 -0.00556 -0.00908
Se11 0.00046 0.00193 0.00146
Se12 -0.02224 -0.03661 0.02480

Cu1 moved by -0.00001 -0.00074 0.01498
O1 -0.00427 0.00246 0.00173
O2 0.00238 -0.00049 0.00102
O3 0.00890 0.03271 0.01941
O4 0.00197 0.00020 -0.00052
O5 0.00090 0.00181 0.00175
O6 0.00400 0.00152 0.00012
O7 0.00140 0.00190 -0.00036
O8 -0.00054 -0.00055 0.00058
O9 0.00054 0.00047 -0.00016
O10 -0.00109 0.00238 0.00050
O11 -0.00193 0.00039 -0.00096
O12 -0.00124 -0.00102 -0.00240
O13 -0.00029 -0.00251 0.00078
O14 0.00079 -0.00041 -0.00201
O15 -0.00092 0.00245 0.00011
O16 -0.00024 -0.00003 -0.00052
O17 0.00866 0.02755 0.03286
O18 -0.00073 0.00119 -0.00101
O19 -0.00304 -0.00254 0.00199
O20 0.00000 -0.00280 0.00084
O21 0.00023 0.00147 0.00001
O22 -0.00061 -0.00044 -0.00015
O23 0.00061 0.00336 -0.00306
O24 0.00037 -0.00116 -0.00073
O25 -0.00079 -0.00060 0.00169
O26 0.00082 0.00062 -0.00235
O27 -0.00105 -0.00064 0.00121
O28 0.00077 0.00027 -0.00198
O29 0.00195 -0.00415 0.00231
O30 -0.00066 -0.00139 0.00064
O31 -0.00110 0.00252 0.00129
O32 0.00171 0.00204 -0.00177
Mg1 -0.00034 0.00110 0.00175
Mg2 0.00043 -0.00052 -0.00018
Mg3 -0.00011 -0.00056 0.00118
Mg4 0.00024 0.00327 0.00032
Cu1 -0.02324 -0.05240 -0.07082
Cu2 -0.00081 0.00064 -0.00068
Cu3 0.00660 -0.00698 0.01422
Cu4 -0.00175 -0.00017 0.00004
Cu5 0.00006 0.00029 0.00072
Cu6 -0.00418 -0.00018 0.00694
Cu7 -0.00251 0.00131 -0.00092
Cu8 0.00111 -0.00081 -0.00078
Se1 0.00105 0.00026 -0.00169
Se2 -0.00161 -0.00322 0.00333
Se3 0.00231 0.00519 0.00079
Se4 -0.00125 -0.00364 0.00468
Se5 -0.00257 -0.00100 0.00205
Se6 0.00242 0.00180 -0.00177
Se7 -0.00113 0.00107 0.00255
Se8 0.00037 -0.00447 -0.00363
Se9 0.00145 0.00225 0.00090
Se10 0.00927 0.00218 -0.00242
Se11 0.00088 0.00145 0.00218
Se12 -0.00421 -0.01342 -0.00963

Cu1 moved by 0.00001 0.00074 -0.01498
O1 0.00050 -0.00322 -0.00136
O2 0.00307 -0.00089 0.00249
O3 -0.01496 -0.03184 -0.02266
O4 0.00185 0.00036 0.00006
O5 0.00183 0.00057 0.00200
O6 -0.00042 -0.00196 0.00012
O7 -0.00032 -0.00773 -0.00203
O8 -0.00030 0.00041 0.00102
O9 0.00031 -0.00036 -0.00143
O10 -0.00002 0.00352 0.00191
O11 -0.00165 0.00013 0.00062
O12 -0.00148 -0.00139 -0.00136
O13 -0.00024 -0.00214 0.00121
O14 -0.00074 0.00143 0.00244
O15 -0.00159 -0.00028 -0.00016
O16 0.00110 0.00177 0.00196
O17 -0.00681 -0.02411 -0.03536
O18 -0.00038 0.00108 0.00010
O19 -0.00035 -0.00180 0.00014
O20 -0.00013 -0.00291 0.00203
O21 0.00222 -0.00352 0.00006
O22 -0.00025 -0.00131 -0.00127
O23 -0.00007 0.00128 0.00106
O24 -0.00042 0.00013 0.00028
O25 -0.00144 0.00077 -0.00438
O26 0.00098 0.00029 0.00202
O27 -0.00076 -0.00029 -0.00088
O28 0.00143 -0.00044 0.00466
O29 -0.00105 0.00178 -0.00151
O30 -0.00097 -0.00114 0.00147
O31 0.00126 0.00334 -0.00406
O32 0.00173 0.00234 -0.00039
Mg1 0.00035 -0.00111 -0.00174
Mg2 -0.00044 0.00052 0.00014
Mg3 0.00010 0.00057 -0.00120
Mg4 -0.00019 -0.00324 -0.00042
Cu1 0.02531 0.05029 0.07378
Cu2 -0.00086 0.00099 -0.00114
Cu3 -0.00733 0.00673 -0.01570
Cu4 -0.00168 -0.00032 -0.00052
Cu5 0.00004 0.00042 -0.00015
Cu6 0.00821 0.00070 -0.00697
Cu7 0.00032 0.00038 0.00278
Cu8 0.00107 -0.00091 -0.00110
Se1 0.00031 -0.00048 0.00046
Se2 -0.00261 -0.00111 -0.00103
Se3 0.00399 -0.00196 0.00142
Se4 -0.00551 0.00135 -0.00568
Se5 -0.00379 -0.00224 -0.00418
Se6 0.00178 0.00258 -0.00051
Se7 -0.00027 -0.00083 -0.00133
Se8 0.00644 0.00668 0.00459
Se9 0.00139 0.00174 -0.00085
Se10 -0.01020 -0.00529 0.00051
Se11 0.00035 0.00143 -0.00012
Se12 0.00128 0.00924 0.01016

Cu3 moved by 0.01500 0.00001 0.00001
O1 -0.00660 0.00411 0.00261
O2 0.00257 -0.00061 0.00183
O3 -0.00040 -0.00004 -0.00074
O4 0.00201 0.00019 -0.00039
O5 0.00162 0.00309 0.00178
O6 0.05564 0.04412 0.01256
O7 0.00036 -0.00264 -0.00136
O8 -0.00060 0.00002 0.00060
O9 0.00083 -0.00089 -0.00147
O10 -0.00040 0.00292 0.00136
O11 -0.00189 0.00017 -0.00039
O12 -0.00333 -0.00087 -0.00082
O13 -0.00062 -0.00334 0.00092
O14 0.00046 0.00222 0.00172
O15 -0.00124 0.00098 -0.00016
O16 0.00016 0.00099 0.00100
O17 0.00201 0.00499 -0.00241
O18 -0.00039 0.00094 -0.00015
O19 -0.00214 -0.00356 0.00089
O20 -0.00012 -0.00292 0.00140
O21 0.00195 -0.00109 0.00024
O22 -0.00039 -0.00114 -0.00035
O23 -0.00061 0.00381 -0.00229
O24 -0.00022 -0.00188 0.00010
O25 -0.00120 -0.00004 -0.00148
O26 0.00078 0.00058 -0.00041
O27 -0.00039 -0.00109 0.00075
O28 0.00119 0.00013 0.00266
O29 0.04774 0.05711 0.00098
O30 -0.00076 -0.00130 0.00105
O31 0.00033 0.00645 0.00169
O32 0.00300 0.00313 -0.00195
Mg1 0.00246 0.00237 0.00330
Mg2 0.00031 0.00054 -0.00054
Mg3 -0.00098 0.00575 -0.00675
Mg4 -0.00035 0.00038 0.00071
Cu1 0.00463 -0.00692 0.00777
Cu2 -0.00087 0.00083 -0.00089
Cu3 -0.13053 -0.13222 -0.01527
Cu4 -0.00174 -0.00021 -0.00008
Cu5 0.00016 0.00045 0.00015
Cu6 0.00212 0.00029 -0.00115
Cu7 -0.00192 -0.00091 0.00159
Cu8 0.00113 -0.00083 -0.00093
Se1 0.00075 0.00054 -0.00114
Se2 -0.00094 -0.00453 0.00256
Se3 0.00282 0.00272 0.00142
Se4 -0.00320 -0.00116 -0.00092
Se5 -0.00234 -0.00629 -0.00521
Se6 0.00400 0.00105 -0.00281
Se7 -0.00066 -0.00019 0.00058
Se8 0.00298 0.00115 0.00054
Se9 0.00105 0.00218 -0.00007
Se10 -0.00317 0.01232 -0.01855
Se11 0.00076 0.00150 0.00126
Se12 0.02420 0.00665 0.01466

Cu3 moved by -0.01500 -0.00001 -0.00001
O1 0.00284 -0.00471 -0.00220
O2 0.00290 -0.00077 0.00168
O3 -0.00490 0.00164 -0.00279
O4 0.00181 0.00038 -0.00006
O5 0.00112 -0.00074 0.00200
O6 -0.05427 -0.04867 -0.01243
O7 0.00072 -0.00328 -0.00105
O8 -0.00025 -0.00015 0.00098
O9 0.00006 0.00095 -0.00014
O10 -0.00068 0.00300 0.00105
O11 -0.00169 0.00035 0.00005
O12 0.00061 -0.00154 -0.00293
O13 0.00008 -0.00135 0.00108
O14 -0.00039 -0.00126 -0.00136
O15 -0.00129 0.00115 0.00010
O16 0.00070 0.00076 0.00043
O17 -0.00043 -0.00250 0.00040
O18 -0.00072 0.00133 -0.00076
O19 -0.00130 -0.00082 0.00125
O20 -0.00001 -0.00280 0.00146
O21 0.00056 -0.00101 -0.00019
O22 -0.00046 -0.00063 -0.00107
O23 0.00113 0.00083 0.00029
O24 0.00016 0.00087 -0.00054
O25 -0.00102 0.00023 -0.00119
O26 0.00103 0.00033 0.00006
O27 -0.00141 0.00016 -0.00042
O28 0.00104 -0.00030 -0.00003
O29 -0.04428 -0.05524 0.00048
O30 -0.00086 -0.00123 0.00105
O31 -0.00021 -0.00063 -0.00452
O32 0.00043 0.00121 -0.00021
Mg1 -0.00244 -0.00238 -0.00329
Mg2 -0.00031 -0.00055 0.00053
Mg3 0.00096 -0.00575 0.00673
Mg4 0.00036 -0.00038 -0.00071
Cu1 -0.00282 0.00504 -0.00559
Cu2 -0.00080 0.00080 -0.00092
Cu3 0.13019 0.13118 0.01390
Cu4 -0.00168 -0.00027 -0.00041
Cu5 -0.00005 0.00026 0.00042
Cu6 0.00125 0.00016 0.00158
Cu7 -0.00033 0.00265 0.00046
Cu8 0.00105 -0.00088 -0.00095
Se1 0.00059 -0.00071 -0.00008
Se2 -0.00326 0.00019 -0.00026
Se3 0.00353 0.00049 0.00071
Se4 -0.00369 -0.00108 -0.00008
Se5 -0.00407 0.00314 0.00316
Se6 0.00018 0.00335 0.00051
Se7 -0.00073 0.00042 0.00066
Se8 0.00392 0.00106 0.00048
Se9 0.00179 0.00180 0.00014
Se10 0.00181 -0.01540 0.01636
Se11 0.00046 0.00138 0.00081
Se12 -0.02694 -0.01006 -0.01467

Cu3 moved by -0.00087 0.01498 0.00001
O1 -0.00492 0.00156 -0.00158
O2 0.00273 -0.00065 0.00189
O3 0.00049 0.00259 0.00100
O4 0.00190 0.00021 0.00021
O5 0.00695 -0.00449 0.00172
O6 0.04588 0.06680 0.00984
O7 0.00055 -0.00412 -0.00088
O8 -0.00052 -0.00001 0.00067
O9 0.00023 0.00103 -0.00060
O10 -0.00032 0.00301 0.00178
O11 -0.00184 0.00009 -0.00040
O12 -0.00280 -0.00011 -0.00008
O13 -0.00036 -0.00838 0.00129
O14 -0.00098 0.00624 0.00000
O15 -0.00065 -0.00027 0.00009
O16 0.00043 0.00151 0.00115
O17 0.00188 0.00433 -0.00459
O18 -0.00053 0.00100 0.00029
O19 -0.00429 -0.00435 0.00104
O20 -0.00005 -0.00297 0.00152
O21 0.00091 -0.00028 -0.00022
O22 -0.00062 -0.00225 -0.00121
O23 -0.00009 0.00485 -0.00250
O24 0.00060 -0.00371 -0.00099
O25 -0.00069 -0.00085 -0.00125
O26 0.00115 0.00078 0.00046
O27 -0.00007 -0.00188 -0.00215
O28 0.00096 0.00015 0.00111
O29 0.04742 0.08392 -0.00539
O30 -0.00090 -0.00138 0.00124
O31 -0.00063 0.00337 0.00210
O32 0.00329 0.00271 -0.00309
Mg1 0.00304 0.00404 0.00550
Mg2 0.00012 0.00081 -0.00102
Mg3 0.00501 0.00642 -0.01016
Mg4 0.00005 0.00024 0.00070
Cu1 -0.00479 -0.00236 -0.00632
Cu2 -0.00083 0.00096 -0.00096
Cu3 -0.12416 -0.20183 0.00980
Cu4 -0.00158 0.00045 -0.00038
Cu5 0.00014 0.00068 0.00021
Cu6 0.00579 -0.00168 0.00107
Cu7 -0.00036 -0.00035 -0.00043
Cu8 0.00104 -0.00076 -0.00101
Se1 -0.00026 0.00097 0.00180
Se2 -0.00270 -0.00580 -0.00054
Se3 0.00222 0.00676 0.00234
Se4 -0.00359 -0.00185 -0.00138
Se5 -0.00478 -0.00534 0.00066
Se6 -0.00332 0.01128 0.00170
Se7 -0.00058 -0.00032 0.00021
Se8 0.00275 0.00394 -0.00014
Se9 0.00130 0.00173 -0.00073
Se10 0.01062 0.02833 -0.02512
Se11 0.00069 0.00134 0.00113
Se12 0.01903 0.00394 0.02059

Cu3 moved by 0.00087 -0.01498 -0.00001
O1 0.00116 -0.00228 0.00198
O2 0.00274 -0.00073 0.00162
O3 -0.00573 -0.00129 -0.00445
O4 0.00192 0.00036 -0.00066
O5 -0.00416 0.00684 0.00202
O6 -0.04710 -0.07214 -0.00982
O7 0.00054 -0.00179 -0.00153
O8 -0.00033 -0.00012 0.00091
O9 0.00064 -0.00092 -0.00097
O10 -0.00077 0.00292 0.00062
O11 -0.00174 0.00043 0.00006
O12 0.00009 -0.00229 -0.00368
O13 -0.00017 0.00369 0.00071
O14 0.00112 -0.00529 0.00027
O15 -0.00187 0.00240 -0.00015
O16 0.00043 0.00023 0.00027
O17 -0.00035 -0.00199 0.00252
O18 -0.00058 0.00127 -0.00119
O19 0.00085 -0.00001 0.00111
O20 -0.00007 -0.00275 0.00134
O21 0.00161 -0.00184 0.00027
O22 -0.00023 0.00050 -0.00021
O23 0.00062 -0.00020 0.00050
O24 -0.00066 0.00271 0.00054
O25 -0.00154 0.00103 -0.00144
O26 0.00065 0.00014 -0.00080
O27 -0.00171 0.00096 0.00244
O28 0.00127 -0.00033 0.00151
O29 -0.04116 -0.08130 0.00689
O30 -0.00073 -0.00115 0.00087
O31 0.00076 0.00251 -0.00491
O32 0.00012 0.00162 0.00093
Mg1 -0.00306 -0.00404 -0.00551
Mg2 -0.00012 -0.00082 0.00101
Mg3 -0.00490 -0.00639 0.01002
Mg4 -0.00004 -0.00023 -0.00070
Cu1 0.00658 0.00077 0.00832
Cu2 -0.00084 0.00068 -0.00085
Cu3 0.12369 0.20134 -0.01096
Cu4 -0.00184 -0.00093 -0.00011
Cu5 -0.00003 0.00004 0.00036
Cu6 -0.00233 0.00218 -0.00059
Cu7 -0.00187 0.00206 0.00236
Cu8 0.00114 -0.00096 -0.00087
Se1 0.00159 -0.00117 -0.00298
Se2 -0.00152 0.00144 0.00285
Se3 0.00414 -0.00355 -0.00020
Se4 -0.00331 -0.00039 0.00041
Se5 -0.00162 0.00224 -0.00269
Se6 0.00741 -0.00681 -0.00395
Se7 -0.00081 0.00055 0.00103
Se8 0.00413 -0.00173 0.00116
Se9 0.00155 0.00224 0.00078
Se10 -0.01241 -0.03172 0.02320
Se11 0.00054 0.00154 0.00094
Se12 -0.02166 -0.00751 -0.02061

Cu3 moved by -0.00001 -0.00074 0.01498
O1 -0.00330 -0.00119 0.00074
O2 0.00404 -0.00158 -0.00009
O3 -0.00138 -0.00001 -0.00200
O4 0.00198 0.00044 -0.00053
O5 -0.00199 0.00517 0.00462
O6 0.00728 0.00178 0.02018
O7 0.00040 -0.00176 -0.00204
O8 -0.00097 0.00006 -0.00035
O9 0.00087 -0.00068 -0.00058
O10 -0.00112 0.00255 -0.00089
O11 -0.00220 -0.00012 -0.00013
O12 -0.00128 -0.00017 -0.00071
O13 -0.00083 -0.00051 0.00238
O14 0.00786 -0.01177 -0.00636
O15 -0.00163 0.00138 -0.00116
O16 0.00067 0.00029 -0.00133
O17 0.00117 0.00248 -0.00145
O18 -0.00049 0.00229 -0.00143
O19 -0.00165 -0.00134 0.00241
O20 0.00034 -0.00324 0.00026
O21 0.00032 0.00052 -0.00325
O22 -0.00043 -0.00139 -0.00143
O23 -0.00091 0.00246 -0.00063
O24 -0.00050 0.00017 0.00155
O25 -0.00100 -0.00005 -0.00037
O26 0.00096 0.00068 -0.00330
O27 -0.00040 -0.00055 0.00359
O28 0.00095 0.00013 -0.00874
O29 -0.00167 -0.00757 0.01544
O30 -0.00044 -0.00100 -0.00038
O31 -0.00103 0.00194 -0.00210
O32 -0.00075 -0.00314 -0.00181
Mg1 0.00246 0.00223 -0.00418
Mg2 -0.00004 -0.00066 0.00283
Mg3 -0.00584 -0.01143 -0.00145
Mg4 0.00002 0.00080 0.00303
Cu1 0.01151 -0.00821 0.01629
Cu2 -0.00082 0.00106 -0.00045
Cu3 -0.00841 0.01966 -0.05876
Cu4 -0.00160 0.00067 -0.00005
Cu5 -0.00009 0.00025 -0.00023
Cu6 0.00239 0.00026 -0.00103
Cu7 -0.00107 0.00163 0.00486
Cu8 0.00119 -0.00081 -0.00031
Se1 0.00046 0.00246 -0.00177
Se2 0.00143 -0.00354 0.00362
Se3 0.00348 0.00056 -0.00144
Se4 -0.00467 -0.00247 0.00782
Se5 -0.00865 0.01667 0.01844
Se6 0.00421 -0.00114 -0.00622
Se7 -0.00109 0.00025 0.00461
Se8 0.00388 -0.00052 0.00125
Se9 0.00174 0.00115 0.00225
Se10 -0.00929 -0.01231 -0.00238
Se11 -0.00048 0.00195 0.00214
Se12 0.00645 0.00522 0.00102

Cu3 moved by 0.00001 0.00074 -0.01498
O1 -0.00047 0.00052 -0.00028
O2 0.00141 0.00022 0.00362
O3 -0.00385 0.00157 -0.00148
O4 0.00184 0.00012 0.00007
O5 0.00471 -0.00276 -0.00090
O6 -0.00378 -0.00252 -0.01950
O7 0.00069 -0.00413 -0.00036
O8 0.00013 -0.00019 0.00192
O9 0.00004 0.00072 -0.00099
O10 0.00005 0.00337 0.00330
O11 -0.00138 0.00065 -0.00023
O12 -0.00144 -0.00226 -0.00309
O13 0.00031 -0.00417 -0.00039
O14 -0.00774 0.01313 0.00588
O15 -0.00090 0.00076 0.00112
O16 0.00020 0.00145 0.00275
O17 0.00035 -0.00017 -0.00050
O18 -0.00062 -0.00003 0.00052
O19 -0.00182 -0.00304 -0.00026
O20 -0.00047 -0.00247 0.00261
O21 0.00218 -0.00263 0.00330
O22 -0.00042 -0.00037 0.00002
O23 0.00144 0.00220 -0.00141
O24 0.00045 -0.00116 -0.00201
O25 -0.00123 0.00023 -0.00226
O26 0.00085 0.00024 0.00294
O27 -0.00141 -0.00037 -0.00321
O28 0.00127 -0.00030 0.01140
O29 0.00303 0.00522 -0.01413
O30 -0.00119 -0.00152 0.00249
O31 0.00112 0.00395 -0.00062
O32 0.00418 0.00755 -0.00035
Mg1 -0.00245 -0.00221 0.00431
Mg2 0.00005 0.00065 -0.00284
Mg3 0.00591 0.01156 0.00158
Mg4 0.00000 -0.00079 -0.00304
Cu1 -0.00913 0.00612 -0.01360
Cu2 -0.00085 0.00057 -0.00136
Cu3 0.00756 -0.02023 0.05778
Cu4 -0.00184 -0.00116 -0.00043
Cu5 0.00020 0.00046 0.00081
Cu6 0.00113 0.00026 0.00150
Cu7 -0.00134 0.00008 -0.00245
Cu8 0.00100 -0.00091 -0.00157
Se1 0.00086 -0.00259 0.00049
Se2 -0.00567 -0.00080 -0.00126
Se3 0.00287 0.00267 0.00355
Se4 -0.00222 0.00024 -0.00885
Se5 0.00245 -0.02018 -0.02082
Se6 0.00001 0.00547 0.00390
Se7 -0.00031 -0.00001 -0.00335
Se8 0.00302 0.00271 -0.00027
Se9 0.00110 0.00284 -0.00219
Se10 0.00785 0.00947 -0.00023
Se11 0.00173 0.00093 -0.00006
Se12 -0.00945 -0.00893 -0.00157

Cu4 moved by 0.01500 0.00001 0.00001
O1 -0.00199 -0.00033 0.00031
O2 -0.00125 0.00067 -0.00229
O3 -0.00257 0.00065 -0.00172
O4 0.03421 0.03630 0.01373
O5 0.00261 0.00019 0.00158
O6 0.00200 0.00004 0.00001
O7 0.00029 -0.00310 -0.00114
O8 -0.00088 0.00061 0.00090
O9 0.00062 -0.00012 -0.00050
O10 -0.00033 0.00272 0.00143
O11 -0.00388 0.00696 -0.00742
O12 -0.00182 -0.00117 -0.00216
O13 0.00062 -0.00561 0.00353
O14 0.00005 0.00146 -0.00015
O15 -0.00144 0.00111 0.00066
O16 0.00044 0.00172 0.00066
O17 0.00077 0.00125 -0.00090
O18 0.00117 0.00142 0.00201
O19 -0.00256 -0.00219 0.00157
O20 -0.00068 -0.00274 0.00003
O21 0.00140 -0.00141 0.00002
O22 -0.00037 -0.00081 -0.00056
O23 0.00063 0.00323 -0.00097
O24 -0.00024 -0.00127 0.00004
O25 -0.00121 -0.00003 -0.00107
O26 0.00057 0.00068 -0.00044
O27 -0.00086 -0.00079 0.00174
O28 0.00093 -0.00098 0.00260
O29 0.00062 -0.00118 0.00047
O30 0.00008 -0.00008 -0.00088
O31 0.00010 0.00301 -0.00133
O32 0.01416 0.00964 -0.00048
Mg1 0.00226 -0.00877 -0.00869
Mg2 -0.00014 -0.00042 0.00045
Mg3 -0.00019 -0.00060 0.00103
Mg4 -0.00006 -0.00032 -0.00042
Cu1 0.00084 -0.00079 0.00087
Cu2 0.00530 0.00133 -0.00730
Cu3 -0.00008 -0.00023 -0.00017
Cu4 -0.05490 -0.04166 -0.00537
Cu5 0.00040 0.00441 0.00115
Cu6 0.00172 0.00016 0.00019
Cu7 -0.00112 0.00088 0.00090
Cu8 0.00356 -0.00024 -0.00052
Se1 0.00115 0.00012 -0.00174
Se2 -0.00182 -0.00215 0.00169
Se3 0.00365 0.00235 0.00178
Se4 -0.00315 -0.00063 -0.00099
Se5 -0.00045 0.00673 0.00165
Se6 0.00219 0.00749 -0.00426
Se7 -0.00062 -0.00072 0.00073
Se8 0.00334 0.00156 -0.00057
Se9 -0.00905 -0.00353 -0.00226
Se10 -0.00079 -0.00199 -0.00142
Se11 0.00803 -0.01078 0.01423
Se12 -0.00129 -0.00203 -0.00024

Cu4 moved by -0.01500 -0.00001 -0.00001
O1 -0.00183 -0.00024 0.00015
O2 0.00666 -0.00214 0.00578
O3 -0.00288 0.00072 -0.00179
O4 -0.03033 -0.03729 -0.01476
O5 0.00009 0.00223 0.00221
O6 0.00157 -0.00057 0.00037
O7 0.00080 -0.00282 -0.00126
O8 0.00001 -0.00072 0.00067
O9 0.00023 0.00025 -0.00108
O10 -0.00078 0.00316 0.00098
O11 0.00017 -0.00658 0.00721
O12 -0.00091 -0.00122 -0.00160
O13 -0.00119 0.00095 -0.00151
O14 0.00005 -0.00024 0.00063
O15 -0.00107 0.00102 -0.00070
O16 0.00041 -0.00001 0.00077
O17 0.00086 0.00128 -0.00120
O18 -0.00209 0.00097 -0.00278
O19 -0.00086 -0.00220 0.00057
O20 0.00049 -0.00299 0.00288
O21 0.00113 -0.00073 0.00002
O22 -0.00049 -0.00091 -0.00084
O23 -0.00012 0.00138 -0.00103
O24 0.00022 0.00024 -0.00050
O25 -0.00101 0.00020 -0.00159
O26 0.00123 0.00022 0.00005
O27 -0.00094 -0.00012 -0.00136
O28 0.00130 0.00081 -0.00007
O29 0.00050 -0.00108 0.00045
O30 -0.00161 -0.00226 0.00291
O31 0.00002 0.00270 -0.00152
O32 -0.01091 -0.00532 -0.00184
Mg1 -0.00212 0.00895 0.00888
Mg2 0.00017 0.00045 -0.00050
Mg3 0.00016 0.00054 -0.00103
Mg4 0.00005 0.00030 0.00042
Cu1 0.00083 -0.00084 0.00094
Cu2 -0.00671 0.00024 0.00503
Cu3 -0.00002 -0.00049 -0.00043
Cu4 0.05229 0.04233 0.00560
Cu5 -0.00046 -0.00377 -0.00052
Cu6 0.00171 0.00034 0.00029
Cu7 -0.00106 0.00083 0.00097
Cu8 -0.00134 -0.00150 -0.00138
Se1 0.00025 -0.00036 0.00048
Se2 -0.00234 -0.00218 0.00063
Se3 0.00266 0.00093 0.00037
Se4 -0.00379 -0.00151 0.00003
Se5 -0.00636 -0.01031 -0.00354
Se6 0.00205 -0.00315 0.00191
Se7 -0.00072 0.00097 0.00054
Se8 0.00354 0.00067 0.00154
Se9 0.01131 0.00774 0.00245
Se10 -0.00044 -0.00088 -0.00068
Se11 -0.00681 0.01397 -0.01243
Se12 -0.00156 -0.00196 0.00017

Cu4 moved by -0.00087 0.01498 0.00001
O1 -0.00195 -0.00061 0.00028
O2 0.00358 0.00065 0.00122
O3 -0.00309 0.00100 -0.00188
O4 0.04662 0.11364 0.03440
O5 0.00087 0.00009 0.00403
O6 0.00224 0.00026 -0.00198
O7 0.00074 -0.00260 -0.00092
O8 -0.00015 -0.00138 0.00053
O9 0.00052 -0.00037 -0.00084
O10 -0.00040 0.00331 0.00174
O11 -0.00307 0.00027 0.00134
O12 -0.00070 -0.00321 -0.00202
O13 -0.00175 -0.00073 0.00366
O14 0.00035 -0.00446 -0.00107
O15 -0.00137 0.00165 -0.00045
O16 0.00033 0.00012 0.00057
O17 0.00074 0.00101 -0.00112
O18 0.00367 0.00268 0.00012
O19 -0.00120 -0.00100 0.00051
O20 -0.00034 -0.00190 0.00141
O21 0.00174 -0.00246 0.00054
O22 -0.00047 -0.00041 -0.00058
O23 0.00078 -0.00096 -0.00071
O24 -0.00025 0.00054 0.00073
O25 -0.00124 0.00033 -0.00105
O26 0.00046 -0.00043 0.00062
O27 -0.00075 -0.00042 0.00188
O28 0.00094 -0.00251 0.00649
O29 0.00058 -0.00152 0.00042
O30 0.00263 0.00152 -0.00120
O31 0.00019 0.00306 -0.00180
O32 -0.00369 0.11199 0.05722
Mg1 -0.00961 -0.00045 0.00887
Mg2 -0.00039 -0.00022 -0.00029
Mg3 -0.00082 0.00313 -0.00165
Mg4 -0.00004 0.00110 0.00084
Cu1 0.00090 -0.00079 0.00098
Cu2 -0.00187 -0.00177 -0.00115
Cu3 -0.00002 0.00033 0.00064
Cu4 -0.03886 -0.28935 -0.11252
Cu5 0.00014 -0.00183 0.00014
Cu6 0.00163 0.00031 0.00039
Cu7 -0.00117 0.00107 0.00105
Cu8 0.00269 -0.00128 0.00101
Se1 0.00102 0.00009 -0.00141
Se2 -0.00245 0.00322 0.00078
Se3 0.00320 -0.00111 0.00014
Se4 -0.00257 -0.00057 -0.00454
Se5 0.01467 0.02934 -0.00635
Se6 0.00378 0.00317 -0.00619
Se7 -0.00102 0.00187 0.00043
Se8 0.00353 0.00018 0.00030
Se9 -0.01770 0.03825 0.01950
Se10 -0.00043 -0.00291 0.00001
Se11 0.00017 0.00284 -0.00297
Se12 -0.00135 -0.00178 -0.00012

Cu4 moved by 0.00087 -0.01498 -0.00001
O1 -0.00186 0.00004 0.00018
O2 0.00188 -0.00213 0.00223
O3 -0.00237 0.00037 -0.00163
O4 -0.04710 -0.12256 -0.03918
O5 0.00185 0.00233 -0.00028
O6 0.00134 -0.00079 0.00232
O7 0.00034 -0.00333 -0.00150
O8 -0.00072 0.00128 0.00104
O9 0.00032 0.00051 -0.00075
O10 -0.00071 0.00256 0.00066
O11 -0.00073 0.00020 -0.00171
O12 -0.00201 0.00083 -0.00173
O13 0.00121 -0.00396 -0.00160
O14 -0.00031 0.00575 0.00162
O15 -0.00115 0.00047 0.00041
O16 0.00052 0.00161 0.00086
O17 0.00089 0.00152 -0.00099
O18 -0.00456 -0.00046 -0.00087
O19 -0.00223 -0.00338 0.00165
O20 0.00023 -0.00386 0.00144
O21 0.00079 0.00033 -0.00051
O22 -0.00040 -0.00133 -0.00085
O23 -0.00024 0.00557 -0.00128
O24 0.00018 -0.00155 -0.00120
O25 -0.00099 -0.00015 -0.00163
O26 0.00134 0.00133 -0.00097
O27 -0.00105 -0.00049 -0.00155
O28 0.00123 0.00239 -0.00396
O29 0.00053 -0.00074 0.00049
O30 -0.00423 -0.00389 0.00319
O31 -0.00006 0.00265 -0.00107
O32 0.00780 -0.09842 -0.05396
Mg1 0.00950 0.00044 -0.00877
Mg2 0.00040 0.00024 0.00028
Mg3 0.00082 -0.00321 0.00164
Mg4 0.00003 -0.00112 -0.00083
Cu1 0.00077 -0.00084 0.00083
Cu2 0.00028 0.00346 -0.00073
Cu3 -0.00008 -0.00104 -0.00124
Cu4 0.03859 0.28959 0.11122
Cu5 0.00006 0.00250 0.00043
Cu6 0.00180 0.00018 0.00009
Cu7 -0.00101 0.00064 0.00083
Cu8 -0.00049 -0.00045 -0.00290
Se1 0.00037 -0.00033 0.00019
Se2 -0.00174 -0.00757 0.00151
Se3 0.00317 0.00438 0.00204
Se4 -0.00433 -0.00160 0.00358
Se5 -0.02068 -0.03213 0.00440
Se6 0.00043 0.00120 0.00392
Se7 -0.00032 -0.00164 0.00082
Se8 0.00336 0.00206 0.00072
Se9 0.02059 -0.03532 -0.01998
Se10 -0.00081 0.00003 -0.00207
Se11 0.00107 0.00003 0.00508
Se12 -0.00149 -0.00221 0.00006

Cu4 moved by -0.00001 -0.00074 0.01498
O1 -0.00165 -0.00010 -0.00003
O2 0.00275 -0.00030 0.00309
O3 -0.00312 0.00060 -0.00237
O4 0.01902 0.03321 0.02555
O5 -0.00031 0.00474 0.00272
O6 0.00166 -0.00086 -0.00066
O7 0.00026 -0.00291 -0.00231
O8 -0.00009 -0.00087 0.00060
O9 -0.00023 0.00045 -0.00194
O10 0.00009 0.00358 0.00081
O11 -0.00177 0.00019 0.00332
O12 -0.00152 -0.00071 -0.00067
O13 0.00346 0.00496 -0.00582
O14 -0.00151 -0.00097 -0.00010
O15 -0.00130 0.00156 -0.00225
O16 0.00045 0.00081 0.00024
O17 0.00103 0.00140 -0.00194
O18 -0.00009 0.00062 0.00207
O19 -0.00143 -0.00250 0.00122
O20 -0.00021 -0.00037 0.00235
O21 0.00106 -0.00099 -0.00077
O22 -0.00039 -0.00172 -0.00241
O23 0.00045 0.00157 0.00000
O24 0.00040 -0.00115 0.00105
O25 -0.00119 0.00035 -0.00371
O26 0.00106 0.00053 0.00150
O27 -0.00094 0.00018 -0.00481
O28 0.00085 -0.00086 0.00435
O29 0.00016 -0.00098 0.00001
O30 0.00126 0.00119 0.00015
O31 0.00015 0.00231 -0.00251
O32 -0.00328 0.04800 0.03893
Mg1 -0.00887 0.00834 0.00234
Mg2 -0.00044 -0.00057 0.00239
Mg3 0.00178 -0.00057 -0.00154
Mg4 0.00000 0.00105 0.00232
Cu1 0.00092 -0.00082 0.00118
Cu2 -0.00692 -0.00113 0.00570
Cu3 0.00011 -0.00052 -0.00017
Cu4 -0.00501 -0.09844 -0.07851
Cu5 -0.00130 0.00119 -0.00094
Cu6 0.00167 0.00039 0.00018
Cu7 -0.00097 0.00084 0.00135
Cu8 0.00153 -0.00034 0.00028
Se1 -0.00038 -0.00027 0.00365
Se2 -0.00230 -0.00231 -0.00144
Se3 0.00506 0.00157 0.00259
Se4 -0.00327 -0.00269 -0.00081
Se5 0.00549 0.00223 -0.00645
Se6 0.00099 -0.01095 0.00651
Se7 -0.00065 0.00123 0.00014
Se8 0.00380 0.00025 0.00411
Se9 -0.00617 0.01494 0.00243
Se10 -0.00044 -0.00024 0.00130
Se11 0.00200 -0.00206 -0.00326
Se12 -0.00171 -0.00207 0.00099

Cu4 moved by 0.00001 0.00074 -0.01498
O1 -0.00216 -0.00046 0.00049
O2 0.00259 -0.00116 0.00038
O3 -0.00234 0.00077 -0.00114
O4 -0.01546 -0.03369 -0.02572
O5 0.00299 -0.00223 0.00106
O6 0.00192 0.00032 0.00102
O7 0.00083 -0.00302 -0.00010
O8 -0.00078 0.00076 0.00097
O9 0.00107 -0.00031 0.00035
O10 -0.00122 0.00230 0.00160
O11 -0.00180 0.00035 -0.00374
O12 -0.00120 -0.00168 -0.00307
O13 -0.00393 -0.00948 0.00774
O14 0.00157 0.00222 0.00061
O15 -0.00122 0.00056 0.00220
O16 0.00041 0.00092 0.00118
O17 0.00060 0.00113 -0.00017
O18 -0.00093 0.00177 -0.00288
O19 -0.00200 -0.00189 0.00095
O20 0.00012 -0.00540 0.00048
O21 0.00147 -0.00114 0.00080
O22 -0.00047 -0.00002 0.00097
O23 0.00007 0.00308 -0.00199
O24 -0.00043 0.00011 -0.00147
O25 -0.00103 -0.00018 0.00105
O26 0.00075 0.00039 -0.00187
O27 -0.00086 -0.00109 0.00510
O28 0.00133 0.00068 -0.00182
O29 0.00095 -0.00128 0.00090
O30 -0.00286 -0.00361 0.00183
O31 -0.00002 0.00339 -0.00036
O32 0.00687 -0.04158 -0.04115
Mg1 0.00880 -0.00815 -0.00240
Mg2 0.00044 0.00060 -0.00241
Mg3 -0.00177 0.00051 0.00149
Mg4 0.00000 -0.00107 -0.00231
Cu1 0.00075 -0.00081 0.00063
Cu2 0.00583 0.00272 -0.00806
Cu3 -0.00021 -0.00020 -0.00044
Cu4 0.00159 0.09698 0.07790
Cu5 0.00144 -0.00050 0.00152
Cu6 0.00176 0.00010 0.00030
Cu7 -0.00121 0.00088 0.00052
Cu8 0.00067 -0.00141 -0.00215
Se1 0.00175 0.00002 -0.00484
Se2 -0.00189 -0.00205 0.00374
Se3 0.00130 0.00170 -0.00048
Se4 -0.00362 0.00056 -0.00013
Se5 -0.01198 -0.00575 0.00456
Se6 0.00317 0.01495 -0.00866
Se7 -0.00071 -0.00099 0.00113
Se8 0.00308 0.00198 -0.00310
Se9 0.00872 -0.01102 -0.00216
Se10 -0.00079 -0.00261 -0.00334
Se11 -0.00078 0.00494 0.00554
Se12 -0.00114 -0.00192 -0.00105

Cu7 moved by 0.01500 0.00001 0.00001
O1 -0.00874 0.00272 -0.00037
O2 0.00202 -0.00023 0.00143
O3 -0.00023 -0.00082 -0.00271
O4 0.00201 0.00007 -0.00037
O5 0.00172 0.00093 0.00159
O6 0.00217 0.00002 -0.00206
O7 -0.00013 -0.00272 -0.00133
O8 -0.00111 0.00007 0.00082
O9 0.01948 0.02582 0.00952
O10 0.00116 0.00503 0.00202
O11 -0.00192 0.00029 -0.00035
O12 -0.00136 -0.00118 -0.00215
O13 -0.00027 -0.00264 0.00030
O14 -0.00015 0.00042 0.00089
O15 -0.00099 0.00089 0.00020
O16 0.00077 0.00252 0.00304
O17 -0.00128 0.00035 0.00346
O18 -0.00068 0.00104 -0.00057
O19 -0.00195 -0.00147 0.00138
O20 -0.00008 -0.00284 0.00161
O21 -0.00235 0.00381 -0.00431
O22 -0.00017 -0.00256 -0.00090
O23 0.00027 0.00220 -0.00113
O24 0.00003 -0.00050 -0.00035
O25 -0.00113 0.00006 -0.00150
O26 0.00086 0.00064 0.00068
O27 -0.00083 -0.00078 0.00011
O28 0.00095 0.00050 -0.00035
O29 -0.00100 -0.00088 0.00021
O30 -0.00082 -0.00170 0.00093
O31 0.01978 0.02239 -0.00696
O32 0.00215 0.00263 -0.00151
Mg1 0.00029 0.00004 0.00080
Mg2 -0.00029 0.00230 -0.00264
Mg3 0.00010 0.00037 0.00007
Mg4 0.00431 0.00653 0.00388
Cu1 0.00942 -0.00553 -0.00081
Cu2 -0.00076 0.00068 -0.00089
Cu3 -0.00085 0.00034 -0.00015
Cu4 -0.00175 -0.00033 -0.00013
Cu5 0.00010 0.00031 0.00038
Cu6 0.00417 0.00195 0.00074
Cu7 -0.04857 -0.04653 -0.00671
Cu8 0.00111 -0.00085 -0.00105
Se1 0.00030 -0.00409 -0.00181
Se2 -0.00267 -0.00200 0.00125
Se3 0.00270 0.00142 0.00159
Se4 -0.00098 -0.00922 0.00322
Se5 -0.00268 -0.00244 0.00000
Se6 0.00200 0.00246 -0.00069
Se7 -0.00149 -0.00274 -0.00206
Se8 0.00297 0.00076 0.00028
Se9 0.00135 0.00264 0.00068
Se10 -0.00679 0.00225 0.00797
Se11 0.00114 0.00164 0.00099
Se12 0.00866 -0.00404 -0.00622

Cu7 moved by -0.01500 -0.00001 -0.00001
O1 0.00502 -0.00337 0.00092
O2 0.00343 -0.00114 0.00208
O3 -0.00510 0.00224 -0.00079
O4 0.00180 0.00050 -0.00008
O5 0.00102 0.00145 0.00215
O6 0.00141 -0.00043 0.00232
O7 0.00118 -0.00319 -0.00107
O8 0.00025 -0.00022 0.00074
O9 -0.01947 -0.02533 -0.01110
O10 -0.00220 0.00092 0.00043
O11 -0.00166 0.00023 0.00001
O12 -0.00137 -0.00123 -0.00160
O13 -0.00027 -0.00203 0.00167
O14 0.00020 0.00061 -0.00043
O15 -0.00152 0.00120 -0.00026
O16 0.00007 -0.00076 -0.00164
O17 0.00288 0.00205 -0.00549
O18 -0.00042 0.00122 -0.00033
O19 -0.00147 -0.00287 0.00077
O20 -0.00005 -0.00287 0.00127
O21 0.00486 -0.00587 0.00428
O22 -0.00076 0.00102 -0.00051
O23 0.00026 0.00246 -0.00085
O24 -0.00009 -0.00052 -0.00009
O25 -0.00108 0.00010 -0.00121
O26 0.00094 0.00028 -0.00102
O27 -0.00097 -0.00013 0.00007
O28 0.00127 -0.00067 0.00303
O29 0.00216 -0.00142 0.00076
O30 -0.00080 -0.00084 0.00120
O31 -0.01955 -0.01768 0.00400
O32 0.00129 0.00175 -0.00064
Mg1 -0.00027 -0.00006 -0.00079
Mg2 0.00035 -0.00232 0.00252
Mg3 -0.00011 -0.00035 -0.00011
Mg4 -0.00436 -0.00636 -0.00375
Cu1 -0.00708 0.00339 0.00246
Cu2 -0.00091 0.00095 -0.00093
Cu3 0.00074 -0.00108 -0.00050
Cu4 -0.00168 -0.00016 -0.00036
Cu5 0.00001 0.00040 0.00019
Cu6 -0.00073 -0.00151 -0.00030
Cu7 0.04617 0.04900 0.00848
Cu8 0.00108 -0.00085 -0.00083
Se1 0.00144 0.00364 0.00083
Se2 -0.00154 -0.00234 0.00105
Se3 0.00364 0.00179 0.00058
Se4 -0.00592 0.00688 -0.00424
Se5 -0.00368 -0.00082 -0.00215
Se6 0.00225 0.00195 -0.00152
Se7 0.00013 0.00299 0.00332
Se8 0.00387 0.00148 0.00076
Se9 0.00150 0.00136 -0.00064
Se10 0.00534 -0.00502 -0.00971
Se11 0.00010 0.00123 0.00107
Se12 -0.01157 0.00036 0.00600

Cu7 moved by -0.00087 0.01498 0.00001
O1 -0.00161 -0.00051 0.00020
O2 0.00310 -0.00101 0.00200
O3 0.00379 0.00177 -0.00208
O4 0.00214 0.00026 -0.00037
O5 0.00102 0.00152 0.00255
O6 0.00282 0.00183 -0.00317
O7 -0.00200 -0.00567 -0.00128
O8 -0.00138 0.00152 0.00030
O9 0.03117 0.07697 0.02872
O10 0.00128 0.00268 0.00314
O11 -0.00175 -0.00005 -0.00004
O12 -0.00164 -0.00069 -0.00133
O13 -0.00032 -0.00418 0.00145
O14 0.00006 0.00093 0.00040
O15 -0.00134 -0.00172 0.00003
O16 -0.00009 0.00297 0.00327
O17 0.00015 0.00166 -0.00079
O18 -0.00070 0.00130 -0.00083
O19 -0.00222 -0.00293 0.00099
O20 -0.00010 -0.00350 0.00146
O21 0.00270 -0.00006 0.00025
O22 0.00045 -0.00494 -0.00125
O23 0.00027 0.00272 -0.00131
O24 0.00030 -0.00112 -0.00042
O25 -0.00095 -0.00063 -0.00094
O26 0.00085 0.00067 0.00119
O27 -0.00001 -0.00275 0.00548
O28 0.00115 -0.00004 0.00267
O29 0.00094 -0.00040 0.00068
O30 -0.00110 -0.00112 -0.00105
O31 0.03288 0.09179 -0.00858
O32 0.00171 0.00190 -0.00122
Mg1 0.00033 0.00098 0.00080
Mg2 0.00193 0.00744 -0.00503
Mg3 0.00031 -0.00017 -0.00056
Mg4 0.00784 -0.00151 0.00570
Cu1 -0.00462 -0.00156 0.00140
Cu2 -0.00077 0.00145 -0.00083
Cu3 -0.00176 -0.00171 0.00036
Cu4 -0.00169 -0.00003 -0.00026
Cu5 0.00008 0.00046 0.00033
Cu6 0.00221 -0.00024 0.00073
Cu7 -0.04529 -0.22489 -0.03752
Cu8 0.00109 -0.00091 -0.00075
Se1 -0.02146 0.03171 -0.00975
Se2 -0.00226 -0.00310 0.00039
Se3 0.00305 0.00331 0.00132
Se4 -0.00492 -0.00204 -0.00269
Se5 -0.00344 -0.00161 -0.00177
Se6 0.00094 0.00258 -0.00524
Se7 0.00013 -0.00386 -0.00171
Se8 0.00394 0.00634 -0.00016
Se9 0.00097 0.00091 0.00125
Se10 -0.00839 0.02769 0.02373
Se11 0.00044 0.00192 0.00072
Se12 -0.00021 -0.00236 -0.00057

Cu7 moved by 0.00087 -0.01498 -0.00001
O1 -0.00221 -0.00009 0.00026
O2 0.00235 -0.00037 0.00152
O3 -0.00921 -0.00042 -0.00142
O4 0.00168 0.00030 -0.00009
O5 0.00173 0.00085 0.00118
O6 0.00076 -0.00220 0.00341
O7 0.00310 -0.00022 -0.00112
O8 0.00053 -0.00167 0.00129
O9 -0.02824 -0.06897 -0.02753
O10 -0.00236 0.00326 -0.00072
O11 -0.00183 0.00058 -0.00031
O12 -0.00109 -0.00172 -0.00243
O13 -0.00023 -0.00047 0.00051
O14 -0.00001 0.00008 0.00004
O15 -0.00119 0.00381 -0.00009
O16 0.00096 -0.00123 -0.00186
O17 0.00141 0.00083 -0.00132
O18 -0.00041 0.00096 -0.00007
O19 -0.00120 -0.00142 0.00115
O20 -0.00003 -0.00220 0.00142
O21 -0.00015 -0.00205 -0.00018
O22 -0.00130 0.00353 -0.00005
O23 0.00026 0.00193 -0.00069
O24 -0.00035 0.00009 -0.00002
O25 -0.00128 0.00080 -0.00176
O26 0.00096 0.00024 -0.00154
O27 -0.00172 0.00185 -0.00531
O28 0.00108 -0.00012 -0.00002
O29 0.00012 -0.00192 0.00024
O30 -0.00053 -0.00142 0.00315
O31 -0.03615 -0.09539 0.00528
O32 0.00173 0.00248 -0.00094
Mg1 -0.00033 -0.00100 -0.00078
Mg2 -0.00195 -0.00761 0.00507
Mg3 -0.00032 0.00019 0.00055
Mg4 -0.00776 0.00154 -0.00562
Cu1 0.00661 -0.00015 0.00039
Cu2 -0.00090 0.00018 -0.00099
Cu3 0.00170 0.00099 -0.00103
Cu4 -0.00174 -0.00047 -0.00023
Cu5 0.00003 0.00025 0.00024
Cu6 0.00123 0.00072 -0.00025
Cu7 0.04455 0.22833 0.03757
Cu8 0.00109 -0.00080 -0.00113
Se1 0.02235 -0.03140 0.00849
Se2 -0.00195 -0.00124 0.00193
Se3 0.00327 -0.00009 0.00084
Se4 -0.00198 -0.00021 0.00169
Se5 -0.00291 -0.00165 -0.00036
Se6 0.00330 0.00181 0.00302
Se7 -0.00154 0.00411 0.00296
Se8 0.00292 -0.00412 0.00117
Se9 0.00188 0.00308 -0.00118
Se10 0.00702 -0.03157 -0.02618
Se11 0.00080 0.00095 0.00134
Se12 -0.00256 -0.00160 0.00053

Cu7 moved by -0.00001 -0.00074 0.01498
O1 -0.00730 0.00325 -0.00033
O2 0.00187 0.00006 0.00065
O3 -0.00268 -0.00002 -0.00102
O4 0.00205 -0.00007 -0.00070
O5 0.00087 0.00181 0.00131
O6 0.00272 -0.00250 0.00098
O7 0.00063 -0.00313 -0.00032
O8 -0.00049 -0.00084 0.00130
O9 0.01006 0.01386 0.01726
O10 0.00019 0.00613 0.00147
O11 -0.00203 0.00053 -0.00117
O12 -0.00059 -0.00142 -0.00338
O13 -0.00001 -0.00191 0.00087
O14 0.00082 -0.00070 -0.00433
O15 -0.00126 0.00061 0.00105
O16 0.00076 -0.00160 -0.00086
O17 -0.00108 0.00045 0.00299
O18 -0.00095 0.00109 -0.00144
O19 -0.00206 -0.00327 0.00076
O20 0.00018 -0.00259 0.00127
O21 -0.00548 0.00659 -0.00430
O22 0.00070 -0.00236 -0.00053
O23 0.00035 0.00296 -0.00243
O24 0.00018 -0.00070 -0.00111
O25 -0.00124 0.00021 -0.00024
O26 0.00085 0.00053 -0.00380
O27 -0.00069 -0.00056 0.00301
O28 0.00065 0.00063 -0.00471
O29 -0.00042 -0.00062 0.00076
O30 -0.00072 -0.00198 0.00042
O31 -0.00125 0.00354 0.01620
O32 0.00171 0.00197 -0.00219
Mg1 0.00032 0.00081 0.00222
Mg2 -0.00162 -0.00287 -0.00241
Mg3 -0.00010 -0.00106 0.00268
Mg4 0.00597 0.00555 -0.00143
Cu1 0.00032 -0.00030 -0.00092
Cu2 -0.00070 0.00062 -0.00076
Cu3 0.00067 -0.00169 0.00303
Cu4 -0.00175 -0.00015 0.00018
Cu5 0.00006 0.00028 0.00091
Cu6 0.00211 0.00222 0.00153
Cu7 -0.00640 -0.02601 -0.03182
Cu8 0.00099 -0.00067 -0.00102
Se1 -0.00508 0.00081 -0.00514
Se2 -0.00163 -0.00221 0.00478
Se3 0.00329 0.00286 0.00101
Se4 0.00162 -0.01364 0.00733
Se5 -0.00254 -0.00014 0.00471
Se6 0.00179 0.00038 -0.00161
Se7 -0.00330 0.00364 0.00469
Se8 0.00368 0.00160 -0.00129
Se9 0.00154 0.00294 0.00214
Se10 0.00054 0.01281 -0.00313
Se11 0.00118 0.00104 0.00214
Se12 0.00268 -0.00677 -0.00521

Cu7 moved by 0.00001 0.00074 -0.01498
O1 0.00363 -0.00387 0.00078
O2 0.00357 -0.00141 0.00286
O3 -0.00265 0.00144 -0.00251
O4 0.00177 0.00064 0.00025
O5 0.00188 0.00056 0.00243
O6 0.00087 0.00214 -0.00081
O7 0.00042 -0.00280 -0.00207
O8 -0.00038 0.00069 0.00030
O9 -0.00939 -0.01313 -0.01897
O10 -0.00123 -0.00011 0.00098
O11 -0.00155 0.00000 0.00082
O12 -0.00214 -0.00099 -0.00038
O13 -0.00053 -0.00272 0.00110
O14 -0.00076 0.00172 0.00480
O15 -0.00124 0.00150 -0.00110
O16 0.00009 0.00329 0.00227
O17 0.00269 0.00204 -0.00516
O18 -0.00016 0.00117 0.00055
O19 -0.00136 -0.00108 0.00138
O20 -0.00031 -0.00311 0.00162
O21 0.00792 -0.00856 0.00434
O22 -0.00163 0.00078 -0.00087
O23 0.00019 0.00169 0.00043
O24 -0.00023 -0.00033 0.00066
O25 -0.00099 -0.00004 -0.00248
O26 0.00093 0.00037 0.00346
O27 -0.00109 -0.00034 -0.00283
O28 0.00157 -0.00080 0.00735
O29 0.00148 -0.00171 0.00012
O30 -0.00090 -0.00057 0.00171
O31 0.00143 0.00201 -0.01909
O32 0.00173 0.00242 0.00004
Mg1 -0.00032 -0.00083 -0.00221
Mg2 0.00162 0.00282 0.00225
Mg3 0.00010 0.00109 -0.00270
Mg4 -0.00598 -0.00541 0.00133
Cu1 0.00130 -0.00136 0.00278
Cu2 -0.00097 0.00101 -0.00106
Cu3 -0.00063 0.00091 -0.00408
Cu4 -0.00168 -0.00034 -0.00066
Cu5 0.00005 0.00043 -0.00034
Cu6 0.00132 -0.00178 -0.00104
Cu7 0.00395 0.02729 0.03365
Cu8 0.00120 -0.00104 -0.00087
Se1 0.00676 -0.00139 0.00421
Se2 -0.00259 -0.00213 -0.00247
Se3 0.00305 0.00036 0.00118
Se4 -0.00837 0.01110 -0.00822
Se5 -0.00380 -0.00313 -0.00683
Se6 0.00245 0.00401 -0.00060
Se7 0.00191 -0.00331 -0.00347
Se8 0.00317 0.00062 0.00233
Se9 0.00131 0.00108 -0.00208
Se10 -0.00194 -0.01560 0.00167
Se11 0.00007 0.00183 -0.00008
Se12 -0.00556 0.00288 0.00532

Se1 moved by 0.01500 0.00001 0.00001
O1 -0.00153 -0.00324 -0.00051
O2 0.00205 -0.00019 0.00201
O3 -0.00453 0.00158 -0.00234
O4 0.00229 0.00004 0.00033
O5 -0.00366 0.00673 0.00796
O6 0.00229 0.00020 -0.00013
O7 -0.00038 0.00027 -0.00013
O8 0.00145 -0.00278 0.00326
O9 0.24256 -0.11601 0.09310
O10 0.00197 0.00653 0.00316
O11 -0.00129 0.00024 0.00079
O12 -0.00112 0.00010 -0.00087
O13 0.00052 -0.01296 0.00816
O14 -0.00026 0.00087 0.00024
O15 -0.01367 0.00546 0.00027
O16 0.00123 0.00060 0.00017
O17 -0.00331 -0.00206 -0.00153
O18 -0.00149 0.00072 -0.00081
O19 0.00024 -0.00083 -0.00009
O20 -0.00011 -0.00211 0.00236
O21 -0.00202 0.00411 -0.00394
O22 0.08020 0.07947 0.05290
O23 0.00065 0.00330 -0.00150
O24 0.00166 -0.00320 -0.00182
O25 -0.00578 0.00322 -0.00884
O26 0.00174 0.00046 0.00183
O27 0.12063 0.04231 -0.05465
O28 0.00106 0.00036 0.00139
O29 -0.00543 -0.00375 -0.00184
O30 -0.00260 -0.00215 -0.00177
O31 -0.00124 0.00201 -0.00124
O32 0.00135 0.00212 -0.00085
Mg1 -0.00187 0.00235 -0.00033
Mg2 0.00078 -0.00402 -0.00177
Mg3 0.00241 -0.00022 0.00019
Mg4 0.01559 -0.00186 0.00198
Cu1 0.00159 -0.00103 0.00127
Cu2 -0.00007 0.00153 -0.00130
Cu3 0.00002 -0.00126 -0.00054
Cu4 -0.00127 0.00010 -0.00128
Cu5 0.00009 0.00048 -0.00009
Cu6 0.00177 -0.00008 0.00026
Cu7 -0.00161 -0.02096 -0.00602
Cu8 0.00034 -0.00008 -0.00355
Se1 -0.45569 0.01147 -0.08898
Se2 -0.00297 -0.00452 -0.00033
Se3 0.00409 0.00190 0.00835
Se4 -0.00422 -0.00533 -0.00051
Se5 -0.00273 -0.00192 -0.00122
Se6 -0.01202 -0.00207 -0.02164
Se7 -0.00521 0.00290 0.00005
Se8 0.02351 -0.00658 0.00250
Se9 0.00107 0.00104 0.00200
Se10 -0.00019 -0.00010 0.00079
Se11 0.00138 0.00108 -0.00038
Se12 0.02177 0.01579 0.01550

Se1 moved by -0.01500 -0.00001 -0.00001
O1 -0.00236 0.00262 0.00094
O2 0.00341 -0.00120 0.00151
O3 -0.00081 -0.00019 -0.00114
O4 0.00153 0.00053 -0.00080
O5 0.00641 -0.00444 -0.00439
O6 0.00132 -0.00063 0.00045
O7 0.00129 -0.00631 -0.00231
O8 -0.00238 0.00264 -0.00165
O9 -0.23071 0.10394 -0.08878
O10 -0.00299 -0.00056 -0.00071
O11 -0.00229 0.00027 -0.00113
O12 -0.00161 -0.00251 -0.00289
O13 -0.00111 0.00842 -0.00631
O14 0.00032 0.00015 0.00021
O15 0.01123 -0.00359 -0.00030
O16 -0.00037 0.00115 0.00125
O17 0.00494 0.00463 -0.00053
O18 0.00039 0.00156 -0.00011
O19 -0.00366 -0.00353 0.00226
O20 -0.00006 -0.00360 0.00055
O21 0.00456 -0.00623 0.00403
O22 -0.08197 -0.08099 -0.05436
O23 -0.00012 0.00135 -0.00049
O24 -0.00172 0.00221 0.00141
O25 0.00359 -0.00312 0.00639
O26 0.00005 0.00045 -0.00218
O27 -0.12033 -0.04171 0.05057
O28 0.00117 -0.00053 0.00133
O29 0.00645 0.00143 0.00271
O30 0.00100 -0.00035 0.00383
O31 0.00135 0.00376 -0.00164
O32 0.00209 0.00225 -0.00130
Mg1 0.00190 -0.00238 0.00035
Mg2 -0.00055 0.00384 0.00168
Mg3 -0.00246 0.00022 -0.00020
Mg4 -0.01551 0.00154 -0.00171
Cu1 0.00007 -0.00060 0.00054
Cu2 -0.00162 0.00012 -0.00051
Cu3 -0.00014 0.00058 -0.00005
Cu4 -0.00217 -0.00060 0.00082
Cu5 0.00003 0.00024 0.00067
Cu6 0.00167 0.00061 0.00023
Cu7 -0.00049 0.02296 0.00800
Cu8 0.00196 -0.00166 0.00159
Se1 0.44423 -0.00094 0.08601
Se2 -0.00122 0.00020 0.00266
Se3 0.00211 0.00132 -0.00637
Se4 -0.00267 0.00307 -0.00050
Se5 -0.00363 -0.00132 -0.00093
Se6 0.01669 0.00646 0.01988
Se7 0.00384 -0.00266 0.00115
Se8 -0.01666 0.00945 -0.00170
Se9 0.00176 0.00293 -0.00192
Se10 -0.00115 -0.00313 -0.00273
Se11 -0.00015 0.00180 0.00243
Se12 -0.02445 -0.01993 -0.01577

Se1 moved by -0.00087 0.01498 0.00001
O1 -0.00363 0.00013 -0.00201
O2 0.00558 -0.00200 0.00158
O3 -0.00342 -0.00518 -0.00120
O4 0.00107 0.00156 0.00058
O5 -0.00186 0.00670 0.00925
O6 0.00023 -0.00892 0.00219
O7 0.00652 -0.00574 -0.00237
O8 -0.00020 0.00025 0.00410
O9 -0.13617 0.13446 -0.05926
O10 -0.00537 -0.00335 -0.00146
O11 -0.00180 0.00003 -0.00164
O12 -0.00095 -0.00005 -0.00166
O13 -0.00153 -0.00375 0.00022
O14 0.00004 0.00015 -0.00094
O15 0.00004 0.01439 0.00088
O16 -0.00025 -0.00216 0.00166
O17 0.00587 0.00064 -0.00459
O18 0.00008 0.00187 0.00095
O19 -0.00215 -0.00447 0.00143
O20 0.00248 -0.00697 -0.00654
O21 0.00534 -0.01103 0.00744
O22 0.08319 0.37176 0.20201
O23 0.00049 0.00146 -0.00148
O24 0.00015 0.00034 0.00078
O25 -0.00104 0.00163 0.00495
O26 0.00022 -0.00071 0.00310
O27 0.04082 0.04453 -0.02360
O28 0.00126 -0.00138 0.00278
O29 0.00140 0.00069 -0.00302
O30 -0.00007 0.00221 0.00669
O31 0.00099 -0.00541 -0.00158
O32 0.00075 0.00076 -0.00064
Mg1 0.00000 0.00168 -0.00049
Mg2 -0.00223 0.02538 0.01123
Mg3 0.00169 -0.00246 0.00176
Mg4 -0.01927 -0.00051 -0.01333
Cu1 0.00000 0.00367 0.00147
Cu2 -0.00060 -0.00050 0.00000
Cu3 0.00056 0.00082 0.00229
Cu4 -0.00151 -0.00005 -0.00030
Cu5 -0.00026 -0.00011 0.00043
Cu6 0.00087 0.00198 0.00142
Cu7 -0.00482 0.03344 0.00398
Cu8 -0.00171 -0.00505 0.00247
Se1 0.02330 -0.61407 -0.12096
Se2 -0.00325 -0.00297 -0.00092
Se3 0.00258 0.00417 -0.00437
Se4 -0.00299 0.01043 -0.00297
Se5 -0.00355 0.00072 -0.00114
Se6 -0.00406 0.00104 -0.01336
Se7 0.00234 0.00485 -0.00620
Se8 0.00828 -0.00959 0.00108
Se9 0.00246 0.00162 -0.00440
Se10 0.00073 0.02415 -0.01096
Se11 -0.00188 0.00512 0.00440
Se12 0.00526 -0.00620 0.01025

Se1 moved by 0.00087 -0.01498 -0.00001
O1 -0.00025 -0.00087 0.00239
O2 -0.00013 0.00064 0.00193
O3 -0.00210 0.00659 -0.00228
O4 0.00275 -0.00100 -0.00106
O5 0.00470 -0.00447 -0.00566
O6 0.00336 0.00846 -0.00182
O7 -0.00530 -0.00013 -0.00003
O8 -0.00065 -0.00041 -0.00253
O9 0.14876 -0.14305 0.06339
O10 0.00426 0.00925 0.00383
O11 -0.00178 0.00050 0.00127
O12 -0.00177 -0.00241 -0.00214
O13 0.00097 -0.00060 0.00162
O14 0.00001 0.00085 0.00141
O15 -0.00263 -0.01228 -0.00092
O16 0.00112 0.00388 -0.00028
O17 -0.00425 0.00183 0.00248
O18 -0.00119 0.00039 -0.00187
O19 -0.00123 0.00018 0.00072
O20 -0.00260 0.00125 0.00936
O21 -0.00286 0.00891 -0.00744
O22 -0.07682 -0.34639 -0.18346
O23 0.00005 0.00316 -0.00049
O24 -0.00022 -0.00133 -0.00120
O25 -0.00127 -0.00138 -0.00766
O26 0.00157 0.00163 -0.00350
O27 -0.04238 -0.04580 0.02327
O28 0.00097 0.00121 -0.00015
O29 -0.00022 -0.00297 0.00398
O30 -0.00155 -0.00474 -0.00459
O31 -0.00093 0.01118 -0.00121
O32 0.00270 0.00364 -0.00151
Mg1 0.00001 -0.00177 0.00047
Mg2 0.00217 -0.02520 -0.01099
Mg3 -0.00174 0.00252 -0.00176
Mg4 0.01924 0.00055 0.01333
Cu1 0.00169 -0.00530 0.00034
Cu2 -0.00107 0.00213 -0.00182
Cu3 -0.00068 -0.00150 -0.00290
Cu4 -0.00193 -0.00046 -0.00016
Cu5 0.00036 0.00081 0.00016
Cu6 0.00257 -0.00148 -0.00096
Cu7 0.00286 -0.03174 -0.00209
Cu8 0.00392 0.00334 -0.00437
Se1 -0.04140 0.59556 0.09426
Se2 -0.00096 -0.00129 0.00329
Se3 0.00368 -0.00105 0.00650
Se4 -0.00386 -0.01269 0.00202
Se5 -0.00279 -0.00399 -0.00098
Se6 0.00855 0.00341 0.01180
Se7 -0.00373 -0.00458 0.00750
Se8 -0.00144 0.01156 -0.00012
Se9 0.00037 0.00238 0.00449
Se10 -0.00194 -0.02703 0.00875
Se11 0.00310 -0.00224 -0.00229
Se12 -0.00809 0.00232 -0.01033

Se1 moved by -0.00001 -0.00074 0.01498
O1 -0.00361 -0.00222 0.00328
O2 0.00419 -0.00115 -0.00011
O3 -0.00321 0.00215 0.00202
O4 0.00264 -0.00021 -0.00426
O5 0.01574 -0.01114 -0.01567
O6 0.00305 0.00131 0.00310
O7 0.00555 -0.00414 0.00075
O8 -0.00146 0.00406 -0.00138
O9 0.10178 -0.05154 0.07632
O10 -0.00214 0.00162 0.00024
O11 -0.00292 0.00130 -0.00592
O12 -0.00114 -0.00661 -0.00812
O13 0.00179 0.02107 -0.01308
O14 0.00100 -0.00231 -0.00175
O15 -0.00369 0.00056 0.00441
O16 0.00069 0.00156 0.00024
O17 -0.00436 0.00103 0.00374
O18 -0.00067 0.00205 -0.00611
O19 0.00059 0.00071 0.00060
O20 0.00188 -0.00635 -0.00499
O21 0.00029 0.00091 -0.00095
O22 0.05474 0.17841 0.14808
O23 0.00025 0.00082 -0.00220
O24 -0.00202 0.00251 -0.00146
O25 -0.00354 0.00064 0.01151
O26 0.00040 0.00092 -0.00992
O27 -0.09869 -0.04187 0.07334
O28 0.00071 0.00063 -0.00404
O29 0.00563 -0.00261 0.00533
O30 -0.00065 0.00124 -0.00625
O31 -0.00037 0.00350 0.00451
O32 0.00343 0.00367 -0.00360
Mg1 0.00203 -0.00707 0.00479
Mg2 -0.00268 0.01336 0.00514
Mg3 -0.00629 0.00379 0.00518
Mg4 0.00738 -0.00554 0.00165
Cu1 0.00082 -0.00077 -0.00018
Cu2 -0.00092 0.00192 0.00104
Cu3 -0.00062 0.00195 -0.00141
Cu4 -0.00284 -0.00112 0.00398
Cu5 0.00003 -0.00003 0.00425
Cu6 0.00185 -0.00002 -0.00031
Cu7 -0.00217 -0.00967 -0.00428
Cu8 -0.00142 -0.00319 0.00276
Se1 -0.09177 -0.08815 -0.36898
Se2 -0.00059 0.00490 0.01143
Se3 -0.00529 -0.00338 -0.00167
Se4 -0.00332 -0.00086 0.00279
Se5 -0.00360 -0.00173 0.00453
Se6 0.02199 0.00289 0.09266
Se7 -0.00137 -0.00702 0.00849
Se8 0.00315 0.00398 -0.01678
Se9 -0.00007 0.00000 0.00982
Se10 -0.00038 -0.01048 -0.01381
Se11 -0.00086 0.00252 0.00784
Se12 0.01100 0.00320 -0.00660

Se1 moved by 0.00001 0.00074 -0.01498
O1 -0.00024 0.00162 -0.00289
O2 0.00130 -0.00026 0.00363
O3 -0.00222 -0.00074 -0.00558
O4 0.00116 0.00080 0.00380
O5 -0.01310 0.01345 0.01931
O6 0.00053 -0.00177 -0.00285
O7 -0.00447 -0.00173 -0.00311
O8 0.00057 -0.00419 0.00308
O9 -0.09849 0.04948 -0.07878
O10 0.00107 0.00430 0.00222
O11 -0.00067 -0.00080 0.00557
O12 -0.00159 0.00427 0.00440
O13 -0.00243 -0.02571 0.01493
O14 -0.00094 0.00333 0.00217
O15 0.00105 0.00163 -0.00446
O16 0.00017 0.00022 0.00124
O17 0.00605 0.00141 -0.00589
O18 -0.00043 0.00023 0.00519
O19 -0.00401 -0.00508 0.00152
O20 -0.00198 0.00057 0.00784
O21 0.00224 -0.00307 0.00109
O22 -0.05358 -0.17085 -0.14800
O23 0.00028 0.00385 0.00018
O24 0.00202 -0.00359 0.00096
O25 0.00132 -0.00045 -0.01437
O26 0.00139 0.00000 0.00960
O27 0.10340 0.04443 -0.08348
O28 0.00151 -0.00081 0.00677
O29 -0.00460 0.00034 -0.00451
O30 -0.00099 -0.00372 0.00834
O31 0.00047 0.00225 -0.00741
O32 -0.00001 0.00067 0.00145
Mg1 -0.00204 0.00711 -0.00475
Mg2 0.00273 -0.01339 -0.00534
Mg3 0.00631 -0.00382 -0.00514
Mg4 -0.00739 0.00551 -0.00188
Cu1 0.00084 -0.00086 0.00200
Cu2 -0.00076 -0.00027 -0.00286
Cu3 0.00050 -0.00266 0.00087
Cu4 -0.00060 0.00064 -0.00444
Cu5 0.00008 0.00075 -0.00366
Cu6 0.00158 0.00052 0.00082
Cu7 0.00007 0.01177 0.00622
Cu8 0.00367 0.00140 -0.00483
Se1 0.08225 0.07718 0.37930
Se2 -0.00358 -0.00928 -0.00913
Se3 0.01162 0.00665 0.00394
Se4 -0.00356 -0.00135 -0.00388
Se5 -0.00276 -0.00148 -0.00668
Se6 -0.01759 0.00165 -0.09627
Se7 -0.00001 0.00722 -0.00734
Se8 0.00363 -0.00183 0.01785
Se9 0.00291 0.00393 -0.00975
Se10 -0.00085 0.00738 0.01201
Se11 0.00206 0.00039 -0.00576
Se12 -0.01393 -0.00722 0.00673

Se2 moved by 0.01500 0.00001 0.00001
O1 -0.00192 -0.00074 0.00311
O2 0.00144 0.00008 0.00235
O3 -0.00289 0.00110 -0.00188
O4 -0.00133 -0.00191 0.00208
O5 0.01124 -0.00883 -0.00789
O6 0.00228 0.00034 -0.00100
O7 0.00013 -0.00316 -0.00148
O8 -0.00545 0.00626 -0.00383
O9 0.00023 0.00054 -0.00126
O10 0.00082 0.00372 0.00215
O11 -0.00210 0.00056 0.00079
O12 0.31243 -0.15478 -0.16584
O13 0.00237 -0.00574 0.00024
O14 -0.01258 0.00403 0.00271
O15 -0.00185 0.00183 -0.00050
O16 0.00180 -0.00804 -0.00941
O17 0.00015 0.00089 -0.00153
O18 -0.00842 0.00144 -0.00388
O19 0.00062 0.00127 -0.00061
O20 -0.00024 -0.00369 0.00158
O21 0.00267 -0.00321 0.00080
O22 -0.00009 -0.00100 -0.00147
O23 0.07980 0.08549 -0.03701
O24 -0.00230 0.00284 0.00198
O25 -0.00111 0.00050 -0.00203
O26 0.10634 0.02916 0.03201
O27 0.00236 -0.00008 -0.00314
O28 -0.00241 0.00088 0.00896
O29 -0.00189 -0.00139 0.00066
O30 -0.00309 -0.00267 0.00196
O31 0.00060 0.00220 -0.00284
O32 0.00141 0.00551 -0.00107
Mg1 0.00146 -0.00506 0.00176
Mg2 -0.00189 0.00259 0.00092
Mg3 0.02140 -0.00386 -0.00468
Mg4 0.00255 -0.00044 0.00073
Cu1 0.00107 -0.00072 0.00142
Cu2 -0.00016 0.00033 -0.00061
Cu3 0.00108 -0.00090 0.00329
Cu4 -0.00146 -0.00060 -0.00049
Cu5 0.00199 -0.00490 0.00213
Cu6 0.00183 0.00194 -0.00086
Cu7 -0.00166 0.00066 0.00142
Cu8 0.00097 -0.00206 -0.00133
Se1 -0.00020 -0.00132 0.00086
Se2 -0.50437 0.06045 0.17501
Se3 0.00261 -0.00092 0.00086
Se4 -0.00189 -0.00002 -0.00678
Se5 0.01485 -0.00771 -0.00547
Se6 -0.02140 0.00668 0.00515
Se7 -0.01529 -0.00712 0.02042
Se8 0.00386 0.00073 0.00091
Se9 0.01505 0.00890 -0.00620
Se10 -0.00039 -0.00115 0.00081
Se11 0.00052 0.00458 -0.00059
Se12 0.00044 -0.00350 -0.00337

Se2 moved by -0.01500 -0.00001 -0.00001
O1 -0.00193 0.00021 -0.00262
O2 0.00391 -0.00146 0.00121
O3 -0.00257 0.00028 -0.00163
O4 0.00526 0.00255 -0.00254
O5 -0.00821 0.01103 0.01144
O6 0.00134 -0.00087 0.00138
O7 0.00094 -0.00277 -0.00095
O8 0.00456 -0.00621 0.00527
O9 0.00062 -0.00041 -0.00033
O10 -0.00190 0.00221 0.00028
O11 -0.00148 -0.00014 -0.00117
O12 -0.32981 0.16673 0.17556
O13 -0.00286 0.00101 0.00175
O14 0.01255 -0.00273 -0.00209
O15 -0.00068 0.00029 0.00042
O16 -0.00086 0.00970 0.01069
O17 0.00146 0.00164 -0.00060
O18 0.00740 0.00075 0.00312
O19 -0.00411 -0.00572 0.00282
O20 0.00009 -0.00211 0.00125
O21 -0.00015 0.00106 -0.00072
O22 -0.00076 -0.00076 0.00002
O23 -0.07855 -0.08071 0.03524
O24 0.00222 -0.00386 -0.00242
O25 -0.00111 -0.00033 -0.00063
O26 -0.10696 -0.02910 -0.03631
O27 -0.00410 -0.00084 0.00343
O28 0.00465 -0.00106 -0.00607
O29 0.00294 -0.00090 0.00017
O30 0.00147 0.00017 0.00015
O31 -0.00046 0.00352 -0.00004
O32 0.00216 -0.00102 -0.00108
Mg1 -0.00166 0.00523 -0.00183
Mg2 0.00186 -0.00256 -0.00088
Mg3 -0.02154 0.00422 0.00493
Mg4 -0.00251 0.00044 -0.00070
Cu1 0.00061 -0.00093 0.00040
Cu2 -0.00151 0.00130 -0.00121
Cu3 -0.00124 0.00016 -0.00377
Cu4 -0.00198 0.00007 -0.00003
Cu5 -0.00183 0.00562 -0.00155
Cu6 0.00169 -0.00142 0.00116
Cu7 -0.00053 0.00105 0.00048
Cu8 0.00122 0.00032 -0.00056
Se1 0.00156 0.00108 -0.00203
Se2 0.51713 -0.07848 -0.18265
Se3 0.00374 0.00420 0.00130
Se4 -0.00487 -0.00219 0.00563
Se5 -0.02119 0.00390 0.00287
Se6 0.02519 -0.00231 -0.00748
Se7 0.01345 0.00721 -0.01859
Se8 0.00304 0.00149 0.00011
Se9 -0.01244 -0.00491 0.00613
Se10 -0.00083 -0.00171 -0.00288
Se11 0.00081 -0.00143 0.00280
Se12 -0.00321 -0.00050 0.00334

Se2 moved by -0.00087 0.01498 0.00001
O1 -0.00312 0.00542 -0.00131
O2 -0.00033 -0.00412 0.00066
O3 -0.00083 -0.00101 -0.00081
O4 -0.00039 0.00067 0.00374
O5 -0.00016 -0.00476 -0.00477
O6 0.00430 -0.00530 0.00931
O7 -0.00032 -0.00410 -0.00179
O8 -0.00204 0.00498 -0.00332
O9 -0.00032 0.00152 -0.00165
O10 -0.00053 0.00246 0.00044
O11 -0.00256 -0.00859 -0.00232
O12 -0.19548 0.17371 0.12510
O13 -0.00126 -0.01356 0.00359
O14 0.00165 0.01330 0.00073
O15 -0.00120 0.00034 0.00018
O16 -0.00039 0.00319 0.00323
O17 0.00083 0.00314 -0.00215
O18 0.00524 -0.00055 0.00694
O19 -0.00836 -0.01176 0.00469
O20 -0.00049 -0.01038 -0.00206
O21 0.00044 0.00162 -0.00066
O22 -0.00009 -0.00330 -0.00248
O23 0.07333 0.36757 -0.12327
O24 0.00204 -0.00966 -0.00448
O25 -0.00089 -0.00117 -0.00193
O26 0.02103 0.02815 0.01150
O27 -0.00363 -0.00208 -0.01057
O28 -0.00020 0.00344 -0.00406
O29 0.00104 0.00055 -0.00649
O30 -0.00290 -0.00217 0.00570
O31 -0.00017 0.00263 0.00032
O32 0.00731 -0.00290 -0.00165
Mg1 -0.00498 0.03248 -0.01223
Mg2 0.00019 0.00058 0.00150
Mg3 -0.01606 0.00277 0.00589
Mg4 0.00131 -0.00157 -0.00051
Cu1 0.00172 -0.00142 -0.00020
Cu2 -0.00039 0.00317 -0.00120
Cu3 -0.00246 -0.00407 -0.00204
Cu4 -0.00171 0.00516 -0.00010
Cu5 -0.00121 0.00963 -0.00269
Cu6 0.00702 0.00146 -0.01257
Cu7 -0.00089 -0.00006 0.00084
Cu8 0.00135 -0.00041 -0.00272
Se1 -0.00163 -0.00105 0.00638
Se2 0.10663 -0.62637 -0.01788
Se3 0.00560 0.01318 0.00382
Se4 -0.00398 -0.00254 0.00459
Se5 0.00078 -0.01019 -0.00082
Se6 0.00783 0.02939 0.02100
Se7 -0.00426 -0.00105 0.00046
Se8 0.00377 0.00343 0.00100
Se9 0.00629 -0.00190 -0.01244
Se10 -0.00170 0.00404 -0.00533
Se11 0.00451 0.02073 0.01671
Se12 0.00075 -0.00264 0.00818

Se2 moved by 0.00087 -0.01498 -0.00001
O1 -0.00067 -0.00601 0.00179
O2 0.00582 0.00271 0.00288
O3 -0.00462 0.00238 -0.00271
O4 0.00419 0.00014 -0.00418
O5 0.00292 0.00708 0.00843
O6 -0.00073 0.00482 -0.00907
O7 0.00140 -0.00184 -0.00064
O8 0.00105 -0.00489 0.00479
O9 0.00116 -0.00137 0.00006
O10 -0.00059 0.00342 0.00196
O11 -0.00102 0.00907 0.00206
O12 0.18090 -0.17076 -0.12019
O13 0.00073 0.00891 -0.00162
O14 -0.00158 -0.01229 -0.00027
O15 -0.00133 0.00180 -0.00025
O16 0.00130 -0.00168 -0.00201
O17 0.00079 -0.00062 0.00002
O18 -0.00637 0.00286 -0.00784
O19 0.00497 0.00743 -0.00258
O20 0.00037 0.00461 0.00494
O21 0.00209 -0.00375 0.00072
O22 -0.00076 0.00156 0.00104
O23 -0.08052 -0.39683 0.13632
O24 -0.00209 0.00865 0.00402
O25 -0.00133 0.00136 -0.00079
O26 -0.01895 -0.02692 -0.01196
O27 0.00186 0.00117 0.01084
O28 0.00249 -0.00367 0.00674
O29 0.00001 -0.00282 0.00744
O30 0.00123 -0.00034 -0.00353
O31 0.00031 0.00306 -0.00323
O32 -0.00406 0.00726 -0.00045
Mg1 0.00503 -0.03291 0.01249
Mg2 -0.00020 -0.00048 -0.00148
Mg3 0.01620 -0.00287 -0.00586
Mg4 -0.00125 0.00152 0.00054
Cu1 -0.00005 -0.00021 0.00203
Cu2 -0.00127 -0.00153 -0.00062
Cu3 0.00237 0.00338 0.00147
Cu4 -0.00171 -0.00566 -0.00040
Cu5 0.00131 -0.00894 0.00326
Cu6 -0.00360 -0.00093 0.01305
Cu7 -0.00130 0.00177 0.00105
Cu8 0.00083 -0.00134 0.00082
Se1 0.00299 0.00077 -0.00753
Se2 -0.09136 0.65074 -0.00407
Se3 0.00073 -0.00998 -0.00163
Se4 -0.00282 0.00038 -0.00562
Se5 -0.00701 0.00722 -0.00139
Se6 -0.00380 -0.02492 -0.02305
Se7 0.00261 0.00100 0.00153
Se8 0.00312 -0.00120 0.00005
Se9 -0.00333 0.00575 0.01237
Se10 0.00046 -0.00693 0.00334
Se11 -0.00333 -0.01780 -0.01481
Se12 -0.00361 -0.00135 -0.00828

Se2 moved by -0.00001 -0.00074 0.01498
O1 0.00139 -0.00317 -0.00764
O2 0.00237 -0.00305 0.00387
O3 -0.00309 0.00151 -0.00409
O4 0.00379 0.00070 0.00295
O5 0.00078 -0.00125 0.00379
O6 0.00033 0.00255 -0.00533
O7 -0.00128 -0.00446 -0.00427
O8 -0.01404 0.01620 -0.01325
O9 -0.00112 0.00172 -0.00438
O10 -0.00231 0.00097 -0.00089
O11 -0.00177 0.00034 0.00790
O12 -0.17711 0.10104 0.14215
O13 -0.00164 -0.00767 0.00346
O14 0.00110 0.00533 0.00716
O15 -0.00272 0.00367 -0.00435
O16 0.00092 -0.01731 -0.01660
O17 0.00317 0.00223 -0.00896
O18 0.00423 0.00238 0.00928
O19 -0.00059 -0.00121 0.00073
O20 -0.00095 -0.00456 0.00245
O21 0.00314 -0.00301 -0.00344
O22 -0.00032 -0.00246 -0.00407
O23 -0.04471 -0.15014 0.10032
O24 0.00087 -0.00332 0.00018
O25 -0.00094 0.00047 -0.00731
O26 0.07549 0.02560 0.02162
O27 -0.00258 -0.00065 -0.00969
O28 0.00448 -0.00327 0.01225
O29 0.00166 -0.00067 -0.00285
O30 -0.00223 -0.00045 0.00296
O31 0.00114 0.00146 -0.00743
O32 -0.00284 0.00373 0.00277
Mg1 0.00142 -0.01157 0.00079
Mg2 -0.00237 0.00685 0.00707
Mg3 -0.00910 0.00479 -0.00099
Mg4 0.00543 -0.00218 0.00903
Cu1 0.00039 -0.00111 0.00313
Cu2 -0.00039 0.00098 -0.00150
Cu3 0.00145 -0.00178 0.00212
Cu4 -0.00119 -0.00084 -0.00285
Cu5 -0.00153 0.00262 -0.00449
Cu6 -0.00164 -0.00511 0.00818
Cu7 -0.00100 0.00014 0.00455
Cu8 0.00150 -0.00498 -0.00155
Se1 -0.00069 -0.00224 0.00919
Se2 0.17964 0.03260 -0.35258
Se3 0.00378 0.00037 0.00417
Se4 0.00315 0.00307 0.00043
Se5 -0.00088 -0.00338 -0.02157
Se6 0.00820 0.02323 0.01337
Se7 -0.02133 -0.01365 0.09363
Se8 0.00442 0.00033 0.00745
Se9 -0.00614 -0.00445 -0.00334
Se10 -0.00037 -0.00175 0.00584
Se11 0.00022 0.01319 -0.01014
Se12 -0.00757 0.00162 0.01076

Se2 moved by 0.00001 0.00074 -0.01498
O1 -0.00514 0.00255 0.00801
O2 0.00309 0.00167 -0.00039
O3 -0.00237 -0.00011 0.00058
O4 0.00005 -0.00006 -0.00343
O5 0.00206 0.00391 0.00019
O6 0.00325 -0.00304 0.00570
O7 0.00238 -0.00144 0.00186
O8 0.01328 -0.01626 0.01480
O9 0.00199 -0.00162 0.00281
O10 0.00122 0.00494 0.00329
O11 -0.00181 0.00010 -0.00831
O12 0.16729 -0.09808 -0.14485
O13 0.00109 0.00303 -0.00146
O14 -0.00097 -0.00435 -0.00674
O15 0.00021 -0.00157 0.00427
O16 0.00004 0.01906 0.01794
O17 -0.00152 0.00027 0.00682
O18 -0.00534 -0.00009 -0.01022
O19 -0.00283 -0.00313 0.00146
O20 0.00084 -0.00120 0.00035
O21 -0.00066 0.00094 0.00347
O22 -0.00055 0.00072 0.00264
O23 0.04365 0.14932 -0.10295
O24 -0.00094 0.00236 -0.00056
O25 -0.00127 -0.00031 0.00467
O26 -0.07757 -0.02569 -0.02786
O27 0.00079 -0.00026 0.01014
O28 -0.00227 0.00311 -0.00976
O29 -0.00049 -0.00161 0.00377
O30 0.00065 -0.00202 -0.00092
O31 -0.00102 0.00428 0.00457
O32 0.00627 0.00058 -0.00491
Mg1 -0.00143 0.01158 -0.00094
Mg2 0.00238 -0.00688 -0.00705
Mg3 0.00909 -0.00479 0.00081
Mg4 -0.00548 0.00221 -0.00901
Cu1 0.00127 -0.00054 -0.00130
Cu2 -0.00129 0.00065 -0.00030
Cu3 -0.00159 0.00107 -0.00276
Cu4 -0.00225 0.00035 0.00237
Cu5 0.00168 -0.00197 0.00509
Cu6 0.00505 0.00550 -0.00774
Cu7 -0.00118 0.00158 -0.00264
Cu8 0.00069 0.00327 -0.00031
Se1 0.00208 0.00206 -0.01045
Se2 -0.17158 -0.03628 0.36206
Se3 0.00254 0.00284 -0.00207
Se4 -0.01004 -0.00534 -0.00135
Se5 -0.00541 0.00022 0.01955
Se6 -0.00398 -0.01885 -0.01581
Se7 0.01977 0.01385 -0.09383
Se8 0.00246 0.00190 -0.00643
Se9 0.00901 0.00843 0.00336
Se10 -0.00085 -0.00116 -0.00792
Se11 0.00100 -0.01021 0.01243
Se12 0.00464 -0.00549 -0.01076

Se3 moved by 0.01500 0.00001 0.00001
O1 -0.00269 0.00008 -0.00009
O2 0.00380 -0.00054 0.00178
O3 -0.01202 0.00468 0.00615
O4 0.00210 -0.00027 -0.00106
O5 0.00093 -0.00162 0.00022
O6 -0.00238 0.00196 -0.00085
O7 -0.00495 -0.00975 -0.00584
O8 -0.00082 0.00045 0.00066
O9 0.00267 -0.00089 0.00035
O10 -0.00035 0.00260 0.00156
O11 -0.00330 -0.00008 0.00288
O12 -0.00055 -0.00336 -0.00311
O13 -0.01046 -0.00306 0.00129
O14 0.00078 0.00123 0.00021
O15 -0.00419 0.00933 -0.00640
O16 0.00015 0.00069 0.00104
O17 0.00196 0.00191 -0.00164
O18 0.00105 0.00234 0.00190
O19 0.20164 0.12092 -0.06914
O20 -0.00060 -0.00282 0.00163
O21 0.00163 -0.00107 0.00045
O22 0.00070 0.00145 0.00133
O23 -0.00180 -0.00107 0.00132
O24 0.12743 -0.11171 -0.09511
O25 0.12450 -0.03958 0.05799
O26 0.00083 0.00032 -0.00014
O27 -0.00682 -0.00355 0.00577
O28 0.00169 0.00031 0.00030
O29 0.00206 -0.00059 -0.00023
O30 -0.00027 -0.00124 0.00067
O31 -0.00511 0.00549 0.00166
O32 0.00307 0.00526 -0.00416
Mg1 0.01617 0.00534 -0.00244
Mg2 0.00348 0.00089 -0.00075
Mg3 -0.00290 -0.00108 0.00097
Mg4 -0.00188 -0.00226 0.00013
Cu1 -0.00301 -0.00371 -0.00007
Cu2 -0.00142 0.00075 -0.00030
Cu3 -0.00039 -0.00133 -0.00004
Cu4 -0.00120 -0.00020 0.00165
Cu5 0.00089 -0.00120 -0.00515
Cu6 0.00472 0.01794 0.00972
Cu7 -0.00156 0.00072 0.00106
Cu8 0.00158 -0.00109 -0.00032
Se1 0.00163 -0.00060 -0.00905
Se2 -0.00268 0.00025 0.00189
Se3 -0.46024 0.00197 0.08374
Se4 -0.00434 -0.00040 -0.00053
Se5 -0.00788 -0.00476 -0.00037
Se6 0.02012 0.00685 0.00136
Se7 -0.00025 -0.00024 0.00019
Se8 -0.00703 0.00855 0.02017
Se9 -0.00008 0.00243 0.00016
Se10 0.02732 -0.00468 -0.00315
Se11 0.00044 0.00300 -0.00084
Se12 -0.00216 -0.00498 0.00056

Se3 moved by -0.01500 -0.00001 -0.00001
O1 -0.00108 -0.00066 0.00056
O2 0.00165 -0.00086 0.00173
O3 0.00658 -0.00334 -0.00979
O4 0.00170 0.00086 0.00061
O5 0.00163 0.00409 0.00358
O6 0.00601 -0.00249 0.00121
O7 0.00605 0.00400 0.00361
O8 -0.00003 -0.00058 0.00092
O9 -0.00184 0.00101 -0.00194
O10 -0.00075 0.00332 0.00084
O11 -0.00026 0.00060 -0.00321
O12 -0.00210 0.00088 -0.00067
O13 0.00978 -0.00139 0.00066
O14 -0.00074 -0.00022 0.00024
O15 0.00163 -0.00736 0.00657
O16 0.00072 0.00105 0.00038
O17 -0.00035 0.00057 -0.00045
O18 -0.00222 -0.00010 -0.00289
O19 -0.19715 -0.11387 0.06782
O20 0.00048 -0.00291 0.00124
O21 0.00088 -0.00105 -0.00041
O22 -0.00155 -0.00321 -0.00278
O23 0.00236 0.00573 -0.00335
O24 -0.12697 0.10689 0.09102
O25 -0.12434 0.03810 -0.05568
O26 0.00098 0.00059 -0.00023
O27 0.00504 0.00268 -0.00553
O28 0.00053 -0.00049 0.00235
O29 -0.00094 -0.00179 0.00119
O30 -0.00136 -0.00127 0.00144
O31 0.00526 0.00022 -0.00455
O32 0.00029 -0.00089 0.00199
Mg1 -0.01607 -0.00507 0.00221
Mg2 -0.00354 -0.00091 0.00077
Mg3 0.00305 0.00135 -0.00087
Mg4 0.00191 0.00230 -0.00013
Cu1 0.00469 0.00203 0.00189
Cu2 -0.00024 0.00089 -0.00152
Cu3 0.00031 0.00063 -0.00055
Cu4 -0.00219 -0.00027 -0.00212
Cu5 -0.00084 0.00186 0.00609
Cu6 -0.00118 -0.01782 -0.00954
Cu7 -0.00062 0.00099 0.00082
Cu8 0.00059 -0.00062 -0.00157
Se1 -0.00036 0.00039 0.00794
Se2 -0.00154 -0.00457 0.00041
Se3 0.45546 -0.00446 -0.07896
Se4 -0.00254 -0.00184 -0.00046
Se5 0.00157 0.00147 -0.00171
Se6 -0.01590 -0.00302 -0.00366
Se7 -0.00115 0.00047 0.00106
Se8 0.01447 -0.00642 -0.01987
Se9 0.00296 0.00154 -0.00009
Se10 -0.02875 0.00188 0.00118
Se11 0.00079 -0.00009 0.00289
Se12 -0.00077 0.00118 -0.00067

Se3 moved by -0.00087 0.01498 0.00001
O1 -0.00049 -0.00631 0.00049
O2 0.00188 0.00093 0.00276
O3 0.00119 0.01015 0.00489
O4 0.00065 0.00061 -0.00053
O5 -0.00610 -0.00101 0.00199
O6 -0.00138 -0.00176 -0.00163
O7 0.00526 0.00686 0.00597
O8 0.00027 -0.00205 0.00045
O9 0.00135 -0.00251 -0.00039
O10 -0.00049 0.00426 0.00048
O11 -0.00174 0.00468 0.00390
O12 0.00328 -0.00745 -0.00440
O13 0.00180 0.01002 0.00252
O14 0.00045 -0.00250 0.00121
O15 0.00006 -0.00309 0.00029
O16 0.00055 0.00014 -0.00070
O17 0.00136 -0.00295 -0.00191
O18 -0.00479 -0.00265 -0.00882
O19 0.13084 0.16439 -0.04693
O20 0.00014 -0.00100 0.00248
O21 0.00118 -0.00216 -0.00158
O22 -0.00088 0.00071 -0.00110
O23 -0.00196 -0.00858 0.00579
O24 -0.11556 0.23735 0.14990
O25 -0.05468 0.04719 -0.02798
O26 0.00091 -0.00050 0.00129
O27 0.00051 0.00312 0.00318
O28 0.00243 -0.00128 0.00454
O29 0.00269 -0.01132 0.00629
O30 -0.00125 -0.00170 -0.00053
O31 0.00369 0.00192 -0.00659
O32 0.00263 0.00208 0.00306
Mg1 0.01833 -0.00160 -0.01497
Mg2 -0.00346 -0.00299 0.00277
Mg3 0.00226 0.03008 0.01049
Mg4 0.00024 0.00337 0.00145
Cu1 0.00089 0.00232 0.00471
Cu2 -0.00018 -0.00055 -0.00039
Cu3 0.00108 0.00492 -0.00111
Cu4 -0.00102 -0.00296 -0.00054
Cu5 -0.00471 -0.00363 0.01890
Cu6 0.01013 0.03037 0.00514
Cu7 -0.00126 0.00256 0.00228
Cu8 0.00025 -0.00087 0.00051
Se1 0.00087 0.00257 -0.00501
Se2 -0.00463 0.00915 0.00041
Se3 0.02236 -0.51180 -0.09082
Se4 -0.00221 -0.00234 -0.00065
Se5 -0.00601 0.00388 -0.00861
Se6 -0.00471 -0.00706 -0.00352
Se7 -0.00102 0.00248 0.00062
Se8 0.01329 -0.00436 -0.01919
Se9 0.00484 0.00250 0.00286
Se10 -0.01158 -0.00554 0.00575
Se11 0.00263 0.00216 -0.00305
Se12 -0.01022 0.01175 -0.00639

Se3 moved by 0.00087 -0.01498 -0.00001
O1 -0.00331 0.00576 -0.00003
O2 0.00356 -0.00231 0.00077
O3 -0.00675 -0.00860 -0.00807
O4 0.00316 -0.00003 0.00008
O5 0.00891 0.00335 0.00173
O6 0.00496 0.00131 0.00198
O7 -0.00408 -0.01259 -0.00829
O8 -0.00111 0.00190 0.00114
O9 -0.00046 0.00257 -0.00119
O10 -0.00059 0.00168 0.00194
O11 -0.00185 -0.00415 -0.00423
O12 -0.00602 0.00503 0.00069
O13 -0.00228 -0.01463 -0.00049
O14 -0.00040 0.00355 -0.00072
O15 -0.00256 0.00500 -0.00017
O16 0.00032 0.00161 0.00213
O17 0.00028 0.00544 -0.00027
O18 0.00367 0.00490 0.00793
O19 -0.12290 -0.15782 0.04470
O20 -0.00026 -0.00471 0.00040
O21 0.00133 0.00005 0.00162
O22 0.00002 -0.00245 -0.00035
O23 0.00247 0.01321 -0.00773
O24 0.12488 -0.25266 -0.16593
O25 0.05312 -0.04663 0.02662
O26 0.00089 0.00141 -0.00160
O27 -0.00245 -0.00410 -0.00274
O28 -0.00021 0.00110 -0.00184
O29 -0.00161 0.00911 -0.00546
O30 -0.00038 -0.00083 0.00266
O31 -0.00353 0.00386 0.00369
O32 0.00080 0.00233 -0.00521
Mg1 -0.01831 0.00156 0.01493
Mg2 0.00340 0.00294 -0.00277
Mg3 -0.00229 -0.03033 -0.01081
Mg4 -0.00023 -0.00328 -0.00143
Cu1 0.00077 -0.00397 -0.00284
Cu2 -0.00148 0.00218 -0.00143
Cu3 -0.00119 -0.00564 0.00051
Cu4 -0.00239 0.00246 0.00007
Cu5 0.00482 0.00434 -0.01820
Cu6 -0.00651 -0.03000 -0.00480
Cu7 -0.00094 -0.00083 -0.00037
Cu8 0.00192 -0.00084 -0.00241
Se1 0.00040 -0.00274 0.00377
Se2 0.00043 -0.01345 0.00183
Se3 -0.03762 0.51822 0.11172
Se4 -0.00466 0.00007 -0.00037
Se5 -0.00033 -0.00716 0.00642
Se6 0.00894 0.01159 0.00129
Se7 -0.00036 -0.00223 0.00059
Se8 -0.00620 0.00639 0.01961
Se9 -0.00202 0.00147 -0.00284
Se10 0.01015 0.00251 -0.00779
Se11 -0.00138 0.00073 0.00508
Se12 0.00746 -0.01565 0.00650

Se3 moved by -0.00001 -0.00074 0.01498
O1 -0.00323 0.00335 0.00347
O2 0.00164 -0.00004 -0.00136
O3 0.00520 0.00522 0.01442
O4 0.00161 -0.00016 -0.00228
O5 -0.00614 -0.00073 0.00508
O6 0.00813 -0.00269 0.00862
O7 -0.01093 -0.01550 -0.01560
O8 -0.00221 0.00122 -0.00226
O9 -0.00108 0.00255 -0.00183
O10 -0.00175 0.00067 -0.00263
O11 -0.00102 0.00430 -0.00793
O12 0.00246 -0.00447 -0.00346
O13 0.00411 -0.00430 0.00648
O14 -0.00084 0.00097 0.00190
O15 -0.00924 0.01897 -0.01531
O16 0.00006 -0.00175 -0.00286
O17 0.00105 0.00400 0.00097
O18 -0.00288 -0.00056 -0.00779
O19 -0.06618 -0.04139 0.06763
O20 0.00002 -0.00324 -0.00601
O21 0.00083 -0.00038 -0.00237
O22 0.00114 0.00313 -0.00058
O23 0.00091 0.00229 -0.00075
O24 -0.08806 0.13450 0.15189
O25 0.09945 -0.03950 0.09304
O26 0.00120 0.00095 -0.00592
O27 0.00403 0.00058 0.01628
O28 0.00078 0.00085 -0.00572
O29 0.00090 -0.00439 0.00842
O30 0.00072 0.00005 -0.00541
O31 0.00189 -0.00086 -0.00163
O32 0.00259 0.00645 -0.00279
Mg1 -0.00908 -0.00722 -0.00061
Mg2 0.00605 0.00250 0.00883
Mg3 0.00510 0.02170 0.00376
Mg4 -0.00201 -0.00604 0.00651
Cu1 0.00222 0.00419 0.00066
Cu2 -0.00108 0.00028 0.00212
Cu3 0.00025 0.00068 -0.00268
Cu4 -0.00103 -0.00101 0.00131
Cu5 -0.00392 0.00194 0.01914
Cu6 0.00389 -0.00670 -0.00590
Cu7 -0.00058 0.00104 0.00080
Cu8 0.00220 -0.00150 0.00470
Se1 0.00802 -0.00527 -0.00346
Se2 -0.00220 -0.00002 0.00448
Se3 0.07808 -0.06274 -0.40713
Se4 -0.00350 0.00117 0.00747
Se5 -0.00235 -0.00935 0.00477
Se6 -0.00185 0.00270 -0.02164
Se7 -0.00083 -0.00010 0.00624
Se8 -0.00673 0.00019 0.09195
Se9 0.00311 0.00194 0.00686
Se10 -0.01679 0.00407 -0.01231
Se11 0.00206 -0.00083 0.01088
Se12 -0.00421 -0.01173 -0.01047

Se3 moved by 0.00001 0.00074 -0.01498
O1 -0.00057 -0.00389 -0.00298
O2 0.00383 -0.00138 0.00487
O3 -0.01071 -0.00341 -0.01749
O4 0.00221 0.00075 0.00181
O5 0.00888 0.00309 -0.00140
O6 -0.00445 0.00219 -0.00820
O7 0.01202 0.00970 0.01324
O8 0.00135 -0.00132 0.00384
O9 0.00196 -0.00244 0.00028
O10 0.00065 0.00522 0.00504
O11 -0.00256 -0.00382 0.00759
O12 -0.00513 0.00201 -0.00037
O13 -0.00464 -0.00038 -0.00446
O14 0.00090 0.00002 -0.00150
O15 0.00667 -0.01694 0.01544
O16 0.00080 0.00348 0.00429
O17 0.00056 -0.00147 -0.00303
O18 0.00177 0.00284 0.00685
O19 0.06388 0.03818 -0.06439
O20 -0.00016 -0.00250 0.00889
O21 0.00169 -0.00174 0.00244
O22 -0.00198 -0.00481 -0.00081
O23 -0.00035 0.00238 -0.00131
O24 0.09338 -0.14605 -0.15739
O25 -0.09472 0.03576 -0.08467
O26 0.00059 -0.00003 0.00549
O27 -0.00582 -0.00151 -0.01574
O28 0.00143 -0.00102 0.00835
O29 0.00018 0.00208 -0.00747
O30 -0.00234 -0.00256 0.00753
O31 -0.00176 0.00660 -0.00119
O32 0.00079 -0.00206 0.00054
Mg1 0.00902 0.00722 0.00083
Mg2 -0.00603 -0.00249 -0.00885
Mg3 -0.00503 -0.02164 -0.00365
Mg4 0.00201 0.00603 -0.00654
Cu1 -0.00054 -0.00581 0.00115
Cu2 -0.00060 0.00137 -0.00399
Cu3 -0.00035 -0.00140 0.00211
Cu4 -0.00236 0.00054 -0.00169
Cu5 0.00400 -0.00131 -0.01847
Cu6 -0.00047 0.00683 0.00617
Cu7 -0.00161 0.00067 0.00107
Cu8 -0.00002 -0.00022 -0.00663
Se1 -0.00666 0.00501 0.00214
Se2 -0.00201 -0.00431 -0.00209
Se3 -0.08506 0.07940 0.40024
Se4 -0.00338 -0.00337 -0.00849
Se5 -0.00400 0.00613 -0.00682
Se6 0.00591 0.00172 0.01927
Se7 -0.00056 0.00031 -0.00497
Se8 0.01378 0.00170 -0.08965
Se9 -0.00026 0.00202 -0.00679
Se10 0.01531 -0.00697 0.01006
Se11 -0.00083 0.00377 -0.00882
Se12 0.00134 0.00782 0.01032

Se4 moved by 0.01500 0.00001 0.00001
O1 -0.00162 -0.00029 -0.00024
O2 -0.00975 0.00308 -0.00520
O3 -0.00189 0.00002 -0.00340
O4 0.00106 0.00231 0.00035
O5 0.00110 0.00096 0.00149
O6 0.00176 -0.00003 -0.00042
O7 0.00354 0.00147 0.00299
O8 -0.00019 -0.00298 0.00124
O9 0.00004 -0.00059 -0.00083
O10 0.25893 0.19183 0.10181
O11 -0.00656 0.00245 -0.00501
O12 0.00023 -0.00198 -0.00328
O13 -0.00071 -0.00252 0.00074
O14 -0.00160 0.00526 0.00836
O15 -0.00034 0.00283 0.00043
O16 -0.00809 -0.00040 -0.00122
O17 0.00230 0.00155 -0.00256
O18 0.00096 0.00217 -0.00016
O19 -0.00169 -0.00267 0.00085
O20 -0.00427 -0.00069 0.00403
O21 0.14723 -0.13023 0.06624
O22 -0.00145 -0.00281 -0.00157
O23 0.00088 0.00416 -0.00218
O24 0.00045 -0.00073 -0.00066
O25 -0.00042 0.00035 0.00032
O26 -0.00351 -0.00156 -0.00625
O27 -0.00085 -0.00054 -0.00072
O28 0.08976 -0.01723 -0.02976
O29 0.00069 -0.00109 0.00095
O30 -0.00015 0.00074 0.00306
O31 -0.00155 0.00268 -0.00509
O32 -0.00269 -0.00323 0.00150
Mg1 0.00234 0.00067 0.00129
Mg2 0.01842 0.00847 0.00265
Mg3 -0.00136 -0.00175 -0.00002
Mg4 -0.00511 -0.00229 0.00025
Cu1 -0.00087 -0.00086 0.00312
Cu2 -0.00717 -0.00127 -0.00408
Cu3 0.00021 -0.00048 -0.00154
Cu4 -0.00139 0.00067 -0.00001
Cu5 -0.00042 -0.00036 0.00068
Cu6 0.00161 0.00032 0.00061
Cu7 0.00143 -0.00046 0.00596
Cu8 0.00064 -0.00037 -0.00066
Se1 -0.00009 0.00027 -0.00048
Se2 -0.00055 -0.00268 0.00779
Se3 0.00227 0.00280 0.00107
Se4 -0.50335 -0.06415 -0.13326
Se5 -0.01430 0.00767 -0.01127
Se6 0.00252 0.00252 -0.00015
Se7 0.01939 0.00644 0.00082
Se8 -0.00372 -0.00225 -0.00171
Se9 0.00123 -0.00352 -0.00415
Se10 -0.00055 0.00017 0.00258
Se11 0.02818 0.00014 0.00490
Se12 -0.00095 -0.00196 -0.00018

Se4 moved by -0.01500 -0.00001 -0.00001
O1 -0.00217 -0.00029 0.00069
O2 0.01503 -0.00431 0.00849
O3 -0.00361 0.00134 -0.00015
O4 0.00273 -0.00167 -0.00079
O5 0.00161 0.00145 0.00227
O6 0.00182 -0.00048 0.00078
O7 -0.00233 -0.00737 -0.00538
O8 -0.00050 0.00279 0.00035
O9 0.00075 0.00080 -0.00082
O10 -0.26854 -0.20018 -0.10578
O11 0.00293 -0.00190 0.00461
O12 -0.00294 -0.00043 -0.00050
O13 0.00016 -0.00213 0.00126
O14 0.00172 -0.00414 -0.00759
O15 -0.00216 -0.00070 -0.00047
O16 0.00916 0.00185 0.00246
O17 -0.00064 0.00100 0.00040
O18 -0.00204 0.00013 -0.00073
O19 -0.00173 -0.00170 0.00129
O20 0.00414 -0.00498 -0.00117
O21 -0.14639 0.13410 -0.06943
O22 0.00057 0.00106 0.00013
O23 -0.00037 0.00051 0.00017
O24 -0.00050 -0.00029 0.00021
O25 -0.00179 -0.00016 -0.00299
O26 0.00531 0.00244 0.00575
O27 -0.00096 -0.00037 0.00103
O28 -0.08901 0.01734 0.03604
O29 0.00042 -0.00118 -0.00003
O30 -0.00144 -0.00320 -0.00091
O31 0.00165 0.00307 0.00227
O32 0.00608 0.00734 -0.00349
Mg1 -0.00228 -0.00065 -0.00128
Mg2 -0.01855 -0.00878 -0.00295
Mg3 0.00133 0.00170 0.00000
Mg4 0.00495 0.00208 -0.00017
Cu1 0.00255 -0.00078 -0.00113
Cu2 0.00542 0.00297 0.00222
Cu3 -0.00029 -0.00023 0.00092
Cu4 -0.00203 -0.00112 -0.00045
Cu5 0.00051 0.00107 -0.00011
Cu6 0.00181 0.00017 -0.00012
Cu7 -0.00350 0.00220 -0.00391
Cu8 0.00153 -0.00135 -0.00122
Se1 0.00147 -0.00052 -0.00076
Se2 -0.00353 -0.00168 -0.00538
Se3 0.00407 0.00045 0.00107
Se4 0.50841 0.06971 0.13878
Se5 0.00718 -0.01059 0.00831
Se6 0.00171 0.00182 -0.00215
Se7 -0.02076 -0.00562 0.00069
Se8 0.01051 0.00449 0.00277
Se9 0.00167 0.00732 0.00410
Se10 -0.00063 -0.00309 -0.00467
Se11 -0.02660 0.00269 -0.00267
Se12 -0.00191 -0.00201 0.00014

Se4 moved by -0.00087 0.01498 0.00001
O1 -0.00297 0.00018 0.00232
O2 0.01075 0.01460 -0.00195
O3 -0.00424 0.00177 -0.00451
O4 0.00300 -0.00716 -0.00198
O5 0.00171 0.00039 0.00172
O6 0.00181 0.00113 -0.00090
O7 0.00057 -0.00803 -0.00731
O8 -0.00838 -0.00349 -0.00059
O9 0.00713 -0.00989 0.00369
O10 0.19172 0.25878 0.09379
O11 0.00269 -0.00232 0.00592
O12 -0.00126 -0.00155 -0.00214
O13 -0.00027 -0.00374 0.00248
O14 -0.00060 0.00105 0.00302
O15 -0.00010 -0.00579 0.00144
O16 0.00422 0.01285 0.00065
O17 -0.00369 -0.00358 0.00891
O18 -0.00339 -0.00357 -0.00208
O19 -0.00138 -0.00082 0.00155
O20 -0.00134 -0.00799 0.00268
O21 -0.15023 0.29802 -0.11722
O22 -0.00106 -0.01067 -0.00583
O23 0.00037 0.00536 -0.00077
O24 -0.00013 -0.00150 -0.00031
O25 -0.00004 -0.00083 -0.00616
O26 0.00311 0.00465 -0.00419
O27 -0.00090 -0.00168 0.00093
O28 -0.02269 0.02938 0.00998
O29 0.00145 -0.00168 0.00290
O30 -0.00056 -0.01106 -0.00284
O31 -0.00119 0.00896 -0.00666
O32 0.00404 0.00929 -0.00452
Mg1 -0.00130 -0.00174 -0.00265
Mg2 0.01864 0.00238 0.01124
Mg3 -0.00015 0.00106 -0.00038
Mg4 0.00688 0.03549 -0.01398
Cu1 0.00127 -0.00574 -0.00191
Cu2 -0.00312 0.01664 -0.00551
Cu3 -0.00011 -0.00108 -0.00162
Cu4 -0.00130 0.00026 -0.00184
Cu5 0.00013 0.00322 -0.00119
Cu6 0.00216 -0.00068 -0.00068
Cu7 -0.00924 -0.00046 -0.01175
Cu8 0.00076 0.00432 -0.00022
Se1 -0.00346 0.01116 0.00015
Se2 -0.00108 -0.00356 0.00491
Se3 0.00394 0.00040 0.00327
Se4 -0.02609 -0.64460 0.03750
Se5 0.00479 -0.00689 -0.00173
Se6 0.00170 0.00443 -0.00188
Se7 -0.00984 -0.01136 0.00299
Se8 0.00045 0.01578 0.00928
Se9 -0.00062 0.01913 0.01286
Se10 0.00195 -0.00037 0.00409
Se11 -0.01413 -0.00081 -0.00805
Se12 -0.00039 0.00194 -0.00490

Se4 moved by 0.00087 -0.01498 -0.00001
O1 -0.00084 -0.00075 -0.00186
O2 -0.00524 -0.01642 0.00582
O3 -0.00120 -0.00042 0.00099
O4 0.00081 0.00777 0.00151
O5 0.00100 0.00204 0.00204
O6 0.00177 -0.00166 0.00126
O7 0.00053 0.00212 0.00494
O8 0.00741 0.00345 0.00212
O9 -0.00629 0.01007 -0.00528
O10 -0.20879 -0.26732 -0.09979
O11 -0.00631 0.00281 -0.00630
O12 -0.00149 -0.00083 -0.00162
O13 -0.00027 -0.00090 -0.00051
O14 0.00067 0.00009 -0.00236
O15 -0.00241 0.00789 -0.00148
O16 -0.00348 -0.01119 0.00081
O17 0.00530 0.00610 -0.01092
O18 0.00229 0.00588 0.00112
O19 -0.00206 -0.00358 0.00060
O20 0.00118 0.00225 0.00020
O21 0.13928 -0.27748 0.10429
O22 0.00020 0.00898 0.00445
O23 0.00017 -0.00071 -0.00123
O24 0.00008 0.00047 -0.00015
O25 -0.00218 0.00100 0.00352
O26 -0.00125 -0.00373 0.00385
O27 -0.00090 0.00077 -0.00059
O28 0.02523 -0.03004 -0.00727
O29 -0.00033 -0.00058 -0.00197
O30 -0.00102 0.00858 0.00490
O31 0.00129 -0.00326 0.00378
O32 -0.00073 -0.00513 0.00243
Mg1 0.00134 0.00178 0.00266
Mg2 -0.01866 -0.00235 -0.01133
Mg3 0.00013 -0.00115 0.00040
Mg4 -0.00690 -0.03511 0.01367
Cu1 0.00037 0.00410 0.00379
Cu2 0.00145 -0.01517 0.00373
Cu3 0.00000 0.00037 0.00101
Cu4 -0.00214 -0.00071 0.00138
Cu5 -0.00002 -0.00254 0.00180
Cu6 0.00126 0.00117 0.00117
Cu7 0.00710 0.00214 0.01369
Cu8 0.00144 -0.00604 -0.00167
Se1 0.00485 -0.01143 -0.00143
Se2 -0.00306 -0.00082 -0.00260
Se3 0.00240 0.00288 -0.00115
Se4 0.04853 0.63464 -0.01720
Se5 -0.01142 0.00406 -0.00095
Se6 0.00251 -0.00011 -0.00043
Se7 0.00847 0.01142 -0.00170
Se8 0.00638 -0.01359 -0.00835
Se9 0.00344 -0.01519 -0.01269
Se10 -0.00320 -0.00251 -0.00616
Se11 0.01574 0.00378 0.01022
Se12 -0.00244 -0.00589 0.00479

Se4 moved by -0.00001 -0.00074 0.01498
O1 -0.00072 0.00059 -0.00253
O2 -0.00395 -0.00902 0.01309
O3 -0.00335 -0.00079 -0.00554
O4 0.00109 0.00021 0.00056
O5 0.00325 -0.00081 -0.00158
O6 0.00100 0.00107 -0.00717
O7 0.00037 -0.00655 -0.00172
O8 0.00512 0.00197 0.00473
O9 -0.00191 0.00307 -0.00253
O10 0.09623 0.08580 0.08507
O11 -0.00194 0.00287 -0.00101
O12 0.00054 -0.00339 -0.00464
O13 0.00064 0.00011 -0.00297
O14 0.00611 -0.01438 -0.02274
O15 -0.00025 0.00056 0.00228
O16 -0.00407 0.00324 0.00650
O17 0.00391 0.00548 -0.00840
O18 0.00053 -0.00051 0.00142
O19 -0.00106 -0.00181 -0.00266
O20 -0.00716 -0.00149 0.00965
O21 0.07704 -0.11938 0.09100
O22 -0.00090 -0.00143 -0.00059
O23 -0.00003 0.00010 -0.00369
O24 0.00087 -0.00252 -0.00362
O25 -0.00140 0.00058 -0.00726
O26 -0.00439 -0.00311 0.01101
O27 -0.00142 -0.00019 -0.00652
O28 -0.07523 0.01704 0.03498
O29 -0.00117 -0.00022 -0.00616
O30 -0.00312 0.00075 0.00920
O31 -0.00106 0.00047 -0.00774
O32 0.01359 0.01866 -0.01306
Mg1 -0.00498 -0.00203 0.00925
Mg2 0.01120 0.00723 -0.00109
Mg3 0.00138 0.00683 0.00661
Mg4 -0.00457 -0.01916 0.00285
Cu1 -0.00115 -0.00075 0.00638
Cu2 -0.00422 -0.00232 -0.00493
Cu3 -0.00047 -0.00123 0.00804
Cu4 -0.00225 -0.00437 -0.00072
Cu5 0.00008 -0.00043 0.00107
Cu6 0.00064 0.00002 0.00386
Cu7 0.00304 -0.00103 0.00931
Cu8 0.00088 -0.00179 -0.00282
Se1 0.00088 -0.00315 0.00259
Se2 -0.00837 0.00268 0.00198
Se3 0.00311 0.00148 0.00895
Se4 -0.13136 0.04779 -0.29147
Se5 0.01638 -0.01966 0.08960
Se6 0.00252 0.00255 0.00585
Se7 0.00186 0.00133 -0.01686
Se8 0.00138 0.00912 0.00448
Se9 0.00195 0.00811 -0.01056
Se10 0.00091 -0.00030 0.00783
Se11 0.01583 -0.00315 -0.00429
Se12 -0.00181 -0.00473 0.00677

Se4 moved by 0.00001 0.00074 -0.01498
O1 -0.00309 -0.00121 0.00299
O2 0.00945 0.00721 -0.00941
O3 -0.00210 0.00221 0.00201
O4 0.00269 0.00040 -0.00098
O5 -0.00052 0.00321 0.00536
O6 0.00260 -0.00156 0.00750
O7 0.00075 0.00050 -0.00082
O8 -0.00597 -0.00200 -0.00319
O9 0.00274 -0.00296 0.00087
O10 -0.09864 -0.08136 -0.08057
O11 -0.00161 -0.00237 0.00076
O12 -0.00329 0.00100 0.00093
O13 -0.00117 -0.00474 0.00498
O14 -0.00598 0.01537 0.02337
O15 -0.00228 0.00155 -0.00238
O16 0.00491 -0.00142 -0.00498
O17 -0.00229 -0.00299 0.00621
O18 -0.00160 0.00278 -0.00226
O19 -0.00234 -0.00250 0.00482
O20 0.00689 -0.00429 -0.00669
O21 -0.07788 0.12316 -0.09072
O22 0.00004 -0.00036 -0.00090
O23 0.00054 0.00447 0.00175
O24 -0.00094 0.00153 0.00321
O25 -0.00081 -0.00039 0.00447
O26 0.00619 0.00401 -0.01102
O27 -0.00037 -0.00072 0.00681
O28 0.07365 -0.01655 -0.02565
O29 0.00226 -0.00210 0.00707
O30 0.00148 -0.00320 -0.00700
O31 0.00120 0.00527 0.00480
O32 -0.01009 -0.01430 0.01090
Mg1 0.00493 0.00201 -0.00930
Mg2 -0.01110 -0.00717 0.00139
Mg3 -0.00136 -0.00679 -0.00667
Mg4 0.00451 0.01907 -0.00261
Cu1 0.00284 -0.00097 -0.00423
Cu2 0.00248 0.00402 0.00305
Cu3 0.00038 0.00054 -0.00867
Cu4 -0.00119 0.00387 0.00021
Cu5 0.00002 0.00114 -0.00053
Cu6 0.00280 0.00048 -0.00342
Cu7 -0.00519 0.00279 -0.00726
Cu8 0.00131 0.00007 0.00094
Se1 0.00048 0.00296 -0.00376
Se2 0.00414 -0.00697 0.00015
Se3 0.00326 0.00166 -0.00678
Se4 0.13262 -0.05456 0.27918
Se5 -0.02281 0.01646 -0.09036
Se6 0.00169 0.00179 -0.00815
Se7 -0.00311 -0.00121 0.01793
Se8 0.00552 -0.00683 -0.00329
Se9 0.00093 -0.00428 0.01038
Se10 -0.00217 -0.00261 -0.00984
Se11 -0.01437 0.00605 0.00622
Se12 -0.00103 0.00081 -0.00680

Se9 moved by 0.01500 0.00001 0.00001
O1 -0.00216 -0.00010 0.00047
O2 0.00224 -0.00173 0.00302
O3 -0.00234 0.00051 -0.00182
O4 0.18760 -0.13977 -0.07266
O5 0.00594 -0.00035 0.00340
O6 0.00187 -0.00012 0.00057
O7 -0.00014 -0.00367 -0.00188
O8 -0.00927 0.00021 0.00134
O9 0.00231 0.00050 0.00145
O10 0.00020 0.00294 0.00098
O11 -0.00499 0.00095 -0.00108
O12 -0.01192 0.00089 -0.00160
O13 -0.00175 -0.00332 0.00521
O14 0.00119 0.00845 -0.00018
O15 -0.00226 0.00038 -0.00053
O16 -0.00079 0.00213 0.00068
O17 0.00057 0.00158 -0.00090
O18 0.20460 0.05586 0.13512
O19 -0.00269 -0.00377 0.00144
O20 -0.00221 0.00071 0.00172
O21 0.00379 -0.00030 -0.00384
O22 0.00003 -0.00137 -0.00032
O23 -0.00200 0.00083 0.00057
O24 -0.00117 -0.00493 -0.00473
O25 -0.00109 -0.00004 -0.00254
O26 -0.00668 0.00091 0.00001
O27 -0.00086 -0.00075 0.00235
O28 0.00276 -0.00492 0.00283
O29 0.00035 -0.00083 -0.00054
O30 0.06867 0.05051 -0.06249
O31 0.00016 0.00296 -0.00151
O32 0.00390 0.00426 -0.00044
Mg1 0.00046 -0.00036 -0.00128
Mg2 -0.00064 0.00028 0.00153
Mg3 0.00169 -0.00640 0.02388
Mg4 0.00453 -0.00354 -0.01268
Cu1 0.00087 -0.00093 0.00094
Cu2 -0.00008 0.02188 -0.00267
Cu3 -0.00042 -0.00050 0.00003
Cu4 -0.01190 -0.02021 -0.00872
Cu5 0.02556 0.02216 0.00945
Cu6 0.00185 0.00032 -0.00003
Cu7 -0.00116 0.00040 0.00104
Cu8 0.01120 0.00090 0.00326
Se1 0.00037 0.00090 -0.00203
Se2 0.01163 0.00340 -0.00605
Se3 0.00166 0.00497 0.00294
Se4 -0.00371 -0.00305 -0.00013
Se5 -0.00390 -0.01047 -0.00432
Se6 0.00394 0.00448 -0.00713
Se7 0.02232 0.00796 0.01327
Se8 0.00391 0.00214 0.00020
Se9 -0.50507 0.01047 -0.01331
Se10 -0.00092 -0.00151 -0.00153
Se11 0.00449 0.00019 -0.00084
Se12 -0.00053 -0.00209 0.00009

Se9 moved by -0.01500 -0.00001 -0.00001
O1 -0.00166 -0.00048 -0.00002
O2 0.00329 0.00034 0.00052
O3 -0.00312 0.00087 -0.00170
O4 -0.19418 0.15346 0.07899
O5 -0.00323 0.00274 0.00031
O6 0.00170 -0.00040 -0.00024
O7 0.00124 -0.00224 -0.00053
O8 0.00839 -0.00026 0.00030
O9 -0.00150 -0.00037 -0.00308
O10 -0.00131 0.00294 0.00144
O11 0.00147 -0.00035 0.00073
O12 0.00923 -0.00331 -0.00220
O13 0.00121 -0.00132 -0.00320
O14 -0.00111 -0.00742 0.00062
O15 -0.00019 0.00177 0.00043
O16 0.00160 -0.00047 0.00074
O17 0.00107 0.00094 -0.00121
O18 -0.19219 -0.04918 -0.12186
O19 -0.00074 -0.00059 0.00069
O20 0.00206 -0.00644 0.00117
O21 -0.00131 -0.00196 0.00385
O22 -0.00092 -0.00036 -0.00112
O23 0.00255 0.00384 -0.00260
O24 0.00116 0.00392 0.00428
O25 -0.00113 0.00022 -0.00017
O26 0.00848 0.00008 -0.00034
O27 -0.00094 -0.00016 -0.00205
O28 -0.00063 0.00474 -0.00012
O29 0.00076 -0.00143 0.00143
O30 -0.07039 -0.05096 0.06260
O31 -0.00004 0.00275 -0.00136
O32 -0.00049 0.00016 -0.00166
Mg1 -0.00044 0.00035 0.00131
Mg2 0.00067 -0.00029 -0.00155
Mg3 -0.00171 0.00644 -0.02382
Mg4 -0.00474 0.00363 0.01281
Cu1 0.00080 -0.00070 0.00088
Cu2 -0.00190 -0.02057 0.00076
Cu3 0.00032 -0.00021 -0.00060
Cu4 0.00843 0.01924 0.00812
Cu5 -0.02558 -0.02158 -0.00866
Cu6 0.00157 0.00017 0.00053
Cu7 -0.00101 0.00132 0.00085
Cu8 -0.00902 -0.00262 -0.00517
Se1 0.00105 -0.00115 0.00084
Se2 -0.01585 -0.00782 0.00856
Se3 0.00470 -0.00172 -0.00077
Se4 -0.00326 0.00101 -0.00094
Se5 -0.00252 0.00731 0.00213
Se6 0.00029 -0.00012 0.00485
Se7 -0.02391 -0.00809 -0.01251
Se8 0.00296 0.00004 0.00087
Se9 0.50596 -0.02517 -0.00539
Se10 -0.00031 -0.00137 -0.00053
Se11 -0.00329 0.00270 0.00290
Se12 -0.00232 -0.00189 -0.00013

Se9 moved by -0.00087 0.01498 0.00001
O1 -0.00180 0.00016 0.00023
O2 0.00604 -0.00295 0.00319
O3 -0.00231 0.00001 -0.00173
O4 -0.15295 0.22775 0.08627
O5 0.00134 0.00361 -0.00097
O6 0.00164 -0.00103 0.00036
O7 -0.00011 -0.00472 -0.00128
O8 -0.00894 0.00835 -0.00158
O9 0.00192 0.00226 0.00204
O10 -0.00388 -0.00215 -0.00047
O11 -0.00424 -0.00291 -0.00108
O12 -0.00587 0.00191 -0.00082
O13 0.00031 -0.00277 -0.00133
O14 0.00160 -0.00277 0.00303
O15 -0.00171 -0.00151 0.00284
O16 -0.00196 -0.00092 0.00009
O17 0.00091 0.00238 -0.00130
O18 0.04151 0.06674 0.02523
O19 -0.00190 -0.00307 0.00113
O20 0.00072 -0.00807 0.00097
O21 0.00515 -0.00408 -0.00377
O22 -0.00011 -0.00146 0.00058
O23 -0.00012 0.00114 -0.00071
O24 -0.00042 0.00098 0.00262
O25 -0.00123 -0.00016 0.00064
O26 0.00091 0.00022 0.00243
O27 -0.00108 -0.00065 -0.00011
O28 0.00371 0.00081 0.00355
O29 0.00062 -0.00050 0.00081
O30 0.04196 0.13861 -0.09779
O31 -0.00012 0.00181 -0.00231
O32 -0.00040 -0.00343 -0.00007
Mg1 -0.00002 0.00280 0.00065
Mg2 0.00134 0.00355 0.00004
Mg3 -0.00045 -0.00379 -0.00254
Mg4 0.00322 -0.01241 -0.00427
Cu1 0.00064 -0.00066 0.00117
Cu2 0.01518 0.03539 -0.01046
Cu3 0.00016 -0.00058 -0.00116
Cu4 -0.00690 0.03716 0.01503
Cu5 0.00683 0.00500 0.00716
Cu6 0.00167 0.00046 0.00019
Cu7 -0.00045 -0.00016 0.00182
Cu8 -0.00170 -0.00149 -0.00601
Se1 -0.00022 -0.00064 -0.00250
Se2 0.00404 -0.00579 -0.00506
Se3 0.00372 0.00194 0.00095
Se4 -0.00878 0.01587 0.00637
Se5 -0.00618 0.01250 -0.00990
Se6 0.00053 0.00122 0.00268
Se7 0.01592 -0.00346 0.00502
Se8 0.00344 0.00493 -0.00208
Se9 0.05406 -0.50879 -0.01932
Se10 -0.00101 0.00002 -0.00055
Se11 -0.00267 0.00604 0.00237
Se12 -0.00157 -0.00270 -0.00030

Se9 moved by 0.00087 -0.01498 -0.00001
O1 -0.00201 -0.00074 0.00024
O2 -0.00057 0.00169 0.00037
O3 -0.00316 0.00137 -0.00178
O4 0.14227 -0.21530 -0.07957
O5 0.00125 -0.00113 0.00486
O6 0.00194 0.00051 -0.00003
O7 0.00119 -0.00119 -0.00109
O8 0.00817 -0.00846 0.00313
O9 -0.00111 -0.00213 -0.00368
O10 0.00280 0.00801 0.00292
O11 0.00080 0.00353 0.00072
O12 0.00322 -0.00438 -0.00289
O13 -0.00081 -0.00176 0.00324
O14 -0.00152 0.00359 -0.00264
O15 -0.00078 0.00372 -0.00294
O16 0.00276 0.00244 0.00127
O17 0.00072 0.00014 -0.00082
O18 -0.04233 -0.06421 -0.02596
O19 -0.00152 -0.00128 0.00100
O20 -0.00085 0.00233 0.00190
O21 -0.00265 0.00176 0.00378
O22 -0.00076 -0.00024 -0.00199
O23 0.00060 0.00330 -0.00125
O24 0.00039 -0.00189 -0.00301
O25 -0.00101 0.00035 -0.00330
O26 0.00089 0.00063 -0.00276
O27 -0.00072 -0.00024 0.00047
O28 -0.00152 -0.00142 -0.00082
O29 0.00049 -0.00178 0.00012
O30 -0.04026 -0.13667 0.09261
O31 0.00025 0.00391 -0.00056
O32 0.00379 0.00783 -0.00206
Mg1 -0.00005 -0.00275 -0.00056
Mg2 -0.00136 -0.00351 -0.00009
Mg3 0.00037 0.00395 0.00216
Mg4 -0.00333 0.01251 0.00457
Cu1 0.00104 -0.00097 0.00065
Cu2 -0.01678 -0.03409 0.00845
Cu3 -0.00027 -0.00011 0.00059
Cu4 0.00323 -0.03804 -0.01546
Cu5 -0.00690 -0.00491 -0.00656
Cu6 0.00176 0.00004 0.00029
Cu7 -0.00174 0.00189 0.00007
Cu8 0.00386 -0.00028 0.00418
Se1 0.00163 0.00035 0.00129
Se2 -0.00817 0.00171 0.00730
Se3 0.00266 0.00124 0.00119
Se4 0.00204 -0.01807 -0.00761
Se5 -0.00010 -0.01557 0.00796
Se6 0.00374 0.00293 -0.00505
Se7 -0.01708 0.00393 -0.00361
Se8 0.00345 -0.00278 0.00304
Se9 -0.04036 0.49745 0.01931
Se10 -0.00022 -0.00291 -0.00151
Se11 0.00391 -0.00304 -0.00030
Se12 -0.00128 -0.00129 0.00023

Se9 moved by -0.00001 -0.00074 0.01498
O1 -0.00163 -0.00032 -0.00136
O2 0.00162 -0.00266 0.00441
O3 -0.00279 0.00080 -0.00312
O4 -0.06293 0.07343 0.07562
O5 0.01023 -0.00200 -0.00833
O6 0.00147 0.00008 -0.00183
O7 0.00075 -0.00221 -0.00163
O8 0.00864 -0.00484 0.00389
O9 -0.00471 0.00098 -0.00864
O10 -0.00151 0.00067 0.00164
O11 0.00045 -0.00107 0.00131
O12 -0.00716 0.00280 -0.00317
O13 -0.00036 -0.00552 0.00065
O14 -0.00160 0.01043 0.00017
O15 0.00055 0.00602 -0.00503
O16 -0.00009 0.00055 0.00183
O17 0.00216 0.00140 -0.00482
O18 0.13244 0.02963 0.15569
O19 -0.00161 -0.00293 -0.00004
O20 0.00095 -0.00348 0.00516
O21 0.00349 -0.01369 0.00407
O22 -0.00159 -0.00043 -0.00374
O23 0.00155 0.00541 -0.00140
O24 -0.00104 -0.00485 -0.00412
O25 -0.00127 0.00082 -0.00771
O26 -0.00211 0.00072 0.01184
O27 -0.00091 -0.00003 -0.00997
O28 0.00344 -0.00342 0.01074
O29 -0.00057 -0.00065 -0.00316
O30 -0.06063 -0.10654 0.19056
O31 0.00027 0.00239 -0.00317
O32 0.00180 0.00242 0.00025
Mg1 -0.00007 0.00006 0.00099
Mg2 0.00111 -0.00003 0.00015
Mg3 0.01064 -0.00592 0.02904
Mg4 -0.01559 0.00827 0.03091
Cu1 0.00074 -0.00063 0.00178
Cu2 -0.00953 -0.02653 -0.01155
Cu3 -0.00017 -0.00111 0.00193
Cu4 -0.00386 0.01743 0.00213
Cu5 0.01418 0.02129 0.00224
Cu6 0.00152 0.00013 0.00126
Cu7 -0.00047 0.00215 0.00306
Cu8 -0.00490 -0.00175 -0.00595
Se1 0.00266 -0.00440 0.00906
Se2 -0.00862 -0.01477 -0.00247
Se3 0.00328 0.00446 0.00804
Se4 -0.00725 0.01055 -0.01066
Se5 -0.00239 -0.00868 -0.01134
Se6 -0.00123 0.01028 0.00983
Se7 0.01399 0.01143 -0.00568
Se8 0.00328 -0.00395 0.00721
Se9 -0.01168 -0.00068 -0.45957
Se10 -0.00057 -0.00137 0.00193
Se11 -0.00109 0.00208 -0.00362
Se12 -0.00130 -0.00221 0.00467

Se9 moved by 0.00001 0.00074 -0.01498
O1 -0.00218 -0.00024 0.00183
O2 0.00386 0.00141 -0.00088
O3 -0.00267 0.00058 -0.00040
O4 0.06568 -0.07093 -0.07696
O5 -0.00738 0.00437 0.01200
O6 0.00211 -0.00060 0.00218
O7 0.00033 -0.00371 -0.00080
O8 -0.00958 0.00471 -0.00237
O9 0.00562 -0.00088 0.00716
O10 0.00042 0.00528 0.00076
O11 -0.00401 0.00170 -0.00163
O12 0.00441 -0.00521 -0.00052
O13 -0.00017 0.00083 0.00137
O14 0.00166 -0.00938 0.00034
O15 -0.00305 -0.00390 0.00491
O16 0.00093 0.00113 -0.00045
O17 -0.00054 0.00113 0.00272
O18 -0.12236 -0.02410 -0.14998
O19 -0.00183 -0.00145 0.00220
O20 -0.00108 -0.00217 -0.00234
O21 -0.00095 0.01164 -0.00428
O22 0.00074 -0.00134 0.00230
O23 -0.00106 -0.00086 -0.00056
O24 0.00099 0.00381 0.00367
O25 -0.00095 -0.00065 0.00501
O26 0.00390 0.00018 -0.01220
O27 -0.00089 -0.00090 0.01030
O28 -0.00127 0.00336 -0.00816
O29 0.00167 -0.00161 0.00407
O30 0.06665 0.11604 -0.20336
O31 -0.00014 0.00333 0.00030
O32 0.00164 0.00198 -0.00237
Mg1 0.00005 -0.00003 -0.00104
Mg2 -0.00113 0.00004 -0.00011
Mg3 -0.01035 0.00583 -0.02876
Mg4 0.01594 -0.00825 -0.03137
Cu1 0.00093 -0.00101 0.00004
Cu2 0.00780 0.02781 0.00979
Cu3 0.00006 0.00039 -0.00251
Cu4 0.00030 -0.01825 -0.00293
Cu5 -0.01424 -0.02097 -0.00174
Cu6 0.00192 0.00036 -0.00079
Cu7 -0.00172 -0.00046 -0.00120
Cu8 0.00709 0.00001 0.00421
Se1 -0.00134 0.00423 -0.01029
Se2 0.00438 0.01043 0.00483
Se3 0.00308 -0.00119 -0.00589
Se4 0.00045 -0.01291 0.00974
Se5 -0.00394 0.00545 0.00917
Se6 0.00535 -0.00586 -0.01213
Se7 -0.01545 -0.01128 0.00704
Se8 0.00361 0.00616 -0.00615
Se9 -0.00342 -0.01160 0.46929
Se10 -0.00066 -0.00150 -0.00400
Se11 0.00235 0.00078 0.00570
Se12 -0.00153 -0.00177 -0.00474

Se10 moved by 0.01500 0.00001 0.00001
O1 -0.00562 0.00275 0.00035
O2 0.00292 -0.00109 0.00162
O3 0.31519 0.03913 0.04785
O4 0.00208 0.00033 -0.00038
O5 0.00222 0.00081 0.00217
O6 0.04447 0.00428 0.00889
O7 -0.01167 -0.00720 -0.00200
O8 -0.00137 0.00149 0.00032
O9 0.00101 0.00044 -0.00130
O10 0.00166 0.00084 0.00083
O11 -0.00206 -0.00025 0.00000
O12 -0.00201 -0.00013 -0.00157
O13 0.00112 -0.00648 -0.00254
O14 0.00100 0.00087 -0.00314
O15 -0.00927 0.00795 -0.00331
O16 -0.00063 0.00245 0.00297
O17 -0.00060 0.00249 -0.00053
O18 -0.00016 0.00165 -0.00010
O19 -0.01074 -0.00617 0.00296
O20 -0.00033 -0.00345 0.00151
O21 0.00335 -0.00156 0.00184
O22 0.00288 -0.00382 0.00092
O23 0.00053 0.00260 -0.00145
O24 -0.00723 0.00476 0.00433
O25 -0.00588 0.00293 -0.00178
O26 0.00075 0.00055 0.00036
O27 0.00282 -0.00588 0.00020
O28 0.00110 -0.00033 0.00055
O29 -0.00088 -0.00275 0.00159
O30 -0.00052 -0.00082 0.00077
O31 0.06128 -0.03961 -0.05794
O32 0.00204 0.00096 -0.00190
Mg1 0.00183 0.00065 0.00883
Mg2 0.00166 0.00651 -0.01599
Mg3 -0.00065 -0.00260 -0.00070
Mg4 -0.00140 -0.00217 0.00072
Cu1 0.02842 0.03274 0.01232
Cu2 -0.00098 0.00097 -0.00063
Cu3 -0.00272 0.01082 -0.00833
Cu4 -0.00189 -0.00006 -0.00005
Cu5 0.00021 0.00044 -0.00083
Cu6 0.00927 0.00013 0.00169
Cu7 -0.00723 -0.00744 0.00179
Cu8 0.00161 -0.00101 -0.00039
Se1 0.00120 0.00133 -0.00034
Se2 -0.00189 -0.00325 0.00134
Se3 0.03125 -0.00768 -0.01544
Se4 -0.00342 0.00147 0.00118
Se5 -0.00338 0.00036 0.00048
Se6 0.00199 0.00621 -0.00134
Se7 0.00008 -0.00236 -0.00099
Se8 0.03081 -0.01226 0.01500
Se9 0.00111 0.00158 0.00005
Se10 -0.47629 -0.01901 0.00052
Se11 0.00047 0.00193 0.00091
Se12 0.00246 -0.00503 -0.00190

Se10 moved by -0.01500 -0.00001 -0.00001
O1 0.00174 -0.00333 0.00013
O2 0.00254 -0.00029 0.00189
O3 -0.28563 -0.03447 -0.04503
O4 0.00174 0.00024 -0.00008
O5 0.00056 0.00153 0.00157
O6 -0.04005 -0.00520 -0.00770
O7 0.01276 0.00132 -0.00040
O8 0.00050 -0.00159 0.00124
O9 -0.00012 -0.00033 -0.00027
O10 -0.00267 0.00507 0.00162
O11 -0.00153 0.00076 -0.00034
O12 -0.00073 -0.00227 -0.00216
O13 -0.00177 0.00164 0.00452
O14 -0.00092 0.00019 0.00359
O15 0.00674 -0.00583 0.00321
O16 0.00145 -0.00066 -0.00146
O17 0.00229 0.00018 -0.00154
O18 -0.00094 0.00062 -0.00079
O19 0.00719 0.00181 -0.00091
O20 0.00019 -0.00227 0.00136
O21 -0.00079 -0.00054 -0.00176
O22 -0.00379 0.00195 -0.00234
O23 -0.00008 0.00207 -0.00054
O24 0.00712 -0.00571 -0.00471
O25 0.00360 -0.00287 -0.00093
O26 0.00105 0.00037 -0.00066
O27 -0.00466 0.00478 0.00014
O28 0.00113 0.00016 0.00213
O29 0.00203 0.00046 -0.00066
O30 -0.00110 -0.00171 0.00134
O31 -0.05996 0.04661 0.05657
O32 0.00145 0.00341 -0.00033
Mg1 -0.00155 -0.00057 -0.00859
Mg2 -0.00147 -0.00637 0.01579
Mg3 0.00061 0.00259 0.00065
Mg4 0.00136 0.00217 -0.00068
Cu1 -0.02656 -0.03455 -0.01052
Cu2 -0.00070 0.00067 -0.00118
Cu3 0.00227 -0.01196 0.00772
Cu4 -0.00154 -0.00042 -0.00042
Cu5 -0.00009 0.00027 0.00137
Cu6 -0.00556 0.00017 -0.00109
Cu7 0.00488 0.00865 0.00009
Cu8 0.00058 -0.00071 -0.00149
Se1 0.00024 -0.00140 -0.00092
Se2 -0.00232 -0.00111 0.00095
Se3 -0.02484 0.01082 0.01757
Se4 -0.00350 -0.00370 -0.00217
Se5 -0.00303 -0.00364 -0.00262
Se6 0.00228 -0.00165 -0.00094
Se7 -0.00145 0.00253 0.00217
Se8 -0.02396 0.01451 -0.01395
Se9 0.00172 0.00241 0.00000
Se10 0.43783 0.01314 -0.01143
Se11 0.00076 0.00096 0.00115
Se12 -0.00532 0.00110 0.00185

Se10 moved by -0.00087 0.01498 0.00001
O1 0.00123 -0.00569 -0.00114
O2 0.00183 0.00002 0.00176
O3 0.00662 0.06273 0.00358
O4 0.00200 -0.00039 -0.00088
O5 0.00555 -0.00354 -0.00152
O6 0.01043 0.17362 -0.12311
O7 0.00616 0.00159 0.00099
O8 0.00042 -0.00216 0.00118
O9 0.00561 -0.00611 0.00017
O10 -0.00384 0.00431 -0.00180
O11 -0.00169 0.00154 -0.00056
O12 -0.00087 -0.00387 -0.00323
O13 -0.00218 -0.00400 -0.00443
O14 0.00021 -0.00106 0.00041
O15 -0.00190 0.00094 0.00040
O16 0.00115 -0.00259 -0.00253
O17 -0.00031 -0.00179 -0.00220
O18 -0.00046 0.00063 -0.00077
O19 0.00391 0.00446 -0.00157
O20 -0.00019 -0.00137 0.00201
O21 0.00117 -0.00243 -0.00017
O22 -0.00319 -0.00973 0.00177
O23 0.00161 -0.00164 0.00253
O24 -0.00006 -0.00017 -0.00073
O25 -0.00597 0.00016 -0.00115
O26 0.00078 -0.00009 -0.00082
O27 -0.00654 -0.00331 -0.00076
O28 0.00134 -0.00052 0.00150
O29 0.00213 -0.00345 0.00152
O30 -0.00068 -0.00198 0.00161
O31 -0.04380 0.19368 0.13488
O32 -0.00023 0.00418 0.00280
Mg1 -0.00634 -0.01521 -0.00839
Mg2 -0.00186 -0.01774 0.00644
Mg3 -0.00194 0.00315 0.00007
Mg4 -0.00156 0.00268 -0.00061
Cu1 0.01619 0.00184 0.00418
Cu2 -0.00093 0.00032 -0.00093
Cu3 0.01383 0.02964 -0.00934
Cu4 -0.00225 -0.00176 0.00086
Cu5 0.00011 0.00026 0.00087
Cu6 -0.01103 0.00088 -0.00329
Cu7 0.00285 0.03103 0.01662
Cu8 0.00126 -0.00035 -0.00134
Se1 0.00210 0.02539 -0.00820
Se2 -0.00184 0.00335 0.00112
Se3 -0.00177 -0.00189 0.00742
Se4 -0.00184 -0.00017 0.00059
Se5 -0.00163 -0.00098 -0.00341
Se6 0.00502 0.02135 0.01135
Se7 -0.00111 0.00389 0.00197
Se8 0.00054 -0.00029 -0.00514
Se9 0.00137 0.00348 0.00017
Se10 0.01240 -0.48355 -0.02266
Se11 0.00111 0.00005 0.00094
Se12 -0.00292 0.00270 0.00098

Se10 moved by 0.00087 -0.01498 -0.00001
O1 -0.00499 0.00509 0.00160
O2 0.00362 -0.00139 0.00176
O3 -0.01274 -0.06104 -0.00718
O4 0.00181 0.00096 0.00042
O5 -0.00283 0.00592 0.00533
O6 -0.00696 -0.16610 0.11235
O7 -0.00510 -0.00756 -0.00332
O8 -0.00127 0.00204 0.00039
O9 -0.00478 0.00627 -0.00176
O10 0.00282 0.00166 0.00430
O11 -0.00189 -0.00102 0.00019
O12 -0.00186 0.00148 -0.00050
O13 0.00167 -0.00086 0.00638
O14 -0.00018 0.00215 0.00014
O15 -0.00052 0.00101 -0.00041
O16 -0.00030 0.00440 0.00400
O17 0.00195 0.00444 0.00009
O18 -0.00066 0.00163 -0.00014
O19 -0.00744 -0.00887 0.00362
O20 0.00007 -0.00436 0.00086
O21 0.00130 0.00038 0.00017
O22 0.00237 0.00783 -0.00317
O23 -0.00110 0.00636 -0.00459
O24 0.00010 -0.00099 0.00020
O25 0.00378 -0.00011 -0.00150
O26 0.00103 0.00102 0.00048
O27 0.00496 0.00214 0.00116
O28 0.00088 0.00036 0.00121
O29 -0.00097 0.00126 -0.00059
O30 -0.00095 -0.00055 0.00048
O31 0.04002 -0.17977 -0.12606
O32 0.00370 0.00021 -0.00501
Mg1 0.00637 0.01525 0.00871
Mg2 0.00193 0.01783 -0.00684
Mg3 0.00199 -0.00308 -0.00011
Mg4 0.00163 -0.00263 0.00065
Cu1 -0.01465 -0.00407 -0.00247
Cu2 -0.00074 0.00132 -0.00088
Cu3 -0.01410 -0.03069 0.00846
Cu4 -0.00118 0.00127 -0.00134
Cu5 0.00000 0.00046 -0.00027
Cu6 0.01453 -0.00050 0.00382
Cu7 -0.00507 -0.02958 -0.01460
Cu8 0.00091 -0.00136 -0.00054
Se1 -0.00085 -0.02580 0.00718
Se2 -0.00238 -0.00777 0.00119
Se3 0.00802 0.00546 -0.00509
Se4 -0.00508 -0.00220 -0.00165
Se5 -0.00474 -0.00236 0.00127
Se6 -0.00096 -0.01708 -0.01397
Se7 -0.00030 -0.00371 -0.00071
Se8 0.00624 0.00291 0.00596
Se9 0.00147 0.00050 -0.00010
Se10 -0.00881 0.46556 0.02026
Se11 0.00012 0.00282 0.00114
Se12 0.00005 -0.00658 -0.00096

Se10 moved by -0.00001 -0.00074 0.01498
O1 -0.00287 -0.00035 0.00536
O2 0.00258 -0.00055 -0.00021
O3 0.03377 0.00581 0.05044
O4 0.00228 -0.00021 -0.00146
O5 0.00359 -0.00158 0.00164
O6 0.00316 -0.12504 0.18795
O7 0.01064 0.00219 -0.00077
O8 -0.00038 -0.00065 -0.00021
O9 -0.00173 0.00353 0.00081
O10 -0.00800 -0.00026 -0.00769
O11 -0.00284 0.00061 -0.00418
O12 -0.00179 -0.00051 -0.00242
O13 -0.00352 -0.01838 0.00713
O14 0.00155 0.00132 -0.00266
O15 -0.00215 0.00356 -0.00058
O16 0.00124 -0.00361 -0.00441
O17 -0.00051 0.00015 0.00245
O18 -0.00068 0.00143 -0.00204
O19 -0.01192 -0.00742 0.00373
O20 0.00088 -0.00292 -0.00247
O21 -0.00010 -0.00216 -0.00215
O22 0.00252 0.01148 0.00926
O23 -0.00190 0.00802 -0.00652
O24 -0.00083 -0.00072 0.00035
O25 -0.00059 -0.00004 0.01001
O26 0.00084 0.00100 -0.00775
O27 -0.00079 -0.00062 0.01361
O28 0.00060 0.00084 -0.00848
O29 0.00080 -0.00137 0.00279
O30 -0.00020 -0.00107 -0.00106
O31 -0.05780 0.13358 0.19687
O32 0.00634 0.00347 -0.00870
Mg1 0.01553 0.00572 0.03580
Mg2 -0.01427 -0.00934 0.03934
Mg3 -0.00112 -0.00056 0.00055
Mg4 0.00089 0.00021 0.00084
Cu1 0.01095 0.00736 -0.00044
Cu2 -0.00083 0.00041 0.00022
Cu3 -0.01826 -0.02714 -0.00212
Cu4 -0.00206 0.00084 0.00206
Cu5 0.00027 0.00046 0.00137
Cu6 0.01562 -0.00304 -0.00410
Cu7 0.00747 0.02472 -0.00103
Cu8 0.00104 -0.00120 0.00017
Se1 0.00236 -0.01116 -0.01363
Se2 -0.00028 -0.00669 0.00784
Se3 0.00109 0.00854 -0.00992
Se4 0.00012 0.00419 0.00853
Se5 -0.00510 -0.00582 0.00868
Se6 0.00025 0.01680 -0.01226
Se7 -0.00209 0.00320 0.00751
Se8 0.00720 -0.00760 -0.00506
Se9 0.00093 0.00237 0.00301
Se10 0.01085 -0.01223 -0.49783
Se11 0.00047 0.00140 0.00652
Se12 -0.00323 -0.00097 -0.00466

Se10 moved by 0.00001 0.00074 -0.01498
O1 -0.00092 -0.00019 -0.00493
O2 0.00287 -0.00082 0.00373
O3 -0.03974 -0.00391 -0.05448
O4 0.00154 0.00078 0.00101
O5 -0.00088 0.00402 0.00213
O6 -0.00065 0.13880 -0.20249
O7 -0.00943 -0.00806 -0.00158
O8 -0.00046 0.00051 0.00180
O9 0.00260 -0.00334 -0.00238
O10 0.00682 0.00614 0.01002
O11 -0.00073 -0.00008 0.00385
O12 -0.00093 -0.00189 -0.00134
O13 0.00305 0.01379 -0.00557
O14 -0.00150 -0.00031 0.00313
O15 -0.00031 -0.00150 0.00055
O16 -0.00038 0.00534 0.00587
O17 0.00211 0.00238 -0.00453
O18 -0.00044 0.00083 0.00114
O19 0.00862 0.00309 -0.00166
O20 -0.00100 -0.00279 0.00533
O21 0.00260 0.00003 0.00222
O22 -0.00332 -0.01344 -0.01023
O23 0.00243 -0.00338 0.00447
O24 0.00084 -0.00037 -0.00085
O25 -0.00160 0.00016 -0.01269
O26 0.00095 -0.00009 0.00741
O27 -0.00109 -0.00017 -0.01329
O28 0.00162 -0.00103 0.01116
O29 0.00036 -0.00081 -0.00191
O30 -0.00143 -0.00145 0.00318
O31 0.05263 -0.11538 -0.18845
O32 -0.00296 0.00087 0.00661
Mg1 -0.01584 -0.00565 -0.03637
Mg2 0.01394 0.00926 -0.03876
Mg3 0.00115 0.00059 -0.00053
Mg4 -0.00086 -0.00019 -0.00087
Cu1 -0.00945 -0.00935 0.00202
Cu2 -0.00084 0.00122 -0.00204
Cu3 0.01794 0.02625 0.00159
Cu4 -0.00137 -0.00134 -0.00257
Cu5 -0.00017 0.00024 -0.00079
Cu6 -0.01220 0.00354 0.00466
Cu7 -0.00983 -0.02331 0.00279
Cu8 0.00114 -0.00052 -0.00206
Se1 -0.00102 0.01087 0.01239
Se2 -0.00394 0.00232 -0.00551
Se3 0.00513 -0.00519 0.01230
Se4 -0.00694 -0.00636 -0.00956
Se5 -0.00122 0.00261 -0.01083
Se6 0.00394 -0.01263 0.01003
Se7 0.00069 -0.00297 -0.00629
Se8 -0.00045 0.00999 0.00588
Se9 0.00192 0.00162 -0.00295
Se10 -0.00416 -0.01725 0.50006
Se11 0.00076 0.00149 -0.00446
Se12 0.00039 -0.00300 0.00463
```

### The stretched cell

Its vectors, as rows in Å, are:

```
 6.8620  -0.0064  -0.0044
-0.5529   9.2386  -0.0036
-0.0219  -0.6012  12.0548
```

It returned this stress in GPa, positive in tension:

```
0.5003  0.0016  0.0002
0.0016  0.5119  0.0011
0.0002  0.0011  0.5064
```

So its pressure is -0.5055 GPa from the relaxed cell's -0.0007, at a volume +1.20% from it. The largest force left on an atom is 3.6 meV/Å. Its displaced cells returned these forces in eV/Å, with the shifts in Å:

```
at rest
O1 -0.00161 -0.00033 0.00009
O2 0.00232 -0.00067 0.00162
O3 -0.00232 0.00067 -0.00162
O4 0.00161 0.00033 -0.00009
O5 0.00114 0.00085 0.00162
O6 0.00181 -0.00013 0.00005
O7 0.00029 -0.00275 -0.00112
O8 -0.00058 0.00002 0.00065
O9 0.00058 -0.00002 -0.00065
O10 -0.00029 0.00275 0.00112
O11 -0.00181 0.00013 -0.00005
O12 -0.00114 -0.00085 -0.00162
O13 -0.00020 -0.00206 0.00073
O14 -0.00001 0.00051 0.00037
O15 -0.00102 0.00092 0.00015
O16 0.00042 0.00082 0.00063
O17 0.00090 0.00116 -0.00093
O18 -0.00040 0.00112 -0.00042
O19 -0.00175 -0.00206 0.00099
O20 0.00002 -0.00295 0.00136
O21 0.00102 -0.00092 -0.00015
O22 -0.00042 -0.00082 -0.00063
O23 0.00020 0.00206 -0.00073
O24 0.00001 -0.00051 -0.00037
O25 -0.00090 0.00005 -0.00136
O26 0.00073 0.00041 -0.00017
O27 -0.00073 -0.00041 0.00017
O28 0.00090 -0.00005 0.00136
O29 0.00040 -0.00112 0.00042
O30 -0.00090 -0.00116 0.00093
O31 -0.00002 0.00295 -0.00136
O32 0.00175 0.00206 -0.00099
Mg1 0.00000 0.00000 0.00000
Mg2 0.00000 0.00000 0.00000
Mg3 0.00000 0.00000 0.00000
Mg4 0.00000 0.00000 0.00000
Cu1 0.00087 -0.00082 0.00093
Cu2 -0.00087 0.00082 -0.00093
Cu3 0.00005 -0.00044 -0.00026
Cu4 -0.00160 -0.00022 -0.00014
Cu5 -0.00005 0.00044 0.00026
Cu6 0.00160 0.00022 0.00014
Cu7 -0.00108 0.00084 0.00093
Cu8 0.00108 -0.00084 -0.00093
Se1 0.00040 -0.00009 -0.00071
Se2 -0.00182 -0.00219 0.00070
Se3 0.00299 0.00156 0.00127
Se4 -0.00329 -0.00103 -0.00033
Se5 -0.00299 -0.00156 -0.00127
Se6 0.00182 0.00219 -0.00070
Se7 -0.00040 0.00009 0.00071
Se8 0.00329 0.00103 0.00033
Se9 0.00139 0.00171 -0.00009
Se10 -0.00097 -0.00163 -0.00116
Se11 0.00097 0.00163 0.00116
Se12 -0.00139 -0.00171 0.00009

O1 moved by 0.01500 -0.00001 -0.00001
O1 -0.26263 0.12010 0.07501
O2 0.00212 -0.00060 0.00156
O3 0.00129 0.00152 -0.00101
O4 0.00171 0.00026 -0.00028
O5 0.00585 -0.00013 0.00189
O6 0.00650 -0.00521 0.00016
O7 -0.00028 -0.00296 -0.00113
O8 -0.00167 0.00013 -0.00052
O9 0.00331 0.00197 0.00048
O10 0.00006 0.00315 0.00132
O11 -0.00189 0.00008 -0.00027
O12 -0.00301 -0.00048 -0.00181
O13 0.00072 -0.00113 -0.00019
O14 0.00021 0.00162 0.00172
O15 -0.00071 -0.00127 0.00005
O16 0.00016 0.00104 0.00063
O17 0.02073 -0.00539 -0.02731
O18 -0.00041 0.00106 -0.00037
O19 -0.00826 -0.00472 0.00036
O20 -0.00004 -0.00305 0.00128
O21 0.00230 0.00011 -0.00090
O22 -0.00043 -0.00095 -0.00041
O23 0.00028 0.00255 -0.00264
O24 -0.00037 -0.00290 -0.00034
O25 -0.00040 -0.00098 -0.00061
O26 0.00061 0.00063 -0.00138
O27 0.00021 -0.00064 0.00040
O28 0.00090 0.00006 0.00132
O29 0.03165 -0.01642 0.00907
O30 -0.00066 -0.00126 0.00066
O31 0.00244 -0.00186 -0.00051
O32 0.00230 0.00257 -0.00133
Mg1 0.00027 0.00067 0.00114
Mg2 0.00051 0.00023 -0.00098
Mg3 0.00030 0.00223 -0.00696
Mg4 -0.00281 0.00364 0.00455
Cu1 0.00104 -0.00287 -0.00161
Cu2 -0.00090 0.00085 -0.00087
Cu3 -0.00467 -0.00377 -0.00178
Cu4 -0.00167 -0.00026 0.00008
Cu5 0.00005 0.00043 0.00032
Cu6 0.03316 0.04759 0.01920
Cu7 -0.00779 0.00070 -0.00419
Cu8 0.00119 -0.00061 -0.00080
Se1 0.00042 -0.00168 -0.00234
Se2 -0.00188 -0.00343 0.00392
Se3 0.00229 0.00294 0.00003
Se4 -0.00304 -0.00211 0.00075
Se5 -0.00279 -0.00281 -0.00165
Se6 -0.00152 0.00005 0.00106
Se7 -0.00007 -0.00072 0.00140
Se8 0.00256 0.00211 -0.00039
Se9 0.00114 0.00180 0.00017
Se10 -0.00474 0.00131 -0.00193
Se11 0.00114 0.00176 0.00153
Se12 0.18522 -0.13496 -0.06556

O1 moved by -0.01500 0.00001 0.00001
O1 0.27051 -0.13355 -0.08119
O2 0.00252 -0.00074 0.00167
O3 -0.00587 -0.00016 -0.00221
O4 0.00152 0.00041 0.00009
O5 -0.00362 0.00189 0.00130
O6 -0.00279 0.00479 -0.00010
O7 0.00087 -0.00253 -0.00111
O8 0.00053 -0.00009 0.00184
O9 -0.00214 -0.00194 -0.00174
O10 -0.00065 0.00235 0.00090
O11 -0.00173 0.00018 0.00018
O12 0.00071 -0.00124 -0.00136
O13 -0.00112 -0.00298 0.00165
O14 -0.00023 -0.00062 -0.00097
O15 -0.00132 0.00312 0.00025
O16 0.00068 0.00060 0.00062
O17 -0.01927 0.00792 0.02629
O18 -0.00039 0.00118 -0.00046
O19 0.00484 0.00052 0.00159
O20 0.00007 -0.00284 0.00144
O21 -0.00028 -0.00197 0.00060
O22 -0.00041 -0.00069 -0.00084
O23 0.00008 0.00157 0.00119
O24 0.00039 0.00190 -0.00041
O25 -0.00138 0.00105 -0.00210
O26 0.00086 0.00020 0.00106
O27 -0.00169 -0.00017 -0.00005
O28 0.00090 -0.00016 0.00141
O29 -0.03227 0.01487 -0.00866
O30 -0.00113 -0.00106 0.00120
O31 -0.00246 0.00767 -0.00218
O32 0.00120 0.00154 -0.00066
Mg1 -0.00026 -0.00068 -0.00114
Mg2 -0.00050 -0.00023 0.00098
Mg3 -0.00036 -0.00223 0.00703
Mg4 0.00281 -0.00367 -0.00457
Cu1 0.00064 0.00129 0.00350
Cu2 -0.00083 0.00080 -0.00098
Cu3 0.00469 0.00310 0.00129
Cu4 -0.00154 -0.00019 -0.00035
Cu5 -0.00016 0.00045 0.00020
Cu6 -0.02932 -0.04737 -0.01902
Cu7 0.00552 0.00101 0.00592
Cu8 0.00097 -0.00107 -0.00107
Se1 0.00041 0.00145 0.00087
Se2 -0.00174 -0.00095 -0.00254
Se3 0.00368 0.00017 0.00247
Se4 -0.00354 0.00006 -0.00141
Se5 -0.00320 -0.00032 -0.00090
Se6 0.00523 0.00423 -0.00243
Se7 -0.00072 0.00091 0.00002
Se8 0.00400 -0.00006 0.00107
Se9 0.00164 0.00162 -0.00035
Se10 0.00277 -0.00457 -0.00041
Se11 0.00080 0.00150 0.00079
Se12 -0.19798 0.14372 0.07178

O1 moved by -0.00090 0.01497 -0.00001
O1 0.14906 -0.31713 -0.12427
O2 0.00230 -0.00042 0.00168
O3 -0.00233 0.00275 -0.00200
O4 0.00153 0.00021 -0.00013
O5 0.00037 0.00090 0.00063
O6 -0.00442 0.00643 0.00116
O7 0.00199 -0.00031 -0.00105
O8 0.00025 -0.00067 0.00150
O9 0.00092 -0.00147 -0.00047
O10 -0.00051 0.00290 0.00041
O11 -0.00180 0.00054 0.00019
O12 0.00062 -0.00316 -0.00324
O13 0.00096 0.00138 0.00030
O14 0.00002 -0.00097 -0.00097
O15 -0.00342 0.00617 0.00361
O16 0.00062 0.00034 0.00020
O17 -0.00080 -0.03069 0.00414
O18 -0.00036 0.00100 -0.00063
O19 0.00358 0.00001 0.00152
O20 0.00006 -0.00239 0.00170
O21 0.00048 -0.00202 -0.00019
O22 0.00035 0.00084 -0.00032
O23 -0.00171 0.00010 0.00551
O24 -0.00041 0.00154 -0.00088
O25 -0.00282 0.00742 -0.00380
O26 0.00086 -0.00010 0.00097
O27 -0.00074 0.00051 0.00074
O28 0.00109 -0.00022 0.00102
O29 -0.01646 -0.01993 -0.01637
O30 -0.00107 -0.00140 0.00134
O31 -0.00235 0.00886 -0.00300
O32 0.00158 0.00233 -0.00069
Mg1 0.00047 -0.00284 -0.00160
Mg2 -0.00073 -0.00183 0.00156
Mg3 -0.00095 -0.00061 0.00482
Mg4 0.00145 -0.00028 -0.00334
Cu1 0.00037 0.00155 0.00413
Cu2 -0.00084 0.00063 -0.00103
Cu3 0.00454 0.00212 -0.00092
Cu4 -0.00163 -0.00052 -0.00003
Cu5 -0.00016 0.00035 0.00038
Cu6 0.03394 0.11673 0.03790
Cu7 0.00213 0.00108 0.00447
Cu8 0.00086 -0.00089 -0.00131
Se1 -0.00258 0.00026 -0.00235
Se2 -0.00231 0.00330 -0.00208
Se3 0.00308 -0.00483 0.00492
Se4 -0.00331 -0.00043 0.00044
Se5 -0.00361 -0.00103 -0.00162
Se6 0.00005 0.00190 -0.00033
Se7 -0.00066 0.00143 0.00021
Se8 0.00505 -0.00632 -0.00010
Se9 0.00161 0.00212 -0.00014
Se10 0.00223 -0.00679 -0.00153
Se11 0.00099 0.00098 0.00057
Se12 -0.16742 0.23056 0.08839

O1 moved by 0.00090 -0.01497 0.00001
O1 -0.13502 0.31601 0.12225
O2 0.00234 -0.00091 0.00156
O3 -0.00239 -0.00144 -0.00127
O4 0.00169 0.00045 -0.00005
O5 0.00192 0.00078 0.00259
O6 0.00808 -0.00677 -0.00112
O7 -0.00138 -0.00516 -0.00117
O8 -0.00139 0.00069 -0.00018
O9 0.00024 0.00136 -0.00083
O10 -0.00007 0.00261 0.00182
O11 -0.00181 -0.00028 -0.00027
O12 -0.00290 0.00143 0.00007
O13 -0.00133 -0.00547 0.00115
O14 -0.00005 0.00196 0.00169
O15 0.00135 -0.00419 -0.00316
O16 0.00023 0.00131 0.00106
O17 0.00284 0.03203 -0.00602
O18 -0.00043 0.00123 -0.00019
O19 -0.00708 -0.00435 0.00018
O20 -0.00003 -0.00350 0.00104
O21 0.00154 0.00018 -0.00012
O22 -0.00116 -0.00248 -0.00093
O23 0.00211 0.00402 -0.00701
O24 0.00042 -0.00253 0.00013
O25 0.00101 -0.00718 0.00097
O26 0.00061 0.00093 -0.00127
O27 -0.00073 -0.00133 -0.00042
O28 0.00072 0.00012 0.00170
O29 0.01705 0.01700 0.01673
O30 -0.00073 -0.00093 0.00052
O31 0.00237 -0.00297 0.00030
O32 0.00192 0.00179 -0.00129
Mg1 -0.00045 0.00279 0.00156
Mg2 0.00071 0.00181 -0.00156
Mg3 0.00094 0.00060 -0.00478
Mg4 -0.00141 0.00032 0.00327
Cu1 0.00155 -0.00309 -0.00227
Cu2 -0.00089 0.00102 -0.00083
Cu3 -0.00442 -0.00289 0.00039
Cu4 -0.00158 0.00007 -0.00025
Cu5 0.00006 0.00053 0.00013
Cu6 -0.03442 -0.12544 -0.04149
Cu7 -0.00428 0.00058 -0.00258
Cu8 0.00129 -0.00079 -0.00057
Se1 0.00330 -0.00037 0.00093
Se2 -0.00131 -0.00769 0.00340
Se3 0.00295 0.00781 -0.00229
Se4 -0.00326 -0.00164 -0.00110
Se5 -0.00238 -0.00208 -0.00094
Se6 0.00359 0.00263 -0.00108
Se7 -0.00015 -0.00123 0.00120
Se8 0.00156 0.00821 0.00079
Se9 0.00117 0.00130 -0.00004
Se10 -0.00414 0.00346 -0.00074
Se11 0.00096 0.00228 0.00174
Se12 0.15064 -0.22260 -0.08134

O1 moved by -0.00003 -0.00075 0.01498
O1 0.07111 -0.10417 -0.11194
O2 0.00253 -0.00069 0.00205
O3 -0.00245 0.00060 -0.00252
O4 0.00144 0.00029 0.00039
O5 0.00099 -0.00049 0.00135
O6 -0.00082 0.00333 -0.00191
O7 0.00035 -0.00246 -0.00103
O8 0.00057 -0.00031 0.00225
O9 -0.00091 0.00330 -0.00083
O10 -0.00033 0.00241 0.00148
O11 -0.00163 0.00028 0.00044
O12 -0.00208 -0.00251 0.00698
O13 -0.00103 -0.00360 0.00080
O14 0.00010 0.00095 0.00017
O15 -0.00130 0.00318 0.00102
O16 0.00049 0.00130 0.00201
O17 -0.02958 0.01473 0.02219
O18 0.00007 0.00092 0.00041
O19 0.00046 0.00069 -0.00476
O20 -0.00006 -0.00264 0.00204
O21 0.00087 -0.00277 0.00240
O22 -0.00043 -0.00050 -0.00073
O23 -0.00121 0.00315 0.00327
O24 0.00061 -0.00100 -0.00085
O25 -0.00165 0.00207 -0.00362
O26 0.00073 0.00031 0.00460
O27 -0.00089 -0.00033 -0.00371
O28 0.00099 -0.00039 0.00358
O29 0.01058 -0.01352 -0.01239
O30 -0.00123 -0.00121 0.00211
O31 0.00070 -0.00016 -0.00274
O32 0.00151 0.00211 -0.00069
Mg1 0.00015 -0.00118 0.00026
Mg2 0.00020 0.00012 -0.00094
Mg3 -0.00184 0.00108 -0.00043
Mg4 0.00094 -0.00335 -0.00560
Cu1 0.00227 0.00265 0.00249
Cu2 -0.00089 0.00080 -0.00119
Cu3 0.00197 -0.00214 0.00017
Cu4 -0.00154 -0.00018 -0.00038
Cu5 -0.00020 0.00084 -0.00002
Cu6 0.01371 0.03245 0.02633
Cu7 -0.00180 0.00085 0.00028
Cu8 0.00096 -0.00099 -0.00137
Se1 -0.00028 -0.00231 0.00223
Se2 0.00094 -0.00375 -0.00682
Se3 0.00247 0.00189 0.00422
Se4 -0.00370 0.00090 -0.00291
Se5 -0.00379 -0.00185 -0.00323
Se6 0.00406 0.00585 0.00244
Se7 0.00015 0.00086 -0.00315
Se8 0.00368 -0.00026 0.00105
Se9 0.00160 0.00171 -0.00159
Se10 -0.00095 -0.00269 0.00365
Se11 0.00083 0.00102 -0.00005
Se12 -0.06744 0.06482 0.07273

O1 moved by 0.00003 0.00075 -0.01498
O1 -0.07275 0.10264 0.11233
O2 0.00212 -0.00065 0.00119
O3 -0.00213 0.00077 -0.00070
O4 0.00179 0.00037 -0.00057
O5 0.00132 0.00220 0.00189
O6 0.00447 -0.00364 0.00201
O7 0.00023 -0.00303 -0.00121
O8 -0.00173 0.00035 -0.00095
O9 0.00206 -0.00330 -0.00047
O10 -0.00025 0.00309 0.00074
O11 -0.00199 -0.00003 -0.00053
O12 -0.00020 0.00088 -0.01044
O13 0.00064 -0.00053 0.00067
O14 -0.00013 0.00007 0.00060
O15 -0.00072 -0.00135 -0.00072
O16 0.00035 0.00034 -0.00076
O17 0.03039 -0.01208 -0.02347
O18 -0.00087 0.00132 -0.00124
O19 -0.00398 -0.00497 0.00677
O20 0.00009 -0.00327 0.00068
O21 0.00117 0.00092 -0.00271
O22 -0.00040 -0.00114 -0.00052
O23 0.00161 0.00093 -0.00477
O24 -0.00060 -0.00003 0.00010
O25 -0.00015 -0.00198 0.00091
O26 0.00074 0.00051 -0.00498
O27 -0.00056 -0.00049 0.00404
O28 0.00082 0.00029 -0.00086
O29 -0.00985 0.01112 0.01326
O30 -0.00055 -0.00111 -0.00026
O31 -0.00071 0.00602 0.00001
O32 0.00198 0.00200 -0.00129
Mg1 -0.00015 0.00119 -0.00027
Mg2 -0.00019 -0.00012 0.00094
Mg3 0.00187 -0.00108 0.00038
Mg4 -0.00095 0.00335 0.00560
Cu1 -0.00054 -0.00425 -0.00066
Cu2 -0.00085 0.00085 -0.00066
Cu3 -0.00191 0.00128 -0.00069
Cu4 -0.00167 -0.00027 0.00010
Cu5 0.00009 0.00004 0.00053
Cu6 -0.01044 -0.03202 -0.02559
Cu7 -0.00038 0.00083 0.00159
Cu8 0.00120 -0.00069 -0.00049
Se1 0.00107 0.00213 -0.00364
Se2 -0.00464 -0.00057 0.00827
Se3 0.00352 0.00123 -0.00172
Se4 -0.00288 -0.00296 0.00226
Se5 -0.00218 -0.00127 0.00068
Se6 -0.00043 -0.00150 -0.00383
Se7 -0.00095 -0.00069 0.00460
Se8 0.00288 0.00231 -0.00038
Se9 0.00118 0.00171 0.00141
Se10 -0.00102 -0.00057 -0.00599
Se11 0.00111 0.00226 0.00238
Se12 0.06403 -0.06743 -0.07357

O2 moved by 0.01500 -0.00001 -0.00001
O1 -0.00181 -0.00036 0.00030
O2 -0.39437 -0.01793 -0.05857
O3 -0.00255 0.00112 -0.00140
O4 0.00521 0.00056 -0.00024
O5 0.00202 -0.00020 0.00103
O6 0.00226 0.00046 -0.00013
O7 -0.00160 -0.00194 -0.00167
O8 -0.00126 -0.00081 0.00081
O9 0.00167 -0.00174 -0.00018
O10 0.00887 0.00345 0.00362
O11 0.01246 -0.02182 0.02946
O12 -0.00225 -0.00022 -0.00140
O13 0.00122 -0.00360 0.00201
O14 0.00614 -0.00559 -0.00460
O15 -0.00240 0.00124 -0.00084
O16 0.00016 0.00427 -0.00110
O17 0.00050 0.00066 -0.00059
O18 0.00040 0.00186 -0.00083
O19 -0.00266 -0.00139 0.00236
O20 0.03020 -0.02719 -0.02547
O21 0.00941 -0.01009 0.00400
O22 0.00044 -0.00263 -0.00348
O23 -0.00010 0.00637 0.00196
O24 -0.00067 -0.00088 0.00095
O25 -0.00103 0.00004 -0.00112
O26 0.00003 0.00216 0.00055
O27 -0.00061 -0.00063 -0.00026
O28 0.00660 -0.00468 0.00036
O29 -0.00007 -0.00167 0.00001
O30 -0.00811 -0.00558 0.00152
O31 0.00043 0.00351 -0.00099
O32 0.00729 0.00287 -0.00261
Mg1 -0.00536 -0.00448 -0.00660
Mg2 -0.00418 -0.00692 0.00812
Mg3 0.00114 0.00266 0.00055
Mg4 0.00185 0.00292 -0.00060
Cu1 0.00113 -0.00099 0.00061
Cu2 0.02990 0.03787 0.01280
Cu3 -0.00011 -0.00047 0.00102
Cu4 -0.00555 0.00026 -0.00011
Cu5 0.00242 0.00380 0.00180
Cu6 0.00175 -0.00011 -0.00026
Cu7 -0.00176 0.00114 0.00015
Cu8 0.00366 0.00594 -0.00057
Se1 -0.00027 0.00265 0.00080
Se2 -0.00277 -0.00560 0.00018
Se3 0.00406 0.00093 0.00019
Se4 -0.01512 0.00515 -0.00580
Se5 -0.01239 0.00111 0.00571
Se6 0.00162 0.00400 -0.00090
Se7 -0.00200 -0.00077 0.00020
Se8 0.00415 -0.00024 -0.00050
Se9 0.00089 0.00469 -0.00097
Se10 -0.00084 -0.00244 -0.00134
Se11 0.32296 0.03061 0.04203
Se12 -0.00098 -0.00132 0.00005

O2 moved by -0.01500 0.00001 0.00001
O1 -0.00142 -0.00030 -0.00011
O2 0.36452 0.01617 0.05627
O3 -0.00208 0.00022 -0.00183
O4 -0.00195 0.00007 0.00004
O5 0.00028 0.00189 0.00218
O6 0.00136 -0.00072 0.00023
O7 0.00217 -0.00355 -0.00053
O8 0.00008 0.00086 0.00050
O9 -0.00051 0.00170 -0.00112
O10 -0.00953 0.00215 -0.00156
O11 -0.01595 0.02141 -0.02872
O12 -0.00005 -0.00145 -0.00184
O13 -0.00158 -0.00057 -0.00052
O14 -0.00613 0.00660 0.00537
O15 0.00036 0.00060 0.00117
O16 0.00066 -0.00260 0.00238
O17 0.00129 0.00166 -0.00126
O18 -0.00119 0.00043 -0.00003
O19 -0.00086 -0.00273 -0.00035
O20 -0.02936 0.02041 0.02725
O21 -0.00741 0.00834 -0.00434
O22 -0.00126 0.00094 0.00218
O23 0.00047 -0.00218 -0.00342
O24 0.00069 -0.00016 -0.00172
O25 -0.00078 0.00005 -0.00158
O26 0.00140 -0.00135 -0.00092
O27 -0.00086 -0.00020 0.00058
O28 -0.00487 0.00492 0.00240
O29 0.00087 -0.00057 0.00082
O30 0.00652 0.00307 0.00023
O31 -0.00046 0.00239 -0.00174
O32 -0.00376 0.00133 0.00077
Mg1 0.00533 0.00444 0.00648
Mg2 0.00425 0.00684 -0.00801
Mg3 -0.00114 -0.00268 -0.00052
Mg4 -0.00186 -0.00296 0.00057
Cu1 0.00061 -0.00066 0.00125
Cu2 -0.03231 -0.03676 -0.01484
Cu3 0.00021 -0.00041 -0.00153
Cu4 0.00230 -0.00061 -0.00021
Cu5 -0.00238 -0.00273 -0.00128
Cu6 0.00146 0.00055 0.00054
Cu7 -0.00040 0.00054 0.00173
Cu8 -0.00132 -0.00743 -0.00132
Se1 0.00106 -0.00279 -0.00222
Se2 -0.00084 0.00114 0.00123
Se3 0.00193 0.00223 0.00234
Se4 0.00856 -0.00758 0.00539
Se5 0.00626 -0.00449 -0.00852
Se6 0.00203 0.00040 -0.00048
Se7 0.00124 0.00090 0.00123
Se8 0.00239 0.00230 0.00111
Se9 0.00184 -0.00132 0.00082
Se10 -0.00111 -0.00082 -0.00099
Se11 -0.28699 -0.02485 -0.03368
Se12 -0.00179 -0.00210 0.00012

O2 moved by -0.00090 0.01497 -0.00001
O1 -0.00153 -0.00008 0.00007
O2 0.01102 -0.19519 -0.02943
O3 -0.00185 0.00013 -0.00173
O4 0.00224 0.00251 -0.00005
O5 0.00073 0.00197 0.00181
O6 0.00165 -0.00069 0.00021
O7 0.00001 -0.00374 -0.00060
O8 -0.00166 0.00288 0.00048
O9 -0.00005 0.00137 -0.00087
O10 -0.00392 -0.00310 0.00116
O11 -0.02855 -0.01184 -0.01016
O12 -0.00234 0.00108 -0.00118
O13 -0.00054 -0.00105 -0.00081
O14 -0.00516 0.00482 0.00366
O15 -0.00092 0.00110 0.00146
O16 0.00162 0.00382 0.00031
O17 0.00114 0.00175 -0.00129
O18 0.00195 0.00618 -0.00212
O19 -0.00210 -0.00322 0.00088
O20 -0.02959 -0.01428 0.00436
O21 -0.00649 0.00588 -0.00342
O22 -0.00056 -0.00027 0.00041
O23 -0.00006 0.00227 0.00004
O24 0.00048 -0.00128 -0.00163
O25 -0.00099 -0.00004 -0.00159
O26 0.00262 0.00277 0.00052
O27 -0.00084 -0.00025 -0.00017
O28 0.00104 0.00135 0.00224
O29 0.00065 -0.00061 0.00061
O30 0.00281 -0.00384 0.00376
O31 -0.00013 0.00230 -0.00177
O32 -0.00250 -0.00433 -0.00128
Mg1 0.00119 0.00346 0.00160
Mg2 0.00116 0.00335 -0.00105
Mg3 -0.00052 -0.00317 0.00126
Mg4 -0.00057 -0.00350 -0.00032
Cu1 0.00076 -0.00059 0.00114
Cu2 0.03562 0.12552 0.03553
Cu3 0.00013 -0.00040 -0.00117
Cu4 -0.00005 0.00102 0.00025
Cu5 -0.00109 0.00232 -0.00053
Cu6 0.00157 0.00054 0.00008
Cu7 -0.00063 0.00054 0.00164
Cu8 -0.00050 -0.00012 -0.00167
Se1 0.00089 -0.00147 -0.00127
Se2 -0.00104 -0.00537 -0.00184
Se3 0.00308 0.00319 0.00205
Se4 0.00090 0.01198 -0.00636
Se5 0.00155 0.00653 0.00222
Se6 0.00224 0.00054 0.00001
Se7 0.00049 -0.00570 0.00202
Se8 0.00270 0.00219 -0.00105
Se9 0.00039 -0.00059 -0.00215
Se10 -0.00135 -0.00091 -0.00098
Se11 0.01650 0.06466 0.00655
Se12 -0.00158 -0.00239 0.00015

O2 moved by 0.00090 -0.01497 0.00001
O1 -0.00170 -0.00058 0.00011
O2 0.00024 0.20191 0.03677
O3 -0.00279 0.00121 -0.00151
O4 0.00098 -0.00176 -0.00012
O5 0.00155 -0.00025 0.00142
O6 0.00197 0.00043 -0.00012
O7 0.00058 -0.00177 -0.00162
O8 0.00050 -0.00281 0.00083
O9 0.00119 -0.00139 -0.00045
O10 0.00323 0.00854 0.00104
O11 0.02506 0.01212 0.01037
O12 0.00004 -0.00276 -0.00203
O13 0.00015 -0.00306 0.00224
O14 0.00506 -0.00372 -0.00285
O15 -0.00111 0.00074 -0.00115
O16 -0.00074 -0.00212 0.00090
O17 0.00065 0.00058 -0.00058
O18 -0.00279 -0.00401 0.00132
O19 -0.00140 -0.00091 0.00110
O20 0.02987 0.00838 -0.00193
O21 0.00839 -0.00758 0.00306
O22 -0.00028 -0.00137 -0.00165
O23 0.00046 0.00184 -0.00151
O24 -0.00045 0.00026 0.00083
O25 -0.00082 0.00014 -0.00113
O26 -0.00104 -0.00178 -0.00082
O27 -0.00062 -0.00058 0.00050
O28 0.00070 -0.00139 0.00049
O29 0.00015 -0.00162 0.00022
O30 -0.00492 0.00119 -0.00206
O31 0.00010 0.00359 -0.00096
O32 0.00592 0.00836 -0.00068
Mg1 -0.00117 -0.00340 -0.00157
Mg2 -0.00114 -0.00330 0.00103
Mg3 0.00052 0.00313 -0.00126
Mg4 0.00055 0.00347 0.00034
Cu1 0.00098 -0.00105 0.00072
Cu2 -0.04162 -0.13257 -0.04072
Cu3 -0.00003 -0.00048 0.00065
Cu4 -0.00316 -0.00145 -0.00053
Cu5 0.00093 -0.00139 0.00107
Cu6 0.00163 -0.00009 0.00020
Cu7 -0.00152 0.00114 0.00024
Cu8 0.00265 -0.00156 -0.00025
Se1 -0.00009 0.00126 -0.00016
Se2 -0.00262 0.00098 0.00316
Se3 0.00290 -0.00004 0.00051
Se4 -0.00757 -0.01382 0.00539
Se5 -0.00748 -0.00963 -0.00465
Se6 0.00142 0.00380 -0.00139
Se7 -0.00129 0.00582 -0.00055
Se8 0.00388 -0.00013 0.00169
Se9 0.00247 0.00397 0.00189
Se10 -0.00060 -0.00235 -0.00134
Se11 -0.01657 -0.06113 -0.00454
Se12 -0.00120 -0.00103 0.00004

O2 moved by -0.00003 -0.00075 0.01498
O1 -0.00167 -0.00029 0.00052
O2 -0.05310 -0.02747 -0.08723
O3 -0.00213 0.00060 -0.00091
O4 0.00216 -0.00010 -0.00102
O5 0.00067 0.00119 0.00218
O6 0.00199 -0.00044 0.00148
O7 0.00122 -0.00115 0.00228
O8 -0.00075 -0.00031 0.00028
O9 0.00100 -0.00052 -0.00005
O10 0.00116 0.00193 0.00049
O11 0.02931 -0.00591 0.01191
O12 -0.00079 -0.00075 -0.00154
O13 0.00022 -0.00345 0.00250
O14 -0.00657 0.00532 0.00364
O15 -0.00109 0.00152 0.00060
O16 -0.00111 -0.00158 -0.00061
O17 0.00058 0.00093 0.00012
O18 -0.00086 0.00031 -0.00093
O19 -0.00241 -0.00241 0.00238
O20 -0.02615 -0.00158 -0.00467
O21 0.00761 -0.00690 0.00214
O22 -0.00038 -0.00004 0.00031
O23 0.00027 0.00335 -0.00144
O24 -0.00035 -0.00020 0.00054
O25 -0.00073 -0.00009 0.00194
O26 0.00117 0.00110 -0.00362
O27 -0.00067 -0.00062 0.00257
O28 0.00073 0.00056 -0.00849
O29 0.00078 -0.00111 0.00151
O30 0.00008 -0.00079 -0.00711
O31 -0.00016 0.00311 -0.00006
O32 0.00215 0.00147 -0.00278
Mg1 -0.00086 -0.00212 -0.00465
Mg2 0.00085 0.00062 -0.00223
Mg3 -0.00051 -0.00139 -0.00094
Mg4 0.00034 0.00122 -0.00050
Cu1 0.00084 -0.00064 0.00028
Cu2 0.00837 0.02840 0.02046
Cu3 0.00011 -0.00032 -0.00185
Cu4 -0.00553 -0.00105 0.00108
Cu5 0.00106 0.00322 0.00012
Cu6 0.00164 0.00008 -0.00042
Cu7 -0.00138 0.00104 -0.00006
Cu8 0.00019 -0.00127 -0.00025
Se1 0.00065 -0.00024 -0.00251
Se2 -0.00141 -0.00311 0.00276
Se3 0.00303 0.00246 -0.00171
Se4 -0.00947 -0.00540 0.01030
Se5 0.00388 0.00404 0.01348
Se6 0.00165 0.00321 -0.00290
Se7 -0.00097 0.00077 0.00427
Se8 0.00176 -0.00166 -0.00343
Se9 0.00266 0.00325 0.00261
Se10 -0.00109 -0.00167 -0.00301
Se11 0.04347 0.00656 0.05333
Se12 -0.00143 -0.00168 -0.00119

O2 moved by 0.00003 0.00075 -0.01498
O1 -0.00156 -0.00038 -0.00034
O2 0.05846 0.02561 0.09013
O3 -0.00251 0.00074 -0.00233
O4 0.00106 0.00077 0.00083
O5 0.00161 0.00052 0.00105
O6 0.00162 0.00017 -0.00138
O7 -0.00063 -0.00439 -0.00458
O8 -0.00042 0.00037 0.00102
O9 0.00015 0.00050 -0.00126
O10 -0.00180 0.00354 0.00170
O11 -0.03210 0.00594 -0.01183
O12 -0.00149 -0.00095 -0.00169
O13 -0.00062 -0.00067 -0.00104
O14 0.00645 -0.00421 -0.00281
O15 -0.00094 0.00031 -0.00026
O16 0.00197 0.00327 0.00187
O17 0.00121 0.00140 -0.00198
O18 0.00010 0.00197 0.00009
O19 -0.00108 -0.00171 -0.00040
O20 0.02629 -0.00452 0.00750
O21 -0.00567 0.00517 -0.00251
O22 -0.00046 -0.00160 -0.00154
O23 0.00013 0.00076 -0.00006
O24 0.00038 -0.00082 -0.00132
O25 -0.00107 0.00018 -0.00468
O26 0.00030 -0.00028 0.00327
O27 -0.00079 -0.00020 -0.00223
O28 0.00101 -0.00064 0.01122
O29 0.00002 -0.00112 -0.00067
O30 -0.00186 -0.00166 0.00904
O31 0.00013 0.00278 -0.00266
O32 0.00131 0.00262 0.00081
Mg1 0.00088 0.00214 0.00467
Mg2 -0.00086 -0.00057 0.00218
Mg3 0.00050 0.00136 0.00095
Mg4 -0.00035 -0.00125 0.00049
Cu1 0.00090 -0.00101 0.00157
Cu2 -0.01018 -0.02634 -0.02189
Cu3 0.00000 -0.00056 0.00133
Cu4 0.00232 0.00062 -0.00137
Cu5 -0.00118 -0.00228 0.00036
Cu6 0.00157 0.00037 0.00070
Cu7 -0.00077 0.00064 0.00193
Cu8 0.00198 -0.00040 -0.00162
Se1 0.00015 0.00004 0.00106
Se2 -0.00224 -0.00126 -0.00136
Se3 0.00296 0.00068 0.00426
Se4 0.00293 0.00339 -0.01088
Se5 -0.00993 -0.00690 -0.01587
Se6 0.00200 0.00115 0.00150
Se7 0.00020 -0.00060 -0.00285
Se8 0.00483 0.00379 0.00411
Se9 0.00008 0.00011 -0.00282
Se10 -0.00086 -0.00159 0.00069
Se11 -0.04277 -0.00325 -0.05150
Se12 -0.00135 -0.00174 0.00136

O5 moved by 0.01500 -0.00001 -0.00001
O1 0.00316 -0.00084 -0.00010
O2 0.00320 -0.00103 0.00112
O3 -0.00343 -0.00058 -0.00133
O4 -0.00027 0.00200 -0.00093
O5 -0.35673 0.20283 0.17300
O6 0.00168 -0.00299 -0.00038
O7 -0.00023 -0.00319 -0.00159
O8 -0.00051 -0.00004 0.00023
O9 -0.00119 0.00296 -0.00306
O10 -0.00087 0.00213 0.00030
O11 -0.00151 -0.00031 0.00149
O12 0.00403 0.00229 0.00140
O13 -0.01897 -0.03275 0.01457
O14 0.00430 -0.01313 -0.00600
O15 -0.00107 0.00139 -0.00058
O16 0.00038 0.00042 0.00028
O17 0.00146 0.00170 0.00165
O18 0.00324 0.00191 -0.01175
O19 -0.00013 -0.00137 0.00157
O20 0.00027 -0.00292 0.00075
O21 0.00074 -0.00061 -0.00100
O22 0.00011 -0.00205 -0.00272
O23 -0.00017 0.00234 -0.00055
O24 0.01510 0.00894 0.00505
O25 0.00071 -0.00038 -0.00133
O26 0.00079 0.00040 0.00017
O27 -0.02082 0.00020 -0.01799
O28 0.00056 -0.00015 -0.00103
O29 0.01863 -0.00682 0.01881
O30 -0.00095 -0.00019 -0.00147
O31 -0.00033 0.00115 -0.00204
O32 -0.00142 -0.00246 0.00031
Mg1 -0.00326 0.00723 -0.00422
Mg2 -0.00014 0.00105 0.00149
Mg3 0.03337 -0.00306 -0.00496
Mg4 0.00079 -0.00061 0.00145
Cu1 0.00084 0.00010 0.00052
Cu2 -0.00073 0.00046 -0.00081
Cu3 0.00043 0.00507 -0.00329
Cu4 -0.00040 -0.00062 -0.00176
Cu5 -0.00208 -0.00118 0.00029
Cu6 0.00119 0.00086 -0.00001
Cu7 -0.00071 0.00047 0.00043
Cu8 0.00106 -0.00111 -0.00017
Se1 -0.00499 -0.00404 0.01422
Se2 0.00582 -0.00301 0.00001
Se3 0.00238 -0.00645 -0.00678
Se4 -0.00352 -0.00067 0.00163
Se5 -0.00210 0.00316 0.00270
Se6 0.32301 -0.15858 -0.17556
Se7 -0.00016 0.00050 0.00103
Se8 0.00493 0.00117 0.00203
Se9 0.00605 0.00194 0.00886
Se10 -0.00007 0.00284 0.00145
Se11 0.00034 0.00213 0.00077
Se12 -0.01182 -0.00651 -0.00618

O5 moved by -0.01500 0.00001 0.00001
O1 -0.00631 0.00014 0.00026
O2 0.00145 -0.00031 0.00210
O3 -0.00123 0.00193 -0.00191
O4 0.00346 -0.00132 0.00081
O5 0.36650 -0.21336 -0.18122
O6 0.00194 0.00274 0.00046
O7 0.00083 -0.00230 -0.00064
O8 -0.00064 0.00007 0.00108
O9 0.00234 -0.00300 0.00176
O10 0.00028 0.00336 0.00192
O11 -0.00211 0.00057 -0.00157
O12 -0.00639 -0.00406 -0.00470
O13 0.01902 0.02850 -0.01335
O14 -0.00432 0.01399 0.00671
O15 -0.00096 0.00044 0.00090
O16 0.00046 0.00124 0.00098
O17 0.00032 0.00058 -0.00345
O18 -0.00397 0.00035 0.01073
O19 -0.00332 -0.00271 0.00041
O20 -0.00024 -0.00298 0.00197
O21 0.00129 -0.00123 0.00069
O22 -0.00093 0.00039 0.00142
O23 0.00058 0.00181 -0.00094
O24 -0.01483 -0.00980 -0.00580
O25 -0.00254 0.00050 -0.00134
O26 0.00072 0.00043 -0.00045
O27 0.01986 -0.00114 0.01815
O28 0.00123 0.00005 0.00372
O29 -0.01761 0.00441 -0.01771
O30 -0.00085 -0.00212 0.00332
O31 0.00030 0.00474 -0.00069
O32 0.00489 0.00653 -0.00230
Mg1 0.00326 -0.00719 0.00420
Mg2 0.00013 -0.00105 -0.00150
Mg3 -0.02854 0.00176 0.00376
Mg4 -0.00078 0.00060 -0.00147
Cu1 0.00090 -0.00174 0.00134
Cu2 -0.00100 0.00119 -0.00105
Cu3 -0.00028 -0.00594 0.00277
Cu4 -0.00280 0.00019 0.00150
Cu5 0.00195 0.00204 0.00024
Cu6 0.00201 -0.00041 0.00029
Cu7 -0.00145 0.00121 0.00143
Cu8 0.00110 -0.00057 -0.00169
Se1 0.00573 0.00379 -0.01559
Se2 -0.00972 -0.00152 0.00127
Se3 0.00364 0.00944 0.00927
Se4 -0.00306 -0.00139 -0.00228
Se5 -0.00385 -0.00628 -0.00522
Se6 -0.33304 0.17719 0.18727
Se7 -0.00062 -0.00031 0.00036
Se8 0.00164 0.00088 -0.00140
Se9 -0.00316 0.00144 -0.00898
Se10 -0.00187 -0.00612 -0.00376
Se11 0.00159 0.00113 0.00155
Se12 0.00902 0.00316 0.00633

O5 moved by -0.00090 0.01497 -0.00001
O1 -0.00291 -0.00031 -0.00123
O2 0.00123 0.00040 0.00203
O3 -0.00163 0.00270 -0.00144
O4 0.00210 -0.00204 -0.00183
O5 0.23606 -0.22470 -0.14607
O6 0.00236 0.00460 0.00038
O7 0.00073 -0.00199 -0.00047
O8 0.00010 -0.00117 0.00154
O9 0.00283 -0.00346 0.00139
O10 0.00056 0.00376 0.00194
O11 -0.00235 0.00168 -0.00240
O12 0.00169 -0.00102 -0.00133
O13 -0.02894 0.04677 0.00575
O14 -0.00668 0.01605 0.00856
O15 -0.00094 0.00014 0.00081
O16 0.00026 0.00187 0.00166
O17 0.00131 0.00097 -0.00309
O18 -0.00077 -0.00107 0.00275
O19 -0.00266 0.00049 0.00091
O20 -0.00025 -0.00220 0.00176
O21 0.00127 -0.00133 0.00044
O22 -0.00145 0.00123 0.00270
O23 0.00173 0.00622 -0.00287
O24 0.00133 -0.00150 -0.00106
O25 -0.00070 -0.00042 0.00050
O26 0.00395 0.00124 0.00615
O27 -0.00433 -0.00401 0.02560
O28 0.00111 0.00009 0.00384
O29 -0.01069 -0.00088 -0.01032
O30 -0.00069 -0.00212 0.00177
O31 0.00015 0.00519 -0.00058
O32 0.00527 0.00707 -0.00235
Mg1 0.00309 -0.01158 0.00603
Mg2 0.00020 -0.00187 -0.00137
Mg3 -0.01019 0.00672 0.00275
Mg4 -0.00123 0.00126 -0.00088
Cu1 0.00089 -0.00202 0.00151
Cu2 -0.00124 0.00078 -0.00078
Cu3 0.00181 -0.00625 0.00352
Cu4 -0.00256 -0.00129 0.00309
Cu5 0.00042 0.00159 0.00128
Cu6 0.00167 -0.00172 0.00047
Cu7 -0.00139 0.00118 0.00157
Cu8 0.00111 -0.00034 -0.00117
Se1 0.00602 0.00593 -0.01314
Se2 -0.01123 -0.00811 -0.00199
Se3 0.00023 0.00019 -0.00009
Se4 -0.00350 -0.00185 -0.00243
Se5 -0.00513 -0.00797 -0.00505
Se6 -0.18300 0.17328 0.11911
Se7 0.00076 0.00125 -0.00425
Se8 0.00246 0.00069 -0.00186
Se9 -0.00040 0.00382 -0.00372
Se10 -0.00147 -0.00662 -0.00438
Se11 0.00201 -0.00087 0.00171
Se12 0.00159 0.00154 0.00466

O5 moved by 0.00090 -0.01497 0.00001
O1 -0.00033 -0.00036 0.00143
O2 0.00342 -0.00175 0.00120
O3 -0.00299 -0.00136 -0.00179
O4 0.00112 0.00271 0.00169
O5 -0.22171 0.21976 0.14090
O6 0.00126 -0.00484 -0.00025
O7 -0.00015 -0.00351 -0.00176
O8 -0.00126 0.00122 -0.00024
O9 -0.00169 0.00343 -0.00270
O10 -0.00115 0.00173 0.00028
O11 -0.00127 -0.00143 0.00229
O12 -0.00402 -0.00060 -0.00186
O13 0.02730 -0.04924 -0.00383
O14 0.00685 -0.01531 -0.00796
O15 -0.00110 0.00170 -0.00050
O16 0.00057 -0.00022 -0.00041
O17 0.00047 0.00136 0.00125
O18 -0.00004 0.00334 -0.00353
O19 -0.00088 -0.00463 0.00108
O20 0.00029 -0.00371 0.00096
O21 0.00077 -0.00050 -0.00075
O22 0.00062 -0.00289 -0.00396
O23 -0.00135 -0.00209 0.00142
O24 -0.00132 0.00038 0.00028
O25 -0.00110 0.00052 -0.00324
O26 -0.00256 -0.00043 -0.00659
O27 0.00274 0.00307 -0.02531
O28 0.00069 -0.00019 -0.00114
O29 0.01158 -0.00128 0.01122
O30 -0.00111 -0.00020 0.00010
O31 -0.00018 0.00072 -0.00212
O32 -0.00179 -0.00299 0.00037
Mg1 -0.00307 0.01157 -0.00600
Mg2 -0.00020 0.00189 0.00137
Mg3 0.01042 -0.00665 -0.00286
Mg4 0.00124 -0.00127 0.00088
Cu1 0.00084 0.00037 0.00033
Cu2 -0.00050 0.00088 -0.00107
Cu3 -0.00179 0.00547 -0.00409
Cu4 -0.00065 0.00087 -0.00336
Cu5 -0.00052 -0.00070 -0.00078
Cu6 0.00154 0.00217 -0.00020
Cu7 -0.00078 0.00050 0.00030
Cu8 0.00105 -0.00135 -0.00070
Se1 -0.00523 -0.00615 0.01180
Se2 0.00778 0.00373 0.00338
Se3 0.00575 0.00305 0.00269
Se4 -0.00307 -0.00021 0.00178
Se5 -0.00081 0.00481 0.00248
Se6 0.17547 -0.16372 -0.11242
Se7 -0.00157 -0.00109 0.00572
Se8 0.00411 0.00139 0.00254
Se9 0.00318 -0.00046 0.00351
Se10 -0.00050 0.00332 0.00199
Se11 -0.00008 0.00415 0.00062
Se12 -0.00431 -0.00497 -0.00446

O5 moved by -0.00003 -0.00075 0.01498
O1 -0.00128 -0.00129 -0.00016
O2 0.00180 -0.00056 0.00218
O3 -0.00213 0.00102 -0.00154
O4 0.00137 -0.00119 0.00851
O5 0.17123 -0.12468 -0.17026
O6 0.00183 0.00091 -0.00095
O7 0.00073 -0.00226 -0.00008
O8 0.00016 -0.00049 0.00233
O9 0.00350 -0.00280 0.00208
O10 0.00052 0.00339 0.00249
O11 -0.00166 0.00055 -0.00118
O12 0.00172 -0.00040 -0.00369
O13 0.01197 0.00854 -0.01676
O14 -0.00300 0.00848 0.00178
O15 -0.00111 0.00071 0.00205
O16 0.00044 0.00220 0.00244
O17 0.00067 0.00032 0.00020
O18 -0.00562 0.00025 0.00782
O19 -0.00121 -0.00148 -0.00013
O20 -0.00027 -0.00270 0.00295
O21 0.00134 -0.00136 0.00188
O22 -0.00167 0.00296 0.00579
O23 0.00222 0.00642 -0.00385
O24 -0.00357 -0.00221 -0.00445
O25 -0.00144 0.00043 -0.00115
O26 0.00361 0.00122 0.00547
O27 -0.01607 0.00422 0.03332
O28 0.00082 0.00023 0.00359
O29 0.00770 -0.00454 0.00276
O30 -0.00221 -0.00222 0.00481
O31 -0.00001 0.00377 -0.00055
O32 0.00326 0.00426 -0.00222
Mg1 0.00132 -0.00440 0.00398
Mg2 0.00072 -0.00208 -0.00305
Mg3 -0.00296 0.00074 0.00811
Mg4 -0.00100 0.00010 -0.00413
Cu1 0.00066 -0.00075 0.00078
Cu2 -0.00068 0.00131 -0.00141
Cu3 -0.00014 -0.00039 0.00223
Cu4 -0.00186 0.00195 0.00050
Cu5 0.00104 0.00218 0.00142
Cu6 0.00136 0.00017 0.00118
Cu7 -0.00133 0.00149 0.00042
Cu8 0.00088 -0.00037 -0.00233
Se1 0.00614 0.00758 -0.01706
Se2 -0.01023 -0.00840 0.00198
Se3 0.00155 0.00201 0.00467
Se4 -0.00361 -0.00116 -0.00362
Se5 -0.00408 -0.00369 -0.00284
Se6 -0.16607 0.10726 0.14301
Se7 0.00041 0.00029 -0.00476
Se8 0.00199 0.00077 -0.00217
Se9 0.00297 -0.00120 -0.01019
Se10 -0.00066 -0.00475 -0.00146
Se11 0.00123 0.00051 0.00050
Se12 -0.00124 -0.00085 -0.00125

O5 moved by 0.00003 0.00075 -0.01498
O1 -0.00195 0.00064 0.00034
O2 0.00285 -0.00078 0.00106
O3 -0.00251 0.00033 -0.00171
O4 0.00184 0.00192 -0.00893
O5 -0.16244 0.12118 0.17186
O6 0.00178 -0.00118 0.00102
O7 -0.00015 -0.00324 -0.00216
O8 -0.00132 0.00053 -0.00103
O9 -0.00232 0.00273 -0.00338
O10 -0.00111 0.00211 -0.00026
O11 -0.00195 -0.00030 0.00111
O12 -0.00403 -0.00128 0.00051
O13 -0.01213 -0.01288 0.01815
O14 0.00299 -0.00750 -0.00099
O15 -0.00093 0.00114 -0.00175
O16 0.00040 -0.00057 -0.00120
O17 0.00112 0.00200 -0.00207
O18 0.00497 0.00200 -0.00873
O19 -0.00227 -0.00264 0.00211
O20 0.00030 -0.00319 -0.00022
O21 0.00070 -0.00048 -0.00220
O22 0.00081 -0.00455 -0.00695
O23 -0.00186 -0.00235 0.00244
O24 0.00355 0.00115 0.00370
O25 -0.00037 -0.00033 -0.00160
O26 -0.00221 -0.00040 -0.00590
O27 0.01410 -0.00459 -0.03212
O28 0.00099 -0.00033 -0.00086
O29 -0.00681 0.00224 -0.00193
O30 0.00044 -0.00011 -0.00297
O31 -0.00001 0.00213 -0.00219
O32 0.00022 -0.00017 0.00025
Mg1 -0.00135 0.00448 -0.00404
Mg2 -0.00072 0.00207 0.00307
Mg3 0.00289 -0.00080 -0.00799
Mg4 0.00100 -0.00009 0.00414
Cu1 0.00108 -0.00090 0.00108
Cu2 -0.00106 0.00033 -0.00044
Cu3 0.00026 -0.00053 -0.00273
Cu4 -0.00134 -0.00242 -0.00080
Cu5 -0.00115 -0.00131 -0.00093
Cu6 0.00185 0.00028 -0.00091
Cu7 -0.00083 0.00020 0.00146
Cu8 0.00129 -0.00131 0.00046
Se1 -0.00528 -0.00766 0.01558
Se2 0.00672 0.00403 -0.00066
Se3 0.00445 0.00114 -0.00208
Se4 -0.00295 -0.00090 0.00296
Se5 -0.00188 0.00055 0.00028
Se6 0.16333 -0.09790 -0.14340
Se7 -0.00122 -0.00011 0.00623
Se8 0.00458 0.00129 0.00286
Se9 -0.00025 0.00465 0.01003
Se10 -0.00128 0.00148 -0.00082
Se11 0.00072 0.00277 0.00181
Se12 -0.00151 -0.00255 0.00145

O6 moved by 0.01500 -0.00001 -0.00001
O1 0.00299 -0.00626 -0.00282
O2 0.00277 -0.00080 0.00180
O3 0.01223 -0.02554 0.02831
O4 0.00153 0.00033 0.00009
O5 0.00101 0.00139 0.00167
O6 -0.12159 -0.04638 -0.04526
O7 0.00126 -0.00353 -0.00110
O8 -0.00040 -0.00016 0.00097
O9 -0.00009 0.00096 -0.00073
O10 -0.00075 0.00272 0.00122
O11 -0.00170 0.00017 0.00108
O12 -0.00084 -0.00137 -0.00150
O13 -0.00163 -0.00119 0.00061
O14 0.00133 0.00185 -0.00279
O15 0.00089 -0.00108 0.00048
O16 0.00048 0.00105 0.00104
O17 0.00306 0.00305 -0.00170
O18 -0.00023 0.00121 -0.00015
O19 0.01187 0.00918 0.00120
O20 0.00004 -0.00287 0.00179
O21 0.00098 -0.00075 0.00012
O22 -0.00099 0.00003 -0.00157
O23 0.00124 -0.00183 0.00382
O24 0.00055 0.00113 0.00007
O25 -0.00093 -0.00011 -0.00452
O26 0.00076 0.00011 0.00153
O27 -0.00085 0.00105 -0.00065
O28 0.00087 0.00007 0.00117
O29 -0.00317 0.00071 -0.00145
O30 -0.00096 -0.00118 0.00117
O31 -0.00345 0.00386 -0.00553
O32 0.00184 0.00164 -0.00393
Mg1 0.01008 0.00682 0.00756
Mg2 -0.00059 -0.00006 0.00047
Mg3 -0.00045 -0.00042 -0.00053
Mg4 0.00007 0.00002 -0.00016
Cu1 -0.00077 -0.00337 0.00306
Cu2 -0.00090 0.00089 -0.00106
Cu3 0.05614 0.04940 0.00742
Cu4 -0.00141 0.00021 -0.00023
Cu5 -0.00015 0.00038 -0.00016
Cu6 -0.00096 -0.00103 0.00014
Cu7 -0.00069 0.00184 0.00189
Cu8 0.00096 -0.00082 -0.00116
Se1 0.00090 -0.00164 0.00042
Se2 -0.00143 0.00037 -0.00065
Se3 -0.00113 -0.00211 0.00704
Se4 -0.00330 -0.00099 -0.00117
Se5 -0.00446 -0.00148 -0.00045
Se6 0.00152 0.00131 -0.00066
Se7 0.00009 0.00011 -0.00042
Se8 -0.00121 0.00489 0.00062
Se9 0.00146 0.00156 -0.00041
Se10 0.04227 0.00917 0.00185
Se11 0.00071 0.00171 0.00011
Se12 -0.00488 -0.00421 0.00203

O6 moved by -0.01500 0.00001 0.00001
O1 -0.00629 0.00572 0.00306
O2 0.00187 -0.00054 0.00144
O3 -0.01617 0.02642 -0.03063
O4 0.00170 0.00033 -0.00027
O5 0.00127 0.00031 0.00157
O6 0.12334 0.04207 0.04609
O7 -0.00064 -0.00195 -0.00112
O8 -0.00076 0.00020 0.00034
O9 0.00125 -0.00100 -0.00057
O10 0.00015 0.00279 0.00100
O11 -0.00191 0.00009 -0.00119
O12 -0.00144 -0.00033 -0.00174
O13 0.00126 -0.00287 0.00086
O14 -0.00137 -0.00081 0.00357
O15 -0.00291 0.00290 -0.00016
O16 0.00037 0.00059 0.00020
O17 -0.00128 -0.00074 -0.00013
O18 -0.00057 0.00102 -0.00069
O19 -0.01581 -0.01362 0.00069
O20 -0.00001 -0.00303 0.00092
O21 0.00104 -0.00109 -0.00044
O22 0.00015 -0.00167 0.00032
O23 -0.00088 0.00601 -0.00538
O24 -0.00051 -0.00220 -0.00085
O25 -0.00083 0.00020 0.00187
O26 0.00070 0.00073 -0.00190
O27 -0.00063 -0.00187 0.00101
O28 0.00093 -0.00016 0.00155
O29 0.00401 -0.00267 0.00228
O30 -0.00083 -0.00115 0.00068
O31 0.00344 0.00201 0.00273
O32 0.00166 0.00247 0.00193
Mg1 -0.01008 -0.00701 -0.00794
Mg2 0.00058 0.00002 -0.00043
Mg3 0.00047 0.00045 0.00055
Mg4 -0.00006 -0.00001 0.00016
Cu1 0.00251 0.00166 -0.00123
Cu2 -0.00084 0.00076 -0.00079
Cu3 -0.05403 -0.04707 -0.00760
Cu4 -0.00180 -0.00065 -0.00005
Cu5 0.00004 0.00050 0.00068
Cu6 0.00424 0.00145 0.00019
Cu7 -0.00146 -0.00016 -0.00004
Cu8 0.00120 -0.00086 -0.00071
Se1 -0.00012 0.00145 -0.00186
Se2 -0.00221 -0.00477 0.00206
Se3 0.00708 0.00535 -0.00458
Se4 -0.00327 -0.00108 0.00051
Se5 -0.00152 -0.00168 -0.00208
Se6 0.00212 0.00305 -0.00074
Se7 -0.00089 0.00009 0.00187
Se8 0.00775 -0.00279 -0.00003
Se9 0.00132 0.00186 0.00024
Se10 -0.04459 -0.01113 -0.00556
Se11 0.00123 0.00155 0.00223
Se12 0.00205 0.00086 -0.00188

O6 moved by -0.00090 0.01497 -0.00001
O1 -0.00693 0.00636 0.00408
O2 0.00288 -0.00119 0.00128
O3 -0.02457 -0.01086 -0.01000
O4 0.00157 0.00074 0.00007
O5 -0.00167 0.00533 0.00287
O6 -0.03720 -0.23781 0.10658
O7 0.00023 -0.00298 -0.00200
O8 -0.00089 0.00072 0.00035
O9 -0.00150 0.00393 -0.00028
O10 -0.00122 0.00163 -0.00010
O11 -0.00178 -0.00043 0.00053
O12 -0.00160 0.00070 -0.00113
O13 0.00145 0.01276 0.00214
O14 0.00367 0.00143 -0.00737
O15 -0.00205 0.00285 -0.00056
O16 0.00046 0.00012 0.00015
O17 0.00095 0.00241 0.00088
O18 -0.00045 0.00165 -0.00050
O19 0.00131 -0.00261 0.00166
O20 0.00015 -0.00348 0.00069
O21 0.00108 -0.00102 0.00002
O22 -0.00025 0.00516 -0.00294
O23 -0.00292 0.00533 -0.00662
O24 -0.00066 0.00026 0.00053
O25 -0.00018 0.00094 -0.00101
O26 0.00065 0.00082 -0.00252
O27 -0.00124 0.00408 -0.00005
O28 0.00071 -0.00021 -0.00088
O29 -0.00009 -0.00462 -0.00049
O30 -0.00082 -0.00075 0.00061
O31 -0.00024 -0.02479 0.00400
O32 0.00050 -0.00094 -0.00083
Mg1 0.00765 0.01927 0.01088
Mg2 -0.00019 0.00100 0.00292
Mg3 0.00070 -0.00245 -0.00025
Mg4 0.00020 -0.00136 -0.00013
Cu1 0.00369 0.00266 0.00275
Cu2 -0.00083 0.00092 -0.00079
Cu3 0.04375 0.06888 0.00436
Cu4 -0.00133 0.00030 -0.00065
Cu5 -0.00013 0.00028 -0.00011
Cu6 0.00836 0.00088 -0.00001
Cu7 -0.00082 0.00272 -0.00124
Cu8 0.00112 -0.00114 -0.00067
Se1 0.00086 -0.00834 0.00047
Se2 -0.00112 -0.00714 0.00333
Se3 0.00533 0.00037 -0.00133
Se4 -0.00302 0.00036 0.00112
Se5 -0.00326 0.00270 0.00289
Se6 0.00248 -0.00641 -0.00104
Se7 -0.00044 -0.00016 0.00185
Se8 0.00560 -0.00142 0.00262
Se9 0.00152 0.00096 0.00022
Se10 0.00080 0.16347 -0.11640
Se11 0.00051 0.00287 0.00163
Se12 -0.00075 -0.00469 -0.00159

O6 moved by 0.00090 -0.01497 0.00001
O1 0.00359 -0.00695 -0.00384
O2 0.00176 -0.00015 0.00196
O3 0.02033 0.01258 0.00677
O4 0.00166 -0.00008 -0.00026
O5 0.00402 -0.00370 0.00034
O6 0.03674 0.23936 -0.11560
O7 0.00033 -0.00252 -0.00020
O8 -0.00027 -0.00069 0.00095
O9 0.00270 -0.00401 -0.00102
O10 0.00065 0.00389 0.00235
O11 -0.00184 0.00070 -0.00061
O12 -0.00068 -0.00242 -0.00211
O13 -0.00188 -0.01735 -0.00085
O14 -0.00368 -0.00038 0.00812
O15 0.00001 -0.00102 0.00087
O16 0.00038 0.00154 0.00111
O17 0.00083 -0.00011 -0.00272
O18 -0.00034 0.00058 -0.00033
O19 -0.00474 -0.00136 0.00029
O20 -0.00012 -0.00241 0.00205
O21 0.00095 -0.00082 -0.00034
O22 -0.00059 -0.00704 0.00180
O23 0.00327 -0.00125 0.00512
O24 0.00068 -0.00125 -0.00128
O25 -0.00165 -0.00084 -0.00175
O26 0.00081 0.00001 0.00218
O27 -0.00019 -0.00494 0.00036
O28 0.00110 0.00011 0.00365
O29 0.00119 0.00249 0.00135
O30 -0.00097 -0.00157 0.00126
O31 0.00016 0.03154 -0.00675
O32 0.00296 0.00506 -0.00107
Mg1 -0.00799 -0.01938 -0.01148
Mg2 0.00021 -0.00106 -0.00304
Mg3 -0.00070 0.00249 0.00025
Mg4 -0.00021 0.00139 0.00012
Cu1 -0.00198 -0.00442 -0.00088
Cu2 -0.00091 0.00073 -0.00106
Cu3 -0.03988 -0.06568 -0.00470
Cu4 -0.00188 -0.00076 0.00038
Cu5 0.00003 0.00060 0.00063
Cu6 -0.00512 -0.00042 0.00027
Cu7 -0.00141 -0.00115 0.00303
Cu8 0.00105 -0.00053 -0.00120
Se1 -0.00009 0.00835 -0.00186
Se2 -0.00253 0.00279 -0.00193
Se3 0.00062 0.00269 0.00394
Se4 -0.00355 -0.00245 -0.00182
Se5 -0.00272 -0.00581 -0.00548
Se6 0.00115 0.01088 -0.00038
Se7 -0.00036 0.00035 -0.00042
Se8 0.00096 0.00354 -0.00197
Se9 0.00126 0.00247 -0.00040
Se10 -0.00252 -0.17333 0.12381
Se11 0.00144 0.00040 0.00067
Se12 -0.00203 0.00134 0.00173

O6 moved by -0.00003 -0.00075 0.01498
O1 -0.00122 0.00048 -0.00202
O2 0.00212 -0.00049 0.00307
O3 0.02815 -0.00728 0.01023
O4 0.00139 0.00053 0.00039
O5 0.00086 0.00092 0.00059
O6 -0.04151 0.12814 -0.30212
O7 -0.00123 -0.00464 -0.00038
O8 -0.00006 -0.00020 0.00200
O9 0.00103 -0.00050 -0.00060
O10 0.00270 0.00384 0.00530
O11 -0.00068 0.00079 0.00256
O12 0.00039 -0.00317 -0.00288
O13 0.00060 0.00890 -0.00287
O14 -0.00367 -0.00205 0.00602
O15 0.00114 -0.00175 0.00187
O16 -0.00026 0.00375 0.00448
O17 0.00207 0.00167 -0.00147
O18 -0.00039 0.00063 0.00026
O19 0.00565 0.00217 -0.00242
O20 -0.00046 -0.00244 0.00392
O21 0.00180 -0.00148 0.00234
O22 -0.00075 -0.00509 0.00002
O23 0.00630 -0.00822 0.00969
O24 0.00088 -0.00119 -0.00187
O25 -0.00176 -0.00012 -0.00637
O26 0.00058 -0.00065 0.00673
O27 -0.00133 -0.00282 -0.00588
O28 0.00117 -0.00129 0.00944
O29 0.00205 0.00208 -0.00701
O30 -0.00142 -0.00140 0.00265
O31 -0.00533 -0.00493 0.04017
O32 -0.00555 0.00329 0.01148
Mg1 0.00075 0.00334 0.01485
Mg2 0.00204 0.00546 -0.00936
Mg3 0.00053 0.00188 0.00227
Mg4 -0.00017 0.00014 -0.00228
Cu1 -0.00103 -0.00463 0.00071
Cu2 -0.00079 0.00077 -0.00168
Cu3 0.00951 0.00551 0.01984
Cu4 -0.00180 -0.00235 -0.00104
Cu5 -0.00027 0.00022 0.00032
Cu6 -0.00570 0.00109 0.00365
Cu7 -0.00332 -0.00285 0.00159
Cu8 0.00091 -0.00072 -0.00190
Se1 0.00005 0.00220 0.00234
Se2 -0.00322 0.00695 -0.00445
Se3 0.00180 -0.00025 0.00925
Se4 -0.00396 -0.00230 -0.00779
Se5 0.00008 0.00238 -0.00901
Se6 0.00284 0.00053 0.00721
Se7 0.00059 -0.00125 -0.00508
Se8 -0.00132 0.00664 -0.00010
Se9 0.00180 0.00196 -0.00208
Se10 0.00863 -0.13090 0.19659
Se11 0.00112 0.00117 -0.00284
Se12 -0.00231 -0.00248 0.00165

O6 moved by 0.00003 0.00075 -0.01498
O1 -0.00196 -0.00121 0.00216
O2 0.00253 -0.00086 0.00016
O3 -0.03206 0.00836 -0.01333
O4 0.00184 0.00014 -0.00057
O5 0.00141 0.00080 0.00266
O6 0.04508 -0.11288 0.28939
O7 0.00177 -0.00089 -0.00186
O8 -0.00111 0.00026 -0.00071
O9 0.00014 0.00043 -0.00072
O10 -0.00325 0.00166 -0.00305
O11 -0.00294 -0.00054 -0.00265
O12 -0.00270 0.00150 -0.00032
O13 -0.00099 -0.01292 0.00439
O14 0.00370 0.00314 -0.00529
O15 -0.00317 0.00356 -0.00157
O16 0.00108 -0.00206 -0.00319
O17 -0.00030 0.00063 -0.00043
O18 -0.00041 0.00161 -0.00109
O19 -0.00902 -0.00617 0.00444
O20 0.00049 -0.00347 -0.00120
O21 0.00024 -0.00033 -0.00267
O22 -0.00009 0.00335 -0.00127
O23 -0.00607 0.01246 -0.01135
O24 -0.00085 0.00020 0.00114
O25 -0.00003 0.00021 0.00360
O26 0.00089 0.00149 -0.00709
O27 -0.00012 0.00199 0.00620
O28 0.00063 0.00121 -0.00674
O29 -0.00115 -0.00426 0.00793
O30 -0.00037 -0.00092 -0.00080
O31 0.00500 0.01049 -0.04110
O32 0.00918 0.00074 -0.01370
Mg1 -0.00193 -0.00473 -0.01704
Mg2 -0.00201 -0.00535 0.00927
Mg3 -0.00053 -0.00190 -0.00231
Mg4 0.00017 -0.00013 0.00232
Cu1 0.00276 0.00285 0.00119
Cu2 -0.00095 0.00089 -0.00017
Cu3 -0.01003 -0.00706 -0.02086
Cu4 -0.00140 0.00193 0.00076
Cu5 0.00016 0.00067 0.00018
Cu6 0.00889 -0.00065 -0.00344
Cu7 0.00110 0.00435 0.00032
Cu8 0.00125 -0.00096 0.00004
Se1 0.00073 -0.00232 -0.00373
Se2 -0.00042 -0.01140 0.00584
Se3 0.00414 0.00331 -0.00665
Se4 -0.00264 0.00020 0.00715
Se5 -0.00610 -0.00556 0.00647
Se6 0.00082 0.00379 -0.00858
Se7 -0.00139 0.00139 0.00651
Se8 0.00786 -0.00449 0.00076
Se9 0.00097 0.00145 0.00190
Se10 -0.00925 0.11478 -0.18500
Se11 0.00083 0.00210 0.00517
Se12 -0.00045 -0.00088 -0.00146

O7 moved by 0.01500 -0.00001 -0.00001
O1 -0.00219 0.00132 0.00024
O2 0.00042 -0.00107 0.00251
O3 0.00688 -0.00237 -0.00028
O4 0.00197 0.00013 -0.00014
O5 0.00062 0.00125 0.00207
O6 0.00276 -0.00011 -0.00147
O7 -0.28996 -0.22381 -0.12925
O8 -0.00338 0.00406 -0.00082
O9 0.00192 -0.00080 -0.00130
O10 0.00336 0.00252 0.00113
O11 -0.00226 -0.00084 0.00289
O12 -0.00172 -0.00003 -0.00076
O13 -0.00045 -0.00299 0.00085
O14 -0.00010 0.00096 0.00068
O15 -0.03422 0.00914 -0.01551
O16 0.00149 0.01093 0.00654
O17 0.00106 0.00322 -0.00083
O18 0.00001 0.00161 0.00002
O19 -0.00330 -0.00521 0.00275
O20 0.00184 -0.00557 0.01399
O21 0.00104 -0.00016 -0.00023
O22 0.01321 -0.01275 -0.00523
O23 0.00014 0.00210 -0.00030
O24 0.00042 0.00057 0.00216
O25 -0.01719 -0.00331 0.01733
O26 0.00051 0.00076 0.00222
O27 0.00129 -0.00038 0.00075
O28 0.00080 -0.00003 0.00235
O29 0.00045 -0.00054 0.00055
O30 -0.00035 -0.00044 -0.00018
O31 0.01373 0.01080 -0.01171
O32 0.00171 0.00174 -0.00071
Mg1 0.00064 0.00067 -0.00088
Mg2 0.03835 0.00190 0.01411
Mg3 -0.00001 -0.00138 -0.00083
Mg4 -0.00207 -0.00558 0.00290
Cu1 0.00187 -0.00145 0.00165
Cu2 -0.00036 0.00214 -0.00132
Cu3 -0.00016 -0.00049 -0.00041
Cu4 -0.00188 -0.00003 -0.00040
Cu5 0.00011 0.00069 -0.00036
Cu6 0.00185 0.00037 0.00088
Cu7 -0.00176 -0.00176 0.00089
Cu8 0.00285 0.00114 -0.00001
Se1 -0.00051 0.00607 0.00473
Se2 -0.00219 -0.00304 -0.00118
Se3 -0.00270 0.00646 -0.01072
Se4 -0.00106 -0.00122 -0.00052
Se5 -0.00282 -0.00148 -0.00247
Se6 0.00319 0.00240 -0.00222
Se7 0.00214 -0.00466 -0.00116
Se8 0.27345 0.21119 0.10557
Se9 0.00063 0.00104 0.00013
Se10 -0.01291 0.00303 0.00900
Se11 0.00335 -0.00161 -0.00651
Se12 -0.00053 -0.00512 -0.00119

O7 moved by -0.01500 0.00001 0.00001
O1 -0.00105 -0.00198 -0.00005
O2 0.00419 -0.00028 0.00071
O3 -0.01151 0.00368 -0.00297
O4 0.00126 0.00054 -0.00004
O5 0.00168 0.00044 0.00115
O6 0.00086 -0.00013 0.00153
O7 0.29256 0.23045 0.13056
O8 0.00220 -0.00400 0.00212
O9 -0.00076 0.00070 0.00000
O10 -0.00391 0.00301 0.00114
O11 -0.00137 0.00109 -0.00296
O12 -0.00057 -0.00167 -0.00247
O13 0.00006 -0.00113 0.00060
O14 0.00008 0.00004 0.00007
O15 0.03272 -0.00702 0.01615
O16 -0.00067 -0.00920 -0.00524
O17 0.00073 -0.00089 -0.00101
O18 -0.00080 0.00064 -0.00085
O19 -0.00020 0.00111 -0.00078
O20 -0.00182 -0.00036 -0.01116
O21 0.00101 -0.00168 -0.00007
O22 -0.01385 0.01093 0.00396
O23 0.00025 0.00202 -0.00117
O24 -0.00039 -0.00158 -0.00288
O25 0.01578 0.00363 -0.01990
O26 0.00095 0.00007 -0.00253
O27 -0.00279 -0.00046 -0.00048
O28 0.00101 -0.00007 0.00037
O29 0.00034 -0.00170 0.00028
O30 -0.00143 -0.00188 0.00203
O31 -0.01352 -0.00466 0.00886
O32 0.00178 0.00237 -0.00127
Mg1 -0.00063 -0.00067 0.00090
Mg2 -0.03382 -0.00095 -0.01184
Mg3 0.00000 0.00137 0.00083
Mg4 0.00203 0.00554 -0.00288
Cu1 -0.00019 -0.00017 0.00016
Cu2 -0.00139 -0.00049 -0.00052
Cu3 0.00026 -0.00039 -0.00011
Cu4 -0.00134 -0.00042 0.00012
Cu5 -0.00021 0.00019 0.00087
Cu6 0.00136 0.00007 -0.00060
Cu7 -0.00041 0.00342 0.00098
Cu8 -0.00068 -0.00280 -0.00189
Se1 0.00139 -0.00613 -0.00612
Se2 -0.00147 -0.00133 0.00256
Se3 0.00865 -0.00327 0.01321
Se4 -0.00559 -0.00083 -0.00013
Se5 -0.00317 -0.00163 -0.00006
Se6 0.00047 0.00198 0.00088
Se7 -0.00290 0.00483 0.00259
Se8 -0.27461 -0.22298 -0.11127
Se9 0.00213 0.00236 -0.00030
Se10 0.01088 -0.00632 -0.01123
Se11 -0.00136 0.00487 0.00880
Se12 -0.00223 0.00171 0.00134

O7 moved by -0.00090 0.01497 -0.00001
O1 -0.00179 0.00197 0.00048
O2 0.00325 -0.00159 0.00312
O3 -0.00223 -0.00495 -0.00279
O4 0.00199 0.00052 -0.00042
O5 0.00073 0.00156 0.00211
O6 0.00096 -0.00042 -0.00175
O7 -0.20128 -0.30422 -0.10854
O8 -0.00410 0.00468 -0.00123
O9 0.00103 0.00246 -0.00076
O10 -0.00077 0.00378 0.00275
O11 -0.00182 -0.00094 0.00079
O12 -0.00172 0.00008 -0.00098
O13 -0.00026 -0.00291 0.00074
O14 0.00000 0.00094 0.00057
O15 0.01475 0.04776 -0.00475
O16 0.00339 0.01266 0.00852
O17 0.00128 0.00727 -0.00003
O18 -0.00001 0.00186 -0.00026
O19 -0.00432 -0.00610 0.00224
O20 -0.00042 -0.00645 0.00044
O21 0.00033 0.00134 -0.00098
O22 -0.00211 -0.00011 -0.00007
O23 0.00017 0.00203 -0.00096
O24 0.00052 0.00094 0.00321
O25 0.00439 -0.00236 0.02600
O26 0.00061 0.00064 0.00189
O27 -0.00059 -0.00098 0.00200
O28 0.00009 0.00003 0.00437
O29 0.00132 0.00102 0.00025
O30 0.00014 0.00011 -0.00127
O31 0.00901 0.00639 -0.00752
O32 0.00129 0.00103 -0.00077
Mg1 0.00097 0.00130 0.00016
Mg2 0.00014 0.00552 0.00005
Mg3 -0.00011 -0.00216 -0.00015
Mg4 -0.00392 -0.01015 0.00444
Cu1 0.00482 -0.00505 0.00487
Cu2 -0.00086 0.00272 -0.00127
Cu3 0.00032 -0.00151 0.00078
Cu4 -0.00172 0.00011 -0.00005
Cu5 -0.00010 0.00048 -0.00014
Cu6 0.00141 0.00051 0.00081
Cu7 -0.00089 -0.00166 0.00064
Cu8 0.00301 -0.00114 0.00209
Se1 0.00339 -0.00285 -0.00224
Se2 -0.00199 -0.00317 -0.00075
Se3 -0.00291 0.01062 -0.01017
Se4 0.00081 -0.00544 -0.00377
Se5 -0.00331 -0.00035 -0.00331
Se6 0.00244 0.00187 -0.00243
Se7 0.00293 -0.00560 -0.00086
Se8 0.17788 0.24901 0.08453
Se9 0.00067 0.00007 0.00056
Se10 -0.00442 0.00226 0.00363
Se11 -0.00118 0.00299 -0.00150
Se12 -0.00127 -0.00643 -0.00233

O7 moved by 0.00090 -0.01497 0.00001
O1 -0.00143 -0.00265 -0.00031
O2 0.00141 0.00023 0.00009
O3 -0.00241 0.00625 -0.00045
O4 0.00124 0.00016 0.00024
O5 0.00156 0.00014 0.00112
O6 0.00265 0.00014 0.00185
O7 0.21809 0.31378 0.11454
O8 0.00297 -0.00465 0.00256
O9 0.00007 -0.00248 -0.00056
O10 0.00015 0.00168 -0.00053
O11 -0.00180 0.00120 -0.00091
O12 -0.00056 -0.00178 -0.00225
O13 -0.00013 -0.00121 0.00072
O14 -0.00002 0.00007 0.00017
O15 -0.01759 -0.04775 0.00503
O16 -0.00248 -0.01093 -0.00718
O17 0.00051 -0.00495 -0.00186
O18 -0.00078 0.00038 -0.00057
O19 0.00083 0.00200 -0.00027
O20 0.00042 0.00056 0.00217
O21 0.00170 -0.00320 0.00068
O22 0.00128 -0.00143 -0.00114
O23 0.00022 0.00209 -0.00051
O24 -0.00050 -0.00197 -0.00400
O25 -0.00636 0.00254 -0.02893
O26 0.00085 0.00017 -0.00222
O27 -0.00088 0.00016 -0.00166
O28 0.00170 -0.00013 -0.00162
O29 -0.00054 -0.00326 0.00056
O30 -0.00195 -0.00243 0.00316
O31 -0.00895 -0.00048 0.00477
O32 0.00220 0.00307 -0.00122
Mg1 -0.00097 -0.00129 -0.00015
Mg2 -0.00035 -0.00550 -0.00012
Mg3 0.00011 0.00215 0.00017
Mg4 0.00398 0.01021 -0.00450
Cu1 -0.00299 0.00335 -0.00293
Cu2 -0.00089 -0.00108 -0.00058
Cu3 -0.00020 0.00063 -0.00128
Cu4 -0.00148 -0.00056 -0.00022
Cu5 -0.00001 0.00039 0.00066
Cu6 0.00179 -0.00007 -0.00053
Cu7 -0.00127 0.00334 0.00122
Cu8 -0.00087 -0.00057 -0.00399
Se1 -0.00259 0.00256 0.00077
Se2 -0.00167 -0.00120 0.00214
Se3 0.00894 -0.00752 0.01272
Se4 -0.00733 0.00343 0.00307
Se5 -0.00268 -0.00276 0.00077
Se6 0.00120 0.00249 0.00104
Se7 -0.00371 0.00586 0.00232
Se8 -0.18664 -0.26040 -0.09180
Se9 0.00210 0.00334 -0.00075
Se10 0.00247 -0.00552 -0.00600
Se11 0.00311 0.00033 0.00389
Se12 -0.00153 0.00306 0.00258

O7 moved by -0.00003 -0.00075 0.01498
O1 -0.00161 -0.00039 0.00017
O2 0.00172 -0.00014 0.00504
O3 0.00018 0.00115 -0.00216
O4 0.00180 -0.00038 0.00026
O5 0.00069 0.00143 0.00266
O6 0.00186 -0.00101 0.00084
O7 -0.11765 -0.10506 -0.11205
O8 -0.00203 0.00168 -0.00033
O9 -0.00009 0.00056 -0.00163
O10 -0.00031 0.00434 0.00108
O11 -0.00169 -0.00104 0.00403
O12 -0.00192 -0.00012 -0.00024
O13 -0.00026 -0.00220 0.00200
O14 -0.00057 0.00169 0.00215
O15 -0.01534 -0.00131 -0.01293
O16 0.00234 0.00898 0.00419
O17 0.00127 0.00122 -0.00224
O18 0.00009 0.00100 0.00105
O19 -0.00376 -0.00364 0.00287
O20 0.00500 -0.00539 0.01474
O21 -0.00014 0.00090 -0.00217
O22 0.00213 -0.00178 -0.00316
O23 -0.00003 0.00175 0.00093
O24 -0.00058 0.00201 0.00603
O25 0.01550 0.01126 0.02409
O26 0.00083 0.00068 0.00247
O27 0.00006 -0.00006 0.00057
O28 0.00050 0.00007 0.00384
O29 0.00051 -0.00092 0.00074
O30 -0.00079 -0.00108 0.00038
O31 -0.00237 0.00023 -0.00360
O32 0.00158 0.00209 0.00016
Mg1 0.00069 0.00016 -0.00345
Mg2 0.01523 0.00105 0.01420
Mg3 -0.00024 -0.00167 -0.00233
Mg4 -0.00001 -0.00174 0.00245
Cu1 0.00037 -0.00002 0.00154
Cu2 -0.00005 0.00203 -0.00151
Cu3 -0.00011 -0.00011 -0.00108
Cu4 -0.00156 0.00003 -0.00117
Cu5 0.00013 0.00103 -0.00177
Cu6 0.00183 0.00079 -0.00028
Cu7 -0.00121 0.00087 0.00179
Cu8 0.00178 0.00119 -0.00070
Se1 0.00128 -0.00092 0.00122
Se2 -0.00206 -0.00269 -0.00224
Se3 -0.00095 0.00799 -0.01218
Se4 0.00053 -0.00610 -0.00073
Se5 -0.00264 -0.00230 -0.00478
Se6 0.00267 0.00158 -0.00257
Se7 0.00134 -0.00207 -0.00036
Se8 0.09740 0.08710 0.08285
Se9 0.00074 0.00172 -0.00053
Se10 -0.00133 0.00023 -0.00099
Se11 0.00089 -0.00154 -0.00774
Se12 -0.00169 -0.00318 0.00057

O7 moved by 0.00003 0.00075 -0.01498
O1 -0.00162 -0.00026 0.00002
O2 0.00293 -0.00119 -0.00172
O3 -0.00490 0.00014 -0.00109
O4 0.00143 0.00103 -0.00045
O5 0.00159 0.00027 0.00058
O6 0.00176 0.00076 -0.00075
O7 0.11832 0.10057 0.10875
O8 0.00084 -0.00161 0.00162
O9 0.00125 -0.00058 0.00031
O10 -0.00031 0.00117 0.00115
O11 -0.00192 0.00128 -0.00409
O12 -0.00037 -0.00158 -0.00299
O13 -0.00014 -0.00194 -0.00052
O14 0.00054 -0.00066 -0.00138
O15 0.01340 0.00337 0.01305
O16 -0.00147 -0.00723 -0.00291
O17 0.00051 0.00113 0.00041
O18 -0.00088 0.00123 -0.00188
O19 0.00027 -0.00048 -0.00087
O20 -0.00480 -0.00059 -0.01177
O21 0.00216 -0.00271 0.00183
O22 -0.00298 0.00018 0.00192
O23 0.00042 0.00238 -0.00240
O24 0.00062 -0.00304 -0.00686
O25 -0.01769 -0.01183 -0.02740
O26 0.00064 0.00016 -0.00280
O27 -0.00152 -0.00077 -0.00019
O28 0.00129 -0.00017 -0.00110
O29 0.00029 -0.00132 0.00010
O30 -0.00099 -0.00123 0.00145
O31 0.00234 0.00567 0.00089
O32 0.00191 0.00202 -0.00213
Mg1 -0.00069 -0.00016 0.00344
Mg2 -0.01463 -0.00085 -0.01432
Mg3 0.00024 0.00167 0.00232
Mg4 -0.00003 0.00164 -0.00238
Cu1 0.00137 -0.00166 0.00032
Cu2 -0.00167 -0.00034 -0.00037
Cu3 0.00021 -0.00077 0.00056
Cu4 -0.00164 -0.00047 0.00088
Cu5 -0.00024 -0.00014 0.00229
Cu6 0.00138 -0.00035 0.00055
Cu7 -0.00095 0.00080 0.00008
Cu8 0.00040 -0.00286 -0.00114
Se1 -0.00046 0.00069 -0.00269
Se2 -0.00159 -0.00169 0.00362
Se3 0.00692 -0.00492 0.01470
Se4 -0.00705 0.00398 0.00007
Se5 -0.00334 -0.00084 0.00221
Se6 0.00097 0.00280 0.00114
Se7 -0.00211 0.00223 0.00181
Se8 -0.09135 -0.08566 -0.08046
Se9 0.00203 0.00169 0.00036
Se10 -0.00062 -0.00350 -0.00137
Se11 0.00104 0.00478 0.00999
Se12 -0.00109 -0.00025 -0.00043

O8 moved by 0.01500 -0.00001 -0.00001
O1 -0.00271 0.00042 0.00128
O2 0.00166 -0.00181 0.00139
O3 -0.00123 0.00012 -0.00122
O4 0.00430 0.00085 -0.00156
O5 0.00121 0.00154 0.00239
O6 0.00199 -0.00043 0.00055
O7 -0.00251 -0.00646 -0.00275
O8 -0.24229 0.12189 -0.11040
O9 0.00212 0.00030 -0.00024
O10 0.00104 0.00329 0.00047
O11 -0.00249 -0.00204 0.00029
O12 -0.00290 0.00131 0.00141
O13 -0.00021 -0.00221 0.00090
O14 -0.00004 0.00068 0.00089
O15 0.00261 -0.01124 0.00824
O16 -0.02169 -0.01265 -0.01651
O17 0.00110 0.00274 0.00786
O18 0.00238 0.00416 -0.00144
O19 -0.00233 -0.00279 0.00169
O20 -0.00334 -0.00185 0.00163
O21 0.01413 0.00838 -0.00252
O22 -0.00056 -0.00131 -0.00054
O23 0.00040 -0.00031 0.00141
O24 -0.00016 -0.00002 0.00005
O25 -0.00066 -0.00081 0.00105
O26 -0.02130 -0.00287 0.01818
O27 -0.00078 -0.00062 0.00158
O28 0.00211 -0.00040 0.00143
O29 0.00113 -0.00118 0.00259
O30 0.01405 -0.00523 -0.00772
O31 0.00060 0.00235 -0.00260
O32 0.00086 0.00093 -0.00087
Mg1 -0.00016 0.00137 -0.00107
Mg2 -0.00227 0.00584 0.00345
Mg3 0.00103 -0.00107 -0.00085
Mg4 0.00517 0.00227 0.00056
Cu1 0.00056 -0.00201 0.00074
Cu2 0.00051 0.00256 -0.00073
Cu3 -0.00013 -0.00054 -0.00079
Cu4 -0.00203 0.00002 0.00022
Cu5 0.00033 0.00029 0.00072
Cu6 0.00179 0.00033 -0.00047
Cu7 -0.00182 -0.00012 0.00090
Cu8 0.02040 0.02910 0.00987
Se1 0.00221 0.00017 -0.00162
Se2 -0.00662 -0.00375 -0.01314
Se3 0.00263 0.00225 -0.00044
Se4 -0.00324 -0.00902 0.00476
Se5 -0.00079 -0.00058 -0.00258
Se6 0.00165 0.00148 -0.00220
Se7 0.23822 -0.12996 0.09567
Se8 0.00324 0.00767 -0.00162
Se9 -0.00736 -0.00693 0.00842
Se10 -0.00190 -0.00084 -0.00105
Se11 0.00155 0.00693 -0.00074
Se12 0.00055 -0.00023 -0.00492

O8 moved by -0.01500 0.00001 0.00001
O1 -0.00051 -0.00109 -0.00110
O2 0.00300 0.00044 0.00184
O3 -0.00341 0.00123 -0.00202
O4 -0.00114 -0.00015 0.00136
O5 0.00107 0.00016 0.00084
O6 0.00163 0.00017 -0.00046
O7 0.00309 0.00097 0.00052
O8 0.23634 -0.11140 0.10838
O9 -0.00099 -0.00033 -0.00108
O10 -0.00164 0.00217 0.00175
O11 -0.00114 0.00225 -0.00038
O12 0.00062 -0.00301 -0.00462
O13 -0.00018 -0.00192 0.00056
O14 0.00002 0.00034 -0.00013
O15 -0.00459 0.01316 -0.00798
O16 0.02227 0.01406 0.01742
O17 0.00072 -0.00042 -0.00974
O18 -0.00313 -0.00185 0.00067
O19 -0.00116 -0.00133 0.00029
O20 0.00346 -0.00396 0.00110
O21 -0.01224 -0.01035 0.00214
O22 -0.00029 -0.00035 -0.00069
O23 -0.00002 0.00445 -0.00290
O24 0.00019 -0.00100 -0.00082
O25 -0.00115 0.00091 -0.00380
O26 0.02224 0.00386 -0.01855
O27 -0.00069 -0.00021 -0.00123
O28 -0.00027 0.00028 0.00135
O29 -0.00034 -0.00105 -0.00176
O30 -0.01615 0.00314 0.00967
O31 -0.00063 0.00354 -0.00013
O32 0.00262 0.00315 -0.00110
Mg1 0.00017 -0.00137 0.00107
Mg2 0.00226 -0.00581 -0.00345
Mg3 -0.00103 0.00105 0.00085
Mg4 -0.00726 -0.00189 -0.00204
Cu1 0.00118 0.00036 0.00112
Cu2 -0.00226 -0.00093 -0.00113
Cu3 0.00024 -0.00034 0.00027
Cu4 -0.00117 -0.00045 -0.00050
Cu5 -0.00043 0.00057 -0.00020
Cu6 0.00142 0.00011 0.00075
Cu7 -0.00033 0.00180 0.00098
Cu8 -0.01914 -0.03103 -0.01186
Se1 -0.00137 -0.00035 0.00015
Se2 0.00299 -0.00058 0.01451
Se3 0.00336 0.00088 0.00300
Se4 -0.00337 0.00708 -0.00543
Se5 -0.00517 -0.00251 -0.00001
Se6 0.00200 0.00289 0.00080
Se7 -0.23011 0.11929 -0.08866
Se8 0.00334 -0.00559 0.00228
Se9 0.01015 0.01020 -0.00874
Se10 -0.00005 -0.00242 -0.00127
Se11 0.00039 -0.00360 0.00302
Se12 -0.00334 -0.00319 0.00510

O8 moved by -0.00090 0.01497 -0.00001
O1 -0.00145 -0.00104 -0.00033
O2 0.00154 0.00216 0.00142
O3 -0.00409 0.00198 -0.00209
O4 0.00340 -0.00096 0.00324
O5 0.00109 -0.00038 0.00100
O6 0.00162 0.00058 -0.00018
O7 0.00446 0.00235 0.00087
O8 0.12298 -0.26552 0.04848
O9 0.00080 -0.00127 -0.00168
O10 -0.00111 0.00514 0.00184
O11 -0.00079 0.00426 -0.00033
O12 0.00190 -0.00421 -0.00467
O13 -0.00027 -0.00198 0.00106
O14 -0.00033 0.00051 0.00006
O15 -0.01014 0.01735 -0.01495
O16 -0.01650 0.03413 0.00519
O17 0.00117 -0.00169 0.00025
O18 -0.00146 -0.00203 0.00149
O19 -0.00070 -0.00049 0.00042
O20 -0.00289 -0.00193 0.00317
O21 0.00223 -0.00142 0.00105
O22 0.00019 -0.00006 -0.00233
O23 -0.00056 0.00648 -0.00409
O24 -0.00006 -0.00083 0.00050
O25 -0.00108 0.00109 -0.00429
O26 -0.00521 0.00571 -0.03351
O27 -0.00044 -0.00005 -0.00204
O28 0.00107 0.00014 -0.00163
O29 0.00030 -0.00177 0.00031
O30 -0.01194 -0.00175 0.00610
O31 -0.00075 0.00456 0.00120
O32 0.00274 0.00424 -0.00114
Mg1 0.00010 -0.00260 0.00023
Mg2 0.00205 -0.01153 -0.00557
Mg3 -0.00140 0.00219 -0.00059
Mg4 0.00255 0.01038 0.00225
Cu1 0.00070 -0.00111 0.00046
Cu2 -0.00180 -0.00062 -0.00063
Cu3 0.00014 -0.00037 -0.00012
Cu4 -0.00094 -0.00147 -0.00103
Cu5 -0.00099 0.00129 -0.00046
Cu6 0.00142 -0.00022 0.00050
Cu7 -0.00086 0.00247 0.00023
Cu8 0.02593 0.07486 0.01636
Se1 -0.00237 0.00020 0.00331
Se2 0.00424 0.00272 0.01792
Se3 0.00348 -0.00041 0.00253
Se4 -0.00610 -0.00397 0.00112
Se5 -0.00404 -0.00416 0.00109
Se6 0.00227 0.00357 0.00106
Se7 -0.11549 0.13251 -0.04458
Se8 0.00228 -0.00903 0.00290
Se9 0.00233 0.01018 -0.00498
Se10 0.00054 -0.00366 -0.00188
Se11 0.00131 -0.00482 0.00413
Se12 -0.00111 0.00034 0.00139

O8 moved by 0.00090 -0.01497 0.00001
O1 -0.00180 0.00039 0.00054
O2 0.00312 -0.00357 0.00180
O3 -0.00053 -0.00065 -0.00115
O4 -0.00018 0.00169 -0.00341
O5 0.00120 0.00210 0.00224
O6 0.00200 -0.00085 0.00027
O7 -0.00393 -0.00790 -0.00312
O8 -0.13809 0.26875 -0.05527
O9 0.00036 0.00123 0.00038
O10 0.00055 0.00034 0.00039
O11 -0.00284 -0.00405 0.00023
O12 -0.00424 0.00259 0.00153
O13 -0.00012 -0.00214 0.00039
O14 0.00032 0.00049 0.00069
O15 0.00801 -0.01539 0.01508
O16 0.01857 -0.03457 -0.00407
O17 0.00064 0.00405 -0.00197
O18 0.00067 0.00431 -0.00231
O19 -0.00281 -0.00364 0.00157
O20 0.00300 -0.00387 -0.00043
O21 -0.00014 -0.00029 -0.00138
O22 -0.00104 -0.00161 0.00109
O23 0.00097 -0.00248 0.00272
O24 0.00008 -0.00018 -0.00127
O25 -0.00073 -0.00100 0.00157
O26 0.00703 -0.00497 0.03407
O27 -0.00102 -0.00078 0.00241
O28 0.00075 -0.00025 0.00440
O29 0.00050 -0.00047 0.00055
O30 0.01003 -0.00056 -0.00424
O31 0.00074 0.00132 -0.00398
O32 0.00074 -0.00017 -0.00084
Mg1 -0.00011 0.00265 -0.00022
Mg2 -0.00212 0.01175 0.00565
Mg3 0.00143 -0.00222 0.00060
Mg4 -0.00254 -0.01031 -0.00223
Cu1 0.00103 -0.00056 0.00140
Cu2 0.00004 0.00228 -0.00122
Cu3 -0.00004 -0.00051 -0.00040
Cu4 -0.00227 0.00103 0.00077
Cu5 0.00090 -0.00044 0.00100
Cu6 0.00179 0.00067 -0.00023
Cu7 -0.00132 -0.00081 0.00166
Cu8 -0.02219 -0.06935 -0.01596
Se1 0.00318 -0.00038 -0.00477
Se2 -0.00805 -0.00717 -0.01680
Se3 0.00250 0.00356 0.00002
Se4 -0.00041 0.00183 -0.00176
Se5 -0.00191 0.00109 -0.00366
Se6 0.00138 0.00077 -0.00248
Se7 0.12580 -0.14113 0.05124
Se8 0.00428 0.01122 -0.00230
Se9 0.00037 -0.00687 0.00478
Se10 -0.00250 0.00042 -0.00042
Se11 0.00062 0.00832 -0.00183
Se12 -0.00164 -0.00374 -0.00128

O8 moved by -0.00003 -0.00075 0.01498
O1 -0.00279 0.00046 0.00174
O2 0.00251 -0.00098 0.00125
O3 -0.00177 0.00042 -0.00100
O4 0.00261 0.00064 -0.00042
O5 0.00073 0.00177 0.00336
O6 0.00213 -0.00044 0.00139
O7 -0.00136 -0.00496 -0.00227
O8 -0.11558 0.05923 -0.11841
O9 0.00099 -0.00096 -0.00021
O10 -0.00091 0.00249 0.00011
O11 -0.00194 0.00029 0.00004
O12 -0.00370 0.00121 0.00134
O13 -0.00027 -0.00243 0.00160
O14 0.00006 0.00047 0.00153
O15 0.00415 -0.01137 0.00687
O16 -0.01519 0.00137 -0.01243
O17 0.00362 0.00293 0.01144
O18 -0.00141 0.00224 0.00005
O19 -0.00225 -0.00244 0.00202
O20 -0.00100 -0.00469 -0.00412
O21 0.00508 0.00145 -0.00356
O22 -0.00081 -0.00165 -0.00113
O23 0.00090 -0.00265 0.00396
O24 -0.00038 0.00036 0.00148
O25 -0.00061 -0.00067 0.00159
O26 0.01644 -0.01225 0.02705
O27 -0.00101 -0.00095 0.00341
O28 0.00133 -0.00040 0.00083
O29 0.00136 -0.00142 0.00384
O30 0.00024 0.00022 -0.00326
O31 0.00006 0.00297 -0.00174
O32 0.00147 0.00168 -0.00063
Mg1 -0.00049 0.00160 -0.00203
Mg2 -0.00004 0.00190 0.00202
Mg3 0.00116 -0.00030 -0.00297
Mg4 0.00244 0.00090 0.00982
Cu1 0.00050 -0.00255 0.00062
Cu2 -0.00130 0.00134 -0.00031
Cu3 -0.00014 -0.00056 -0.00136
Cu4 -0.00155 -0.00038 -0.00026
Cu5 -0.00064 0.00053 0.00051
Cu6 0.00187 0.00021 -0.00096
Cu7 -0.00105 0.00026 0.00141
Cu8 0.00974 0.02297 0.01783
Se1 0.00295 0.00315 -0.00291
Se2 -0.00635 -0.00651 -0.01428
Se3 0.00286 0.00137 -0.00178
Se4 -0.00265 -0.00232 0.00344
Se5 -0.00183 -0.00102 -0.00231
Se6 0.00138 0.00131 -0.00427
Se7 0.09533 -0.06140 0.07735
Se8 0.00351 0.00592 -0.00127
Se9 0.00187 -0.00098 0.00301
Se10 -0.00150 -0.00116 -0.00209
Se11 0.00048 0.00285 0.00260
Se12 0.00076 0.00090 -0.00750

O8 moved by 0.00003 0.00075 -0.01498
O1 -0.00042 -0.00114 -0.00157
O2 0.00213 -0.00037 0.00198
O3 -0.00288 0.00092 -0.00224
O4 0.00060 0.00002 0.00023
O5 0.00156 -0.00007 -0.00014
O6 0.00149 0.00019 -0.00131
O7 0.00197 -0.00052 0.00006
O8 0.11358 -0.05689 0.12091
O9 0.00018 0.00094 -0.00111
O10 0.00032 0.00302 0.00213
O11 -0.00168 -0.00004 -0.00014
O12 0.00140 -0.00291 -0.00458
O13 -0.00012 -0.00169 -0.00015
O14 -0.00007 0.00054 -0.00079
O15 -0.00628 0.01340 -0.00667
O16 0.01596 0.00018 0.01375
O17 -0.00194 -0.00068 -0.01352
O18 0.00059 -0.00001 -0.00088
O19 -0.00125 -0.00168 -0.00004
O20 0.00108 -0.00109 0.00684
O21 -0.00302 -0.00327 0.00329
O22 -0.00002 0.00003 -0.00011
O23 -0.00050 0.00674 -0.00537
O24 0.00041 -0.00138 -0.00226
O25 -0.00120 0.00078 -0.00434
O26 -0.01444 0.01237 -0.02684
O27 -0.00044 0.00014 -0.00310
O28 0.00047 0.00031 0.00187
O29 -0.00058 -0.00082 -0.00304
O30 -0.00201 -0.00256 0.00514
O31 -0.00010 0.00294 -0.00096
O32 0.00203 0.00243 -0.00136
Mg1 0.00049 -0.00160 0.00205
Mg2 0.00005 -0.00197 -0.00207
Mg3 -0.00116 0.00030 0.00300
Mg4 -0.00324 -0.00074 -0.01006
Cu1 0.00124 0.00093 0.00123
Cu2 -0.00043 0.00030 -0.00155
Cu3 0.00025 -0.00032 0.00085
Cu4 -0.00166 -0.00006 -0.00001
Cu5 0.00054 0.00035 0.00002
Cu6 0.00133 0.00024 0.00124
Cu7 -0.00112 0.00143 0.00045
Cu8 -0.00772 -0.02490 -0.02021
Se1 -0.00221 -0.00340 0.00150
Se2 0.00268 0.00208 0.01567
Se3 0.00312 0.00176 0.00435
Se4 -0.00392 0.00024 -0.00411
Se5 -0.00415 -0.00210 -0.00020
Se6 0.00228 0.00305 0.00291
Se7 -0.09461 0.06009 -0.07672
Se8 0.00303 -0.00387 0.00192
Se9 0.00089 0.00442 -0.00319
Se10 -0.00044 -0.00212 -0.00024
Se11 0.00148 0.00041 -0.00029
Se12 -0.00355 -0.00434 0.00775

O13 moved by 0.01500 -0.00001 -0.00001
O1 -0.00069 0.00086 -0.00068
O2 0.00372 -0.00093 0.00203
O3 -0.00263 0.00040 -0.00155
O4 0.00171 -0.00158 -0.00160
O5 -0.01793 -0.02862 0.01209
O6 0.00036 0.00145 0.00092
O7 0.00004 -0.00283 -0.00117
O8 -0.00059 -0.00006 0.00057
O9 0.00079 -0.00076 0.00000
O10 -0.00034 0.00272 0.00089
O11 -0.00075 -0.00289 0.00597
O12 -0.00151 0.00068 0.00051
O13 -0.07536 -0.02014 0.01229
O14 0.00045 0.00117 0.00072
O15 -0.00108 0.00082 -0.00004
O16 0.00032 0.00072 0.00072
O17 0.00153 0.00167 -0.00164
O18 0.00003 0.00119 0.00041
O19 0.01122 -0.00530 -0.00261
O20 -0.00033 -0.00272 0.00201
O21 0.00109 -0.00078 -0.00053
O22 -0.00026 -0.00074 -0.00099
O23 -0.00014 0.00202 -0.00039
O24 0.00580 -0.00025 -0.00119
O25 0.00258 -0.00150 -0.00018
O26 0.00051 0.00033 0.00039
O27 -0.01493 -0.01203 0.00332
O28 0.00102 0.00031 0.00008
O29 0.00114 -0.00075 0.00092
O30 -0.00046 -0.00131 0.00060
O31 -0.00020 0.00359 -0.00102
O32 0.00410 0.00831 -0.00394
Mg1 0.01535 -0.01771 0.00679
Mg2 0.00024 0.00015 -0.00002
Mg3 -0.00189 -0.00050 -0.00043
Mg4 -0.00033 0.00013 0.00061
Cu1 0.00055 -0.00102 0.00089
Cu2 -0.00171 0.00087 -0.00067
Cu3 -0.00030 -0.00052 -0.00082
Cu4 -0.00071 -0.00151 0.00331
Cu5 -0.00093 0.00003 -0.00087
Cu6 0.00199 0.00080 0.00041
Cu7 -0.00110 0.00080 0.00116
Cu8 0.00107 -0.00085 -0.00088
Se1 0.00117 -0.00142 0.00122
Se2 0.00061 -0.00299 -0.00069
Se3 -0.00731 0.00277 0.00523
Se4 -0.00370 -0.00104 0.00051
Se5 -0.00499 -0.00379 -0.00070
Se6 0.08078 0.08182 -0.03835
Se7 -0.00004 0.00031 0.00067
Se8 0.00384 0.00115 0.00014
Se9 -0.00004 0.00216 -0.00010
Se10 0.00056 -0.00360 -0.00459
Se11 0.00120 0.00303 -0.00096
Se12 -0.00352 -0.00215 0.00124

O13 moved by -0.01500 0.00001 0.00001
O1 -0.00253 -0.00153 0.00087
O2 0.00092 -0.00041 0.00120
O3 -0.00205 0.00095 -0.00166
O4 0.00151 0.00224 0.00142
O5 0.02007 0.03006 -0.00904
O6 0.00324 -0.00168 -0.00081
O7 0.00055 -0.00266 -0.00104
O8 -0.00056 0.00009 0.00073
O9 0.00036 0.00074 -0.00133
O10 -0.00024 0.00278 0.00134
O11 -0.00288 0.00318 -0.00613
O12 -0.00077 -0.00236 -0.00372
O13 0.07334 0.01341 -0.00983
O14 -0.00049 -0.00012 0.00005
O15 -0.00095 0.00100 0.00036
O16 0.00052 0.00093 0.00053
O17 0.00026 0.00065 -0.00022
O18 -0.00084 0.00104 -0.00123
O19 -0.01473 0.00138 0.00457
O20 0.00036 -0.00318 0.00071
O21 0.00094 -0.00105 0.00022
O22 -0.00057 -0.00092 -0.00028
O23 0.00053 0.00213 -0.00108
O24 -0.00593 -0.00084 0.00043
O25 -0.00432 0.00154 -0.00237
O26 0.00095 0.00050 -0.00072
O27 0.01346 0.01127 -0.00304
O28 0.00079 -0.00041 0.00263
O29 -0.00036 -0.00149 -0.00011
O30 -0.00134 -0.00101 0.00126
O31 0.00016 0.00231 -0.00169
O32 -0.00060 -0.00414 0.00192
Mg1 -0.01515 0.01842 -0.00705
Mg2 -0.00025 -0.00015 0.00002
Mg3 0.00199 0.00053 0.00042
Mg4 0.00035 -0.00012 -0.00060
Cu1 0.00119 -0.00064 0.00096
Cu2 -0.00003 0.00078 -0.00119
Cu3 0.00041 -0.00039 0.00031
Cu4 -0.00249 0.00105 -0.00353
Cu5 0.00083 0.00086 0.00142
Cu6 0.00121 -0.00039 -0.00014
Cu7 -0.00106 0.00087 0.00071
Cu8 0.00109 -0.00083 -0.00099
Se1 -0.00048 0.00121 -0.00250
Se2 -0.00427 -0.00143 0.00206
Se3 0.01334 0.00039 -0.00271
Se4 -0.00287 -0.00104 -0.00118
Se5 -0.00097 0.00064 -0.00184
Se6 -0.07553 -0.07551 0.03637
Se7 -0.00075 -0.00012 0.00075
Se8 0.00276 0.00092 0.00044
Se9 0.00282 0.00125 -0.00009
Se10 -0.00244 0.00030 0.00216
Se11 0.00075 0.00024 0.00329
Se12 0.00076 -0.00124 -0.00106

O13 moved by -0.00090 0.01497 -0.00001
O1 -0.00075 0.00305 -0.00122
O2 0.00073 0.00025 0.00024
O3 0.00199 0.00115 -0.00029
O4 0.00208 -0.00145 0.00104
O5 -0.02793 0.04788 0.01388
O6 0.00277 0.01512 0.01176
O7 -0.00063 -0.00366 -0.00129
O8 -0.00072 0.00010 0.00029
O9 -0.00180 0.00436 -0.00517
O10 -0.00025 0.00272 0.00081
O11 -0.00580 0.00332 -0.01058
O12 -0.00086 0.00327 0.00286
O13 -0.00895 -0.48042 0.15352
O14 -0.00223 0.00922 0.00491
O15 -0.00015 -0.00122 -0.00015
O16 0.00026 0.00213 0.00116
O17 0.00157 0.00296 -0.00255
O18 -0.00084 0.00050 0.00265
O19 -0.01472 -0.00084 0.00443
O20 0.00060 -0.00361 -0.00154
O21 0.00056 0.00093 -0.00138
O22 0.00024 -0.00772 -0.00522
O23 0.00016 0.00947 -0.00289
O24 0.00020 -0.00770 -0.00188
O25 0.00131 -0.00286 0.00318
O26 0.00218 0.00154 0.00284
O27 -0.00538 0.00021 -0.04145
O28 0.00090 0.00158 -0.00199
O29 -0.00243 0.00074 -0.00215
O30 -0.00090 -0.00194 0.00033
O31 0.00004 0.00777 0.00329
O32 0.01435 0.01815 -0.01134
Mg1 -0.01811 0.03234 -0.00924
Mg2 -0.00030 0.00226 0.00018
Mg3 0.01270 -0.00239 -0.00437
Mg4 0.00129 -0.00036 0.00235
Cu1 0.00063 -0.00220 0.00066
Cu2 -0.00138 0.00157 0.00005
Cu3 -0.00108 -0.00652 0.00130
Cu4 -0.00462 0.00129 0.00650
Cu5 0.00150 0.00300 0.00053
Cu6 0.00249 -0.00294 -0.00076
Cu7 -0.00143 -0.00111 0.00116
Cu8 0.00094 -0.00046 -0.00028
Se1 -0.01022 -0.00251 0.02277
Se2 -0.00478 -0.01300 -0.00451
Se3 0.00296 0.01394 -0.00028
Se4 -0.00349 -0.00235 0.00192
Se5 -0.00644 -0.01241 -0.00179
Se6 0.07432 0.37121 -0.11905
Se7 0.00045 -0.00074 -0.00071
Se8 0.00504 0.00408 -0.00149
Se9 0.00041 0.00108 -0.00329
Se10 -0.00522 -0.00359 -0.01740
Se11 0.00125 -0.00227 0.00665
Se12 -0.00253 -0.00290 0.00302

O13 moved by 0.00090 -0.01497 0.00001
O1 -0.00249 -0.00376 0.00141
O2 0.00392 -0.00161 0.00299
O3 -0.00658 0.00017 -0.00294
O4 0.00112 0.00220 -0.00117
O5 0.03086 -0.04798 -0.01077
O6 0.00087 -0.01491 -0.01145
O7 0.00121 -0.00185 -0.00094
O8 -0.00044 -0.00005 0.00102
O9 0.00296 -0.00441 0.00387
O10 -0.00034 0.00277 0.00142
O11 0.00217 -0.00315 0.01052
O12 -0.00144 -0.00490 -0.00607
O13 0.01657 0.50707 -0.16468
O14 0.00223 -0.00824 -0.00418
O15 -0.00189 0.00307 0.00046
O16 0.00058 -0.00048 0.00010
O17 0.00022 -0.00065 0.00072
O18 0.00004 0.00175 -0.00349
O19 0.01109 -0.00337 -0.00243
O20 -0.00057 -0.00229 0.00427
O21 0.00147 -0.00276 0.00108
O22 -0.00109 0.00609 0.00402
O23 0.00022 -0.00531 0.00141
O24 -0.00004 0.00669 0.00109
O25 -0.00311 0.00298 -0.00599
O26 -0.00073 -0.00071 -0.00321
O27 0.00392 -0.00095 0.04198
O28 0.00090 -0.00166 0.00465
O29 0.00328 -0.00298 0.00301
O30 -0.00091 -0.00037 0.00154
O31 -0.00008 -0.00182 -0.00595
O32 -0.01072 -0.01391 0.00917
Mg1 0.01586 -0.02811 0.00743
Mg2 0.00031 -0.00225 -0.00020
Mg3 -0.01284 0.00230 0.00442
Mg4 -0.00129 0.00035 -0.00237
Cu1 0.00110 0.00055 0.00118
Cu2 -0.00034 0.00008 -0.00192
Cu3 0.00113 0.00566 -0.00184
Cu4 0.00142 -0.00164 -0.00684
Cu5 -0.00163 -0.00212 -0.00006
Cu6 0.00074 0.00341 0.00105
Cu7 -0.00074 0.00279 0.00070
Cu8 0.00122 -0.00122 -0.00160
Se1 0.01109 0.00239 -0.02426
Se2 0.00123 0.00861 0.00595
Se3 0.00298 -0.01075 0.00290
Se4 -0.00309 0.00031 -0.00256
Se5 0.00049 0.00932 -0.00073
Se6 -0.07721 -0.40088 0.13223
Se7 -0.00125 0.00091 0.00215
Se8 0.00150 -0.00201 0.00220
Se9 0.00241 0.00229 0.00313
Se10 0.00325 0.00026 0.01482
Se11 0.00067 0.00557 -0.00434
Se12 -0.00021 -0.00049 -0.00289

O13 moved by -0.00003 -0.00075 0.01498
O1 -0.00259 -0.00099 0.00019
O2 0.00364 -0.00216 0.00337
O3 0.00017 0.00159 -0.00233
O4 -0.00030 0.00653 0.00412
O5 0.01666 0.00434 -0.01620
O6 0.00164 0.00058 -0.00411
O7 0.00046 -0.00269 0.00015
O8 -0.00040 0.00036 0.00157
O9 0.00286 -0.00355 0.00411
O10 0.00014 0.00255 0.00279
O11 0.00290 -0.00556 0.01060
O12 -0.00097 -0.00320 -0.00509
O13 0.01228 0.18431 -0.12013
O14 0.00088 -0.00399 -0.00310
O15 -0.00101 0.00098 0.00210
O16 0.00038 0.00086 0.00201
O17 0.00072 0.00066 -0.00004
O18 -0.00157 0.00136 -0.00233
O19 0.00055 -0.00173 -0.00231
O20 -0.00037 -0.00263 0.00481
O21 0.00193 -0.00231 0.00240
O22 -0.00026 0.00182 0.00299
O23 0.00054 -0.00043 -0.00130
O24 0.00187 -0.00019 -0.00330
O25 -0.00166 0.00026 -0.00191
O26 0.00013 -0.00018 -0.00107
O27 -0.00944 -0.01797 0.02696
O28 0.00069 -0.00093 0.00459
O29 0.00015 -0.00163 -0.00064
O30 -0.00211 -0.00033 0.00365
O31 0.00103 0.00738 0.00060
O32 -0.00703 -0.01187 0.00391
Mg1 0.00718 -0.01024 0.01017
Mg2 0.00075 -0.00033 -0.00448
Mg3 -0.00192 0.00076 0.00336
Mg4 -0.00111 -0.00009 -0.00383
Cu1 0.00072 -0.00087 0.00075
Cu2 0.00066 0.00044 -0.00286
Cu3 0.00004 0.00012 0.00103
Cu4 0.00091 0.00227 -0.00685
Cu5 -0.00139 -0.00120 0.00056
Cu6 0.00160 0.00068 0.00113
Cu7 -0.00176 0.00132 0.00085
Cu8 0.00100 -0.00118 -0.00236
Se1 0.00788 -0.00026 -0.01560
Se2 -0.00242 0.00083 0.00333
Se3 0.00300 0.00221 0.00649
Se4 -0.00349 0.00041 -0.00429
Se5 -0.00034 0.00590 -0.00076
Se6 -0.03631 -0.14913 0.09787
Se7 -0.00085 -0.00037 -0.00043
Se8 0.00206 0.00110 -0.00207
Se9 0.00552 -0.00026 -0.00042
Se10 -0.00427 -0.00729 0.00600
Se11 0.00050 0.00525 -0.00429
Se12 0.00014 -0.00132 -0.00038

O13 moved by 0.00003 0.00075 -0.01498
O1 -0.00064 0.00032 -0.00002
O2 0.00097 0.00083 -0.00016
O3 -0.00477 -0.00024 -0.00093
O4 0.00356 -0.00598 -0.00442
O5 -0.01432 -0.00239 0.01943
O6 0.00197 -0.00089 0.00416
O7 0.00011 -0.00282 -0.00239
O8 -0.00076 -0.00033 -0.00026
O9 -0.00167 0.00343 -0.00535
O10 -0.00072 0.00295 -0.00056
O11 -0.00667 0.00593 -0.01090
O12 -0.00132 0.00149 0.00187
O13 -0.01196 -0.18417 0.12133
O14 -0.00092 0.00506 0.00390
O15 -0.00104 0.00086 -0.00180
O16 0.00046 0.00079 -0.00076
O17 0.00108 0.00166 -0.00184
O18 0.00079 0.00089 0.00154
O19 -0.00397 -0.00242 0.00428
O20 0.00040 -0.00327 -0.00211
O21 0.00010 0.00047 -0.00272
O22 -0.00057 -0.00346 -0.00422
O23 -0.00015 0.00457 -0.00016
O24 -0.00184 -0.00082 0.00257
O25 -0.00015 -0.00015 -0.00087
O26 0.00134 0.00101 0.00075
O27 0.00792 0.01629 -0.02587
O28 0.00112 0.00084 -0.00187
O29 0.00063 -0.00060 0.00144
O30 0.00034 -0.00199 -0.00180
O31 -0.00104 -0.00138 -0.00329
O32 0.01064 0.01622 -0.00598
Mg1 -0.00737 0.01079 -0.01010
Mg2 -0.00074 0.00032 0.00448
Mg3 0.00201 -0.00079 -0.00340
Mg4 0.00109 0.00009 0.00384
Cu1 0.00102 -0.00078 0.00111
Cu2 -0.00241 0.00122 0.00101
Cu3 0.00008 -0.00102 -0.00154
Cu4 -0.00419 -0.00277 0.00675
Cu5 0.00131 0.00209 -0.00006
Cu6 0.00161 -0.00022 -0.00085
Cu7 -0.00041 0.00036 0.00103
Cu8 0.00117 -0.00050 0.00049
Se1 -0.00699 0.00006 0.01414
Se2 -0.00127 -0.00521 -0.00197
Se3 0.00297 0.00091 -0.00391
Se4 -0.00308 -0.00248 0.00362
Se5 -0.00564 -0.00905 -0.00182
Se6 0.03935 0.14907 -0.09990
Se7 0.00007 0.00055 0.00184
Se8 0.00451 0.00096 0.00277
Se9 -0.00280 0.00368 0.00021
Se10 0.00227 0.00408 -0.00800
Se11 0.00144 -0.00200 0.00664
Se12 -0.00290 -0.00208 0.00058

O14 moved by 0.01500 -0.00001 -0.00001
O1 -0.00140 -0.00028 0.00022
O2 0.00845 -0.00544 -0.00515
O3 -0.00300 0.00110 -0.00196
O4 0.00124 -0.00011 0.00049
O5 0.00546 -0.00565 -0.00170
O6 0.00317 0.00363 -0.00344
O7 0.00020 -0.00274 -0.00167
O8 -0.00062 -0.00030 0.00070
O9 0.00041 -0.00010 -0.00106
O10 0.00011 0.00329 0.00056
O11 -0.00128 -0.00052 0.00078
O12 0.01382 0.00145 -0.00499
O13 0.00027 -0.00427 0.00153
O14 -0.11417 0.08084 0.07933
O15 -0.00111 0.00084 -0.00035
O16 0.00025 0.00144 0.00060
O17 0.00067 0.00080 -0.00120
O18 -0.00150 0.00183 -0.00060
O19 -0.00162 -0.00215 0.00169
O20 0.00177 -0.00369 0.00019
O21 0.00099 -0.00033 -0.00150
O22 -0.00035 -0.00109 -0.00146
O23 0.00598 0.00251 0.00115
O24 -0.00012 -0.00062 0.00010
O25 -0.00081 -0.00005 -0.00134
O26 0.00467 0.00226 0.00410
O27 -0.00059 -0.00030 -0.00095
O28 -0.01617 0.00994 -0.00146
O29 -0.00006 0.00044 0.00301
O30 -0.00105 -0.00151 0.00073
O31 0.00019 0.00292 -0.00234
O32 -0.02529 0.01717 0.01722
Mg1 -0.00035 -0.00320 -0.00223
Mg2 -0.00019 -0.00036 0.00162
Mg3 0.01301 0.01315 0.00176
Mg4 -0.00005 -0.00001 0.00084
Cu1 0.00158 -0.00115 0.00169
Cu2 -0.00009 0.00222 -0.00046
Cu3 0.00060 -0.00148 0.00764
Cu4 -0.00156 0.00006 -0.00169
Cu5 -0.00022 0.00100 -0.00016
Cu6 0.00136 0.00000 0.00042
Cu7 -0.00123 0.00087 0.00173
Cu8 0.00114 -0.00053 -0.00070
Se1 0.00011 -0.00009 0.00024
Se2 -0.01402 -0.00100 0.00149
Se3 0.00369 0.00196 0.00045
Se4 -0.00522 -0.00150 0.00585
Se5 0.12431 -0.11754 -0.09851
Se6 -0.00041 0.00407 0.00032
Se7 0.00108 0.00035 -0.00098
Se8 0.00372 0.00095 0.00117
Se9 0.00251 0.00333 -0.00147
Se10 -0.00003 -0.00142 0.00038
Se11 -0.00569 0.00119 0.00036
Se12 -0.00257 -0.00217 -0.00096

O14 moved by -0.01500 0.00001 0.00001
O1 -0.00184 -0.00038 -0.00002
O2 -0.00382 0.00407 0.00836
O3 -0.00164 0.00025 -0.00127
O4 0.00200 0.00077 -0.00068
O5 -0.00318 0.00743 0.00496
O6 0.00046 -0.00390 0.00356
O7 0.00038 -0.00276 -0.00056
O8 -0.00056 0.00035 0.00060
O9 0.00075 0.00006 -0.00025
O10 -0.00070 0.00223 0.00171
O11 -0.00233 0.00076 -0.00089
O12 -0.01608 -0.00300 0.00185
O13 -0.00066 0.00016 -0.00008
O14 0.11586 -0.07802 -0.07675
O15 -0.00093 0.00100 0.00066
O16 0.00059 0.00019 0.00063
O17 0.00111 0.00152 -0.00066
O18 0.00070 0.00038 -0.00021
O19 -0.00188 -0.00198 0.00030
O20 -0.00174 -0.00222 0.00253
O21 0.00105 -0.00153 0.00120
O22 -0.00048 -0.00056 0.00021
O23 -0.00576 0.00156 -0.00264
O24 0.00013 -0.00039 -0.00085
O25 -0.00100 0.00014 -0.00137
O26 -0.00329 -0.00147 -0.00465
O27 -0.00087 -0.00052 0.00131
O28 0.01782 -0.00982 0.00439
O29 0.00080 -0.00270 -0.00222
O30 -0.00074 -0.00080 0.00113
O31 -0.00022 0.00298 -0.00038
O32 0.02857 -0.01320 -0.01894
Mg1 0.00032 0.00327 0.00223
Mg2 0.00018 0.00037 -0.00163
Mg3 -0.01313 -0.01265 -0.00159
Mg4 0.00006 0.00001 -0.00084
Cu1 0.00016 -0.00050 0.00016
Cu2 -0.00163 -0.00057 -0.00140
Cu3 -0.00056 0.00064 -0.00825
Cu4 -0.00163 -0.00048 0.00141
Cu5 0.00012 -0.00013 0.00068
Cu6 0.00185 0.00045 -0.00016
Cu7 -0.00094 0.00081 0.00015
Cu8 0.00102 -0.00116 -0.00117
Se1 0.00069 -0.00009 -0.00168
Se2 0.01039 -0.00331 -0.00009
Se3 0.00230 0.00117 0.00208
Se4 -0.00126 -0.00055 -0.00662
Se5 -0.13120 0.11182 0.09369
Se6 0.00403 0.00028 -0.00172
Se7 -0.00191 -0.00019 0.00252
Se8 0.00285 0.00111 -0.00052
Se9 0.00022 0.00008 0.00130
Se10 -0.00192 -0.00186 -0.00271
Se11 0.00766 0.00212 0.00200
Se12 -0.00016 -0.00125 0.00115

O14 moved by -0.00090 0.01497 -0.00001
O1 -0.00051 -0.00175 0.00045
O2 -0.00413 0.00351 0.00695
O3 -0.00265 -0.00014 -0.00132
O4 -0.00076 0.00223 -0.00053
O5 -0.01273 0.01627 0.01059
O6 0.00306 0.00066 -0.00229
O7 0.00076 -0.00228 0.00012
O8 -0.00041 0.00006 0.00062
O9 0.00108 -0.00032 0.00023
O10 0.00077 0.00425 0.00376
O11 -0.00019 0.00102 -0.00075
O12 0.00731 -0.00140 -0.00309
O13 0.00042 0.00685 -0.00339
O14 0.08084 -0.32804 -0.18773
O15 -0.00106 0.00152 0.00118
O16 0.00031 -0.00107 0.00024
O17 0.00057 0.00012 0.00214
O18 0.00014 0.01358 -0.01118
O19 -0.00137 -0.00132 0.00005
O20 -0.00144 -0.00184 0.00303
O21 0.00184 -0.00554 0.00376
O22 -0.00034 0.00077 0.00108
O23 0.00013 -0.00516 -0.00087
O24 -0.00009 0.00296 -0.00002
O25 -0.00139 0.00056 -0.00041
O26 -0.00276 -0.00195 -0.00661
O27 -0.00087 0.00007 0.00363
O28 0.01013 -0.01010 0.02791
O29 0.00781 0.00213 0.01458
O30 -0.00122 0.00044 -0.00071
O31 -0.00006 0.00269 -0.00051
O32 0.00882 0.04706 0.01259
Mg1 -0.00648 -0.00064 0.00620
Mg2 -0.00098 -0.00006 -0.00297
Mg3 0.00884 0.01503 0.00025
Mg4 0.00052 0.00105 -0.00194
Cu1 0.00060 0.00016 0.00003
Cu2 -0.00088 -0.00125 -0.00169
Cu3 0.00169 0.00554 -0.01251
Cu4 -0.00055 -0.00497 -0.00199
Cu5 -0.00152 -0.00279 0.00075
Cu6 0.00097 0.00119 -0.00036
Cu7 -0.00118 0.00125 -0.00027
Cu8 0.00106 -0.00146 -0.00119
Se1 0.00077 -0.00037 -0.00360
Se2 0.00197 0.01038 0.00609
Se3 0.00363 -0.00133 0.00148
Se4 0.00156 -0.00050 -0.01573
Se5 -0.11681 0.24155 0.14975
Se6 0.00545 -0.00666 -0.00397
Se7 -0.00299 0.00073 0.00379
Se8 0.00305 0.00006 -0.00173
Se9 0.00932 -0.00138 0.00973
Se10 -0.00065 -0.00323 -0.00060
Se11 0.00623 0.00234 0.00106
Se12 -0.00567 -0.00043 -0.00407

O14 moved by 0.00090 -0.01497 0.00001
O1 -0.00272 0.00106 -0.00028
O2 0.00876 -0.00488 -0.00374
O3 -0.00201 0.00149 -0.00191
O4 0.00397 -0.00161 0.00033
O5 0.01481 -0.01426 -0.00722
O6 0.00057 -0.00087 0.00237
O7 -0.00017 -0.00321 -0.00235
O8 -0.00075 -0.00003 0.00069
O9 0.00008 0.00027 -0.00154
O10 -0.00134 0.00127 -0.00151
O11 -0.00345 -0.00077 0.00065
O12 -0.00960 -0.00037 -0.00014
O13 -0.00083 -0.01094 0.00487
O14 -0.09072 0.34114 0.20319
O15 -0.00098 0.00032 -0.00087
O16 0.00052 0.00271 0.00100
O17 0.00122 0.00218 -0.00398
O18 -0.00083 -0.01114 0.01021
O19 -0.00211 -0.00276 0.00194
O20 0.00147 -0.00406 -0.00032
O21 0.00021 0.00368 -0.00409
O22 -0.00049 -0.00241 -0.00232
O23 0.00026 0.00926 -0.00057
O24 0.00011 -0.00393 -0.00071
O25 -0.00041 -0.00045 -0.00230
O26 0.00421 0.00278 0.00627
O27 -0.00060 -0.00090 -0.00324
O28 -0.00849 0.01020 -0.02512
O29 -0.00695 -0.00440 -0.01366
O30 -0.00057 -0.00274 0.00253
O31 0.00003 0.00322 -0.00222
O32 -0.00536 -0.04475 -0.01541
Mg1 0.00653 0.00057 -0.00624
Mg2 0.00097 0.00005 0.00297
Mg3 -0.00734 -0.01204 0.00065
Mg4 -0.00053 -0.00104 0.00196
Cu1 0.00114 -0.00181 0.00183
Cu2 -0.00085 0.00290 -0.00015
Cu3 -0.00163 -0.00625 0.01202
Cu4 -0.00270 0.00469 0.00182
Cu5 0.00139 0.00366 -0.00025
Cu6 0.00223 -0.00075 0.00064
Cu7 -0.00099 0.00044 0.00216
Cu8 0.00110 -0.00021 -0.00067
Se1 0.00003 0.00020 0.00215
Se2 -0.00559 -0.01468 -0.00474
Se3 0.00233 0.00440 0.00103
Se4 -0.00817 -0.00151 0.01511
Se5 0.11943 -0.25892 -0.16747
Se6 -0.00182 0.01105 0.00258
Se7 0.00220 -0.00053 -0.00236
Se8 0.00352 0.00199 0.00239
Se9 -0.00652 0.00475 -0.00982
Se10 -0.00126 -0.00006 -0.00172
Se11 -0.00424 0.00093 0.00130
Se12 0.00289 -0.00296 0.00427

O14 moved by -0.00003 -0.00075 0.01498
O1 -0.00032 -0.00152 -0.00021
O2 -0.00236 0.00209 0.00476
O3 -0.00096 -0.00041 -0.00076
O4 0.00177 -0.00026 -0.00057
O5 -0.00454 0.00804 0.00295
O6 -0.00149 -0.00817 0.00547
O7 0.00058 -0.00256 0.00060
O8 -0.00007 -0.00026 0.00180
O9 0.00099 0.00090 0.00121
O10 0.00213 0.00634 0.00753
O11 -0.00143 0.00102 -0.00147
O12 0.00373 -0.00119 -0.00560
O13 0.00010 0.00207 -0.00233
O14 0.07184 -0.16888 -0.19779
O15 -0.00091 0.00104 0.00227
O16 0.00008 0.00023 0.00181
O17 0.00067 0.00074 0.00307
O18 -0.00161 -0.00244 -0.00127
O19 -0.00249 -0.00302 -0.00045
O20 -0.00088 -0.00206 0.00285
O21 0.00268 -0.00623 0.00459
O22 -0.00017 0.00063 0.00175
O23 -0.00063 0.00090 -0.00374
O24 0.00049 -0.00031 -0.00245
O25 -0.00133 0.00033 -0.00046
O26 -0.00031 0.00005 -0.00191
O27 -0.00110 -0.00043 0.00075
O28 -0.01131 0.01061 0.04572
O29 0.01204 0.00862 0.01822
O30 -0.00135 -0.00181 0.00224
O31 -0.00031 0.00178 0.00214
O32 0.01708 0.01201 -0.01017
Mg1 -0.00201 0.00131 0.00734
Mg2 -0.00155 -0.00030 -0.00518
Mg3 0.00040 -0.00112 0.00982
Mg4 0.00075 0.00077 -0.00490
Cu1 -0.00023 0.00051 -0.00114
Cu2 -0.00091 -0.00036 -0.00144
Cu3 0.00168 -0.00053 -0.00709
Cu4 -0.00196 -0.00122 -0.00060
Cu5 0.00032 -0.00012 0.00192
Cu6 0.00188 0.00109 0.00134
Cu7 -0.00049 0.00102 -0.00340
Cu8 0.00096 -0.00102 -0.00181
Se1 0.00044 -0.00124 -0.00261
Se2 -0.00001 -0.00192 0.00689
Se3 0.00293 0.00262 0.00284
Se4 0.00414 0.00191 -0.02240
Se5 -0.08768 0.13492 0.14985
Se6 0.00383 -0.00145 -0.00045
Se7 -0.00180 0.00084 -0.00043
Se8 0.00289 0.00096 -0.00284
Se9 0.00075 0.00469 -0.00041
Se10 -0.00417 -0.00163 -0.00409
Se11 0.00485 0.00144 0.00172
Se12 -0.00562 0.00096 -0.00347

O14 moved by 0.00003 0.00075 -0.01498
O1 -0.00290 0.00084 0.00038
O2 0.00700 -0.00345 -0.00150
O3 -0.00366 0.00182 -0.00249
O4 0.00145 0.00093 0.00039
O5 0.00680 -0.00627 0.00026
O6 0.00501 0.00781 -0.00530
O7 0.00001 -0.00294 -0.00284
O8 -0.00108 0.00031 -0.00049
O9 0.00017 -0.00095 -0.00253
O10 -0.00281 -0.00103 -0.00548
O11 -0.00218 -0.00077 0.00138
O12 -0.00611 -0.00052 0.00238
O13 -0.00050 -0.00619 0.00381
O14 -0.07605 0.18023 0.20373
O15 -0.00113 0.00079 -0.00196
O16 0.00077 0.00144 -0.00056
O17 0.00111 0.00156 -0.00494
O18 0.00082 0.00468 0.00049
O19 -0.00100 -0.00110 0.00245
O20 0.00089 -0.00385 -0.00012
O21 -0.00067 0.00455 -0.00502
O22 -0.00067 -0.00230 -0.00301
O23 0.00104 0.00325 0.00228
O24 -0.00047 -0.00071 0.00170
O25 -0.00047 -0.00023 -0.00226
O26 0.00178 0.00078 0.00164
O27 -0.00036 -0.00040 -0.00040
O28 0.01357 -0.01151 -0.04481
O29 -0.01111 -0.01061 -0.01702
O30 -0.00044 -0.00050 -0.00037
O31 0.00028 0.00413 -0.00490
O32 -0.01382 -0.00802 0.00833
Mg1 0.00203 -0.00133 -0.00737
Mg2 0.00161 0.00031 0.00522
Mg3 -0.00050 0.00113 -0.00981
Mg4 -0.00077 -0.00081 0.00493
Cu1 0.00197 -0.00218 0.00303
Cu2 -0.00083 0.00202 -0.00042
Cu3 -0.00159 -0.00038 0.00720
Cu4 -0.00124 0.00083 0.00035
Cu5 -0.00042 0.00102 -0.00140
Cu6 0.00133 -0.00065 -0.00107
Cu7 -0.00166 0.00064 0.00531
Cu8 0.00120 -0.00066 -0.00006
Se1 0.00034 0.00107 0.00118
Se2 -0.00363 -0.00250 -0.00553
Se3 0.00306 0.00052 -0.00031
Se4 -0.01092 -0.00398 0.02201
Se5 0.08607 -0.14757 -0.15709
Se6 -0.00018 0.00584 -0.00095
Se7 0.00104 -0.00069 0.00183
Se8 0.00368 0.00110 0.00352
Se9 0.00200 -0.00133 0.00014
Se10 0.00216 -0.00170 0.00180
Se11 -0.00287 0.00185 0.00061
Se12 0.00286 -0.00434 0.00368

O15 moved by 0.01500 -0.00001 -0.00001
O1 -0.00131 -0.00271 -0.00031
O2 0.00094 -0.00066 0.00154
O3 0.00610 -0.00627 0.00470
O4 0.00290 -0.00012 -0.00027
O5 0.00110 0.00092 0.00152
O6 0.00371 -0.00104 0.00216
O7 -0.03304 0.01141 -0.01468
O8 0.00303 -0.00890 0.00548
O9 0.01376 0.00187 0.00354
O10 -0.00028 0.00207 -0.00007
O11 -0.00184 0.00019 0.00074
O12 -0.00142 -0.00062 -0.00129
O13 -0.00026 -0.00118 0.00078
O14 -0.00009 0.00046 0.00048
O15 -0.13392 0.09767 -0.04757
O16 0.00089 -0.00164 -0.00057
O17 -0.00063 -0.00035 -0.00214
O18 -0.00085 0.00111 -0.00081
O19 -0.00165 -0.00215 0.00168
O20 0.00031 0.00131 0.00400
O21 0.00095 -0.00104 -0.00045
O22 0.00529 -0.00019 -0.00264
O23 0.00027 0.00161 0.00016
O24 -0.00002 0.00031 0.00134
O25 -0.01439 0.00611 0.00654
O26 0.00095 -0.00002 0.00195
O27 0.00345 0.00234 -0.00302
O28 0.00094 -0.00006 0.00107
O29 -0.00103 -0.00248 -0.00034
O30 0.00132 0.00166 -0.00512
O31 0.00051 0.00189 -0.00212
O32 0.00174 0.00208 -0.00073
Mg1 -0.00006 -0.00020 -0.00143
Mg2 0.00061 -0.00217 0.00198
Mg3 -0.00001 -0.00047 -0.00012
Mg4 0.02016 0.01969 -0.00726
Cu1 0.00175 0.00121 0.00133
Cu2 -0.00021 0.00092 -0.00178
Cu3 0.00010 0.00014 -0.00058
Cu4 -0.00178 -0.00033 -0.00021
Cu5 0.00063 0.00014 -0.00068
Cu6 0.00173 0.00070 -0.00001
Cu7 -0.00081 0.00070 0.00093
Cu8 -0.00247 0.00032 -0.00775
Se1 -0.01153 0.00094 -0.00240
Se2 -0.00238 -0.00217 -0.00078
Se3 0.00008 0.00296 -0.00654
Se4 -0.00240 0.00008 0.00072
Se5 -0.00264 -0.00163 -0.00165
Se6 0.00302 0.00147 0.00081
Se7 -0.00354 0.00394 -0.00008
Se8 0.14635 -0.13236 0.06826
Se9 0.00025 0.00122 0.00167
Se10 -0.00827 -0.00259 -0.00206
Se11 0.00302 0.00170 -0.00018
Se12 0.00095 0.00220 0.00227

O15 moved by -0.01500 0.00001 0.00001
O1 -0.00192 0.00204 0.00051
O2 0.00369 -0.00069 0.00169
O3 -0.01072 0.00764 -0.00794
O4 0.00032 0.00080 0.00007
O5 0.00120 0.00076 0.00169
O6 -0.00009 0.00079 -0.00207
O7 0.03388 -0.01688 0.01279
O8 -0.00418 0.00886 -0.00410
O9 -0.01261 -0.00208 -0.00481
O10 -0.00030 0.00344 0.00231
O11 -0.00178 0.00007 -0.00083
O12 -0.00086 -0.00109 -0.00195
O13 -0.00013 -0.00292 0.00067
O14 0.00008 0.00055 0.00026
O15 0.13097 -0.09882 0.04951
O16 -0.00006 0.00327 0.00181
O17 0.00240 0.00270 0.00030
O18 0.00006 0.00113 -0.00002
O19 -0.00184 -0.00197 0.00032
O20 -0.00027 -0.00718 -0.00123
O21 0.00109 -0.00080 0.00015
O22 -0.00594 -0.00141 0.00135
O23 0.00012 0.00251 -0.00163
O24 0.00004 -0.00132 -0.00210
O25 0.01277 -0.00621 -0.00924
O26 0.00051 0.00084 -0.00228
O27 -0.00482 -0.00309 0.00319
O28 0.00086 -0.00004 0.00165
O29 0.00181 0.00023 0.00116
O30 -0.00312 -0.00400 0.00702
O31 -0.00055 0.00401 -0.00060
O32 0.00175 0.00202 -0.00126
Mg1 0.00007 0.00019 0.00144
Mg2 -0.00054 0.00212 -0.00197
Mg3 0.00000 0.00047 0.00013
Mg4 -0.02011 -0.02060 0.00762
Cu1 -0.00003 -0.00285 0.00051
Cu2 -0.00152 0.00072 -0.00009
Cu3 0.00000 -0.00102 0.00008
Cu4 -0.00143 -0.00012 -0.00006
Cu5 -0.00073 0.00074 0.00120
Cu6 0.00148 -0.00025 0.00029
Cu7 -0.00136 0.00101 0.00094
Cu8 0.00461 -0.00199 0.00576
Se1 0.01224 -0.00117 0.00093
Se2 -0.00128 -0.00219 0.00218
Se3 0.00582 0.00017 0.00901
Se4 -0.00419 -0.00214 -0.00139
Se5 -0.00335 -0.00149 -0.00089
Se6 0.00066 0.00290 -0.00211
Se7 0.00274 -0.00375 0.00152
Se8 -0.13953 0.13860 -0.06981
Se9 0.00253 0.00217 -0.00183
Se10 0.00630 -0.00072 -0.00027
Se11 -0.00106 0.00159 0.00251
Se12 -0.00370 -0.00557 -0.00209

O15 moved by -0.00090 0.01497 -0.00001
O1 -0.00379 0.00483 0.00262
O2 0.00273 -0.00049 0.00223
O3 -0.01201 0.00727 -0.00774
O4 0.00258 -0.00067 -0.00198
O5 0.00162 0.00009 0.00136
O6 -0.00029 0.00174 -0.00266
O7 0.01038 0.04557 -0.00036
O8 -0.01290 0.01610 -0.01113
O9 0.00914 -0.00010 0.00148
O10 0.00046 0.00509 0.00311
O11 -0.00164 0.00003 -0.00068
O12 -0.00082 -0.00126 -0.00210
O13 -0.00028 -0.00427 0.00067
O14 -0.00008 0.00110 0.00051
O15 0.11215 -0.41412 0.15858
O16 0.00073 0.00835 0.00428
O17 0.00087 0.01799 0.01053
O18 -0.00175 0.00062 -0.00306
O19 0.00016 0.00148 -0.00194
O20 0.00060 -0.00434 0.00361
O21 0.00090 0.00405 -0.00174
O22 -0.00175 -0.00823 -0.00177
O23 0.00033 0.00394 -0.00208
O24 0.00060 -0.00514 -0.00614
O25 0.00004 0.00136 -0.03693
O26 0.00043 0.00180 -0.00430
O27 -0.00448 -0.00379 0.00428
O28 0.00028 0.00077 0.00132
O29 0.00371 0.00090 0.00386
O30 0.00368 0.00071 -0.00874
O31 0.00111 0.00574 -0.00160
O32 0.00207 0.00249 -0.00166
Mg1 -0.00113 -0.00042 0.00234
Mg2 -0.01134 -0.00206 -0.00684
Mg3 0.00035 0.00218 0.00037
Mg4 0.01379 0.02405 -0.00540
Cu1 0.00053 -0.00796 0.00166
Cu2 -0.00070 0.00324 0.00169
Cu3 -0.00010 -0.00179 -0.00001
Cu4 -0.00158 0.00036 0.00040
Cu5 -0.00010 0.00122 0.00199
Cu6 0.00125 -0.00127 0.00013
Cu7 -0.00132 -0.00193 0.00034
Cu8 0.00618 0.00048 0.00709
Se1 0.00500 0.01286 -0.00100
Se2 -0.00108 -0.00288 0.00337
Se3 0.01136 -0.00256 0.01999
Se4 -0.00171 -0.00761 -0.00110
Se5 -0.00301 -0.00262 -0.00063
Se6 -0.00026 0.00470 -0.00249
Se7 0.00474 -0.00974 0.00228
Se8 -0.14243 0.30881 -0.11924
Se9 0.00068 -0.00087 0.00467
Se10 0.00590 -0.00128 0.00142
Se11 0.00036 0.00022 0.00005
Se12 -0.00017 -0.00477 -0.01292

O15 moved by 0.00090 -0.01497 0.00001
O1 0.00061 -0.00555 -0.00246
O2 0.00192 -0.00088 0.00100
O3 0.00740 -0.00592 0.00451
O4 0.00066 0.00135 0.00179
O5 0.00067 0.00161 0.00186
O6 0.00391 -0.00200 0.00273
O7 -0.00986 -0.04921 -0.00216
O8 0.01188 -0.01624 0.01268
O9 -0.00799 0.00015 -0.00277
O10 -0.00106 0.00038 -0.00087
O11 -0.00198 0.00022 0.00058
O12 -0.00147 -0.00044 -0.00114
O13 -0.00011 0.00014 0.00078
O14 0.00006 -0.00010 0.00022
O15 -0.09962 0.39484 -0.14643
O16 0.00013 -0.00669 -0.00300
O17 0.00086 -0.01614 -0.01259
O18 0.00095 0.00164 0.00220
O19 -0.00365 -0.00559 0.00392
O20 -0.00057 -0.00163 -0.00089
O21 0.00113 -0.00592 0.00146
O22 0.00094 0.00660 0.00058
O23 0.00007 0.00018 0.00061
O24 -0.00059 0.00412 0.00531
O25 -0.00186 -0.00132 0.03399
O26 0.00103 -0.00098 0.00402
O27 0.00304 0.00296 -0.00392
O28 0.00152 -0.00087 0.00143
O29 -0.00297 -0.00315 -0.00307
O30 -0.00544 -0.00292 0.01049
O31 -0.00110 0.00016 -0.00115
O32 0.00142 0.00160 -0.00033
Mg1 0.00112 0.00043 -0.00231
Mg2 0.01122 0.00215 0.00677
Mg3 -0.00035 -0.00219 -0.00034
Mg4 -0.01582 -0.02729 0.00686
Cu1 0.00126 0.00632 0.00021
Cu2 -0.00104 -0.00159 -0.00352
Cu3 0.00021 0.00090 -0.00048
Cu4 -0.00164 -0.00081 -0.00066
Cu5 0.00000 -0.00035 -0.00145
Cu6 0.00195 0.00171 0.00016
Cu7 -0.00084 0.00358 0.00151
Cu8 -0.00401 -0.00222 -0.00895
Se1 -0.00425 -0.01309 -0.00052
Se2 -0.00258 -0.00150 -0.00199
Se3 -0.00527 0.00562 -0.01734
Se4 -0.00483 0.00558 0.00038
Se5 -0.00298 -0.00048 -0.00191
Se6 0.00389 -0.00034 0.00110
Se7 -0.00552 0.00989 -0.00086
Se8 0.13644 -0.28350 0.10696
Se9 0.00208 0.00425 -0.00481
Se10 -0.00792 -0.00198 -0.00371
Se11 0.00157 0.00307 0.00227
Se12 -0.00263 0.00143 0.01324

O15 moved by -0.00003 -0.00075 0.01498
O1 -0.00160 0.00277 0.00101
O2 0.00131 0.00057 0.00208
O3 0.00233 -0.00264 0.00088
O4 0.00079 0.00032 0.00257
O5 0.00037 0.00150 0.00356
O6 0.00224 -0.00092 0.00187
O7 -0.01584 -0.01109 -0.01437
O8 0.00817 -0.01543 0.00735
O9 -0.00220 0.00107 -0.00414
O10 -0.00041 0.00180 -0.00103
O11 -0.00154 0.00033 0.00250
O12 -0.00200 -0.00028 0.00048
O13 -0.00039 -0.00228 0.00268
O14 -0.00051 0.00147 0.00254
O15 -0.05279 0.16771 -0.12899
O16 0.00064 -0.00433 -0.00254
O17 0.00140 0.00202 -0.00444
O18 0.00084 0.00055 0.00328
O19 -0.00377 -0.00551 0.00542
O20 0.00139 0.00327 0.00376
O21 0.00072 -0.00279 -0.00159
O22 0.00078 0.00068 -0.00269
O23 -0.00019 0.00072 0.00183
O24 -0.00135 0.00355 0.00487
O25 0.01438 -0.01603 0.02742
O26 0.00122 -0.00028 0.00409
O27 -0.00023 -0.00039 0.00128
O28 0.00143 -0.00059 0.00144
O29 0.00230 0.00046 0.00168
O30 -0.00779 -0.00754 0.01296
O31 -0.00002 0.00186 -0.00239
O32 0.00180 0.00297 0.00056
Mg1 0.00117 0.00014 -0.00462
Mg2 0.00267 0.00040 0.00668
Mg3 -0.00015 -0.00097 -0.00454
Mg4 -0.00750 -0.01094 0.01327
Cu1 0.00076 0.00074 0.00106
Cu2 -0.00099 -0.00005 -0.00124
Cu3 -0.00008 -0.00026 -0.00137
Cu4 -0.00094 -0.00064 -0.00227
Cu5 0.00013 0.00018 -0.00309
Cu6 0.00162 0.00081 -0.00056
Cu7 -0.00086 0.00110 0.00202
Cu8 -0.00360 -0.00100 -0.00589
Se1 0.00081 -0.00024 0.00335
Se2 -0.00228 -0.00195 -0.00363
Se3 -0.00353 0.00176 -0.01512
Se4 -0.00298 0.00076 0.00199
Se5 -0.00260 -0.00305 -0.00366
Se6 0.00268 0.00148 -0.00387
Se7 -0.00444 0.00769 -0.00006
Se8 0.07406 -0.11856 0.09124
Se9 0.00113 0.00460 -0.00516
Se10 -0.00437 -0.00141 -0.00182
Se11 0.00266 0.00164 -0.00093
Se12 -0.00488 -0.00574 0.00430

O15 moved by 0.00003 0.00075 -0.01498
O1 -0.00162 -0.00351 -0.00083
O2 0.00334 -0.00190 0.00116
O3 -0.00689 0.00393 -0.00403
O4 0.00239 0.00037 -0.00273
O5 0.00190 0.00020 -0.00032
O6 0.00141 0.00065 -0.00175
O7 0.01650 0.00546 0.01221
O8 -0.00921 0.01518 -0.00591
O9 0.00344 -0.00108 0.00286
O10 -0.00018 0.00370 0.00324
O11 -0.00208 -0.00008 -0.00259
O12 -0.00028 -0.00142 -0.00370
O13 0.00000 -0.00186 -0.00120
O14 0.00048 -0.00046 -0.00177
O15 0.05334 -0.17057 0.13013
O16 0.00020 0.00593 0.00376
O17 0.00038 0.00038 0.00264
O18 -0.00162 0.00169 -0.00410
O19 0.00033 0.00153 -0.00352
O20 -0.00130 -0.00906 -0.00100
O21 0.00131 0.00095 0.00126
O22 -0.00163 -0.00232 0.00144
O23 0.00058 0.00341 -0.00329
O24 0.00139 -0.00461 -0.00568
O25 -0.01661 0.01694 -0.03110
O26 0.00024 0.00110 -0.00442
O27 -0.00123 -0.00044 -0.00087
O28 0.00037 0.00049 0.00127
O29 -0.00154 -0.00272 -0.00083
O30 0.00579 0.00506 -0.01085
O31 -0.00002 0.00403 -0.00033
O32 0.00169 0.00115 -0.00254
Mg1 -0.00119 -0.00014 0.00461
Mg2 -0.00261 -0.00036 -0.00663
Mg3 0.00016 0.00099 0.00453
Mg4 0.00726 0.01036 -0.01326
Cu1 0.00097 -0.00237 0.00078
Cu2 -0.00075 0.00170 -0.00070
Cu3 0.00019 -0.00061 0.00085
Cu4 -0.00225 0.00020 0.00198
Cu5 -0.00025 0.00071 0.00363
Cu6 0.00159 -0.00038 0.00082
Cu7 -0.00129 0.00057 -0.00016
Cu8 0.00569 -0.00072 0.00396
Se1 -0.00001 0.00004 -0.00482
Se2 -0.00137 -0.00242 0.00502
Se3 0.00964 0.00136 0.01769
Se4 -0.00360 -0.00282 -0.00263
Se5 -0.00338 -0.00009 0.00112
Se6 0.00095 0.00290 0.00243
Se7 0.00364 -0.00749 0.00152
Se8 -0.06973 0.12558 -0.09066
Se9 0.00163 -0.00120 0.00494
Se10 0.00234 -0.00187 -0.00054
Se11 -0.00071 0.00166 0.00326
Se12 0.00220 0.00228 -0.00436

O16 moved by 0.01500 -0.00001 -0.00001
O1 -0.00187 -0.00015 0.00017
O2 0.00208 0.00047 0.00015
O3 -0.00146 0.00058 -0.00159
O4 0.00161 0.00109 -0.00006
O5 0.00110 0.00069 0.00162
O6 0.00186 -0.00009 -0.00063
O7 0.00136 0.00022 0.00092
O8 -0.02257 -0.01871 -0.01596
O9 0.00044 0.00060 -0.00102
O10 0.01323 0.00178 0.00362
O11 -0.00238 0.00026 -0.00036
O12 -0.00062 -0.00187 -0.00293
O13 -0.00029 -0.00223 0.00068
O14 -0.00018 0.00040 0.00004
O15 -0.00053 0.00123 0.00041
O16 -0.07019 -0.04554 -0.02697
O17 0.00128 0.00014 0.00026
O18 0.00103 0.00235 0.00062
O19 -0.00180 -0.00211 0.00100
O20 -0.00047 -0.00231 0.00143
O21 0.00671 -0.00187 0.00100
O22 -0.00055 -0.00073 -0.00048
O23 0.00035 0.00276 -0.00056
O24 0.00008 -0.00043 -0.00013
O25 -0.00078 0.00004 -0.00054
O26 -0.01421 -0.01172 -0.00939
O27 -0.00081 -0.00045 -0.00017
O28 0.00437 -0.00106 -0.00200
O29 0.00071 -0.00107 0.00073
O30 -0.00040 -0.00031 0.00057
O31 0.00141 0.00076 -0.00593
O32 0.00164 0.00219 -0.00120
Mg1 0.00022 -0.00016 0.00028
Mg2 0.00828 -0.00391 -0.00145
Mg3 -0.00039 0.00031 -0.00045
Mg4 -0.00113 0.00069 0.00084
Cu1 -0.00007 -0.00095 0.00028
Cu2 -0.00128 0.00021 -0.00114
Cu3 -0.00022 -0.00046 -0.00003
Cu4 -0.00160 -0.00034 -0.00011
Cu5 -0.00005 0.00025 0.00026
Cu6 0.00166 0.00019 0.00019
Cu7 -0.00082 0.00030 0.00134
Cu8 0.00138 0.00007 0.00024
Se1 0.00119 -0.00075 -0.00048
Se2 -0.00048 -0.00312 0.00117
Se3 0.00272 0.00170 0.00093
Se4 -0.01278 0.00173 -0.00393
Se5 -0.00208 -0.00189 -0.00007
Se6 0.00214 0.00253 -0.00053
Se7 0.07979 0.08205 0.05790
Se8 0.00226 0.00034 -0.00023
Se9 -0.00009 -0.00052 -0.00076
Se10 -0.00200 -0.00097 -0.00025
Se11 0.00414 -0.00083 0.00373
Se12 -0.00095 -0.00136 -0.00101

O16 moved by -0.01500 0.00001 0.00001
O1 -0.00135 -0.00051 0.00001
O2 0.00258 -0.00186 0.00312
O3 -0.00318 0.00076 -0.00165
O4 0.00163 -0.00041 -0.00011
O5 0.00118 0.00101 0.00160
O6 0.00175 -0.00017 0.00072
O7 -0.00079 -0.00576 -0.00318
O8 0.02140 0.01912 0.01718
O9 0.00071 -0.00062 -0.00029
O10 -0.01385 0.00356 -0.00147
O11 -0.00123 -0.00001 0.00028
O12 -0.00167 0.00016 -0.00034
O13 -0.00010 -0.00190 0.00078
O14 0.00016 0.00063 0.00074
O15 -0.00149 0.00059 -0.00007
O16 0.07312 0.04933 0.02962
O17 0.00052 0.00221 -0.00213
O18 -0.00181 -0.00011 -0.00145
O19 -0.00170 -0.00200 0.00099
O20 0.00051 -0.00360 0.00131
O21 -0.00452 0.00013 -0.00134
O22 -0.00029 -0.00093 -0.00077
O23 0.00004 0.00139 -0.00093
O24 -0.00005 -0.00059 -0.00063
O25 -0.00102 0.00006 -0.00218
O26 0.01572 0.01246 0.00896
O27 -0.00066 -0.00037 0.00050
O28 -0.00262 0.00098 0.00496
O29 0.00009 -0.00116 0.00010
O30 -0.00138 -0.00200 0.00129
O31 -0.00144 0.00511 0.00315
O32 0.00184 0.00190 -0.00077
Mg1 -0.00021 0.00015 -0.00027
Mg2 -0.00833 0.00357 0.00130
Mg3 0.00037 -0.00032 0.00047
Mg4 0.00109 -0.00075 -0.00087
Cu1 0.00180 -0.00069 0.00159
Cu2 -0.00046 0.00145 -0.00071
Cu3 0.00032 -0.00042 -0.00048
Cu4 -0.00161 -0.00011 -0.00017
Cu5 -0.00006 0.00063 0.00026
Cu6 0.00154 0.00026 0.00010
Cu7 -0.00134 0.00137 0.00056
Cu8 0.00079 -0.00179 -0.00211
Se1 -0.00039 0.00057 -0.00095
Se2 -0.00306 -0.00126 0.00038
Se3 0.00327 0.00144 0.00162
Se4 0.00604 -0.00384 0.00327
Se5 -0.00395 -0.00121 -0.00257
Se6 0.00151 0.00185 -0.00085
Se7 -0.08250 -0.08372 -0.05760
Se8 0.00429 0.00175 0.00089
Se9 0.00281 0.00391 0.00054
Se10 0.00005 -0.00230 -0.00207
Se11 -0.00225 0.00413 -0.00150
Se12 -0.00184 -0.00206 0.00120

O16 moved by -0.00090 0.01497 -0.00001
O1 -0.00138 -0.00082 0.00055
O2 0.00570 0.00240 -0.00053
O3 -0.00416 0.00112 -0.00082
O4 0.00150 0.00196 0.00032
O5 0.00074 0.00188 0.00305
O6 0.00204 -0.00082 0.00295
O7 0.01023 0.00940 0.00742
O8 -0.01263 0.03547 0.00413
O9 0.00012 0.00067 -0.00143
O10 -0.01283 0.00279 -0.00003
O11 -0.00094 0.00620 -0.00388
O12 -0.00239 0.00120 0.00231
O13 -0.00029 -0.00076 0.00084
O14 0.00062 -0.00134 -0.00029
O15 -0.00349 0.00826 -0.00462
O16 -0.04658 -0.40643 -0.22987
O17 0.00052 0.00054 -0.00272
O18 -0.00007 0.00288 0.00112
O19 -0.00180 -0.00210 0.00130
O20 -0.00005 0.00400 -0.00285
O21 0.00123 -0.00823 0.00090
O22 -0.00030 0.00257 0.00012
O23 0.00028 -0.00487 0.00157
O24 -0.00025 0.00106 0.00115
O25 -0.00073 0.00088 0.00188
O26 -0.00611 -0.01005 0.03223
O27 -0.00017 0.00026 0.00136
O28 0.00199 -0.00150 -0.00548
O29 0.00020 -0.00137 0.00074
O30 -0.00301 -0.00001 0.00099
O31 -0.00380 0.00521 0.00864
O32 0.00096 0.00190 -0.00119
Mg1 -0.00011 0.00166 -0.00001
Mg2 0.00004 -0.00619 -0.00703
Mg3 0.00146 -0.00019 -0.00232
Mg4 0.00726 0.00008 0.00587
Cu1 0.00070 0.00048 0.00020
Cu2 -0.00133 -0.00171 -0.00068
Cu3 0.00020 0.00019 -0.00083
Cu4 -0.00081 -0.00094 -0.00023
Cu5 -0.00037 -0.00095 -0.00032
Cu6 0.00164 0.00067 -0.00068
Cu7 0.00051 0.00304 -0.00129
Cu8 -0.00080 -0.00562 -0.00276
Se1 0.00004 -0.00287 -0.00022
Se2 -0.01048 -0.00016 -0.01742
Se3 0.00285 0.00089 -0.00130
Se4 -0.00355 0.01056 0.00309
Se5 -0.00079 -0.00005 0.00253
Se6 0.00173 -0.00014 -0.00233
Se7 0.07650 0.37121 0.20001
Se8 0.00113 -0.00877 -0.00075
Se9 0.00225 0.00046 -0.00063
Se10 0.00062 -0.00495 -0.00585
Se11 -0.00195 -0.00674 0.01260
Se12 -0.00190 -0.00230 0.00052

O16 moved by 0.00090 -0.01497 0.00001
O1 -0.00185 0.00015 -0.00035
O2 -0.00119 -0.00380 0.00381
O3 -0.00050 0.00023 -0.00241
O4 0.00176 -0.00126 -0.00048
O5 0.00155 -0.00018 0.00018
O6 0.00158 0.00057 -0.00286
O7 -0.00977 -0.01504 -0.00981
O8 0.01133 -0.03390 -0.00235
O9 0.00105 -0.00076 0.00013
O10 0.01242 0.00278 0.00228
O11 -0.00271 -0.00610 0.00391
O12 0.00010 -0.00289 -0.00554
O13 -0.00009 -0.00338 0.00064
O14 -0.00065 0.00236 0.00106
O15 0.00146 -0.00645 0.00494
O16 0.04075 0.38247 0.21226
O17 0.00127 0.00175 0.00088
O18 -0.00070 -0.00061 -0.00191
O19 -0.00170 -0.00200 0.00070
O20 0.00013 -0.01015 0.00566
O21 0.00069 0.00641 -0.00123
O22 -0.00053 -0.00426 -0.00139
O23 0.00013 0.00901 -0.00299
O24 0.00027 -0.00208 -0.00191
O25 -0.00107 -0.00079 -0.00465
O26 0.00748 0.01061 -0.03260
O27 -0.00130 -0.00110 -0.00101
O28 -0.00019 0.00140 0.00814
O29 0.00059 -0.00087 0.00010
O30 0.00119 -0.00229 0.00086
O31 0.00378 0.00076 -0.01138
O32 0.00254 0.00223 -0.00079
Mg1 0.00009 -0.00167 -0.00003
Mg2 0.00080 0.00465 0.00632
Mg3 -0.00146 0.00019 0.00230
Mg4 -0.00719 -0.00002 -0.00581
Cu1 0.00104 -0.00215 0.00165
Cu2 -0.00039 0.00336 -0.00117
Cu3 -0.00009 -0.00107 0.00030
Cu4 -0.00241 0.00047 -0.00006
Cu5 0.00028 0.00184 0.00084
Cu6 0.00157 -0.00024 0.00095
Cu7 -0.00265 -0.00135 0.00312
Cu8 0.00287 0.00369 0.00084
Se1 0.00073 0.00275 -0.00121
Se2 0.00681 -0.00429 0.01878
Se3 0.00314 0.00223 0.00385
Se4 -0.00297 -0.01271 -0.00370
Se5 -0.00515 -0.00310 -0.00506
Se6 0.00192 0.00452 0.00092
Se7 -0.07119 -0.34458 -0.17908
Se8 0.00543 0.01085 0.00143
Se9 0.00044 0.00293 0.00041
Se10 -0.00256 0.00169 0.00352
Se11 0.00400 0.01030 -0.01063
Se12 -0.00087 -0.00109 -0.00036

O16 moved by -0.00003 -0.00075 0.01498
O1 -0.00162 -0.00074 0.00143
O2 0.00040 -0.00124 0.00046
O3 -0.00504 0.00150 -0.00069
O4 0.00184 0.00058 -0.00020
O5 0.00081 0.00182 0.00342
O6 0.00222 -0.00055 0.00371
O7 0.00567 0.00480 0.00240
O8 -0.01687 0.00196 -0.01240
O9 0.00068 -0.00175 -0.00121
O10 -0.00433 0.00303 -0.00136
O11 -0.00281 -0.00264 0.00068
O12 -0.00316 0.00230 0.00477
O13 -0.00009 -0.00159 0.00213
O14 -0.00005 0.00021 0.00157
O15 -0.00207 0.00411 -0.00256
O16 -0.02628 -0.20629 -0.18445
O17 0.00088 -0.00128 0.00070
O18 -0.00059 0.00187 0.00000
O19 -0.00190 -0.00174 0.00222
O20 0.00005 -0.00216 -0.00236
O21 -0.00102 -0.00186 -0.00233
O22 -0.00028 -0.00023 -0.00129
O23 -0.00017 -0.00226 0.00253
O24 -0.00081 0.00106 0.00200
O25 -0.00061 0.00024 0.00128
O26 0.00988 0.01638 0.03594
O27 -0.00024 -0.00012 0.00275
O28 0.00188 -0.00019 -0.00187
O29 0.00030 -0.00185 0.00256
O30 -0.00112 -0.00070 -0.00017
O31 -0.00535 0.00926 0.01078
O32 0.00189 0.00230 -0.00041
Mg1 -0.00104 0.00082 -0.00372
Mg2 0.00008 -0.00598 0.00425
Mg3 0.00192 -0.00037 -0.00304
Mg4 0.00173 0.00158 0.00467
Cu1 0.00056 -0.00067 -0.00021
Cu2 -0.00059 0.00045 -0.00045
Cu3 0.00033 -0.00003 -0.00218
Cu4 -0.00169 -0.00035 -0.00057
Cu5 0.00031 0.00003 -0.00042
Cu6 0.00172 0.00034 -0.00145
Cu7 0.00122 0.00337 -0.00038
Cu8 0.00099 -0.00125 -0.00078
Se1 -0.00014 0.00105 -0.00123
Se2 -0.01114 0.00009 -0.01569
Se3 0.00331 0.00031 -0.00211
Se4 -0.00450 -0.00145 0.00523
Se5 -0.00113 -0.00193 -0.00123
Se6 0.00117 0.00058 -0.00393
Se7 0.04868 0.18178 0.15127
Se8 0.00237 -0.00367 0.00016
Se9 0.00117 0.00127 0.00096
Se10 0.00108 -0.00450 -0.00628
Se11 0.00256 0.00469 0.00997
Se12 -0.00105 -0.00041 -0.00287

O16 moved by 0.00003 0.00075 -0.01498
O1 -0.00161 0.00008 -0.00125
O2 0.00423 -0.00012 0.00276
O3 0.00043 -0.00017 -0.00254
O4 0.00140 0.00010 0.00002
O5 0.00148 -0.00011 -0.00019
O6 0.00140 0.00029 -0.00364
O7 -0.00511 -0.01037 -0.00465
O8 0.01561 -0.00199 0.01365
O9 0.00048 0.00175 -0.00010
O10 0.00372 0.00249 0.00362
O11 -0.00083 0.00284 -0.00077
O12 0.00084 -0.00393 -0.00790
O13 -0.00030 -0.00254 -0.00068
O14 0.00004 0.00078 -0.00084
O15 0.00006 -0.00229 0.00291
O16 0.02589 0.19936 0.18299
O17 0.00089 0.00363 -0.00257
O18 -0.00022 0.00037 -0.00085
O19 -0.00160 -0.00238 -0.00024
O20 -0.00001 -0.00371 0.00506
O21 0.00306 -0.00001 0.00206
O22 -0.00056 -0.00141 0.00006
O23 0.00056 0.00634 -0.00398
O24 0.00083 -0.00208 -0.00277
O25 -0.00120 -0.00014 -0.00399
O26 -0.00832 -0.01472 -0.03512
O27 -0.00122 -0.00071 -0.00240
O28 -0.00007 0.00010 0.00454
O29 0.00049 -0.00038 -0.00174
O30 -0.00065 -0.00162 0.00203
O31 0.00544 -0.00348 -0.01372
O32 0.00161 0.00180 -0.00159
Mg1 0.00103 -0.00080 0.00374
Mg2 -0.00001 0.00575 -0.00430
Mg3 -0.00190 0.00035 0.00306
Mg4 -0.00176 -0.00157 -0.00473
Cu1 0.00119 -0.00098 0.00207
Cu2 -0.00115 0.00120 -0.00140
Cu3 -0.00023 -0.00085 0.00168
Cu4 -0.00152 -0.00010 0.00030
Cu5 -0.00041 0.00085 0.00095
Cu6 0.00149 0.00011 0.00173
Cu7 -0.00346 -0.00172 0.00231
Cu8 0.00117 -0.00048 -0.00110
Se1 0.00095 -0.00126 -0.00021
Se2 0.00736 -0.00443 0.01698
Se3 0.00266 0.00283 0.00466
Se4 -0.00203 -0.00057 -0.00592
Se5 -0.00484 -0.00118 -0.00126
Se6 0.00248 0.00377 0.00254
Se7 -0.04819 -0.17324 -0.14819
Se8 0.00418 0.00574 0.00047
Se9 0.00157 0.00214 -0.00113
Se10 -0.00303 0.00122 0.00394
Se11 -0.00059 -0.00154 -0.00738
Se12 -0.00172 -0.00302 0.00305

O17 moved by 0.01500 -0.00001 -0.00001
O1 0.01863 -0.00098 -0.03041
O2 0.00193 -0.00045 0.00131
O3 -0.00963 0.00400 -0.00052
O4 0.00184 0.00017 -0.00044
O5 0.00173 0.00130 0.00141
O6 0.00398 0.00006 0.00124
O7 0.00045 -0.00237 -0.00071
O8 -0.00040 0.00030 0.00344
O9 0.01551 -0.00998 0.00003
O10 0.00024 0.00383 0.00128
O11 -0.00187 0.00021 -0.00057
O12 -0.00119 -0.00064 -0.00293
O13 0.00044 -0.00134 0.00058
O14 -0.00023 0.00017 0.00015
O15 -0.00254 0.00078 0.00066
O16 0.00080 0.00047 0.00061
O17 -0.12151 -0.06246 0.08825
O18 -0.00071 0.00109 -0.00101
O19 -0.00210 -0.00260 0.00046
O20 0.00011 -0.00304 0.00104
O21 0.00321 0.00376 -0.00664
O22 0.00007 -0.00287 -0.00096
O23 0.00064 0.00209 -0.00196
O24 -0.00015 -0.00084 -0.00084
O25 -0.00193 0.00231 0.00005
O26 0.00075 0.00037 -0.00124
O27 -0.00101 -0.00090 0.00373
O28 0.00074 0.00044 -0.00098
O29 -0.01542 -0.01477 0.01259
O30 -0.00070 -0.00146 -0.00036
O31 0.00238 0.00342 -0.00057
O32 0.00211 0.00245 -0.00138
Mg1 -0.00072 0.00017 0.00057
Mg2 -0.00080 0.00023 0.00008
Mg3 0.00035 0.00045 0.00038
Mg4 0.01013 -0.00724 -0.01186
Cu1 0.02981 0.03420 0.01005
Cu2 -0.00074 0.00088 -0.00078
Cu3 0.00142 0.00075 0.00020
Cu4 -0.00165 -0.00029 0.00005
Cu5 0.00000 0.00036 0.00064
Cu6 0.00237 0.00386 0.00230
Cu7 -0.00299 0.00003 -0.00087
Cu8 0.00107 -0.00112 -0.00086
Se1 -0.00362 0.00487 -0.00559
Se2 -0.00248 -0.00222 0.00303
Se3 0.00416 0.00221 0.00152
Se4 -0.00195 -0.00540 0.00256
Se5 -0.00245 -0.00197 0.00026
Se6 -0.00040 0.00015 -0.00231
Se7 -0.00211 0.00069 0.00095
Se8 0.00391 0.00133 -0.00199
Se9 0.00114 0.00179 0.00125
Se10 -0.00241 -0.00288 -0.00261
Se11 0.00125 0.00178 0.00179
Se12 0.07053 0.04485 -0.06401

O17 moved by -0.01500 0.00001 0.00001
O1 -0.02137 0.00025 0.02967
O2 0.00272 -0.00089 0.00192
O3 0.00498 -0.00287 -0.00279
O4 0.00138 0.00049 0.00026
O5 0.00059 0.00039 0.00181
O6 -0.00036 -0.00031 -0.00115
O7 0.00013 -0.00314 -0.00152
O8 -0.00078 -0.00026 -0.00213
O9 -0.01469 0.01023 -0.00128
O10 -0.00083 0.00166 0.00096
O11 -0.00175 0.00005 0.00048
O12 -0.00110 -0.00106 -0.00030
O13 -0.00083 -0.00277 0.00088
O14 0.00021 0.00085 0.00063
O15 0.00049 0.00100 -0.00035
O16 0.00004 0.00118 0.00065
O17 0.12288 0.06382 -0.08782
O18 -0.00009 0.00115 0.00018
O19 -0.00138 -0.00148 0.00155
O20 -0.00008 -0.00285 0.00169
O21 -0.00124 -0.00565 0.00648
O22 -0.00091 0.00127 -0.00029
O23 -0.00024 0.00203 0.00049
O24 0.00017 -0.00016 0.00009
O25 0.00013 -0.00221 -0.00277
O26 0.00071 0.00046 0.00091
O27 -0.00043 0.00008 -0.00343
O28 0.00106 -0.00054 0.00373
O29 0.01609 0.01236 -0.01172
O30 -0.00109 -0.00087 0.00222
O31 -0.00242 0.00248 -0.00215
O32 0.00139 0.00167 -0.00060
Mg1 0.00072 -0.00018 -0.00058
Mg2 0.00081 -0.00024 -0.00009
Mg3 -0.00034 -0.00043 -0.00042
Mg4 -0.01000 0.00741 0.01231
Cu1 -0.02771 -0.03620 -0.00816
Cu2 -0.00100 0.00077 -0.00107
Cu3 -0.00130 -0.00161 -0.00072
Cu4 -0.00156 -0.00015 -0.00033
Cu5 -0.00010 0.00052 -0.00013
Cu6 0.00086 -0.00331 -0.00209
Cu7 0.00090 0.00165 0.00274
Cu8 0.00109 -0.00056 -0.00101
Se1 0.00439 -0.00512 0.00417
Se2 -0.00117 -0.00214 -0.00164
Se3 0.00181 0.00088 0.00103
Se4 -0.00463 0.00337 -0.00326
Se5 -0.00353 -0.00116 -0.00282
Se6 0.00403 0.00422 0.00097
Se7 0.00132 -0.00052 0.00048
Se8 0.00264 0.00075 0.00265
Se9 0.00163 0.00163 -0.00144
Se10 0.00051 -0.00040 0.00031
Se11 0.00069 0.00148 0.00053
Se12 -0.07342 -0.04698 0.06230

O17 moved by -0.00090 0.01497 -0.00001
O1 -0.00941 -0.03233 0.01378
O2 0.00185 -0.00013 0.00143
O3 -0.00630 -0.00242 -0.00146
O4 0.00150 0.00010 -0.00014
O5 0.00169 0.00065 0.00077
O6 0.00356 0.00123 0.00056
O7 0.00235 0.00350 -0.00077
O8 0.00095 -0.00278 0.00210
O9 -0.00449 -0.00030 0.00068
O10 0.00040 0.00401 0.00124
O11 -0.00182 0.00054 -0.00024
O12 -0.00017 -0.00178 -0.00264
O13 0.00029 -0.00024 0.00033
O14 -0.00036 -0.00053 -0.00007
O15 -0.00244 0.01817 0.00190
O16 -0.00063 0.00018 -0.00186
O17 -0.05426 -0.24330 0.03348
O18 -0.00054 0.00085 -0.00071
O19 -0.00111 0.00058 0.00114
O20 0.00010 -0.00232 0.00169
O21 0.00369 0.00078 -0.00594
O22 0.00040 0.00050 -0.00009
O23 0.00002 0.00127 0.00013
O24 -0.00035 0.00110 -0.00094
O25 -0.00278 0.00450 -0.00266
O26 0.00085 0.00018 -0.00109
O27 -0.00093 -0.00007 -0.00026
O28 0.00100 0.00030 -0.00088
O29 -0.01219 -0.01588 -0.00782
O30 -0.00120 -0.00157 0.00177
O31 0.00173 0.00593 -0.00025
O32 0.00216 0.00265 -0.00121
Mg1 0.00015 -0.00129 -0.00051
Mg2 -0.00062 -0.00223 0.00004
Mg3 0.00013 -0.00021 0.00319
Mg4 -0.00969 0.02596 0.02070
Cu1 0.03671 0.10963 0.02977
Cu2 -0.00081 0.00045 -0.00109
Cu3 0.00377 0.00286 0.00116
Cu4 -0.00161 -0.00046 -0.00005
Cu5 -0.00009 0.00034 0.00049
Cu6 0.00250 0.00278 0.00264
Cu7 -0.00178 0.00119 0.00034
Cu8 0.00064 -0.00069 -0.00166
Se1 -0.00248 -0.00113 -0.00069
Se2 -0.00217 -0.00044 0.00155
Se3 0.00357 -0.00267 0.00368
Se4 -0.00321 -0.00541 0.00344
Se5 -0.00300 -0.00196 -0.00007
Se6 0.00054 0.00123 0.00016
Se7 -0.00114 0.00330 0.00323
Se8 0.00507 -0.00870 0.00224
Se9 0.00172 0.00279 0.00001
Se10 0.00016 -0.00437 -0.00221
Se11 0.00138 0.00096 0.00125
Se12 0.04668 0.13468 -0.09962

O17 moved by 0.00090 -0.01497 0.00001
O1 0.00629 0.03111 -0.01339
O2 0.00279 -0.00120 0.00181
O3 0.00146 0.00356 -0.00191
O4 0.00173 0.00056 -0.00005
O5 0.00065 0.00102 0.00244
O6 0.00004 -0.00150 -0.00047
O7 -0.00173 -0.00892 -0.00145
O8 -0.00217 0.00280 -0.00089
O9 0.00565 0.00019 -0.00193
O10 -0.00098 0.00151 0.00098
O11 -0.00180 -0.00027 0.00014
O12 -0.00210 0.00005 -0.00060
O13 -0.00065 -0.00383 0.00112
O14 0.00033 0.00154 0.00083
O15 0.00039 -0.01578 -0.00138
O16 0.00148 0.00148 0.00312
O17 0.05782 0.25203 -0.02805
O18 -0.00026 0.00138 -0.00013
O19 -0.00237 -0.00469 0.00081
O20 -0.00007 -0.00357 0.00104
O21 -0.00169 -0.00262 0.00566
O22 -0.00123 -0.00213 -0.00116
O23 0.00037 0.00285 -0.00159
O24 0.00034 -0.00207 0.00016
O25 0.00098 -0.00443 -0.00006
O26 0.00061 0.00066 0.00072
O27 -0.00053 -0.00075 0.00063
O28 0.00081 -0.00040 0.00359
O29 0.01277 0.01339 0.00871
O30 -0.00059 -0.00076 0.00007
O31 -0.00176 -0.00004 -0.00247
O32 0.00134 0.00147 -0.00078
Mg1 -0.00015 0.00126 0.00051
Mg2 0.00059 0.00221 -0.00005
Mg3 -0.00011 0.00023 -0.00317
Mg4 0.00920 -0.02569 -0.01953
Cu1 -0.03865 -0.12033 -0.03118
Cu2 -0.00092 0.00120 -0.00077
Cu3 -0.00364 -0.00367 -0.00165
Cu4 -0.00160 0.00002 -0.00022
Cu5 -0.00001 0.00054 0.00003
Cu6 0.00072 -0.00228 -0.00224
Cu7 -0.00029 0.00047 0.00151
Cu8 0.00151 -0.00098 -0.00022
Se1 0.00319 0.00098 -0.00081
Se2 -0.00149 -0.00390 -0.00014
Se3 0.00243 0.00571 -0.00115
Se4 -0.00337 0.00335 -0.00406
Se5 -0.00298 -0.00118 -0.00246
Se6 0.00301 0.00312 -0.00154
Se7 0.00036 -0.00316 -0.00178
Se8 0.00154 0.01063 -0.00148
Se9 0.00105 0.00063 -0.00017
Se10 -0.00215 0.00105 -0.00013
Se11 0.00057 0.00230 0.00108
Se12 -0.04677 -0.13512 0.09406

O17 moved by -0.00003 -0.00075 0.01498
O1 -0.02760 0.00469 0.02223
O2 0.00269 -0.00103 0.00266
O3 -0.00151 0.00369 -0.00957
O4 0.00135 0.00074 0.00111
O5 0.00363 -0.00114 0.00270
O6 0.00093 0.00155 -0.00041
O7 0.00028 -0.00214 -0.00242
O8 0.00821 0.00184 0.01324
O9 -0.00787 0.00466 -0.00472
O10 -0.00144 0.00039 0.00045
O11 -0.00156 -0.00020 0.00168
O12 -0.00357 -0.00011 0.00236
O13 -0.00093 -0.00382 0.00157
O14 -0.00026 0.00359 0.00455
O15 -0.00216 0.01154 -0.00292
O16 0.00167 -0.00089 0.00230
O17 0.08895 0.04331 -0.32485
O18 0.00032 0.00103 0.00208
O19 -0.00098 -0.00085 0.00158
O20 -0.00023 -0.00294 0.00196
O21 -0.00529 -0.01106 0.01168
O22 -0.00082 -0.00085 -0.00176
O23 -0.00013 0.00146 0.00193
O24 -0.00017 -0.00218 0.00089
O25 -0.00015 -0.00179 -0.00626
O26 0.00087 -0.00067 0.00743
O27 0.00025 -0.00028 -0.00431
O28 0.00135 -0.00119 0.00836
O29 0.00764 -0.01178 0.04037
O30 -0.00217 -0.00036 0.00391
O31 -0.00065 0.00291 -0.00464
O32 0.00148 0.00225 0.00039
Mg1 0.00036 -0.00048 -0.00273
Mg2 -0.00037 0.00120 0.00199
Mg3 -0.00004 0.00304 -0.01073
Mg4 -0.00942 0.01445 0.02995
Cu1 0.01347 0.03752 0.03642
Cu2 -0.00092 0.00057 -0.00134
Cu3 -0.00168 -0.00413 -0.00096
Cu4 -0.00146 -0.00029 -0.00099
Cu5 -0.00004 0.00063 -0.00117
Cu6 -0.00017 -0.00232 -0.00105
Cu7 0.00346 0.00146 0.00481
Cu8 0.00097 -0.00293 -0.00162
Se1 0.00018 -0.00358 0.00399
Se2 -0.00217 -0.00330 -0.00713
Se3 0.00237 0.00079 0.00314
Se4 -0.00460 0.00900 -0.00733
Se5 -0.00337 -0.00313 -0.00787
Se6 0.00276 0.00655 0.00145
Se7 -0.00295 0.00530 -0.00628
Se8 0.00497 -0.00236 0.00819
Se9 0.00155 0.00146 -0.00386
Se10 -0.00047 -0.00263 0.00233
Se11 0.00067 0.00217 -0.00093
Se12 -0.06521 -0.09935 0.18816

O17 moved by 0.00003 0.00075 -0.01498
O1 0.02530 -0.00547 -0.02261
O2 0.00196 -0.00031 0.00057
O3 -0.00325 -0.00247 0.00632
O4 0.00188 -0.00007 -0.00130
O5 -0.00141 0.00288 0.00054
O6 0.00270 -0.00182 0.00052
O7 0.00030 -0.00335 0.00018
O8 -0.00923 -0.00172 -0.01173
O9 0.00914 -0.00477 0.00339
O10 0.00084 0.00509 0.00176
O11 -0.00206 0.00046 -0.00176
O12 0.00130 -0.00159 -0.00560
O13 0.00055 -0.00028 -0.00010
O14 0.00023 -0.00261 -0.00382
O15 0.00011 -0.00975 0.00318
O16 -0.00082 0.00250 -0.00105
O17 -0.09354 -0.05416 0.33573
O18 -0.00111 0.00121 -0.00291
O19 -0.00251 -0.00324 0.00043
O20 0.00026 -0.00296 0.00075
O21 0.00713 0.00911 -0.01176
O22 -0.00002 -0.00082 0.00049
O23 0.00052 0.00264 -0.00338
O24 0.00019 0.00123 -0.00162
O25 -0.00165 0.00186 0.00357
O26 0.00059 0.00148 -0.00775
O27 -0.00172 -0.00054 0.00472
O28 0.00046 0.00108 -0.00562
O29 -0.00718 0.01023 -0.04119
O30 0.00037 -0.00195 -0.00205
O31 0.00064 0.00303 0.00192
O32 0.00201 0.00184 -0.00237
Mg1 -0.00035 0.00048 0.00270
Mg2 0.00038 -0.00119 -0.00195
Mg3 0.00003 -0.00309 0.01082
Mg4 0.00793 -0.01242 -0.02725
Cu1 -0.01160 -0.03899 -0.03391
Cu2 -0.00082 0.00108 -0.00051
Cu3 0.00186 0.00339 0.00042
Cu4 -0.00174 -0.00016 0.00071
Cu5 -0.00006 0.00025 0.00168
Cu6 0.00345 0.00292 0.00130
Cu7 -0.00561 0.00021 -0.00292
Cu8 0.00120 0.00123 -0.00024
Se1 0.00060 0.00345 -0.00549
Se2 -0.00149 -0.00105 0.00851
Se3 0.00360 0.00226 -0.00067
Se4 -0.00197 -0.01099 0.00666
Se5 -0.00262 0.00003 0.00533
Se6 0.00089 -0.00223 -0.00290
Se7 0.00213 -0.00508 0.00770
Se8 0.00158 0.00445 -0.00753
Se9 0.00123 0.00195 0.00368
Se10 -0.00146 -0.00068 -0.00468
Se11 0.00127 0.00111 0.00325
Se12 0.06960 0.10632 -0.20217

O18 moved by 0.01500 -0.00001 -0.00001
O1 -0.00162 -0.00030 0.00056
O2 0.00312 0.00173 0.00128
O3 -0.00279 0.00089 -0.00123
O4 0.03279 -0.01421 0.00920
O5 0.00477 0.00069 -0.00367
O6 0.00198 -0.00018 0.00005
O7 0.00069 -0.00234 -0.00061
O8 0.00216 -0.00088 -0.00040
O9 0.00130 -0.00007 0.00030
O10 -0.00024 0.00367 0.00127
O11 -0.00539 -0.00057 0.00153
O12 0.01703 -0.01098 0.00529
O13 0.00023 -0.00249 -0.00046
O14 -0.00109 0.00099 -0.00083
O15 -0.00147 -0.00044 0.00130
O16 0.00182 0.00118 0.00045
O17 0.00059 0.00101 -0.00023
O18 -0.27176 -0.07900 -0.14963
O19 -0.00095 -0.00065 0.00101
O20 0.00108 -0.00382 0.00005
O21 -0.00037 0.00229 0.00191
O22 -0.00011 -0.00100 -0.00074
O23 0.00093 -0.00077 -0.00111
O24 -0.00042 0.00683 0.01154
O25 -0.00100 0.00010 0.00213
O26 0.00467 -0.00173 -0.00553
O27 -0.00056 -0.00051 -0.00021
O28 0.00006 0.00095 0.00024
O29 0.00020 -0.00149 0.00137
O30 -0.01643 -0.01437 0.00750
O31 -0.00009 0.00303 -0.00108
O32 0.00128 0.00142 -0.00101
Mg1 -0.00134 0.00095 0.00039
Mg2 -0.00031 -0.00027 -0.00043
Mg3 0.00712 0.00344 -0.00510
Mg4 0.00220 -0.00153 -0.00296
Cu1 0.00096 -0.00093 0.00076
Cu2 -0.00065 0.00147 0.00073
Cu3 0.00021 -0.00040 -0.00015
Cu4 -0.00039 0.00418 0.00042
Cu5 0.04750 0.04808 -0.00006
Cu6 0.00167 0.00025 -0.00026
Cu7 -0.00121 0.00068 0.00055
Cu8 -0.00029 -0.00057 -0.00183
Se1 -0.00052 0.00044 -0.00076
Se2 -0.00947 0.00328 0.00570
Se3 0.00467 -0.00266 -0.00136
Se4 -0.00182 -0.00375 0.00050
Se5 -0.00139 0.00067 -0.00083
Se6 -0.00055 0.00272 0.00053
Se7 -0.00617 0.00031 0.00551
Se8 0.00343 0.00191 -0.00135
Se9 0.18865 0.05281 0.12045
Se10 -0.00060 -0.00149 -0.00126
Se11 -0.00056 0.00305 0.00162
Se12 -0.00156 -0.00164 -0.00103

O18 moved by -0.01500 0.00001 0.00001
O1 -0.00161 -0.00037 -0.00038
O2 0.00152 -0.00310 0.00199
O3 -0.00185 0.00044 -0.00201
O4 -0.03113 0.01549 -0.00994
O5 -0.00244 0.00100 0.00694
O6 0.00164 -0.00008 0.00004
O7 -0.00011 -0.00316 -0.00163
O8 -0.00335 0.00093 0.00168
O9 -0.00016 0.00004 -0.00163
O10 -0.00035 0.00180 0.00096
O11 0.00180 0.00114 -0.00158
O12 -0.01918 0.00915 -0.00830
O13 -0.00063 -0.00165 0.00194
O14 0.00111 0.00017 0.00156
O15 -0.00056 0.00231 -0.00102
O16 -0.00102 0.00039 0.00077
O17 0.00121 0.00132 -0.00165
O18 0.28226 0.08051 0.16225
O19 -0.00256 -0.00348 0.00097
O20 -0.00106 -0.00205 0.00268
O21 0.00245 -0.00422 -0.00226
O22 -0.00073 -0.00065 -0.00052
O23 -0.00056 0.00487 -0.00035
O24 0.00042 -0.00789 -0.01232
O25 -0.00081 0.00000 -0.00489
O26 -0.00321 0.00250 0.00524
O27 -0.00090 -0.00031 0.00053
O28 0.00176 -0.00103 0.00256
O29 0.00058 -0.00074 -0.00057
O30 0.01509 0.01248 -0.00590
O31 0.00006 0.00287 -0.00165
O32 0.00222 0.00274 -0.00095
Mg1 0.00134 -0.00094 -0.00039
Mg2 0.00031 0.00029 0.00044
Mg3 -0.00700 -0.00329 0.00482
Mg4 -0.00222 0.00155 0.00304
Cu1 0.00077 -0.00072 0.00110
Cu2 -0.00114 0.00001 -0.00256
Cu3 -0.00012 -0.00048 -0.00035
Cu4 -0.00286 -0.00483 -0.00078
Cu5 -0.04553 -0.04397 0.00094
Cu6 0.00154 0.00020 0.00054
Cu7 -0.00095 0.00100 0.00133
Cu8 0.00249 -0.00115 0.00003
Se1 0.00132 -0.00064 -0.00064
Se2 0.00590 -0.00762 -0.00440
Se3 0.00131 0.00586 0.00399
Se4 -0.00477 0.00178 -0.00123
Se5 -0.00459 -0.00388 -0.00178
Se6 0.00421 0.00167 -0.00191
Se7 0.00549 -0.00007 -0.00408
Se8 0.00315 0.00013 0.00204
Se9 -0.19855 -0.05296 -0.13360
Se10 -0.00135 -0.00177 -0.00106
Se11 0.00256 0.00023 0.00069
Se12 -0.00120 -0.00178 0.00123

O18 moved by -0.00090 0.01497 -0.00001
O1 -0.00168 -0.00045 -0.00015
O2 0.00300 0.00435 0.00106
O3 -0.00284 0.00113 -0.00162
O4 -0.01597 -0.01817 -0.01386
O5 0.00173 -0.00130 0.00093
O6 0.00189 0.00041 -0.00041
O7 0.00075 -0.00201 -0.00123
O8 0.00224 -0.00289 0.00169
O9 0.00047 -0.00066 -0.00104
O10 0.00028 0.00485 0.00141
O11 0.00023 -0.00319 0.00289
O12 -0.00784 -0.00036 -0.00540
O13 -0.00015 -0.00266 0.00101
O14 0.00076 0.01276 -0.00241
O15 -0.00100 0.00049 -0.00051
O16 0.00155 0.00260 0.00147
O17 0.00089 0.00091 -0.00108
O18 -0.06643 -0.14055 0.02312
O19 -0.00112 -0.00084 0.00093
O20 0.00039 -0.00119 0.00055
O21 -0.00024 0.00083 0.00140
O22 -0.00040 -0.00106 -0.00137
O23 0.00052 0.00411 -0.00112
O24 0.00164 0.00240 0.00867
O25 -0.00084 0.00018 -0.00029
O26 -0.00203 0.00213 0.00135
O27 -0.00075 -0.00046 -0.00049
O28 0.00067 0.00112 0.00260
O29 0.00003 -0.00138 -0.00059
O30 -0.01344 -0.01576 -0.01136
O31 -0.00003 0.00333 -0.00135
O32 0.00340 0.00654 -0.00046
Mg1 -0.00046 -0.00158 -0.00074
Mg2 -0.00032 -0.00145 0.00034
Mg3 0.00165 0.01447 -0.01664
Mg4 -0.00085 0.00210 0.00005
Cu1 0.00091 -0.00108 0.00097
Cu2 -0.00143 0.00245 -0.00387
Cu3 -0.00015 -0.00060 0.00086
Cu4 -0.00144 0.00079 -0.00081
Cu5 0.05391 0.08198 -0.00252
Cu6 0.00155 -0.00016 0.00027
Cu7 -0.00116 0.00100 0.00091
Cu8 0.00140 -0.00011 -0.00035
Se1 0.00004 0.00057 0.00018
Se2 -0.00096 -0.00442 0.00123
Se3 0.00404 -0.00182 -0.00045
Se4 -0.00240 -0.00543 -0.00229
Se5 -0.00253 -0.01163 -0.00497
Se6 0.00172 0.00373 -0.00028
Se7 -0.00248 0.00153 -0.00119
Se8 0.00331 0.00046 0.00135
Se9 0.04222 0.06805 0.02293
Se10 -0.00051 -0.00210 -0.00088
Se11 -0.00070 -0.00086 0.00086
Se12 -0.00106 -0.00107 0.00069

O18 moved by 0.00090 -0.01497 0.00001
O1 -0.00155 -0.00021 0.00033
O2 0.00166 -0.00564 0.00215
O3 -0.00180 0.00021 -0.00162
O4 0.01913 0.01886 0.01389
O5 0.00059 0.00300 0.00226
O6 0.00172 -0.00068 0.00051
O7 -0.00017 -0.00350 -0.00101
O8 -0.00343 0.00298 -0.00040
O9 0.00068 0.00064 -0.00026
O10 -0.00088 0.00062 0.00081
O11 -0.00357 0.00361 -0.00292
O12 0.00555 -0.00130 0.00222
O13 -0.00024 -0.00148 0.00045
O14 -0.00084 -0.01199 0.00332
O15 -0.00103 0.00135 0.00082
O16 -0.00074 -0.00099 -0.00024
O17 0.00091 0.00142 -0.00078
O18 0.05979 0.13837 -0.02555
O19 -0.00239 -0.00329 0.00106
O20 -0.00036 -0.00474 0.00216
O21 0.00228 -0.00267 -0.00172
O22 -0.00044 -0.00059 0.00012
O23 -0.00013 0.00001 -0.00034
O24 -0.00156 -0.00344 -0.00944
O25 -0.00097 -0.00008 -0.00246
O26 0.00355 -0.00132 -0.00168
O27 -0.00071 -0.00037 0.00082
O28 0.00111 -0.00124 0.00007
O29 0.00077 -0.00084 0.00142
O30 0.01181 0.01353 0.01305
O31 0.00000 0.00257 -0.00138
O32 0.00007 -0.00244 -0.00152
Mg1 0.00047 0.00159 0.00071
Mg2 0.00032 0.00146 -0.00034
Mg3 -0.00166 -0.01426 0.01710
Mg4 0.00086 -0.00213 -0.00006
Cu1 0.00082 -0.00057 0.00088
Cu2 -0.00026 -0.00084 0.00198
Cu3 0.00026 -0.00029 -0.00140
Cu4 -0.00175 -0.00125 0.00059
Cu5 -0.04962 -0.07701 0.00326
Cu6 0.00165 0.00061 0.00001
Cu7 -0.00100 0.00067 0.00096
Cu8 0.00075 -0.00158 -0.00151
Se1 0.00076 -0.00076 -0.00161
Se2 -0.00265 0.00001 0.00011
Se3 0.00194 0.00501 0.00303
Se4 -0.00417 0.00340 0.00168
Se5 -0.00346 0.00864 0.00246
Se6 0.00193 0.00066 -0.00111
Se7 0.00177 -0.00136 0.00265
Se8 0.00326 0.00161 -0.00066
Se9 -0.03849 -0.06457 -0.02246
Se10 -0.00144 -0.00116 -0.00145
Se11 0.00261 0.00413 0.00153
Se12 -0.00172 -0.00236 -0.00051

O18 moved by -0.00003 -0.00075 0.01498
O1 -0.00156 -0.00055 0.00092
O2 0.00188 -0.00271 0.00105
O3 -0.00270 0.00082 -0.00052
O4 0.01124 -0.01465 -0.01290
O5 -0.01019 0.00343 0.01011
O6 0.00207 -0.00023 0.00074
O7 0.00071 -0.00260 0.00037
O8 -0.00177 0.00202 0.00116
O9 0.00275 0.00002 0.00280
O10 -0.00019 0.00249 0.00142
O11 -0.00373 -0.00069 -0.00778
O12 0.01746 -0.01058 0.00045
O13 0.00063 0.00111 -0.00107
O14 -0.00025 -0.01084 -0.00092
O15 -0.00140 -0.00170 0.00374
O16 0.00139 0.00231 0.00109
O17 0.00030 0.00085 0.00156
O18 -0.14632 0.02590 -0.27153
O19 -0.00042 0.00084 0.00107
O20 -0.00002 -0.00418 0.00125
O21 0.00035 0.00239 0.00120
O22 -0.00011 -0.00047 0.00158
O23 0.00069 -0.00059 -0.00189
O24 0.00264 0.01374 0.01764
O25 -0.00113 -0.00013 0.00641
O26 0.00006 0.00088 -0.00822
O27 -0.00077 -0.00053 0.00566
O28 -0.00021 0.00156 -0.00297
O29 0.00139 -0.00206 0.00401
O30 0.01161 -0.00771 0.04108
O31 -0.00030 0.00323 -0.00009
O32 0.00071 -0.00006 -0.00248
Mg1 -0.00033 0.00012 0.00220
Mg2 0.00002 0.00012 -0.00200
Mg3 -0.00251 -0.01628 0.04872
Mg4 0.00388 -0.00499 -0.00866
Cu1 0.00088 -0.00084 0.00038
Cu2 0.00034 0.00469 0.00145
Cu3 0.00038 0.00032 -0.00119
Cu4 0.00049 0.00065 0.00240
Cu5 -0.00380 -0.01131 0.01562
Cu6 0.00162 0.00019 -0.00032
Cu7 -0.00120 0.00044 -0.00006
Cu8 0.00091 -0.00065 -0.00073
Se1 0.00015 0.00125 -0.00631
Se2 -0.00533 0.00484 0.01060
Se3 0.00525 -0.00655 -0.00646
Se4 -0.00307 -0.00240 0.00149
Se5 -0.00360 0.00473 0.00704
Se6 0.00212 -0.00477 -0.00429
Se7 -0.00254 -0.00369 0.00527
Se8 0.00377 0.00349 -0.00627
Se9 0.11855 0.02983 0.14883
Se10 -0.00066 -0.00194 -0.00278
Se11 0.00230 0.00291 0.00365
Se12 -0.00239 -0.00143 -0.00353

O18 moved by 0.00003 0.00075 -0.01498
O1 -0.00166 -0.00013 -0.00073
O2 0.00276 0.00131 0.00219
O3 -0.00195 0.00053 -0.00271
O4 -0.00787 0.01544 0.01302
O5 0.01233 -0.00174 -0.00677
O6 0.00155 -0.00003 -0.00065
O7 -0.00011 -0.00288 -0.00258
O8 0.00064 -0.00196 0.00016
O9 -0.00161 -0.00007 -0.00412
O10 -0.00039 0.00301 0.00082
O11 0.00016 0.00103 0.00758
O12 -0.01950 0.00874 -0.00366
O13 -0.00101 -0.00519 0.00250
O14 0.00022 0.01182 0.00162
O15 -0.00061 0.00355 -0.00343
O16 -0.00056 -0.00066 0.00017
O17 0.00149 0.00147 -0.00340
O18 0.15641 -0.01862 0.27160
O19 -0.00305 -0.00490 0.00090
O20 0.00005 -0.00176 0.00151
O21 0.00170 -0.00425 -0.00147
O22 -0.00074 -0.00117 -0.00282
O23 -0.00029 0.00468 0.00040
O24 -0.00248 -0.01449 -0.01801
O25 -0.00068 0.00023 -0.00907
O26 0.00135 -0.00004 0.00784
O27 -0.00069 -0.00030 -0.00530
O28 0.00201 -0.00162 0.00570
O29 -0.00059 -0.00019 -0.00314
O30 -0.01413 0.00576 -0.04093
O31 0.00027 0.00268 -0.00263
O32 0.00278 0.00416 0.00049
Mg1 0.00032 -0.00012 -0.00215
Mg2 -0.00002 -0.00012 0.00196
Mg3 0.00265 0.01404 -0.04316
Mg4 -0.00393 0.00507 0.00869
Cu1 0.00086 -0.00081 0.00147
Cu2 -0.00216 -0.00312 -0.00334
Cu3 -0.00027 -0.00119 0.00068
Cu4 -0.00371 -0.00117 -0.00268
Cu5 0.00308 0.01116 -0.01457
Cu6 0.00158 0.00025 0.00059
Cu7 -0.00097 0.00125 0.00192
Cu8 0.00125 -0.00102 -0.00118
Se1 0.00066 -0.00144 0.00487
Se2 0.00172 -0.00915 -0.00910
Se3 0.00075 0.00960 0.00896
Se4 -0.00351 0.00034 -0.00220
Se5 -0.00237 -0.00783 -0.00954
Se6 0.00152 0.00908 0.00290
Se7 0.00177 0.00387 -0.00384
Se8 0.00281 -0.00146 0.00691
Se9 -0.12582 -0.02873 -0.15508
Se10 -0.00128 -0.00134 0.00045
Se11 -0.00033 0.00040 -0.00131
Se12 -0.00040 -0.00198 0.00369

O19 moved by 0.01500 -0.00001 -0.00001
O1 -0.00816 0.00468 0.00259
O2 0.00141 -0.00108 0.00093
O3 0.00323 -0.00319 -0.00136
O4 0.00217 0.00020 -0.00034
O5 0.00274 0.00002 0.00210
O6 0.01583 0.00384 0.00768
O7 -0.00126 -0.00541 -0.00326
O8 -0.00116 0.00105 0.00020
O9 -0.00029 0.00092 -0.00088
O10 -0.00033 0.00230 0.00093
O11 -0.00174 -0.00110 -0.00750
O12 -0.00429 0.00249 0.00007
O13 0.01286 -0.01430 0.00239
O14 0.00013 0.00088 -0.00034
O15 -0.00092 0.00284 -0.00181
O16 0.00037 0.00077 0.00046
O17 0.00054 0.00174 -0.00014
O18 0.00041 0.00180 0.00093
O19 -0.20448 -0.13938 0.08071
O20 0.00009 -0.00375 -0.00058
O21 0.00102 -0.00059 -0.00009
O22 -0.00051 -0.00162 -0.00052
O23 0.00253 0.01480 -0.00898
O24 -0.02676 0.00486 0.01512
O25 -0.02169 0.00161 -0.02146
O26 0.00054 0.00103 -0.00283
O27 0.00237 0.00061 -0.00150
O28 0.00078 0.00011 0.00041
O29 -0.00006 0.00050 -0.00054
O30 -0.00053 -0.00073 0.00068
O31 0.00065 0.00291 0.00054
O32 0.00352 0.00136 -0.00150
Mg1 0.01365 0.00016 -0.00459
Mg2 0.00103 0.00109 0.00017
Mg3 -0.00121 -0.00627 -0.00192
Mg4 -0.00005 -0.00151 0.00033
Cu1 0.00212 -0.00080 -0.00036
Cu2 -0.00100 0.00129 -0.00090
Cu3 -0.00048 -0.00299 -0.00027
Cu4 -0.00239 0.00026 0.00021
Cu5 0.00123 0.00209 -0.00215
Cu6 0.01522 -0.00768 -0.00689
Cu7 -0.00136 0.00030 0.00057
Cu8 0.00151 -0.00083 -0.00090
Se1 0.00228 -0.00044 0.00126
Se2 0.00063 -0.00862 0.00154
Se3 0.20296 0.13364 -0.05322
Se4 -0.00327 -0.00071 0.00035
Se5 -0.00193 -0.00084 -0.00034
Se6 0.00124 0.00845 -0.00484
Se7 -0.00076 -0.00092 0.00241
Se8 -0.00116 0.00340 0.01285
Se9 0.00041 0.00150 -0.00002
Se10 -0.00981 0.00311 -0.01115
Se11 0.00132 -0.00021 0.00565
Se12 0.00085 -0.00362 0.00011

O19 moved by -0.01500 0.00001 0.00001
O1 0.00493 -0.00522 -0.00233
O2 0.00322 -0.00027 0.00230
O3 -0.00781 0.00457 -0.00184
O4 0.00107 0.00047 0.00014
O5 -0.00045 0.00162 0.00111
O6 -0.01185 -0.00388 -0.00745
O7 0.00184 -0.00007 0.00105
O8 0.00000 -0.00100 0.00110
O9 0.00147 -0.00098 -0.00041
O10 -0.00025 0.00321 0.00130
O11 -0.00191 0.00135 0.00740
O12 0.00199 -0.00420 -0.00330
O13 -0.01308 0.01001 -0.00097
O14 -0.00014 0.00013 0.00110
O15 -0.00112 -0.00099 0.00210
O16 0.00047 0.00088 0.00078
O17 0.00126 0.00054 -0.00173
O18 -0.00121 0.00043 -0.00177
O19 0.20301 0.14544 -0.07905
O20 -0.00006 -0.00215 0.00330
O21 0.00102 -0.00125 -0.00023
O22 -0.00032 -0.00003 -0.00072
O23 -0.00217 -0.01057 0.00743
O24 0.02712 -0.00603 -0.01627
O25 0.02032 -0.00125 0.01873
O26 0.00093 -0.00020 0.00245
O27 -0.00387 -0.00147 0.00192
O28 0.00104 -0.00021 0.00230
O29 0.00087 -0.00278 0.00137
O30 -0.00125 -0.00159 0.00117
O31 -0.00069 0.00303 -0.00324
O32 0.00000 0.00277 -0.00051
Mg1 -0.01116 0.00030 0.00293
Mg2 -0.00103 -0.00110 -0.00017
Mg3 0.00121 0.00629 0.00192
Mg4 0.00004 0.00152 -0.00032
Cu1 -0.00041 -0.00088 0.00222
Cu2 -0.00074 0.00036 -0.00095
Cu3 0.00057 0.00209 -0.00025
Cu4 -0.00082 -0.00070 -0.00047
Cu5 -0.00133 -0.00121 0.00272
Cu6 -0.01163 0.00703 0.00641
Cu7 -0.00082 0.00138 0.00131
Cu8 0.00065 -0.00085 -0.00097
Se1 -0.00149 0.00029 -0.00275
Se2 -0.00425 0.00426 -0.00016
Se3 -0.20312 -0.14050 0.05893
Se4 -0.00330 -0.00136 -0.00100
Se5 -0.00410 -0.00230 -0.00221
Se6 0.00247 -0.00398 0.00343
Se7 -0.00004 0.00110 -0.00095
Se8 0.00773 -0.00131 -0.01220
Se9 0.00236 0.00192 -0.00015
Se10 0.00782 -0.00643 0.00867
Se11 0.00064 0.00350 -0.00333
Se12 -0.00362 0.00028 0.00006

O19 moved by -0.00090 0.01497 -0.00001
O1 -0.00374 0.00148 0.00295
O2 0.00305 -0.00176 0.00126
O3 -0.00191 -0.00538 -0.00251
O4 0.00209 0.00065 -0.00001
O5 0.00169 0.00349 0.00230
O6 0.01238 -0.00029 0.00378
O7 -0.00274 -0.00678 -0.00276
O8 -0.00127 0.00148 0.00037
O9 -0.00046 0.00204 -0.00091
O10 -0.00060 0.00174 0.00111
O11 -0.00224 -0.00281 0.00158
O12 -0.00540 0.00367 0.00071
O13 -0.00430 -0.00022 0.00101
O14 -0.00010 0.00119 -0.00050
O15 -0.00111 0.00428 -0.00301
O16 0.00037 0.00077 0.00094
O17 0.00038 0.00370 0.00032
O18 0.00095 0.00237 0.00240
O19 -0.12640 -0.33145 -0.00957
O20 -0.00015 -0.00405 0.00114
O21 0.00105 -0.00050 0.00076
O22 -0.00027 -0.00093 -0.00040
O23 0.00632 0.01773 -0.01351
O24 0.01640 0.04478 0.01074
O25 0.00431 0.00866 -0.03542
O26 0.00058 0.00101 -0.00284
O27 -0.00018 -0.00014 -0.00303
O28 0.00011 0.00033 -0.00048
O29 -0.00022 0.00320 -0.00138
O30 -0.00053 -0.00057 0.00117
O31 -0.00003 0.00133 0.00051
O32 0.00093 0.00075 -0.00197
Mg1 -0.00375 0.01058 0.00383
Mg2 0.00173 0.00182 -0.00064
Mg3 -0.00249 -0.01222 -0.00228
Mg4 -0.00029 -0.00288 -0.00056
Cu1 0.00133 0.00061 0.00073
Cu2 -0.00109 0.00139 -0.00104
Cu3 -0.00125 -0.00251 0.00048
Cu4 -0.00154 0.00084 -0.00034
Cu5 0.00080 0.00095 -0.00474
Cu6 0.00615 0.11093 0.05265
Cu7 -0.00043 0.00016 -0.00013
Cu8 0.00149 -0.00110 -0.00114
Se1 0.00149 -0.00226 0.00177
Se2 0.00154 -0.01090 0.00128
Se3 0.10169 0.15086 -0.02232
Se4 -0.00372 0.00021 0.00000
Se5 -0.00017 -0.00158 0.00250
Se6 0.00495 -0.00265 0.00094
Se7 -0.00047 -0.00129 0.00206
Se8 -0.00118 0.00768 0.01627
Se9 -0.00012 0.00083 -0.00090
Se10 -0.00439 0.00432 -0.00545
Se11 -0.00018 0.00363 0.00228
Se12 0.00095 -0.00718 -0.00002

O19 moved by 0.00090 -0.01497 0.00001
O1 0.00069 -0.00197 -0.00261
O2 0.00161 0.00043 0.00198
O3 -0.00278 0.00676 -0.00071
O4 0.00113 0.00003 -0.00018
O5 0.00054 -0.00181 0.00093
O6 -0.00873 0.00006 -0.00371
O7 0.00339 0.00138 0.00058
O8 0.00012 -0.00147 0.00093
O9 0.00164 -0.00212 -0.00039
O10 0.00002 0.00377 0.00112
O11 -0.00140 0.00309 -0.00154
O12 0.00318 -0.00545 -0.00397
O13 0.00391 -0.00380 0.00043
O14 0.00008 -0.00019 0.00127
O15 -0.00092 -0.00255 0.00344
O16 0.00047 0.00087 0.00030
O17 0.00144 -0.00143 -0.00223
O18 -0.00179 -0.00016 -0.00331
O19 0.13435 0.33174 0.00224
O20 0.00018 -0.00183 0.00161
O21 0.00099 -0.00135 -0.00110
O22 -0.00057 -0.00072 -0.00086
O23 -0.00584 -0.01356 0.01193
O24 -0.01723 -0.04818 -0.01214
O25 -0.00641 -0.00879 0.03373
O26 0.00088 -0.00019 0.00250
O27 -0.00132 -0.00070 0.00343
O28 0.00170 -0.00043 0.00320
O29 0.00103 -0.00550 0.00228
O30 -0.00127 -0.00175 0.00067
O31 0.00000 0.00461 -0.00326
O32 0.00255 0.00337 -0.00001
Mg1 0.00364 -0.01051 -0.00378
Mg2 -0.00176 -0.00185 0.00065
Mg3 0.00256 0.01243 0.00229
Mg4 0.00029 0.00294 0.00059
Cu1 0.00037 -0.00229 0.00115
Cu2 -0.00065 0.00025 -0.00081
Cu3 0.00136 0.00165 -0.00101
Cu4 -0.00165 -0.00130 0.00006
Cu5 -0.00093 -0.00010 0.00537
Cu6 -0.00240 -0.10214 -0.04752
Cu7 -0.00174 0.00153 0.00201
Cu8 0.00066 -0.00057 -0.00073
Se1 -0.00073 0.00212 -0.00323
Se2 -0.00519 0.00667 0.00006
Se3 -0.10679 -0.15836 0.02883
Se4 -0.00285 -0.00229 -0.00065
Se5 -0.00580 -0.00155 -0.00504
Se6 -0.00132 0.00699 -0.00232
Se7 -0.00032 0.00149 -0.00063
Se8 0.00786 -0.00578 -0.01592
Se9 0.00292 0.00259 0.00074
Se10 0.00252 -0.00766 0.00319
Se11 0.00212 -0.00032 -0.00002
Se12 -0.00383 0.00393 0.00016

O19 moved by -0.00003 -0.00075 0.01498
O1 -0.00206 0.00027 -0.00578
O2 0.00364 -0.00065 0.00303
O3 -0.00407 0.00058 -0.00340
O4 0.00126 0.00060 0.00022
O5 0.00168 0.00068 0.00046
O6 0.00145 0.00056 -0.00356
O7 0.00222 -0.00117 0.00091
O8 0.00015 -0.00059 0.00167
O9 0.00075 -0.00027 -0.00028
O10 0.00000 0.00305 0.00227
O11 -0.00466 0.00021 0.01237
O12 0.00038 -0.00236 -0.00303
O13 -0.00365 0.00114 -0.00242
O14 0.00067 -0.00042 -0.00106
O15 -0.00033 -0.00215 0.00467
O16 0.00043 0.00113 0.00185
O17 0.00038 0.00116 -0.00041
O18 -0.00045 0.00099 -0.00047
O19 0.08507 0.01369 -0.12383
O20 -0.00028 -0.00232 0.00514
O21 0.00128 -0.00159 0.00131
O22 -0.00064 -0.00103 -0.00007
O23 -0.00301 -0.00912 0.00431
O24 0.01740 0.01216 -0.00941
O25 -0.01477 -0.01722 0.02127
O26 0.00066 -0.00013 0.00233
O27 -0.00182 -0.00095 -0.00100
O28 0.00151 -0.00064 0.00399
O29 0.00039 -0.00081 -0.00096
O30 -0.00130 -0.00143 0.00228
O31 -0.00004 0.00336 -0.00128
O32 0.00128 0.00112 -0.00055
Mg1 -0.00557 0.00083 0.01172
Mg2 -0.00073 -0.00016 -0.00292
Mg3 -0.00093 0.00050 0.00123
Mg4 0.00043 0.00110 -0.00222
Cu1 0.00059 -0.00023 0.00181
Cu2 -0.00096 0.00047 -0.00160
Cu3 -0.00001 -0.00039 0.00096
Cu4 -0.00111 -0.00072 -0.00005
Cu5 -0.00097 -0.00159 -0.00032
Cu6 0.00072 0.05144 0.04107
Cu7 -0.00081 0.00081 0.00066
Cu8 0.00063 -0.00100 -0.00204
Se1 -0.00073 0.00026 -0.00115
Se2 -0.00376 0.00172 0.00040
Se3 -0.07037 -0.05380 0.06400
Se4 -0.00349 -0.00066 -0.00382
Se5 -0.00597 0.00198 -0.00270
Se6 0.00171 0.00146 0.00297
Se7 -0.00013 0.00059 -0.00181
Se8 0.00575 -0.00262 -0.01245
Se9 0.00182 0.00181 -0.00113
Se10 0.00094 -0.00441 0.00167
Se11 0.00023 0.00526 -0.00619
Se12 -0.00082 -0.00048 0.00135

O19 moved by 0.00003 0.00075 -0.01498
O1 -0.00111 -0.00076 0.00598
O2 0.00099 -0.00070 0.00020
O3 -0.00061 0.00073 0.00015
O4 0.00198 0.00007 -0.00041
O5 0.00060 0.00104 0.00278
O6 0.00213 -0.00083 0.00367
O7 -0.00163 -0.00433 -0.00315
O8 -0.00131 0.00064 -0.00037
O9 0.00040 0.00023 -0.00103
O10 -0.00059 0.00245 -0.00005
O11 0.00114 0.00000 -0.01271
O12 -0.00269 0.00069 -0.00018
O13 0.00323 -0.00523 0.00391
O14 -0.00071 0.00146 0.00183
O15 -0.00170 0.00398 -0.00433
O16 0.00041 0.00052 -0.00061
O17 0.00140 0.00115 -0.00144
O18 -0.00034 0.00125 -0.00033
O19 -0.08918 -0.01840 0.12735
O20 0.00032 -0.00359 -0.00246
O21 0.00076 -0.00024 -0.00163
O22 -0.00019 -0.00063 -0.00120
O23 0.00348 0.01342 -0.00588
O24 -0.01730 -0.01330 0.00881
O25 0.01262 0.01653 -0.02364
O26 0.00080 0.00097 -0.00269
O27 0.00036 0.00014 0.00131
O28 0.00028 0.00055 -0.00130
O29 0.00039 -0.00142 0.00177
O30 -0.00048 -0.00089 -0.00043
O31 0.00000 0.00255 -0.00145
O32 0.00220 0.00300 -0.00144
Mg1 0.00651 -0.00065 -0.01197
Mg2 0.00073 0.00017 0.00294
Mg3 0.00092 -0.00059 -0.00126
Mg4 -0.00043 -0.00110 0.00224
Cu1 0.00115 -0.00143 0.00004
Cu2 -0.00077 0.00119 -0.00025
Cu3 0.00012 -0.00049 -0.00148
Cu4 -0.00210 0.00029 -0.00023
Cu5 0.00088 0.00250 0.00082
Cu6 0.00240 -0.04971 -0.04120
Cu7 -0.00136 0.00087 0.00120
Cu8 0.00153 -0.00068 0.00017
Se1 0.00152 -0.00044 -0.00025
Se2 0.00014 -0.00611 0.00097
Se3 0.07614 0.05688 -0.06258
Se4 -0.00309 -0.00140 0.00319
Se5 0.00004 -0.00516 0.00018
Se6 0.00195 0.00285 -0.00435
Se7 -0.00066 -0.00041 0.00326
Se8 0.00082 0.00464 0.01313
Se9 0.00094 0.00160 0.00095
Se10 -0.00285 0.00112 -0.00396
Se11 0.00173 -0.00203 0.00858
Se12 -0.00191 -0.00295 -0.00117

O20 moved by 0.01500 -0.00001 -0.00001
O1 -0.00167 -0.00029 0.00001
O2 0.03154 -0.02825 -0.02557
O3 -0.00188 0.00058 -0.00176
O4 0.00407 -0.00193 0.00052
O5 0.00140 0.00060 0.00132
O6 0.00183 0.00001 -0.00042
O7 0.00213 -0.00305 0.00376
O8 -0.00396 -0.00319 -0.00056
O9 0.00119 -0.00073 -0.00061
O10 0.01344 0.01265 -0.00079
O11 -0.00521 -0.00026 -0.00527
O12 -0.00145 -0.00071 -0.00161
O13 -0.00055 -0.00149 0.00037
O14 0.00173 -0.00083 -0.00056
O15 -0.00072 0.00152 0.00154
O16 -0.00007 0.00067 0.00065
O17 0.00100 0.00125 -0.00117
O18 0.00069 0.00157 -0.00042
O19 -0.00167 -0.00222 0.00067
O20 -0.12128 0.02274 0.09641
O21 0.00155 0.00024 -0.00010
O22 0.00102 -0.00455 -0.00626
O23 0.00002 0.00209 0.00029
O24 0.00022 -0.00054 -0.00068
O25 -0.00090 0.00025 -0.00085
O26 0.00052 0.00104 0.00077
O27 -0.00064 -0.00049 -0.00197
O28 0.00116 -0.00097 0.00481
O29 0.00033 -0.00113 0.00013
O30 0.00151 0.00072 0.00038
O31 0.00006 0.00311 -0.00225
O32 0.00241 0.00209 -0.00100
Mg1 0.00046 0.00083 0.00097
Mg2 0.00681 0.00223 -0.00192
Mg3 -0.00003 0.00015 0.00046
Mg4 -0.00006 -0.00089 -0.00012
Cu1 0.00072 -0.00073 0.00101
Cu2 -0.00191 -0.00234 -0.00218
Cu3 0.00000 -0.00044 0.00013
Cu4 -0.00230 -0.00047 -0.00048
Cu5 0.00018 -0.00030 -0.00070
Cu6 0.00164 0.00036 0.00024
Cu7 -0.00109 0.00080 0.00117
Cu8 0.02108 0.03369 -0.00059
Se1 0.00031 0.00249 0.00141
Se2 -0.00193 -0.00262 -0.00018
Se3 0.00247 0.00176 0.00140
Se4 -0.00738 -0.00278 -0.00706
Se5 -0.00799 0.00143 0.00020
Se6 0.00235 0.00194 0.00043
Se7 -0.00164 0.00091 0.00024
Se8 0.00174 -0.00024 -0.00088
Se9 -0.00080 0.00232 0.00101
Se10 -0.00124 -0.00176 -0.00021
Se11 0.06210 -0.03490 -0.05444
Se12 -0.00129 -0.00190 0.00030

O20 moved by -0.01500 0.00001 0.00001
O1 -0.00156 -0.00038 0.00017
O2 -0.02801 0.02778 0.02963
O3 -0.00276 0.00076 -0.00147
O4 -0.00083 0.00252 -0.00068
O5 0.00089 0.00111 0.00192
O6 0.00179 -0.00027 0.00052
O7 -0.00152 -0.00244 -0.00602
O8 0.00285 0.00312 0.00185
O9 -0.00004 0.00070 -0.00070
O10 -0.01382 -0.00698 0.00290
O11 0.00168 0.00052 0.00515
O12 -0.00083 -0.00099 -0.00162
O13 0.00015 -0.00263 0.00110
O14 -0.00178 0.00188 0.00134
O15 -0.00130 0.00032 -0.00120
O16 0.00091 0.00091 0.00060
O17 0.00080 0.00107 -0.00069
O18 -0.00146 0.00068 -0.00040
O19 -0.00182 -0.00190 0.00130
O20 0.12062 -0.02987 -0.09515
O21 0.00047 -0.00204 -0.00022
O22 -0.00183 0.00289 0.00493
O23 0.00037 0.00200 -0.00178
O24 -0.00019 -0.00047 -0.00009
O25 -0.00091 -0.00015 -0.00187
O26 0.00095 -0.00024 -0.00110
O27 -0.00082 -0.00034 0.00230
O28 0.00061 0.00089 -0.00206
O29 0.00047 -0.00110 0.00070
O30 -0.00329 -0.00305 0.00147
O31 -0.00009 0.00279 -0.00048
O32 0.00107 0.00203 -0.00096
Mg1 -0.00042 -0.00082 -0.00094
Mg2 -0.00689 -0.00223 0.00188
Mg3 0.00002 -0.00016 -0.00046
Mg4 0.00006 0.00087 0.00013
Cu1 0.00101 -0.00092 0.00085
Cu2 0.00018 0.00405 0.00033
Cu3 0.00011 -0.00044 -0.00065
Cu4 -0.00091 0.00005 0.00013
Cu5 -0.00030 0.00119 0.00124
Cu6 0.00156 0.00009 0.00004
Cu7 -0.00107 0.00088 0.00070
Cu8 -0.01837 -0.03556 -0.00125
Se1 0.00049 -0.00267 -0.00283
Se2 -0.00171 -0.00172 0.00156
Se3 0.00351 0.00137 0.00114
Se4 0.00084 0.00067 0.00639
Se5 0.00205 -0.00461 -0.00282
Se6 0.00130 0.00242 -0.00182
Se7 0.00083 -0.00068 0.00116
Se8 0.00481 0.00231 0.00152
Se9 0.00353 0.00110 -0.00120
Se10 -0.00071 -0.00151 -0.00211
Se11 -0.05921 0.03870 0.05774
Se12 -0.00149 -0.00152 -0.00012

O20 moved by -0.00090 0.01497 -0.00001
O1 -0.00172 0.00021 0.00044
O2 -0.02341 -0.01194 0.00401
O3 -0.00179 0.00007 -0.00147
O4 -0.00326 0.00608 -0.00293
O5 0.00116 0.00162 0.00192
O6 0.00189 -0.00067 0.00057
O7 -0.00239 -0.00640 -0.00396
O8 0.00062 0.00117 -0.00109
O9 -0.00005 0.00161 -0.00056
O10 0.00662 0.00602 -0.00132
O11 -0.00069 -0.02835 -0.00882
O12 -0.00293 0.00129 -0.00069
O13 0.00005 -0.00275 0.00105
O14 -0.00085 0.00166 0.00139
O15 0.00320 -0.00022 0.00617
O16 0.00109 0.00811 0.00176
O17 0.00079 0.00178 -0.00087
O18 -0.00135 0.00281 -0.00154
O19 -0.00255 -0.00321 0.00159
O20 0.03640 -0.27565 -0.12072
O21 -0.00007 0.00174 -0.00111
O22 -0.00266 0.00150 0.00617
O23 0.00086 0.00698 0.00390
O24 -0.00003 -0.00077 -0.00155
O25 -0.00093 -0.00064 -0.00043
O26 0.00067 0.00613 -0.00042
O27 -0.00084 -0.00038 0.00301
O28 0.00100 0.00086 0.00225
O29 0.00048 -0.00073 0.00073
O30 -0.00058 0.00171 0.00104
O31 0.00014 0.00256 -0.00233
O32 0.00165 0.00041 -0.00066
Mg1 -0.00057 0.00175 -0.00255
Mg2 0.00421 0.02418 -0.01456
Mg3 0.00067 -0.00178 0.00058
Mg4 0.00042 -0.00250 -0.00003
Cu1 0.00089 -0.00075 0.00097
Cu2 0.00288 0.00425 -0.00116
Cu3 0.00000 -0.00055 -0.00067
Cu4 -0.00148 0.00075 0.00239
Cu5 0.00349 0.00113 -0.00065
Cu6 0.00175 0.00043 -0.00039
Cu7 -0.00107 0.00019 0.00114
Cu8 0.01708 0.08647 0.00388
Se1 0.00119 -0.00418 -0.00447
Se2 -0.00232 -0.00973 -0.00106
Se3 0.00307 0.00336 0.00093
Se4 -0.00103 -0.00571 0.00112
Se5 -0.00018 -0.00244 -0.00476
Se6 0.00117 0.00200 -0.00219
Se7 -0.00090 -0.00860 0.00109
Se8 0.00326 0.00707 -0.00178
Se9 0.00494 -0.00312 -0.00084
Se10 -0.00152 -0.00021 -0.00123
Se11 -0.04517 0.18810 0.13914
Se12 -0.00128 -0.00270 -0.00048

O20 moved by 0.00090 -0.01497 0.00001
O1 -0.00151 -0.00087 -0.00025
O2 0.02765 0.01022 -0.00087
O3 -0.00285 0.00127 -0.00176
O4 0.00654 -0.00545 0.00277
O5 0.00112 0.00009 0.00132
O6 0.00174 0.00040 -0.00046
O7 0.00305 0.00089 0.00181
O8 -0.00189 -0.00127 0.00224
O9 0.00120 -0.00164 -0.00074
O10 -0.00720 -0.00060 0.00348
O11 -0.00290 0.02783 0.00880
O12 0.00061 -0.00295 -0.00253
O13 -0.00044 -0.00139 0.00043
O14 0.00083 -0.00064 -0.00063
O15 -0.00524 0.00205 -0.00590
O16 -0.00026 -0.00613 -0.00050
O17 0.00099 0.00055 -0.00098
O18 0.00053 -0.00058 0.00071
O19 -0.00095 -0.00091 0.00040
O20 -0.02979 0.27231 0.11492
O21 0.00210 -0.00358 0.00079
O22 0.00184 -0.00313 -0.00742
O23 -0.00045 -0.00268 -0.00521
O24 0.00005 -0.00024 0.00080
O25 -0.00087 0.00074 -0.00225
O26 0.00078 -0.00521 -0.00002
O27 -0.00062 -0.00045 -0.00265
O28 0.00080 -0.00095 0.00043
O29 0.00031 -0.00150 0.00011
O30 -0.00124 -0.00408 0.00079
O31 -0.00017 0.00333 -0.00038
O32 0.00185 0.00370 -0.00131
Mg1 0.00056 -0.00170 0.00247
Mg2 -0.00391 -0.02364 0.01348
Mg3 -0.00066 0.00176 -0.00059
Mg4 -0.00043 0.00247 0.00003
Cu1 0.00084 -0.00089 0.00088
Cu2 -0.00453 -0.00250 -0.00069
Cu3 0.00011 -0.00033 0.00015
Cu4 -0.00177 -0.00119 -0.00269
Cu5 -0.00346 -0.00018 0.00115
Cu6 0.00146 0.00002 0.00065
Cu7 -0.00109 0.00149 0.00072
Cu8 -0.01799 -0.09678 -0.00601
Se1 -0.00037 0.00399 0.00299
Se2 -0.00131 0.00519 0.00248
Se3 0.00291 -0.00022 0.00157
Se4 -0.00551 0.00365 -0.00173
Se5 -0.00575 -0.00073 0.00219
Se6 0.00248 0.00237 0.00077
Se7 0.00010 0.00857 0.00035
Se8 0.00330 -0.00504 0.00240
Se9 -0.00217 0.00650 0.00068
Se10 -0.00043 -0.00305 -0.00112
Se11 0.04348 -0.17813 -0.12670
Se12 -0.00149 -0.00073 0.00064

O20 moved by -0.00003 -0.00075 0.01498
O1 -0.00169 -0.00003 0.00077
O2 -0.02296 0.00154 -0.00461
O3 -0.00198 0.00032 -0.00034
O4 0.00267 -0.00153 -0.00142
O5 0.00054 0.00117 0.00320
O6 0.00224 -0.00075 0.00255
O7 0.01288 -0.00264 0.01216
O8 -0.00035 0.00173 -0.00464
O9 -0.00062 0.00241 -0.00092
O10 -0.01102 -0.00425 -0.00133
O11 -0.00611 0.00679 0.04221
O12 -0.00173 -0.00022 -0.00081
O13 0.00046 -0.00491 0.00405
O14 -0.00114 0.00205 0.00188
O15 0.00138 0.00335 0.00237
O16 0.00045 -0.00382 -0.00335
O17 0.00057 0.00143 -0.00031
O18 -0.00166 0.00016 -0.00055
O19 -0.00366 -0.00234 0.00476
O20 0.09683 -0.10880 -0.28542
O21 0.00031 -0.00133 -0.00114
O22 -0.00476 0.00878 0.01169
O23 0.00051 0.00650 0.00122
O24 -0.00097 0.00030 0.00324
O25 -0.00054 -0.00016 0.00660
O26 0.00115 0.00335 -0.00409
O27 -0.00058 -0.00039 0.00775
O28 0.00104 0.00086 -0.00372
O29 0.00068 -0.00111 0.00167
O30 -0.00013 -0.00015 -0.00230
O31 -0.00090 0.00195 0.00118
O32 0.00365 0.00414 -0.00083
Mg1 -0.00438 -0.00394 -0.00868
Mg2 -0.00014 -0.00731 0.01739
Mg3 0.00045 0.00016 -0.00218
Mg4 -0.00042 -0.00141 0.00218
Cu1 0.00075 -0.00020 0.00041
Cu2 -0.00173 0.00282 0.00178
Cu3 0.00003 -0.00035 -0.00139
Cu4 -0.00304 -0.00035 0.00068
Cu5 0.00292 0.00422 -0.00030
Cu6 0.00168 -0.00014 -0.00089
Cu7 -0.00091 0.00089 0.00077
Cu8 -0.00527 -0.01204 0.01659
Se1 0.00135 -0.00756 -0.00728
Se2 -0.00152 -0.00544 0.00179
Se3 0.00320 0.00260 -0.00610
Se4 -0.00077 0.00076 0.00758
Se5 -0.00006 -0.00639 -0.00131
Se6 0.00050 0.00392 -0.00645
Se7 -0.00027 0.00029 0.00665
Se8 -0.00051 -0.00496 -0.00613
Se9 0.00158 0.00150 0.00349
Se10 -0.00087 -0.00117 -0.00499
Se11 -0.05565 0.12223 0.19654
Se12 -0.00146 -0.00251 -0.00166

O20 moved by 0.00003 0.00075 -0.01498
O1 -0.00154 -0.00063 -0.00059
O2 0.02743 -0.00296 0.00749
O3 -0.00267 0.00102 -0.00289
O4 0.00054 0.00222 0.00121
O5 0.00176 0.00052 0.00001
O6 0.00138 0.00050 -0.00246
O7 -0.01250 -0.00278 -0.01462
O8 -0.00079 -0.00181 0.00595
O9 0.00179 -0.00248 -0.00037
O10 0.01036 0.00970 0.00362
O11 0.00216 -0.00632 -0.04049
O12 -0.00056 -0.00147 -0.00243
O13 -0.00082 0.00076 -0.00257
O14 0.00113 -0.00106 -0.00115
O15 -0.00343 -0.00158 -0.00203
O16 0.00040 0.00540 0.00461
O17 0.00122 0.00089 -0.00154
O18 0.00089 0.00210 -0.00031
O19 0.00014 -0.00176 -0.00275
O20 -0.09192 0.08876 0.27910
O21 0.00173 -0.00051 0.00085
O22 0.00406 -0.01053 -0.01315
O23 -0.00011 -0.00231 -0.00267
O24 0.00098 -0.00133 -0.00400
O25 -0.00127 0.00025 -0.00934
O26 0.00031 -0.00250 0.00372
O27 -0.00088 -0.00044 -0.00745
O28 0.00074 -0.00096 0.00643
O29 0.00011 -0.00113 -0.00085
O30 -0.00165 -0.00215 0.00415
O31 0.00088 0.00396 -0.00391
O32 -0.00014 -0.00002 -0.00117
Mg1 0.00431 0.00387 0.00862
Mg2 0.00085 0.00936 -0.01988
Mg3 -0.00045 -0.00016 0.00222
Mg4 0.00042 0.00141 -0.00222
Cu1 0.00099 -0.00145 0.00144
Cu2 0.00003 -0.00111 -0.00362
Cu3 0.00008 -0.00053 0.00088
Cu4 -0.00020 -0.00009 -0.00092
Cu5 -0.00301 -0.00322 0.00091
Cu6 0.00153 0.00057 0.00117
Cu7 -0.00125 0.00079 0.00109
Cu8 0.00773 0.01137 -0.01874
Se1 -0.00056 0.00741 0.00585
Se2 -0.00212 0.00103 -0.00036
Se3 0.00280 0.00054 0.00865
Se4 -0.00576 -0.00279 -0.00824
Se5 -0.00591 0.00326 -0.00120
Se6 0.00315 0.00048 0.00508
Se7 -0.00054 -0.00012 -0.00521
Se8 0.00711 0.00710 0.00680
Se9 0.00122 0.00189 -0.00368
Se10 -0.00108 -0.00211 0.00267
Se11 0.05224 -0.10794 -0.18354
Se12 -0.00131 -0.00090 0.00184

O25 moved by 0.01500 -0.00001 -0.00001
O1 -0.00112 -0.00223 -0.00075
O2 0.00220 -0.00077 0.00178
O3 0.00338 0.00126 -0.00170
O4 0.00161 0.00052 0.00000
O5 0.00279 0.00114 0.00108
O6 0.00176 0.00062 -0.00079
O7 -0.01619 0.00174 0.01564
O8 -0.00034 -0.00014 0.00094
O9 0.00179 0.00021 -0.00020
O10 -0.00040 0.00193 0.00068
O11 -0.00184 -0.00007 0.00021
O12 -0.00147 -0.00067 -0.00170
O13 0.00327 0.00037 0.00010
O14 0.00009 0.00002 -0.00008
O15 -0.01466 0.00101 0.01570
O16 0.00054 0.00099 0.00093
O17 -0.00014 -0.00080 -0.00027
O18 -0.00049 0.00118 -0.00065
O19 -0.02268 0.00221 -0.01251
O20 0.00002 -0.00298 0.00171
O21 0.00106 -0.00154 0.00035
O22 0.00310 0.00050 0.00044
O23 0.00031 0.00207 -0.00096
O24 -0.01702 0.00768 -0.01254
O25 -0.14656 0.05199 -0.02669
O26 0.00064 0.00031 0.00003
O27 0.00055 -0.00062 -0.00057
O28 0.00084 -0.00026 0.00157
O29 -0.00045 -0.00140 -0.00071
O30 -0.00105 -0.00107 0.00138
O31 0.00024 0.00308 -0.00119
O32 0.00162 0.00126 -0.00042
Mg1 -0.00009 0.00011 0.00005
Mg2 -0.00078 -0.00032 -0.00069
Mg3 -0.00056 -0.00064 0.00005
Mg4 0.00030 0.00014 -0.00071
Cu1 0.00127 -0.00043 0.00126
Cu2 -0.00079 0.00076 -0.00122
Cu3 -0.00002 -0.00006 -0.00013
Cu4 -0.00170 -0.00034 -0.00019
Cu5 0.00001 0.00031 0.00011
Cu6 0.00141 -0.00001 -0.00013
Cu7 -0.00111 0.00098 0.00083
Cu8 0.00095 -0.00082 -0.00133
Se1 -0.00405 -0.00017 -0.00287
Se2 -0.00180 -0.00202 0.00083
Se3 0.12416 -0.04531 0.09512
Se4 -0.00264 0.00006 -0.00053
Se5 -0.00248 -0.00029 -0.00152
Se6 -0.00163 0.00090 0.00230
Se7 -0.00042 0.00020 0.00034
Se8 0.09149 -0.01858 -0.07433
Se9 0.00141 0.00158 -0.00025
Se10 -0.00556 -0.00634 -0.00093
Se11 0.00097 0.00184 0.00070
Se12 0.00027 0.00090 0.00242

O25 moved by -0.01500 0.00001 0.00001
O1 -0.00210 0.00157 0.00094
O2 0.00245 -0.00058 0.00145
O3 -0.00810 0.00023 -0.00150
O4 0.00161 0.00014 -0.00019
O5 -0.00046 0.00055 0.00212
O6 0.00185 -0.00085 0.00086
O7 0.01676 -0.00704 -0.01791
O8 -0.00082 0.00018 0.00037
O9 -0.00059 -0.00025 -0.00109
O10 -0.00019 0.00357 0.00156
O11 -0.00178 0.00032 -0.00030
O12 -0.00081 -0.00105 -0.00154
O13 -0.00364 -0.00448 0.00135
O14 -0.00010 0.00099 0.00082
O15 0.01251 0.00068 -0.01528
O16 0.00030 0.00065 0.00033
O17 0.00192 0.00310 -0.00158
O18 -0.00030 0.00106 -0.00019
O19 0.01932 -0.00602 0.01457
O20 0.00001 -0.00292 0.00100
O21 0.00098 -0.00030 -0.00065
O22 -0.00389 -0.00211 -0.00166
O23 0.00008 0.00206 -0.00052
O24 0.01697 -0.00891 0.01167
O25 0.14438 -0.05332 0.02538
O26 0.00082 0.00051 -0.00039
O27 -0.00210 -0.00024 0.00092
O28 0.00097 0.00017 0.00113
O29 0.00125 -0.00085 0.00154
O30 -0.00074 -0.00125 0.00048
O31 -0.00030 0.00284 -0.00150
O32 0.00188 0.00286 -0.00158
Mg1 0.00012 -0.00011 -0.00002
Mg2 0.00083 0.00033 0.00068
Mg3 0.00055 0.00063 -0.00004
Mg4 -0.00032 -0.00017 0.00070
Cu1 0.00045 -0.00122 0.00058
Cu2 -0.00096 0.00089 -0.00063
Cu3 0.00012 -0.00082 -0.00038
Cu4 -0.00151 -0.00011 -0.00007
Cu5 -0.00013 0.00056 0.00043
Cu6 0.00181 0.00042 0.00038
Cu7 -0.00106 0.00070 0.00104
Cu8 0.00121 -0.00086 -0.00054
Se1 0.00477 -0.00002 0.00134
Se2 -0.00185 -0.00234 0.00058
Se3 -0.11812 0.04952 -0.09601
Se4 -0.00395 -0.00211 -0.00014
Se5 -0.00351 -0.00284 -0.00100
Se6 0.00522 0.00348 -0.00363
Se7 -0.00037 -0.00003 0.00110
Se8 -0.08438 0.02075 0.07695
Se9 0.00136 0.00183 0.00007
Se10 0.00366 0.00301 -0.00141
Se11 0.00097 0.00144 0.00164
Se12 -0.00306 -0.00424 -0.00223

O25 moved by -0.00090 0.01497 -0.00001
O1 -0.00263 0.00694 0.00249
O2 0.00232 -0.00076 0.00147
O3 -0.00758 0.00177 -0.00096
O4 0.00172 0.00016 -0.00045
O5 0.00060 0.00034 0.00200
O6 0.00165 0.00071 -0.00003
O7 -0.00221 -0.00570 0.00934
O8 -0.00145 0.00102 -0.00003
O9 0.00017 0.00015 -0.00102
O10 -0.00027 0.00288 0.00126
O11 -0.00169 -0.00001 -0.00133
O12 -0.00122 -0.00073 -0.00133
O13 -0.00192 -0.00521 0.00082
O14 -0.00011 0.00103 0.00070
O15 0.00590 0.00255 -0.01687
O16 0.00040 0.00164 0.00084
O17 0.00318 0.00584 -0.00252
O18 -0.00035 0.00125 -0.00059
O19 0.00091 0.00662 -0.01486
O20 0.00021 -0.00362 0.00109
O21 0.00100 -0.00007 -0.00067
O22 -0.00163 -0.00238 -0.00090
O23 0.00055 0.00370 -0.00153
O24 0.01089 -0.01064 0.01073
O25 0.06010 -0.08516 0.03000
O26 0.00074 0.00065 -0.00100
O27 0.00083 -0.00088 0.00255
O28 0.00069 0.00023 0.00070
O29 0.00144 0.00013 0.00212
O30 -0.00040 -0.00078 -0.00021
O31 -0.00099 0.00379 -0.00040
O32 0.00192 0.00249 -0.00160
Mg1 -0.00322 -0.00045 0.00175
Mg2 -0.00119 0.00046 -0.00040
Mg3 0.00038 0.00064 -0.00104
Mg4 -0.00110 -0.00203 0.00164
Cu1 0.00089 -0.00250 0.00016
Cu2 -0.00094 0.00123 -0.00053
Cu3 -0.00012 -0.00138 -0.00045
Cu4 -0.00171 0.00000 0.00012
Cu5 0.00015 0.00069 0.00053
Cu6 0.00074 -0.00220 -0.00075
Cu7 -0.00111 0.00014 0.00101
Cu8 0.00166 -0.00076 -0.00019
Se1 0.00356 0.00150 -0.00001
Se2 -0.00143 -0.00337 0.00106
Se3 -0.04431 0.04958 -0.04322
Se4 -0.00312 -0.00194 0.00015
Se5 -0.00266 -0.00277 -0.00045
Se6 0.00295 0.00563 -0.00382
Se7 0.00001 -0.00113 0.00142
Se8 -0.01996 0.03080 0.02502
Se9 0.00125 0.00148 0.00066
Se10 0.00171 -0.00115 -0.00139
Se11 0.00077 0.00117 0.00210
Se12 -0.00599 -0.00159 -0.00317

O25 moved by 0.00090 -0.01497 0.00001
O1 -0.00055 -0.00778 -0.00238
O2 0.00232 -0.00058 0.00176
O3 0.00268 -0.00033 -0.00227
O4 0.00151 0.00051 0.00026
O5 0.00167 0.00137 0.00123
O6 0.00195 -0.00097 0.00010
O7 0.00275 0.00015 -0.01143
O8 0.00030 -0.00099 0.00135
O9 0.00099 -0.00018 -0.00028
O10 -0.00032 0.00261 0.00096
O11 -0.00193 0.00027 0.00123
O12 -0.00106 -0.00097 -0.00191
O13 0.00153 0.00111 0.00065
O14 0.00009 -0.00003 0.00004
O15 -0.00799 -0.00087 0.01777
O16 0.00044 -0.00001 0.00041
O17 -0.00146 -0.00359 0.00074
O18 -0.00045 0.00099 -0.00025
O19 -0.00447 -0.01053 0.01639
O20 -0.00018 -0.00228 0.00162
O21 0.00104 -0.00178 0.00038
O22 0.00083 0.00079 -0.00034
O23 -0.00016 0.00042 0.00005
O24 -0.01086 0.00949 -0.01186
O25 -0.06231 0.08769 -0.03131
O26 0.00072 0.00018 0.00065
O27 -0.00231 0.00005 -0.00220
O28 0.00111 -0.00033 0.00201
O29 -0.00065 -0.00237 -0.00131
O30 -0.00140 -0.00154 0.00207
O31 0.00091 0.00210 -0.00229
O32 0.00157 0.00162 -0.00038
Mg1 0.00323 0.00046 -0.00176
Mg2 0.00125 -0.00044 0.00042
Mg3 -0.00037 -0.00063 0.00106
Mg4 0.00111 0.00202 -0.00165
Cu1 0.00083 0.00085 0.00168
Cu2 -0.00080 0.00041 -0.00133
Cu3 0.00023 0.00050 -0.00006
Cu4 -0.00150 -0.00044 -0.00039
Cu5 -0.00025 0.00019 0.00000
Cu6 0.00249 0.00264 0.00102
Cu7 -0.00105 0.00154 0.00085
Cu8 0.00049 -0.00093 -0.00169
Se1 -0.00279 -0.00174 -0.00144
Se2 -0.00223 -0.00100 0.00035
Se3 0.05032 -0.04738 0.04493
Se4 -0.00346 -0.00010 -0.00081
Se5 -0.00333 -0.00035 -0.00208
Se6 0.00070 -0.00129 0.00243
Se7 -0.00081 0.00132 0.00002
Se8 0.02715 -0.02967 -0.02486
Se9 0.00153 0.00193 -0.00084
Se10 -0.00359 -0.00209 -0.00092
Se11 0.00118 0.00211 0.00024
Se12 0.00336 -0.00216 0.00339

O25 moved by -0.00003 -0.00075 0.01498
O1 -0.00082 -0.00301 -0.00240
O2 0.00256 -0.00090 0.00493
O3 -0.00311 0.00142 -0.01147
O4 0.00156 0.00001 0.00213
O5 0.00116 0.00274 0.00191
O6 -0.00138 0.00001 -0.00493
O7 0.01933 0.02656 0.02601
O8 0.00190 -0.00283 0.00353
O9 0.00063 -0.00306 -0.00131
O10 0.00070 0.00582 0.00375
O11 -0.00200 -0.00215 0.00800
O12 -0.00350 0.00148 0.00071
O13 0.00098 0.00273 0.00044
O14 0.00001 0.00143 0.00131
O15 0.00658 -0.03470 0.02925
O16 0.00125 0.00412 0.00343
O17 0.00221 -0.00027 -0.00585
O18 0.00312 0.00241 0.00739
O19 -0.02181 -0.03767 0.02220
O20 0.00053 -0.00198 0.00942
O21 0.00073 -0.00103 -0.00006
O22 -0.00385 -0.00780 -0.00418
O23 -0.00109 -0.00140 0.00236
O24 -0.00345 0.02606 0.04451
O25 -0.02473 0.03043 -0.23049
O26 0.00084 -0.00016 0.00737
O27 -0.00020 0.00134 -0.01665
O28 0.00113 -0.00070 0.00819
O29 -0.00081 0.00001 -0.00394
O30 -0.00327 -0.00355 0.00787
O31 0.00347 0.00403 -0.00643
O32 0.00078 0.00014 0.00157
Mg1 0.00969 0.00393 -0.00642
Mg2 -0.01283 -0.00500 -0.00625
Mg3 -0.00355 -0.01261 -0.00326
Mg4 0.00446 0.01241 -0.00391
Cu1 0.00162 -0.00246 0.00372
Cu2 -0.00037 0.00127 -0.00424
Cu3 -0.00009 -0.00033 0.00062
Cu4 -0.00132 0.00006 -0.00234
Cu5 0.00123 0.00034 -0.00980
Cu6 0.00299 0.00546 0.00358
Cu7 -0.00123 0.00130 0.00202
Cu8 -0.00076 0.00039 -0.00700
Se1 -0.00667 0.00541 0.01227
Se2 -0.00247 -0.00261 -0.00539
Se3 0.06003 -0.02440 0.08794
Se4 -0.00178 -0.00555 -0.00622
Se5 -0.00396 0.00145 -0.00790
Se6 0.00876 -0.00274 0.00992
Se7 -0.00030 0.00165 -0.00471
Se8 -0.03191 0.00801 0.03430
Se9 0.00026 0.00367 -0.00642
Se10 -0.00141 -0.00144 0.01000
Se11 0.00023 0.00169 -0.00884
Se12 -0.00008 0.00057 0.00975

O25 moved by 0.00003 0.00075 -0.01498
O1 -0.00239 0.00239 0.00260
O2 0.00209 -0.00047 -0.00167
O3 -0.00151 -0.00010 0.00822
O4 0.00166 0.00067 -0.00231
O5 0.00111 -0.00105 0.00131
O6 0.00498 -0.00025 0.00502
O7 -0.01833 -0.03091 -0.02720
O8 -0.00303 0.00285 -0.00219
O9 0.00052 0.00299 0.00000
O10 -0.00129 -0.00028 -0.00149
O11 -0.00162 0.00239 -0.00808
O12 0.00123 -0.00319 -0.00394
O13 -0.00135 -0.00687 0.00102
O14 -0.00003 -0.00042 -0.00055
O15 -0.00858 0.03547 -0.02740
O16 -0.00040 -0.00242 -0.00215
O17 -0.00038 0.00262 0.00394
O18 -0.00391 -0.00018 -0.00825
O19 0.01844 0.03481 -0.02077
O20 -0.00049 -0.00395 -0.00664
O21 0.00130 -0.00080 -0.00027
O22 0.00303 0.00611 0.00292
O23 0.00149 0.00555 -0.00384
O24 0.00320 -0.02762 -0.04763
O25 0.03232 -0.03581 0.23316
O26 0.00062 0.00099 -0.00770
O27 -0.00123 -0.00214 0.01695
O28 0.00066 0.00061 -0.00544
O29 0.00161 -0.00226 0.00478
O30 0.00147 0.00124 -0.00597
O31 -0.00348 0.00189 0.00369
O32 0.00269 0.00397 -0.00358
Mg1 -0.00974 -0.00392 0.00644
Mg2 0.01269 0.00499 0.00621
Mg3 0.00358 0.01268 0.00325
Mg4 -0.00441 -0.01232 0.00389
Cu1 0.00013 0.00078 -0.00184
Cu2 -0.00138 0.00040 0.00230
Cu3 0.00019 -0.00056 -0.00113
Cu4 -0.00188 -0.00049 0.00208
Cu5 -0.00144 0.00046 0.01062
Cu6 0.00022 -0.00526 -0.00347
Cu7 -0.00093 0.00038 -0.00014
Cu8 0.00282 -0.00205 0.00497
Se1 0.00744 -0.00557 -0.01364
Se2 -0.00117 -0.00176 0.00677
Se3 -0.06038 0.03156 -0.09679
Se4 -0.00477 0.00343 0.00550
Se5 -0.00202 -0.00459 0.00536
Se6 -0.00511 0.00711 -0.01134
Se7 -0.00049 -0.00150 0.00614
Se8 0.03535 -0.00521 -0.02718
Se9 0.00251 -0.00027 0.00621
Se10 -0.00056 -0.00184 -0.01233
Se11 0.00171 0.00160 0.01112
Se12 -0.00279 -0.00386 -0.00955

O26 moved by 0.01500 -0.00001 -0.00001
O1 -0.00174 -0.00022 0.00009
O2 0.00164 0.00109 0.00213
O3 -0.00220 0.00057 -0.00156
O4 0.00255 0.00038 -0.00024
O5 0.00119 0.00412 0.00470
O6 0.00183 -0.00020 -0.00012
O7 0.00008 -0.00288 -0.00103
O8 -0.02245 -0.00723 0.01569
O9 0.00053 0.00027 -0.00093
O10 0.00172 0.00301 0.00192
O11 -0.00192 -0.00040 -0.00067
O12 -0.02159 -0.00551 -0.01697
O13 -0.00042 -0.00062 0.00021
O14 0.00395 -0.00273 -0.00082
O15 -0.00080 0.00064 0.00063
O16 -0.01450 -0.00697 0.00932
O17 0.00092 0.00128 -0.00078
O18 0.00352 -0.00141 -0.00117
O19 -0.00194 -0.00221 0.00091
O20 -0.00020 -0.00301 0.00178
O21 0.00514 -0.00443 0.00017
O22 -0.00049 -0.00026 -0.00011
O23 -0.01398 -0.00348 -0.00976
O24 0.00015 -0.00063 -0.00075
O25 -0.00099 0.00006 -0.00126
O26 -0.15773 -0.04448 0.01850
O27 -0.00102 -0.00029 0.00115
O28 0.00220 0.00157 0.00196
O29 0.00057 -0.00113 0.00037
O30 -0.00119 -0.00138 0.00192
O31 0.00007 0.00285 -0.00122
O32 0.00483 0.00279 -0.00203
Mg1 -0.00097 0.00054 0.00050
Mg2 -0.00085 0.00040 -0.00024
Mg3 -0.00101 0.00032 0.00161
Mg4 -0.00041 -0.00004 -0.00016
Cu1 0.00090 -0.00075 0.00087
Cu2 -0.00115 0.00053 -0.00111
Cu3 -0.00007 -0.00022 -0.00017
Cu4 -0.00189 -0.00066 -0.00003
Cu5 0.00042 0.00127 0.00078
Cu6 0.00165 0.00037 0.00009
Cu7 -0.00115 0.00079 0.00090
Cu8 0.00112 -0.00008 -0.00066
Se1 0.00118 -0.00075 -0.00111
Se2 0.10330 0.02379 0.08053
Se3 0.00294 0.00161 0.00157
Se4 -0.00754 0.00054 -0.00537
Se5 -0.00862 -0.00084 0.00357
Se6 0.00469 -0.00018 -0.00238
Se7 0.11983 0.04876 -0.09810
Se8 0.00337 0.00106 -0.00013
Se9 -0.00568 0.00149 -0.00299
Se10 -0.00111 -0.00176 -0.00121
Se11 0.00466 -0.00348 0.00107
Se12 -0.00136 -0.00188 0.00013

O26 moved by -0.01500 0.00001 0.00001
O1 -0.00149 -0.00045 0.00009
O2 0.00301 -0.00249 0.00109
O3 -0.00245 0.00077 -0.00167
O4 0.00066 0.00028 0.00006
O5 0.00110 -0.00239 -0.00145
O6 0.00178 -0.00005 0.00021
O7 0.00051 -0.00262 -0.00120
O8 0.02110 0.00759 -0.01440
O9 0.00063 -0.00030 -0.00039
O10 -0.00236 0.00247 0.00030
O11 -0.00169 0.00067 0.00058
O12 0.01909 0.00404 0.01383
O13 0.00002 -0.00350 0.00126
O14 -0.00399 0.00376 0.00159
O15 -0.00123 0.00120 -0.00032
O16 0.01539 0.00845 -0.00800
O17 0.00088 0.00104 -0.00107
O18 -0.00437 0.00371 0.00036
O19 -0.00155 -0.00189 0.00107
O20 0.00024 -0.00287 0.00095
O21 -0.00312 0.00261 -0.00049
O22 -0.00035 -0.00138 -0.00114
O23 0.01440 0.00750 0.00823
O24 -0.00013 -0.00037 0.00001
O25 -0.00081 0.00004 -0.00146
O26 0.15907 0.04367 -0.01834
O27 -0.00044 -0.00053 -0.00081
O28 -0.00045 -0.00172 0.00075
O29 0.00023 -0.00111 0.00046
O30 -0.00060 -0.00094 -0.00004
O31 -0.00011 0.00306 -0.00149
O32 -0.00141 0.00128 0.00006
Mg1 0.00099 -0.00057 -0.00051
Mg2 0.00087 -0.00043 0.00024
Mg3 0.00099 -0.00033 -0.00163
Mg4 0.00039 0.00003 0.00017
Cu1 0.00083 -0.00090 0.00099
Cu2 -0.00059 0.00112 -0.00074
Cu3 0.00017 -0.00066 -0.00035
Cu4 -0.00131 0.00022 -0.00024
Cu5 -0.00053 -0.00039 -0.00027
Cu6 0.00156 0.00008 0.00018
Cu7 -0.00101 0.00090 0.00097
Cu8 0.00103 -0.00164 -0.00122
Se1 -0.00038 0.00055 -0.00031
Se2 -0.10655 -0.02781 -0.07603
Se3 0.00304 0.00151 0.00096
Se4 0.00104 -0.00259 0.00478
Se5 0.00275 -0.00226 -0.00617
Se6 -0.00103 0.00454 0.00098
Se7 -0.12039 -0.04750 0.09584
Se8 0.00320 0.00100 0.00080
Se9 0.00847 0.00191 0.00279
Se10 -0.00083 -0.00152 -0.00112
Se11 -0.00284 0.00675 0.00126
Se12 -0.00142 -0.00153 0.00005

O26 moved by -0.00090 0.01497 -0.00001
O1 -0.00139 -0.00084 -0.00003
O2 0.00409 0.00158 0.00239
O3 -0.00254 0.00083 -0.00183
O4 0.00134 0.00123 0.00004
O5 0.00113 0.00147 0.00227
O6 0.00150 0.00026 -0.00099
O7 0.00065 -0.00249 -0.00085
O8 -0.00260 0.00569 -0.01250
O9 0.00038 0.00032 -0.00117
O10 -0.00037 0.00218 0.00139
O11 -0.00037 0.00470 -0.00212
O12 0.00079 -0.00406 0.00357
O13 -0.00026 -0.00104 0.00024
O14 0.00159 -0.00153 -0.00002
O15 -0.00147 0.00230 -0.00051
O16 -0.01074 -0.00984 0.01489
O17 0.00085 0.00091 -0.00203
O18 -0.00276 0.00287 0.00019
O19 -0.00112 -0.00141 0.00049
O20 0.00066 0.00269 0.00449
O21 0.00347 -0.00391 -0.00031
O22 -0.00045 -0.00019 -0.00034
O23 -0.01053 0.00218 -0.01709
O24 0.00011 -0.00001 -0.00034
O25 -0.00100 0.00028 -0.00193
O26 -0.03339 -0.06945 0.02093
O27 -0.00059 -0.00014 -0.00006
O28 0.00064 -0.00063 0.00305
O29 0.00029 -0.00117 0.00029
O30 -0.00136 -0.00084 0.00101
O31 -0.00009 0.00299 -0.00134
O32 0.00260 0.00236 -0.00145
Mg1 0.00063 -0.00210 0.00153
Mg2 -0.00001 0.00021 -0.00102
Mg3 0.00057 0.00038 -0.00078
Mg4 0.00248 -0.00048 0.00156
Cu1 0.00077 -0.00056 0.00111
Cu2 -0.00114 -0.00020 -0.00115
Cu3 0.00018 -0.00015 0.00000
Cu4 -0.00136 -0.00103 -0.00016
Cu5 -0.00071 -0.00099 0.00003
Cu6 0.00129 0.00021 0.00075
Cu7 -0.00092 0.00105 0.00105
Cu8 0.00078 -0.00322 -0.00119
Se1 0.00032 -0.00119 -0.00017
Se2 0.02024 0.02505 0.02365
Se3 0.00286 0.00063 0.00172
Se4 -0.00488 0.00263 -0.00326
Se5 -0.00571 0.00140 -0.00043
Se6 0.00207 0.00096 -0.00072
Se7 0.03453 0.04440 -0.03413
Se8 0.00318 -0.00015 0.00063
Se9 0.00230 0.00149 0.00021
Se10 -0.00087 -0.00215 -0.00060
Se11 -0.00395 -0.00159 0.00047
Se12 -0.00170 -0.00190 0.00059

O26 moved by 0.00090 -0.01497 0.00001
O1 -0.00183 0.00018 0.00021
O2 0.00050 -0.00297 0.00083
O3 -0.00210 0.00051 -0.00141
O4 0.00192 -0.00057 -0.00022
O5 0.00116 0.00020 0.00093
O6 0.00212 -0.00052 0.00109
O7 -0.00007 -0.00301 -0.00139
O8 0.00154 -0.00549 0.01341
O9 0.00078 -0.00036 -0.00014
O10 -0.00020 0.00334 0.00084
O11 -0.00330 -0.00456 0.00213
O12 -0.00298 0.00239 -0.00669
O13 -0.00013 -0.00311 0.00125
O14 -0.00164 0.00259 0.00078
O15 -0.00058 -0.00047 0.00080
O16 0.01161 0.01135 -0.01396
O17 0.00094 0.00141 0.00017
O18 0.00193 -0.00063 -0.00099
O19 -0.00238 -0.00270 0.00151
O20 -0.00066 -0.00875 -0.00188
O21 -0.00145 0.00210 -0.00001
O22 -0.00038 -0.00147 -0.00094
O23 0.01106 0.00173 0.01615
O24 -0.00009 -0.00101 -0.00040
O25 -0.00081 -0.00018 -0.00079
O26 0.03577 0.07249 -0.02050
O27 -0.00087 -0.00069 0.00038
O28 0.00118 0.00053 -0.00033
O29 0.00051 -0.00107 0.00053
O30 -0.00042 -0.00149 0.00083
O31 0.00006 0.00292 -0.00138
O32 0.00090 0.00176 -0.00053
Mg1 -0.00064 0.00209 -0.00156
Mg2 0.00000 -0.00024 0.00106
Mg3 -0.00059 -0.00036 0.00078
Mg4 -0.00249 0.00049 -0.00157
Cu1 0.00096 -0.00109 0.00074
Cu2 -0.00059 0.00186 -0.00070
Cu3 -0.00008 -0.00073 -0.00050
Cu4 -0.00185 0.00059 -0.00013
Cu5 0.00061 0.00189 0.00048
Cu6 0.00192 0.00023 -0.00049
Cu7 -0.00124 0.00063 0.00082
Cu8 0.00139 0.00158 -0.00069
Se1 0.00047 0.00102 -0.00124
Se2 -0.02475 -0.03020 -0.02291
Se3 0.00313 0.00250 0.00082
Se4 -0.00169 -0.00473 0.00261
Se5 -0.00026 -0.00457 -0.00213
Se6 0.00157 0.00346 -0.00065
Se7 -0.03584 -0.04505 0.03560
Se8 0.00339 0.00221 0.00005
Se9 0.00045 0.00196 -0.00037
Se10 -0.00107 -0.00112 -0.00173
Se11 0.00618 0.00467 0.00183
Se12 -0.00108 -0.00151 -0.00040

O26 moved by -0.00003 -0.00075 0.01498
O1 -0.00284 0.00073 0.00494
O2 0.00297 -0.00008 -0.00183
O3 -0.00272 0.00030 0.00077
O4 0.00184 0.00089 -0.00393
O5 0.00148 0.00719 0.00756
O6 0.00355 -0.00239 0.00690
O7 0.00264 -0.00057 0.00162
O8 0.01795 -0.03231 0.02615
O9 0.00200 -0.00217 0.00251
O10 0.00032 0.00464 0.00157
O11 -0.00271 -0.00035 -0.00601
O12 -0.01921 0.02417 0.03274
O13 0.00037 0.00094 -0.00001
O14 0.00424 -0.00555 -0.00167
O15 0.00111 -0.00318 0.00424
O16 -0.00772 0.03289 0.03618
O17 -0.00017 0.00020 0.00666
O18 -0.00565 0.00223 -0.00841
O19 -0.00443 -0.00493 0.00339
O20 0.00092 -0.00337 -0.00269
O21 -0.00223 0.00317 0.00112
O22 -0.00075 0.00031 0.00200
O23 0.00422 -0.03991 0.02507
O24 -0.00113 0.00284 0.00036
O25 -0.00068 -0.00078 0.00616
O26 0.01653 0.02378 -0.22675
O27 0.00026 -0.00059 0.01111
O28 0.00016 0.00232 -0.01541
O29 0.00003 -0.00179 0.00587
O30 0.00271 -0.00139 -0.00360
O31 -0.00213 0.00566 0.00636
O32 -0.00004 -0.00131 -0.00229
Mg1 -0.00363 0.01267 -0.00258
Mg2 0.00439 -0.01252 -0.00568
Mg3 0.01076 -0.00585 -0.00218
Mg4 -0.00948 0.00335 -0.00795
Cu1 0.00116 -0.00105 -0.00118
Cu2 -0.00139 0.00097 0.00012
Cu3 -0.00015 0.00016 -0.00325
Cu4 -0.00184 0.00063 0.00155
Cu5 0.00058 -0.00175 0.00350
Cu6 0.00304 0.00200 -0.00460
Cu7 -0.00016 0.00217 -0.00252
Cu8 0.00102 0.00473 0.00204
Se1 0.00231 0.00329 -0.01003
Se2 0.03361 0.01167 0.02884
Se3 0.00313 0.00322 -0.00442
Se4 -0.00899 -0.00516 0.01022
Se5 0.00278 0.00152 0.01422
Se6 -0.00122 -0.00791 -0.01074
Se7 -0.05253 -0.02674 0.07272
Se8 0.00247 0.00175 -0.00633
Se9 0.00170 0.00404 0.01168
Se10 -0.00047 -0.00217 -0.00881
Se11 0.00120 0.00130 0.01483
Se12 0.00082 -0.00193 -0.01015

O26 moved by 0.00003 0.00075 -0.01498
O1 -0.00038 -0.00141 -0.00475
O2 0.00168 -0.00125 0.00507
O3 -0.00191 0.00104 -0.00401
O4 0.00138 -0.00020 0.00376
O5 0.00085 -0.00550 -0.00436
O6 0.00009 0.00214 -0.00680
O7 -0.00208 -0.00495 -0.00385
O8 -0.01911 0.03360 -0.02568
O9 -0.00083 0.00214 -0.00384
O10 -0.00091 0.00084 0.00066
O11 -0.00090 0.00062 0.00588
O12 0.01679 -0.02501 -0.03470
O13 -0.00075 -0.00507 0.00146
O14 -0.00429 0.00657 0.00242
O15 -0.00315 0.00503 -0.00393
O16 0.00925 -0.03205 -0.03650
O17 0.00196 0.00211 -0.00852
O18 0.00492 0.00000 0.00760
O19 0.00091 0.00079 -0.00139
O20 -0.00088 -0.00251 0.00545
O21 0.00425 -0.00499 -0.00142
O22 -0.00009 -0.00196 -0.00324
O23 -0.00330 0.04315 -0.02538
O24 0.00114 -0.00384 -0.00113
O25 -0.00112 0.00087 -0.00888
O26 -0.02505 -0.02726 0.23089
O27 -0.00170 -0.00024 -0.01076
O28 0.00165 -0.00237 0.01814
O29 0.00075 -0.00045 -0.00503
O30 -0.00449 -0.00090 0.00546
O31 0.00211 0.00025 -0.00909
O32 0.00351 0.00539 0.00030
Mg1 0.00360 -0.01262 0.00261
Mg2 -0.00444 0.01263 0.00568
Mg3 -0.01068 0.00584 0.00222
Mg4 0.00953 -0.00334 0.00794
Cu1 0.00058 -0.00060 0.00304
Cu2 -0.00036 0.00067 -0.00198
Cu3 0.00025 -0.00104 0.00275
Cu4 -0.00137 -0.00107 -0.00181
Cu5 -0.00067 0.00262 -0.00296
Cu6 0.00021 -0.00154 0.00480
Cu7 -0.00202 -0.00049 0.00442
Cu8 0.00109 -0.00663 -0.00403
Se1 -0.00152 -0.00349 0.00861
Se2 -0.03394 -0.01530 -0.02137
Se3 0.00285 -0.00009 0.00696
Se4 0.00244 0.00306 -0.01096
Se5 -0.00873 -0.00468 -0.01671
Se6 0.00477 0.01224 0.00932
Se7 0.05743 0.03011 -0.08167
Se8 0.00410 0.00033 0.00698
Se9 0.00099 -0.00070 -0.01194
Se10 -0.00148 -0.00111 0.00648
Se11 0.00069 0.00209 -0.01249
Se12 -0.00360 -0.00148 0.01031

Mg1 moved by 0.01500 -0.00001 -0.00001
O1 -0.00135 0.00015 0.00027
O2 -0.00305 0.00020 0.00078
O3 -0.00763 0.00152 -0.00244
O4 0.00188 0.00081 0.00008
O5 -0.00210 0.00372 0.00308
O6 0.01193 0.00837 0.00199
O7 0.00093 -0.00174 -0.00037
O8 -0.00074 0.00012 0.00016
O9 0.00042 0.00007 -0.00114
O10 0.00035 0.00376 0.00187
O11 0.00823 0.00845 0.00151
O12 -0.00442 0.00209 -0.00013
O13 0.01503 -0.01850 0.00739
O14 -0.00036 -0.00607 -0.00198
O15 -0.00109 -0.00021 0.00127
O16 0.00064 0.00074 -0.00042
O17 0.00018 0.00127 -0.00057
O18 -0.00174 0.00057 -0.00077
O19 0.00943 -0.00524 -0.00444
O20 0.00046 -0.00350 -0.00302
O21 0.00095 -0.00206 0.00097
O22 -0.00020 -0.00091 -0.00166
O23 0.01547 -0.01368 0.00564
O24 -0.00031 -0.00701 -0.00273
O25 -0.00100 -0.00317 0.00817
O26 -0.00025 0.00100 -0.00380
O27 -0.00171 0.00016 -0.00340
O28 0.00079 -0.00331 0.01097
O29 -0.00095 -0.00166 0.00005
O30 -0.00162 -0.00105 0.00129
O31 0.00042 0.00241 -0.00571
O32 0.01537 -0.00070 -0.00796
Mg1 -0.11021 0.02715 -0.00553
Mg2 -0.00182 -0.00100 0.00131
Mg3 0.00411 0.00397 0.00106
Mg4 0.00102 0.00089 -0.00024
Cu1 0.00228 -0.00081 0.00062
Cu2 0.00055 0.00084 -0.00124
Cu3 0.00250 0.00276 0.00233
Cu4 0.00037 -0.00931 -0.00922
Cu5 0.00242 0.00363 0.00280
Cu6 0.00360 -0.00878 -0.00884
Cu7 -0.00079 0.00119 0.00127
Cu8 0.00137 -0.00049 -0.00059
Se1 -0.00149 -0.00022 0.00150
Se2 0.00005 -0.00749 0.00206
Se3 0.01849 0.02081 -0.00665
Se4 -0.00100 -0.00219 -0.00548
Se5 0.01279 0.01786 -0.00939
Se6 0.00375 -0.00299 0.00060
Se7 -0.00230 -0.00004 0.00295
Se8 0.00555 -0.00012 -0.00477
Se9 0.00202 0.00177 -0.00018
Se10 0.00076 -0.00779 0.01413
Se11 0.00278 -0.00457 0.01655
Se12 -0.00075 -0.00165 0.00000

Mg1 moved by -0.00090 0.01497 -0.00001
O1 -0.00096 -0.00314 -0.00125
O2 -0.00182 0.00244 -0.00032
O3 -0.00644 0.00378 -0.00354
O4 0.00226 -0.00247 -0.00141
O5 0.00852 -0.01051 -0.00347
O6 0.00828 0.01919 0.00525
O7 0.00093 -0.00147 -0.00093
O8 0.00080 -0.00253 0.00216
O9 0.00195 -0.00256 0.00085
O10 0.00034 0.00403 0.00130
O11 0.00436 0.01927 0.00456
O12 0.00625 -0.01214 -0.00667
O13 -0.01817 0.02602 -0.00792
O14 -0.00326 0.00012 0.00181
O15 -0.00121 0.00055 0.00021
O16 0.00025 0.00249 0.00159
O17 0.00111 -0.00011 -0.00150
O18 0.00062 -0.00038 -0.00035
O19 -0.00248 0.00863 0.00258
O20 0.00081 -0.00114 -0.00221
O21 0.00083 -0.00128 -0.00010
O22 -0.00058 0.00083 0.00033
O23 -0.01973 0.03420 -0.01109
O24 -0.00315 -0.00093 0.00101
O25 -0.00078 -0.00022 0.00199
O26 0.00136 -0.00168 0.01260
O27 -0.00013 -0.00250 0.01290
O28 0.00101 -0.00029 0.00467
O29 0.00142 -0.00261 0.00047
O30 -0.00068 -0.00243 0.00037
O31 0.00077 0.00475 -0.00489
O32 0.00087 0.01281 0.00068
Mg1 0.03363 -0.14026 0.00657
Mg2 -0.00049 -0.00257 0.00099
Mg3 -0.00495 0.00575 0.00144
Mg4 -0.00109 0.00144 -0.00007
Cu1 0.00051 -0.00076 0.00202
Cu2 -0.00122 0.00089 0.00016
Cu3 0.00229 0.00349 0.00194
Cu4 -0.00996 -0.00095 0.00793
Cu5 0.00218 0.00439 0.00240
Cu6 -0.00682 -0.00059 0.00828
Cu7 -0.00106 0.00183 0.00178
Cu8 0.00111 0.00015 -0.00009
Se1 0.00285 0.00186 -0.00798
Se2 -0.00773 0.03021 -0.00951
Se3 0.00700 -0.00053 -0.00527
Se4 -0.00283 -0.00261 -0.00217
Se5 0.00108 -0.00386 -0.00785
Se6 -0.00385 0.03430 -0.01076
Se7 0.00208 0.00205 -0.00658
Se8 0.00375 -0.00054 -0.00153
Se9 0.00093 0.00440 0.00013
Se10 -0.00044 -0.01649 0.00284
Se11 0.00154 -0.01333 0.00537
Se12 -0.00186 0.00100 0.00031

Mg1 moved by -0.00003 -0.00075 0.01498
O1 -0.00051 -0.00171 0.00035
O2 -0.00397 0.00038 -0.00289
O3 -0.00864 0.00169 -0.00613
O4 0.00271 -0.00103 0.00016
O5 -0.00339 0.00714 0.00614
O6 0.00978 0.01117 0.01738
O7 -0.00063 -0.00271 -0.00457
O8 -0.00172 0.00031 -0.00146
O9 -0.00056 0.00026 -0.00276
O10 -0.00123 0.00278 -0.00234
O11 0.00504 0.01016 0.01520
O12 -0.00571 0.00550 0.00293
O13 0.00765 -0.01157 0.01090
O14 -0.00207 0.00665 0.00798
O15 -0.00244 0.00318 -0.00435
O16 0.00070 0.00075 -0.00315
O17 0.00145 0.00074 -0.00364
O18 -0.00006 0.00050 0.00171
O19 -0.00588 0.00095 0.01313
O20 0.00093 -0.00548 -0.00722
O21 -0.00041 0.00134 -0.00467
O22 -0.00014 -0.00087 -0.00439
O23 0.00791 -0.00708 0.00949
O24 -0.00204 0.00564 0.00721
O25 -0.00086 0.00183 -0.00790
O26 0.00121 0.00209 -0.00335
O27 -0.00025 0.00126 -0.00291
O28 0.00092 0.00173 -0.00522
O29 0.00075 -0.00175 0.00256
O30 -0.00033 -0.00157 -0.00179
O31 0.00088 0.00039 -0.00992
O32 -0.00161 0.00519 0.01080
Mg1 -0.00682 0.01296 -0.14008
Mg2 -0.00084 -0.00135 0.00960
Mg3 0.00217 -0.00320 -0.00708
Mg4 0.00026 0.00008 0.00603
Cu1 0.00099 0.00024 0.00263
Cu2 -0.00075 0.00189 0.00076
Cu3 0.00329 0.00501 -0.00443
Cu4 -0.00948 0.00769 0.00232
Cu5 0.00320 0.00589 -0.00389
Cu6 -0.00640 0.00821 0.00258
Cu7 -0.00029 0.00166 0.00315
Cu8 0.00187 -0.00003 0.00127
Se1 -0.00012 -0.00066 0.00442
Se2 0.00050 -0.01589 0.00163
Se3 0.00040 -0.01358 0.00036
Se4 -0.00213 -0.00337 0.00888
Se5 -0.00548 -0.01672 -0.00214
Se6 0.00415 -0.01150 0.00017
Se7 -0.00093 -0.00046 0.00590
Se8 0.00444 -0.00132 0.00953
Se9 0.00006 0.00209 0.00090
Se10 0.00772 -0.00869 0.03365
Se11 0.00943 -0.00552 0.03551
Se12 -0.00272 -0.00131 0.00106

Mg2 moved by 0.01500 -0.00001 -0.00001
O1 -0.00111 -0.00102 0.00025
O2 -0.00194 0.00023 0.00249
O3 -0.00649 0.00156 -0.00070
O4 0.00212 -0.00036 0.00007
O5 0.00101 0.00104 0.00234
O6 0.00123 -0.00036 0.00203
O7 0.03411 -0.00086 0.01295
O8 -0.00286 0.00202 0.00070
O9 -0.00168 0.00192 -0.00061
O10 0.03807 0.00570 0.01736
O11 -0.00240 -0.00011 0.00200
O12 -0.00128 -0.00065 -0.00088
O13 0.00005 -0.00236 0.00146
O14 -0.00020 -0.00049 -0.00126
O15 -0.00043 -0.01029 0.00224
O16 0.00870 0.00114 0.00078
O17 0.00009 0.00051 -0.00133
O18 -0.00071 0.00078 -0.00041
O19 -0.00072 -0.00025 0.00036
O20 0.00689 0.00155 0.00108
O21 0.00156 -0.01223 0.00192
O22 0.00793 -0.00087 -0.00064
O23 0.00044 0.00177 0.00000
O24 -0.00018 -0.00149 -0.00199
O25 -0.00170 -0.00121 -0.01414
O26 -0.00012 0.00037 0.00429
O27 -0.00159 -0.00047 0.00458
O28 0.00008 -0.00134 -0.01153
O29 0.00009 -0.00145 0.00042
O30 -0.00170 -0.00181 0.00051
O31 0.00681 0.00737 -0.00158
O32 0.00278 0.00387 -0.00163
Mg1 -0.00182 -0.00060 -0.00088
Mg2 -0.13911 -0.02808 -0.01552
Mg3 0.00092 0.00152 -0.00024
Mg4 0.00460 0.00521 -0.00111
Cu1 0.00341 -0.00164 0.00119
Cu2 0.00168 -0.00001 -0.00064
Cu3 0.00038 -0.00028 -0.00029
Cu4 -0.00177 -0.00066 -0.00059
Cu5 0.00028 0.00061 0.00022
Cu6 0.00145 -0.00021 -0.00031
Cu7 -0.00141 0.00278 -0.00054
Cu8 0.00078 0.00113 -0.00240
Se1 0.00125 -0.00238 -0.00370
Se2 -0.00366 -0.00211 -0.00181
Se3 0.00639 -0.00177 0.00738
Se4 0.01512 0.01914 0.01209
Se5 0.00044 -0.00491 0.00490
Se6 0.00000 0.00226 -0.00318
Se7 0.00038 -0.00231 -0.00236
Se8 0.02127 0.02102 0.01252
Se9 0.00077 0.00309 0.00108
Se10 0.00082 -0.00346 -0.01522
Se11 0.00297 -0.00024 -0.01298
Se12 -0.00200 -0.00033 0.00125

Mg2 moved by -0.00090 0.01497 -0.00001
O1 -0.00141 -0.00210 0.00012
O2 -0.00429 0.00219 0.00230
O3 -0.00894 0.00353 -0.00095
O4 0.00182 -0.00144 -0.00007
O5 0.00219 -0.00098 -0.00058
O6 0.00181 0.00092 0.00536
O7 -0.00030 0.00271 -0.00073
O8 0.00538 -0.01138 0.00203
O9 0.00650 -0.01144 0.00072
O10 -0.00119 0.00819 0.00137
O11 -0.00181 0.00117 0.00532
O12 -0.00009 -0.00268 -0.00382
O13 -0.00006 0.00020 0.00049
O14 -0.00037 0.00050 0.00017
O15 -0.00315 -0.00068 0.00031
O16 -0.00416 -0.00411 -0.00520
O17 0.00118 -0.00100 0.00018
O18 -0.00066 -0.00033 -0.00037
O19 -0.00072 -0.00026 0.00096
O20 0.00169 0.02052 -0.00516
O21 -0.00120 -0.00243 -0.00004
O22 -0.00433 -0.00719 -0.00709
O23 0.00033 0.00435 -0.00099
O24 -0.00034 -0.00053 -0.00059
O25 -0.00117 0.00054 -0.00560
O26 0.00120 0.00066 -0.01304
O27 -0.00028 -0.00017 -0.01260
O28 0.00063 0.00046 -0.00281
O29 0.00013 -0.00257 0.00046
O30 -0.00061 -0.00332 0.00203
O31 0.00198 0.02705 -0.00905
O32 0.00278 0.00385 -0.00102
Mg1 -0.00089 -0.00260 -0.00144
Mg2 -0.01973 -0.06666 0.01829
Mg3 -0.00114 0.00146 0.00043
Mg4 -0.00306 0.00500 -0.00296
Cu1 0.00157 -0.00071 0.00041
Cu2 -0.00017 0.00096 -0.00145
Cu3 0.00059 0.00040 -0.00087
Cu4 -0.00203 -0.00045 -0.00071
Cu5 0.00048 0.00129 -0.00035
Cu6 0.00118 -0.00002 -0.00043
Cu7 0.00128 0.00838 -0.00136
Cu8 0.00342 0.00668 -0.00316
Se1 -0.00360 0.02458 0.01392
Se2 0.00073 -0.00171 0.00775
Se3 0.00363 -0.00114 0.00336
Se4 0.00403 0.00091 0.00607
Se5 -0.00236 -0.00426 0.00078
Se6 0.00435 0.00267 0.00630
Se7 -0.00453 0.02502 0.01550
Se8 0.01054 0.00321 0.00674
Se9 0.00169 0.00503 -0.00002
Se10 0.00530 -0.01856 -0.01057
Se11 0.00731 -0.01536 -0.00849
Se12 -0.00109 0.00163 0.00015

Mg2 moved by -0.00003 -0.00075 0.01498
O1 -0.00260 0.00125 -0.00078
O2 0.01076 -0.00137 -0.00064
O3 0.00605 -0.00004 -0.00388
O4 0.00062 0.00193 -0.00096
O5 0.00258 -0.00035 -0.00140
O6 0.00225 0.00281 -0.00942
O7 0.01286 -0.00222 0.01315
O8 0.00257 -0.00480 0.00236
O9 0.00375 -0.00489 0.00106
O10 0.01274 0.00339 0.01534
O11 -0.00135 0.00310 -0.00946
O12 0.00029 -0.00205 -0.00463
O13 -0.00022 -0.00197 -0.00373
O14 0.00162 -0.00236 -0.00493
O15 0.00107 -0.00566 0.00648
O16 -0.00080 -0.00559 0.00491
O17 0.00097 0.00132 0.00098
O18 -0.00082 0.00151 -0.00238
O19 -0.00163 -0.00278 -0.00197
O20 -0.00237 -0.01926 0.02086
O21 0.00308 -0.00746 0.00614
O22 -0.00161 -0.00739 0.00357
O23 0.00017 0.00212 -0.00519
O24 0.00165 -0.00338 -0.00571
O25 -0.00156 -0.00042 -0.00738
O26 0.00047 -0.00067 -0.00524
O27 -0.00099 -0.00147 -0.00499
O28 0.00022 -0.00053 -0.00458
O29 -0.00003 -0.00073 -0.00155
O30 -0.00082 -0.00100 0.00285
O31 -0.00170 -0.01146 0.01572
O32 0.00185 0.00131 -0.00395
Mg1 0.00137 0.00120 0.00973
Mg2 -0.01384 0.02083 -0.13922
Mg3 -0.00071 0.00053 0.00530
Mg4 -0.00119 0.00209 -0.00781
Cu1 -0.00016 -0.00306 0.00068
Cu2 -0.00190 -0.00142 -0.00119
Cu3 -0.00055 -0.00155 0.00251
Cu4 -0.00109 -0.00047 0.00221
Cu5 -0.00066 -0.00067 0.00303
Cu6 0.00211 -0.00003 0.00249
Cu7 -0.00377 -0.00474 -0.00171
Cu8 -0.00161 -0.00642 -0.00360
Se1 -0.00115 0.00941 0.00440
Se2 -0.00115 -0.00072 0.00736
Se3 0.00226 0.00429 0.00991
Se4 -0.00077 0.01026 -0.00112
Se5 -0.00372 0.00119 0.00734
Se6 0.00251 0.00362 0.00601
Se7 -0.00196 0.00959 0.00577
Se8 0.00572 0.01235 -0.00038
Se9 0.00294 0.00166 0.00006
Se10 -0.01680 0.00488 0.03723
Se11 -0.01514 0.00802 0.04009
Se12 0.00016 -0.00174 0.00026

Mg3 moved by 0.01500 -0.00001 -0.00001
O1 -0.00126 -0.00128 -0.00183
O2 0.00346 -0.00112 0.00109
O3 -0.00119 0.00022 -0.00214
O4 0.00191 -0.00058 -0.00198
O5 0.02971 -0.00698 -0.00113
O6 0.00134 0.00055 0.00060
O7 0.00029 -0.00285 -0.00135
O8 0.00046 -0.00135 0.00175
O9 0.00160 -0.00137 0.00044
O10 -0.00030 0.00264 0.00087
O11 -0.00227 0.00081 0.00052
O12 0.03220 -0.01004 -0.00551
O13 -0.00210 0.01055 -0.00061
O14 0.01306 0.00912 0.00121
O15 -0.00102 0.00127 0.00002
O16 0.00004 0.00227 0.00262
O17 0.00125 0.00129 -0.00092
O18 0.00664 0.00311 -0.00268
O19 -0.00294 -0.00460 -0.00006
O20 0.00000 -0.00228 0.00185
O21 0.00101 -0.00057 -0.00029
O22 -0.00079 0.00061 0.00135
O23 -0.00176 0.01483 -0.00207
O24 0.01307 0.00860 0.00061
O25 -0.00146 0.00039 -0.00488
O26 -0.00029 0.00095 0.01067
O27 -0.00171 0.00010 0.01086
O28 0.00035 0.00029 -0.00221
O29 0.00749 0.00105 -0.00228
O30 -0.00056 -0.00101 0.00087
O31 -0.00004 0.00361 -0.00088
O32 0.00052 -0.00057 -0.00206
Mg1 0.00410 -0.00472 0.00195
Mg2 0.00092 -0.00109 -0.00076
Mg3 -0.13568 -0.00369 0.00708
Mg4 -0.00123 0.00024 -0.00049
Cu1 0.00030 -0.00059 0.00081
Cu2 -0.00143 0.00104 -0.00105
Cu3 -0.00085 0.00434 -0.00586
Cu4 -0.00177 -0.00099 0.00153
Cu5 -0.00105 0.00522 -0.00535
Cu6 0.00143 -0.00055 0.00181
Cu7 -0.00098 0.00118 0.00083
Cu8 0.00117 -0.00050 -0.00103
Se1 0.00287 0.00184 -0.00715
Se2 0.01858 -0.01758 -0.00976
Se3 0.00004 0.00377 0.00657
Se4 -0.00467 -0.00122 0.00115
Se5 -0.00602 0.00081 0.00416
Se6 0.02177 -0.01301 -0.01091
Se7 0.00210 0.00205 -0.00580
Se8 0.00192 0.00083 0.00180
Se9 0.00301 0.00127 0.01024
Se10 -0.00160 -0.00371 -0.00246
Se11 0.00034 -0.00046 -0.00015
Se12 0.00001 -0.00212 0.01040

Mg3 moved by -0.00090 0.01497 -0.00001
O1 0.00061 -0.00077 0.00127
O2 0.00491 -0.00363 0.00014
O3 0.00028 -0.00230 -0.00311
O4 0.00380 -0.00007 0.00108
O5 -0.00312 0.00788 0.00292
O6 0.00140 -0.00267 0.00177
O7 -0.00108 -0.00498 -0.00288
O8 -0.00170 0.00225 0.00039
O9 -0.00054 0.00220 -0.00091
O10 -0.00167 0.00052 -0.00064
O11 -0.00222 -0.00241 0.00169
O12 -0.00533 0.00622 -0.00035
O13 -0.00058 -0.00515 0.00145
O14 0.01152 0.01287 -0.00050
O15 -0.00148 0.00307 -0.00071
O16 0.00075 0.00056 0.00014
O17 0.00132 0.00095 0.00217
O18 0.00253 0.01549 -0.01487
O19 -0.00796 -0.01456 0.00097
O20 0.00017 -0.00475 0.00141
O21 0.00055 0.00120 -0.00101
O22 -0.00008 -0.00107 -0.00111
O23 -0.00022 -0.00112 0.00002
O24 0.01274 0.01468 -0.00037
O25 -0.00152 0.00062 -0.01380
O26 0.00110 0.00077 -0.00666
O27 -0.00034 -0.00005 -0.00626
O28 0.00030 0.00052 -0.01100
O29 0.00336 0.01339 -0.01365
O30 -0.00048 -0.00135 0.00396
O31 0.00014 0.00115 -0.00132
O32 -0.00445 -0.01053 -0.00104
Mg1 0.00372 0.00627 -0.00300
Mg2 0.00147 0.00162 0.00066
Mg3 0.00424 -0.11773 0.02494
Mg4 0.00049 -0.00285 -0.00101
Cu1 0.00083 0.00092 0.00047
Cu2 -0.00091 0.00255 -0.00139
Cu3 0.00577 0.00579 -0.01066
Cu4 -0.00211 0.00289 -0.00050
Cu5 0.00573 0.00668 -0.01030
Cu6 0.00110 0.00333 -0.00022
Cu7 -0.00072 0.00064 -0.00008
Cu8 0.00144 -0.00104 -0.00195
Se1 -0.00001 -0.00277 0.00343
Se2 -0.00681 0.00199 0.00630
Se3 0.00234 0.03127 0.02394
Se4 -0.00483 0.00000 0.00653
Se5 -0.00379 0.02787 0.02124
Se6 -0.00327 0.00621 0.00491
Se7 -0.00082 -0.00259 0.00489
Se8 0.00173 0.00204 0.00724
Se9 -0.00530 -0.00244 -0.00701
Se10 -0.00336 0.00148 -0.00147
Se11 -0.00141 0.00477 0.00085
Se12 -0.00822 -0.00585 -0.00696

Mg3 moved by -0.00003 -0.00075 0.01498
O1 -0.00873 0.00409 -0.00016
O2 0.00272 0.00076 0.00081
O3 -0.00193 0.00212 -0.00241
O4 -0.00545 0.00473 -0.00034
O5 -0.00301 0.00306 0.00968
O6 0.00129 -0.00029 0.00224
O7 -0.00047 -0.00284 -0.00336
O8 -0.00138 -0.00073 -0.00235
O9 -0.00022 -0.00078 -0.00366
O10 -0.00106 0.00265 -0.00114
O11 -0.00233 -0.00003 0.00213
O12 -0.00552 0.00142 0.00656
O13 -0.00059 -0.00636 0.00385
O14 0.00104 -0.00027 0.01021
O15 -0.00112 0.00114 -0.00431
O16 -0.00006 -0.00150 -0.00253
O17 0.00128 0.00437 -0.01166
O18 -0.00564 -0.01574 0.04266
O19 -0.00334 -0.00378 0.00213
O20 0.00047 -0.00225 -0.00081
O21 0.00091 -0.00067 -0.00463
O22 -0.00090 -0.00316 -0.00377
O23 -0.00020 -0.00229 0.00240
O24 0.00098 -0.00140 0.00945
O25 -0.00082 -0.00104 -0.00399
O26 0.00231 -0.00029 -0.00217
O27 0.00089 -0.00112 -0.00175
O28 0.00097 -0.00111 -0.00134
O29 -0.00460 -0.02010 0.04895
O30 -0.00054 0.00205 -0.00988
O31 0.00044 0.00366 -0.00353
O32 0.00013 0.00025 0.00013
Mg1 0.00085 0.00121 -0.00686
Mg2 -0.00032 0.00034 0.00529
Mg3 0.00737 0.03129 -0.17439
Mg4 -0.00110 0.00243 0.00976
Cu1 0.00076 -0.00307 0.00202
Cu2 -0.00098 -0.00141 0.00016
Cu3 -0.00701 -0.01098 -0.00187
Cu4 -0.00067 -0.00189 -0.00162
Cu5 -0.00706 -0.01001 -0.00132
Cu6 0.00255 -0.00147 -0.00137
Cu7 -0.00103 0.00034 0.00356
Cu8 0.00113 -0.00134 0.00168
Se1 0.00056 0.00179 0.00434
Se2 -0.00629 0.00338 0.00026
Se3 0.00406 0.01072 0.00444
Se4 -0.00323 -0.00145 0.00603
Se5 -0.00193 0.00760 0.00204
Se6 -0.00273 0.00770 -0.00123
Se7 -0.00024 0.00195 0.00580
Se8 0.00334 0.00063 0.00667
Se9 0.02516 0.00068 0.02873
Se10 -0.00161 -0.00170 -0.00057
Se11 0.00034 0.00158 0.00178
Se12 0.02251 -0.00287 0.02929

Mg4 moved by 0.01500 -0.00001 -0.00001
O1 -0.00439 0.00093 0.00108
O2 0.00418 -0.00112 0.00194
O3 -0.00048 0.00022 -0.00129
O4 -0.00123 0.00161 0.00094
O5 0.00192 -0.00034 0.00056
O6 0.00188 0.00008 -0.00011
O7 -0.00175 -0.00679 -0.00130
O8 0.00665 0.00273 0.00430
O9 0.00578 0.00308 0.00172
O10 -0.00235 -0.00136 0.00092
O11 -0.00174 0.00034 -0.00020
O12 -0.00035 -0.00205 -0.00268
O13 -0.00053 -0.00080 -0.00030
O14 -0.00006 0.00103 0.00117
O15 0.01916 0.01739 -0.00659
O16 -0.00070 0.00802 0.00272
O17 0.01094 -0.00782 -0.01024
O18 0.00183 0.00039 0.00349
O19 -0.00179 -0.00234 0.00140
O20 -0.00004 -0.00252 0.00096
O21 0.02109 0.01460 -0.00652
O22 -0.00150 0.00632 0.00148
O23 -0.00015 0.00334 -0.00178
O24 -0.00004 0.00002 0.00041
O25 -0.00059 -0.00103 0.00299
O26 0.00032 0.00290 -0.00961
O27 -0.00113 0.00203 -0.00918
O28 0.00122 -0.00114 0.00576
O29 0.00260 -0.00184 0.00429
O30 0.00919 -0.00997 -0.00800
O31 -0.00008 0.00337 -0.00176
O32 0.00170 0.00176 -0.00057
Mg1 0.00102 -0.00103 0.00021
Mg2 0.00459 -0.00279 -0.00132
Mg3 -0.00123 0.00042 -0.00109
Mg4 -0.10518 -0.02133 0.03087
Cu1 -0.00117 -0.00325 0.00103
Cu2 -0.00293 -0.00165 -0.00085
Cu3 -0.00032 -0.00042 -0.00024
Cu4 -0.00166 -0.00027 -0.00012
Cu5 -0.00043 0.00046 0.00027
Cu6 0.00154 0.00018 0.00016
Cu7 0.00318 0.00886 0.00703
Cu8 0.00536 0.00727 0.00525
Se1 0.01470 -0.01841 0.00563
Se2 0.00059 -0.00089 0.00634
Se3 0.00114 0.00174 -0.00082
Se4 -0.00779 0.00558 -0.00462
Se5 -0.00485 -0.00138 -0.00337
Se6 0.00422 0.00347 0.00490
Se7 0.01418 -0.01837 0.00725
Se8 -0.00111 0.00746 -0.00385
Se9 0.00612 0.00502 -0.01526
Se10 -0.00236 -0.00326 -0.00034
Se11 -0.00043 0.00000 0.00199
Se12 0.00325 0.00155 -0.01504

Mg4 moved by -0.00090 0.01497 -0.00001
O1 0.00222 -0.00049 -0.00333
O2 0.00513 -0.00394 0.00267
O3 0.00051 -0.00261 -0.00055
O4 0.00541 0.00018 -0.00348
O5 0.00049 0.00215 0.00184
O6 0.00183 -0.00152 0.00012
O7 -0.00516 -0.01298 -0.00332
O8 0.00113 0.01027 0.00180
O9 0.00232 0.01032 0.00053
O10 -0.00572 -0.00756 -0.00110
O11 -0.00180 -0.00126 0.00002
O12 -0.00179 0.00045 -0.00139
O13 -0.00005 -0.00248 0.00068
O14 -0.00002 0.00151 0.00117
O15 0.01882 0.02837 -0.00945
O16 0.00119 0.00046 0.00205
O17 -0.00673 0.02689 0.01368
O18 -0.00206 0.00318 -0.00556
O19 -0.00326 -0.00503 0.00192
O20 -0.00086 -0.00552 -0.00016
O21 0.01908 0.02347 -0.00835
O22 0.00039 -0.00114 0.00085
O23 0.00034 0.00163 -0.00078
O24 0.00000 0.00051 0.00042
O25 -0.00077 -0.00190 0.01065
O26 0.00072 -0.00023 0.00374
O27 -0.00074 -0.00103 0.00403
O28 0.00105 -0.00200 0.01334
O29 -0.00128 0.00094 -0.00475
O30 -0.00902 0.02495 0.01672
O31 -0.00089 0.00039 -0.00288
O32 0.00024 -0.00093 -0.00007
Mg1 0.00083 0.00155 0.00015
Mg2 0.00494 0.00548 0.00245
Mg3 0.00031 -0.00285 0.00234
Mg4 -0.01522 -0.15449 -0.01232
Cu1 0.00128 0.00555 0.00445
Cu2 -0.00047 0.00721 0.00265
Cu3 0.00049 -0.00019 0.00055
Cu4 -0.00192 0.00089 0.00094
Cu5 0.00038 0.00069 0.00106
Cu6 0.00130 0.00134 0.00121
Cu7 0.00505 -0.00083 0.00588
Cu8 0.00723 -0.00256 0.00404
Se1 -0.00228 0.00029 -0.00643
Se2 -0.00236 -0.00368 -0.00187
Se3 0.00090 0.00484 -0.00466
Se4 -0.00464 0.03304 -0.01724
Se5 -0.00507 0.00172 -0.00717
Se6 0.00130 0.00068 -0.00324
Se7 -0.00300 0.00064 -0.00496
Se8 0.00216 0.03539 -0.01674
Se9 -0.00261 -0.01075 0.00842
Se10 -0.00291 0.00098 -0.00084
Se11 -0.00095 0.00426 0.00149
Se12 -0.00545 -0.01424 0.00876

Mg4 moved by -0.00003 -0.00075 0.01498
O1 0.00278 -0.00336 -0.00550
O2 0.00160 -0.00087 0.00106
O3 -0.00307 0.00048 -0.00219
O4 0.00596 -0.00271 -0.00566
O5 0.00263 -0.00001 -0.00257
O6 0.00164 -0.00019 -0.00227
O7 0.00348 0.00246 0.00165
O8 0.00092 0.00175 0.01080
O9 0.00144 0.00184 0.00917
O10 0.00287 0.00789 0.00387
O11 -0.00197 0.00006 -0.00236
O12 0.00034 -0.00170 -0.00579
O13 0.00040 0.00034 -0.00298
O14 0.00082 -0.00144 -0.00467
O15 -0.00941 -0.00682 0.01356
O16 0.00124 0.00671 0.00554
O17 -0.01015 0.01844 0.02659
O18 -0.00332 0.00088 -0.00886
O19 -0.00134 -0.00246 -0.00132
O20 -0.00006 -0.00286 0.00364
O21 -0.00753 -0.00903 0.01324
O22 0.00042 0.00506 0.00429
O23 0.00079 0.00447 -0.00444
O24 0.00085 -0.00247 -0.00544
O25 -0.00161 0.00176 -0.00584
O26 0.00056 0.00199 -0.00817
O27 -0.00089 0.00116 -0.00786
O28 0.00019 0.00166 -0.00304
O29 -0.00255 -0.00134 -0.00803
O30 -0.01326 0.01793 0.03107
O31 -0.00009 0.00304 0.00091
O32 0.00214 0.00164 -0.00329
Mg1 -0.00029 -0.00016 0.00602
Mg2 -0.00139 -0.00329 -0.00808
Mg3 -0.00050 -0.00089 0.00959
Mg4 0.03205 -0.00281 -0.15323
Cu1 0.00306 0.00594 0.00155
Cu2 0.00130 0.00762 -0.00031
Cu3 0.00078 0.00028 0.00276
Cu4 -0.00197 0.00057 0.00207
Cu5 0.00068 0.00117 0.00328
Cu6 0.00124 0.00102 0.00234
Cu7 0.00235 0.00665 -0.00058
Cu8 0.00454 0.00499 -0.00251
Se1 0.00210 -0.01306 0.00065
Se2 -0.00120 -0.00266 0.00959
Se3 0.00326 0.00282 0.00816
Se4 -0.00324 -0.01643 0.00267
Se5 -0.00272 -0.00030 0.00559
Se6 0.00244 0.00172 0.00821
Se7 0.00141 -0.01287 0.00209
Se8 0.00337 -0.01438 0.00344
Se9 -0.01116 -0.00262 0.03011
Se10 -0.00009 -0.00234 -0.00038
Se11 0.00185 0.00093 0.00193
Se12 -0.01371 -0.00618 0.02996

Cu1 moved by 0.01500 -0.00001 -0.00001
O1 -0.00134 -0.00099 0.00146
O2 0.00258 -0.00077 0.00158
O3 0.02846 0.03999 0.00934
O4 0.00158 0.00035 -0.00011
O5 0.00111 0.00087 0.00140
O6 0.00019 0.00265 -0.00177
O7 0.00135 0.00128 -0.00142
O8 -0.00088 -0.00017 0.00029
O9 0.00196 -0.00088 -0.00112
O10 0.00022 0.00280 0.00193
O11 -0.00184 0.00017 0.00003
O12 -0.00100 -0.00122 -0.00145
O13 -0.00051 -0.00232 0.00057
O14 0.00070 0.00027 -0.00073
O15 -0.00013 0.00064 0.00004
O16 -0.00051 0.00059 0.00029
O17 0.02949 0.04116 0.01366
O18 -0.00031 0.00117 -0.00040
O19 -0.00048 -0.00146 0.00075
O20 -0.00013 -0.00293 0.00124
O21 0.00167 -0.00072 -0.00027
O22 -0.00083 -0.00133 -0.00037
O23 -0.00065 0.00149 0.00079
O24 0.00079 -0.00047 -0.00042
O25 -0.00050 0.00011 -0.00061
O26 0.00076 0.00032 0.00012
O27 -0.00102 -0.00071 -0.00035
O28 0.00099 -0.00011 0.00187
O29 0.00057 -0.00175 0.00160
O30 -0.00077 -0.00110 0.00089
O31 -0.00111 0.00667 -0.00193
O32 0.00162 0.00183 -0.00110
Mg1 0.00142 -0.00028 0.00011
Mg2 0.00255 0.00084 -0.00097
Mg3 -0.00057 -0.00007 -0.00010
Mg4 -0.00201 0.00026 0.00214
Cu1 -0.09816 -0.10864 -0.02934
Cu2 -0.00098 0.00089 -0.00090
Cu3 0.00372 -0.00590 0.00966
Cu4 -0.00160 -0.00016 -0.00006
Cu5 -0.00008 0.00045 0.00025
Cu6 0.00707 -0.00047 -0.00511
Cu7 0.00612 -0.00386 0.00015
Cu8 0.00115 -0.00077 -0.00080
Se1 0.00113 -0.00083 -0.00073
Se2 -0.00160 -0.00133 0.00026
Se3 -0.00068 0.00121 0.00250
Se4 -0.00487 -0.00081 -0.00214
Se5 -0.00356 -0.00094 -0.00143
Se6 0.00248 0.00265 -0.00021
Se7 0.00032 0.00031 0.00063
Se8 -0.00247 -0.00131 -0.00275
Se9 0.00141 0.00152 -0.00018
Se10 0.02674 0.01547 0.01004
Se11 0.00085 0.00153 0.00113
Se12 -0.00045 0.01481 -0.00793

Cu1 moved by -0.01500 0.00001 0.00001
O1 -0.00174 0.00017 -0.00129
O2 0.00206 -0.00057 0.00165
O3 -0.03373 -0.04072 -0.01331
O4 0.00165 0.00031 -0.00008
O5 0.00117 0.00082 0.00182
O6 0.00345 -0.00282 0.00174
O7 -0.00071 -0.00667 -0.00082
O8 -0.00026 0.00020 0.00104
O9 -0.00080 0.00080 -0.00017
O10 -0.00081 0.00271 0.00030
O11 -0.00178 0.00010 -0.00013
O12 -0.00128 -0.00049 -0.00179
O13 0.00012 -0.00181 0.00089
O14 -0.00072 0.00074 0.00150
O15 -0.00190 0.00126 0.00028
O16 0.00135 0.00105 0.00094
O17 -0.02803 -0.03743 -0.01534
O18 -0.00049 0.00107 -0.00043
O19 -0.00300 -0.00258 0.00125
O20 0.00016 -0.00296 0.00148
O21 0.00035 -0.00114 -0.00006
O22 -0.00001 -0.00034 -0.00088
O23 0.00103 0.00263 -0.00224
O24 -0.00075 -0.00054 -0.00034
O25 -0.00131 0.00000 -0.00210
O26 0.00070 0.00051 -0.00046
O27 -0.00046 -0.00013 0.00071
O28 0.00082 0.00001 0.00086
O29 0.00009 -0.00061 -0.00083
O30 -0.00103 -0.00122 0.00097
O31 0.00097 -0.00063 -0.00052
O32 0.00188 0.00229 -0.00089
Mg1 -0.00141 0.00027 -0.00011
Mg2 -0.00255 -0.00087 0.00100
Mg3 0.00056 0.00008 0.00012
Mg4 0.00208 -0.00029 -0.00223
Cu1 0.10165 0.10762 0.03227
Cu2 -0.00076 0.00076 -0.00095
Cu3 -0.00370 0.00520 -0.01056
Cu4 -0.00160 -0.00029 -0.00022
Cu5 -0.00002 0.00043 0.00026
Cu6 -0.00353 0.00088 0.00494
Cu7 -0.00909 0.00597 0.00193
Cu8 0.00100 -0.00092 -0.00106
Se1 -0.00038 0.00071 -0.00073
Se2 -0.00205 -0.00303 0.00113
Se3 0.00659 0.00190 0.00010
Se4 -0.00169 -0.00125 0.00147
Se5 -0.00243 -0.00219 -0.00112
Se6 0.00116 0.00174 -0.00118
Se7 -0.00114 -0.00010 0.00082
Se8 0.00894 0.00334 0.00335
Se9 0.00137 0.00190 0.00000
Se10 -0.02849 -0.01940 -0.01267
Se11 0.00110 0.00173 0.00119
Se12 -0.00263 -0.01816 0.00847

Cu1 moved by -0.00090 0.01497 -0.00001
O1 -0.00365 0.00183 0.00355
O2 0.00215 -0.00044 0.00182
O3 0.03081 0.12501 0.02987
O4 0.00164 0.00014 -0.00012
O5 0.00207 -0.00029 0.00165
O6 -0.00057 0.00317 -0.00346
O7 -0.00038 -0.00722 -0.00047
O8 -0.00175 -0.00031 -0.00109
O9 0.00224 -0.00130 -0.00016
O10 0.00100 0.00473 0.00236
O11 -0.00174 0.00023 -0.00011
O12 -0.00152 -0.00090 -0.00114
O13 -0.00037 -0.00344 0.00062
O14 -0.00038 0.00149 0.00184
O15 0.00094 -0.00604 0.00136
O16 0.00034 0.00215 0.00087
O17 0.03649 0.12088 0.04425
O18 -0.00051 0.00085 -0.00045
O19 -0.00178 -0.00064 0.00167
O20 0.00012 -0.00287 0.00200
O21 0.00108 0.00147 -0.00088
O22 -0.00101 -0.00336 -0.00114
O23 0.00029 0.00284 -0.00118
O24 0.00135 -0.00250 -0.00166
O25 -0.00054 -0.00160 -0.00309
O26 0.00081 0.00069 -0.00040
O27 -0.00101 -0.00145 0.00030
O28 0.00084 0.00036 0.00178
O29 0.00101 0.00063 0.00425
O30 -0.00085 -0.00154 0.00065
O31 -0.00314 0.00597 0.00084
O32 0.00223 0.00267 -0.00132
Mg1 -0.00006 0.00008 0.00107
Mg2 -0.00096 0.00003 -0.00219
Mg3 0.00026 0.00176 -0.00214
Mg4 -0.00232 0.00625 0.00699
Cu1 -0.10096 -0.29994 -0.06232
Cu2 -0.00080 0.00099 -0.00106
Cu3 -0.00628 -0.00216 -0.00815
Cu4 -0.00159 -0.00020 -0.00013
Cu5 -0.00003 0.00057 0.00051
Cu6 0.00198 -0.00206 -0.00157
Cu7 -0.00577 0.00005 0.00143
Cu8 0.00096 -0.00024 -0.00108
Se1 0.00017 0.00425 -0.00053
Se2 -0.00172 -0.00285 0.00048
Se3 0.00024 0.00442 0.00583
Se4 -0.00341 -0.00560 -0.00023
Se5 -0.00303 -0.00295 -0.00180
Se6 0.00131 0.00446 -0.00045
Se7 0.00023 -0.00115 0.00169
Se8 0.00134 0.01523 -0.00186
Se9 0.00127 0.00186 0.00013
Se10 0.03114 0.00180 0.00641
Se11 0.00112 0.00118 0.00081
Se12 0.02070 0.03303 -0.02485

Cu1 moved by 0.00090 -0.01497 0.00001
O1 0.00051 -0.00263 -0.00340
O2 0.00250 -0.00090 0.00141
O3 -0.04038 -0.13271 -0.03680
O4 0.00159 0.00052 -0.00006
O5 0.00022 0.00199 0.00157
O6 0.00426 -0.00328 0.00348
O7 0.00103 0.00173 -0.00172
O8 0.00058 0.00035 0.00239
O9 -0.00108 0.00129 -0.00113
O10 -0.00157 0.00078 -0.00011
O11 -0.00188 0.00003 0.00001
O12 -0.00077 -0.00080 -0.00209
O13 -0.00002 -0.00070 0.00083
O14 0.00035 -0.00047 -0.00108
O15 -0.00300 0.00796 -0.00106
O16 0.00049 -0.00050 0.00039
O17 -0.03073 -0.10862 -0.04237
O18 -0.00029 0.00138 -0.00039
O19 -0.00171 -0.00348 0.00029
O20 -0.00009 -0.00302 0.00072
O21 0.00096 -0.00334 0.00061
O22 0.00018 0.00172 -0.00010
O23 0.00010 0.00129 -0.00030
O24 -0.00133 0.00149 0.00091
O25 -0.00128 0.00171 0.00040
O26 0.00066 0.00014 0.00005
O27 -0.00045 0.00060 0.00004
O28 0.00098 -0.00046 0.00093
O29 -0.00042 -0.00281 -0.00357
O30 -0.00094 -0.00079 0.00120
O31 0.00311 0.00003 -0.00348
O32 0.00128 0.00145 -0.00067
Mg1 0.00007 -0.00008 -0.00105
Mg2 0.00099 -0.00002 0.00217
Mg3 -0.00026 -0.00175 0.00214
Mg4 0.00231 -0.00619 -0.00692
Cu1 0.10385 0.29681 0.06460
Cu2 -0.00094 0.00066 -0.00079
Cu3 0.00624 0.00122 0.00742
Cu4 -0.00162 -0.00024 -0.00015
Cu5 -0.00007 0.00031 0.00000
Cu6 0.00126 0.00253 0.00186
Cu7 0.00341 0.00166 0.00049
Cu8 0.00121 -0.00144 -0.00078
Se1 0.00061 -0.00442 -0.00091
Se2 -0.00193 -0.00151 0.00092
Se3 0.00572 -0.00133 -0.00333
Se4 -0.00321 0.00356 -0.00040
Se5 -0.00295 -0.00019 -0.00073
Se6 0.00232 -0.00007 -0.00093
Se7 -0.00102 0.00133 -0.00026
Se8 0.00526 -0.01337 0.00255
Se9 0.00150 0.00156 -0.00030
Se10 -0.03359 -0.00546 -0.00888
Se11 0.00083 0.00209 0.00152
Se12 -0.02284 -0.03560 0.02483

Cu1 moved by -0.00003 -0.00075 0.01498
O1 -0.00404 0.00251 0.00159
O2 0.00200 -0.00049 0.00097
O3 0.00932 0.03274 0.01994
O4 0.00167 0.00024 -0.00036
O5 0.00069 0.00146 0.00149
O6 0.00408 0.00168 0.00004
O7 0.00107 0.00144 -0.00033
O8 -0.00070 -0.00045 0.00043
O9 0.00069 0.00035 -0.00004
O10 -0.00076 0.00228 0.00046
O11 -0.00194 0.00025 -0.00079
O12 -0.00100 -0.00069 -0.00212
O13 -0.00022 -0.00226 0.00054
O14 0.00076 -0.00039 -0.00182
O15 -0.00071 0.00205 0.00028
O16 -0.00023 -0.00001 -0.00056
O17 0.00834 0.02671 0.03340
O18 -0.00056 0.00117 -0.00095
O19 -0.00302 -0.00241 0.00182
O20 0.00009 -0.00290 0.00082
O21 0.00014 0.00155 -0.00026
O22 -0.00060 -0.00047 -0.00011
O23 0.00045 0.00303 -0.00260
O24 0.00041 -0.00115 -0.00086
O25 -0.00059 -0.00061 0.00146
O26 0.00066 0.00058 -0.00226
O27 -0.00090 -0.00061 0.00120
O28 0.00060 0.00031 -0.00192
O29 0.00190 -0.00407 0.00243
O30 -0.00075 -0.00129 0.00052
O31 -0.00109 0.00255 0.00126
O32 0.00175 0.00192 -0.00166
Mg1 -0.00031 0.00106 0.00170
Mg2 0.00031 -0.00051 -0.00018
Mg3 -0.00013 -0.00055 0.00117
Mg4 0.00025 0.00326 0.00039
Cu1 -0.02420 -0.05094 -0.06994
Cu2 -0.00085 0.00068 -0.00073
Cu3 0.00669 -0.00714 0.01441
Cu4 -0.00163 -0.00015 0.00012
Cu5 -0.00004 0.00038 0.00067
Cu6 -0.00298 -0.00026 0.00514
Cu7 -0.00255 0.00127 -0.00072
Cu8 0.00110 -0.00078 -0.00079
Se1 0.00076 0.00037 -0.00176
Se2 -0.00134 -0.00316 0.00278
Se3 0.00218 0.00486 0.00092
Se4 -0.00127 -0.00364 0.00459
Se5 -0.00243 -0.00099 0.00174
Se6 0.00216 0.00183 -0.00132
Se7 -0.00080 0.00096 0.00258
Se8 0.00061 -0.00386 -0.00333
Se9 0.00141 0.00196 0.00076
Se10 0.00853 0.00200 -0.00266
Se11 0.00122 0.00164 0.00224
Se12 -0.00419 -0.01332 -0.00974

Cu1 moved by 0.00003 0.00075 -0.01498
O1 0.00086 -0.00337 -0.00150
O2 0.00263 -0.00085 0.00226
O3 -0.01454 -0.03189 -0.02289
O4 0.00156 0.00042 0.00018
O5 0.00161 0.00022 0.00173
O6 -0.00046 -0.00186 -0.00005
O7 -0.00049 -0.00687 -0.00188
O8 -0.00044 0.00048 0.00090
O9 0.00046 -0.00041 -0.00127
O10 0.00016 0.00321 0.00177
O11 -0.00168 0.00001 0.00070
O12 -0.00128 -0.00101 -0.00111
O13 -0.00017 -0.00187 0.00092
O14 -0.00079 0.00141 0.00256
O15 -0.00132 -0.00015 0.00004
O16 0.00107 0.00165 0.00182
O17 -0.00632 -0.02347 -0.03560
O18 -0.00023 0.00107 0.00012
O19 -0.00044 -0.00168 0.00015
O20 -0.00006 -0.00300 0.00191
O21 0.00184 -0.00333 -0.00005
O22 -0.00023 -0.00119 -0.00113
O23 -0.00006 0.00110 0.00114
O24 -0.00038 0.00013 0.00011
O25 -0.00123 0.00070 -0.00419
O26 0.00080 0.00024 0.00192
O27 -0.00057 -0.00024 -0.00087
O28 0.00119 -0.00041 0.00463
O29 -0.00132 0.00174 -0.00169
O30 -0.00104 -0.00103 0.00134
O31 0.00110 0.00349 -0.00389
O32 0.00175 0.00220 -0.00033
Mg1 0.00032 -0.00107 -0.00169
Mg2 -0.00031 0.00051 0.00015
Mg3 0.00013 0.00056 -0.00119
Mg4 -0.00020 -0.00323 -0.00049
Cu1 0.02640 0.04878 0.07279
Cu2 -0.00089 0.00097 -0.00112
Cu3 -0.00721 0.00673 -0.01584
Cu4 -0.00158 -0.00030 -0.00040
Cu5 -0.00006 0.00050 -0.00015
Cu6 0.00669 0.00073 -0.00528
Cu7 0.00037 0.00038 0.00257
Cu8 0.00106 -0.00091 -0.00108
Se1 0.00002 -0.00055 0.00032
Se2 -0.00231 -0.00121 -0.00139
Se3 0.00375 -0.00174 0.00168
Se4 -0.00519 0.00152 -0.00523
Se5 -0.00356 -0.00215 -0.00427
Se6 0.00148 0.00257 -0.00005
Se7 -0.00001 -0.00076 -0.00116
Se8 0.00590 0.00591 0.00394
Se9 0.00136 0.00147 -0.00093
Se10 -0.01018 -0.00550 0.00048
Se11 0.00073 0.00163 0.00009
Se12 0.00133 0.00969 0.01050

Cu3 moved by 0.01500 -0.00001 -0.00001
O1 -0.00626 0.00386 0.00222
O2 0.00216 -0.00060 0.00167
O3 0.00015 -0.00009 -0.00055
O4 0.00172 0.00023 -0.00024
O5 0.00151 0.00265 0.00152
O6 0.05579 0.04299 0.01207
O7 0.00009 -0.00250 -0.00126
O8 -0.00076 0.00010 0.00046
O9 0.00098 -0.00097 -0.00130
O10 -0.00013 0.00272 0.00130
O11 -0.00191 0.00004 -0.00027
O12 -0.00315 -0.00050 -0.00050
O13 -0.00055 -0.00321 0.00065
O14 0.00058 0.00218 0.00207
O15 -0.00097 0.00077 0.00001
O16 0.00015 0.00095 0.00091
O17 0.00223 0.00493 -0.00245
O18 -0.00023 0.00092 -0.00010
O19 -0.00228 -0.00340 0.00086
O20 -0.00004 -0.00301 0.00133
O21 0.00170 -0.00093 0.00003
O22 -0.00041 -0.00116 -0.00027
O23 -0.00069 0.00357 -0.00201
O24 -0.00016 -0.00196 -0.00008
O25 -0.00097 -0.00013 -0.00151
O26 0.00061 0.00054 -0.00036
O27 -0.00026 -0.00105 0.00076
O28 0.00098 0.00015 0.00270
O29 0.04817 0.05552 0.00004
O30 -0.00085 -0.00120 0.00093
O31 0.00022 0.00649 0.00180
O32 0.00303 0.00299 -0.00187
Mg1 0.00247 0.00237 0.00338
Mg2 0.00033 0.00055 -0.00058
Mg3 -0.00096 0.00570 -0.00677
Mg4 -0.00037 0.00041 0.00075
Cu1 0.00465 -0.00698 0.00777
Cu2 -0.00090 0.00084 -0.00092
Cu3 -0.13068 -0.12869 -0.01489
Cu4 -0.00163 -0.00018 0.00002
Cu5 0.00006 0.00054 0.00012
Cu6 0.00178 0.00029 -0.00121
Cu7 -0.00196 -0.00090 0.00213
Cu8 0.00113 -0.00081 -0.00092
Se1 0.00050 0.00061 -0.00121
Se2 -0.00066 -0.00455 0.00187
Se3 0.00266 0.00280 0.00162
Se4 -0.00306 -0.00113 -0.00078
Se5 -0.00225 -0.00614 -0.00530
Se6 0.00362 0.00128 -0.00231
Se7 -0.00035 -0.00022 0.00066
Se8 0.00282 0.00115 0.00039
Se9 0.00102 0.00191 -0.00020
Se10 -0.00382 0.01185 -0.01871
Se11 0.00112 0.00169 0.00138
Se12 0.02405 0.00668 0.01515

Cu3 moved by -0.01500 0.00001 0.00001
O1 0.00308 -0.00456 -0.00207
O2 0.00249 -0.00074 0.00156
O3 -0.00464 0.00165 -0.00271
O4 0.00151 0.00044 0.00006
O5 0.00080 -0.00101 0.00174
O6 -0.05438 -0.04724 -0.01217
O7 0.00050 -0.00300 -0.00097
O8 -0.00039 -0.00007 0.00084
O9 0.00022 0.00087 -0.00003
O10 -0.00045 0.00278 0.00093
O11 -0.00171 0.00022 0.00017
O12 0.00087 -0.00120 -0.00272
O13 0.00016 -0.00096 0.00081
O14 -0.00058 -0.00122 -0.00139
O15 -0.00108 0.00108 0.00030
O16 0.00069 0.00070 0.00034
O17 -0.00049 -0.00265 0.00070
O18 -0.00057 0.00132 -0.00073
O19 -0.00123 -0.00073 0.00112
O20 0.00007 -0.00289 0.00139
O21 0.00033 -0.00090 -0.00036
O22 -0.00042 -0.00052 -0.00097
O23 0.00107 0.00055 0.00054
O24 0.00018 0.00096 -0.00068
O25 -0.00083 0.00023 -0.00121
O26 0.00086 0.00029 0.00002
O27 -0.00120 0.00021 -0.00042
O28 0.00083 -0.00025 -0.00002
O29 -0.04487 -0.05359 0.00132
O30 -0.00094 -0.00112 0.00092
O31 -0.00026 -0.00050 -0.00449
O32 0.00047 0.00110 -0.00012
Mg1 -0.00245 -0.00239 -0.00336
Mg2 -0.00033 -0.00056 0.00058
Mg3 0.00094 -0.00570 0.00674
Mg4 0.00038 -0.00041 -0.00075
Cu1 -0.00277 0.00509 -0.00555
Cu2 -0.00084 0.00081 -0.00093
Cu3 0.13038 0.12740 0.01359
Cu4 -0.00158 -0.00026 -0.00029
Cu5 -0.00016 0.00034 0.00040
Cu6 0.00136 0.00012 0.00143
Cu7 -0.00027 0.00259 -0.00011
Cu8 0.00104 -0.00087 -0.00094
Se1 0.00025 -0.00074 -0.00021
Se2 -0.00297 0.00018 -0.00049
Se3 0.00333 0.00030 0.00091
Se4 -0.00353 -0.00094 0.00014
Se5 -0.00379 0.00310 0.00285
Se6 -0.00001 0.00314 0.00093
Se7 -0.00045 0.00040 0.00078
Se8 0.00377 0.00090 0.00027
Se9 0.00176 0.00151 0.00003
Se10 0.00174 -0.01531 0.01628
Se11 0.00083 0.00158 0.00095
Se12 -0.02668 -0.00953 -0.01492

Cu3 moved by -0.00090 0.01497 -0.00001
O1 -0.00474 0.00165 -0.00166
O2 0.00231 -0.00064 0.00174
O3 0.00090 0.00273 0.00120
O4 0.00160 0.00025 0.00031
O5 0.00664 -0.00483 0.00142
O6 0.04441 0.06500 0.00906
O7 0.00026 -0.00383 -0.00083
O8 -0.00066 0.00007 0.00055
O9 0.00043 0.00088 -0.00048
O10 -0.00005 0.00281 0.00169
O11 -0.00186 -0.00003 -0.00026
O12 -0.00262 0.00019 0.00011
O13 -0.00024 -0.00811 0.00100
O14 -0.00106 0.00621 0.00041
O15 -0.00045 -0.00038 0.00028
O16 0.00042 0.00145 0.00105
O17 0.00194 0.00418 -0.00440
O18 -0.00037 0.00098 0.00031
O19 -0.00426 -0.00420 0.00093
O20 0.00002 -0.00306 0.00145
O21 0.00068 -0.00015 -0.00040
O22 -0.00060 -0.00222 -0.00112
O23 -0.00016 0.00451 -0.00218
O24 0.00058 -0.00361 -0.00113
O25 -0.00052 -0.00085 -0.00128
O26 0.00096 0.00071 0.00046
O27 0.00008 -0.00177 -0.00214
O28 0.00078 0.00018 0.00121
O29 0.04616 0.08013 -0.00633
O30 -0.00098 -0.00127 0.00111
O31 -0.00078 0.00343 0.00222
O32 0.00331 0.00260 -0.00295
Mg1 0.00304 0.00399 0.00545
Mg2 0.00015 0.00082 -0.00104
Mg3 0.00489 0.00619 -0.00981
Mg4 0.00005 0.00023 0.00069
Cu1 -0.00484 -0.00246 -0.00642
Cu2 -0.00086 0.00095 -0.00098
Cu3 -0.12033 -0.19500 0.01124
Cu4 -0.00148 0.00044 -0.00026
Cu5 0.00004 0.00075 0.00018
Cu6 0.00560 -0.00162 0.00095
Cu7 -0.00036 -0.00026 -0.00070
Cu8 0.00104 -0.00074 -0.00100
Se1 -0.00050 0.00098 0.00166
Se2 -0.00232 -0.00562 -0.00082
Se3 0.00213 0.00643 0.00247
Se4 -0.00343 -0.00176 -0.00121
Se5 -0.00456 -0.00523 0.00032
Se6 -0.00346 0.01102 0.00215
Se7 -0.00029 -0.00032 0.00030
Se8 0.00264 0.00373 -0.00024
Se9 0.00126 0.00147 -0.00083
Se10 0.00988 0.02768 -0.02512
Se11 0.00105 0.00154 0.00125
Se12 0.01856 0.00383 0.02041

Cu3 moved by 0.00090 -0.01497 0.00001
O1 0.00156 -0.00246 0.00179
O2 0.00234 -0.00070 0.00149
O3 -0.00532 -0.00147 -0.00438
O4 0.00163 0.00042 -0.00049
O5 -0.00429 0.00647 0.00180
O6 -0.04549 -0.06995 -0.00922
O7 0.00033 -0.00165 -0.00140
O8 -0.00049 -0.00004 0.00076
O9 0.00075 -0.00094 -0.00083
O10 -0.00053 0.00269 0.00053
O11 -0.00176 0.00029 0.00017
O12 0.00034 -0.00188 -0.00334
O13 -0.00014 0.00394 0.00047
O14 0.00112 -0.00526 0.00018
O15 -0.00159 0.00223 0.00004
O16 0.00042 0.00020 0.00020
O17 -0.00026 -0.00204 0.00259
O18 -0.00043 0.00126 -0.00114
O19 0.00075 0.00010 0.00105
O20 0.00001 -0.00284 0.00127
O21 0.00136 -0.00168 0.00008
O22 -0.00022 0.00056 -0.00013
O23 0.00055 -0.00037 0.00071
O24 -0.00056 0.00261 0.00037
O25 -0.00129 0.00096 -0.00144
O26 0.00050 0.00012 -0.00081
O27 -0.00152 0.00094 0.00244
O28 0.00104 -0.00028 0.00145
O29 -0.04036 -0.07784 0.00768
O30 -0.00081 -0.00106 0.00074
O31 0.00074 0.00263 -0.00489
O32 0.00017 0.00146 0.00096
Mg1 -0.00306 -0.00399 -0.00546
Mg2 -0.00014 -0.00082 0.00103
Mg3 -0.00477 -0.00617 0.00968
Mg4 -0.00004 -0.00022 -0.00069
Cu1 0.00671 0.00086 0.00846
Cu2 -0.00088 0.00070 -0.00087
Cu3 0.12012 0.19456 -0.01232
Cu4 -0.00172 -0.00088 -0.00002
Cu5 -0.00014 0.00013 0.00033
Cu6 -0.00237 0.00208 -0.00068
Cu7 -0.00184 0.00194 0.00263
Cu8 0.00112 -0.00094 -0.00087
Se1 0.00124 -0.00114 -0.00306
Se2 -0.00133 0.00122 0.00221
Se3 0.00387 -0.00333 0.00007
Se4 -0.00316 -0.00031 0.00060
Se5 -0.00147 0.00223 -0.00276
Se6 0.00700 -0.00653 -0.00349
Se7 -0.00051 0.00050 0.00114
Se8 0.00394 -0.00168 0.00090
Se9 0.00152 0.00194 0.00065
Se10 -0.01239 -0.03144 0.02294
Se11 0.00089 0.00173 0.00108
Se12 -0.02113 -0.00685 -0.02021

Cu3 moved by -0.00003 -0.00075 0.01498
O1 -0.00294 -0.00125 0.00056
O2 0.00358 -0.00150 -0.00001
O3 -0.00083 -0.00005 -0.00189
O4 0.00168 0.00046 -0.00038
O5 -0.00215 0.00475 0.00426
O6 0.00678 0.00116 0.02030
O7 0.00015 -0.00166 -0.00189
O8 -0.00110 0.00012 -0.00044
O9 0.00106 -0.00081 -0.00045
O10 -0.00092 0.00231 -0.00097
O11 -0.00223 -0.00025 0.00001
O12 -0.00103 0.00012 -0.00050
O13 -0.00075 -0.00023 0.00208
O14 0.00797 -0.01143 -0.00773
O15 -0.00138 0.00121 -0.00094
O16 0.00065 0.00024 -0.00136
O17 0.00124 0.00232 -0.00129
O18 -0.00030 0.00226 -0.00133
O19 -0.00165 -0.00120 0.00225
O20 0.00040 -0.00333 0.00020
O21 0.00009 0.00071 -0.00343
O22 -0.00040 -0.00135 -0.00131
O23 -0.00092 0.00217 -0.00035
O24 -0.00043 0.00015 0.00133
O25 -0.00080 -0.00009 -0.00047
O26 0.00081 0.00065 -0.00320
O27 -0.00026 -0.00054 0.00353
O28 0.00074 0.00019 -0.00884
O29 -0.00235 -0.00828 0.01593
O30 -0.00051 -0.00091 -0.00049
O31 -0.00097 0.00204 -0.00214
O32 -0.00077 -0.00316 -0.00173
Mg1 0.00241 0.00212 -0.00426
Mg2 -0.00004 -0.00066 0.00278
Mg3 -0.00581 -0.01109 -0.00156
Mg4 0.00002 0.00080 0.00301
Cu1 0.01160 -0.00813 0.01649
Cu2 -0.00087 0.00107 -0.00050
Cu3 -0.00796 0.02091 -0.05632
Cu4 -0.00150 0.00068 0.00007
Cu5 -0.00020 0.00034 -0.00026
Cu6 0.00222 0.00023 -0.00102
Cu7 -0.00064 0.00156 0.00353
Cu8 0.00117 -0.00078 -0.00033
Se1 0.00013 0.00244 -0.00188
Se2 0.00142 -0.00340 0.00293
Se3 0.00326 0.00049 -0.00105
Se4 -0.00450 -0.00232 0.00797
Se5 -0.00814 0.01639 0.01780
Se6 0.00389 -0.00100 -0.00557
Se7 -0.00079 0.00024 0.00456
Se8 0.00370 -0.00053 0.00105
Se9 0.00166 0.00084 0.00206
Se10 -0.00981 -0.01258 -0.00215
Se11 -0.00004 0.00214 0.00224
Se12 0.00636 0.00541 0.00106

Cu3 moved by 0.00003 0.00075 -0.01498
O1 -0.00023 0.00049 -0.00037
O2 0.00104 0.00017 0.00326
O3 -0.00357 0.00157 -0.00130
O4 0.00155 0.00020 0.00019
O5 0.00444 -0.00305 -0.00107
O6 -0.00324 -0.00165 -0.01988
O7 0.00044 -0.00381 -0.00032
O8 -0.00005 -0.00009 0.00175
O9 0.00014 0.00068 -0.00085
O10 0.00034 0.00319 0.00320
O11 -0.00139 0.00052 -0.00012
O12 -0.00125 -0.00184 -0.00277
O13 0.00037 -0.00392 -0.00062
O14 -0.00796 0.01277 0.00773
O15 -0.00066 0.00064 0.00127
O16 0.00019 0.00141 0.00260
O17 0.00044 -0.00021 -0.00041
O18 -0.00050 -0.00003 0.00050
O19 -0.00189 -0.00292 -0.00027
O20 -0.00037 -0.00257 0.00252
O21 0.00193 -0.00254 0.00311
O22 -0.00042 -0.00033 0.00008
O23 0.00132 0.00197 -0.00115
O24 0.00046 -0.00113 -0.00211
O25 -0.00101 0.00019 -0.00221
O26 0.00066 0.00018 0.00284
O27 -0.00122 -0.00030 -0.00314
O28 0.00106 -0.00028 0.01156
O29 0.00341 0.00596 -0.01466
O30 -0.00128 -0.00142 0.00234
O31 0.00089 0.00403 -0.00045
O32 0.00428 0.00732 -0.00027
Mg1 -0.00239 -0.00210 0.00439
Mg2 0.00004 0.00065 -0.00280
Mg3 0.00588 0.01123 0.00169
Mg4 -0.00001 -0.00079 -0.00303
Cu1 -0.00914 0.00602 -0.01375
Cu2 -0.00086 0.00057 -0.00135
Cu3 0.00728 -0.02160 0.05529
Cu4 -0.00171 -0.00112 -0.00035
Cu5 0.00009 0.00054 0.00078
Cu6 0.00107 0.00024 0.00128
Cu7 -0.00171 0.00011 -0.00123
Cu8 0.00099 -0.00090 -0.00154
Se1 0.00061 -0.00253 0.00039
Se2 -0.00510 -0.00097 -0.00149
Se3 0.00273 0.00263 0.00356
Se4 -0.00208 0.00025 -0.00864
Se5 0.00231 -0.01980 -0.02058
Se6 -0.00025 0.00536 0.00418
Se7 -0.00003 -0.00004 -0.00310
Se8 0.00288 0.00255 -0.00043
Se9 0.00111 0.00259 -0.00224
Se10 0.00765 0.00936 -0.00072
Se11 0.00201 0.00112 0.00010
Se12 -0.00928 -0.00856 -0.00138

Cu4 moved by 0.01500 -0.00001 -0.00001
O1 -0.00168 -0.00036 0.00016
O2 -0.00164 0.00060 -0.00227
O3 -0.00217 0.00065 -0.00158
O4 0.03292 0.03556 0.01356
O5 0.00233 -0.00003 0.00132
O6 0.00200 0.00015 -0.00012
O7 0.00002 -0.00289 -0.00107
O8 -0.00102 0.00066 0.00074
O9 0.00076 -0.00019 -0.00039
O10 -0.00006 0.00255 0.00133
O11 -0.00445 0.00665 -0.00697
O12 -0.00155 -0.00080 -0.00186
O13 0.00067 -0.00504 0.00314
O14 0.00005 0.00169 0.00010
O15 -0.00119 0.00095 0.00083
O16 0.00042 0.00161 0.00058
O17 0.00086 0.00115 -0.00078
O18 0.00093 0.00141 0.00176
O19 -0.00254 -0.00206 0.00148
O20 -0.00071 -0.00286 -0.00003
O21 0.00115 -0.00127 -0.00017
O22 -0.00036 -0.00078 -0.00049
O23 0.00057 0.00295 -0.00070
O24 -0.00022 -0.00115 -0.00014
O25 -0.00100 -0.00006 -0.00108
O26 0.00044 0.00063 -0.00041
O27 -0.00069 -0.00073 0.00159
O28 0.00071 -0.00093 0.00262
O29 0.00046 -0.00116 0.00044
O30 -0.00010 -0.00015 -0.00088
O31 0.00002 0.00309 -0.00127
O32 0.01512 0.00697 -0.00172
Mg1 0.00206 -0.00821 -0.00828
Mg2 -0.00015 -0.00042 0.00047
Mg3 -0.00019 -0.00055 0.00092
Mg4 -0.00007 -0.00032 -0.00038
Cu1 0.00087 -0.00081 0.00090
Cu2 0.00456 0.00146 -0.00593
Cu3 0.00003 -0.00032 -0.00016
Cu4 -0.05326 -0.03797 -0.00483
Cu5 0.00007 0.00442 0.00106
Cu6 0.00160 0.00014 0.00009
Cu7 -0.00111 0.00086 0.00091
Cu8 0.00342 -0.00021 -0.00052
Se1 0.00080 0.00013 -0.00174
Se2 -0.00157 -0.00222 0.00116
Se3 0.00347 0.00221 0.00176
Se4 -0.00302 -0.00056 -0.00081
Se5 -0.00049 0.00669 0.00152
Se6 0.00177 0.00700 -0.00348
Se7 -0.00033 -0.00071 0.00082
Se8 0.00321 0.00148 -0.00069
Se9 -0.00779 -0.00493 -0.00276
Se10 -0.00113 -0.00215 -0.00151
Se11 0.00844 -0.01010 0.01385
Se12 -0.00128 -0.00175 -0.00011

Cu4 moved by -0.01500 0.00001 0.00001
O1 -0.00155 -0.00030 0.00003
O2 0.00622 -0.00204 0.00548
O3 -0.00246 0.00069 -0.00165
O4 -0.02953 -0.03629 -0.01423
O5 -0.00006 0.00174 0.00193
O6 0.00161 -0.00043 0.00025
O7 0.00056 -0.00262 -0.00114
O8 -0.00016 -0.00061 0.00057
O9 0.00039 0.00016 -0.00092
O10 -0.00055 0.00290 0.00089
O11 0.00074 -0.00654 0.00701
O12 -0.00073 -0.00089 -0.00137
O13 -0.00110 0.00091 -0.00166
O14 -0.00002 -0.00048 0.00071
O15 -0.00084 0.00091 -0.00049
O16 0.00041 0.00000 0.00068
O17 0.00093 0.00117 -0.00106
O18 -0.00154 0.00094 -0.00246
O19 -0.00096 -0.00207 0.00048
O20 0.00069 -0.00306 0.00281
O21 0.00090 -0.00058 -0.00016
O22 -0.00048 -0.00086 -0.00074
O23 -0.00021 0.00114 -0.00078
O24 0.00026 0.00013 -0.00063
O25 -0.00081 0.00016 -0.00163
O26 0.00102 0.00018 0.00003
O27 -0.00077 -0.00010 -0.00122
O28 0.00111 0.00084 -0.00005
O29 0.00034 -0.00107 0.00041
O30 -0.00159 -0.00201 0.00264
O31 -0.00005 0.00280 -0.00144
O32 -0.01175 -0.00292 -0.00043
Mg1 -0.00192 0.00838 0.00846
Mg2 0.00017 0.00045 -0.00051
Mg3 0.00016 0.00049 -0.00092
Mg4 0.00005 0.00031 0.00038
Cu1 0.00087 -0.00084 0.00095
Cu2 -0.00604 0.00012 0.00366
Cu3 0.00007 -0.00056 -0.00038
Cu4 0.05071 0.03856 0.00517
Cu5 -0.00035 -0.00360 -0.00049
Cu6 0.00161 0.00032 0.00019
Cu7 -0.00105 0.00082 0.00096
Cu8 -0.00121 -0.00149 -0.00136
Se1 0.00001 -0.00033 0.00028
Se2 -0.00202 -0.00214 0.00024
Se3 0.00248 0.00096 0.00078
Se4 -0.00361 -0.00141 0.00021
Se5 -0.00595 -0.01017 -0.00383
Se6 0.00191 -0.00264 0.00204
Se7 -0.00043 0.00091 0.00066
Se8 0.00335 0.00059 0.00131
Se9 0.00997 0.00858 0.00271
Se10 -0.00082 -0.00111 -0.00085
Se11 -0.00651 0.01367 -0.01177
Se12 -0.00150 -0.00167 0.00027

Cu4 moved by -0.00090 0.01497 -0.00001
O1 -0.00165 -0.00063 0.00012
O2 0.00299 0.00046 0.00105
O3 -0.00266 0.00097 -0.00175
O4 0.04525 0.11715 0.03538
O5 0.00067 -0.00019 0.00376
O6 0.00222 0.00040 -0.00206
O7 0.00050 -0.00240 -0.00084
O8 -0.00033 -0.00125 0.00042
O9 0.00067 -0.00045 -0.00071
O10 -0.00017 0.00304 0.00168
O11 -0.00299 0.00029 0.00125
O12 -0.00048 -0.00275 -0.00175
O13 -0.00153 -0.00052 0.00320
O14 0.00024 -0.00424 -0.00082
O15 -0.00111 0.00150 -0.00026
O16 0.00029 0.00006 0.00047
O17 0.00083 0.00092 -0.00101
O18 0.00413 0.00238 0.00051
O19 -0.00122 -0.00096 0.00052
O20 -0.00019 -0.00202 0.00136
O21 0.00148 -0.00237 0.00035
O22 -0.00046 -0.00037 -0.00050
O23 0.00077 -0.00115 -0.00044
O24 -0.00021 0.00049 0.00051
O25 -0.00101 0.00027 -0.00109
O26 0.00031 -0.00044 0.00065
O27 -0.00059 -0.00039 0.00185
O28 0.00067 -0.00240 0.00644
O29 0.00042 -0.00150 0.00037
O30 0.00265 0.00159 -0.00150
O31 0.00011 0.00315 -0.00171
O32 -0.00602 0.11247 0.05766
Mg1 -0.00919 -0.00082 0.00841
Mg2 -0.00042 -0.00023 -0.00030
Mg3 -0.00076 0.00306 -0.00159
Mg4 -0.00004 0.00112 0.00087
Cu1 0.00093 -0.00080 0.00100
Cu2 -0.00181 -0.00153 -0.00130
Cu3 0.00009 0.00022 0.00066
Cu4 -0.03551 -0.29241 -0.11261
Cu5 0.00006 -0.00167 0.00011
Cu6 0.00151 0.00027 0.00027
Cu7 -0.00116 0.00105 0.00104
Cu8 0.00261 -0.00123 0.00083
Se1 0.00072 0.00012 -0.00149
Se2 -0.00215 0.00291 0.00025
Se3 0.00299 -0.00087 0.00040
Se4 -0.00240 -0.00044 -0.00432
Se5 0.01509 0.02905 -0.00640
Se6 0.00339 0.00310 -0.00550
Se7 -0.00057 0.00186 0.00053
Se8 0.00335 0.00012 0.00014
Se9 -0.01870 0.03789 0.01842
Se10 -0.00079 -0.00308 -0.00016
Se11 0.00048 0.00268 -0.00243
Se12 -0.00133 -0.00151 0.00003

Cu4 moved by 0.00090 -0.01497 0.00001
O1 -0.00158 -0.00004 0.00006
O2 0.00165 -0.00190 0.00213
O3 -0.00198 0.00037 -0.00149
O4 -0.04620 -0.12642 -0.04002
O5 0.00161 0.00190 -0.00053
O6 0.00139 -0.00067 0.00214
O7 0.00008 -0.00310 -0.00138
O8 -0.00085 0.00131 0.00088
O9 0.00048 0.00042 -0.00060
O10 -0.00044 0.00242 0.00054
O11 -0.00083 -0.00007 -0.00137
O12 -0.00180 0.00107 -0.00148
O13 0.00113 -0.00364 -0.00168
O14 -0.00028 0.00552 0.00168
O15 -0.00092 0.00035 0.00059
O16 0.00053 0.00158 0.00078
O17 0.00096 0.00141 -0.00084
O18 -0.00472 -0.00017 -0.00119
O19 -0.00228 -0.00316 0.00147
O20 0.00024 -0.00391 0.00136
O21 0.00056 0.00051 -0.00069
O22 -0.00038 -0.00128 -0.00075
O23 -0.00037 0.00524 -0.00103
O24 0.00021 -0.00149 -0.00129
O25 -0.00080 -0.00017 -0.00163
O26 0.00115 0.00126 -0.00100
O27 -0.00088 -0.00043 -0.00152
O28 0.00108 0.00236 -0.00387
O29 0.00038 -0.00073 0.00047
O30 -0.00441 -0.00377 0.00324
O31 -0.00015 0.00274 -0.00102
O32 0.00999 -0.09916 -0.05417
Mg1 0.00909 0.00081 -0.00832
Mg2 0.00043 0.00024 0.00029
Mg3 0.00076 -0.00313 0.00158
Mg4 0.00004 -0.00114 -0.00087
Cu1 0.00080 -0.00085 0.00085
Cu2 0.00017 0.00323 -0.00064
Cu3 0.00001 -0.00110 -0.00120
Cu4 0.03551 0.29315 0.11161
Cu5 -0.00008 0.00251 0.00041
Cu6 0.00169 0.00018 0.00001
Cu7 -0.00100 0.00062 0.00083
Cu8 -0.00043 -0.00046 -0.00271
Se1 0.00008 -0.00032 0.00006
Se2 -0.00148 -0.00729 0.00112
Se3 0.00301 0.00403 0.00218
Se4 -0.00419 -0.00155 0.00372
Se5 -0.02071 -0.03173 0.00403
Se6 0.00025 0.00129 0.00415
Se7 -0.00018 -0.00168 0.00092
Se8 0.00322 0.00195 0.00052
Se9 0.02154 -0.03557 -0.01911
Se10 -0.00116 -0.00019 -0.00216
Se11 0.00147 0.00058 0.00480
Se12 -0.00145 -0.00192 0.00015

Cu4 moved by -0.00003 -0.00075 0.01498
O1 -0.00140 -0.00019 -0.00014
O2 0.00230 -0.00038 0.00288
O3 -0.00271 0.00057 -0.00217
O4 0.01822 0.03439 0.02615
O5 -0.00049 0.00408 0.00232
O6 0.00170 -0.00069 -0.00077
O7 0.00002 -0.00270 -0.00214
O8 -0.00024 -0.00079 0.00049
O9 -0.00005 0.00034 -0.00174
O10 0.00042 0.00342 0.00071
O11 -0.00176 -0.00004 0.00342
O12 -0.00132 -0.00042 -0.00054
O13 0.00332 0.00481 -0.00590
O14 -0.00157 -0.00114 -0.00010
O15 -0.00108 0.00142 -0.00192
O16 0.00045 0.00076 0.00019
O17 0.00109 0.00127 -0.00177
O18 0.00002 0.00045 0.00209
O19 -0.00143 -0.00230 0.00110
O20 -0.00026 -0.00050 0.00228
O21 0.00085 -0.00088 -0.00089
O22 -0.00038 -0.00166 -0.00226
O23 0.00043 0.00133 0.00020
O24 0.00032 -0.00104 0.00077
O25 -0.00095 0.00029 -0.00357
O26 0.00087 0.00045 0.00145
O27 -0.00078 0.00021 -0.00462
O28 0.00064 -0.00083 0.00450
O29 0.00000 -0.00099 -0.00002
O30 0.00113 0.00132 -0.00005
O31 0.00007 0.00242 -0.00240
O32 -0.00442 0.04746 0.03981
Mg1 -0.00861 0.00774 0.00241
Mg2 -0.00042 -0.00057 0.00232
Mg3 0.00172 -0.00044 -0.00145
Mg4 0.00002 0.00102 0.00222
Cu1 0.00095 -0.00081 0.00118
Cu2 -0.00562 -0.00110 0.00399
Cu3 0.00021 -0.00059 -0.00012
Cu4 -0.00470 -0.09832 -0.07710
Cu5 -0.00136 0.00125 -0.00085
Cu6 0.00156 0.00035 0.00009
Cu7 -0.00097 0.00083 0.00132
Cu8 0.00146 -0.00033 0.00019
Se1 -0.00062 -0.00023 0.00336
Se2 -0.00200 -0.00224 -0.00168
Se3 0.00463 0.00141 0.00251
Se4 -0.00324 -0.00261 -0.00080
Se5 0.00594 0.00259 -0.00651
Se6 0.00105 -0.00991 0.00647
Se7 -0.00038 0.00119 0.00022
Se8 0.00362 0.00023 0.00367
Se9 -0.00611 0.01399 0.00234
Se10 -0.00080 -0.00048 0.00107
Se11 0.00228 -0.00166 -0.00325
Se12 -0.00164 -0.00177 0.00105

Cu4 moved by 0.00003 0.00075 -0.01498
O1 -0.00183 -0.00047 0.00033
O2 0.00223 -0.00104 0.00031
O3 -0.00194 0.00076 -0.00106
O4 -0.01521 -0.03475 -0.02601
O5 0.00272 -0.00229 0.00093
O6 0.00192 0.00040 0.00087
O7 0.00056 -0.00280 -0.00008
O8 -0.00093 0.00084 0.00081
O9 0.00119 -0.00036 0.00042
O10 -0.00105 0.00203 0.00152
O11 -0.00185 0.00032 -0.00359
O12 -0.00096 -0.00126 -0.00267
O13 -0.00364 -0.00882 0.00727
O14 0.00156 0.00238 0.00093
O15 -0.00095 0.00042 0.00224
O16 0.00038 0.00087 0.00105
O17 0.00070 0.00106 -0.00009
O18 -0.00072 0.00191 -0.00282
O19 -0.00206 -0.00183 0.00090
O20 0.00032 -0.00544 0.00041
O21 0.00120 -0.00097 0.00055
O22 -0.00046 0.00001 0.00101
O23 -0.00006 0.00280 -0.00166
O24 -0.00028 0.00002 -0.00150
O25 -0.00085 -0.00019 0.00086
O26 0.00061 0.00038 -0.00183
O27 -0.00068 -0.00102 0.00490
O28 0.00113 0.00073 -0.00193
O29 0.00080 -0.00124 0.00087
O30 -0.00290 -0.00354 0.00178
O31 -0.00011 0.00346 -0.00032
O32 0.00805 -0.04128 -0.04183
Mg1 0.00853 -0.00756 -0.00247
Mg2 0.00042 0.00060 -0.00234
Mg3 -0.00170 0.00038 0.00141
Mg4 -0.00002 -0.00103 -0.00221
Cu1 0.00079 -0.00083 0.00067
Cu2 0.00437 0.00270 -0.00629
Cu3 -0.00010 -0.00030 -0.00043
Cu4 0.00155 0.09686 0.07657
Cu5 0.00128 -0.00039 0.00137
Cu6 0.00165 0.00010 0.00018
Cu7 -0.00119 0.00085 0.00054
Cu8 0.00072 -0.00138 -0.00205
Se1 0.00140 0.00003 -0.00475
Se2 -0.00163 -0.00215 0.00306
Se3 0.00135 0.00174 0.00000
Se4 -0.00334 0.00064 0.00021
Se5 -0.01206 -0.00599 0.00422
Se6 0.00255 0.01396 -0.00770
Se7 -0.00039 -0.00100 0.00126
Se8 0.00295 0.00183 -0.00301
Se9 0.00860 -0.01065 -0.00232
Se10 -0.00115 -0.00276 -0.00338
Se11 -0.00034 0.00492 0.00577
Se12 -0.00115 -0.00165 -0.00088

Cu7 moved by 0.01500 -0.00001 -0.00001
O1 -0.00822 0.00244 -0.00045
O2 0.00164 -0.00026 0.00133
O3 0.00022 -0.00074 -0.00257
O4 0.00172 0.00012 -0.00022
O5 0.00152 0.00055 0.00134
O6 0.00219 0.00024 -0.00219
O7 -0.00040 -0.00260 -0.00123
O8 -0.00133 0.00020 0.00069
O9 0.01992 0.02535 0.00934
O10 0.00150 0.00481 0.00193
O11 -0.00193 0.00016 -0.00021
O12 -0.00117 -0.00083 -0.00181
O13 -0.00022 -0.00241 0.00003
O14 -0.00016 0.00041 0.00097
O15 -0.00074 0.00068 0.00036
O16 0.00067 0.00243 0.00303
O17 -0.00106 0.00025 0.00360
O18 -0.00053 0.00102 -0.00053
O19 -0.00201 -0.00140 0.00130
O20 0.00000 -0.00294 0.00154
O21 -0.00252 0.00399 -0.00461
O22 -0.00016 -0.00255 -0.00080
O23 0.00018 0.00193 -0.00082
O24 0.00007 -0.00052 -0.00049
O25 -0.00092 0.00001 -0.00153
O26 0.00067 0.00057 0.00077
O27 -0.00069 -0.00071 0.00003
O28 0.00077 0.00053 -0.00040
O29 -0.00096 -0.00089 0.00029
O30 -0.00090 -0.00160 0.00080
O31 0.01974 0.02108 -0.00696
O32 0.00218 0.00250 -0.00142
Mg1 0.00030 0.00004 0.00080
Mg2 -0.00028 0.00232 -0.00263
Mg3 0.00009 0.00038 0.00005
Mg4 0.00424 0.00649 0.00384
Cu1 0.00879 -0.00521 -0.00081
Cu2 -0.00080 0.00070 -0.00092
Cu3 -0.00079 0.00023 0.00028
Cu4 -0.00163 -0.00031 -0.00003
Cu5 -0.00001 0.00040 0.00034
Cu6 0.00393 0.00186 0.00057
Cu7 -0.04809 -0.04453 -0.00669
Cu8 0.00110 -0.00084 -0.00103
Se1 0.00025 -0.00421 -0.00183
Se2 -0.00236 -0.00203 0.00068
Se3 0.00253 0.00137 0.00174
Se4 -0.00104 -0.00912 0.00342
Se5 -0.00251 -0.00237 -0.00017
Se6 0.00173 0.00258 -0.00024
Se7 -0.00100 -0.00274 -0.00201
Se8 0.00285 0.00073 0.00015
Se9 0.00130 0.00235 0.00054
Se10 -0.00719 0.00164 0.00789
Se11 0.00147 0.00183 0.00110
Se12 0.00804 -0.00338 -0.00612

Cu7 moved by -0.01500 0.00001 0.00001
O1 0.00508 -0.00319 0.00072
O2 0.00300 -0.00107 0.00191
O3 -0.00474 0.00212 -0.00064
O4 0.00151 0.00054 0.00004
O5 0.00079 0.00112 0.00187
O6 0.00143 -0.00039 0.00220
O7 0.00095 -0.00290 -0.00099
O8 0.00016 -0.00018 0.00060
O9 -0.01961 -0.02503 -0.01066
O10 -0.00203 0.00072 0.00034
O11 -0.00169 0.00011 0.00013
O12 -0.00113 -0.00088 -0.00140
O13 -0.00018 -0.00173 0.00141
O14 0.00014 0.00062 -0.00020
O15 -0.00129 0.00113 -0.00005
O16 0.00015 -0.00077 -0.00181
O17 0.00282 0.00196 -0.00537
O18 -0.00027 0.00121 -0.00029
O19 -0.00148 -0.00268 0.00069
O20 0.00003 -0.00295 0.00120
O21 0.00455 -0.00578 0.00421
O22 -0.00075 0.00109 -0.00043
O23 0.00020 0.00221 -0.00063
O24 -0.00005 -0.00049 -0.00025
O25 -0.00088 0.00008 -0.00122
O26 0.00080 0.00026 -0.00111
O27 -0.00078 -0.00011 0.00015
O28 0.00104 -0.00062 0.00312
O29 0.00181 -0.00137 0.00061
O30 -0.00088 -0.00073 0.00107
O31 -0.01967 -0.01614 0.00414
O32 0.00132 0.00162 -0.00057
Mg1 -0.00028 -0.00005 -0.00078
Mg2 0.00034 -0.00233 0.00252
Mg3 -0.00010 -0.00035 -0.00009
Mg4 -0.00429 -0.00633 -0.00371
Cu1 -0.00642 0.00309 0.00249
Cu2 -0.00094 0.00094 -0.00094
Cu3 0.00089 -0.00115 -0.00085
Cu4 -0.00157 -0.00014 -0.00025
Cu5 -0.00009 0.00048 0.00017
Cu6 -0.00070 -0.00146 -0.00034
Cu7 0.04576 0.04689 0.00847
Cu8 0.00107 -0.00083 -0.00084
Se1 0.00090 0.00381 0.00065
Se2 -0.00128 -0.00234 0.00070
Se3 0.00343 0.00173 0.00083
Se4 -0.00555 0.00695 -0.00409
Se5 -0.00347 -0.00077 -0.00237
Se6 0.00196 0.00186 -0.00105
Se7 0.00022 0.00296 0.00348
Se8 0.00368 0.00134 0.00053
Se9 0.00148 0.00108 -0.00073
Se10 0.00503 -0.00481 -0.00990
Se11 0.00048 0.00142 0.00121
Se12 -0.01088 0.00025 0.00614

Cu7 moved by -0.00090 0.01497 -0.00001
O1 -0.00137 -0.00027 0.00016
O2 0.00266 -0.00098 0.00182
O3 0.00422 0.00186 -0.00192
O4 0.00184 0.00031 -0.00024
O5 0.00076 0.00117 0.00228
O6 0.00278 0.00192 -0.00337
O7 -0.00225 -0.00540 -0.00121
O8 -0.00149 0.00158 0.00015
O9 0.03054 0.07635 0.02778
O10 0.00157 0.00247 0.00309
O11 -0.00178 -0.00017 0.00007
O12 -0.00141 -0.00036 -0.00111
O13 -0.00023 -0.00400 0.00114
O14 0.00002 0.00092 0.00056
O15 -0.00120 -0.00184 0.00027
O16 -0.00012 0.00289 0.00312
O17 0.00017 0.00151 -0.00056
O18 -0.00055 0.00128 -0.00081
O19 -0.00227 -0.00280 0.00091
O20 -0.00002 -0.00359 0.00137
O21 0.00240 0.00021 0.00005
O22 0.00049 -0.00516 -0.00116
O23 0.00019 0.00245 -0.00105
O24 0.00033 -0.00112 -0.00058
O25 -0.00076 -0.00064 -0.00094
O26 0.00069 0.00061 0.00111
O27 0.00008 -0.00274 0.00565
O28 0.00093 0.00001 0.00268
O29 0.00075 -0.00040 0.00065
O30 -0.00118 -0.00101 -0.00114
O31 0.03185 0.09091 -0.00824
O32 0.00174 0.00177 -0.00114
Mg1 0.00033 0.00100 0.00083
Mg2 0.00197 0.00742 -0.00502
Mg3 0.00033 -0.00019 -0.00052
Mg4 0.00784 -0.00158 0.00559
Cu1 -0.00433 -0.00171 0.00139
Cu2 -0.00080 0.00143 -0.00083
Cu3 -0.00162 -0.00169 0.00032
Cu4 -0.00158 0.00000 -0.00015
Cu5 -0.00002 0.00054 0.00032
Cu6 0.00211 -0.00024 0.00062
Cu7 -0.04352 -0.22265 -0.03629
Cu8 0.00107 -0.00089 -0.00074
Se1 -0.02157 0.03180 -0.01030
Se2 -0.00196 -0.00307 0.00000
Se3 0.00288 0.00322 0.00144
Se4 -0.00482 -0.00201 -0.00252
Se5 -0.00324 -0.00153 -0.00196
Se6 0.00069 0.00264 -0.00485
Se7 0.00039 -0.00377 -0.00147
Se8 0.00384 0.00610 -0.00032
Se9 0.00094 0.00065 0.00114
Se10 -0.00898 0.02681 0.02367
Se11 0.00081 0.00210 0.00089
Se12 -0.00012 -0.00215 -0.00061

Cu7 moved by 0.00090 -0.01497 0.00001
O1 -0.00186 -0.00041 0.00004
O2 0.00198 -0.00036 0.00141
O3 -0.00883 -0.00055 -0.00130
O4 0.00139 0.00035 0.00005
O5 0.00155 0.00050 0.00093
O6 0.00084 -0.00203 0.00336
O7 0.00285 -0.00007 -0.00101
O8 0.00033 -0.00156 0.00117
O9 -0.02735 -0.06848 -0.02641
O10 -0.00215 0.00305 -0.00086
O11 -0.00184 0.00044 -0.00016
O12 -0.00087 -0.00134 -0.00212
O13 -0.00017 -0.00013 0.00029
O14 -0.00005 0.00009 0.00020
O15 -0.00085 0.00366 0.00004
O16 0.00097 -0.00125 -0.00189
O17 0.00156 0.00078 -0.00129
O18 -0.00025 0.00096 -0.00003
O19 -0.00122 -0.00129 0.00108
O20 0.00005 -0.00229 0.00136
O21 -0.00033 -0.00204 -0.00035
O22 -0.00132 0.00383 0.00004
O23 0.00020 0.00168 -0.00042
O24 -0.00030 0.00009 -0.00017
O25 -0.00105 0.00073 -0.00180
O26 0.00078 0.00021 -0.00146
O27 -0.00148 0.00193 -0.00548
O28 0.00088 -0.00009 0.00001
O29 0.00000 -0.00188 0.00019
O30 -0.00062 -0.00132 0.00299
O31 -0.03519 -0.09427 0.00504
O32 0.00177 0.00235 -0.00085
Mg1 -0.00033 -0.00102 -0.00081
Mg2 -0.00199 -0.00759 0.00506
Mg3 -0.00034 0.00021 0.00051
Mg4 -0.00776 0.00161 -0.00551
Cu1 0.00638 -0.00001 0.00043
Cu2 -0.00094 0.00021 -0.00102
Cu3 0.00177 0.00080 -0.00094
Cu4 -0.00162 -0.00045 -0.00013
Cu5 -0.00008 0.00034 0.00020
Cu6 0.00111 0.00066 -0.00035
Cu7 0.04277 0.22593 0.03650
Cu8 0.00109 -0.00078 -0.00114
Se1 0.02188 -0.03144 0.00882
Se2 -0.00169 -0.00130 0.00140
Se3 0.00307 -0.00010 0.00112
Se4 -0.00177 -0.00007 0.00188
Se5 -0.00274 -0.00162 -0.00057
Se6 0.00299 0.00177 0.00354
Se7 -0.00120 0.00397 0.00292
Se8 0.00270 -0.00405 0.00097
Se9 0.00183 0.00277 -0.00130
Se10 0.00690 -0.03107 -0.02639
Se11 0.00114 0.00116 0.00144
Se12 -0.00259 -0.00124 0.00079

Cu7 moved by -0.00003 -0.00075 0.01498
O1 -0.00658 0.00285 -0.00042
O2 0.00151 0.00001 0.00064
O3 -0.00222 -0.00005 -0.00095
O4 0.00174 -0.00003 -0.00054
O5 0.00068 0.00143 0.00108
O6 0.00273 -0.00222 0.00067
O7 0.00036 -0.00291 -0.00026
O8 -0.00057 -0.00079 0.00114
O9 0.00983 0.01334 0.01775
O10 0.00057 0.00590 0.00141
O11 -0.00204 0.00040 -0.00101
O12 -0.00037 -0.00107 -0.00304
O13 0.00003 -0.00172 0.00062
O14 0.00078 -0.00068 -0.00403
O15 -0.00101 0.00047 0.00121
O16 0.00083 -0.00150 -0.00097
O17 -0.00087 0.00044 0.00283
O18 -0.00078 0.00106 -0.00138
O19 -0.00208 -0.00310 0.00066
O20 0.00025 -0.00269 0.00122
O21 -0.00582 0.00669 -0.00472
O22 0.00067 -0.00224 -0.00050
O23 0.00025 0.00271 -0.00211
O24 0.00023 -0.00073 -0.00125
O25 -0.00101 0.00015 -0.00032
O26 0.00069 0.00051 -0.00370
O27 -0.00048 -0.00052 0.00284
O28 0.00050 0.00067 -0.00466
O29 -0.00056 -0.00066 0.00065
O30 -0.00081 -0.00189 0.00031
O31 -0.00142 0.00312 0.01688
O32 0.00178 0.00188 -0.00210
Mg1 0.00032 0.00081 0.00221
Mg2 -0.00157 -0.00276 -0.00259
Mg3 -0.00012 -0.00100 0.00259
Mg4 0.00572 0.00545 -0.00162
Cu1 0.00019 -0.00036 -0.00070
Cu2 -0.00074 0.00065 -0.00080
Cu3 0.00131 -0.00200 0.00182
Cu4 -0.00163 -0.00013 0.00026
Cu5 -0.00004 0.00037 0.00086
Cu6 0.00199 0.00201 0.00133
Cu7 -0.00643 -0.02478 -0.03182
Cu8 0.00098 -0.00064 -0.00104
Se1 -0.00504 0.00039 -0.00479
Se2 -0.00138 -0.00226 0.00418
Se3 0.00308 0.00280 0.00126
Se4 0.00137 -0.01336 0.00741
Se5 -0.00238 -0.00022 0.00441
Se6 0.00158 0.00060 -0.00113
Se7 -0.00284 0.00350 0.00461
Se8 0.00348 0.00152 -0.00139
Se9 0.00149 0.00265 0.00195
Se10 0.00008 0.01277 -0.00266
Se11 0.00151 0.00123 0.00222
Se12 0.00227 -0.00603 -0.00450

Cu7 moved by 0.00003 0.00075 -0.01498
O1 0.00348 -0.00357 0.00060
O2 0.00311 -0.00133 0.00259
O3 -0.00229 0.00143 -0.00229
O4 0.00149 0.00069 0.00035
O5 0.00164 0.00024 0.00213
O6 0.00090 0.00213 -0.00075
O7 0.00019 -0.00259 -0.00195
O8 -0.00059 0.00080 0.00019
O9 -0.00887 -0.01280 -0.01921
O10 -0.00111 -0.00031 0.00086
O11 -0.00158 -0.00013 0.00092
O12 -0.00192 -0.00064 -0.00019
O13 -0.00042 -0.00240 0.00081
O14 -0.00080 0.00169 0.00482
O15 -0.00101 0.00136 -0.00089
O16 0.00001 0.00310 0.00221
O17 0.00265 0.00185 -0.00475
O18 -0.00001 0.00117 0.00056
O19 -0.00140 -0.00099 0.00131
O20 -0.00022 -0.00320 0.00153
O21 0.00776 -0.00839 0.00437
O22 -0.00157 0.00076 -0.00072
O23 0.00014 0.00143 0.00064
O24 -0.00021 -0.00030 0.00049
O25 -0.00079 -0.00006 -0.00244
O26 0.00076 0.00031 0.00337
O27 -0.00096 -0.00029 -0.00266
O28 0.00130 -0.00076 0.00735
O29 0.00132 -0.00163 0.00016
O30 -0.00098 -0.00045 0.00156
O31 0.00143 0.00259 -0.01965
O32 0.00172 0.00225 0.00011
Mg1 -0.00033 -0.00082 -0.00221
Mg2 0.00157 0.00271 0.00243
Mg3 0.00011 0.00103 -0.00261
Mg4 -0.00573 -0.00531 0.00151
Cu1 0.00150 -0.00131 0.00259
Cu2 -0.00099 0.00099 -0.00106
Cu3 -0.00110 0.00107 -0.00272
Cu4 -0.00158 -0.00032 -0.00053
Cu5 -0.00006 0.00051 -0.00034
Cu6 0.00122 -0.00161 -0.00105
Cu7 0.00408 0.02607 0.03363
Cu8 0.00118 -0.00103 -0.00084
Se1 0.00613 -0.00091 0.00366
Se2 -0.00227 -0.00210 -0.00279
Se3 0.00289 0.00031 0.00133
Se4 -0.00783 0.01099 -0.00795
Se5 -0.00359 -0.00294 -0.00694
Se6 0.00209 0.00382 -0.00016
Se7 0.00204 -0.00321 -0.00318
Se8 0.00306 0.00054 0.00207
Se9 0.00128 0.00080 -0.00212
Se10 -0.00219 -0.01596 0.00094
Se11 0.00045 0.00202 0.00009
Se12 -0.00507 0.00270 0.00483

Se1 moved by 0.01500 -0.00001 -0.00001
O1 -0.00165 -0.00330 -0.00074
O2 0.00165 -0.00022 0.00189
O3 -0.00389 0.00148 -0.00216
O4 0.00194 0.00009 0.00044
O5 -0.00420 0.00612 0.00750
O6 0.00233 0.00043 -0.00029
O7 -0.00075 0.00014 -0.00011
O8 0.00117 -0.00266 0.00312
O9 0.24015 -0.11290 0.09253
O10 0.00227 0.00626 0.00304
O11 -0.00132 0.00011 0.00095
O12 -0.00092 0.00033 -0.00074
O13 0.00059 -0.01264 0.00759
O14 -0.00030 0.00086 0.00045
O15 -0.01287 0.00472 0.00075
O16 0.00121 0.00053 0.00006
O17 -0.00312 -0.00190 -0.00127
O18 -0.00131 0.00070 -0.00070
O19 0.00014 -0.00083 -0.00006
O20 -0.00010 -0.00217 0.00238
O21 -0.00212 0.00403 -0.00395
O22 0.08025 0.07750 0.05160
O23 0.00055 0.00294 -0.00114
O24 0.00150 -0.00301 -0.00191
O25 -0.00530 0.00293 -0.00820
O26 0.00151 0.00039 0.00174
O27 0.12044 0.04276 -0.05468
O28 0.00088 0.00036 0.00150
O29 -0.00548 -0.00362 -0.00189
O30 -0.00260 -0.00201 -0.00169
O31 -0.00126 0.00241 -0.00126
O32 0.00139 0.00196 -0.00073
Mg1 -0.00188 0.00234 -0.00040
Mg2 0.00093 -0.00414 -0.00181
Mg3 0.00246 -0.00026 0.00014
Mg4 0.01450 -0.00192 0.00184
Cu1 0.00162 -0.00100 0.00129
Cu2 -0.00015 0.00150 -0.00129
Cu3 0.00017 -0.00130 -0.00055
Cu4 -0.00121 0.00012 -0.00112
Cu5 0.00000 0.00055 -0.00012
Cu6 0.00166 0.00004 0.00014
Cu7 -0.00139 -0.02083 -0.00570
Cu8 0.00053 -0.00009 -0.00339
Se1 -0.45035 0.01122 -0.08581
Se2 -0.00261 -0.00432 -0.00071
Se3 0.00359 0.00173 0.00805
Se4 -0.00424 -0.00514 -0.00036
Se5 -0.00255 -0.00181 -0.00150
Se6 -0.01093 -0.00161 -0.02063
Se7 -0.00476 0.00292 0.00006
Se8 0.02135 -0.00528 0.00192
Se9 0.00110 0.00086 0.00170
Se10 -0.00064 -0.00073 0.00087
Se11 0.00172 0.00126 -0.00030
Se12 0.02025 0.01408 0.01367

Se1 moved by -0.01500 0.00001 0.00001
O1 -0.00165 0.00259 0.00090
O2 0.00299 -0.00113 0.00135
O3 -0.00065 -0.00012 -0.00105
O4 0.00129 0.00057 -0.00064
O5 0.00651 -0.00453 -0.00445
O6 0.00131 -0.00060 0.00035
O7 0.00117 -0.00574 -0.00215
O8 -0.00240 0.00269 -0.00178
O9 -0.22821 0.10091 -0.08798
O10 -0.00279 -0.00070 -0.00077
O11 -0.00231 0.00014 -0.00104
O12 -0.00138 -0.00204 -0.00250
O13 -0.00104 0.00862 -0.00626
O14 0.00028 0.00015 0.00032
O15 0.01089 -0.00310 -0.00042
O16 -0.00038 0.00113 0.00118
O17 0.00491 0.00426 -0.00053
O18 0.00053 0.00154 -0.00014
O19 -0.00363 -0.00328 0.00206
O20 0.00009 -0.00373 0.00038
O21 0.00417 -0.00588 0.00367
O22 -0.08200 -0.07908 -0.05295
O23 -0.00016 0.00118 -0.00032
O24 -0.00148 0.00202 0.00118
O25 0.00352 -0.00290 0.00568
O26 -0.00005 0.00044 -0.00209
O27 -0.11985 -0.04205 0.05064
O28 0.00093 -0.00046 0.00126
O29 0.00620 0.00134 0.00269
O30 0.00084 -0.00029 0.00349
O31 0.00121 0.00354 -0.00147
O32 0.00211 0.00215 -0.00126
Mg1 0.00191 -0.00237 0.00042
Mg2 -0.00071 0.00397 0.00173
Mg3 -0.00251 0.00027 -0.00015
Mg4 -0.01441 0.00162 -0.00158
Cu1 0.00011 -0.00065 0.00056
Cu2 -0.00161 0.00016 -0.00056
Cu3 -0.00008 0.00044 0.00002
Cu4 -0.00201 -0.00056 0.00086
Cu5 -0.00010 0.00033 0.00063
Cu6 0.00156 0.00043 0.00014
Cu7 -0.00069 0.02279 0.00767
Cu8 0.00174 -0.00161 0.00143
Se1 0.43855 -0.00079 0.08269
Se2 -0.00102 -0.00004 0.00212
Se3 0.00226 0.00139 -0.00565
Se4 -0.00234 0.00305 -0.00029
Se5 -0.00344 -0.00132 -0.00105
Se6 0.01503 0.00602 0.01976
Se7 0.00398 -0.00272 0.00134
Se8 -0.01479 0.00791 -0.00145
Se9 0.00166 0.00255 -0.00186
Se10 -0.00140 -0.00287 -0.00308
Se11 0.00023 0.00201 0.00261
Se12 -0.02288 -0.01764 -0.01369

Se1 moved by -0.00090 0.01497 -0.00001
O1 -0.00321 -0.00001 -0.00210
O2 0.00507 -0.00189 0.00141
O3 -0.00309 -0.00517 -0.00117
O4 0.00079 0.00163 0.00071
O5 -0.00238 0.00626 0.00908
O6 0.00023 -0.00858 0.00191
O7 0.00650 -0.00524 -0.00208
O8 -0.00043 0.00047 0.00379
O9 -0.13203 0.13146 -0.05779
O10 -0.00520 -0.00349 -0.00148
O11 -0.00183 -0.00011 -0.00145
O12 -0.00075 0.00025 -0.00142
O13 -0.00157 -0.00382 -0.00003
O14 0.00000 0.00019 -0.00078
O15 0.00073 0.01372 0.00064
O16 -0.00029 -0.00202 0.00165
O17 0.00612 0.00056 -0.00446
O18 0.00020 0.00184 0.00098
O19 -0.00220 -0.00431 0.00130
O20 0.00259 -0.00693 -0.00639
O21 0.00502 -0.01080 0.00715
O22 0.08152 0.37080 0.20206
O23 0.00039 0.00119 -0.00120
O24 0.00018 0.00030 0.00052
O25 -0.00074 0.00152 0.00461
O26 0.00004 -0.00073 0.00302
O27 0.04033 0.04449 -0.02295
O28 0.00102 -0.00129 0.00285
O29 0.00097 0.00048 -0.00313
O30 -0.00018 0.00215 0.00643
O31 0.00081 -0.00553 -0.00156
O32 0.00077 0.00063 -0.00058
Mg1 -0.00001 0.00176 -0.00045
Mg2 -0.00239 0.02499 0.01094
Mg3 0.00177 -0.00252 0.00173
Mg4 -0.01925 -0.00052 -0.01312
Cu1 0.00007 0.00348 0.00158
Cu2 -0.00071 -0.00045 -0.00010
Cu3 0.00072 0.00073 0.00229
Cu4 -0.00140 -0.00002 -0.00019
Cu5 -0.00037 0.00000 0.00040
Cu6 0.00080 0.00196 0.00130
Cu7 -0.00492 0.03352 0.00355
Cu8 -0.00172 -0.00492 0.00234
Se1 0.02275 -0.60833 -0.12132
Se2 -0.00287 -0.00289 -0.00134
Se3 0.00253 0.00407 -0.00377
Se4 -0.00256 0.01026 -0.00276
Se5 -0.00334 0.00074 -0.00141
Se6 -0.00404 0.00177 -0.01334
Se7 0.00268 0.00440 -0.00581
Se8 0.00748 -0.00973 0.00063
Se9 0.00246 0.00125 -0.00448
Se10 0.00030 0.02299 -0.01025
Se11 -0.00145 0.00523 0.00453
Se12 0.00409 -0.00580 0.00951

Se1 moved by 0.00090 -0.01497 0.00001
O1 -0.00008 -0.00081 0.00222
O2 -0.00044 0.00057 0.00182
O3 -0.00161 0.00654 -0.00203
O4 0.00245 -0.00097 -0.00091
O5 0.00479 -0.00473 -0.00602
O6 0.00340 0.00837 -0.00179
O7 -0.00578 -0.00020 -0.00013
O8 -0.00074 -0.00046 -0.00249
O9 0.14469 -0.14009 0.06216
O10 0.00459 0.00896 0.00366
O11 -0.00179 0.00039 0.00133
O12 -0.00154 -0.00200 -0.00184
O13 0.00116 -0.00002 0.00135
O14 -0.00003 0.00081 0.00156
O15 -0.00283 -0.01188 -0.00031
O16 0.00113 0.00364 -0.00045
O17 -0.00433 0.00170 0.00259
O18 -0.00099 0.00039 -0.00182
O19 -0.00124 0.00026 0.00069
O20 -0.00255 0.00103 0.00907
O21 -0.00303 0.00896 -0.00753
O22 -0.07536 -0.34556 -0.18333
O23 0.00000 0.00292 -0.00025
O24 -0.00018 -0.00128 -0.00126
O25 -0.00114 -0.00136 -0.00735
O26 0.00142 0.00155 -0.00342
O27 -0.04153 -0.04564 0.02261
O28 0.00079 0.00119 -0.00017
O29 -0.00010 -0.00273 0.00401
O30 -0.00160 -0.00448 -0.00458
O31 -0.00091 0.01148 -0.00110
O32 0.00274 0.00351 -0.00141
Mg1 0.00002 -0.00186 0.00043
Mg2 0.00233 -0.02482 -0.01070
Mg3 -0.00183 0.00258 -0.00173
Mg4 0.01922 0.00055 0.01313
Cu1 0.00169 -0.00512 0.00027
Cu2 -0.00103 0.00209 -0.00175
Cu3 -0.00063 -0.00158 -0.00283
Cu4 -0.00182 -0.00044 -0.00007
Cu5 0.00026 0.00088 0.00012
Cu6 0.00241 -0.00151 -0.00105
Cu7 0.00298 -0.03185 -0.00166
Cu8 0.00390 0.00324 -0.00423
Se1 -0.04099 0.58996 0.09447
Se2 -0.00076 -0.00140 0.00278
Se3 0.00336 -0.00105 0.00629
Se4 -0.00397 -0.01234 0.00217
Se5 -0.00264 -0.00390 -0.00112
Se6 0.00795 0.00269 0.01268
Se7 -0.00348 -0.00417 0.00731
Se8 -0.00095 0.01155 -0.00004
Se9 0.00030 0.00219 0.00433
Se10 -0.00223 -0.02626 0.00778
Se11 0.00339 -0.00195 -0.00216
Se12 -0.00685 0.00247 -0.00936

Se1 moved by -0.00003 -0.00075 0.01498
O1 -0.00315 -0.00209 0.00301
O2 0.00370 -0.00109 -0.00018
O3 -0.00277 0.00223 0.00196
O4 0.00234 -0.00018 -0.00404
O5 0.01617 -0.01109 -0.01572
O6 0.00302 0.00155 0.00301
O7 0.00541 -0.00380 0.00086
O8 -0.00150 0.00399 -0.00147
O9 0.09959 -0.04971 0.07660
O10 -0.00193 0.00134 0.00008
O11 -0.00296 0.00120 -0.00573
O12 -0.00084 -0.00586 -0.00735
O13 0.00169 0.02172 -0.01302
O14 0.00095 -0.00230 -0.00161
O15 -0.00276 -0.00005 0.00421
O16 0.00069 0.00149 0.00012
O17 -0.00418 0.00094 0.00395
O18 -0.00048 0.00198 -0.00603
O19 0.00028 0.00067 0.00065
O20 0.00201 -0.00639 -0.00500
O21 0.00004 0.00105 -0.00118
O22 0.05426 0.17857 0.14978
O23 0.00014 0.00068 -0.00193
O24 -0.00173 0.00241 -0.00143
O25 -0.00298 0.00057 0.01127
O26 0.00036 0.00098 -0.00963
O27 -0.09709 -0.04183 0.07140
O28 0.00052 0.00068 -0.00409
O29 0.00516 -0.00282 0.00505
O30 -0.00070 0.00121 -0.00621
O31 -0.00052 0.00374 0.00458
O32 0.00347 0.00356 -0.00348
Mg1 0.00223 -0.00723 0.00485
Mg2 -0.00288 0.01330 0.00518
Mg3 -0.00655 0.00389 0.00518
Mg4 0.00732 -0.00529 0.00165
Cu1 0.00090 -0.00085 -0.00013
Cu2 -0.00098 0.00186 0.00095
Cu3 -0.00049 0.00183 -0.00138
Cu4 -0.00262 -0.00106 0.00389
Cu5 -0.00009 0.00004 0.00407
Cu6 0.00173 -0.00005 -0.00044
Cu7 -0.00210 -0.01014 -0.00384
Cu8 -0.00148 -0.00303 0.00259
Se1 -0.08884 -0.08858 -0.36741
Se2 -0.00045 0.00440 0.01054
Se3 -0.00502 -0.00298 -0.00172
Se4 -0.00315 -0.00073 0.00306
Se5 -0.00343 -0.00179 0.00423
Se6 0.01996 0.00160 0.09152
Se7 -0.00117 -0.00674 0.00838
Se8 0.00289 0.00340 -0.01633
Se9 -0.00002 -0.00013 0.00963
Se10 -0.00061 -0.01064 -0.01401
Se11 -0.00043 0.00266 0.00795
Se12 0.00906 0.00289 -0.00684

Se1 moved by 0.00003 0.00075 -0.01498
O1 -0.00010 0.00140 -0.00290
O2 0.00096 -0.00028 0.00342
O3 -0.00184 -0.00086 -0.00524
O4 0.00088 0.00086 0.00385
O5 -0.01397 0.01270 0.01883
O6 0.00059 -0.00176 -0.00301
O7 -0.00483 -0.00166 -0.00305
O8 0.00030 -0.00396 0.00288
O9 -0.09597 0.04747 -0.07869
O10 0.00135 0.00415 0.00219
O11 -0.00066 -0.00096 0.00563
O12 -0.00145 0.00421 0.00416
O13 -0.00218 -0.02584 0.01435
O14 -0.00096 0.00331 0.00234
O15 0.00063 0.00195 -0.00388
O16 0.00015 0.00019 0.00118
O17 0.00604 0.00131 -0.00585
O18 -0.00030 0.00027 0.00519
O19 -0.00377 -0.00479 0.00131
O20 -0.00195 0.00044 0.00772
O21 0.00201 -0.00293 0.00095
O22 -0.05310 -0.17086 -0.14941
O23 0.00025 0.00346 0.00044
O24 0.00180 -0.00348 0.00062
O25 0.00118 -0.00046 -0.01416
O26 0.00110 -0.00015 0.00931
O27 0.10201 0.04449 -0.08136
O28 0.00129 -0.00079 0.00685
O29 -0.00443 0.00059 -0.00430
O30 -0.00111 -0.00350 0.00805
O31 0.00046 0.00218 -0.00733
O32 0.00001 0.00053 0.00149
Mg1 -0.00223 0.00727 -0.00481
Mg2 0.00292 -0.01333 -0.00536
Mg3 0.00657 -0.00392 -0.00515
Mg4 -0.00732 0.00526 -0.00187
Cu1 0.00083 -0.00079 0.00199
Cu2 -0.00076 -0.00020 -0.00281
Cu3 0.00058 -0.00272 0.00090
Cu4 -0.00059 0.00063 -0.00415
Cu5 -0.00001 0.00084 -0.00354
Cu6 0.00148 0.00051 0.00074
Cu7 0.00001 0.01220 0.00576
Cu8 0.00371 0.00128 -0.00464
Se1 0.07881 0.07757 0.37709
Se2 -0.00315 -0.00881 -0.00916
Se3 0.01099 0.00614 0.00439
Se4 -0.00343 -0.00131 -0.00378
Se5 -0.00256 -0.00130 -0.00678
Se6 -0.01611 0.00298 -0.09418
Se7 0.00038 0.00690 -0.00702
Se8 0.00360 -0.00141 0.01704
Se9 0.00279 0.00349 -0.00979
Se10 -0.00134 0.00717 0.01193
Se11 0.00235 0.00064 -0.00561
Se12 -0.01190 -0.00633 0.00719

Se2 moved by 0.01500 -0.00001 -0.00001
O1 -0.00170 -0.00083 0.00288
O2 0.00131 0.00006 0.00208
O3 -0.00253 0.00107 -0.00177
O4 -0.00171 -0.00161 0.00205
O5 0.00903 -0.00830 -0.00740
O6 0.00222 0.00059 -0.00131
O7 -0.00007 -0.00293 -0.00136
O8 -0.00539 0.00596 -0.00364
O9 0.00041 0.00041 -0.00109
O10 0.00107 0.00346 0.00201
O11 -0.00211 0.00073 0.00098
O12 0.31925 -0.15393 -0.16733
O13 0.00226 -0.00496 0.00002
O14 -0.01224 0.00368 0.00240
O15 -0.00157 0.00164 -0.00027
O16 0.00174 -0.00780 -0.00913
O17 0.00022 0.00078 -0.00129
O18 -0.00805 0.00146 -0.00388
O19 0.00067 0.00143 -0.00075
O20 -0.00011 -0.00349 0.00162
O21 0.00219 -0.00294 0.00062
O22 -0.00010 -0.00090 -0.00129
O23 0.07869 0.08239 -0.03432
O24 -0.00222 0.00301 0.00181
O25 -0.00088 0.00045 -0.00198
O26 0.10451 0.02881 0.03328
O27 0.00216 0.00001 -0.00281
O28 -0.00251 0.00087 0.00844
O29 -0.00201 -0.00138 0.00067
O30 -0.00310 -0.00252 0.00179
O31 0.00051 0.00232 -0.00272
O32 0.00120 0.00522 -0.00096
Mg1 0.00180 -0.00563 0.00203
Mg2 -0.00184 0.00245 0.00081
Mg3 0.02011 -0.00367 -0.00455
Mg4 0.00242 -0.00039 0.00061
Cu1 0.00110 -0.00071 0.00142
Cu2 -0.00020 0.00036 -0.00061
Cu3 0.00119 -0.00087 0.00303
Cu4 -0.00139 -0.00056 -0.00036
Cu5 0.00179 -0.00469 0.00209
Cu6 0.00157 0.00181 -0.00062
Cu7 -0.00162 0.00067 0.00138
Cu8 0.00097 -0.00201 -0.00125
Se1 -0.00041 -0.00120 0.00059
Se2 -0.50646 0.06182 0.17171
Se3 0.00231 -0.00110 0.00096
Se4 -0.00211 -0.00008 -0.00617
Se5 0.01402 -0.00683 -0.00510
Se6 -0.01901 0.00675 0.00581
Se7 -0.01359 -0.00675 0.01864
Se8 0.00368 0.00067 0.00070
Se9 0.01415 0.00774 -0.00505
Se10 -0.00075 -0.00145 0.00071
Se11 0.00065 0.00407 -0.00079
Se12 0.00050 -0.00318 -0.00334

Se2 moved by -0.01500 0.00001 0.00001
O1 -0.00156 0.00020 -0.00266
O2 0.00323 -0.00141 0.00118
O3 -0.00211 0.00028 -0.00145
O4 0.00504 0.00233 -0.00223
O5 -0.00649 0.00982 0.01044
O6 0.00144 -0.00086 0.00143
O7 0.00065 -0.00257 -0.00088
O8 0.00420 -0.00575 0.00481
O9 0.00075 -0.00045 -0.00024
O10 -0.00165 0.00205 0.00023
O11 -0.00151 -0.00058 -0.00110
O12 -0.33684 0.16666 0.17787
O13 -0.00261 0.00075 0.00145
O14 0.01216 -0.00240 -0.00148
O15 -0.00048 0.00021 0.00057
O16 -0.00082 0.00936 0.01023
O17 0.00155 0.00155 -0.00059
O18 0.00735 0.00069 0.00319
O19 -0.00423 -0.00562 0.00279
O20 0.00012 -0.00249 0.00107
O21 -0.00016 0.00108 -0.00092
O22 -0.00073 -0.00076 0.00002
O23 -0.07760 -0.07793 0.03300
O24 0.00222 -0.00403 -0.00256
O25 -0.00093 -0.00036 -0.00073
O26 -0.10530 -0.02877 -0.03748
O27 -0.00357 -0.00084 0.00310
O28 0.00433 -0.00098 -0.00551
O29 0.00275 -0.00088 0.00008
O30 0.00132 0.00022 0.00008
O31 -0.00054 0.00358 -0.00002
O32 0.00243 -0.00100 -0.00103
Mg1 -0.00200 0.00579 -0.00209
Mg2 0.00181 -0.00242 -0.00077
Mg3 -0.02027 0.00404 0.00480
Mg4 -0.00238 0.00038 -0.00059
Cu1 0.00065 -0.00095 0.00044
Cu2 -0.00153 0.00129 -0.00125
Cu3 -0.00113 -0.00003 -0.00347
Cu4 -0.00183 0.00008 0.00005
Cu5 -0.00184 0.00558 -0.00157
Cu6 0.00172 -0.00133 0.00072
Cu7 -0.00055 0.00100 0.00050
Cu8 0.00120 0.00030 -0.00063
Se1 0.00118 0.00101 -0.00197
Se2 0.52032 -0.08024 -0.18060
Se3 0.00368 0.00428 0.00160
Se4 -0.00436 -0.00197 0.00539
Se5 -0.02001 0.00318 0.00214
Se6 0.02230 -0.00235 -0.00721
Se7 0.01232 0.00678 -0.01663
Se8 0.00291 0.00139 -0.00003
Se9 -0.01158 -0.00432 0.00474
Se10 -0.00119 -0.00180 -0.00305
Se11 0.00139 -0.00054 0.00326
Se12 -0.00320 -0.00025 0.00355

Se2 moved by -0.00090 0.01497 -0.00001
O1 -0.00283 0.00511 -0.00138
O2 -0.00098 -0.00410 0.00051
O3 -0.00051 -0.00088 -0.00066
O4 -0.00028 0.00006 0.00343
O5 -0.00006 -0.00461 -0.00440
O6 0.00435 -0.00497 0.00901
O7 -0.00055 -0.00378 -0.00166
O8 -0.00193 0.00461 -0.00320
O9 -0.00012 0.00133 -0.00144
O10 -0.00018 0.00239 0.00043
O11 -0.00267 -0.00862 -0.00213
O12 -0.19375 0.16965 0.12298
O13 -0.00112 -0.01274 0.00324
O14 0.00189 0.01290 0.00119
O15 -0.00098 0.00019 0.00038
O16 -0.00056 0.00325 0.00347
O17 0.00089 0.00291 -0.00195
O18 0.00549 -0.00077 0.00670
O19 -0.00831 -0.01141 0.00452
O20 -0.00043 -0.01043 -0.00226
O21 0.00024 0.00167 -0.00079
O22 -0.00010 -0.00313 -0.00230
O23 0.07083 0.37078 -0.12099
O24 0.00203 -0.00945 -0.00459
O25 -0.00075 -0.00114 -0.00183
O26 0.02037 0.02801 0.01262
O27 -0.00326 -0.00183 -0.00983
O28 -0.00015 0.00325 -0.00381
O29 0.00104 0.00046 -0.00642
O30 -0.00281 -0.00214 0.00523
O31 -0.00028 0.00278 0.00041
O32 0.00790 -0.00259 -0.00188
Mg1 -0.00529 0.03206 -0.01210
Mg2 0.00018 0.00038 0.00144
Mg3 -0.01639 0.00337 0.00596
Mg4 0.00117 -0.00142 -0.00056
Cu1 0.00170 -0.00145 -0.00010
Cu2 -0.00045 0.00315 -0.00121
Cu3 -0.00237 -0.00396 -0.00185
Cu4 -0.00165 0.00489 0.00007
Cu5 -0.00108 0.00945 -0.00259
Cu6 0.00641 0.00133 -0.01168
Cu7 -0.00090 -0.00003 0.00079
Cu8 0.00145 -0.00034 -0.00251
Se1 -0.00169 -0.00092 0.00579
Se2 0.10826 -0.62289 -0.01849
Se3 0.00549 0.01277 0.00390
Se4 -0.00389 -0.00254 0.00434
Se5 0.00025 -0.01100 -0.00122
Se6 0.00757 0.02688 0.01906
Se7 -0.00355 -0.00033 -0.00073
Se8 0.00362 0.00319 0.00076
Se9 0.00504 -0.00158 -0.01130
Se10 -0.00202 0.00364 -0.00541
Se11 0.00494 0.02088 0.01693
Se12 0.00079 -0.00229 0.00809

Se2 moved by 0.00090 -0.01497 0.00001
O1 -0.00037 -0.00580 0.00159
O2 0.00565 0.00274 0.00275
O3 -0.00413 0.00222 -0.00259
O4 0.00350 0.00080 -0.00360
O5 0.00238 0.00624 0.00755
O6 -0.00075 0.00474 -0.00902
O7 0.00112 -0.00173 -0.00059
O8 0.00064 -0.00437 0.00439
O9 0.00127 -0.00134 0.00011
O10 -0.00044 0.00307 0.00179
O11 -0.00095 0.00885 0.00213
O12 0.17990 -0.16645 -0.11784
O13 0.00074 0.00861 -0.00180
O14 -0.00190 -0.01192 -0.00042
O15 -0.00107 0.00167 -0.00008
O16 0.00145 -0.00182 -0.00242
O17 0.00090 -0.00059 0.00008
O18 -0.00631 0.00304 -0.00752
O19 0.00485 0.00735 -0.00258
O20 0.00047 0.00449 0.00500
O21 0.00181 -0.00352 0.00048
O22 -0.00073 0.00148 0.00104
O23 -0.07773 -0.40114 0.13437
O24 -0.00200 0.00845 0.00382
O25 -0.00106 0.00125 -0.00094
O26 -0.01861 -0.02686 -0.01305
O27 0.00181 0.00101 0.01009
O28 0.00202 -0.00340 0.00655
O29 -0.00030 -0.00269 0.00730
O30 0.00097 -0.00018 -0.00333
O31 0.00026 0.00310 -0.00318
O32 -0.00458 0.00669 -0.00006
Mg1 0.00536 -0.03250 0.01236
Mg2 -0.00020 -0.00029 -0.00142
Mg3 0.01653 -0.00347 -0.00593
Mg4 -0.00111 0.00138 0.00060
Cu1 0.00003 -0.00019 0.00197
Cu2 -0.00128 -0.00149 -0.00066
Cu3 0.00250 0.00311 0.00134
Cu4 -0.00155 -0.00535 -0.00037
Cu5 0.00098 -0.00859 0.00311
Cu6 -0.00321 -0.00085 0.01196
Cu7 -0.00127 0.00170 0.00109
Cu8 0.00072 -0.00139 0.00063
Se1 0.00247 0.00069 -0.00716
Se2 -0.09318 0.64829 -0.00389
Se3 0.00046 -0.00968 -0.00131
Se4 -0.00260 0.00053 -0.00501
Se5 -0.00613 0.00813 -0.00140
Se6 -0.00406 -0.02240 -0.02023
Se7 0.00250 0.00024 0.00290
Se8 0.00295 -0.00112 -0.00007
Se9 -0.00217 0.00490 0.01102
Se10 0.00007 -0.00692 0.00317
Se11 -0.00305 -0.01757 -0.01477
Se12 -0.00358 -0.00114 -0.00796

Se2 moved by -0.00003 -0.00075 0.01498
O1 0.00170 -0.00318 -0.00755
O2 0.00196 -0.00304 0.00359
O3 -0.00262 0.00144 -0.00383
O4 0.00348 0.00087 0.00288
O5 0.00059 -0.00145 0.00323
O6 0.00032 0.00267 -0.00540
O7 -0.00153 -0.00425 -0.00410
O8 -0.01425 0.01633 -0.01332
O9 -0.00088 0.00158 -0.00412
O10 -0.00186 0.00093 -0.00081
O11 -0.00172 0.00020 0.00790
O12 -0.17786 0.09917 0.14182
O13 -0.00155 -0.00683 0.00300
O14 0.00078 0.00532 0.00680
O15 -0.00249 0.00353 -0.00406
O16 0.00087 -0.01734 -0.01675
O17 0.00324 0.00205 -0.00865
O18 0.00440 0.00209 0.00913
O19 -0.00058 -0.00093 0.00059
O20 -0.00082 -0.00441 0.00249
O21 0.00249 -0.00273 -0.00338
O22 -0.00028 -0.00233 -0.00385
O23 -0.04198 -0.14783 0.09785
O24 0.00093 -0.00326 -0.00006
O25 -0.00078 0.00046 -0.00738
O26 0.07562 0.02643 0.02270
O27 -0.00229 -0.00048 -0.00931
O28 0.00394 -0.00316 0.01198
O29 0.00162 -0.00072 -0.00280
O30 -0.00240 -0.00033 0.00289
O31 0.00111 0.00156 -0.00727
O32 -0.00268 0.00363 0.00278
Mg1 0.00157 -0.01164 0.00092
Mg2 -0.00248 0.00684 0.00696
Mg3 -0.00960 0.00484 -0.00062
Mg4 0.00552 -0.00213 0.00883
Cu1 0.00039 -0.00104 0.00305
Cu2 -0.00041 0.00098 -0.00153
Cu3 0.00134 -0.00170 0.00191
Cu4 -0.00114 -0.00088 -0.00254
Cu5 -0.00160 0.00271 -0.00434
Cu6 -0.00140 -0.00488 0.00754
Cu7 -0.00110 0.00019 0.00440
Cu8 0.00146 -0.00504 -0.00154
Se1 -0.00090 -0.00217 0.00867
Se2 0.17725 0.03229 -0.34627
Se3 0.00348 0.00009 0.00444
Se4 0.00304 0.00277 0.00030
Se5 -0.00094 -0.00330 -0.02078
Se6 0.00817 0.02099 0.01217
Se7 -0.02038 -0.01405 0.09211
Se8 0.00419 0.00028 0.00714
Se9 -0.00512 -0.00391 -0.00420
Se10 -0.00075 -0.00197 0.00564
Se11 0.00046 0.01285 -0.00998
Se12 -0.00752 0.00188 0.01072

Se2 moved by 0.00003 0.00075 -0.01498
O1 -0.00487 0.00247 0.00766
O2 0.00267 0.00169 -0.00038
O3 -0.00202 -0.00008 0.00060
O4 -0.00023 -0.00015 -0.00308
O5 0.00180 0.00337 0.00018
O6 0.00329 -0.00291 0.00553
O7 0.00213 -0.00123 0.00187
O8 0.01318 -0.01624 0.01461
O9 0.00205 -0.00164 0.00281
O10 0.00127 0.00457 0.00302
O11 -0.00190 -0.00002 -0.00806
O12 0.16842 -0.09562 -0.14403
O13 0.00114 0.00271 -0.00152
O14 -0.00074 -0.00435 -0.00607
O15 0.00046 -0.00171 0.00436
O16 0.00005 0.01901 0.01792
O17 -0.00142 0.00026 0.00678
O18 -0.00520 0.00017 -0.01000
O19 -0.00291 -0.00316 0.00143
O20 0.00087 -0.00152 0.00017
O21 -0.00049 0.00093 0.00304
O22 -0.00056 0.00068 0.00260
O23 0.04093 0.14676 -0.10008
O24 -0.00092 0.00231 -0.00064
O25 -0.00101 -0.00038 0.00470
O26 -0.07799 -0.02657 -0.02897
O27 0.00085 -0.00035 0.00975
O28 -0.00214 0.00308 -0.00944
O29 -0.00077 -0.00153 0.00365
O30 0.00066 -0.00195 -0.00110
O31 -0.00115 0.00437 0.00456
O32 0.00618 0.00043 -0.00475
Mg1 -0.00158 0.01165 -0.00107
Mg2 0.00249 -0.00687 -0.00694
Mg3 0.00958 -0.00484 0.00044
Mg4 -0.00557 0.00216 -0.00881
Cu1 0.00134 -0.00061 -0.00119
Cu2 -0.00133 0.00067 -0.00031
Cu3 -0.00126 0.00082 -0.00249
Cu4 -0.00207 0.00044 0.00226
Cu5 0.00154 -0.00189 0.00488
Cu6 0.00459 0.00522 -0.00730
Cu7 -0.00107 0.00150 -0.00251
Cu8 0.00070 0.00336 -0.00031
Se1 0.00170 0.00203 -0.01014
Se2 -0.16873 -0.03614 0.35504
Se3 0.00247 0.00301 -0.00194
Se4 -0.00962 -0.00487 -0.00086
Se5 -0.00498 0.00024 0.01836
Se6 -0.00451 -0.01661 -0.01369
Se7 0.01943 0.01423 -0.09211
Se8 0.00237 0.00178 -0.00648
Se9 0.00790 0.00733 0.00402
Se10 -0.00119 -0.00132 -0.00798
Se11 0.00148 -0.00948 0.01253
Se12 0.00467 -0.00519 -0.01049

Se3 moved by 0.01500 -0.00001 -0.00001
O1 -0.00229 -0.00031 -0.00043
O2 0.00338 -0.00052 0.00166
O3 -0.01162 0.00461 0.00540
O4 0.00181 -0.00026 -0.00092
O5 0.00044 -0.00192 0.00004
O6 -0.00227 0.00198 -0.00102
O7 -0.00537 -0.00895 -0.00529
O8 -0.00094 0.00049 0.00055
O9 0.00276 -0.00095 0.00046
O10 -0.00012 0.00245 0.00145
O11 -0.00326 -0.00024 0.00304
O12 -0.00024 -0.00298 -0.00283
O13 -0.01059 -0.00261 0.00068
O14 0.00068 0.00120 0.00035
O15 -0.00390 0.00899 -0.00591
O16 0.00015 0.00066 0.00094
O17 0.00206 0.00178 -0.00151
O18 0.00126 0.00226 0.00187
O19 0.20541 0.12012 -0.06793
O20 -0.00050 -0.00290 0.00157
O21 0.00137 -0.00091 0.00023
O22 0.00053 0.00140 0.00133
O23 -0.00180 -0.00151 0.00172
O24 0.12801 -0.11336 -0.09465
O25 0.12127 -0.04091 0.05942
O26 0.00068 0.00027 -0.00005
O27 -0.00642 -0.00346 0.00571
O28 0.00142 0.00032 0.00040
O29 0.00200 -0.00060 -0.00016
O30 -0.00036 -0.00114 0.00056
O31 -0.00502 0.00544 0.00167
O32 0.00280 0.00493 -0.00386
Mg1 0.01568 0.00513 -0.00237
Mg2 0.00338 0.00083 -0.00068
Mg3 -0.00292 -0.00082 0.00105
Mg4 -0.00184 -0.00217 0.00015
Cu1 -0.00276 -0.00381 -0.00001
Cu2 -0.00143 0.00076 -0.00037
Cu3 -0.00027 -0.00133 -0.00004
Cu4 -0.00109 -0.00020 0.00151
Cu5 0.00069 -0.00109 -0.00490
Cu6 0.00440 0.01812 0.00991
Cu7 -0.00152 0.00071 0.00102
Cu8 0.00155 -0.00106 -0.00035
Se1 0.00100 -0.00046 -0.00869
Se2 -0.00251 0.00029 0.00132
Se3 -0.45974 0.00644 0.08144
Se4 -0.00409 -0.00042 -0.00036
Se5 -0.00732 -0.00460 -0.00041
Se6 0.01887 0.00618 0.00159
Se7 0.00004 -0.00023 0.00028
Se8 -0.00501 0.00780 0.01814
Se9 -0.00011 0.00219 0.00011
Se10 0.02532 -0.00445 -0.00277
Se11 0.00077 0.00315 -0.00072
Se12 -0.00244 -0.00431 0.00067

Se3 moved by -0.01500 0.00001 0.00001
O1 -0.00090 -0.00036 0.00062
O2 0.00125 -0.00083 0.00157
O3 0.00702 -0.00330 -0.00875
O4 0.00140 0.00095 0.00075
O5 0.00168 0.00368 0.00323
O6 0.00594 -0.00225 0.00113
O7 0.00598 0.00362 0.00325
O8 -0.00021 -0.00045 0.00076
O9 -0.00162 0.00091 -0.00178
O10 -0.00047 0.00306 0.00077
O11 -0.00033 0.00049 -0.00311
O12 -0.00197 0.00122 -0.00043
O13 0.01007 -0.00133 0.00075
O14 -0.00072 -0.00019 0.00042
O15 0.00182 -0.00730 0.00646
O16 0.00070 0.00098 0.00030
O17 -0.00028 0.00050 -0.00034
O18 -0.00212 -0.00006 -0.00278
O19 -0.20061 -0.11267 0.06649
O20 0.00054 -0.00300 0.00117
O21 0.00066 -0.00093 -0.00056
O22 -0.00135 -0.00307 -0.00261
O23 0.00222 0.00565 -0.00321
O24 -0.12750 0.10854 0.09031
O25 -0.12099 0.03940 -0.05734
O26 0.00078 0.00055 -0.00032
O27 0.00496 0.00268 -0.00547
O28 0.00038 -0.00041 0.00230
O29 -0.00120 -0.00175 0.00104
O30 -0.00144 -0.00118 0.00130
O31 0.00502 0.00045 -0.00442
O32 0.00063 -0.00082 0.00187
Mg1 -0.01558 -0.00486 0.00214
Mg2 -0.00345 -0.00085 0.00070
Mg3 0.00307 0.00108 -0.00095
Mg4 0.00187 0.00222 -0.00015
Cu1 0.00451 0.00213 0.00187
Cu2 -0.00030 0.00089 -0.00150
Cu3 0.00040 0.00046 -0.00049
Cu4 -0.00208 -0.00023 -0.00177
Cu5 -0.00085 0.00192 0.00577
Cu6 -0.00108 -0.01804 -0.00993
Cu7 -0.00063 0.00097 0.00085
Cu8 0.00059 -0.00061 -0.00153
Se1 -0.00031 0.00029 0.00737
Se2 -0.00115 -0.00464 0.00006
Se3 0.45440 -0.00924 -0.07617
Se4 -0.00247 -0.00165 -0.00027
Se5 0.00138 0.00143 -0.00208
Se6 -0.01518 -0.00227 -0.00297
Se7 -0.00084 0.00042 0.00118
Se8 0.01214 -0.00586 -0.01822
Se9 0.00292 0.00121 -0.00027
Se10 -0.02746 0.00126 0.00052
Se11 0.00118 0.00014 0.00304
Se12 -0.00042 0.00108 -0.00055

Se3 moved by -0.00090 0.01497 -0.00001
O1 -0.00019 -0.00656 0.00015
O2 0.00160 0.00090 0.00259
O3 0.00099 0.00876 0.00398
O4 0.00036 0.00082 -0.00031
O5 -0.00670 -0.00092 0.00202
O6 -0.00167 -0.00161 -0.00175
O7 0.00556 0.00709 0.00612
O8 0.00013 -0.00197 0.00037
O9 0.00143 -0.00257 -0.00031
O10 -0.00023 0.00399 0.00043
O11 -0.00161 0.00441 0.00396
O12 0.00349 -0.00684 -0.00394
O13 0.00164 0.01041 0.00202
O14 0.00034 -0.00236 0.00131
O15 0.00056 -0.00369 0.00063
O16 0.00056 0.00018 -0.00069
O17 0.00149 -0.00304 -0.00187
O18 -0.00476 -0.00263 -0.00881
O19 0.12871 0.15900 -0.04408
O20 0.00024 -0.00115 0.00248
O21 0.00092 -0.00199 -0.00172
O22 -0.00081 0.00054 -0.00105
O23 -0.00191 -0.00872 0.00606
O24 -0.11709 0.24214 0.15041
O25 -0.05514 0.04828 -0.02989
O26 0.00079 -0.00051 0.00145
O27 0.00026 0.00277 0.00312
O28 0.00215 -0.00120 0.00440
O29 0.00255 -0.01111 0.00620
O30 -0.00134 -0.00158 -0.00064
O31 0.00331 0.00215 -0.00641
O32 0.00242 0.00193 0.00275
Mg1 0.01837 -0.00136 -0.01504
Mg2 -0.00357 -0.00297 0.00262
Mg3 0.00247 0.02963 0.01042
Mg4 0.00030 0.00347 0.00142
Cu1 0.00074 0.00220 0.00445
Cu2 -0.00021 -0.00052 -0.00045
Cu3 0.00132 0.00456 -0.00110
Cu4 -0.00100 -0.00264 -0.00052
Cu5 -0.00470 -0.00347 0.01850
Cu6 0.00998 0.02997 0.00533
Cu7 -0.00123 0.00250 0.00227
Cu8 0.00025 -0.00082 0.00038
Se1 0.00047 0.00254 -0.00467
Se2 -0.00445 0.00875 -0.00028
Se3 0.02684 -0.50978 -0.09094
Se4 -0.00217 -0.00221 -0.00048
Se5 -0.00574 0.00338 -0.00804
Se6 -0.00418 -0.00784 -0.00305
Se7 -0.00067 0.00242 0.00060
Se8 0.01218 -0.00388 -0.01972
Se9 0.00484 0.00203 0.00267
Se10 -0.01039 -0.00536 0.00552
Se11 0.00282 0.00231 -0.00291
Se12 -0.01032 0.01217 -0.00595

Se3 moved by 0.00090 -0.01497 0.00001
O1 -0.00303 0.00593 0.00005
O2 0.00302 -0.00224 0.00065
O3 -0.00573 -0.00726 -0.00692
O4 0.00286 -0.00015 0.00013
O5 0.00907 0.00255 0.00118
O6 0.00529 0.00142 0.00184
O7 -0.00487 -0.01240 -0.00826
O8 -0.00128 0.00198 0.00094
O9 -0.00023 0.00246 -0.00100
O10 -0.00035 0.00154 0.00180
O11 -0.00201 -0.00415 -0.00404
O12 -0.00580 0.00513 0.00075
O13 -0.00199 -0.01450 -0.00052
O14 -0.00037 0.00340 -0.00051
O15 -0.00257 0.00531 -0.00013
O16 0.00027 0.00148 0.00193
O17 0.00031 0.00533 -0.00006
O18 0.00396 0.00486 0.00799
O19 -0.12106 -0.15270 0.04196
O20 -0.00021 -0.00474 0.00026
O21 0.00111 0.00016 0.00138
O22 -0.00002 -0.00220 -0.00022
O23 0.00228 0.01284 -0.00748
O24 0.12661 -0.25789 -0.16693
O25 0.05404 -0.04782 0.02858
O26 0.00067 0.00134 -0.00175
O27 -0.00185 -0.00365 -0.00270
O28 -0.00034 0.00110 -0.00165
O29 -0.00178 0.00894 -0.00543
O30 -0.00046 -0.00075 0.00251
O31 -0.00331 0.00381 0.00366
O32 0.00108 0.00221 -0.00473
Mg1 -0.01835 0.00132 0.01501
Mg2 0.00351 0.00292 -0.00263
Mg3 -0.00252 -0.02989 -0.01074
Mg4 -0.00029 -0.00338 -0.00140
Cu1 0.00099 -0.00386 -0.00255
Cu2 -0.00152 0.00216 -0.00141
Cu3 -0.00122 -0.00545 0.00056
Cu4 -0.00219 0.00219 0.00025
Cu5 0.00460 0.00435 -0.01787
Cu6 -0.00658 -0.02966 -0.00518
Cu7 -0.00094 -0.00082 -0.00037
Cu8 0.00190 -0.00085 -0.00227
Se1 0.00022 -0.00266 0.00322
Se2 0.00082 -0.01308 0.00161
Se3 -0.04241 0.51713 0.11208
Se4 -0.00439 0.00011 -0.00018
Se5 -0.00023 -0.00655 0.00545
Se6 0.00786 0.01239 0.00174
Se7 -0.00013 -0.00222 0.00081
Se8 -0.00541 0.00574 0.01979
Se9 -0.00209 0.00137 -0.00289
Se10 0.00827 0.00195 -0.00782
Se11 -0.00085 0.00097 0.00520
Se12 0.00762 -0.01552 0.00629

Se3 moved by -0.00003 -0.00075 0.01498
O1 -0.00288 0.00354 0.00325
O2 0.00128 -0.00007 -0.00139
O3 0.00464 0.00431 0.01315
O4 0.00130 -0.00005 -0.00206
O5 -0.00647 -0.00094 0.00484
O6 0.00786 -0.00234 0.00802
O7 -0.01190 -0.01532 -0.01550
O8 -0.00234 0.00128 -0.00234
O9 -0.00075 0.00241 -0.00161
O10 -0.00151 0.00057 -0.00246
O11 -0.00100 0.00413 -0.00779
O12 0.00260 -0.00410 -0.00325
O13 0.00373 -0.00405 0.00581
O14 -0.00084 0.00081 0.00190
O15 -0.00886 0.01927 -0.01525
O16 0.00007 -0.00175 -0.00282
O17 0.00110 0.00380 0.00117
O18 -0.00287 -0.00060 -0.00784
O19 -0.06439 -0.03874 0.06575
O20 0.00013 -0.00337 -0.00608
O21 0.00064 -0.00025 -0.00243
O22 0.00086 0.00299 -0.00039
O23 0.00089 0.00214 -0.00061
O24 -0.08770 0.13526 0.15065
O25 0.10028 -0.04265 0.09614
O26 0.00103 0.00093 -0.00596
O27 0.00412 0.00058 0.01562
O28 0.00057 0.00081 -0.00540
O29 0.00074 -0.00433 0.00826
O30 0.00066 0.00016 -0.00552
O31 0.00134 -0.00040 -0.00132
O32 0.00263 0.00589 -0.00245
Mg1 -0.00903 -0.00700 -0.00039
Mg2 0.00632 0.00260 0.00862
Mg3 0.00530 0.02148 0.00392
Mg4 -0.00210 -0.00621 0.00648
Cu1 0.00209 0.00370 0.00061
Cu2 -0.00106 0.00036 0.00200
Cu3 0.00035 0.00053 -0.00246
Cu4 -0.00113 -0.00095 0.00114
Cu5 -0.00390 0.00191 0.01868
Cu6 0.00383 -0.00660 -0.00589
Cu7 -0.00062 0.00094 0.00084
Cu8 0.00222 -0.00147 0.00462
Se1 0.00722 -0.00486 -0.00380
Se2 -0.00200 -0.00015 0.00409
Se3 0.07520 -0.06289 -0.40454
Se4 -0.00332 0.00117 0.00722
Se5 -0.00200 -0.00849 0.00407
Se6 -0.00164 0.00257 -0.02020
Se7 -0.00061 -0.00019 0.00624
Se8 -0.00614 0.00051 0.09111
Se9 0.00310 0.00154 0.00669
Se10 -0.01540 0.00339 -0.01186
Se11 0.00232 -0.00050 0.01093
Se12 -0.00398 -0.01131 -0.01022

Se3 moved by 0.00003 0.00075 -0.01498
O1 -0.00032 -0.00416 -0.00303
O2 0.00337 -0.00131 0.00462
O3 -0.00936 -0.00258 -0.01600
O4 0.00193 0.00073 0.00186
O5 0.00877 0.00260 -0.00167
O6 -0.00414 0.00211 -0.00786
O7 0.01250 0.00994 0.01331
O8 0.00117 -0.00121 0.00365
O9 0.00192 -0.00245 0.00032
O10 0.00091 0.00491 0.00469
O11 -0.00262 -0.00391 0.00770
O12 -0.00483 0.00235 -0.00004
O13 -0.00411 -0.00011 -0.00433
O14 0.00083 0.00018 -0.00118
O15 0.00678 -0.01751 0.01575
O16 0.00077 0.00339 0.00407
O17 0.00068 -0.00148 -0.00298
O18 0.00207 0.00285 0.00697
O19 0.06192 0.03564 -0.06267
O20 -0.00010 -0.00256 0.00881
O21 0.00140 -0.00159 0.00213
O22 -0.00168 -0.00459 -0.00083
O23 -0.00048 0.00202 -0.00092
O24 0.09293 -0.14671 -0.15626
O25 -0.09515 0.03860 -0.08748
O26 0.00043 -0.00010 0.00553
O27 -0.00557 -0.00143 -0.01509
O28 0.00123 -0.00090 0.00807
O29 0.00003 0.00204 -0.00739
O30 -0.00245 -0.00246 0.00738
O31 -0.00138 0.00632 -0.00135
O32 0.00083 -0.00176 0.00038
Mg1 0.00897 0.00700 0.00061
Mg2 -0.00629 -0.00258 -0.00864
Mg3 -0.00524 -0.02142 -0.00380
Mg4 0.00210 0.00619 -0.00651
Cu1 -0.00036 -0.00533 0.00124
Cu2 -0.00069 0.00131 -0.00390
Cu3 -0.00024 -0.00141 0.00195
Cu4 -0.00204 0.00053 -0.00132
Cu5 0.00377 -0.00110 -0.01806
Cu6 -0.00064 0.00667 0.00595
Cu7 -0.00154 0.00074 0.00102
Cu8 -0.00006 -0.00022 -0.00654
Se1 -0.00644 0.00465 0.00228
Se2 -0.00164 -0.00421 -0.00263
Se3 -0.08226 0.07978 0.39756
Se4 -0.00325 -0.00320 -0.00788
Se5 -0.00398 0.00536 -0.00651
Se6 0.00517 0.00187 0.01875
Se7 -0.00019 0.00035 -0.00477
Se8 0.01286 0.00123 -0.08918
Se9 -0.00033 0.00185 -0.00685
Se10 0.01324 -0.00667 0.00938
Se11 -0.00038 0.00383 -0.00861
Se12 0.00118 0.00797 0.01030

Se4 moved by 0.01500 -0.00001 -0.00001
O1 -0.00135 -0.00035 -0.00032
O2 -0.00962 0.00292 -0.00454
O3 -0.00146 0.00012 -0.00318
O4 0.00088 0.00208 0.00040
O5 0.00090 0.00063 0.00128
O6 0.00179 0.00013 -0.00058
O7 0.00262 0.00148 0.00291
O8 -0.00043 -0.00286 0.00115
O9 0.00049 -0.00098 -0.00050
O10 0.26903 0.19402 0.10263
O11 -0.00632 0.00220 -0.00458
O12 0.00051 -0.00158 -0.00295
O13 -0.00062 -0.00229 0.00052
O14 -0.00195 0.00533 0.00833
O15 -0.00012 0.00255 0.00055
O16 -0.00891 -0.00018 -0.00076
O17 0.00226 0.00133 -0.00227
O18 0.00109 0.00212 -0.00014
O19 -0.00173 -0.00249 0.00077
O20 -0.00408 -0.00092 0.00394
O21 0.14326 -0.12926 0.06410
O22 -0.00144 -0.00303 -0.00164
O23 0.00073 0.00387 -0.00188
O24 0.00045 -0.00072 -0.00079
O25 -0.00024 0.00026 0.00016
O26 -0.00355 -0.00146 -0.00608
O27 -0.00065 -0.00051 -0.00067
O28 0.08819 -0.01830 -0.03128
O29 0.00054 -0.00109 0.00090
O30 -0.00024 0.00069 0.00274
O31 -0.00157 0.00284 -0.00515
O32 -0.00273 -0.00288 0.00132
Mg1 0.00231 0.00061 0.00119
Mg2 0.01810 0.00823 0.00277
Mg3 -0.00139 -0.00167 -0.00004
Mg4 -0.00454 -0.00163 0.00004
Cu1 -0.00072 -0.00102 0.00296
Cu2 -0.00661 -0.00147 -0.00371
Cu3 0.00030 -0.00056 -0.00150
Cu4 -0.00130 0.00072 -0.00003
Cu5 -0.00053 -0.00024 0.00063
Cu6 0.00153 0.00029 0.00048
Cu7 0.00124 -0.00054 0.00556
Cu8 0.00066 -0.00030 -0.00070
Se1 -0.00055 0.00054 -0.00056
Se2 -0.00064 -0.00277 0.00706
Se3 0.00218 0.00264 0.00128
Se4 -0.50607 -0.06470 -0.13114
Se5 -0.01196 0.00690 -0.01085
Se6 0.00222 0.00254 0.00024
Se7 0.01767 0.00567 0.00080
Se8 -0.00340 -0.00232 -0.00199
Se9 0.00108 -0.00327 -0.00375
Se10 -0.00096 -0.00005 0.00253
Se11 0.02659 0.00035 0.00447
Se12 -0.00093 -0.00163 -0.00012

Se4 moved by -0.01500 0.00001 0.00001
O1 -0.00185 -0.00033 0.00050
O2 0.01407 -0.00412 0.00757
O3 -0.00322 0.00121 -0.00008
O4 0.00232 -0.00134 -0.00057
O5 0.00137 0.00108 0.00196
O6 0.00182 -0.00039 0.00070
O7 -0.00192 -0.00696 -0.00512
O8 -0.00057 0.00283 0.00017
O9 0.00060 0.00101 -0.00087
O10 -0.27899 -0.20334 -0.10703
O11 0.00265 -0.00191 0.00443
O12 -0.00278 -0.00013 -0.00030
O13 0.00022 -0.00184 0.00095
O14 0.00200 -0.00421 -0.00724
O15 -0.00190 -0.00070 -0.00023
O16 0.00991 0.00155 0.00185
O17 -0.00043 0.00101 0.00035
O18 -0.00186 0.00016 -0.00068
O19 -0.00176 -0.00162 0.00121
O20 0.00411 -0.00493 -0.00123
O21 -0.14262 0.13301 -0.06743
O22 0.00059 0.00138 0.00038
O23 -0.00036 0.00027 0.00039
O24 -0.00042 -0.00030 0.00002
O25 -0.00155 -0.00016 -0.00288
O26 0.00503 0.00226 0.00558
O27 -0.00082 -0.00031 0.00098
O28 -0.08775 0.01850 0.03755
O29 0.00026 -0.00115 -0.00006
O30 -0.00152 -0.00294 -0.00084
O31 0.00151 0.00309 0.00248
O32 0.00618 0.00674 -0.00314
Mg1 -0.00225 -0.00059 -0.00118
Mg2 -0.01825 -0.00854 -0.00307
Mg3 0.00136 0.00161 0.00002
Mg4 0.00438 0.00144 0.00005
Cu1 0.00246 -0.00064 -0.00093
Cu2 0.00480 0.00317 0.00181
Cu3 -0.00017 -0.00032 0.00094
Cu4 -0.00189 -0.00112 -0.00023
Cu5 0.00041 0.00112 -0.00012
Cu6 0.00167 0.00016 -0.00020
Cu7 -0.00329 0.00224 -0.00353
Cu8 0.00149 -0.00138 -0.00117
Se1 0.00134 -0.00075 -0.00089
Se2 -0.00290 -0.00161 -0.00556
Se3 0.00380 0.00050 0.00126
Se4 0.51202 0.07139 0.13706
Se5 0.00523 -0.00971 0.00749
Se6 0.00145 0.00183 -0.00162
Se7 -0.01848 -0.00495 0.00090
Se8 0.00989 0.00440 0.00268
Se9 0.00175 0.00650 0.00347
Se10 -0.00093 -0.00325 -0.00489
Se11 -0.02432 0.00288 -0.00199
Se12 -0.00187 -0.00178 0.00032

Se4 moved by -0.00090 0.01497 -0.00001
O1 -0.00271 0.00021 0.00208
O2 0.00943 0.01222 -0.00159
O3 -0.00363 0.00177 -0.00420
O4 0.00273 -0.00696 -0.00177
O5 0.00151 0.00008 0.00147
O6 0.00186 0.00125 -0.00109
O7 -0.00004 -0.00744 -0.00660
O8 -0.00869 -0.00316 -0.00086
O9 0.00719 -0.00967 0.00375
O10 0.19246 0.25181 0.09099
O11 0.00228 -0.00226 0.00567
O12 -0.00111 -0.00113 -0.00181
O13 -0.00017 -0.00338 0.00212
O14 -0.00036 0.00076 0.00300
O15 0.00003 -0.00571 0.00161
O16 0.00372 0.01264 0.00087
O17 -0.00357 -0.00349 0.00896
O18 -0.00325 -0.00350 -0.00206
O19 -0.00142 -0.00077 0.00144
O20 -0.00147 -0.00787 0.00274
O21 -0.14943 0.30676 -0.11883
O22 -0.00107 -0.01053 -0.00573
O23 0.00028 0.00501 -0.00045
O24 -0.00009 -0.00147 -0.00048
O25 0.00014 -0.00082 -0.00596
O26 0.00258 0.00431 -0.00374
O27 -0.00071 -0.00158 0.00088
O28 -0.02377 0.02986 0.01143
O29 0.00129 -0.00163 0.00285
O30 -0.00064 -0.01091 -0.00309
O31 -0.00121 0.00893 -0.00687
O32 0.00430 0.00910 -0.00437
Mg1 -0.00127 -0.00165 -0.00249
Mg2 0.01896 0.00277 0.01128
Mg3 -0.00012 0.00106 -0.00035
Mg4 0.00680 0.03489 -0.01382
Cu1 0.00116 -0.00539 -0.00197
Cu2 -0.00283 0.01506 -0.00493
Cu3 -0.00005 -0.00117 -0.00153
Cu4 -0.00120 0.00032 -0.00173
Cu5 0.00011 0.00318 -0.00116
Cu6 0.00205 -0.00067 -0.00073
Cu7 -0.00922 -0.00055 -0.01157
Cu8 0.00081 0.00419 -0.00021
Se1 -0.00362 0.01091 0.00008
Se2 -0.00091 -0.00365 0.00407
Se3 0.00364 0.00040 0.00339
Se4 -0.02671 -0.64303 0.03933
Se5 0.00420 -0.00625 -0.00160
Se6 0.00145 0.00429 -0.00140
Se7 -0.00807 -0.01135 0.00260
Se8 0.00032 0.01458 0.00829
Se9 -0.00083 0.01836 0.01241
Se10 0.00138 -0.00052 0.00398
Se11 -0.01225 -0.00022 -0.00760
Se12 -0.00024 0.00197 -0.00470

Se4 moved by 0.00090 -0.01497 0.00001
O1 -0.00052 -0.00087 -0.00189
O2 -0.00472 -0.01393 0.00514
O3 -0.00099 -0.00046 0.00096
O4 0.00049 0.00765 0.00157
O5 0.00077 0.00164 0.00176
O6 0.00176 -0.00152 0.00119
O7 0.00063 0.00195 0.00440
O8 0.00741 0.00327 0.00212
O9 -0.00604 0.00967 -0.00506
O10 -0.20885 -0.25982 -0.09677
O11 -0.00593 0.00249 -0.00579
O12 -0.00120 -0.00054 -0.00142
O13 -0.00022 -0.00075 -0.00067
O14 0.00035 0.00037 -0.00202
O15 -0.00207 0.00754 -0.00127
O16 -0.00298 -0.01106 0.00041
O17 0.00534 0.00581 -0.01071
O18 0.00246 0.00578 0.00118
O19 -0.00208 -0.00337 0.00055
O20 0.00147 0.00194 0.00000
O21 0.13817 -0.28504 0.10526
O22 0.00024 0.00892 0.00453
O23 0.00011 -0.00088 -0.00103
O24 0.00012 0.00045 -0.00030
O25 -0.00194 0.00092 0.00327
O26 -0.00106 -0.00346 0.00340
O27 -0.00076 0.00076 -0.00053
O28 0.02587 -0.03045 -0.00865
O29 -0.00048 -0.00059 -0.00199
O30 -0.00112 0.00861 0.00489
O31 0.00115 -0.00304 0.00412
O32 -0.00093 -0.00520 0.00245
Mg1 0.00132 0.00170 0.00251
Mg2 -0.01897 -0.00274 -0.01136
Mg3 0.00011 -0.00115 0.00037
Mg4 -0.00680 -0.03450 0.01350
Cu1 0.00054 0.00372 0.00388
Cu2 0.00110 -0.01354 0.00310
Cu3 0.00016 0.00028 0.00097
Cu4 -0.00201 -0.00073 0.00147
Cu5 -0.00021 -0.00232 0.00170
Cu6 0.00115 0.00111 0.00100
Cu7 0.00710 0.00220 0.01348
Cu8 0.00136 -0.00587 -0.00167
Se1 0.00442 -0.01113 -0.00156
Se2 -0.00267 -0.00076 -0.00267
Se3 0.00232 0.00277 -0.00086
Se4 0.04910 0.63126 -0.01877
Se5 -0.01044 0.00353 -0.00149
Se6 0.00221 0.00006 0.00001
Se7 0.00727 0.01135 -0.00110
Se8 0.00620 -0.01255 -0.00770
Se9 0.00357 -0.01497 -0.01246
Se10 -0.00334 -0.00274 -0.00631
Se11 0.01454 0.00357 0.01002
Se12 -0.00252 -0.00535 0.00482

Se4 moved by -0.00003 -0.00075 0.01498
O1 -0.00048 0.00045 -0.00255
O2 -0.00353 -0.00774 0.01216
O3 -0.00306 -0.00078 -0.00533
O4 0.00082 0.00022 0.00069
O5 0.00308 -0.00111 -0.00175
O6 0.00098 0.00123 -0.00730
O7 0.00011 -0.00602 -0.00149
O8 0.00492 0.00199 0.00458
O9 -0.00171 0.00294 -0.00239
O10 0.09613 0.08302 0.08354
O11 -0.00165 0.00254 -0.00058
O12 0.00054 -0.00293 -0.00419
O13 0.00065 0.00030 -0.00317
O14 0.00626 -0.01461 -0.02264
O15 -0.00002 0.00056 0.00234
O16 -0.00331 0.00346 0.00638
O17 0.00402 0.00530 -0.00824
O18 0.00062 -0.00059 0.00144
O19 -0.00108 -0.00173 -0.00251
O20 -0.00666 -0.00171 0.00928
O21 0.07481 -0.12091 0.09087
O22 -0.00094 -0.00148 -0.00061
O23 0.00002 0.00001 -0.00323
O24 0.00085 -0.00246 -0.00363
O25 -0.00115 0.00056 -0.00703
O26 -0.00441 -0.00301 0.01060
O27 -0.00120 -0.00009 -0.00653
O28 -0.07575 0.01939 0.03601
O29 -0.00136 -0.00021 -0.00625
O30 -0.00323 0.00108 0.00910
O31 -0.00114 0.00049 -0.00768
O32 0.01419 0.01858 -0.01277
Mg1 -0.00509 -0.00208 0.00918
Mg2 0.01131 0.00699 -0.00080
Mg3 0.00150 0.00696 0.00669
Mg4 -0.00459 -0.01901 0.00298
Cu1 -0.00093 -0.00066 0.00613
Cu2 -0.00382 -0.00224 -0.00451
Cu3 -0.00039 -0.00132 0.00805
Cu4 -0.00214 -0.00431 -0.00078
Cu5 0.00000 -0.00026 0.00102
Cu6 0.00059 0.00003 0.00348
Cu7 0.00308 -0.00104 0.00921
Cu8 0.00091 -0.00175 -0.00274
Se1 0.00056 -0.00309 0.00258
Se2 -0.00764 0.00225 0.00120
Se3 0.00293 0.00143 0.00872
Se4 -0.12898 0.04946 -0.28996
Se5 0.01483 -0.01999 0.08871
Se6 0.00221 0.00252 0.00617
Se7 0.00163 0.00101 -0.01611
Se8 0.00115 0.00826 0.00394
Se9 0.00217 0.00787 -0.01056
Se10 0.00066 -0.00052 0.00774
Se11 0.01459 -0.00285 -0.00429
Se12 -0.00186 -0.00438 0.00682

Se4 moved by 0.00003 0.00075 -0.01498
O1 -0.00274 -0.00116 0.00273
O2 0.00824 0.00601 -0.00877
O3 -0.00157 0.00216 0.00208
O4 0.00238 0.00048 -0.00084
O5 -0.00078 0.00280 0.00500
O6 0.00266 -0.00146 0.00738
O7 0.00050 0.00041 -0.00086
O8 -0.00607 -0.00186 -0.00331
O9 0.00284 -0.00300 0.00101
O10 -0.09796 -0.07881 -0.07921
O11 -0.00194 -0.00231 0.00058
O12 -0.00285 0.00124 0.00101
O13 -0.00104 -0.00441 0.00464
O14 -0.00620 0.01559 0.02358
O15 -0.00202 0.00127 -0.00206
O16 0.00411 -0.00173 -0.00506
O17 -0.00223 -0.00301 0.00631
O18 -0.00138 0.00283 -0.00221
O19 -0.00239 -0.00233 0.00450
O20 0.00657 -0.00425 -0.00646
O21 -0.07597 0.12499 -0.09094
O22 0.00010 -0.00022 -0.00071
O23 0.00034 0.00404 0.00182
O24 -0.00084 0.00146 0.00291
O25 -0.00064 -0.00046 0.00420
O26 0.00586 0.00382 -0.01065
O27 -0.00026 -0.00072 0.00682
O28 0.07375 -0.01871 -0.02655
O29 0.00213 -0.00207 0.00709
O30 0.00142 -0.00332 -0.00716
O31 0.00113 0.00542 0.00488
O32 -0.01062 -0.01447 0.01077
Mg1 0.00504 0.00206 -0.00923
Mg2 -0.01121 -0.00694 0.00111
Mg3 -0.00149 -0.00691 -0.00675
Mg4 0.00453 0.01893 -0.00275
Cu1 0.00268 -0.00107 -0.00396
Cu2 0.00203 0.00395 0.00259
Cu3 0.00051 0.00046 -0.00861
Cu4 -0.00107 0.00386 0.00047
Cu5 -0.00011 0.00115 -0.00054
Cu6 0.00263 0.00043 -0.00325
Cu7 -0.00522 0.00276 -0.00717
Cu8 0.00126 0.00007 0.00086
Se1 0.00021 0.00295 -0.00394
Se2 0.00398 -0.00657 0.00002
Se3 0.00307 0.00161 -0.00615
Se4 0.13031 -0.05642 0.27794
Se5 -0.02090 0.01689 -0.08989
Se6 0.00144 0.00185 -0.00755
Se7 -0.00231 -0.00093 0.01739
Se8 0.00544 -0.00614 -0.00312
Se9 0.00064 -0.00459 0.01015
Se10 -0.00263 -0.00278 -0.01001
Se11 -0.01245 0.00613 0.00648
Se12 -0.00091 0.00102 -0.00662

Se9 moved by 0.01500 -0.00001 -0.00001
O1 -0.00187 -0.00013 0.00031
O2 0.00187 -0.00174 0.00286
O3 -0.00191 0.00051 -0.00166
O4 0.18797 -0.14114 -0.06985
O5 0.00574 -0.00067 0.00315
O6 0.00188 0.00001 0.00047
O7 -0.00045 -0.00351 -0.00179
O8 -0.00934 0.00051 0.00118
O9 0.00250 0.00036 0.00150
O10 0.00055 0.00292 0.00083
O11 -0.00525 0.00060 -0.00096
O12 -0.01153 0.00147 -0.00140
O13 -0.00163 -0.00314 0.00485
O14 0.00115 0.00851 0.00015
O15 -0.00212 0.00017 -0.00016
O16 -0.00105 0.00162 0.00046
O17 0.00066 0.00148 -0.00076
O18 0.19971 0.05530 0.13172
O19 -0.00272 -0.00363 0.00135
O20 -0.00215 0.00048 0.00172
O21 0.00332 0.00039 -0.00365
O22 0.00002 -0.00131 -0.00032
O23 -0.00194 0.00079 0.00071
O24 -0.00118 -0.00486 -0.00485
O25 -0.00088 -0.00008 -0.00250
O26 -0.00635 0.00095 0.00020
O27 -0.00070 -0.00072 0.00236
O28 0.00252 -0.00463 0.00250
O29 0.00022 -0.00080 -0.00057
O30 0.07110 0.05098 -0.06495
O31 0.00009 0.00306 -0.00144
O32 0.00397 0.00461 -0.00029
Mg1 0.00064 -0.00044 -0.00134
Mg2 -0.00060 0.00026 0.00155
Mg3 0.00150 -0.00665 0.02354
Mg4 0.00458 -0.00371 -0.01258
Cu1 0.00089 -0.00094 0.00095
Cu2 0.00007 0.02252 -0.00263
Cu3 -0.00032 -0.00059 0.00001
Cu4 -0.01052 -0.02119 -0.00863
Cu5 0.02526 0.02176 0.00931
Cu6 0.00171 0.00029 -0.00010
Cu7 -0.00116 0.00039 0.00102
Cu8 0.01054 0.00096 0.00284
Se1 0.00014 0.00096 -0.00206
Se2 0.01103 0.00216 -0.00549
Se3 0.00149 0.00494 0.00317
Se4 -0.00366 -0.00319 0.00030
Se5 -0.00404 -0.01058 -0.00432
Se6 0.00369 0.00449 -0.00667
Se7 0.02106 0.00671 0.01139
Se8 0.00375 0.00218 -0.00007
Se9 -0.50139 0.01442 -0.00908
Se10 -0.00128 -0.00173 -0.00167
Se11 0.00495 0.00042 -0.00082
Se12 -0.00051 -0.00181 0.00021

Se9 moved by -0.01500 0.00001 0.00001
O1 -0.00136 -0.00054 -0.00013
O2 0.00283 0.00039 0.00039
O3 -0.00273 0.00083 -0.00158
O4 -0.19523 0.15519 0.07625
O5 -0.00346 0.00236 0.00004
O6 0.00174 -0.00027 -0.00039
O7 0.00105 -0.00198 -0.00043
O8 0.00816 -0.00040 0.00019
O9 -0.00139 -0.00040 -0.00286
O10 -0.00116 0.00254 0.00140
O11 0.00168 -0.00026 0.00087
O12 0.00928 -0.00318 -0.00186
O13 0.00123 -0.00098 -0.00338
O14 -0.00115 -0.00748 0.00060
O15 0.00016 0.00171 0.00043
O16 0.00184 -0.00002 0.00078
O17 0.00115 0.00084 -0.00111
O18 -0.18750 -0.04878 -0.11874
O19 -0.00077 -0.00047 0.00062
O20 0.00217 -0.00639 0.00102
O21 -0.00132 -0.00238 0.00329
O22 -0.00087 -0.00033 -0.00094
O23 0.00234 0.00337 -0.00220
O24 0.00124 0.00386 0.00408
O25 -0.00093 0.00019 -0.00024
O26 0.00781 -0.00005 -0.00052
O27 -0.00077 -0.00011 -0.00206
O28 -0.00080 0.00452 0.00025
O29 0.00058 -0.00143 0.00139
O30 -0.07285 -0.05108 0.06452
O31 -0.00012 0.00283 -0.00129
O32 -0.00050 -0.00045 -0.00164
Mg1 -0.00062 0.00043 0.00136
Mg2 0.00063 -0.00026 -0.00158
Mg3 -0.00152 0.00668 -0.02349
Mg4 -0.00478 0.00380 0.01270
Cu1 0.00084 -0.00071 0.00091
Cu2 -0.00212 -0.02118 0.00068
Cu3 0.00042 -0.00029 -0.00052
Cu4 0.00727 0.02028 0.00823
Cu5 -0.02549 -0.02101 -0.00857
Cu6 0.00149 0.00015 0.00039
Cu7 -0.00099 0.00130 0.00086
Cu8 -0.00839 -0.00265 -0.00474
Se1 0.00069 -0.00118 0.00066
Se2 -0.01469 -0.00661 0.00705
Se3 0.00450 -0.00181 -0.00060
Se4 -0.00300 0.00131 -0.00100
Se5 -0.00200 0.00753 0.00172
Se6 -0.00002 -0.00009 0.00532
Se7 -0.02205 -0.00684 -0.01036
Se8 0.00281 -0.00016 0.00077
Se9 0.50264 -0.03005 -0.00904
Se10 -0.00066 -0.00155 -0.00064
Se11 -0.00303 0.00286 0.00314
Se12 -0.00227 -0.00160 -0.00002

Se9 moved by -0.00090 0.01497 -0.00001
O1 -0.00151 0.00007 0.00011
O2 0.00535 -0.00265 0.00303
O3 -0.00196 0.00002 -0.00161
O4 -0.15609 0.23362 0.08456
O5 0.00105 0.00313 -0.00123
O6 0.00166 -0.00090 0.00023
O7 -0.00032 -0.00438 -0.00112
O8 -0.00857 0.00801 -0.00170
O9 0.00193 0.00209 0.00192
O10 -0.00376 -0.00224 -0.00056
O11 -0.00407 -0.00302 -0.00096
O12 -0.00530 0.00195 -0.00062
O13 0.00036 -0.00251 -0.00155
O14 0.00156 -0.00303 0.00323
O15 -0.00141 -0.00157 0.00292
O16 -0.00174 -0.00069 0.00010
O17 0.00099 0.00222 -0.00113
O18 0.04098 0.06762 0.02493
O19 -0.00190 -0.00285 0.00102
O20 0.00074 -0.00794 0.00091
O21 0.00474 -0.00396 -0.00411
O22 -0.00010 -0.00136 0.00065
O23 -0.00016 0.00081 -0.00048
O24 -0.00036 0.00105 0.00263
O25 -0.00103 -0.00017 0.00068
O26 0.00095 0.00010 0.00216
O27 -0.00091 -0.00059 -0.00018
O28 0.00336 0.00046 0.00355
O29 0.00048 -0.00049 0.00080
O30 0.04240 0.13552 -0.09445
O31 -0.00021 0.00194 -0.00221
O32 -0.00036 -0.00375 -0.00008
Mg1 -0.00001 0.00276 0.00065
Mg2 0.00141 0.00341 0.00001
Mg3 -0.00056 -0.00369 -0.00290
Mg4 0.00294 -0.01203 -0.00413
Cu1 0.00068 -0.00067 0.00118
Cu2 0.01558 0.03464 -0.01062
Cu3 0.00027 -0.00065 -0.00115
Cu4 -0.00788 0.03715 0.01451
Cu5 0.00643 0.00467 0.00703
Cu6 0.00156 0.00043 0.00010
Cu7 -0.00045 -0.00015 0.00180
Cu8 -0.00131 -0.00154 -0.00553
Se1 -0.00041 -0.00070 -0.00247
Se2 0.00346 -0.00520 -0.00471
Se3 0.00359 0.00169 0.00102
Se4 -0.00806 0.01549 0.00656
Se5 -0.00557 0.01274 -0.00994
Se6 0.00029 0.00129 0.00313
Se7 0.01424 -0.00339 0.00463
Se8 0.00334 0.00459 -0.00219
Se9 0.05877 -0.51083 -0.02001
Se10 -0.00133 -0.00020 -0.00068
Se11 -0.00219 0.00602 0.00250
Se12 -0.00155 -0.00236 -0.00020

Se9 moved by 0.00090 -0.01497 0.00001
O1 -0.00171 -0.00074 0.00009
O2 -0.00070 0.00143 0.00024
O3 -0.00269 0.00132 -0.00162
O4 0.14442 -0.22060 -0.07769
O5 0.00111 -0.00136 0.00458
O6 0.00197 0.00064 -0.00015
O7 0.00091 -0.00111 -0.00107
O8 0.00748 -0.00796 0.00298
O9 -0.00081 -0.00213 -0.00328
O10 0.00317 0.00768 0.00283
O11 0.00058 0.00337 0.00085
O12 0.00309 -0.00371 -0.00257
O13 -0.00072 -0.00149 0.00294
O14 -0.00155 0.00385 -0.00253
O15 -0.00060 0.00350 -0.00265
O16 0.00252 0.00214 0.00109
O17 0.00080 0.00009 -0.00073
O18 -0.04146 -0.06510 -0.02558
O19 -0.00159 -0.00125 0.00095
O20 -0.00072 0.00202 0.00182
O21 -0.00273 0.00193 0.00376
O22 -0.00074 -0.00025 -0.00188
O23 0.00050 0.00312 -0.00095
O24 0.00041 -0.00195 -0.00333
O25 -0.00079 0.00028 -0.00338
O26 0.00052 0.00065 -0.00250
O27 -0.00056 -0.00021 0.00055
O28 -0.00158 -0.00097 -0.00078
O29 0.00031 -0.00175 0.00005
O30 -0.04089 -0.13369 0.08939
O31 0.00018 0.00395 -0.00051
O32 0.00381 0.00790 -0.00189
Mg1 -0.00005 -0.00270 -0.00056
Mg2 -0.00143 -0.00338 -0.00006
Mg3 0.00048 0.00385 0.00253
Mg4 -0.00304 0.01213 0.00441
Cu1 0.00106 -0.00097 0.00068
Cu2 -0.01726 -0.03336 0.00859
Cu3 -0.00017 -0.00022 0.00064
Cu4 0.00445 -0.03797 -0.01472
Cu5 -0.00673 -0.00441 -0.00648
Cu6 0.00165 0.00003 0.00017
Cu7 -0.00172 0.00184 0.00007
Cu8 0.00345 -0.00019 0.00371
Se1 0.00124 0.00046 0.00105
Se2 -0.00703 0.00107 0.00603
Se3 0.00243 0.00138 0.00152
Se4 0.00161 -0.01752 -0.00744
Se5 -0.00034 -0.01570 0.00760
Se6 0.00342 0.00289 -0.00457
Se7 -0.01483 0.00379 -0.00303
Se8 0.00325 -0.00260 0.00279
Se9 -0.04470 0.49873 0.01946
Se10 -0.00061 -0.00308 -0.00165
Se11 0.00414 -0.00265 -0.00016
Se12 -0.00123 -0.00107 0.00037

Se9 moved by -0.00003 -0.00075 0.01498
O1 -0.00136 -0.00038 -0.00140
O2 0.00129 -0.00257 0.00416
O3 -0.00238 0.00076 -0.00289
O4 -0.06060 0.07135 0.07279
O5 0.01009 -0.00236 -0.00854
O6 0.00149 0.00019 -0.00194
O7 0.00054 -0.00200 -0.00153
O8 0.00839 -0.00475 0.00364
O9 -0.00448 0.00090 -0.00833
O10 -0.00139 0.00048 0.00157
O11 0.00028 -0.00120 0.00150
O12 -0.00714 0.00318 -0.00278
O13 -0.00022 -0.00527 0.00036
O14 -0.00146 0.01035 0.00048
O15 0.00076 0.00590 -0.00482
O16 -0.00013 0.00030 0.00165
O17 0.00223 0.00127 -0.00467
O18 0.12910 0.02958 0.15478
O19 -0.00167 -0.00283 -0.00009
O20 0.00109 -0.00338 0.00492
O21 0.00300 -0.01370 0.00361
O22 -0.00154 -0.00043 -0.00364
O23 0.00136 0.00511 -0.00107
O24 -0.00103 -0.00480 -0.00430
O25 -0.00106 0.00080 -0.00775
O26 -0.00213 0.00054 0.01152
O27 -0.00068 0.00009 -0.01003
O28 0.00307 -0.00315 0.01070
O29 -0.00074 -0.00062 -0.00319
O30 -0.06252 -0.10302 0.18845
O31 0.00020 0.00245 -0.00310
O32 0.00187 0.00226 0.00023
Mg1 -0.00010 0.00009 0.00094
Mg2 0.00109 -0.00003 0.00018
Mg3 0.01049 -0.00619 0.02887
Mg4 -0.01511 0.00833 0.03044
Cu1 0.00079 -0.00062 0.00177
Cu2 -0.00994 -0.02650 -0.01181
Cu3 -0.00007 -0.00118 0.00190
Cu4 -0.00403 0.01644 0.00227
Cu5 0.01445 0.02114 0.00215
Cu6 0.00142 0.00014 0.00109
Cu7 -0.00048 0.00214 0.00298
Cu8 -0.00497 -0.00189 -0.00539
Se1 0.00219 -0.00434 0.00887
Se2 -0.00705 -0.01351 -0.00368
Se3 0.00317 0.00436 0.00819
Se4 -0.00661 0.01031 -0.01039
Se5 -0.00225 -0.00832 -0.01140
Se6 -0.00158 0.01008 0.01014
Se7 0.01241 0.01046 -0.00595
Se8 0.00306 -0.00394 0.00695
Se9 -0.00823 -0.00083 -0.45149
Se10 -0.00093 -0.00151 0.00180
Se11 -0.00070 0.00226 -0.00346
Se12 -0.00126 -0.00195 0.00472

Se9 moved by 0.00003 0.00075 -0.01498
O1 -0.00187 -0.00028 0.00160
O2 0.00337 0.00136 -0.00091
O3 -0.00227 0.00059 -0.00035
O4 0.06302 -0.06897 -0.07393
O5 -0.00767 0.00403 0.01168
O6 0.00213 -0.00046 0.00204
O7 0.00004 -0.00350 -0.00072
O8 -0.00963 0.00479 -0.00238
O9 0.00569 -0.00096 0.00712
O10 0.00081 0.00505 0.00065
O11 -0.00388 0.00156 -0.00157
O12 0.00483 -0.00489 -0.00038
O13 -0.00016 0.00110 0.00113
O14 0.00145 -0.00931 0.00035
O15 -0.00278 -0.00405 0.00507
O16 0.00095 0.00129 -0.00044
O17 -0.00045 0.00105 0.00283
O18 -0.11881 -0.02410 -0.14889
O19 -0.00183 -0.00129 0.00208
O20 -0.00106 -0.00246 -0.00223
O21 -0.00093 0.01193 -0.00418
O22 0.00071 -0.00124 0.00238
O23 -0.00100 -0.00107 -0.00037
O24 0.00105 0.00378 0.00353
O25 -0.00075 -0.00070 0.00500
O26 0.00357 0.00027 -0.01188
O27 -0.00077 -0.00092 0.01037
O28 -0.00131 0.00316 -0.00808
O29 0.00153 -0.00161 0.00402
O30 0.06866 0.11237 -0.20142
O31 -0.00023 0.00345 0.00037
O32 0.00163 0.00188 -0.00218
Mg1 0.00008 -0.00007 -0.00099
Mg2 -0.00111 0.00004 -0.00014
Mg3 -0.01020 0.00610 -0.02859
Mg4 0.01545 -0.00832 -0.03089
Cu1 0.00095 -0.00103 0.00008
Cu2 0.00815 0.02779 0.01001
Cu3 0.00017 0.00029 -0.00242
Cu4 0.00069 -0.01723 -0.00286
Cu5 -0.01472 -0.02064 -0.00171
Cu6 0.00179 0.00031 -0.00083
Cu7 -0.00169 -0.00048 -0.00113
Cu8 0.00713 0.00019 0.00364
Se1 -0.00145 0.00421 -0.01031
Se2 0.00340 0.00915 0.00510
Se3 0.00282 -0.00119 -0.00564
Se4 0.00011 -0.01250 0.00982
Se5 -0.00372 0.00520 0.00883
Se6 0.00514 -0.00563 -0.01152
Se7 -0.01326 -0.01034 0.00750
Se8 0.00352 0.00599 -0.00625
Se9 -0.00742 -0.01145 0.46086
Se10 -0.00101 -0.00174 -0.00412
Se11 0.00267 0.00099 0.00579
Se12 -0.00151 -0.00146 -0.00455

Se10 moved by 0.01500 -0.00001 -0.00001
O1 -0.00540 0.00263 0.00028
O2 0.00246 -0.00104 0.00148
O3 0.32036 0.03703 0.04703
O4 0.00179 0.00035 -0.00023
O5 0.00206 0.00040 0.00190
O6 0.04566 0.00388 0.00964
O7 -0.01162 -0.00691 -0.00170
O8 -0.00151 0.00150 0.00019
O9 0.00118 0.00036 -0.00113
O10 0.00211 0.00073 0.00098
O11 -0.00207 -0.00036 0.00008
O12 -0.00178 0.00016 -0.00130
O13 0.00125 -0.00630 -0.00275
O14 0.00095 0.00089 -0.00276
O15 -0.00831 0.00741 -0.00291
O16 -0.00063 0.00239 0.00280
O17 -0.00053 0.00230 -0.00036
O18 -0.00002 0.00161 -0.00007
O19 -0.01062 -0.00604 0.00263
O20 -0.00025 -0.00352 0.00145
O21 0.00308 -0.00140 0.00152
O22 0.00275 -0.00367 0.00081
O23 0.00039 0.00238 -0.00119
O24 -0.00668 0.00437 0.00375
O25 -0.00553 0.00238 -0.00170
O26 0.00059 0.00050 0.00036
O27 0.00301 -0.00534 0.00019
O28 0.00091 -0.00025 0.00062
O29 -0.00114 -0.00287 0.00165
O30 -0.00061 -0.00074 0.00065
O31 0.06120 -0.03743 -0.05671
O32 0.00212 0.00092 -0.00183
Mg1 0.00191 0.00072 0.00872
Mg2 0.00200 0.00651 -0.01578
Mg3 -0.00065 -0.00244 -0.00078
Mg4 -0.00141 -0.00202 0.00080
Cu1 0.02859 0.03318 0.01204
Cu2 -0.00100 0.00097 -0.00068
Cu3 -0.00290 0.01032 -0.00846
Cu4 -0.00176 -0.00004 0.00005
Cu5 0.00009 0.00053 -0.00078
Cu6 0.00921 0.00008 0.00153
Cu7 -0.00729 -0.00777 0.00163
Cu8 0.00158 -0.00098 -0.00040
Se1 0.00081 0.00125 -0.00029
Se2 -0.00161 -0.00323 0.00085
Se3 0.02939 -0.00625 -0.01341
Se4 -0.00332 0.00133 0.00144
Se5 -0.00322 0.00024 0.00017
Se6 0.00148 0.00624 -0.00100
Se7 0.00036 -0.00232 -0.00082
Se8 0.02872 -0.01084 0.01334
Se9 0.00107 0.00133 -0.00007
Se10 -0.48066 -0.02061 -0.00077
Se11 0.00088 0.00208 0.00106
Se12 0.00259 -0.00462 -0.00173

Se10 moved by -0.01500 0.00001 0.00001
O1 0.00211 -0.00332 -0.00008
O2 0.00219 -0.00030 0.00175
O3 -0.28962 -0.03252 -0.04406
O4 0.00144 0.00031 0.00004
O5 0.00028 0.00124 0.00131
O6 -0.04119 -0.00451 -0.00877
O7 0.01220 0.00143 -0.00053
O8 0.00034 -0.00144 0.00111
O9 0.00002 -0.00041 -0.00017
O10 -0.00262 0.00475 0.00129
O11 -0.00156 0.00061 -0.00017
O12 -0.00053 -0.00186 -0.00191
O13 -0.00174 0.00198 0.00420
O14 -0.00094 0.00016 0.00353
O15 0.00626 -0.00556 0.00319
O16 0.00142 -0.00069 -0.00148
O17 0.00239 0.00016 -0.00145
O18 -0.00077 0.00063 -0.00075
O19 0.00701 0.00194 -0.00074
O20 0.00027 -0.00239 0.00129
O21 -0.00100 -0.00043 -0.00181
O22 -0.00363 0.00190 -0.00206
O23 -0.00007 0.00177 -0.00028
O24 0.00665 -0.00532 -0.00445
O25 0.00368 -0.00238 -0.00106
O26 0.00088 0.00033 -0.00067
O27 -0.00450 0.00434 0.00016
O28 0.00090 0.00016 0.00211
O29 0.00198 0.00063 -0.00079
O30 -0.00118 -0.00158 0.00120
O31 -0.06010 0.04461 0.05551
O32 0.00144 0.00319 -0.00022
Mg1 -0.00163 -0.00063 -0.00849
Mg2 -0.00180 -0.00638 0.01560
Mg3 0.00061 0.00243 0.00073
Mg4 0.00138 0.00202 -0.00075
Cu1 -0.02667 -0.03497 -0.01020
Cu2 -0.00074 0.00069 -0.00118
Cu3 0.00266 -0.01162 0.00792
Cu4 -0.00145 -0.00040 -0.00031
Cu5 -0.00019 0.00036 0.00127
Cu6 -0.00573 0.00018 -0.00113
Cu7 0.00497 0.00896 0.00023
Cu8 0.00059 -0.00070 -0.00146
Se1 0.00005 -0.00129 -0.00118
Se2 -0.00204 -0.00116 0.00052
Se3 -0.02336 0.00929 0.01595
Se4 -0.00329 -0.00340 -0.00208
Se5 -0.00282 -0.00342 -0.00271
Se6 0.00221 -0.00166 -0.00036
Se7 -0.00114 0.00245 0.00220
Se8 -0.02218 0.01293 -0.01266
Se9 0.00169 0.00209 -0.00011
Se10 0.44118 0.01436 -0.01024
Se11 0.00107 0.00119 0.00126
Se12 -0.00538 0.00126 0.00191

Se10 moved by -0.00090 0.01497 -0.00001
O1 0.00156 -0.00547 -0.00122
O2 0.00150 0.00003 0.00162
O3 0.00684 0.06330 0.00378
O4 0.00173 -0.00032 -0.00074
O5 0.00555 -0.00384 -0.00172
O6 0.00931 0.17263 -0.12032
O7 0.00566 0.00164 0.00104
O8 0.00026 -0.00206 0.00105
O9 0.00579 -0.00628 0.00029
O10 -0.00363 0.00403 -0.00194
O11 -0.00171 0.00140 -0.00046
O12 -0.00061 -0.00338 -0.00287
O13 -0.00222 -0.00395 -0.00487
O14 0.00014 -0.00105 0.00057
O15 -0.00148 0.00074 0.00060
O16 0.00114 -0.00251 -0.00251
O17 -0.00025 -0.00162 -0.00207
O18 -0.00028 0.00063 -0.00076
O19 0.00349 0.00444 -0.00160
O20 -0.00009 -0.00151 0.00190
O21 0.00093 -0.00228 -0.00037
O22 -0.00307 -0.00940 0.00197
O23 0.00156 -0.00175 0.00270
O24 -0.00001 -0.00019 -0.00084
O25 -0.00528 0.00004 -0.00113
O26 0.00062 -0.00011 -0.00075
O27 -0.00596 -0.00368 -0.00039
O28 0.00110 -0.00049 0.00145
O29 0.00192 -0.00339 0.00149
O30 -0.00076 -0.00185 0.00144
O31 -0.04203 0.19024 0.13152
O32 -0.00010 0.00400 0.00277
Mg1 -0.00629 -0.01531 -0.00826
Mg2 -0.00194 -0.01741 0.00632
Mg3 -0.00201 0.00318 0.00011
Mg4 -0.00151 0.00266 -0.00061
Cu1 0.01655 0.00151 0.00423
Cu2 -0.00096 0.00036 -0.00096
Cu3 0.01372 0.02912 -0.00934
Cu4 -0.00211 -0.00171 0.00091
Cu5 -0.00001 0.00034 0.00083
Cu6 -0.01068 0.00051 -0.00321
Cu7 0.00253 0.03033 0.01678
Cu8 0.00125 -0.00035 -0.00134
Se1 0.00140 0.02444 -0.00832
Se2 -0.00166 0.00313 0.00062
Se3 -0.00148 -0.00165 0.00707
Se4 -0.00171 -0.00004 0.00073
Se5 -0.00149 -0.00097 -0.00349
Se6 0.00411 0.02127 0.01131
Se7 -0.00083 0.00378 0.00201
Se8 0.00045 -0.00005 -0.00512
Se9 0.00132 0.00316 0.00010
Se10 0.01114 -0.47736 -0.02218
Se11 0.00143 0.00025 0.00107
Se12 -0.00285 0.00278 0.00108

Se10 moved by 0.00090 -0.01497 0.00001
O1 -0.00474 0.00478 0.00141
O2 0.00313 -0.00136 0.00162
O3 -0.01217 -0.06165 -0.00709
O4 0.00149 0.00098 0.00055
O5 -0.00327 0.00551 0.00500
O6 -0.00591 -0.16491 0.10942
O7 -0.00511 -0.00719 -0.00320
O8 -0.00142 0.00210 0.00024
O9 -0.00465 0.00628 -0.00160
O10 0.00312 0.00152 0.00425
O11 -0.00190 -0.00114 0.00035
O12 -0.00168 0.00170 -0.00034
O13 0.00185 -0.00038 0.00630
O14 -0.00018 0.00214 0.00028
O15 -0.00047 0.00094 -0.00024
O16 -0.00031 0.00423 0.00379
O17 0.00206 0.00407 0.00022
O18 -0.00052 0.00160 -0.00008
O19 -0.00709 -0.00859 0.00349
O20 0.00013 -0.00440 0.00083
O21 0.00107 0.00051 -0.00001
O22 0.00227 0.00760 -0.00321
O23 -0.00120 0.00595 -0.00423
O24 0.00012 -0.00096 0.00000
O25 0.00351 -0.00006 -0.00156
O26 0.00085 0.00095 0.00041
O27 0.00470 0.00262 0.00078
O28 0.00070 0.00041 0.00130
O29 -0.00107 0.00122 -0.00064
O30 -0.00103 -0.00048 0.00041
O31 0.03822 -0.17652 -0.12289
O32 0.00364 0.00013 -0.00481
Mg1 0.00632 0.01535 0.00856
Mg2 0.00200 0.01749 -0.00670
Mg3 0.00206 -0.00311 -0.00015
Mg4 0.00157 -0.00262 0.00065
Cu1 -0.01496 -0.00376 -0.00248
Cu2 -0.00077 0.00129 -0.00090
Cu3 -0.01377 -0.03033 0.00854
Cu4 -0.00109 0.00127 -0.00119
Cu5 -0.00010 0.00054 -0.00030
Cu6 0.01396 -0.00017 0.00353
Cu7 -0.00471 -0.02892 -0.01477
Cu8 0.00090 -0.00133 -0.00053
Se1 -0.00073 -0.02479 0.00707
Se2 -0.00199 -0.00757 0.00077
Se3 0.00737 0.00508 -0.00436
Se4 -0.00490 -0.00216 -0.00143
Se5 -0.00451 -0.00227 0.00094
Se6 -0.00059 -0.01698 -0.01300
Se7 0.00000 -0.00364 -0.00055
Se8 0.00603 0.00247 0.00560
Se9 0.00146 0.00025 -0.00027
Se10 -0.00825 0.45937 0.01973
Se11 0.00053 0.00301 0.00126
Se12 0.00005 -0.00610 -0.00083

Se10 moved by -0.00003 -0.00075 0.01498
O1 -0.00250 -0.00052 0.00494
O2 0.00218 -0.00054 -0.00022
O3 0.03319 0.00549 0.05050
O4 0.00197 -0.00019 -0.00130
O5 0.00351 -0.00193 0.00132
O6 0.00434 -0.12157 0.18327
O7 0.01025 0.00249 -0.00071
O8 -0.00050 -0.00061 -0.00032
O9 -0.00155 0.00320 0.00089
O10 -0.00784 -0.00049 -0.00781
O11 -0.00287 0.00049 -0.00400
O12 -0.00156 -0.00021 -0.00219
O13 -0.00345 -0.01824 0.00699
O14 0.00151 0.00123 -0.00251
O15 -0.00182 0.00338 -0.00035
O16 0.00129 -0.00366 -0.00455
O17 -0.00051 0.00017 0.00258
O18 -0.00051 0.00141 -0.00201
O19 -0.01181 -0.00726 0.00363
O20 0.00097 -0.00301 -0.00249
O21 -0.00034 -0.00205 -0.00231
O22 0.00236 0.01129 0.00872
O23 -0.00200 0.00763 -0.00613
O24 -0.00074 -0.00076 0.00014
O25 -0.00040 -0.00020 0.00978
O26 0.00069 0.00100 -0.00776
O27 -0.00061 -0.00085 0.01382
O28 0.00042 0.00087 -0.00858
O29 0.00082 -0.00126 0.00281
O30 -0.00028 -0.00101 -0.00117
O31 -0.05679 0.12994 0.19466
O32 0.00630 0.00337 -0.00845
Mg1 0.01550 0.00583 0.03496
Mg2 -0.01415 -0.00956 0.03814
Mg3 -0.00118 -0.00053 0.00059
Mg4 0.00092 0.00026 0.00081
Cu1 0.01120 0.00703 -0.00054
Cu2 -0.00089 0.00049 0.00013
Cu3 -0.01822 -0.02714 -0.00175
Cu4 -0.00190 0.00083 0.00207
Cu5 0.00016 0.00054 0.00131
Cu6 0.01496 -0.00264 -0.00430
Cu7 0.00759 0.02482 -0.00042
Cu8 0.00101 -0.00114 0.00013
Se1 0.00228 -0.01026 -0.01375
Se2 0.00004 -0.00663 0.00731
Se3 0.00138 0.00839 -0.00914
Se4 0.00038 0.00431 0.00876
Se5 -0.00492 -0.00576 0.00839
Se6 -0.00032 0.01686 -0.01173
Se7 -0.00183 0.00318 0.00760
Se8 0.00646 -0.00740 -0.00537
Se9 0.00088 0.00209 0.00288
Se10 0.00937 -0.01209 -0.48934
Se11 0.00086 0.00161 0.00659
Se12 -0.00331 -0.00070 -0.00451

Se10 moved by 0.00003 0.00075 -0.01498
O1 -0.00071 -0.00012 -0.00478
O2 0.00245 -0.00080 0.00346
O3 -0.03841 -0.00361 -0.05426
O4 0.00125 0.00086 0.00112
O5 -0.00124 0.00366 0.00192
O6 -0.00194 0.13528 -0.19776
O7 -0.00954 -0.00795 -0.00146
O8 -0.00065 0.00064 0.00164
O9 0.00273 -0.00316 -0.00219
O10 0.00716 0.00594 0.00995
O11 -0.00074 -0.00023 0.00392
O12 -0.00072 -0.00149 -0.00105
O13 0.00312 0.01418 -0.00597
O14 -0.00154 -0.00022 0.00329
O15 -0.00016 -0.00160 0.00070
O16 -0.00046 0.00530 0.00583
O17 0.00228 0.00216 -0.00441
O18 -0.00029 0.00082 0.00117
O19 0.00844 0.00318 -0.00172
O20 -0.00094 -0.00288 0.00521
O21 0.00237 0.00019 0.00201
O22 -0.00314 -0.01314 -0.00955
O23 0.00239 -0.00350 0.00462
O24 0.00082 -0.00033 -0.00095
O25 -0.00138 0.00025 -0.01251
O26 0.00077 -0.00017 0.00742
O27 -0.00093 0.00014 -0.01350
O28 0.00139 -0.00098 0.01130
O29 0.00003 -0.00089 -0.00200
O30 -0.00152 -0.00132 0.00304
O31 0.05149 -0.11175 -0.18600
O32 -0.00284 0.00072 0.00653
Mg1 -0.01581 -0.00577 -0.03551
Mg2 0.01382 0.00948 -0.03760
Mg3 0.00121 0.00055 -0.00057
Mg4 -0.00090 -0.00024 -0.00084
Cu1 -0.00965 -0.00904 0.00217
Cu2 -0.00084 0.00116 -0.00198
Cu3 0.01812 0.02610 0.00128
Cu4 -0.00130 -0.00129 -0.00237
Cu5 -0.00027 0.00034 -0.00079
Cu6 -0.01177 0.00310 0.00464
Cu7 -0.00993 -0.02344 0.00217
Cu8 0.00114 -0.00054 -0.00201
Se1 -0.00152 0.01002 0.01231
Se2 -0.00370 0.00224 -0.00590
Se3 0.00447 -0.00516 0.01189
Se4 -0.00690 -0.00631 -0.00942
Se5 -0.00102 0.00266 -0.01094
Se6 0.00395 -0.01266 0.01043
Se7 0.00103 -0.00300 -0.00617
Se8 -0.00001 0.00961 0.00585
Se9 0.00190 0.00133 -0.00306
Se10 -0.00320 -0.01731 0.49098
Se11 0.00109 0.00167 -0.00426
Se12 0.00054 -0.00270 0.00470
```

### The modes' shifts

Each relaxed mode's eigenvector was applied to the two cells' dynamical matrices, which gives its frequency in each to first order and keeps the modes paired. The bulk modulus from the two cells is 1.0360/0.02400 = 43.2 GPa. For the highest mode the slope is (928.80 − 924.96)/1.0360 = 3.71 cm⁻¹ per GPa, and its Grüneisen parameter, the modulus times the slope over the frequency, is 43.2 × 3.71/927.0 = 0.17. An error bar is half the difference between the slopes from squeezing and from stretching, so it holds both the noise and the curvature.

| cm⁻¹ | Symmetry | Squeezed | Stretched | Slope (cm⁻¹ per GPa) | Grüneisen parameter | Kinetic energy and motion |
| --- | --- | --- | --- | --- | --- | --- |
| 42.94 | Au | 43.30 | 42.79 | 0.49 ± 0.19 | 0.49 | Cu 55%, O 21%, Se 20% |
| 48.65 | Ag | 48.99 | 48.43 | 0.55 ± 0.12 | 0.49 | Cu 54%, Se 23%, O 23% |
| 55.56 | Ag | 56.10 | 55.17 | 0.90 ± 0.13 | 0.70 | Cu 56%, Se 22%, O 21% |
| 56.51 | Au | 57.08 | 56.13 | 0.92 ± 0.16 | 0.70 | Se 37%, Cu 31%, O 26% |
| 62.43 | Ag | 63.09 | 61.93 | 1.11 ± 0.12 | 0.77 | Cu 46%, Se 33%, O 21% |
| 63.35 | Au | 64.22 | 62.80 | 1.38 ± 0.28 | 0.94 | Cu 67%, O 16% |
| 65.65 | Ag | 66.22 | 65.31 | 0.87 ± 0.21 | 0.57 | Cu 81% |
| 66.63 | Au | 67.25 | 66.24 | 0.98 ± 0.21 | 0.63 | Cu 51%, O 26%, Se 18% |
| 67.54 | Ag | 68.24 | 66.98 | 1.21 ± 0.11 | 0.78 | Cu 66%, Se 21% |
| 70.85 | Ag | 72.25 | 69.59 | 2.57 ± 0.09 | 1.56 | Se 48%, O 28%, Cu 25%; shifts Se₂O₅ groups |
| 73.25 | Au | 74.09 | 72.55 | 1.49 ± 0.10 | 0.88 | Se 42%, Cu 32%, O 21% |
| 74.97 | Au | 75.93 | 74.18 | 1.69 ± 0.12 | 0.97 | Cu 61%, Se 20%, O 16% |
| 77.73 | Ag | 78.74 | 76.85 | 1.83 ± 0.08 | 1.01 | Cu 61%, Se 25% |
| 78.83 | Au | 79.74 | 78.05 | 1.62 ± 0.09 | 0.89 | Se 37%, Cu 32%, O 27% |
| 80.31 | Au | 81.33 | 79.46 | 1.81 ± 0.12 | 0.97 | Cu 41%, Se 33%, O 21% |
| 83.32 | Ag | 84.23 | 82.56 | 1.62 ± 0.12 | 0.84 | Se 54%, O 31%, Cu 15%; shifts Se₂O₅ groups |
| 83.64 | Ag | 84.13 | 83.24 | 0.86 ± 0.07 | 0.44 | Se 46%, Cu 31%, O 23% |
| 84.35 | Au | 84.91 | 83.93 | 0.94 ± 0.12 | 0.48 | Se 41%, Cu 32%, O 23% |
| 85.58 | Ag | 86.70 | 84.57 | 2.06 ± 0.05 | 1.04 | Cu 62%, Se 22%, O 16% |
| 89.63 | Au | 90.85 | 88.54 | 2.23 ± 0.08 | 1.07 | Se 38%, O 30%, Cu 27% |
| 93.65 | Au | 94.88 | 92.61 | 2.19 ± 0.12 | 1.01 | Se 38%, O 31%, Cu 26% |
| 98.02 | Ag | 99.54 | 96.64 | 2.80 ± 0.07 | 1.23 | Cu 46%, Se 34%, O 20% |
| 98.97 | Au | 99.74 | 98.31 | 1.38 ± 0.08 | 0.60 | Se 48%, Cu 26%, O 23% |
| 99.77 | Au | 100.54 | 99.15 | 1.35 ± 0.11 | 0.58 | Cu 43%, Se 28%, O 25% |
| 100.24 | Ag | 101.18 | 99.43 | 1.70 ± 0.09 | 0.73 | Cu 47%, Se 28%, O 25% |
| 104.83 | Ag | 106.20 | 103.60 | 2.51 ± 0.07 | 1.03 | Se 42%, O 31%, Cu 28% |
| 107.21 | Au | 108.51 | 105.96 | 2.47 ± 0.01 | 0.99 | Cu 36%, Se 34%, O 27% |
| 108.17 | Ag | 110.18 | 106.39 | 3.66 ± 0.14 | 1.46 | Se 53%, O 33% |
| 111.33 | Au | 112.66 | 110.17 | 2.41 ± 0.11 | 0.93 | Se 49%, O 28%, Cu 19% |
| 112.11 | Au | 113.84 | 110.72 | 3.01 ± 0.24 | 1.16 | O 54%, Se 36% |
| 112.95 | Ag | 114.32 | 111.75 | 2.49 ± 0.10 | 0.95 | Se 38%, O 36%, Cu 26% |
| 118.54 | Au | 120.21 | 117.03 | 3.06 ± 0.10 | 1.12 | Se 50%, O 28%, Cu 16% |
| 118.58 | Ag | 120.59 | 116.76 | 3.70 ± 0.10 | 1.35 | Se 55%, O 34% |
| 124.42 | Au | 125.24 | 123.71 | 1.47 ± 0.07 | 0.51 | Se 41%, O 37%, Cu 19% |
| 124.61 | Ag | 126.40 | 122.95 | 3.33 ± 0.05 | 1.15 | Se 47%, O 35%, Cu 18% |
| 127.88 | Ag | 129.69 | 126.15 | 3.41 ± 0.01 | 1.15 | Cu 51%, O 29%, Se 20% |
| 131.35 | Au | 132.93 | 129.87 | 2.95 ± 0.03 | 0.97 | Cu 41%, O 33%, Se 22% |
| 135.65 | Au | 136.36 | 135.04 | 1.28 ± 0.07 | 0.41 | Cu 35%, Se 35%, O 26% |
| 136.28 | Ag | 137.66 | 135.05 | 2.52 ± 0.09 | 0.80 | O 49%, Se 40% |
| 140.27 | Ag | 140.98 | 139.65 | 1.29 ± 0.07 | 0.40 | Cu 64%, Se 19%, O 17% |
| 141.26 | Au | 142.21 | 140.39 | 1.75 ± 0.04 | 0.53 | Cu 52%, Se 23%, O 22% |
| 142.85 | Ag | 144.23 | 141.61 | 2.53 ± 0.08 | 0.76 | O 47%, Se 30%, Cu 23% |
| 146.66 | Ag | 148.84 | 144.66 | 4.03 ± 0.08 | 1.19 | Se 50%, O 42% |
| 146.91 | Au | 148.41 | 145.58 | 2.73 ± 0.09 | 0.80 | O 42%, Cu 34%, Se 18% |
| 147.63 | Ag | 149.65 | 145.79 | 3.72 ± 0.09 | 1.09 | O 54%, Se 34% |
| 148.59 | Au | 150.82 | 146.54 | 4.13 ± 0.06 | 1.20 | Se 54%, O 30% |
| 153.06 | Ag | 154.50 | 151.77 | 2.64 ± 0.08 | 0.74 | Se 39%, O 36%, Cu 26% |
| 156.03 | Au | 157.53 | 154.70 | 2.74 ± 0.10 | 0.76 | O 47%, Se 28%, Cu 21% |
| 156.84 | Au | 157.48 | 156.35 | 1.09 ± 0.12 | 0.30 | O 49%, Se 32% |
| 159.50 | Ag | 161.27 | 157.85 | 3.30 ± 0.04 | 0.89 | O 51%, Se 28%, Cu 21% |
| 162.25 | Ag | 165.23 | 159.46 | 5.58 ± 0.06 | 1.48 | Se 48%, O 45% |
| 162.25 | Au | 164.40 | 160.28 | 3.98 ± 0.08 | 1.06 | O 57%, Se 25% |
| 165.28 | Au | 166.35 | 164.33 | 1.96 ± 0.08 | 0.51 | O 52%, Se 24%, Cu 19% |
| 169.10 | Au | 170.85 | 167.56 | 3.17 ± 0.12 | 0.81 | O 60%, Se 23% |
| 170.34 | Ag | 171.92 | 168.83 | 2.98 ± 0.01 | 0.75 | Se 54%, O 33% |
| 176.36 | Au | 177.65 | 175.21 | 2.35 ± 0.08 | 0.58 | O 47%, Cu 30%, Se 17% |
| 178.36 | Ag | 180.50 | 176.37 | 3.99 ± 0.05 | 0.97 | O 44%, Se 35%, Cu 21% |
| 182.34 | Ag | 186.21 | 178.74 | 7.21 ± 0.10 | 1.71 | Se 49%, O 46% |
| 185.62 | Ag | 187.56 | 183.83 | 3.60 ± 0.06 | 0.84 | O 51%, Se 33%, Cu 16% |
| 186.39 | Au | 188.53 | 184.33 | 4.06 ± 0.03 | 0.94 | Se 46%, O 32% |
| 192.47 | Ag | 194.41 | 190.66 | 3.62 ± 0.05 | 0.81 | O 44%, Se 31%, Cu 25% |
| 196.61 | Ag | 199.22 | 194.26 | 4.78 ± 0.14 | 1.05 | O 72%, Se 24%; bends Se₂O₅ groups |
| 197.14 | Au | 201.22 | 193.40 | 7.55 ± 0.15 | 1.65 | O 51%, Mg 31% |
| 200.73 | Au | 205.55 | 196.17 | 9.06 ± 0.04 | 1.95 | O 46%, Mg 37% |
| 205.16 | Ag | 207.83 | 202.80 | 4.86 ± 0.19 | 1.02 | O 73%, Se 22% |
| 209.22 | Ag | 210.98 | 207.57 | 3.29 ± 0.03 | 0.68 | O 68%, Se 22% |
| 222.13 | Au | 223.37 | 221.00 | 2.29 ± 0.04 | 0.44 | O 80%; bends Se₂O₅ groups |
| 224.08 | Au | 225.28 | 222.97 | 2.23 ± 0.04 | 0.43 | O 74%; bends Se₂O₅ groups |
| 229.53 | Au | 230.76 | 228.43 | 2.25 ± 0.06 | 0.42 | O 61%, Mg 23% |
| 235.81 | Ag | 237.38 | 234.34 | 2.93 ± 0.04 | 0.54 | O 83%; bends Se₂O₅ groups |
| 236.86 | Au | 238.13 | 235.71 | 2.34 ± 0.07 | 0.43 | O 66%, Se 15% |
| 244.56 | Ag | 246.87 | 242.44 | 4.27 ± 0.08 | 0.75 | O 79%, Se 19%; bends Se₂O₅ groups |
| 250.98 | Au | 252.37 | 249.67 | 2.60 ± 0.01 | 0.45 | O 48%, Se 27%, Mg 20% |
| 253.62 | Ag | 254.93 | 252.46 | 2.38 ± 0.09 | 0.40 | O 72%, Se 23% |
| 256.65 | Au | 258.30 | 255.08 | 3.11 ± 0.02 | 0.52 | O 54%, Se 24% |
| 259.30 | Ag | 260.99 | 257.75 | 3.12 ± 0.07 | 0.52 | O 57%, Se 34% |
| 263.84 | Au | 269.58 | 258.35 | 10.84 ± 0.03 | 1.77 | O 43%, Mg 39%, Se 16% |
| 264.51 | Ag | 266.16 | 263.07 | 2.98 ± 0.14 | 0.49 | O 76%, Se 22%; bends Se₂O₅ groups |
| 270.77 | Au | 273.67 | 267.99 | 5.48 ± 0.02 | 0.87 | O 44%, Mg 33%, Se 19% |
| 276.13 | Au | 281.84 | 270.66 | 10.80 ± 0.03 | 1.69 | O 54%, Mg 31% |
| 279.20 | Au | 281.16 | 277.35 | 3.68 ± 0.03 | 0.57 | O 55%, Mg 22%, Se 21%; bends Se₂O₅ groups |
| 279.64 | Ag | 281.37 | 278.08 | 3.18 ± 0.09 | 0.49 | O 80%, Se 17%; bends Se₂O₅ groups |
| 283.91 | Au | 285.81 | 282.07 | 3.61 ± 0.04 | 0.55 | O 52%, Mg 25%, Se 19% |
| 285.06 | Ag | 288.91 | 281.47 | 7.19 ± 0.08 | 1.09 | O 76%, Se 16%; bends Se₂O₅ groups |
| 290.19 | Ag | 291.83 | 288.72 | 3.01 ± 0.10 | 0.45 | O 74%, Se 23% |
| 290.46 | Au | 292.42 | 288.50 | 3.78 ± 0.09 | 0.56 | Mg 36%, O 31%, Se 24% |
| 293.55 | Ag | 294.51 | 292.66 | 1.79 ± 0.02 | 0.26 | O 76%, Se 21%; bends Se₂O₅ groups |
| 300.21 | Au | 301.32 | 299.14 | 2.10 ± 0.02 | 0.30 | O 60%, Mg 23% |
| 306.72 | Au | 308.23 | 305.25 | 2.88 ± 0.04 | 0.40 | O 50%, Mg 24%, Se 18% |
| 309.66 | Au | 311.77 | 307.57 | 4.06 ± 0.08 | 0.57 | O 54%, Mg 34% |
| 310.11 | Ag | 311.93 | 308.32 | 3.49 ± 0.05 | 0.49 | O 69%, Se 16%; bends Se₂O₅ groups |
| 315.98 | Au | 318.82 | 313.20 | 5.42 ± 0.06 | 0.74 | O 58%, Mg 34% |
| 318.63 | Au | 322.38 | 314.97 | 7.15 ± 0.10 | 0.97 | Mg 52%, O 42% |
| 320.40 | Ag | 321.81 | 319.01 | 2.70 ± 0.05 | 0.36 | O 51%, Se 25%, Cu 23% |
| 323.55 | Ag | 325.18 | 322.03 | 3.05 ± 0.04 | 0.41 | O 72%, Se 21%; bends Se₂O₅ groups |
| 327.41 | Au | 329.07 | 325.77 | 3.18 ± 0.06 | 0.42 | O 60%, Mg 21% |
| 330.87 | Au | 334.85 | 326.89 | 7.69 ± 0.19 | 1.00 | Mg 47%, O 43% |
| 332.45 | Ag | 333.14 | 331.80 | 1.29 ± 0.02 | 0.17 | O 80%, Se 15% |
| 335.57 | Au | 338.62 | 332.56 | 5.85 ± 0.09 | 0.75 | O 48%, Mg 41% |
| 338.72 | Ag | 341.04 | 336.53 | 4.35 ± 0.04 | 0.55 | O 83% |
| 342.76 | Au | 344.64 | 340.92 | 3.59 ± 0.07 | 0.45 | O 52%, Mg 35% |
| 344.92 | Au | 346.73 | 343.13 | 3.47 ± 0.08 | 0.43 | O 47%, Mg 31% |
| 352.32 | Ag | 354.51 | 350.22 | 4.14 ± 0.02 | 0.51 | O 84% |
| 353.81 | Au | 356.31 | 351.34 | 4.80 ± 0.09 | 0.59 | O 46%, Mg 34% |
| 359.57 | Au | 364.04 | 355.12 | 8.61 ± 0.21 | 1.03 | Mg 58%, O 28% |
| 367.37 | Ag | 368.74 | 366.06 | 2.58 ± 0.01 | 0.30 | O 72%, Se 16%; bends SeO₃ groups |
| 377.66 | Au | 380.25 | 375.07 | 5.00 ± 0.12 | 0.57 | Mg 52%, O 32% |
| 383.02 | Au | 385.49 | 380.53 | 4.78 ± 0.14 | 0.54 | Mg 53%, O 28% |
| 391.23 | Au | 393.49 | 388.98 | 4.35 ± 0.11 | 0.48 | Mg 41%, O 38% |
| 396.37 | Ag | 398.29 | 394.53 | 3.63 ± 0.02 | 0.40 | O 80%, Se 20%; bends Se₂O₅ groups |
| 422.25 | Ag | 424.08 | 420.46 | 3.49 ± 0.04 | 0.36 | O 84%, Se 15%; bends Se₂O₅ groups |
| 425.05 | Au | 428.46 | 421.63 | 6.59 ± 0.19 | 0.67 | O 55%, Mg 27%, Se 17%; bends Se₂O₅ groups |
| 446.74 | Ag | 448.41 | 445.04 | 3.25 ± 0.10 | 0.31 | O 94% |
| 452.46 | Au | 454.34 | 450.55 | 3.66 ± 0.12 | 0.35 | O 74% |
| 455.96 | Au | 458.46 | 453.46 | 4.82 ± 0.12 | 0.46 | O 79% |
| 457.51 | Ag | 458.35 | 456.58 | 1.72 ± 0.14 | 0.16 | O 94% |
| 463.53 | Au | 463.81 | 463.08 | 0.70 ± 0.19 | 0.07 | O 86% |
| 467.87 | Ag | 468.60 | 467.03 | 1.52 ± 0.16 | 0.14 | O 88%; stretches Se–O out of phase |
| 472.40 | Ag | 473.29 | 471.40 | 1.82 ± 0.16 | 0.17 | O 92% |
| 475.40 | Au | 476.91 | 473.83 | 2.96 ± 0.14 | 0.27 | O 82% |
| 485.48 | Au | 487.89 | 483.06 | 4.66 ± 0.13 | 0.41 | O 85% |
| 487.28 | Au | 489.14 | 485.34 | 3.67 ± 0.15 | 0.32 | O 81% |
| 488.31 | Ag | 490.10 | 486.49 | 3.48 ± 0.13 | 0.31 | O 81%; stretches Cu–O |
| 508.14 | Ag | 509.92 | 506.31 | 3.48 ± 0.14 | 0.30 | O 80%, Cu 16%; stretches Cu–O |
| 510.10 | Au | 511.71 | 508.43 | 3.17 ± 0.14 | 0.27 | O 83% |
| 520.23 | Ag | 521.77 | 518.61 | 3.05 ± 0.16 | 0.25 | O 82% |
| 521.86 | Au | 524.05 | 519.62 | 4.28 ± 0.17 | 0.35 | O 76%, Cu 15%; stretches Cu–O |
| 533.72 | Au | 533.73 | 533.61 | 0.12 ± 0.12 | 0.01 | O 75%; bends Se₂O₅ groups |
| 535.22 | Ag | 535.45 | 534.89 | 0.54 ± 0.12 | 0.04 | O 79% |
| 547.87 | Ag | 549.25 | 546.39 | 2.76 ± 0.16 | 0.22 | O 79%, Se 20%; stretches Se–O |
| 552.38 | Au | 553.74 | 550.92 | 2.73 ± 0.17 | 0.21 | O 78%, Se 20%; stretches Se–O |
| 562.86 | Ag | 565.40 | 560.32 | 4.90 ± 0.12 | 0.38 | O 92%; bends SeO₃ groups |
| 565.55 | Au | 566.82 | 564.16 | 2.57 ± 0.19 | 0.20 | O 80%, Se 17%; stretches Se–O |
| 573.73 | Au | 577.31 | 570.20 | 6.87 ± 0.13 | 0.52 | O 87%; bends SeO₃ groups |
| 574.30 | Ag | 575.41 | 573.08 | 2.25 ± 0.17 | 0.17 | O 86% |
| 587.85 | Ag | 588.96 | 586.66 | 2.22 ± 0.13 | 0.16 | O 85%; stretches Cu–O |
| 593.58 | Au | 595.07 | 592.02 | 2.94 ± 0.14 | 0.21 | O 82%; bends SeO₃ groups |
| 682.08 | Au | 684.13 | 680.03 | 3.95 ± 0.10 | 0.25 | O 84%, Se 15%; stretches Se–O out of phase |
| 682.80 | Ag | 684.88 | 680.71 | 4.03 ± 0.11 | 0.25 | O 84%; stretches Se–O out of phase |
| 692.62 | Ag | 694.97 | 690.08 | 4.72 ± 0.29 | 0.29 | O 85%; stretches Se–O out of phase |
| 693.37 | Au | 696.02 | 690.40 | 5.43 ± 0.43 | 0.34 | O 85%; stretches Se–O out of phase |
| 708.43 | Au | 711.35 | 705.49 | 5.66 ± 0.15 | 0.34 | O 83%, Se 16%; stretches Se–O out of phase |
| 717.70 | Ag | 720.48 | 714.82 | 5.46 ± 0.24 | 0.33 | O 85%; stretches Se–O out of phase |
| 726.77 | Ag | 729.73 | 723.66 | 5.86 ± 0.30 | 0.35 | O 85%; stretches Se–O out of phase |
| 735.56 | Au | 739.47 | 731.64 | 7.56 ± 0.20 | 0.44 | O 85%; stretches Se–O |
| 736.39 | Ag | 740.18 | 732.52 | 7.40 ± 0.27 | 0.43 | O 84%, Se 16%; stretches Se–O |
| 742.93 | Au | 745.29 | 740.39 | 4.74 ± 0.29 | 0.28 | O 85%; stretches Se–O out of phase |
| 746.38 | Au | 748.71 | 743.86 | 4.68 ± 0.31 | 0.27 | O 85%; stretches Se–O out of phase |
| 749.25 | Ag | 751.45 | 746.87 | 4.43 ± 0.29 | 0.26 | O 86%; stretches Se–O out of phase |
| 768.39 | Au | 770.71 | 766.04 | 4.51 ± 0.15 | 0.25 | O 90%; stretches Se–O symmetrically |
| 768.68 | Ag | 771.09 | 766.25 | 4.67 ± 0.14 | 0.26 | O 90%; stretches Se–O symmetrically |
| 797.31 | Au | 796.66 | 797.68 | -0.98 ± 0.26 | -0.05 | O 88%; stretches Se–O |
| 800.22 | Ag | 799.57 | 800.64 | -1.03 ± 0.21 | -0.06 | O 89%; stretches Se–O |
| 811.31 | Au | 811.33 | 811.00 | 0.32 ± 0.29 | 0.02 | O 86%; stretches Se–O |
| 819.77 | Ag | 819.89 | 819.35 | 0.52 ± 0.30 | 0.03 | O 86%; stretches Se–O |
| 825.62 | Ag | 826.14 | 824.97 | 1.13 ± 0.17 | 0.06 | O 87%; stretches Se–O |
| 829.08 | Au | 829.49 | 828.53 | 0.93 ± 0.15 | 0.05 | O 87%; stretches Se–O |
| 841.49 | Au | 843.48 | 839.24 | 4.09 ± 0.35 | 0.21 | O 85%, Se 15%; stretches Se–O out of phase |
| 862.49 | Ag | 863.87 | 860.98 | 2.79 ± 0.21 | 0.14 | O 86%; stretches Se–O |
| 863.09 | Au | 864.54 | 861.61 | 2.83 ± 0.11 | 0.14 | O 85%; stretches Se–O |
| 870.82 | Ag | 872.30 | 869.11 | 3.08 ± 0.29 | 0.15 | O 85%; stretches Se–O |
| 901.82 | Au | 901.01 | 902.17 | -1.13 ± 0.41 | -0.05 | O 86%; stretches Se–O |
| 905.64 | Ag | 904.98 | 905.90 | -0.89 ± 0.37 | -0.04 | O 86%; stretches Se–O |
| 916.61 | Ag | 917.57 | 915.37 | 2.12 ± 0.33 | 0.10 | O 88%; stretches Se–O |
| 927.00 | Au | 928.80 | 924.96 | 3.71 ± 0.33 | 0.17 | O 87%; stretches Se–O |

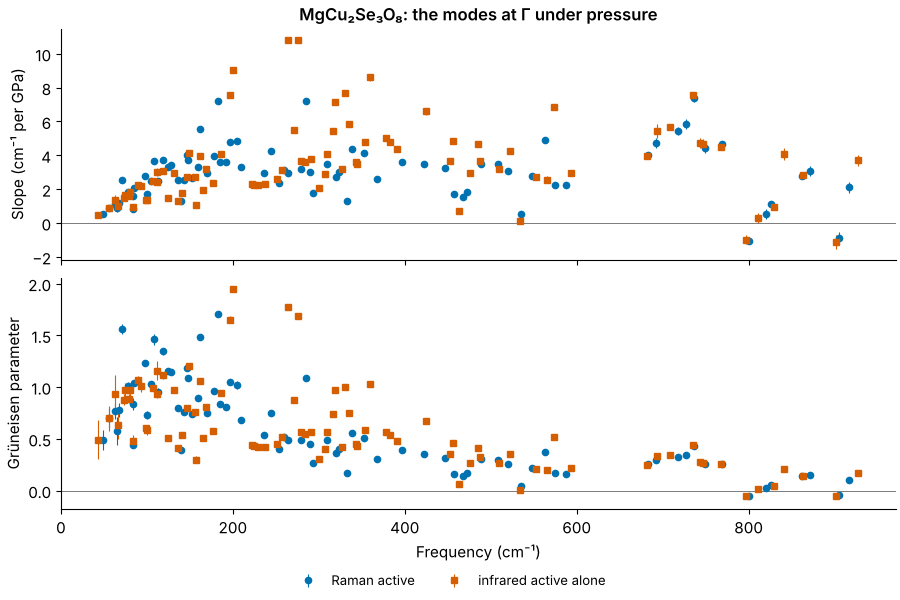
The slope with pressure (top) and the Grüneisen parameter (bottom) of each mode at Γ of polymorph S2 of MgCu2Se3O8. An error bar is half the difference between the slopes from squeezing and from stretching.

The error bars are numerical, and rounded up. They leave out the functional's own error, which is usually the larger, and all effects of temperature.


```
Our DFT code, r²SCAN+rVV10, the forces in the squeezed cell: 56 atoms (P-1 at rest), 5×3×3 k-points, 500 eV, 5 s (median of 169 runs) on one NVIDIA H100 GPU
Our DFT code, r²SCAN+rVV10, the forces in the stretched cell: 56 atoms (P-1 at rest), 5×3×3 k-points, 500 eV, 5 s (median of 169 runs) on one NVIDIA H100 GPU
```

## Optical properties of MgCu2Se3O8 in polymorph S2

It is one ordered structure, in space group P-1.

#### Set-up

The cell has 56 atoms, and these vectors in Å, which fix the axes x, y and z and all fractional coordinates: a₁ = (6.8035, 0.0223, 0.0442); a₂ = (-0.5698, 9.2228, -0.0217); a₃ = (-0.0907, -0.5717, 12.0102). The ground state is that of r²SCAN+rVV10 in VASP, at 600 eV on a 3×2×2 mesh, with 360 valence electrons.

```
       N       E                     dE             d eps       ncg     rms          rms(c)
DAV:   1    -0.515230360161E+03   -0.51523E+03   -0.79910E+00  4864   0.188E+01    0.581E+00
DAV:   2    -0.515233438819E+03   -0.30787E-02   -0.29013E+00  4352   0.170E+01    0.466E+00
DAV:   3    -0.515116709666E+03    0.11673E+00   -0.59624E-01  4560   0.774E+00    0.117E+00
DAV:   4    -0.515133287005E+03   -0.16577E-01   -0.19792E-01  6176   0.212E+00    0.952E-01
DAV:   5    -0.515134630295E+03   -0.13433E-02   -0.38053E-02  5032   0.126E+00    0.457E-01
DAV:   6    -0.515135625594E+03   -0.99530E-03   -0.14643E-02  5272   0.628E-01    0.271E-01
DAV:   7    -0.515135672423E+03   -0.46828E-04   -0.23447E-03  4736   0.448E-01    0.177E-01
DAV:   8    -0.515135714075E+03   -0.41652E-04   -0.12396E-03  5776   0.229E-01    0.610E-02
DAV:   9    -0.515135740515E+03   -0.26440E-04   -0.25907E-04  3696   0.637E-02    0.346E-02
DAV:  10    -0.515135748073E+03   -0.75578E-05   -0.26432E-05  2744   0.439E-02
   1 F= -.51513575E+03 E0= -.51513575E+03  d E =-.231206E-18
```

Its density was then held while many empty bands were found on other meshes. ε₂ is the sum of the squared dipoles of all the vertical transitions at each energy, integrated by tetrahedra, and ε₁ follows from it by the Kramers–Kronig relation. This treats electrons and holes as independent, so it has no excitons, no local fields and no transitions that need a phonon. These are the optical run's main settings.

```
ENCUT = 600
NBANDS = 396
ISMEAR = -5
SIGMA = 0.03
METAGGA = R2SCAN
LUSE_VDW = True
BPARAM = 11.95
CPARAM = 0.0093
ICHARG = 11
LOPTICS = True
OMEGAMAX = 120
NEDOS = 12001
CSHIFT = 1e-06
```

#### Convergence

On the 3×2×2 mesh VASP's real part begins with the static tensor:

```
  frequency dependent      REAL DIELECTRIC FUNCTION (independent particle, no local field effects) density-density
     E(ev)        X           Y           Z          XY          YZ          ZX
    0.000000    4.098767    4.407958    4.739417   -0.098060    0.004266   -0.089633
```

On the 4×3×2 mesh VASP's real part begins with the static tensor:

```
  frequency dependent      REAL DIELECTRIC FUNCTION (independent particle, no local field effects) density-density
     E(ev)        X           Y           Z          XY          YZ          ZX
    0.000000    4.091057    4.406643    4.742640   -0.096501    0.005429   -0.091818
```

| Mesh | Distinct points | Bands | Complete to (eV) | Least direct gap (eV) | ε₁(0) along x | Along y | Along z | Mean |
| --- | --- | --- | --- | --- | --- | --- | --- | --- |
| 3×2×2 | 8 | 400 | 22.83 | 1.982 | 4.099 | 4.408 | 4.739 | 4.415 |
| 4×3×2 | 14 | 400 | 22.72 | 1.993 | 4.091 | 4.407 | 4.743 | 4.413 |

A run is complete up to its top band's lowest level, measured from the valence top. VASP rounds the number of bands up to suit its processors, so two meshes can have unlike numbers. The finer mesh is the one used from here on. As a check, the static limit was also summed directly from the dipoles at the mesh's points, as ε = 1 + (8π e²/V) Σ w r²/ΔE, where r² is the squared dipole as a mean over x, y and z, with e² = 14.400 eV Å, V = 753.73 Å³ and w each point's weight with its spins. That gives 4.411, against 4.413 from VASP. Up to 20 eV, where both runs are complete, this sum is 4.285 on the coarser mesh and 4.286 on the finer. The table shows how this sum and the oscillator strengths build up with the transitions' energy.

| Up to (eV) | ε₁(0) so far | Electrons' worth of strength |
| --- | --- | --- |
| 2 | 1.000 | 0.00 |
| 3 | 1.157 | 0.57 |
| 4 | 1.526 | 3.06 |
| 5 | 1.882 | 7.04 |
| 6 | 2.282 | 13.66 |
| 7 | 2.701 | 23.33 |
| 8 | 3.012 | 32.84 |
| 9 | 3.228 | 41.33 |
| 10 | 3.393 | 49.43 |
| 12 | 3.700 | 69.68 |
| 14 | 3.916 | 89.56 |
| 16 | 4.079 | 109.58 |
| 18 | 4.200 | 128.55 |
| 20 | 4.286 | 145.31 |
| 22 | 4.339 | 158.05 |
| 24 | 4.374 | 168.05 |
| 26 | 4.394 | 174.85 |
| 28 | 4.403 | 178.48 |
| 30 | 4.407 | 180.12 |
| all | 4.411 | 183.05 |

A complete set of bands would give about the cell's 360 electrons, so 177 are missing, all in transitions above 22.72 eV. One electron's strength at the energy ΔE adds (4π e² ħ²/mV)/ΔE² = 1.83 eV²/ΔE² to the static permittivity. So the permittivity here is too low, by at most 177 × 1.83/22.72² = 0.63, and by less as far as those transitions lie higher.

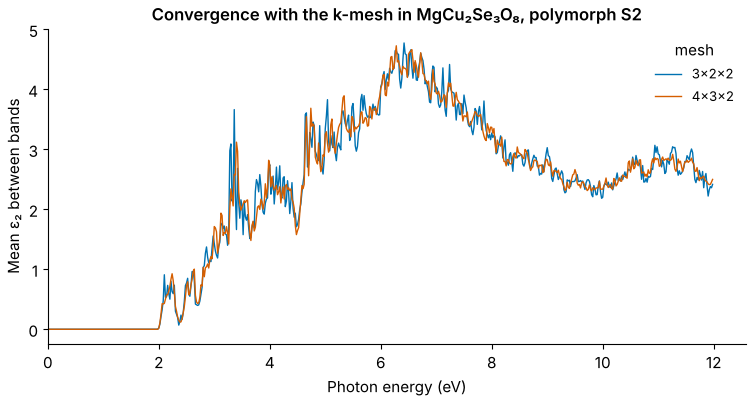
The mean ε₂ of transitions between bands on each k-mesh, as calculated, with no shift and no further smoothing.

#### The gap

The band edges were sought on the finer mesh and in a further run at the held density, at Γ and at the band edges' own points. These are VASP's levels in eV round the gap, where the edges and the least direct gap lie.

```
 k-point     2 :       0.0000    0.0000    0.5000
  band No.  band energies     occupation
    179       3.6074      2.00000
    180       3.6619      2.00000
    181       5.7053      0.00000
    182       5.7715      0.00000
 k-point     1 :       0.0000    0.3333    0.5000
  band No.  band energies     occupation
    179       3.6025      2.00000
    180       3.6587      2.00000
    181       5.6515      0.00000
    182       5.8488      0.00000
```

So r²SCAN+rVV10 has the valence top at (0, 0, 0.5) and the conduction bottom at (0, 0.333, 0.5), and its gap is 5.6515 − 3.6619 = 1.990 eV. The least direct gap is 1.993 eV, at (0, 0.333, 0.5).

A semilocal functional tends to make gaps too narrow, so the levels were calculated again in the hybrid HSE06. A gap needs fewer k-points than a spectrum does. It was run at 500 eV on a 3×2×2 mesh, with the band edges' own points added at no weight where the mesh lacks them. r²SCAN was run first with the same settings and no rVV10, to give the starting orbitals and a gap to compare with.

```
 k-point     5 :       0.0000    0.0000    0.5000
  band No.  band energies     occupation
    179       3.6358      2.00000
    180       3.6894      2.00000
    181       5.7349      0.00000
    182       5.7983      0.00000
 k-point     7 :       0.0000    0.5000    0.5000
  band No.  band energies     occupation
    179       3.6377      2.00000
    180       3.6860      2.00000
    181       5.6695      0.00000
    182       5.8949      0.00000
```

Its gap is 5.6695 − 3.6894 = 1.980 eV, and its least direct gap among these few points 1.984 eV. The hybrid then took these settings and cycles.

```
ENCUT = 500
NBANDS = 216
GGA = PE
LHFCALC = True
HFSCREEN = 0.20787
PRECFOCK = Fast
```

```
       N       E                     dE             d eps       ncg     rms          rms(c)
DAV:   1    -0.368703561078E+03   -0.36870E+03   -0.56891E+00  6096   0.140E+01    0.327E+00
DAV:   2    -0.368725978348E+03   -0.22417E-01   -0.17640E+00  4664   0.104E+01    0.365E+00
DAV:   3    -0.368721575415E+03    0.44029E-02   -0.40252E-01  6936   0.280E+00    0.322E+00
DAV:   4    -0.368717963851E+03    0.36116E-02   -0.46411E-02  5224   0.872E-01    0.252E+00
DAV:   5    -0.368711819939E+03    0.61439E-02   -0.12136E-02  4880   0.611E-01    0.169E+00
DAV:   6    -0.368709207300E+03    0.26126E-02   -0.38626E-03  3880   0.242E-01    0.118E+00
DAV:   7    -0.368707806894E+03    0.14004E-02   -0.11568E-03  2640   0.161E-01    0.881E-01
DAV:   8    -0.368707083754E+03    0.72314E-03   -0.11007E-03  2448   0.139E-01    0.648E-01
DAV:   9    -0.368706732233E+03    0.35152E-03   -0.74600E-04  2376   0.121E-01
   1 F= -.36870673E+03 E0= -.36870673E+03  d E =-.147117E-15
```

These are its levels at every point that was run.

```
 k-point     1 :       0.0000    0.0000    0.0000
  band No.  band energies     occupation
    179       2.7810      2.00000
    180       2.8408      2.00000
    181       6.0454      0.00000
    182       6.1706      0.00000
 k-point     2 :       0.3333    0.0000    0.0000
  band No.  band energies     occupation
    179       2.7368      2.00000
    180       2.8097      2.00000
    181       6.1409      0.00000
    182       6.2722      0.00000
 k-point     3 :       0.0000    0.5000    0.0000
  band No.  band energies     occupation
    179       2.7950      2.00000
    180       2.8016      2.00000
    181       6.0703      0.00000
    182       6.1474      0.00000
 k-point     4 :       0.3333    0.5000    0.0000
  band No.  band energies     occupation
    179       2.7514      2.00000
    180       2.7972      2.00000
    181       6.1302      0.00000
    182       6.1976      0.00000
 k-point     5 :       0.0000    0.0000    0.5000
  band No.  band energies     occupation
    179       2.7846      2.00000
    180       2.8417      2.00000
    181       6.0844      0.00000
    182       6.1575      0.00000
 k-point     6 :       0.3333    0.0000    0.5000
  band No.  band energies     occupation
    179       2.7413      2.00000
    180       2.8138      2.00000
    181       6.1549      0.00000
    182       6.2519      0.00000
 k-point     7 :       0.0000    0.5000    0.5000
  band No.  band energies     occupation
    179       2.7591      2.00000
    180       2.8445      2.00000
    181       6.0163      0.00000
    182       6.2543      0.00000
 k-point     8 :       0.3333    0.5000    0.5000
  band No.  band energies     occupation
    179       2.7492      2.00000
    180       2.8037      2.00000
    181       6.1269      0.00000
    182       6.2805      0.00000
 k-point     9 :       0.0000    0.3333    0.5000
  band No.  band energies     occupation
    179       2.7674      2.00000
    180       2.8434      2.00000
    181       6.0278      0.00000
    182       6.2348      0.00000
```

The valence top lies at (0, 0.5, 0.5) and the conduction bottom at (0, 0.5, 0.5), so the gap is 6.0163 − 2.8445 = 3.172 eV. Among these points the least direct gap is 3.172 eV, at (0, 0.5, 0.5). At the same settings the hybrid thus changes the gap by +1.192 eV. Those settings, with no rVV10, a lower cutoff and fewer points, take the gap from r²SCAN+rVV10's 1.990 to 1.980 eV, which no error bar here covers. Against the gap of the spectrum's own bands, HSE06's lies 3.1718 − 1.9896 = 1.1822 eV higher. Moving all their empty levels up by that puts their least direct gap at 1.993 + 1.182 = 3.17 eV.

For an error bar both were run again on a 2×2×1 mesh. First r²SCAN, then HSE06:

```
 k-point     5 :       0.0000    0.0000    0.5000
  band No.  band energies     occupation
    179       3.6329      2.00000
    180       3.6843      2.00000
    181       5.7363      0.00000
    182       5.7999      0.00000
 k-point     6 :       0.0000    0.3333    0.5000
  band No.  band energies     occupation
    179       3.6275      2.00000
    180       3.6817      2.00000
    181       5.6817      0.00000
    182       5.8767      0.00000
```

```
 k-point     6 :       0.0000    0.3333    0.5000
  band No.  band energies     occupation
    179       2.7664      2.00000
    180       2.8425      2.00000
    181       6.0278      0.00000
    182       6.2347      0.00000
```

Here the gaps are 5.6817 − 3.6843 = 1.997 eV and 6.0278 − 2.8425 = 3.185 eV, so the hybrid's change is +1.188 eV. HSE06's gaps on the two meshes differ by |3.1718 − 3.1853| = 0.0135 eV.

Heavy atoms' orbitals make up part of the band edges, so r²SCAN was also run with spinors and spin–orbit coupling, self-consistently on a 2×2×1 mesh with the band edges' own points added. Without the coupling it gave edges that are already printed above. These are the edges with it, where each level holds one electron.

```
 k-point     5 :       0.0000    0.0000    0.5000
  band No.  band energies     occupation
    357       3.6442      1.00000
    358       3.6442      1.00000
    359       3.6937      1.00000
    360       3.6937      1.00000
    361       5.7311      0.00000
    362       5.7311      0.00000
    363       5.7950      0.00000
    364       5.7950      0.00000
 k-point     6 :       0.0000    0.3333    0.5000
  band No.  band energies     occupation
    357       3.6404      1.00000
    358       3.6404      1.00000
    359       3.6916      1.00000
    360       3.6916      1.00000
    361       5.6767      0.00000
    362       5.6767      0.00000
    363       5.8714      0.00000
    364       5.8714      0.00000
```

The gap goes from 5.6817 − 3.6843 = 1.997 eV to 5.6767 − 3.6937 = 1.983 eV, a change of -0.014 eV. Added to HSE06's gap, that gives 3.16 eV. The spectrum below leaves the coupling out.

#### Which transitions are allowed

A transition's oscillator strength along an axis is f = ΔE |r|² / (ħ²/2m), with r the dipole between its two states, read from VASP's file WAVEDER. It is added up over degenerate levels, for one spin. ħ²/2m is 3.810 eV Å². Here and below, physical constants are CODATA's. V1 is the highest filled band and C1 the lowest empty one. Here a transition counts as allowed if f reaches 0.05 along some axis, as forbidden if it stays under 0.001, and as weak in between. These are the lowest at the points of the further run, among those from at most the 11 highest filled bands to at most the 7 lowest empty ones, with r²SCAN+rVV10's own energies.

At (0, 0.333, 0.5):

| ΔE (eV) | From | To | r² along x, y, z (Å²) | f along x | f along y | f along z | Kind |
| --- | --- | --- | --- | --- | --- | --- | --- |
| 1.993 | V1 (Cu d 81% and O p 11%) | C1 (Se p 44% and O p 40%) | 0.0020, 0.0118, 0.0153 | 0.0010 | 0.0062 | 0.0080 | weak |
| 2.049 | V2 (Cu d 84%) | C1 (Se p 44% and O p 40%) | 0.0000, 0.0025, 0.0457 | 0.0000 | 0.0014 | 0.0246 | weak |
| 2.058 | V3 (Cu d 81% and O p 11%) | C1 (Se p 44% and O p 40%) | 0.0046, 0.0011, 0.1010 | 0.0025 | 0.0006 | 0.0546 | allowed |
| 2.085 | V4 (Cu d 83%) | C1 (Se p 44% and O p 40%) | 0.0119, 0.0010, 0.0391 | 0.0065 | 0.0006 | 0.0214 | weak |
| 2.190 | V1 (Cu d 81% and O p 11%) | C2 (Se p 44% and O p 39%) | 0.0012, 0.0007, 0.0844 | 0.0007 | 0.0004 | 0.0485 | weak |
| 2.246 | V2 (Cu d 84%) | C2 (Se p 44% and O p 39%) | 0.0037, 0.0003, 0.0110 | 0.0022 | 0.0002 | 0.0065 | weak |
| 2.255 | V3 (Cu d 81% and O p 11%) | C2 (Se p 44% and O p 39%) | 0.0081, 0.0053, 0.0000 | 0.0048 | 0.0031 | 0.0000 | weak |
| 2.282 | V4 (Cu d 83%) | C2 (Se p 44% and O p 39%) | 0.0131, 0.0259, 0.0840 | 0.0078 | 0.0155 | 0.0503 | allowed |
| 2.476 | V5 (Cu d 82%) | C1 (Se p 44% and O p 40%) | 0.0000, 0.0042, 0.0010 | 0.0000 | 0.0027 | 0.0006 | weak |
| 2.488 | V1 (Cu d 81% and O p 11%) | C3 (Se p 38% and O p 33%) | 0.0015, 0.0001, 0.0104 | 0.0010 | 0.0001 | 0.0068 | weak |
| 2.518 | V6 (Cu d 83%) | C1 (Se p 44% and O p 40%) | 0.0076, 0.0165, 0.0049 | 0.0050 | 0.0109 | 0.0032 | weak |
| 2.545 | V2 (Cu d 84%) | C3 (Se p 38% and O p 33%) | 0.0293, 0.0050, 0.0002 | 0.0196 | 0.0033 | 0.0002 | weak |

At (0, 0, 0.5):

| ΔE (eV) | From | To | r² along x, y, z (Å²) | f along x | f along y | f along z | Kind |
| --- | --- | --- | --- | --- | --- | --- | --- |
| 2.043 | V1 (Cu d 81% and O p 11%) | C1 (Se p 42% and O p 41%) | 0.0051, 0.0873, 0.1244 | 0.0027 | 0.0468 | 0.0667 | allowed |
| 2.098 | V2 (Cu d 81% and O p 11%) | C1 (Se p 42% and O p 41%) | 0.0000, 0.0000, 0.0000 | 0.0000 | 0.0000 | 0.0000 | forbidden |
| 2.110 | V1 (Cu d 81% and O p 11%) | C2 (Se p 45% and O p 38%) | 0.0000, 0.0000, 0.0000 | 0.0000 | 0.0000 | 0.0000 | forbidden |
| 2.134 | V3+4 (Cu d 84%) | C1 (Se p 42% and O p 41%) | 0.0070, 0.0241, 0.0051 | 0.0039 | 0.0135 | 0.0029 | weak |
| 2.164 | V2 (Cu d 81% and O p 11%) | C2 (Se p 45% and O p 38%) | 0.0057, 0.0246, 0.0644 | 0.0032 | 0.0140 | 0.0366 | weak |
| 2.200 | V3+4 (Cu d 84%) | C2 (Se p 45% and O p 38%) | 0.0304, 0.0157, 0.2097 | 0.0176 | 0.0091 | 0.1211 | allowed |
| 2.470 | V1 (Cu d 81% and O p 11%) | C3 (Se p 37% and O p 29%) | 0.0037, 0.0030, 0.0227 | 0.0024 | 0.0019 | 0.0147 | weak |
| 2.522 | V1 (Cu d 81% and O p 11%) | C4 (Se p 43% and O p 35%) | 0.0001, 0.0173, 0.1145 | 0.0001 | 0.0115 | 0.0758 | allowed |
| 2.525 | V2 (Cu d 81% and O p 11%) | C3 (Se p 37% and O p 29%) | 0.0000, 0.0000, 0.0000 | 0.0000 | 0.0000 | 0.0000 | forbidden |
| 2.559 | V5 (Cu d 82%) | C1 (Se p 42% and O p 41%) | 0.0017, 0.0197, 0.0150 | 0.0011 | 0.0133 | 0.0101 | weak |
| 2.561 | V3+4 (Cu d 84%) | C3 (Se p 37% and O p 29%) | 0.0027, 0.0001, 0.0054 | 0.0018 | 0.0001 | 0.0036 | weak |
| 2.561 | V6 (Cu d 83%) | C1 (Se p 42% and O p 41%) | 0.0000, 0.0000, 0.0000 | 0.0000 | 0.0000 | 0.0000 | forbidden |

At Γ:

| ΔE (eV) | From | To | r² along x, y, z (Å²) | f along x | f along y | f along z | Kind |
| --- | --- | --- | --- | --- | --- | --- | --- |
| 2.011 | V1 (Cu d 80% and O p 12%) | C1 (Se p 48% and O p 36%) | 0.0020, 0.0194, 0.0093 | 0.0010 | 0.0103 | 0.0049 | weak |
| 2.061 | V2 (Cu d 82% and O p 11%) | C1 (Se p 48% and O p 36%) | 0.0000, 0.0000, 0.0000 | 0.0000 | 0.0000 | 0.0000 | forbidden |
| 2.087 | V3 (Cu d 84%) | C1 (Se p 48% and O p 36%) | 0.0464, 0.0179, 0.0032 | 0.0254 | 0.0098 | 0.0017 | weak |
| 2.114 | V4 (Cu d 83%) | C1 (Se p 48% and O p 36%) | 0.0000, 0.0000, 0.0000 | 0.0000 | 0.0000 | 0.0000 | forbidden |
| 2.121 | V1 (Cu d 80% and O p 12%) | C2 (O p 41% and Se p 38%) | 0.0000, 0.0000, 0.0000 | 0.0000 | 0.0000 | 0.0000 | forbidden |
| 2.171 | V2 (Cu d 82% and O p 11%) | C2 (O p 41% and Se p 38%) | 0.0026, 0.1017, 0.0007 | 0.0015 | 0.0580 | 0.0004 | allowed |
| 2.197 | V3 (Cu d 84%) | C2 (O p 41% and Se p 38%) | 0.0000, 0.0000, 0.0000 | 0.0000 | 0.0000 | 0.0000 | forbidden |
| 2.225 | V4 (Cu d 83%) | C2 (O p 41% and Se p 38%) | 0.0121, 0.0070, 0.0061 | 0.0071 | 0.0041 | 0.0036 | weak |
| 2.427 | V1 (Cu d 80% and O p 12%) | C3 (Se p 35% and O p 33%) | 0.0000, 0.0000, 0.0000 | 0.0000 | 0.0000 | 0.0000 | forbidden |
| 2.476 | V2 (Cu d 82% and O p 11%) | C3 (Se p 35% and O p 33%) | 0.0015, 0.0008, 0.0611 | 0.0010 | 0.0005 | 0.0397 | weak |
| 2.503 | V3 (Cu d 84%) | C3 (Se p 35% and O p 33%) | 0.0000, 0.0000, 0.0000 | 0.0000 | 0.0000 | 0.0000 | forbidden |
| 2.519 | V5 (Cu d 83%) | C1 (Se p 48% and O p 36%) | 0.0000, 0.0000, 0.0000 | 0.0000 | 0.0000 | 0.0000 | forbidden |

The lowest transition, at (0, 0.333, 0.5), goes from Cu d 81% and O p 11% to Se p 44% and O p 40%. It is weak, with f = 0.008 along z. The lowest allowed one at the points listed lies 0.050 eV higher, at (0, 0, 0.5).

#### The spectrum

These are rows of VASP's imaginary part, every 0.1 eV and then every 0.5, on the 4×3×2 mesh, from just under the gap, before any shift.

```
  frequency dependent IMAGINARY DIELECTRIC FUNCTION (independent particle, no local field effects) density-density
     E(ev)      X         Y         Z        XY        YZ        ZX
    1.700000    0.000000    0.000000    0.000000    0.000000    0.000000    0.000000
    1.800000    0.000000    0.000000    0.000000    0.000000    0.000000    0.000000
    1.900000    0.000000    0.000000    0.000000    0.000000    0.000000    0.000000
    2.000000    0.002082    0.013468    0.020814    0.002833   -0.014548   -0.004825
    2.100000    0.214392    0.242085    0.835381    0.142033   -0.082851   -0.087692
    2.200000    0.240748    0.449646    1.447522    0.166373   -0.003996    0.057490
    2.300000    0.248119    0.226515    0.590190   -0.002709    0.070660   -0.097139
    2.400000    0.081742    0.080175    0.197174    0.026699   -0.034607   -0.010509
    2.500000    0.526921    0.426812    1.168913    0.042238   -0.242434    0.080322
    2.600000    0.752454    0.590835    1.132198   -0.037891   -0.360263    0.343203
    2.700000    0.495922    0.336232    0.451185   -0.087892   -0.048001    0.027666
    2.800000    1.077212    1.069005    1.156188   -0.206252   -0.016548   -0.164155
    2.900000    0.951190    0.770463    1.327601    0.077369   -0.191144   -0.266690
    3.000000    1.354809    1.319204    2.351738    0.095031   -0.188068   -0.727426
    3.100000    1.238305    1.088021    2.227555    0.299869   -0.508692   -0.410867
    3.200000    1.607591    1.045247    1.923073    0.340910   -0.518383   -0.405253
    3.300000    1.838748    1.710869    3.446300    0.339284   -1.138821   -0.858628
    3.400000    3.157119    1.905610    3.947441    0.385188   -0.754703   -1.549248
    3.500000    2.171055    1.856007    2.119538   -0.232604   -0.140507   -0.196899
    3.600000    2.855266    1.838594    1.844092   -0.632950    0.112398   -0.237076
    3.700000    2.340830    1.585200    1.542477   -0.310440    0.151391   -0.368246
    3.800000    2.534014    1.483043    2.136414   -0.511376    0.309096   -0.632770
    3.900000    2.621426    1.588485    1.813196   -0.828097    0.217817   -0.274645
    4.000000    3.357163    2.160158    2.888252   -1.138442    0.727199   -1.081184
    4.100000    2.635291    2.015168    2.409609   -0.567664    0.202848   -0.653033
    4.200000    2.106975    1.624535    2.467129   -0.492184    0.452266   -0.684965
    4.300000    2.391859    1.990204    2.815909   -0.378312    0.148558   -0.431508
    4.400000    2.413171    1.499902    2.450681   -0.347768    0.145260   -0.447561
    4.500000    1.497981    1.650605    1.765623   -0.060193    0.095454   -0.094817
    4.600000    1.972446    1.987442    2.984936   -0.121729    0.123914   -0.056172
    4.700000    1.850699    2.022146    3.422606    0.158404    0.482541   -0.113165
    4.800000    2.506547    2.495760    5.336583    0.289619    0.275260    0.603030
    4.900000    2.197694    2.529231    3.609003    0.014745    0.119871    0.533213
    5.000000    2.114261    3.462606    4.435312   -0.164906   -0.082103    0.386691
    5.100000    2.187330    4.233817    3.532062    0.157953   -0.180841    0.331901
    5.200000    2.167180    3.230870    3.800361    0.064876   -0.256466    0.349490
    5.300000    2.585337    4.014141    4.409238   -0.442667   -0.055939    0.277088
    5.400000    2.763144    3.635321    3.606914    0.295554    0.355113    0.097265
    5.500000    2.609538    3.755175    4.344418   -0.304558    0.454329    0.156127
    5.600000    2.713539    3.432546    3.889890   -0.086524    0.477767   -0.217489
    5.700000    2.699706    3.973390    3.755837    0.339741    0.265558    0.050155
    5.800000    2.813510    4.293273    4.148294   -0.078703    0.232194   -0.018897
    5.900000    3.033855    3.852609    4.176243   -0.207169    0.313071    0.449657
    6.000000    2.751871    4.868201    4.420204   -0.084174    0.647085   -0.055087
    6.100000    2.868121    4.285011    4.325449   -0.190053    0.298590    0.028289
    6.200000    3.272819    5.947542    4.811974   -0.380820    0.812047   -0.364157
    6.300000    3.470778    5.246107    4.426060   -0.319983    0.367557    0.054570
    6.400000    3.753457    5.037918    4.283027    0.003997    0.535534   -0.142640
    6.500000    3.404173    5.703339    4.790813   -0.248864    0.664077   -0.040461
    6.600000    3.510354    4.894995    4.150412   -0.280449    0.391979    0.294023
    6.700000    3.436938    5.065775    4.569098   -0.520161   -0.285264    0.262084
    6.800000    3.082261    4.621611    4.628161   -0.506700    0.039384    0.133396
    6.900000    2.527745    4.796922    4.136430   -0.271679    0.227245   -0.004493
    7.000000    2.722566    4.663367    4.409439   -0.579511   -0.138574   -0.363903
    7.100000    2.717480    4.679670    3.775097   -0.572931   -0.194871   -0.014617
    7.200000    2.810131    4.435568    4.469529   -0.573830   -0.398321   -0.055099
    7.300000    2.841008    3.908643    4.335170   -0.444197   -0.303316   -0.025867
    7.400000    2.885389    4.029800    4.509899   -0.324131   -0.386973   -0.186053
    7.500000    3.041659    3.630575    4.064709    0.034554    0.112833   -0.129365
    7.600000    2.833266    3.775107    3.683893   -0.277917   -0.148783   -0.093983
    7.700000    3.090763    3.898607    3.831097   -0.243488   -0.122335   -0.108692
    7.800000    3.335315    3.649998    3.868098   -0.300648   -0.408378    0.065485
    7.900000    2.874590    3.330094    3.216733   -0.377834   -0.019156   -0.031874
    8.000000    3.037050    3.634480    3.391452   -0.046455   -0.185858    0.168303
    8.100000    2.824569    3.294890    3.377890   -0.112278   -0.076025    0.352006
    8.200000    2.573411    2.923710    3.250724   -0.216697   -0.207569    0.066641
    8.300000    2.589447    2.836999    3.031597   -0.306665    0.010938   -0.240362
    8.400000    2.729090    2.974204    3.118028   -0.121502   -0.056986    0.169240
    8.500000    2.798194    2.977234    3.102178   -0.207609   -0.143520    0.006388
    8.600000    3.145822    2.760348    3.264293   -0.212979    0.148075   -0.072946
    8.700000    2.667720    2.544879    2.673626   -0.090848    0.150690   -0.215878
    8.800000    2.672483    2.784055    3.031627   -0.316248   -0.113699    0.034546
    8.900000    2.483038    2.878305    2.881262   -0.133518   -0.131813    0.116031
    9.000000    2.390133    2.941151    3.200793   -0.237454    0.109370    0.062817
    9.100000    2.108026    2.619369    2.916935   -0.188883    0.065957    0.123978
    9.200000    2.313508    2.730609    2.975588   -0.114061    0.043682    0.040944
    9.300000    1.938016    2.649385    2.581637    0.002953   -0.127679   -0.048296
    9.400000    1.896308    2.576546    2.555476   -0.057181   -0.053689    0.044124
    9.500000    2.055534    3.089313    2.819451    0.050404    0.023767    0.151287
    9.600000    2.070473    2.653826    2.308023    0.089941    0.119562    0.044820
    9.700000    2.040070    2.754897    2.338883    0.134145    0.042413    0.135985
    9.800000    2.050807    2.675707    2.184237    0.212134    0.025626   -0.049059
    9.900000    2.047454    2.785347    2.273515    0.310400    0.074455    0.036224
   10.000000    1.990671    2.787196    2.206632    0.177188    0.148605   -0.208055
   10.100000    2.187810    2.525513    2.381612    0.212577    0.196576   -0.143472
   10.200000    2.172882    2.961661    2.474523    0.209403    0.238983    0.004592
   10.300000    2.202798    2.850760    2.623033    0.327294    0.114989    0.115966
   10.400000    2.118282    2.917495    2.397146    0.484831    0.148446    0.190378
   10.500000    2.147653    3.227596    2.371133    0.530290    0.151539    0.092474
   10.600000    2.495835    2.963920    3.017263    0.343048    0.230062   -0.056086
   10.700000    2.291306    2.654163    2.810572    0.333118    0.216130   -0.008669
   10.800000    2.447179    2.933225    2.183889    0.427331    0.267819   -0.008046
   10.900000    3.011129    3.020957    2.535618    0.266383    0.179612   -0.018856
   11.000000    3.248711    2.691276    2.537759    0.157995    0.011272    0.002243
   11.100000    3.160187    2.913871    2.397347    0.533389    0.005699    0.115795
   11.200000    3.140153    2.680014    2.452913    0.392560    0.083046    0.233846
   11.300000    2.982575    2.673435    2.360522    0.347381    0.005699    0.232635
   11.400000    3.668824    2.683574    2.036780    0.468311   -0.035471    0.339769
   11.500000    3.452329    2.709724    2.129408    0.482866   -0.165968    0.235942
   11.600000    3.462912    2.863022    2.234290    0.372265   -0.169214    0.022770
   11.700000    3.203162    2.691176    2.279974    0.185258   -0.010011    0.081730
   11.800000    2.654586    2.822273    2.149684    0.225034   -0.151562    0.052403
   11.900000    2.334828    2.844607    2.065660    0.229417    0.044227   -0.071377
   12.000000    2.647625    2.498724    2.099626    0.117474    0.026519   -0.069357
   12.500000    2.610775    2.457203    1.903492   -0.154314    0.133196   -0.083355
   13.000000    2.166415    2.562824    2.016454   -0.088462    0.110629   -0.131935
   13.500000    2.419117    2.642182    2.088890   -0.220043    0.006276   -0.061617
   14.000000    1.953876    2.003287    1.865096   -0.195020    0.048181   -0.076032
   14.500000    2.010062    2.020512    1.935222    0.012730    0.074744   -0.078668
   15.000000    2.068581    1.926791    1.895374    0.005004    0.022158    0.056866
   15.500000    1.915127    1.827301    1.879251    0.062290   -0.237767   -0.091313
   16.000000    1.999984    1.802997    1.965113    0.059545   -0.061551    0.078514
   16.500000    1.692829    1.621945    1.819478   -0.040813   -0.045703    0.014488
   17.000000    1.626486    1.586686    1.733357   -0.071318   -0.135590    0.102102
   17.500000    1.556848    1.396182    1.444915    0.058023   -0.014594    0.032226
   18.000000    1.417684    1.340072    1.405990    0.013642    0.003687   -0.019453
   18.500000    1.240007    1.303164    1.452102    0.048256    0.028101    0.072685
   19.000000    1.358398    1.158788    1.244288   -0.050652    0.038246   -0.039944
   19.500000    1.307222    1.091560    1.323387   -0.055430   -0.062238   -0.087072
   20.000000    1.268527    0.930054    1.069148   -0.013072    0.008951    0.009608
   20.500000    1.009451    0.878386    0.966869    0.043833   -0.000287   -0.014232
   21.000000    0.951810    0.881525    0.867813   -0.011245   -0.043550   -0.042957
   21.500000    0.851595    0.763433    0.831060    0.021530    0.005290   -0.012357
   22.000000    0.765850    0.736361    0.810239   -0.022364    0.027149    0.010923
   22.500000    0.727405    0.686512    0.662416   -0.001273   -0.012877    0.003906
```

Every transition under 30 eV was moved up by the 1.182 eV that brings the gap to HSE06's, with its dipole kept, and ε₁ was found again. That takes the mean static permittivity from 4.41 to 3.89, with principal values from 3.60 to 4.15.

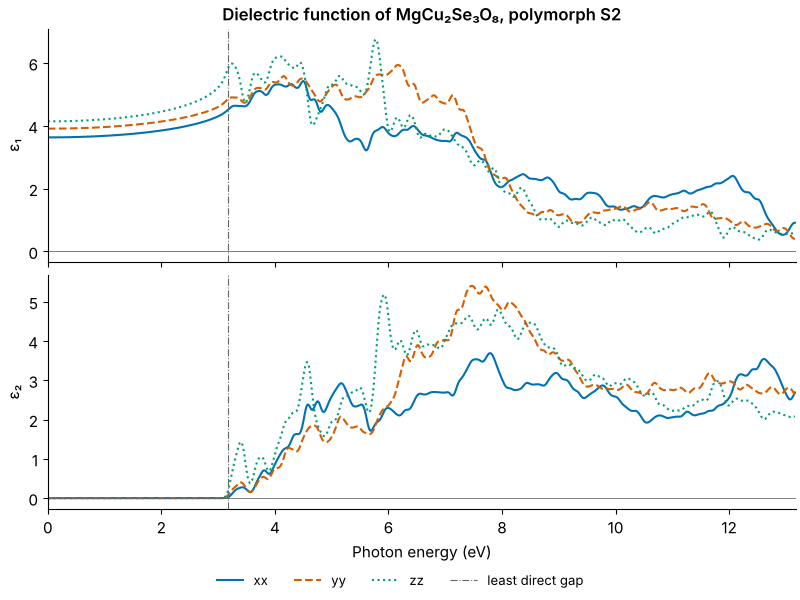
The real (top) and imaginary (bottom) diagonal parts of the dielectric tensor from independent transitions in r²SCAN+rVV10, moved up by 1.18 eV to HSE06's gap, smoothed by 0.05 eV.

The table gives the tensor that results, in the axes above, each value as a mean over 0.02 eV. The complex index is n + ik = √ε, the absorption coefficient is α = 4πk/λ, and the reflectance face on is |(√ε − 1)/(√ε + 1)|². In the table n, k and α are those of the mean of the tensor's diagonal, and R is the mean over its three principal polarisations.

| Energy (eV) | ε₁ xx | ε₁ yy | ε₁ zz | ε₁ xy | ε₁ xz | ε₁ yz | ε₂ xx | ε₂ yy | ε₂ zz | ε₂ xy | ε₂ xz | ε₂ yz | n | k | α (1/µm) | R (%) |
| --- | --- | --- | --- | --- | --- | --- | --- | --- | --- | --- | --- | --- | --- | --- | --- | --- |
| 0.0 | 3.63 | 3.91 | 4.14 | -0.08 | -0.07 | 0.01 | 0.00 | 0.00 | 0.00 | 0.00 | 0.00 | 0.00 | 1.973 | 0.000 | 0.00 | 10.7 |
| 0.5 | 3.64 | 3.92 | 4.16 | -0.08 | -0.07 | 0.01 | 0.00 | 0.00 | 0.00 | 0.00 | 0.00 | 0.00 | 1.977 | 0.000 | 0.00 | 10.8 |
| 1.0 | 3.68 | 3.96 | 4.21 | -0.08 | -0.07 | 0.01 | 0.00 | 0.00 | 0.00 | 0.00 | 0.00 | 0.00 | 1.987 | 0.000 | 0.00 | 10.9 |
| 1.5 | 3.75 | 4.03 | 4.30 | -0.08 | -0.08 | 0.01 | 0.00 | 0.00 | 0.00 | 0.00 | 0.00 | 0.00 | 2.006 | 0.000 | 0.00 | 11.2 |
| 2.0 | 3.85 | 4.14 | 4.45 | -0.09 | -0.08 | 0.00 | 0.00 | 0.00 | 0.00 | 0.00 | 0.00 | 0.00 | 2.036 | 0.000 | 0.00 | 11.6 |
| 2.2 | 3.91 | 4.19 | 4.53 | -0.09 | -0.09 | 0.00 | 0.00 | 0.00 | 0.00 | 0.00 | 0.00 | 0.00 | 2.052 | 0.000 | 0.00 | 11.9 |
| 2.3 | 3.94 | 4.23 | 4.58 | -0.09 | -0.09 | 0.00 | 0.00 | 0.00 | 0.00 | 0.00 | 0.00 | 0.00 | 2.061 | 0.000 | 0.00 | 12.0 |
| 2.4 | 3.97 | 4.26 | 4.63 | -0.09 | -0.10 | -0.01 | 0.00 | 0.00 | 0.00 | 0.00 | 0.00 | 0.00 | 2.071 | 0.000 | 0.00 | 12.1 |
| 2.5 | 4.01 | 4.30 | 4.70 | -0.09 | -0.10 | -0.01 | 0.00 | 0.00 | 0.00 | 0.00 | 0.00 | 0.00 | 2.083 | 0.000 | 0.00 | 12.3 |
| 2.6 | 4.06 | 4.35 | 4.76 | -0.09 | -0.11 | -0.01 | 0.00 | 0.00 | 0.00 | 0.00 | 0.00 | 0.00 | 2.095 | 0.000 | 0.00 | 12.5 |
| 2.7 | 4.11 | 4.40 | 4.84 | -0.09 | -0.11 | -0.02 | 0.00 | 0.00 | 0.00 | 0.00 | 0.00 | 0.00 | 2.109 | 0.000 | 0.00 | 12.7 |
| 2.8 | 4.16 | 4.45 | 4.94 | -0.09 | -0.12 | -0.02 | 0.00 | 0.00 | 0.00 | 0.00 | 0.00 | 0.00 | 2.125 | 0.000 | 0.00 | 12.9 |
| 2.9 | 4.22 | 4.52 | 5.06 | -0.09 | -0.12 | -0.03 | 0.00 | 0.00 | 0.00 | 0.00 | 0.00 | 0.00 | 2.145 | 0.000 | 0.00 | 13.2 |
| 3.0 | 4.30 | 4.60 | 5.21 | -0.08 | -0.13 | -0.05 | 0.00 | 0.00 | 0.00 | 0.00 | 0.00 | 0.00 | 2.169 | 0.000 | 0.00 | 13.6 |
| 3.1 | 4.40 | 4.71 | 5.45 | -0.07 | -0.15 | -0.08 | 0.00 | 0.00 | 0.00 | 0.00 | 0.00 | 0.00 | 2.202 | 0.000 | 0.00 | 14.1 |
| 3.2 | 4.56 | 4.98 | 6.10 | -0.02 | -0.21 | -0.24 | 0.02 | 0.10 | 0.17 | 0.02 | -0.03 | -0.12 | 2.283 | 0.021 | 0.68 | 15.2 |
| 3.3 | 4.65 | 4.90 | 5.92 | -0.06 | -0.09 | 0.10 | 0.26 | 0.28 | 0.93 | 0.17 | -0.09 | -0.04 | 2.274 | 0.108 | 3.61 | 15.2 |
| 3.4 | 4.67 | 4.85 | 5.52 | -0.24 | -0.27 | 0.00 | 0.28 | 0.50 | 1.69 | 0.14 | -0.05 | -0.02 | 2.247 | 0.183 | 6.32 | 15.1 |
| 3.5 | 4.59 | 4.72 | 4.56 | -0.14 | -0.08 | -0.15 | 0.24 | 0.20 | 0.48 | 0.01 | -0.07 | 0.02 | 2.151 | 0.072 | 2.55 | 13.4 |
| 3.6 | 4.93 | 5.07 | 5.65 | -0.14 | -0.08 | -0.23 | 0.11 | 0.12 | 0.29 | 0.04 | -0.01 | -0.07 | 2.285 | 0.038 | 1.39 | 15.3 |
| 3.7 | 5.03 | 5.18 | 5.51 | -0.17 | -0.07 | -0.12 | 0.64 | 0.54 | 1.18 | 0.07 | 0.08 | -0.23 | 2.295 | 0.171 | 6.41 | 15.7 |
| 3.8 | 5.14 | 5.18 | 5.42 | -0.30 | -0.12 | 0.00 | 0.93 | 0.69 | 1.23 | -0.15 | 0.56 | -0.46 | 2.300 | 0.206 | 7.93 | 16.0 |
| 3.9 | 5.08 | 5.35 | 5.80 | -0.15 | -0.57 | 0.13 | 0.48 | 0.35 | 0.49 | -0.10 | -0.02 | -0.05 | 2.327 | 0.095 | 3.75 | 15.9 |
| 4.0 | 5.26 | 5.22 | 6.29 | 0.00 | -0.42 | -0.20 | 0.94 | 0.74 | 0.99 | -0.15 | 0.02 | -0.07 | 2.372 | 0.188 | 7.64 | 16.8 |
| 4.1 | 5.40 | 5.43 | 6.24 | -0.08 | -0.77 | -0.07 | 1.15 | 0.80 | 1.46 | 0.11 | -0.39 | -0.15 | 2.397 | 0.238 | 9.87 | 17.2 |
| 4.2 | 5.19 | 5.60 | 5.76 | -0.01 | -0.25 | -0.21 | 1.28 | 1.55 | 2.25 | 0.20 | -0.51 | -0.06 | 2.376 | 0.356 | 15.17 | 17.6 |
| 4.3 | 5.60 | 5.38 | 5.97 | -0.16 | -0.37 | -0.31 | 1.81 | 1.36 | 2.51 | 0.37 | -0.45 | -0.65 | 2.409 | 0.393 | 17.12 | 18.2 |
| 4.4 | 5.17 | 5.32 | 5.86 | -0.35 | -0.44 | -0.01 | 1.80 | 1.11 | 2.18 | 0.49 | -0.77 | -0.71 | 2.363 | 0.360 | 16.03 | 17.6 |
| 4.5 | 5.50 | 5.34 | 5.58 | -0.69 | -0.21 | 0.56 | 2.00 | 1.59 | 3.08 | 0.39 | -0.93 | -0.97 | 2.385 | 0.466 | 21.26 | 18.8 |
| 4.6 | 4.37 | 5.23 | 4.11 | -0.75 | 0.94 | 0.94 | 2.56 | 2.08 | 4.31 | 0.36 | -1.05 | -0.54 | 2.239 | 0.667 | 31.07 | 19.6 |
| 4.7 | 5.06 | 5.08 | 4.12 | -0.69 | 0.18 | 0.79 | 2.33 | 1.92 | 2.00 | -0.11 | -0.20 | -0.06 | 2.229 | 0.467 | 22.25 | 16.2 |
| 4.8 | 4.01 | 4.54 | 4.48 | -0.47 | 0.05 | 0.62 | 2.39 | 1.54 | 1.71 | -0.63 | -0.27 | 0.09 | 2.130 | 0.441 | 21.47 | 14.7 |
| 4.9 | 4.71 | 4.88 | 5.04 | -0.53 | -0.03 | 0.49 | 2.21 | 1.39 | 1.37 | -0.37 | -0.22 | 0.00 | 2.239 | 0.370 | 18.38 | 15.7 |
| 5.0 | 4.60 | 5.27 | 5.25 | -0.49 | 0.22 | 0.39 | 2.53 | 1.52 | 1.96 | -0.53 | -0.44 | 0.16 | 2.288 | 0.438 | 22.21 | 16.9 |
| 5.1 | 4.24 | 5.47 | 5.54 | -0.30 | -0.01 | 0.44 | 3.13 | 1.98 | 2.07 | -0.94 | -0.31 | 0.24 | 2.313 | 0.517 | 26.73 | 17.9 |
| 5.2 | 3.68 | 4.77 | 5.37 | 0.15 | 0.18 | 0.24 | 2.79 | 1.90 | 2.56 | -0.78 | -0.65 | 0.37 | 2.214 | 0.546 | 28.75 | 17.0 |
| 5.3 | 3.47 | 4.72 | 5.42 | 0.09 | 0.28 | 0.26 | 2.84 | 1.75 | 2.59 | -0.64 | -0.87 | 0.42 | 2.198 | 0.545 | 29.25 | 16.9 |
| 5.4 | 3.71 | 5.05 | 5.23 | 0.41 | 0.55 | -0.03 | 2.41 | 1.76 | 2.57 | -0.44 | -0.60 | 0.23 | 2.218 | 0.507 | 27.72 | 16.9 |
| 5.5 | 3.56 | 4.80 | 5.19 | 0.32 | 0.61 | 0.05 | 2.36 | 1.87 | 2.78 | -0.31 | -0.36 | 0.08 | 2.191 | 0.534 | 29.76 | 16.5 |
| 5.6 | 2.94 | 5.21 | 4.90 | 0.50 | 0.86 | 0.23 | 2.27 | 1.75 | 2.36 | -0.28 | -0.41 | 0.21 | 2.145 | 0.496 | 28.15 | 16.0 |
| 5.7 | 3.80 | 5.30 | 6.38 | 0.28 | 0.94 | 0.39 | 1.54 | 1.50 | 2.03 | -0.06 | 0.01 | 0.17 | 2.302 | 0.367 | 21.20 | 16.4 |
| 5.8 | 3.83 | 5.63 | 7.56 | 0.58 | 1.09 | 0.59 | 1.82 | 1.86 | 3.56 | 0.06 | 0.21 | 0.20 | 2.433 | 0.495 | 29.12 | 18.5 |
| 5.9 | 4.17 | 5.67 | 6.19 | 0.15 | 0.75 | -0.07 | 2.21 | 2.48 | 4.51 | 0.27 | 0.05 | 0.48 | 2.398 | 0.640 | 38.26 | 19.6 |
| 6.0 | 3.65 | 5.56 | 3.26 | 0.11 | 0.50 | -0.15 | 2.31 | 2.24 | 4.24 | 0.35 | 0.50 | 0.31 | 2.149 | 0.681 | 41.42 | 17.8 |
| 6.1 | 3.65 | 5.64 | 4.08 | -0.26 | 0.48 | -0.26 | 2.18 | 2.36 | 3.40 | -0.01 | 0.75 | 0.08 | 2.195 | 0.603 | 37.28 | 17.0 |
| 6.2 | 3.78 | 5.70 | 4.18 | -0.02 | 0.01 | -0.16 | 2.14 | 3.38 | 4.34 | -0.05 | 0.34 | -0.08 | 2.256 | 0.729 | 45.82 | 19.0 |
| 6.3 | 3.82 | 5.38 | 3.83 | -0.16 | -0.07 | 0.09 | 2.56 | 4.36 | 3.58 | 0.22 | 0.39 | -0.16 | 2.227 | 0.785 | 50.12 | 19.1 |
| 6.4 | 4.05 | 5.36 | 4.56 | -0.32 | 0.08 | 0.21 | 2.23 | 3.34 | 4.11 | 0.03 | 0.42 | -0.27 | 2.272 | 0.710 | 46.08 | 18.9 |
| 6.5 | 4.00 | 5.22 | 3.93 | 0.25 | -0.15 | 0.35 | 2.61 | 4.16 | 4.75 | -0.33 | 0.33 | -0.26 | 2.260 | 0.850 | 55.98 | 20.5 |
| 6.6 | 3.67 | 4.71 | 3.77 | -0.34 | -0.04 | 0.44 | 2.64 | 3.59 | 3.64 | 0.02 | 0.11 | 0.40 | 2.153 | 0.763 | 51.07 | 18.1 |
| 6.7 | 3.75 | 4.78 | 3.44 | 0.32 | -0.31 | 0.32 | 2.54 | 3.55 | 3.87 | -0.12 | 0.10 | 0.45 | 2.143 | 0.775 | 52.60 | 18.2 |
| 6.8 | 3.58 | 5.19 | 3.75 | 0.09 | 0.13 | -0.07 | 2.70 | 3.64 | 3.97 | 0.00 | -0.22 | 0.30 | 2.188 | 0.785 | 54.09 | 18.8 |
| 6.9 | 3.56 | 4.74 | 3.72 | -0.38 | 0.11 | 0.18 | 2.69 | 4.05 | 3.83 | 0.21 | 0.08 | 0.25 | 2.161 | 0.815 | 57.02 | 18.8 |
| 7.0 | 3.43 | 4.59 | 3.92 | -0.26 | 0.26 | 0.30 | 2.67 | 4.30 | 4.11 | -0.08 | 0.15 | 0.27 | 2.169 | 0.851 | 60.37 | 19.2 |
| 7.1 | 3.24 | 4.95 | 3.85 | -0.15 | -0.27 | 0.26 | 2.72 | 3.78 | 4.28 | -0.14 | 0.24 | 0.35 | 2.168 | 0.829 | 59.64 | 19.0 |
| 7.2 | 4.01 | 4.72 | 3.46 | -0.30 | -0.15 | 0.12 | 2.97 | 4.91 | 4.33 | -0.14 | -0.08 | 0.68 | 2.215 | 0.919 | 67.04 | 20.7 |
| 7.3 | 3.71 | 4.69 | 3.28 | -0.22 | -0.14 | -0.08 | 3.13 | 4.71 | 4.46 | -0.19 | 0.01 | 0.25 | 2.185 | 0.938 | 69.37 | 20.7 |
| 7.4 | 3.55 | 3.93 | 3.04 | -0.10 | 0.01 | -0.12 | 3.24 | 5.18 | 4.65 | -0.29 | -0.27 | 0.65 | 2.133 | 1.022 | 76.62 | 21.3 |
| 7.5 | 3.19 | 3.57 | 2.58 | -0.07 | -0.05 | -0.39 | 3.65 | 5.48 | 4.31 | -0.28 | -0.07 | 0.40 | 2.070 | 1.082 | 82.23 | 21.8 |
| 7.6 | 2.89 | 3.30 | 2.97 | -0.19 | 0.22 | -0.21 | 3.58 | 5.11 | 4.39 | 0.11 | -0.18 | 0.55 | 2.046 | 1.065 | 82.03 | 21.3 |
| 7.7 | 3.02 | 3.08 | 2.78 | -0.31 | 0.31 | -0.51 | 3.52 | 5.69 | 4.65 | -0.14 | 0.06 | 0.61 | 2.055 | 1.124 | 87.69 | 22.4 |
| 7.8 | 2.59 | 2.67 | 2.46 | -0.35 | 0.04 | -0.67 | 3.84 | 5.33 | 4.22 | -0.33 | 0.26 | 0.35 | 1.965 | 1.135 | 89.73 | 22.0 |
| 7.9 | 2.05 | 2.46 | 2.77 | -0.37 | -0.10 | -0.37 | 3.43 | 5.10 | 5.23 | -0.60 | 0.30 | -0.09 | 1.952 | 1.176 | 94.12 | 22.4 |
| 8.0 | 2.02 | 2.30 | 2.01 | -0.10 | -0.38 | -0.29 | 3.01 | 4.72 | 4.70 | -0.52 | -0.01 | -0.06 | 1.839 | 1.127 | 91.35 | 20.9 |
| 8.1 | 2.41 | 2.57 | 2.03 | -0.20 | -0.27 | -0.52 | 2.66 | 5.07 | 4.23 | -0.22 | -0.05 | 0.19 | 1.865 | 1.069 | 87.74 | 20.1 |
| 8.2 | 2.27 | 2.05 | 1.58 | -0.03 | 0.07 | -0.54 | 2.66 | 4.84 | 4.27 | -0.50 | -0.29 | -0.20 | 1.782 | 1.101 | 91.50 | 20.3 |
| 8.3 | 2.38 | 1.55 | 2.15 | 0.19 | 0.08 | -0.54 | 2.77 | 4.79 | 3.96 | -0.47 | 0.06 | -0.35 | 1.785 | 1.076 | 90.54 | 19.9 |
| 8.4 | 2.55 | 1.45 | 1.98 | 0.08 | -0.10 | -0.29 | 3.02 | 4.67 | 4.58 | -0.63 | -0.18 | -0.39 | 1.810 | 1.131 | 96.26 | 21.0 |
| 8.5 | 2.31 | 1.37 | 1.56 | 0.24 | -0.02 | -0.25 | 2.86 | 4.10 | 4.20 | -0.43 | -0.03 | -0.43 | 1.711 | 1.087 | 93.66 | 19.9 |
| 8.6 | 2.32 | 1.09 | 1.20 | 0.34 | 0.01 | 0.17 | 2.87 | 3.99 | 4.46 | -0.25 | -0.22 | -0.32 | 1.675 | 1.127 | 98.20 | 20.8 |
| 8.7 | 2.17 | 1.41 | 1.07 | -0.08 | 0.02 | -0.09 | 2.88 | 3.76 | 4.04 | -0.24 | -0.21 | 0.00 | 1.648 | 1.080 | 95.20 | 19.5 |
| 8.8 | 2.48 | 1.15 | 1.12 | 0.15 | 0.09 | -0.02 | 2.95 | 3.55 | 3.73 | -0.29 | -0.13 | -0.08 | 1.635 | 1.043 | 92.99 | 19.1 |
| 8.9 | 2.23 | 1.19 | 0.98 | 0.01 | 0.18 | -0.18 | 3.13 | 3.90 | 3.80 | -0.20 | -0.08 | -0.18 | 1.638 | 1.103 | 99.45 | 20.2 |
| 9.0 | 1.79 | 1.10 | 0.62 | 0.18 | 0.14 | 0.21 | 3.20 | 3.60 | 3.63 | -0.37 | 0.11 | -0.31 | 1.556 | 1.117 | 101.93 | 20.2 |
| 9.1 | 1.94 | 1.29 | 1.12 | 0.17 | 0.24 | 0.00 | 3.12 | 3.57 | 3.51 | -0.44 | 0.05 | -0.06 | 1.604 | 1.060 | 97.72 | 19.0 |
| 9.2 | 1.60 | 1.05 | 0.92 | 0.08 | 0.22 | 0.22 | 2.90 | 3.57 | 3.38 | -0.23 | 0.13 | -0.04 | 1.530 | 1.073 | 100.01 | 19.1 |
| 9.3 | 1.71 | 0.99 | 0.90 | 0.11 | -0.02 | -0.02 | 2.73 | 3.20 | 3.35 | -0.27 | 0.33 | 0.01 | 1.502 | 1.030 | 97.05 | 18.0 |
| 9.4 | 1.59 | 0.87 | 0.73 | 0.29 | -0.21 | 0.13 | 2.45 | 2.79 | 3.21 | -0.24 | 0.07 | -0.17 | 1.427 | 0.986 | 93.96 | 17.2 |
| 9.5 | 1.87 | 1.12 | 0.89 | 0.37 | 0.18 | 0.10 | 2.60 | 2.74 | 2.99 | -0.24 | -0.10 | 0.02 | 1.477 | 0.941 | 90.57 | 16.4 |
| 9.6 | 1.84 | 1.17 | 1.13 | 0.28 | -0.13 | 0.01 | 2.67 | 2.86 | 3.09 | -0.07 | 0.08 | -0.04 | 1.511 | 0.950 | 92.47 | 16.4 |
| 9.7 | 1.86 | 1.15 | 0.87 | 0.20 | 0.01 | 0.24 | 2.91 | 2.91 | 2.95 | -0.32 | 0.01 | -0.06 | 1.499 | 0.975 | 95.87 | 17.0 |
| 9.8 | 1.51 | 1.41 | 0.79 | 0.35 | -0.06 | 0.19 | 2.99 | 2.83 | 3.11 | -0.14 | -0.08 | 0.24 | 1.493 | 0.996 | 98.93 | 17.5 |
| 9.9 | 1.40 | 1.39 | 1.05 | 0.12 | 0.25 | -0.17 | 2.63 | 2.68 | 2.74 | -0.19 | -0.12 | 0.07 | 1.458 | 0.921 | 92.37 | 15.5 |
| 10.0 | 1.42 | 1.28 | 0.91 | 0.31 | 0.16 | 0.02 | 2.62 | 2.88 | 2.90 | -0.29 | 0.05 | -0.04 | 1.458 | 0.960 | 97.34 | 16.5 |
| 10.1 | 1.25 | 1.41 | 1.01 | 0.37 | 0.02 | 0.07 | 2.29 | 2.79 | 2.80 | -0.12 | 0.11 | -0.15 | 1.436 | 0.915 | 93.62 | 15.3 |
| 10.2 | 1.32 | 1.33 | 0.85 | 0.27 | 0.06 | 0.11 | 2.25 | 2.96 | 3.05 | -0.27 | 0.15 | 0.08 | 1.442 | 0.954 | 98.67 | 16.1 |
| 10.3 | 1.49 | 1.31 | 0.79 | 0.44 | -0.02 | -0.03 | 2.19 | 2.69 | 3.02 | -0.20 | 0.13 | 0.03 | 1.430 | 0.921 | 96.16 | 15.7 |
| 10.4 | 1.33 | 1.39 | 0.50 | 0.54 | -0.03 | 0.02 | 2.16 | 2.73 | 2.87 | -0.11 | 0.04 | 0.06 | 1.391 | 0.929 | 97.91 | 16.1 |
| 10.5 | 1.43 | 1.42 | 0.70 | 0.47 | 0.06 | 0.07 | 1.87 | 2.57 | 2.54 | -0.01 | -0.03 | -0.04 | 1.377 | 0.843 | 89.75 | 13.9 |
| 10.6 | 1.73 | 1.67 | 0.84 | 0.51 | 0.09 | -0.03 | 1.94 | 2.72 | 2.64 | -0.03 | 0.06 | -0.13 | 1.453 | 0.837 | 89.95 | 14.0 |
| 10.7 | 1.78 | 1.32 | 0.35 | 0.46 | -0.01 | 0.18 | 2.10 | 3.11 | 2.61 | -0.01 | 0.20 | -0.01 | 1.415 | 0.922 | 99.96 | 16.1 |
| 10.8 | 1.73 | 1.38 | 0.79 | 0.49 | -0.07 | 0.12 | 2.12 | 2.78 | 2.40 | 0.11 | 0.05 | 0.13 | 1.425 | 0.854 | 93.48 | 14.3 |
| 10.9 | 1.75 | 1.39 | 0.70 | 0.49 | -0.12 | 0.07 | 1.96 | 2.74 | 2.25 | 0.15 | 0.11 | 0.01 | 1.401 | 0.828 | 91.43 | 13.7 |
| 11.0 | 1.83 | 1.36 | 0.90 | 0.54 | -0.09 | 0.06 | 2.07 | 2.78 | 2.21 | 0.32 | -0.05 | -0.01 | 1.428 | 0.824 | 91.89 | 13.5 |
| 11.1 | 1.90 | 1.47 | 0.95 | 0.32 | -0.16 | 0.15 | 2.08 | 2.79 | 2.21 | 0.31 | -0.06 | 0.02 | 1.449 | 0.814 | 91.63 | 13.3 |
| 11.2 | 2.05 | 1.26 | 1.15 | 0.33 | 0.00 | 0.19 | 2.11 | 2.80 | 2.24 | 0.22 | -0.22 | 0.20 | 1.466 | 0.813 | 92.24 | 13.3 |
| 11.3 | 1.83 | 1.47 | 1.03 | 0.18 | 0.17 | 0.05 | 2.20 | 2.65 | 2.33 | 0.19 | -0.12 | 0.23 | 1.456 | 0.822 | 94.15 | 13.3 |
| 11.4 | 1.88 | 1.34 | 1.15 | 0.38 | 0.15 | 0.10 | 2.11 | 2.86 | 2.51 | 0.20 | 0.04 | 0.31 | 1.474 | 0.846 | 97.74 | 13.9 |
| 11.5 | 1.93 | 1.46 | 1.13 | 0.44 | 0.10 | 0.00 | 2.14 | 2.75 | 2.56 | 0.34 | 0.10 | 0.09 | 1.485 | 0.836 | 97.41 | 13.8 |
| 11.6 | 2.07 | 1.44 | 1.12 | 0.23 | -0.05 | 0.05 | 2.11 | 3.14 | 2.35 | 0.54 | 0.19 | 0.23 | 1.501 | 0.844 | 99.28 | 13.9 |
| 11.7 | 2.04 | 0.94 | 1.56 | 0.03 | -0.06 | 0.05 | 2.19 | 3.14 | 2.77 | 0.45 | 0.02 | 0.24 | 1.518 | 0.889 | 105.43 | 15.0 |
| 11.8 | 2.11 | 1.09 | 0.79 | 0.19 | 0.17 | -0.02 | 2.46 | 2.91 | 2.91 | 0.31 | 0.02 | 0.20 | 1.482 | 0.931 | 111.37 | 16.1 |
| 11.9 | 2.25 | 1.19 | 0.22 | 0.10 | 0.03 | 0.00 | 2.38 | 2.88 | 2.58 | 0.38 | 0.04 | 0.30 | 1.433 | 0.912 | 109.98 | 16.3 |
| 12.0 | 2.32 | 1.00 | 0.76 | -0.01 | 0.06 | -0.13 | 2.59 | 3.01 | 2.34 | 0.40 | 0.09 | 0.25 | 1.472 | 0.899 | 109.35 | 15.5 |
| 12.1 | 2.43 | 0.77 | 0.78 | -0.01 | 0.07 | -0.28 | 3.02 | 2.82 | 2.50 | 0.24 | -0.01 | 0.15 | 1.484 | 0.937 | 114.91 | 16.7 |
| 12.2 | 1.98 | 0.92 | 0.55 | 0.23 | 0.08 | -0.18 | 3.18 | 2.63 | 2.38 | 0.20 | -0.05 | -0.01 | 1.434 | 0.952 | 117.70 | 16.8 |
| 12.3 | 1.80 | 0.93 | 0.64 | 0.06 | 0.17 | -0.10 | 3.02 | 2.98 | 2.48 | 0.50 | 0.16 | 0.05 | 1.444 | 0.979 | 122.10 | 16.9 |
| 12.4 | 1.84 | 0.81 | 0.43 | -0.04 | 0.12 | -0.18 | 3.33 | 2.75 | 2.38 | 0.40 | 0.31 | 0.02 | 1.419 | 0.993 | 124.81 | 17.5 |
| 12.5 | 1.75 | 0.73 | 0.35 | -0.04 | -0.05 | -0.15 | 3.06 | 2.59 | 2.27 | 0.31 | 0.19 | 0.09 | 1.368 | 0.964 | 122.15 | 16.9 |
| 12.6 | 1.31 | 0.78 | 0.43 | -0.21 | -0.11 | -0.24 | 3.59 | 2.64 | 1.94 | 0.36 | 0.33 | -0.05 | 1.358 | 1.002 | 128.01 | 17.3 |
| 12.7 | 0.94 | 0.92 | 0.73 | -0.21 | -0.29 | -0.12 | 3.39 | 2.87 | 2.19 | 0.45 | 0.20 | -0.16 | 1.380 | 1.020 | 131.33 | 17.5 |
| 12.8 | 0.72 | 0.63 | 0.60 | -0.30 | -0.15 | -0.13 | 3.35 | 2.84 | 2.19 | 0.28 | 0.07 | -0.22 | 1.326 | 1.053 | 136.58 | 18.5 |
| 12.9 | 0.47 | 0.65 | 0.48 | -0.17 | -0.15 | -0.03 | 3.10 | 2.55 | 2.14 | 0.25 | 0.06 | -0.01 | 1.262 | 1.028 | 134.47 | 18.1 |
| 13.0 | 0.57 | 0.74 | 0.52 | -0.27 | -0.28 | 0.08 | 2.75 | 2.80 | 2.10 | 0.31 | -0.02 | -0.18 | 1.271 | 1.003 | 132.18 | 17.6 |
| 13.1 | 0.93 | 0.40 | 0.56 | -0.29 | -0.07 | -0.01 | 2.35 | 2.84 | 2.04 | 0.18 | -0.07 | 0.06 | 1.250 | 0.965 | 128.19 | 16.7 |
| 13.5 | 0.98 | 0.64 | 0.68 | -0.44 | -0.11 | 0.10 | 2.57 | 2.35 | 1.79 | 0.02 | -0.04 | -0.01 | 1.252 | 0.892 | 122.07 | 15.0 |
| 14.0 | 0.62 | 0.58 | 0.78 | -0.18 | -0.10 | 0.00 | 2.32 | 2.38 | 2.02 | -0.01 | -0.17 | 0.13 | 1.224 | 0.915 | 129.83 | 15.4 |
| 14.5 | 0.62 | 0.31 | 0.49 | -0.19 | 0.10 | -0.02 | 2.52 | 2.58 | 2.22 | -0.24 | -0.06 | 0.20 | 1.217 | 1.003 | 147.47 | 17.8 |
| 15.0 | 0.46 | 0.26 | 0.63 | 0.13 | -0.02 | -0.07 | 1.99 | 2.11 | 1.73 | -0.21 | -0.01 | 0.05 | 1.105 | 0.878 | 133.51 | 15.0 |
| 15.5 | 0.53 | 0.14 | 0.69 | 0.16 | -0.01 | -0.12 | 2.11 | 2.18 | 1.72 | -0.07 | -0.09 | 0.04 | 1.120 | 0.894 | 140.49 | 15.5 |
| 16.0 | 0.56 | 0.15 | 0.55 | 0.00 | -0.03 | -0.12 | 2.04 | 1.88 | 1.82 | 0.02 | -0.15 | 0.01 | 1.091 | 0.877 | 142.18 | 15.3 |
| 16.5 | 0.41 | 0.11 | 0.54 | 0.03 | 0.05 | -0.19 | 1.95 | 1.74 | 1.89 | -0.04 | 0.01 | -0.13 | 1.059 | 0.879 | 146.94 | 15.9 |
| 17.0 | 0.24 | 0.16 | 0.48 | 0.00 | 0.06 | -0.07 | 2.04 | 1.69 | 1.85 | 0.04 | -0.02 | -0.20 | 1.043 | 0.892 | 153.61 | 16.2 |
| 17.5 | 0.10 | 0.08 | 0.32 | 0.02 | 0.02 | 0.05 | 1.77 | 1.81 | 1.69 | -0.06 | 0.09 | -0.07 | 0.983 | 0.895 | 158.77 | 16.9 |
| 18.0 | 0.14 | -0.01 | 0.17 | -0.02 | 0.06 | 0.01 | 1.57 | 1.57 | 1.64 | -0.04 | 0.08 | 0.01 | 0.922 | 0.866 | 157.93 | 17.1 |
| 18.5 | 0.08 | 0.07 | 0.07 | 0.08 | -0.02 | 0.03 | 1.63 | 1.54 | 1.56 | 0.04 | 0.06 | 0.00 | 0.909 | 0.868 | 162.69 | 17.3 |
| 19.0 | 0.12 | 0.03 | 0.16 | 0.01 | -0.01 | 0.00 | 1.43 | 1.47 | 1.55 | 0.07 | 0.03 | 0.09 | 0.892 | 0.832 | 160.21 | 16.5 |
| 19.5 | 0.09 | -0.15 | 0.08 | 0.04 | -0.08 | -0.03 | 1.35 | 1.33 | 1.49 | 0.03 | 0.01 | -0.01 | 0.836 | 0.831 | 164.22 | 17.8 |
| 20.0 | 0.03 | -0.12 | 0.02 | 0.00 | -0.05 | -0.08 | 1.32 | 1.13 | 1.31 | 0.01 | 0.01 | 0.05 | 0.783 | 0.799 | 162.06 | 18.1 |
| 20.5 | -0.10 | -0.18 | -0.17 | -0.01 | -0.03 | -0.03 | 1.26 | 1.06 | 1.26 | 0.02 | -0.05 | -0.02 | 0.726 | 0.822 | 170.78 | 20.7 |
| 21.0 | -0.05 | -0.13 | -0.13 | 0.08 | 0.01 | 0.02 | 1.19 | 1.03 | 1.18 | -0.05 | 0.00 | -0.03 | 0.720 | 0.787 | 167.49 | 19.5 |
| 21.5 | -0.14 | -0.08 | -0.15 | 0.04 | 0.03 | 0.00 | 1.05 | 0.86 | 1.07 | -0.01 | 0.08 | -0.01 | 0.662 | 0.750 | 163.50 | 20.4 |
| 22.0 | -0.08 | -0.05 | -0.15 | 0.02 | -0.04 | -0.04 | 0.89 | 0.82 | 0.91 | 0.04 | 0.00 | -0.01 | 0.627 | 0.698 | 155.71 | 20.0 |
| 22.5 | -0.08 | -0.02 | -0.05 | 0.00 | 0.05 | -0.02 | 0.86 | 0.77 | 0.85 | 0.03 | 0.01 | 0.01 | 0.623 | 0.663 | 151.22 | 19.0 |
| 23.0 | -0.08 | -0.01 | -0.05 | -0.02 | 0.02 | -0.01 | 0.76 | 0.70 | 0.80 | 0.01 | -0.01 | 0.00 | 0.596 | 0.632 | 147.30 | 19.1 |
| 23.5 | -0.02 | 0.04 | -0.03 | -0.01 | 0.00 | -0.02 | 0.74 | 0.70 | 0.77 | -0.01 | 0.02 | -0.02 | 0.605 | 0.608 | 144.81 | 17.8 |

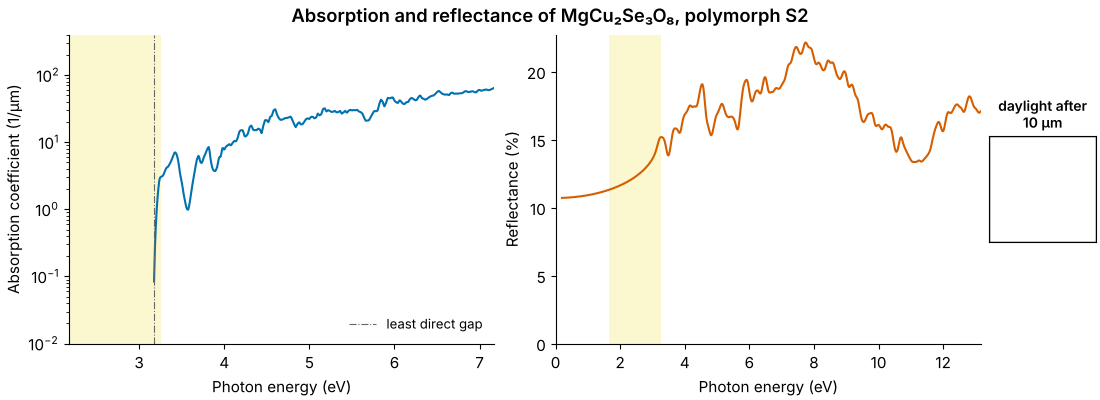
The absorption coefficient of the mean permittivity (left), and the reflectance face on as a mean over polarisations, smoothed by 0.05 eV (middle), moved up by 1.18 eV to HSE06's gap. Yellow marks the visible range. The square is the colour of daylight after 10 µm of the crystal, with no loss to reflection.

Daylight that has passed 10 µm of the crystal has the CIELAB coordinates L* 100, a* 0, b* 0, which is colourless. With no shift it has L* 31, a* 77, b* 54, which is dark red. Daylight and the eye are the CIE's standards, D65 and the observer of 1931. Excitons, which are left out, absorb below the gap, and so could colour it.

These are the most prominent peaks of the mean ε₂ between bands below 13 eV, after smoothing by 0.1 eV. The shares are those of the transitions within 0.25 eV of each, by the shells on which they start and end.

| Energy (eV) | ε₂ | Largest shares |
| --- | --- | --- |
| 3.40 | 0.55 | Cu d → Se p 36% and Cu d → O p 32% |
| 4.60 | 2.29 | Cu d → O p 28% and Cu d → Se p 26% |
| 7.72 | 4.44 | O p → O p 22% and O p → Se p 21% |
| 12.32 | 2.82 | O p → O p 20% and O p → Se p 17% |

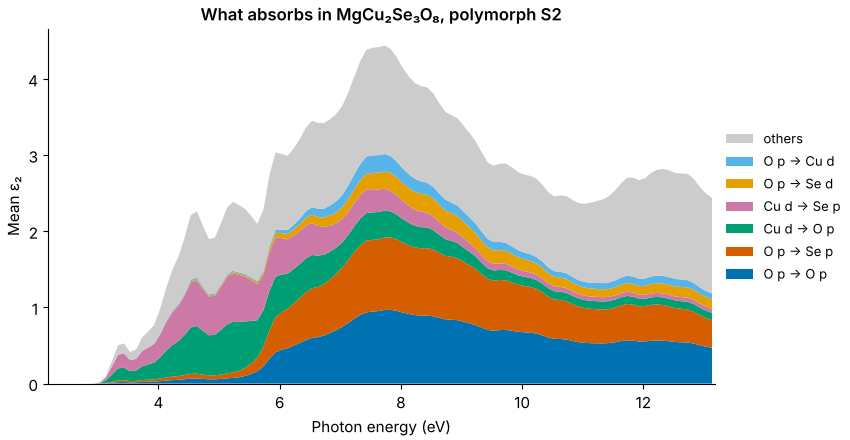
The mean ε₂, moved up by 1.18 eV to HSE06's gap, smoothed by 0.1 eV and split by the shells on which its transitions start and end. The shares are those at the coarser mesh's points, by the states' weights in the atoms' spheres.

#### Energy loss and films

A fast electron loses energy in proportion to −Im(1/ε), which peaks at a plasmon, where ε₁ passes through zero. A peak at which ε₁ stays far from zero comes from transitions between bands, and the main plasmon can lie above the range shown. Local fields, which are left out, move such peaks, and transitions above 30 eV count here only by their static part. The curve is highest near the end of its range, and isn't reliable there, since local fields can damp such a rise strongly and the calculated bands are running out.

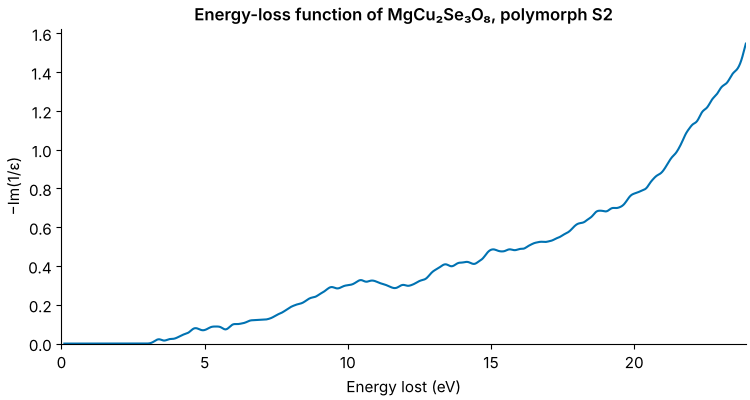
The loss function of the mean permittivity, as fast electrons would see it at small angles, moved up by 1.18 eV to HSE06's gap, smoothed by 0.1 eV.

A free-standing film of thickness d passes the share |(1 − r²) e^(iδ) / (1 − r² e^(2iδ))|² of the light, with r = (√ε − 1)/(√ε + 1) and δ = 2π √ε d/λ. The table gives it in %, for the mean permittivity.

| Wavelength (nm) | 50 nm | 200 nm | 1000 nm |
| --- | --- | --- | --- |
| 193 | 6.4 | 0.0 | 0.0 |
| 248 | 26.4 | 0.8 | 0.0 |
| 355 | 55.2 | 37.3 | 4.4 |
| 405 | 57.6 | 85.1 | 79.8 |
| 486 | 61.8 | 72.1 | 62.9 |
| 589 | 67.8 | 65.2 | 98.0 |
| 656 | 71.3 | 78.7 | 85.0 |
| 1064 | 85.4 | 78.2 | 77.8 |
| 1550 | 92.3 | 64.7 | 65.4 |
| 2500 | 96.8 | 72.5 | 66.4 |

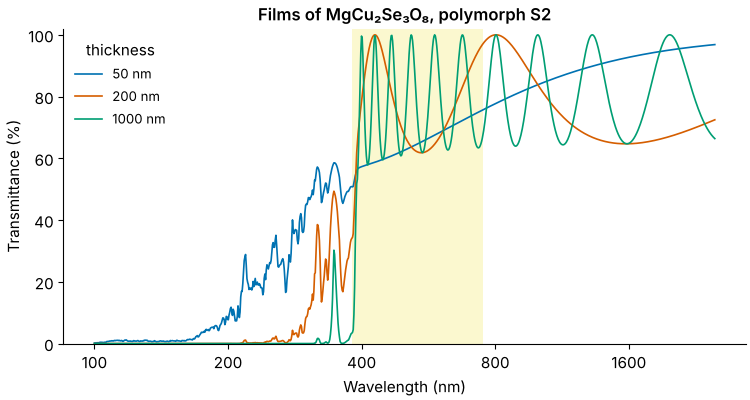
The transmittance of free-standing films of fine grains, with their interference fringes, moved up by 1.18 eV to HSE06's gap. Yellow marks the visible range.

#### Refractive index

Under the gap the principal indices are the roots of the tensor's eigenvalues, and the birefringence is the greatest less the least. The lattice's part, which lowers the index in the infrared, is left out.

| Wavelength (nm) | Least | Middle | Greatest | Mean | Birefringence |
| --- | --- | --- | --- | --- | --- |
| 405 | 2.077 | 2.163 | 2.316 | 2.185 | 0.239 |
| 486 | 1.999 | 2.085 | 2.178 | 2.088 | 0.179 |
| 589 | 1.961 | 2.046 | 2.122 | 2.043 | 0.162 |
| 656 | 1.947 | 2.032 | 2.103 | 2.027 | 0.156 |
| 1064 | 1.915 | 2.000 | 2.060 | 1.992 | 0.145 |
| 1550 | 1.906 | 1.990 | 2.048 | 1.981 | 0.142 |
| 2500 | 1.901 | 1.985 | 2.041 | 1.976 | 0.140 |
| 5000 | 1.899 | 1.982 | 2.038 | 1.973 | 0.139 |

The Abbe number is (n₅₈₉ − 1)/(n₄₈₆ − n₆₅₆) = 1.0431/0.06013 = 17. Infrared phonons and excitons, which are missing, would both lower it.

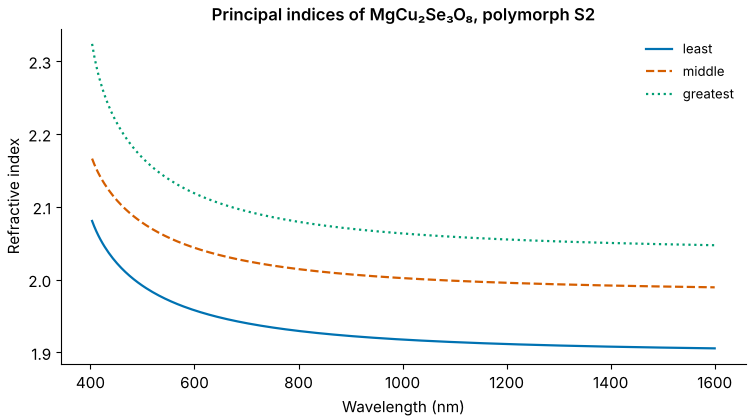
The three principal refractive indices where the crystal doesn't absorb by direct transitions, moved up by 1.18 eV to HSE06's gap. The lattice's part is left out.

Up to 2.38 eV the mean permittivity fits Sellmeier's form n² = 2.5532 + 1.3408 λ²/(λ² − 0.06079), with λ in µm, and misses by 2.6e-04 as a root mean square. From it come the group index, n − λ dn/dλ, and the dispersion of the group velocity, λ³/(2πc²) d²n/dλ². The lattice's part, which turns the dispersion negative in the infrared, is left out.

| Wavelength (nm) | Index | Group index | Dispersion (fs²/mm) |
| --- | --- | --- | --- |
| 589 | 2.044 | 2.213 | 664 |
| 656 | 2.028 | 2.155 | 529 |
| 1064 | 1.993 | 2.033 | 244 |
| 1550 | 1.982 | 2.000 | 153 |
| 2500 | 1.977 | 1.983 | 90 |

#### Excitons

The gap is indirect, so this is the exciton between the two band edges, and not the one that light makes directly. The band structure's run gave the edges' curvatures along x, y and z, as inverse masses in units of the free electron's: 0.073, 0.063, 0.042 for holes and 0.236, 0.168, 0.268 for electrons. Their means are 0.059 and 0.224, so the reduced mass is μ = 1/(0.059 + 0.224) = 3.529. With the electronic permittivity ε = 3.89, the hydrogen model binds an exciton by 13.606 eV × μ/ε² = 3167 meV, at a radius of 0.529 Å × ε/μ = 0.6 Å. That radius is under 8 Å, the least at which the model is trusted here, so the number only says that the exciton is tightly bound.

#### As a solar absorber

A film of thickness d with a mirror behind it absorbs the share 1 − exp(−2αd) of each energy in the standard spectrum AM1.5G (ASTM G173, 1000 W/m²), which gives its short-circuit current J. Its dark current is taken as the emission of a perfect absorber with its gap of 3.1718 eV, without spin–orbit coupling, at 300 K: J₀ = 2πq (kT)³ (x² + 2x + 2) exp(−x)/(h³c²) = 2.18e-47 mA/cm², with q the electron's charge and x the gap over kT. So a weak edge lowers the current, and isn't allowed to raise the open-circuit voltage, V = kT ln(J/J₀ + 1)/q. The efficiency is the greatest power on the diode's curve, J × V × the fill factor, over the sunlight's. All the sunlight above the gap would give 1.1 mA/cm² and 3.0%, which is Shockley and Queisser's limit. Defects, reflection and transport are left out.

| Thickness (nm) | J (mA/cm²) | Share of the light above the gap (%) | V (V) | Fill factor | Efficiency (%) |
| --- | --- | --- | --- | --- | --- |
| 50 | 0.34 | 30 | 2.750 | 0.947 | 0.9 |
| 100 | 0.55 | 49 | 2.762 | 0.947 | 1.4 |
| 200 | 0.79 | 69 | 2.771 | 0.947 | 2.1 |
| 500 | 1.00 | 88 | 2.778 | 0.948 | 2.6 |
| 1000 | 1.07 | 94 | 2.779 | 0.948 | 2.8 |
| 2000 | 1.10 | 97 | 2.780 | 0.948 | 2.9 |
| 5000 | 1.12 | 98 | 2.781 | 0.948 | 2.9 |

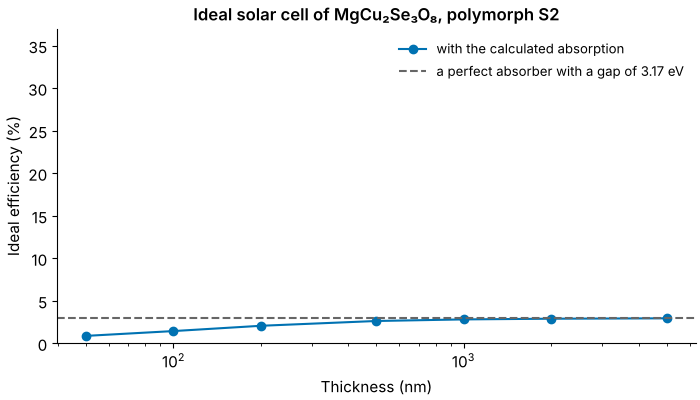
An ideal solar cell's efficiency against the film's thickness, with two passes of the light and a perfect absorber's dark current.

#### Error bars

Each value was found again from the coarser mesh's spectrum, and with the gap raised by its own error bar. Its error bar is the root of the sum of the two changes' squares. That covers the sampling of the Brillouin zone alone, and not along a₃, where both meshes have the same count. The last column has each value with r²SCAN+rVV10's own gap, and so shows how much it hangs on the functional. Neither covers excitons, local fields or the lattice's motion.

|  | Finer mesh | Coarser mesh | Gap raised by its error bar | ± | With no shift |
| --- | --- | --- | --- | --- | --- |
| Mean electronic permittivity after the shift | 3.894 | 3.895 | 3.889 | 0.005 | 4.413 |
| Least principal permittivity | 3.603 | 3.609 | 3.599 | 0.007 | 4.053 |
| Greatest principal permittivity | 4.151 | 4.148 | 4.146 | 0.006 | 4.756 |
| Mean index at 589 nm | 2.0431 | 2.0435 | 2.0413 | 0.0018 | – |
| Birefringence at 589 nm without local fields | 0.1617 | 0.1593 | 0.1612 | 0.0025 | – |
| Abbe number | 17.3 | 17.3 | 17.5 | 0.2 | – |
| Energy at which absorption first reaches 1 per µm (eV) | 3.206 | 3.210 | 3.220 | 0.015 | 2.036 |
| Absorption 0.5 eV above the least direct gap (1/µm) | 5.27 | 6.01 | 5.20 | 0.75 | 3.49 |
| Absorption 1 eV above the least direct gap (1/µm) | 13.94 | 13.17 | 13.69 | 0.82 | 9.79 |
| Ideal solar efficiency of a 500 nm film (%) | 2.63 | 2.61 | 2.57 | 0.07 | 19.79 |
| Ideal solar efficiency of a 2 µm film (%) | 2.90 | 2.89 | 2.82 | 0.08 | 22.35 |
| Solar limit of a perfect absorber with the same gap (%) | 2.99 | 2.99 | 2.90 | 0.09 | 23.06 |
| Reflectance at 589 nm (%) | 11.75 | 11.76 | 11.72 | 0.03 | 15.95 |

The error bar of HSE06's gaps is the 0.0135 eV between its two meshes, and covers the mesh alone.

#### Limits

The shift rests on HSE06. Another hybrid can give another gap, which the error bars don't cover.

The exciton's radius is too small for the hydrogen model, so its binding is only a rough size.

Local fields differ between the axes, so they can change the birefringence by far more than its error bar here. A self-consistent response to a field includes them, and this spectrum doesn't.



Further known sources of error: the limited number of empty bands.

## The gap against temperature of MgCu2Se3O8 in polymorph S2

Structure: S2 (P-1), 56 atoms

Atoms move even at 0 K, and that moves the band edges. The shift is found here by freezing the motion. In a supercell every phonon is given its root mean square amplitude at a temperature, with a random sign, and DFT gives the levels of that one arrangement. Each pattern of signs is calculated forward and reversed, which cancels every term that is odd in the displacements, and several patterns show how much is left of the cross terms between modes. The same signs serve at every temperature. Freezing the atoms is sound between levels that lie far more than a phonon's energy apart, and is rough for closer ones.

The levels are from VASP with r²SCAN+rVV10 at a cutoff of 500 eV. The density is summed at the one wave vector (¼, ¼, ¼) of the supercell, which can split degenerate levels a little, and the wave vectors of the band edges are added with no weight. The weighted point alone sets the Fermi level, so the occupations that VASP prints at the others mean nothing, and the edges are found by counting bands. Only differences from the same supercell at rest are used. A single edge's shift is measured from the cell's mean electrostatic potential, and only the gap's is free of that reference.

### The supercells and their phonons

A displaced supercell samples only the phonons whose waves fit it, so it should be wide in every direction. Among the multiples of the cell of its size, the roundest was taken, and a smaller one to show how much the size matters.

| Supercell | Atoms | Rows, in the cell's vectors | Lengths (Å) | Volume (Å³) |
| --- | --- | --- | --- | --- |
| Main | 168 | −1 1 0; 1 0 −1; −2 −1 0 | 11.79, 13.82, 16.00 | 2261 |
| Small | 56 | 1 0 0; 0 1 0; 0 0 1 | 6.80, 9.24, 12.02 | 754 |

The phonons come from PET-MAD, a potential learned from r²SCAN, which is the one meant here unless another is named, by displacements of 0.02 Å at DFT's lattice. Its atoms were first relaxed, and moved by at most 0.059 Å. The modes are then laid on DFT's own positions. The main supercell has 501 modes besides the translations, all real. Their frequencies in THz are:

```
1.23 1.23 1.26 1.26 1.35 1.43 1.43 1.46 1.50 1.50 1.64 1.67 1.67 1.67 1.71 1.71
1.73 1.74 1.74 1.80 1.80 1.80 1.83 1.83 1.90 1.90 1.92 1.96 1.97 1.97 1.99 1.99
2.03 2.11 2.13 2.13 2.15 2.15 2.15 2.22 2.23 2.23 2.26 2.26 2.33 2.37 2.37 2.37
2.37 2.42 2.43 2.43 2.48 2.48 2.48 2.49 2.53 2.53 2.54 2.58 2.58 2.63 2.63 2.66
2.73 2.73 2.78 2.79 2.79 2.85 2.85 2.87 2.88 2.88 2.92 2.92 2.93 2.94 2.95 3.02
3.02 3.08 3.08 3.14 3.15 3.19 3.21 3.21 3.24 3.26 3.26 3.35 3.35 3.35 3.36 3.36
3.38 3.41 3.41 3.50 3.50 3.50 3.53 3.57 3.57 3.62 3.62 3.69 3.69 3.69 3.73 3.75
3.75 3.76 3.83 3.83 3.84 3.87 3.87 3.97 3.97 4.00 4.08 4.08 4.12 4.12 4.12 4.14
4.15 4.15 4.18 4.24 4.26 4.26 4.32 4.32 4.33 4.34 4.34 4.34 4.39 4.39 4.44 4.46
4.46 4.46 4.48 4.54 4.54 4.62 4.66 4.66 4.66 4.69 4.69 4.72 4.77 4.77 4.84 4.85
4.86 4.91 4.91 4.93 4.93 5.01 5.02 5.02 5.05 5.10 5.10 5.12 5.12 5.23 5.26 5.26
5.29 5.37 5.37 5.39 5.39 5.40 5.46 5.46 5.46 5.52 5.56 5.56 5.64 5.73 5.73 5.74
5.75 5.75 5.82 5.83 5.87 5.87 6.10 6.10 6.12 6.23 6.43 6.43 6.47 6.57 6.57 6.61
6.61 6.61 6.67 6.87 6.87 6.91 6.91 6.91 7.00 7.00 7.00 7.04 7.04 7.18 7.18 7.22
7.28 7.28 7.33 7.35 7.37 7.37 7.49 7.59 7.59 7.62 7.75 7.75 7.81 7.81 7.89 7.89
7.94 7.94 8.01 8.01 8.03 8.15 8.20 8.20 8.25 8.25 8.27 8.30 8.31 8.31 8.39 8.44
8.46 8.46 8.53 8.56 8.56 8.59 8.63 8.63 8.71 8.71 8.76 8.80 8.86 8.86 8.86 9.02
9.02 9.04 9.04 9.05 9.08 9.17 9.17 9.18 9.24 9.24 9.34 9.34 9.34 9.35 9.40 9.40
9.40 9.54 9.54 9.60 9.66 9.66 9.66 9.71 9.71 9.78 9.78 9.85 9.87 9.87 9.88 9.92
9.98 9.98 10.06 10.08 10.09 10.09 10.15 10.15 10.20 10.21 10.21 10.34 10.34 10.34 10.53 10.53
10.60 10.85 11.09 11.09 11.16 11.23 11.23 11.27 11.27 11.30 11.50 11.50 11.60 11.91 11.96 11.96
12.70 12.70 12.70 12.72 12.80 12.80 13.20 13.20 13.28 13.39 13.46 13.46 13.56 13.62 13.62 13.62
13.69 13.69 13.70 13.73 13.73 13.83 13.93 13.95 13.95 14.05 14.05 14.05 14.13 14.13 14.27 14.27
14.32 14.32 14.33 14.46 14.53 14.53 14.54 14.98 14.98 15.08 15.11 15.21 15.21 15.39 15.39 15.40
15.49 15.49 15.55 15.66 15.66 15.71 15.80 15.91 15.91 16.20 16.32 16.32 16.33 16.52 16.52 16.59
16.59 16.64 16.87 16.87 16.92 16.96 16.96 17.08 17.08 17.08 17.14 17.50 17.55 17.55 17.65 17.72
17.72 19.88 19.88 19.94 19.96 20.03 20.03 20.26 20.28 20.28 20.35 20.35 20.41 20.79 20.79 20.81
20.85 20.85 21.20 21.48 21.58 21.58 21.74 21.74 21.74 21.75 21.90 21.91 21.91 22.04 22.04 22.09
22.23 22.24 22.24 22.43 22.43 22.85 22.87 22.87 22.90 23.02 23.02 23.72 23.80 23.81 23.81 23.85
23.85 24.14 24.14 24.18 24.41 24.46 24.46 24.66 24.66 24.73 24.84 24.84 24.87 24.91 25.16 25.16
25.58 25.58 25.66 25.86 25.89 25.89 25.97 25.97 26.05 27.13 27.13 27.20 27.20 27.26 27.30 27.42
27.60 27.60 27.70 27.79 27.79
```

A mode of angular frequency ω has the mean square amplitude σ² = (ħ/2ω) coth(ħω/2kT), in coordinates weighted by the square root of the mass. Summed over the modes, that gives each element's root mean square displacement along one axis, in pm:

| T (K) | O | Mg | Cu | Se |
| --- | --- | --- | --- | --- |
| 0 | 6.3 | 5.3 | 5.2 | 3.9 |
| 75 | 7.0 | 5.8 | 6.8 | 4.6 |
| 150 | 8.5 | 6.8 | 9.0 | 5.9 |
| 300 | 11.1 | 8.8 | 12.4 | 8.1 |
| 600 | 15.3 | 12.1 | 17.5 | 11.4 |

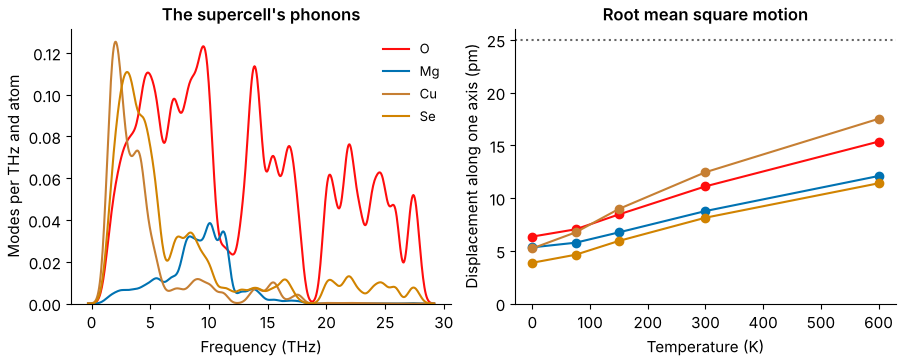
The phonons from which the supercell of 168 atoms is displaced, divided among the elements by their shares of each mode's kinetic energy (left), and each element's harmonic motion (right). Temperatures at which any element passes the dotted line aren't used.

Harmonic motion is taken as a guide only up to 25 pm, and the supercells are displaced as at 0, 300 and 600 K.

### The main supercell, of 168 atoms

At rest its 1080 electrons fill 540 bands. VASP's settings, its cycles and its levels round the gap were:

```
ENCUT = 500
EDIFF = 5.04e-05
NBANDS = 692
ISMEAR = 0
SIGMA = 0.02
METAGGA = R2SCAN
LUSE_VDW = True
BPARAM = 11.95
CPARAM = 0.0093
ISYM = -1
```

```
       N       E                     dE             d eps       ncg     rms          rms(c)
DAV:   1    -0.154645529417E+04   -0.15465E+04   -0.27610E+01  4425   0.172E+01    0.143E+01
DAV:   2    -0.154589060208E+04    0.56469E+00   -0.15732E+01  4710   0.187E+01    0.892E+00
DAV:   3    -0.154548897852E+04    0.40162E+00   -0.29003E+00  6600   0.753E+00    0.271E+00
DAV:   4    -0.154550046803E+04   -0.11490E-01   -0.39275E-01  6120   0.257E+00    0.184E+00
DAV:   5    -0.154550406543E+04   -0.35974E-02   -0.98850E-02  6240   0.925E-01    0.757E-01
DAV:   6    -0.154550559662E+04   -0.15312E-02   -0.22892E-02  5025   0.779E-01    0.495E-01
DAV:   7    -0.154550509120E+04    0.50542E-03   -0.76190E-03  5025   0.448E-01    0.259E-01
DAV:   8    -0.154550544715E+04   -0.35595E-03   -0.41219E-03  6870   0.143E-01    0.173E-01
DAV:   9    -0.154550546505E+04   -0.17897E-04   -0.20433E-04  3690   0.567E-02    0.950E-02
DAV:  10    -0.154550547691E+04   -0.11865E-04   -0.15755E-04  3255   0.603E-02    0.400E-02
DAV:  11    -0.154550547743E+04   -0.51262E-06   -0.49631E-05  2655   0.335E-02    0.141E-02
DAV:  12    -0.154550547142E+04    0.60021E-05   -0.23892E-05  2490   0.124E-02
   1 F= -.15455055E+04 E0= -.15455055E+04  d E =-.635020E-11
```

```
 k-point     2 :       0.0000   -0.5000    0.0000
  band No.  band energies     occupation
    535       3.6143      2.00000
    536       3.6303      2.00000
    537       3.6303      2.00000
    538       3.6491      2.00000
    539       3.6491      2.00000
    540       3.6693      2.00000
    541       5.7067      0.00000
    542       5.7361      0.00000
    543       5.7361      0.00000
    544       5.7731      0.00000
    545       5.8756      0.00000
    546       5.8756      0.00000
 k-point     3 :       0.3333   -0.5000   -0.3333
  band No.  band energies     occupation
    535       3.6073      2.00000
    536       3.6078      2.00000
    537       3.6103      2.00000
    538       3.6405      2.00000
    539       3.6448      2.00000
    540       3.6658      2.00000
    541       5.6530      0.00000
    542       5.7498      0.00000
    543       5.7776      0.00000
    544       5.8096      0.00000
    545       5.8503      0.00000
    546       5.9014      0.00000
```
The first 12 valence levels, from the gap outwards: 3.6693 3.6491 3.6491 3.6303 3.6303 3.6143 3.5837 3.5837 3.5800 3.5789 3.5183 3.5183

In the supercell's zone the valence edge lies at (0, −0.5, 0), and the conduction edge at (0.333, −0.5, −0.333). The gap at rest is 5.6530 − 3.6693 = 1.9837 eV, the energy is −1545.5055 eV, and the root mean square force 0.009 eV/Å.

Vibrations mix levels that are closer than a phonon's energy, which here reaches 115 meV. So each edge is followed as the mean of a group of levels, cut off at the widest spacing that starts within 100 meV of the edge and ends beyond 35 meV. That is the mean of 10 levels within 0.090 eV for the valence edge, at 3.6169 eV, and one level for the conduction edge, at 5.6530 eV. Their separation at rest is 2.0361 eV, and its change is taken as the gap's shift.

#### Main supercell at 0 K

Pattern 1, forward: 12 cycles, energy −1539.9909 eV, root mean square force 0.863 eV/Å.

```
 k-point     2 :       0.0000   -0.5000    0.0000
  band No.  band energies     occupation
    535       3.6443      2.00000
    536       3.6584      2.00000
    537       3.6788      2.00000
    538       3.6889      2.00000
    539       3.7758      2.00000
    540       3.7874      2.00000
    541       5.2816      0.00000
    542       5.4721      0.00000
    543       5.5162      0.00000
    544       5.6100      0.00000
    545       5.7118      0.00000
    546       5.8372      0.00000
 k-point     3 :       0.3333   -0.5000   -0.3333
  band No.  band energies     occupation
    535       3.6457      2.00000
    536       3.6613      2.00000
    537       3.6766      2.00000
    538       3.6894      2.00000
    539       3.7639      2.00000
    540       3.7783      2.00000
    541       5.2808      0.00000
    542       5.4790      0.00000
    543       5.5112      0.00000
    544       5.6097      0.00000
    545       5.7017      0.00000
    546       5.8386      0.00000
```
The first 12 valence levels, from the gap outwards: 3.7874 3.7758 3.6889 3.6788 3.6584 3.6443 3.5926 3.5678 3.5216 3.4738 3.4364 3.3708

Pattern 1, reversed: 12 cycles, energy −1540.1636 eV, root mean square force 0.807 eV/Å.

```
 k-point     2 :       0.0000   -0.5000    0.0000
  band No.  band energies     occupation
    535       3.5897      2.00000
    536       3.6077      2.00000
    537       3.6540      2.00000
    538       3.6806      2.00000
    539       3.7314      2.00000
    540       3.8325      2.00000
    541       5.2831      0.00000
    542       5.4147      0.00000
    543       5.6277      0.00000
    544       5.6753      0.00000
    545       5.7161      0.00000
    546       5.8042      0.00000
 k-point     3 :       0.3333   -0.5000   -0.3333
  band No.  band energies     occupation
    535       3.5884      2.00000
    536       3.6029      2.00000
    537       3.6551      2.00000
    538       3.6838      2.00000
    539       3.7266      2.00000
    540       3.8267      2.00000
    541       5.2798      0.00000
    542       5.4089      0.00000
    543       5.6393      0.00000
    544       5.6700      0.00000
    545       5.7083      0.00000
    546       5.8137      0.00000
```
The first 12 valence levels, from the gap outwards: 3.8325 3.7314 3.6806 3.6540 3.6077 3.5897 3.5534 3.5428 3.5080 3.4896 3.4348 3.4148

Pattern 2, forward: 12 cycles, energy −1539.9709 eV, root mean square force 0.858 eV/Å.

```
 k-point     2 :       0.0000   -0.5000    0.0000
  band No.  band energies     occupation
    535       3.5689      2.00000
    536       3.5849      2.00000
    537       3.6153      2.00000
    538       3.6315      2.00000
    539       3.6486      2.00000
    540       3.6915      2.00000
    541       5.4217      0.00000
    542       5.5217      0.00000
    543       5.7032      0.00000
    544       5.7942      0.00000
    545       5.8749      0.00000
    546       5.9201      0.00000
 k-point     3 :       0.3333   -0.5000   -0.3333
  band No.  band energies     occupation
    535       3.5654      2.00000
    536       3.5897      2.00000
    537       3.6028      2.00000
    538       3.6193      2.00000
    539       3.6513      2.00000
    540       3.6877      2.00000
    541       5.4179      0.00000
    542       5.5221      0.00000
    543       5.7180      0.00000
    544       5.7797      0.00000
    545       5.8705      0.00000
    546       5.9065      0.00000
```
The first 12 valence levels, from the gap outwards: 3.6915 3.6486 3.6315 3.6153 3.5849 3.5689 3.5535 3.5345 3.5265 3.4875 3.4434 3.3943

Pattern 2, reversed: 12 cycles, energy −1540.1070 eV, root mean square force 0.801 eV/Å.

```
 k-point     2 :       0.0000   -0.5000    0.0000
  band No.  band energies     occupation
    535       3.6352      2.00000
    536       3.6485      2.00000
    537       3.6628      2.00000
    538       3.7048      2.00000
    539       3.7445      2.00000
    540       3.8534      2.00000
    541       5.3261      0.00000
    542       5.3726      0.00000
    543       5.4276      0.00000
    544       5.4963      0.00000
    545       5.5520      0.00000
    546       5.6564      0.00000
 k-point     3 :       0.3333   -0.5000   -0.3333
  band No.  band energies     occupation
    535       3.6299      2.00000
    536       3.6477      2.00000
    537       3.6655      2.00000
    538       3.6900      2.00000
    539       3.7475      2.00000
    540       3.8460      2.00000
    541       5.3091      0.00000
    542       5.3615      0.00000
    543       5.4499      0.00000
    544       5.5356      0.00000
    545       5.5578      0.00000
    546       5.5935      0.00000
```
The first 12 valence levels, from the gap outwards: 3.8534 3.7445 3.7048 3.6628 3.6485 3.6352 3.6117 3.5837 3.5631 3.5315 3.4894 3.4765

Pattern 3, forward: 12 cycles, energy −1540.1581 eV, root mean square force 0.764 eV/Å.

```
 k-point     2 :       0.0000   -0.5000    0.0000
  band No.  band energies     occupation
    535       3.6200      2.00000
    536       3.6371      2.00000
    537       3.6441      2.00000
    538       3.6537      2.00000
    539       3.7330      2.00000
    540       3.8197      2.00000
    541       5.5423      0.00000
    542       5.5840      0.00000
    543       5.6014      0.00000
    544       5.7126      0.00000
    545       5.7666      0.00000
    546       5.8194      0.00000
 k-point     3 :       0.3333   -0.5000   -0.3333
  band No.  band energies     occupation
    535       3.6059      2.00000
    536       3.6204      2.00000
    537       3.6395      2.00000
    538       3.6634      2.00000
    539       3.7316      2.00000
    540       3.8118      2.00000
    541       5.5258      0.00000
    542       5.5699      0.00000
    543       5.6313      0.00000
    544       5.7161      0.00000
    545       5.7394      0.00000
    546       5.8194      0.00000
```
The first 12 valence levels, from the gap outwards: 3.8197 3.7330 3.6537 3.6441 3.6371 3.6200 3.5874 3.5687 3.5601 3.5262 3.5032 3.4313

Pattern 3, reversed: 12 cycles, energy −1539.9189 eV, root mean square force 0.921 eV/Å.

```
 k-point     2 :       0.0000   -0.5000    0.0000
  band No.  band energies     occupation
    535       3.6146      2.00000
    536       3.6249      2.00000
    537       3.6598      2.00000
    538       3.6664      2.00000
    539       3.6798      2.00000
    540       3.7351      2.00000
    541       5.1968      0.00000
    542       5.2799      0.00000
    543       5.5152      0.00000
    544       5.5877      0.00000
    545       5.5907      0.00000
    546       5.6631      0.00000
 k-point     3 :       0.3333   -0.5000   -0.3333
  band No.  band energies     occupation
    535       3.6037      2.00000
    536       3.6288      2.00000
    537       3.6524      2.00000
    538       3.6625      2.00000
    539       3.6816      2.00000
    540       3.7268      2.00000
    541       5.1992      0.00000
    542       5.2736      0.00000
    543       5.5052      0.00000
    544       5.5791      0.00000
    545       5.6163      0.00000
    546       5.6726      0.00000
```
The first 12 valence levels, from the gap outwards: 3.7351 3.6798 3.6664 3.6598 3.6249 3.6146 3.5639 3.5620 3.5119 3.4997 3.4397 3.4001

| Pattern | Separation, forward (eV) | Reversed (eV) | Their mean (eV) | Less that at rest (meV) | Valence edge's shift (meV) | Conduction edge's shift (meV) |
| --- | --- | --- | --- | --- | --- | --- |
| 1 | 1.6419 | 1.6608 | 1.6513 | −384.8 | +12.1 | −372.7 |
| 2 | 1.8336 | 1.6552 | 1.7444 | −291.7 | +2.2 | −289.5 |
| 3 | 1.8908 | 1.5874 | 1.7391 | −297.0 | +6.5 | −290.5 |

The mean shift of the gap is −324.5 meV, with a standard error of 30.2 meV over the 3 patterns.

#### Main supercell at 300 K

Pattern 1, forward: 12 cycles, energy −1536.5115 eV, root mean square force 0.926 eV/Å.

```
 k-point     2 :       0.0000   -0.5000    0.0000
  band No.  band energies     occupation
    535       3.6744      2.00000
    536       3.6974      2.00000
    537       3.7411      2.00000
    538       3.7566      2.00000
    539       3.8536      2.00000
    540       3.8945      2.00000
    541       5.0764      0.00000
    542       5.2363      0.00000
    543       5.3976      0.00000
    544       5.4858      0.00000
    545       5.5858      0.00000
    546       5.7006      0.00000
 k-point     3 :       0.3333   -0.5000   -0.3333
  band No.  band energies     occupation
    535       3.6728      2.00000
    536       3.7028      2.00000
    537       3.7407      2.00000
    538       3.7570      2.00000
    539       3.8437      2.00000
    540       3.8867      2.00000
    541       5.0777      0.00000
    542       5.2351      0.00000
    543       5.3978      0.00000
    544       5.4812      0.00000
    545       5.5879      0.00000
    546       5.7101      0.00000
```
The first 12 valence levels, from the gap outwards: 3.8945 3.8536 3.7566 3.7411 3.6974 3.6744 3.6336 3.5734 3.5041 3.4718 3.4087 3.3867

Pattern 1, reversed: 12 cycles, energy −1536.7686 eV, root mean square force 0.846 eV/Å.

```
 k-point     2 :       0.0000   -0.5000    0.0000
  band No.  band energies     occupation
    535       3.5722      2.00000
    536       3.6295      2.00000
    537       3.7055      2.00000
    538       3.7258      2.00000
    539       3.7820      2.00000
    540       3.9405      2.00000
    541       5.1178      0.00000
    542       5.2867      0.00000
    543       5.5196      0.00000
    544       5.5658      0.00000
    545       5.5873      0.00000
    546       5.6557      0.00000
 k-point     3 :       0.3333   -0.5000   -0.3333
  band No.  band energies     occupation
    535       3.5688      2.00000
    536       3.6301      2.00000
    537       3.7087      2.00000
    538       3.7290      2.00000
    539       3.7729      2.00000
    540       3.9376      2.00000
    541       5.1152      0.00000
    542       5.2804      0.00000
    543       5.5269      0.00000
    544       5.5523      0.00000
    545       5.5776      0.00000
    546       5.6785      0.00000
```
The first 12 valence levels, from the gap outwards: 3.9405 3.7820 3.7258 3.7055 3.6295 3.5722 3.5557 3.4966 3.4691 3.4260 3.4060 3.3375

Pattern 2, forward: 12 cycles, energy −1536.5737 eV, root mean square force 0.909 eV/Å.

```
 k-point     2 :       0.0000   -0.5000    0.0000
  band No.  band energies     occupation
    535       3.5689      2.00000
    536       3.5810      2.00000
    537       3.6015      2.00000
    538       3.6403      2.00000
    539       3.6593      2.00000
    540       3.7102      2.00000
    541       5.2915      0.00000
    542       5.3822      0.00000
    543       5.5675      0.00000
    544       5.6613      0.00000
    545       5.7373      0.00000
    546       5.7814      0.00000
 k-point     3 :       0.3333   -0.5000   -0.3333
  band No.  band energies     occupation
    535       3.5661      2.00000
    536       3.5803      2.00000
    537       3.6019      2.00000
    538       3.6312      2.00000
    539       3.6581      2.00000
    540       3.7063      2.00000
    541       5.2882      0.00000
    542       5.3877      0.00000
    543       5.5793      0.00000
    544       5.6465      0.00000
    545       5.7279      0.00000
    546       5.7647      0.00000
```
The first 12 valence levels, from the gap outwards: 3.7102 3.6593 3.6403 3.6015 3.5810 3.5689 3.5633 3.5441 3.5004 3.4485 3.3817 3.3459

Pattern 2, reversed: 12 cycles, energy −1536.7528 eV, root mean square force 0.850 eV/Å.

```
 k-point     2 :       0.0000   -0.5000    0.0000
  band No.  band energies     occupation
    535       3.6488      2.00000
    536       3.6561      2.00000
    537       3.6840      2.00000
    538       3.7127      2.00000
    539       3.7729      2.00000
    540       3.9388      2.00000
    541       5.1634      0.00000
    542       5.1770      0.00000
    543       5.3023      0.00000
    544       5.3670      0.00000
    545       5.4574      0.00000
    546       5.5507      0.00000
 k-point     3 :       0.3333   -0.5000   -0.3333
  band No.  band energies     occupation
    535       3.6405      2.00000
    536       3.6637      2.00000
    537       3.6804      2.00000
    538       3.7017      2.00000
    539       3.7749      2.00000
    540       3.9338      2.00000
    541       5.1412      0.00000
    542       5.1804      0.00000
    543       5.3156      0.00000
    544       5.3977      0.00000
    545       5.4623      0.00000
    546       5.4960      0.00000
```
The first 12 valence levels, from the gap outwards: 3.9388 3.7729 3.7127 3.6840 3.6561 3.6488 3.6373 3.6055 3.5325 3.5212 3.4950 3.4322

Pattern 3, forward: 12 cycles, energy −1536.6798 eV, root mean square force 0.832 eV/Å.

```
 k-point     2 :       0.0000   -0.5000    0.0000
  band No.  band energies     occupation
    535       3.6464      2.00000
    536       3.6647      2.00000
    537       3.6803      2.00000
    538       3.7016      2.00000
    539       3.7760      2.00000
    540       3.9503      2.00000
    541       5.4086      0.00000
    542       5.4673      0.00000
    543       5.5619      0.00000
    544       5.6108      0.00000
    545       5.6295      0.00000
    546       5.6834      0.00000
 k-point     3 :       0.3333   -0.5000   -0.3333
  band No.  band energies     occupation
    535       3.6293      2.00000
    536       3.6620      2.00000
    537       3.6798      2.00000
    538       3.7057      2.00000
    539       3.7757      2.00000
    540       3.9439      2.00000
    541       5.3916      0.00000
    542       5.4717      0.00000
    543       5.5810      0.00000
    544       5.6005      0.00000
    545       5.6269      0.00000
    546       5.6675      0.00000
```
The first 12 valence levels, from the gap outwards: 3.9503 3.7760 3.7016 3.6803 3.6647 3.6464 3.6183 3.5647 3.5521 3.5138 3.4437 3.4046

Pattern 3, reversed: 12 cycles, energy −1536.8548 eV, root mean square force 0.934 eV/Å.

```
 k-point     2 :       0.0000   -0.5000    0.0000
  band No.  band energies     occupation
    535       3.6057      2.00000
    536       3.6143      2.00000
    537       3.6426      2.00000
    538       3.6772      2.00000
    539       3.7340      2.00000
    540       3.8167      2.00000
    541       5.0685      0.00000
    542       5.1294      0.00000
    543       5.3440      0.00000
    544       5.4157      0.00000
    545       5.4871      0.00000
    546       5.5604      0.00000
 k-point     3 :       0.3333   -0.5000   -0.3333
  band No.  band energies     occupation
    535       3.5995      2.00000
    536       3.6140      2.00000
    537       3.6410      2.00000
    538       3.6729      2.00000
    539       3.7292      2.00000
    540       3.8121      2.00000
    541       5.0690      0.00000
    542       5.1265      0.00000
    543       5.3346      0.00000
    544       5.4194      0.00000
    545       5.4926      0.00000
    546       5.5727      0.00000
```
The first 12 valence levels, from the gap outwards: 3.8167 3.7340 3.6772 3.6426 3.6143 3.6057 3.5575 3.5115 3.4848 3.4320 3.3625 3.3009

| Pattern | Separation, forward (eV) | Reversed (eV) | Their mean (eV) | Less that at rest (meV) | Valence edge's shift (meV) | Conduction edge's shift (meV) |
| --- | --- | --- | --- | --- | --- | --- |
| 1 | 1.3977 | 1.4849 | 1.4413 | −594.9 | +38.3 | −556.5 |
| 2 | 1.7064 | 1.4702 | 1.5883 | −447.8 | +9.5 | −438.3 |
| 3 | 1.7248 | 1.4614 | 1.5931 | −443.1 | +20.4 | −422.7 |

The mean shift of the gap is −495.2 meV, with a standard error of 49.8 meV over the 3 patterns.

#### Main supercell at 600 K

Pattern 1, forward: 12 cycles, energy −1529.8534 eV, root mean square force 1.144 eV/Å.

```
 k-point     2 :       0.0000   -0.5000    0.0000
  band No.  band energies     occupation
    535       3.6975      2.00000
    536       3.7260      2.00000
    537       3.7490      2.00000
    538       3.7717      2.00000
    539       3.9024      2.00000
    540       4.0181      2.00000
    541       4.7735      0.00000
    542       5.0295      0.00000
    543       5.2145      0.00000
    544       5.2967      0.00000
    545       5.3966      0.00000
    546       5.4726      0.00000
 k-point     3 :       0.3333   -0.5000   -0.3333
  band No.  band energies     occupation
    535       3.6935      2.00000
    536       3.7306      2.00000
    537       3.7520      2.00000
    538       3.7704      2.00000
    539       3.8959      2.00000
    540       4.0127      2.00000
    541       4.7750      0.00000
    542       5.0276      0.00000
    543       5.2141      0.00000
    544       5.2875      0.00000
    545       5.4039      0.00000
    546       5.4841      0.00000
```
The first 12 valence levels, from the gap outwards: 4.0181 3.9024 3.7717 3.7490 3.7260 3.6975 3.6588 3.5583 3.5131 3.4497 3.3906 3.3784

Pattern 1, reversed: 12 cycles, energy −1530.2690 eV, root mean square force 1.037 eV/Å.

```
 k-point     2 :       0.0000   -0.5000    0.0000
  band No.  band energies     occupation
    535       3.5883      2.00000
    536       3.7185      2.00000
    537       3.7244      2.00000
    538       3.7442      2.00000
    539       3.8042      2.00000
    540       4.0213      2.00000
    541       4.8866      0.00000
    542       5.1274      0.00000
    543       5.3540      0.00000
    544       5.3618      0.00000
    545       5.4029      0.00000
    546       5.4698      0.00000
 k-point     3 :       0.3333   -0.5000   -0.3333
  band No.  band energies     occupation
    535       3.5873      2.00000
    536       3.7190      2.00000
    537       3.7272      2.00000
    538       3.7498      2.00000
    539       3.7940      2.00000
    540       4.0190      2.00000
    541       4.8849      0.00000
    542       5.1205      0.00000
    543       5.3335      0.00000
    544       5.3730      0.00000
    545       5.4034      0.00000
    546       5.4834      0.00000
```
The first 12 valence levels, from the gap outwards: 4.0213 3.8042 3.7442 3.7244 3.7185 3.5883 3.5526 3.4812 3.4365 3.3601 3.3507 3.3473

Pattern 2, forward: 12 cycles, energy −1530.2244 eV, root mean square force 1.098 eV/Å.

```
 k-point     2 :       0.0000   -0.5000    0.0000
  band No.  band energies     occupation
    535       3.5553      2.00000
    536       3.5624      2.00000
    537       3.6208      2.00000
    538       3.6416      2.00000
    539       3.6751      2.00000
    540       3.7344      2.00000
    541       5.0302      0.00000
    542       5.1627      0.00000
    543       5.3615      0.00000
    544       5.4469      0.00000
    545       5.5125      0.00000
    546       5.5948      0.00000
 k-point     3 :       0.3333   -0.5000   -0.3333
  band No.  band energies     occupation
    535       3.5552      2.00000
    536       3.5577      2.00000
    537       3.6177      2.00000
    538       3.6385      2.00000
    539       3.6750      2.00000
    540       3.7299      2.00000
    541       5.0301      0.00000
    542       5.1686      0.00000
    543       5.3680      0.00000
    544       5.4301      0.00000
    545       5.5078      0.00000
    546       5.5781      0.00000
```
The first 12 valence levels, from the gap outwards: 3.7344 3.6751 3.6416 3.6208 3.5624 3.5553 3.5426 3.5405 3.4786 3.3667 3.3276 3.3181

Pattern 2, reversed: 12 cycles, energy −1530.4050 eV, root mean square force 1.036 eV/Å.

```
 k-point     2 :       0.0000   -0.5000    0.0000
  band No.  band energies     occupation
    535       3.6454      2.00000
    536       3.6616      2.00000
    537       3.6966      2.00000
    538       3.7346      2.00000
    539       3.8426      2.00000
    540       4.0070      2.00000
    541       4.8649      0.00000
    542       4.9646      0.00000
    543       5.1046      0.00000
    544       5.1516      0.00000
    545       5.3160      0.00000
    546       5.3963      0.00000
 k-point     3 :       0.3333   -0.5000   -0.3333
  band No.  band energies     occupation
    535       3.6448      2.00000
    536       3.6679      2.00000
    537       3.6861      2.00000
    538       3.7336      2.00000
    539       3.8436      2.00000
    540       4.0035      2.00000
    541       4.8561      0.00000
    542       4.9521      0.00000
    543       5.1307      0.00000
    544       5.1716      0.00000
    545       5.2979      0.00000
    546       5.3648      0.00000
```
The first 12 valence levels, from the gap outwards: 4.0070 3.8426 3.7346 3.6966 3.6616 3.6454 3.6434 3.6060 3.5175 3.5076 3.4757 3.4152

Pattern 3, forward: 12 cycles, energy −1530.4319 eV, root mean square force 1.011 eV/Å.

```
 k-point     2 :       0.0000   -0.5000    0.0000
  band No.  band energies     occupation
    535       3.6490      2.00000
    536       3.6738      2.00000
    537       3.7238      2.00000
    538       3.7661      2.00000
    539       3.7938      2.00000
    540       4.0537      2.00000
    541       5.1773      0.00000
    542       5.2672      0.00000
    543       5.3503      0.00000
    544       5.3887      0.00000
    545       5.4818      0.00000
    546       5.5312      0.00000
 k-point     3 :       0.3333   -0.5000   -0.3333
  band No.  band energies     occupation
    535       3.6270      2.00000
    536       3.6734      2.00000
    537       3.7322      2.00000
    538       3.7688      2.00000
    539       3.7943      2.00000
    540       4.0486      2.00000
    541       5.1543      0.00000
    542       5.2863      0.00000
    543       5.3377      0.00000
    544       5.3966      0.00000
    545       5.4766      0.00000
    546       5.5315      0.00000
```
The first 12 valence levels, from the gap outwards: 4.0537 3.7938 3.7661 3.7238 3.6738 3.6490 3.6003 3.5634 3.5454 3.5397 3.4694 3.4601

Pattern 3, reversed: 12 cycles, energy −1530.9364 eV, root mean square force 1.106 eV/Å.

```
 k-point     2 :       0.0000   -0.5000    0.0000
  band No.  band energies     occupation
    535       3.5833      2.00000
    536       3.6043      2.00000
    537       3.6369      2.00000
    538       3.6708      2.00000
    539       3.7670      2.00000
    540       3.8577      2.00000
    541       4.7977      0.00000
    542       4.9019      0.00000
    543       5.0902      0.00000
    544       5.1262      0.00000
    545       5.3244      0.00000
    546       5.3862      0.00000
 k-point     3 :       0.3333   -0.5000   -0.3333
  band No.  band energies     occupation
    535       3.5897      2.00000
    536       3.5953      2.00000
    537       3.6372      2.00000
    538       3.6644      2.00000
    539       3.7625      2.00000
    540       3.8541      2.00000
    541       4.7942      0.00000
    542       4.9036      0.00000
    543       5.0903      0.00000
    544       5.1187      0.00000
    545       5.3248      0.00000
    546       5.4080      0.00000
```
The first 12 valence levels, from the gap outwards: 3.8577 3.7670 3.6708 3.6369 3.6043 3.5833 3.5488 3.4821 3.4476 3.3911 3.3062 3.2784

| Pattern | Separation, forward (eV) | Reversed (eV) | Their mean (eV) | Less that at rest (meV) | Valence edge's shift (meV) | Conduction edge's shift (meV) |
| --- | --- | --- | --- | --- | --- | --- |
| 1 | 1.0705 | 1.2418 | 1.1562 | −880.0 | +56.9 | −823.0 |
| 2 | 1.4583 | 1.1699 | 1.3141 | −722.0 | +12.1 | −709.9 |
| 3 | 1.4634 | 1.1952 | 1.3293 | −706.8 | +28.1 | −678.8 |

The mean shift of the gap is −769.6 meV, with a standard error of 55.4 meV over the 3 patterns.

### The small supercell, of 56 atoms

At rest its 360 electrons fill 180 bands. VASP's settings, its cycles and its levels round the gap were:

```
ENCUT = 500
EDIFF = 1.68e-05
NBANDS = 231
ISMEAR = 0
SIGMA = 0.02
METAGGA = R2SCAN
LUSE_VDW = True
BPARAM = 11.95
CPARAM = 0.0093
ISYM = -1
```

```
       N       E                     dE             d eps       ncg     rms          rms(c)
DAV:   1    -0.515284270441E+03   -0.51528E+03   -0.77987E+00  1560   0.159E+01    0.530E+00
DAV:   2    -0.515231407897E+03    0.52863E-01   -0.23236E+00  1725   0.131E+01    0.371E+00
DAV:   3    -0.515163097909E+03    0.68310E-01   -0.50207E-01  2040   0.616E+00    0.115E+00
DAV:   4    -0.515167220167E+03   -0.41223E-02   -0.11165E-01  2100   0.235E+00    0.893E-01
DAV:   5    -0.515168226795E+03   -0.10066E-02   -0.31597E-02  1920   0.890E-01    0.312E-01
DAV:   6    -0.515168716266E+03   -0.48947E-03   -0.57749E-03  2025   0.532E-01    0.226E-01
DAV:   7    -0.515168720348E+03   -0.40818E-05   -0.15613E-03  1785   0.356E-01    0.127E-01
DAV:   8    -0.515168746200E+03   -0.25852E-04   -0.49115E-04  1740   0.153E-01    0.540E-02
DAV:   9    -0.515168780111E+03   -0.33911E-04   -0.23341E-04  1470   0.787E-02    0.231E-02
DAV:  10    -0.515168785100E+03   -0.49888E-05   -0.39643E-05   975   0.485E-02    0.965E-03
DAV:  11    -0.515168786026E+03   -0.92586E-06   -0.10054E-05   885   0.156E-02    0.816E-03
DAV:  12    -0.515168785893E+03    0.13326E-06   -0.44848E-06   855   0.104E-02
   1 F= -.51516879E+03 E0= -.51516879E+03  d E =-.566547E-44
```

```
 k-point     2 :       0.0000    0.0000   -0.5000
  band No.  band energies     occupation
    175       3.1496      2.00000
    176       3.1521      2.00000
    177       3.5782      2.00000
    178       3.5792      2.00000
    179       3.6120      2.00000
    180       3.6673      2.00000
    181       5.7066      0.00000
    182       5.7730      0.00000
    183       6.1334      0.00000
    184       6.1843      0.00000
    185       6.2344      0.00000
    186       6.4057      0.00000
 k-point     3 :       0.0000    0.3333   -0.5000
  band No.  band energies     occupation
    175       3.1388      2.00000
    176       3.1812      2.00000
    177       3.5736      2.00000
    178       3.5993      2.00000
    179       3.6097      2.00000
    180       3.6635      2.00000
    181       5.6529      0.00000
    182       5.8502      0.00000
    183       6.1488      0.00000
    184       6.2176      0.00000
    185       6.2645      0.00000
    186       6.4454      0.00000
```

In the supercell's zone the valence edge lies at (0, 0, −0.5), and the conduction edge at (0, 0.333, −0.5). The gap at rest is 5.6529 − 3.6673 = 1.9856 eV, the energy is −515.1688 eV, and the root mean square force 0.010 eV/Å.

Vibrations mix levels that are closer than a phonon's energy, which here reaches 115 meV. So each edge is followed as the mean of a group of levels, cut off at the widest spacing that starts within 100 meV of the edge and ends beyond 35 meV. That is the mean of 4 levels within 0.089 eV for the valence edge, at 3.6092 eV, and one level for the conduction edge, at 5.6529 eV. Their separation at rest is 2.0437 eV, and its change is taken as the gap's shift.

#### Small supercell at 300 K

Pattern 1, forward: 12 cycles, energy −512.3713 eV, root mean square force 0.868 eV/Å.

```
 k-point     2 :       0.0000    0.0000   -0.5000
  band No.  band energies     occupation
    175       2.9877      2.00000
    176       3.0469      2.00000
    177       3.4039      2.00000
    178       3.5253      2.00000
    179       3.5700      2.00000
    180       3.7396      2.00000
    181       5.5991      0.00000
    182       5.8087      0.00000
    183       5.9859      0.00000
    184       6.2312      0.00000
    185       6.3162      0.00000
    186       6.4144      0.00000
 k-point     3 :       0.0000    0.3333   -0.5000
  band No.  band energies     occupation
    175       2.9888      2.00000
    176       3.0564      2.00000
    177       3.4107      2.00000
    178       3.5116      2.00000
    179       3.5737      2.00000
    180       3.7324      2.00000
    181       5.6118      0.00000
    182       5.7991      0.00000
    183       6.0080      0.00000
    184       6.2528      0.00000
    185       6.3206      0.00000
    186       6.3703      0.00000
```

Pattern 1, reversed: 12 cycles, energy −512.2626 eV, root mean square force 0.834 eV/Å.

```
 k-point     2 :       0.0000    0.0000   -0.5000
  band No.  band energies     occupation
    175       3.1815      2.00000
    176       3.3660      2.00000
    177       3.4435      2.00000
    178       3.6609      2.00000
    179       3.6981      2.00000
    180       3.7397      2.00000
    181       5.2715      0.00000
    182       5.3454      0.00000
    183       5.6570      0.00000
    184       5.7621      0.00000
    185       5.8815      0.00000
    186       6.1797      0.00000
 k-point     3 :       0.0000    0.3333   -0.5000
  band No.  band energies     occupation
    175       3.1870      2.00000
    176       3.3753      2.00000
    177       3.4583      2.00000
    178       3.6559      2.00000
    179       3.7125      2.00000
    180       3.7433      2.00000
    181       5.2017      0.00000
    182       5.4351      0.00000
    183       5.7130      0.00000
    184       5.7598      0.00000
    185       5.8612      0.00000
    186       6.1998      0.00000
```

Pattern 2, forward: 12 cycles, energy −512.1861 eV, root mean square force 0.915 eV/Å.

```
 k-point     2 :       0.0000    0.0000   -0.5000
  band No.  band energies     occupation
    175       3.0892      2.00000
    176       3.2849      2.00000
    177       3.4749      2.00000
    178       3.5629      2.00000
    179       3.6374      2.00000
    180       3.6620      2.00000
    181       5.4545      0.00000
    182       5.6354      0.00000
    183       5.9940      0.00000
    184       6.0942      0.00000
    185       6.1672      0.00000
    186       6.3999      0.00000
 k-point     3 :       0.0000    0.3333   -0.5000
  band No.  band energies     occupation
    175       3.0893      2.00000
    176       3.2839      2.00000
    177       3.4878      2.00000
    178       3.5635      2.00000
    179       3.6405      2.00000
    180       3.6755      2.00000
    181       5.4469      0.00000
    182       5.6782      0.00000
    183       6.0112      0.00000
    184       6.0919      0.00000
    185       6.2134      0.00000
    186       6.4104      0.00000
```

Pattern 2, reversed: 12 cycles, energy −512.3626 eV, root mean square force 0.878 eV/Å.

```
 k-point     2 :       0.0000    0.0000   -0.5000
  band No.  band energies     occupation
    175       3.0684      2.00000
    176       3.2396      2.00000
    177       3.5468      2.00000
    178       3.5932      2.00000
    179       3.6061      2.00000
    180       3.7519      2.00000
    181       5.3001      0.00000
    182       5.5497      0.00000
    183       5.7283      0.00000
    184       5.9194      0.00000
    185       6.0276      0.00000
    186       6.2654      0.00000
 k-point     3 :       0.0000    0.3333   -0.5000
  band No.  band energies     occupation
    175       3.0708      2.00000
    176       3.2510      2.00000
    177       3.5591      2.00000
    178       3.5858      2.00000
    179       3.6128      2.00000
    180       3.7426      2.00000
    181       5.2783      0.00000
    182       5.5905      0.00000
    183       5.7294      0.00000
    184       5.9629      0.00000
    185       6.0305      0.00000
    186       6.2394      0.00000
```

| Pattern | Separation, forward (eV) | Reversed (eV) | Their mean (eV) | Less that at rest (meV) | Valence edge's shift (meV) | Conduction edge's shift (meV) |
| --- | --- | --- | --- | --- | --- | --- |
| 1 | 2.0521 | 1.5661 | 1.8091 | −234.6 | −11.5 | −246.2 |
| 2 | 1.8626 | 1.6538 | 1.7582 | −285.5 | −4.8 | −290.3 |

The mean shift of the gap is −260.1 meV, with a standard error of 25.5 meV over the 2 patterns.

### Wider groups of levels

Displacements also make the edge's levels repel those a little further out. That narrows the gap in the real crystal too, but a supercell holds only a few of those levels, and one that happens to lie close can push far too hard. In a flat band the outermost level is also just that of the site which the displacements favour most. The mean of a wider group, cut off at the widest spacing between 0.15 and 0.35 eV from the edge, has none of these effects among its own levels, real or not, though it keeps those with deeper ones, and may take in other bands that move differently. Its difference from the edge's own shift is counted as an error. In the main supercell the wide groups have 12 and 6 of the valence and conduction levels, whose means lie 2.1898 eV apart at rest. In the small supercell the wide groups have 4 and 2 of the valence and conduction levels, whose means lie 2.1424 eV apart at rest.

| Supercell | T (K) | Pattern | Separation, forward (eV) | Reversed (eV) | Their mean less that at rest (meV) |
| --- | --- | --- | --- | --- | --- |
| Main | 0 | 1 | 1.9705 | 2.0001 | −204.6 |
| Main | 0 | 2 | 2.1458 | 1.8425 | −195.7 |
| Main | 0 | 3 | 2.0599 | 1.8945 | −212.6 |
| Main | 300 | 1 | 1.7820 | 1.8679 | −364.9 |
| Main | 300 | 2 | 2.0203 | 1.6958 | −331.8 |
| Main | 300 | 3 | 1.9302 | 1.7742 | −337.7 |
| Main | 600 | 1 | 1.5476 | 1.6723 | −579.9 |
| Main | 600 | 2 | 1.8168 | 1.4828 | −540.1 |
| Main | 600 | 3 | 1.7106 | 1.5588 | −555.2 |
| Small | 300 | 1 | 2.1458 | 1.6829 | −228.1 |
| Small | 300 | 2 | 1.9782 | 1.8099 | −248.3 |

### The amplitudes against DFT's forces

The displaced supercells also test the amplitudes. DFT's forces F do the work W = −F·u against the displacements u, which for harmonic motion is twice the energy E above rest. So 2E − W/2 is the quadratic part of DFT's energy, which should equal the potential's harmonic energy, and W/2 − E is the quartic part.

| T (K) | Pattern | Potential's harmonic energy (eV) | E, mean of the pair (eV) | W, mean of the pair (eV) | Quadratic part (eV) | Quartic part (eV) |
| --- | --- | --- | --- | --- | --- | --- |
| 0 | 1 | 5.274 | 5.428 | 10.894 | 5.409 | 0.019 |
| 0 | 2 | 5.274 | 5.466 | 10.947 | 5.459 | 0.007 |
| 0 | 3 | 5.274 | 5.467 | 10.959 | 5.455 | 0.012 |
| 300 | 1 | 8.365 | 8.865 | 18.170 | 8.646 | 0.219 |
| 300 | 2 | 8.365 | 8.842 | 17.927 | 8.721 | 0.121 |
| 300 | 3 | 8.365 | 8.738 | 17.470 | 8.742 | −0.003 |
| 600 | 1 | 13.998 | 15.444 | 32.920 | 14.429 | 1.015 |
| 600 | 2 | 13.998 | 15.191 | 31.483 | 14.640 | 0.551 |
| 600 | 3 | 13.998 | 14.821 | 29.984 | 14.650 | 0.171 |

The mean work over twice the potential's mean harmonic energy is r = 1.037 at 0 K, r = 1.067 at 300 K and r = 1.124 at 600 K. A ratio above 1, from either part, means that DFT's own amplitudes would be smaller. Their squares, and with them the shift, go as 1/√r at 0 K and nearer to 1/r when warm.

### Polar waves longer than the supercell

A periodic supercell holds no wave longer than itself, and so misses the long-range field of those longitudinal optical phonons, which binds a free electron and a free hole. That part is added by Fröhlich's model, to lowest order, over a sphere of wave vectors with the volume of the supercell's zone. Its radius is q = (6π²/2261)^(1/3) = 0.2970 Å⁻¹. A phonon of energy ħω and strength s moves an edge of mass m into the gap by s (e²k/π) [(n + 1) arctan(q/k) + (n/2) ln|(q − k)/(q + k)|], where k = √(2mω/ħ), n is its Bose occupation and e² = 14.400 eV Å. The second term, for absorption, works against the first, so this part need not grow on warming. Its singularity at q = k is rounded off over a tenth of k.

The phonons and strengths are the poles of the inverse of the direction-averaged permittivity, from this structure's Born charges, modes at Γ and electronic permittivity, ε∞ = 3.963. Those three are taken from the calculation of the permittivity and Born charges, by perturbation theory and finite displacements. The strengths add up to 0.1411, which is 1/ε∞ less the inverse of the static permittivity. The bands' curvatures are second differences of VASP's r²SCAN levels in the relaxed structure, at each edge and 0.05 Å⁻¹ to either side of it:

| Inverse mass (1/mₑ) | Along x | Along y | Along z |
| --- | --- | --- | --- |
| Holes | 0.073 | 0.063 | 0.042 |
| Electrons | 0.236 | 0.168 | 0.268 |

The masses are the inverses of these, and are capped at 50 electron masses. An inverse mass under 0.1 means that the level moves by under 1 meV over that step, or the wrong way, so it shows little more than that the band is flat there. The formula is averaged over 400 directions d, along each of which the inverse mass is the sum of d²/m over x, y and z.

| Phonon (meV) | Strength s | Hole at 0 K (meV) | Electron at 0 K (meV) | Hole at 300 K (meV) | Electron at 300 K (meV) | Hole at 600 K (meV) | Electron at 600 K (meV) |
| --- | --- | --- | --- | --- | --- | --- | --- |
| 5.46 | 0.0053 | 4.1 | 2.6 | 12.2 | 11.1 | 21.1 | 20.6 |
| 7.03 | 0.0007 | 0.6 | 0.4 | 1.2 | 1.2 | 1.8 | 2.2 |
| 7.87 | 0.0003 | 0.3 | 0.2 | 0.5 | 0.6 | 0.7 | 1.0 |
| 8.29 | 0.0007 | 0.6 | 0.4 | 1.0 | 1.2 | 1.4 | 2.1 |
| 9.12 | 0.0006 | 0.6 | 0.4 | 0.8 | 1.0 | 1.0 | 1.7 |
| 9.35 | 0.0014 | 1.3 | 0.9 | 1.7 | 2.2 | 2.1 | 3.9 |
| 10.02 | 0.0013 | 1.2 | 0.8 | 1.4 | 2.0 | 1.5 | 3.4 |
| 10.50 | 0.0010 | 0.9 | 0.6 | 0.9 | 1.4 | 0.9 | 2.4 |
| 11.21 | 0.0019 | 1.8 | 1.2 | 1.6 | 2.7 | 1.4 | 4.6 |
| 11.69 | 0.0020 | 2.0 | 1.3 | 1.6 | 2.8 | 1.1 | 4.7 |
| 12.29 | 0.0004 | 0.3 | 0.2 | 0.2 | 0.5 | 0.1 | 0.8 |
| 12.39 | 0.0004 | 0.4 | 0.3 | 0.3 | 0.5 | 0.1 | 0.9 |
| 13.30 | 0.0001 | 0.1 | 0.1 | 0.1 | 0.2 | 0.0 | 0.3 |
| 13.96 | 0.0012 | 1.1 | 0.8 | 0.6 | 1.4 | −0.2 | 2.3 |
| 14.71 | 0.0002 | 0.2 | 0.1 | 0.1 | 0.3 | −0.1 | 0.4 |
| 15.46 | 0.0006 | 0.6 | 0.4 | 0.2 | 0.7 | −0.3 | 1.1 |
| 16.30 | 0.0002 | 0.2 | 0.1 | 0.1 | 0.2 | −0.1 | 0.4 |
| 16.87 | 0.0008 | 0.8 | 0.6 | 0.3 | 0.9 | −0.5 | 1.4 |
| 18.50 | 0.0010 | 1.0 | 0.7 | 0.3 | 1.1 | −0.8 | 1.6 |
| 19.37 | 0.0002 | 0.2 | 0.1 | 0.1 | 0.2 | −0.1 | 0.3 |
| 19.49 | 0.0006 | 0.7 | 0.5 | 0.2 | 0.7 | −0.5 | 1.0 |
| 20.13 | 0.0002 | 0.2 | 0.1 | 0.1 | 0.2 | −0.1 | 0.3 |
| 20.51 | 0.0002 | 0.2 | 0.1 | 0.1 | 0.2 | −0.1 | 0.2 |
| 21.92 | 0.0005 | 0.6 | 0.4 | 0.2 | 0.5 | −0.3 | 0.7 |
| 23.14 | 0.0003 | 0.3 | 0.2 | 0.1 | 0.3 | −0.1 | 0.4 |
| 24.72 | 0.0011 | 1.3 | 0.9 | 0.7 | 1.1 | −0.3 | 1.5 |
| 25.07 | 0.0026 | 2.9 | 2.1 | 1.6 | 2.6 | −0.5 | 3.4 |
| 28.05 | 0.0014 | 1.5 | 1.2 | 1.0 | 1.3 | 0.2 | 1.6 |
| 28.61 | 0.0012 | 1.4 | 1.1 | 1.0 | 1.2 | 0.2 | 1.5 |
| 29.63 | 0.0022 | 2.5 | 1.9 | 1.8 | 2.1 | 0.6 | 2.6 |
| 31.23 | 0.0007 | 0.8 | 0.6 | 0.6 | 0.7 | 0.3 | 0.8 |
| 31.85 | 0.0002 | 0.2 | 0.1 | 0.1 | 0.1 | 0.1 | 0.2 |
| 33.14 | 0.0018 | 2.1 | 1.6 | 1.7 | 1.7 | 0.9 | 1.9 |
| 33.71 | 0.0010 | 1.1 | 0.9 | 0.9 | 0.9 | 0.5 | 1.0 |
| 35.00 | 0.0011 | 1.2 | 1.0 | 1.0 | 1.0 | 0.6 | 1.1 |
| 35.58 | 0.0037 | 4.3 | 3.3 | 3.6 | 3.5 | 2.3 | 3.8 |
| 36.09 | 0.0010 | 1.2 | 0.9 | 1.0 | 1.0 | 0.7 | 1.0 |
| 37.34 | 0.0006 | 0.8 | 0.6 | 0.7 | 0.6 | 0.5 | 0.6 |
| 38.23 | 0.0006 | 0.7 | 0.6 | 0.6 | 0.6 | 0.5 | 0.6 |
| 38.52 | 0.0009 | 1.1 | 0.8 | 0.9 | 0.8 | 0.7 | 0.9 |
| 39.27 | 0.0002 | 0.2 | 0.2 | 0.2 | 0.2 | 0.1 | 0.2 |
| 40.22 | 0.0027 | 3.2 | 2.5 | 2.9 | 2.5 | 2.2 | 2.5 |
| 40.75 | 0.0009 | 1.0 | 0.8 | 0.9 | 0.8 | 0.7 | 0.8 |
| 41.33 | 0.0014 | 1.7 | 1.3 | 1.5 | 1.3 | 1.2 | 1.3 |
| 42.19 | 0.0041 | 4.9 | 3.9 | 4.4 | 3.8 | 3.5 | 3.7 |
| 42.74 | 0.0007 | 0.8 | 0.6 | 0.7 | 0.6 | 0.6 | 0.6 |
| 42.92 | 0.0067 | 8.0 | 6.4 | 7.4 | 6.3 | 5.8 | 6.1 |
| 43.94 | 0.0007 | 0.9 | 0.7 | 0.8 | 0.7 | 0.7 | 0.7 |
| 45.34 | 0.0102 | 12.3 | 9.8 | 11.4 | 9.5 | 9.4 | 8.9 |
| 47.01 | 0.0024 | 2.9 | 2.4 | 2.8 | 2.3 | 2.3 | 2.1 |
| 47.59 | 0.0019 | 2.2 | 1.8 | 2.1 | 1.7 | 1.8 | 1.6 |
| 48.62 | 0.0018 | 2.1 | 1.7 | 2.0 | 1.6 | 1.7 | 1.5 |
| 52.84 | 0.0012 | 1.5 | 1.2 | 1.4 | 1.2 | 1.3 | 1.0 |
| 56.17 | 0.0004 | 0.5 | 0.4 | 0.4 | 0.4 | 0.4 | 0.3 |
| 56.66 | 0.0009 | 1.1 | 0.9 | 1.1 | 0.9 | 1.0 | 0.7 |
| 57.51 | 0.0003 | 0.4 | 0.3 | 0.4 | 0.3 | 0.3 | 0.2 |
| 58.99 | 0.0002 | 0.3 | 0.2 | 0.3 | 0.2 | 0.3 | 0.2 |
| 60.83 | 0.0022 | 2.7 | 2.3 | 2.7 | 2.1 | 2.5 | 1.7 |
| 63.80 | 0.0024 | 3.0 | 2.5 | 3.0 | 2.4 | 2.8 | 1.9 |
| 64.90 | 0.0012 | 1.5 | 1.2 | 1.5 | 1.2 | 1.4 | 0.9 |
| 66.72 | 0.0032 | 3.9 | 3.3 | 3.9 | 3.1 | 3.6 | 2.4 |
| 68.73 | 0.0011 | 1.4 | 1.2 | 1.4 | 1.1 | 1.3 | 0.9 |
| 70.90 | 0.0015 | 1.9 | 1.6 | 1.9 | 1.5 | 1.8 | 1.2 |
| 71.77 | 0.0073 | 9.1 | 7.7 | 9.0 | 7.3 | 8.6 | 5.7 |
| 74.25 | 0.0069 | 8.6 | 7.3 | 8.6 | 7.0 | 8.2 | 5.5 |
| 85.03 | 0.0017 | 2.1 | 1.8 | 2.1 | 1.8 | 2.0 | 1.5 |
| 86.19 | 0.0012 | 1.5 | 1.3 | 1.5 | 1.2 | 1.4 | 1.0 |
| 88.30 | 0.0022 | 2.8 | 2.5 | 2.8 | 2.4 | 2.8 | 2.0 |
| 91.46 | 0.0005 | 0.6 | 0.6 | 0.6 | 0.5 | 0.6 | 0.5 |
| 92.45 | 0.0002 | 0.2 | 0.2 | 0.2 | 0.2 | 0.2 | 0.1 |
| 93.93 | 0.0094 | 12.0 | 10.4 | 11.9 | 10.2 | 11.7 | 8.9 |
| 95.49 | 0.0025 | 3.2 | 2.8 | 3.2 | 2.8 | 3.1 | 2.4 |
| 99.14 | 0.0017 | 2.1 | 1.9 | 2.1 | 1.8 | 2.1 | 1.6 |
| 100.81 | 0.0013 | 1.6 | 1.4 | 1.6 | 1.4 | 1.6 | 1.3 |
| 103.26 | 0.0021 | 2.7 | 2.4 | 2.7 | 2.4 | 2.7 | 2.2 |
| 104.82 | 0.0034 | 4.3 | 3.8 | 4.3 | 3.8 | 4.3 | 3.4 |
| 107.85 | 0.0067 | 8.6 | 7.6 | 8.6 | 7.5 | 8.4 | 6.9 |
| 112.03 | 0.0016 | 2.1 | 1.8 | 2.1 | 1.8 | 2.1 | 1.7 |
| 115.22 | 0.0021 | 2.7 | 2.4 | 2.7 | 2.4 | 2.6 | 2.2 |
| Sum | 0.1411 | 166.4 | 134.5 | 162.0 | 153.7 | 146.0 | 169.0 |

Both edges move into the gap, so its shift is minus their sum. A band isn't parabolic over the whole sphere, so the sum is repeated with every mass halved and doubled, and the larger change is its error bar.

| T (K) | Shift of the gap (meV) | With the masses halved | Doubled | Error bar |
| --- | --- | --- | --- | --- |
| 0 | −300.8 | −264.7 | −329.7 | 36.1 |
| 300 | −315.6 | −295.4 | −308.6 | 20.3 |
| 600 | −315.0 | −320.9 | −262.3 | 52.6 |

Fröhlich's coupling constant, the sum of s e²k/2ħω averaged over directions, is 11.08 for holes and 5.69 for electrons with these masses. The carriers' calculation uses its own bands' thermally averaged masses and one effective phonon, so its constants differ.

### Thermal expansion

The supercells keep the static lattice. In the calculation of compression and biaxial strain, VASP's relaxations under pressure changed this polymorph's gap by dE/d ln V = 1.60 eV. The calculation of thermal expansion and heat capacity works to first order in the phonons' Grüneisen tensors, in the structure search's learned potential, which isn't PET-MAD. It gave the volume's expansion coefficient, in 10⁻⁶/K, as 27.3 at 100 K, 38.9 at 200 K, 43.4 at 300 K, 45.6 at 400 K and 47.5 at 600 K. That is joined by straight lines from zero at 0 K and integrated. This leaves out the expansion by zero-point motion, and takes the cell to swell in the shape in which it shrinks under pressure.

| T (K) | ΔV/V | Shift of the gap (meV) |
| --- | --- | --- |
| 300 | 0.00879 | 1.60 eV × 0.00879 = +14.0 |
| 600 | 0.02255 | 1.60 eV × 0.02255 = +36.0 |

### Error bars and the sum

The sampling error is the standard error over the patterns. The error from the choice of levels is the difference from the wide groups' mean shifts, of −204.3 meV at 0 K, −344.8 meV at 300 K and −558.4 meV at 600 K. The error from the size is the difference between the two supercells' wide groups at 300 K, |−344.8 − (−238.2)| = 106.6 meV, or that difference's standard error of 14.4 meV if it is more. It includes the smaller supercell's sampling noise and its coarser sum over the electrons' wave vectors, and tests no direction in which the two are equally long. At another temperature it is multiplied by the ratio of the wide groups' shifts, capped at 2. The error from the amplitudes is the shift times |1/√r − 1| at 0 K, and times |1/r − 1| above.

| T (K) | Sampling (meV) | Choice of levels (meV) | Supercell's size, by the wider groups (meV) | Amplitudes (meV) | In quadrature (meV) | DFT's restoring work over the harmonic one |
| --- | --- | --- | --- | --- | --- | --- |
| 0 | 30.2 | 120.2 | 63.2 | 5.8 | 139.2 | 1.04 |
| 300 | 49.8 | 150.4 | 106.6 | 31.2 | 193.5 | 1.07 |
| 600 | 55.4 | 211.2 | 172.6 | 84.8 | 291.0 | 1.12 |

The parts add up as follows, and their bars in quadrature.

| T (K) | In the supercell (meV) | By longer polar waves (meV) | By expansion (meV) | In all (meV) |
| --- | --- | --- | --- | --- |
| 0 | −325 ± 139 | −301 ± 36 | 0 | −626 ± 144 |
| 300 | −495 ± 194 | −316 ± 20 | +14 | −797 ± 195 |
| 600 | −770 ± 291 | −315 ± 53 | +36 | −1049 ± 296 |

Between 300 and 600 K the slope is (−1049 − (−797))/300 = −0.840 meV/K. The patterns' own slopes in the supercell are −0.950, −0.914 and −0.879 meV/K, with a standard error of 0.021. The errors from the levels, the size and the amplitudes change between those temperatures by 0.203, 0.220 and 0.179 meV/K, and all four in quadrature give ±0.349 meV/K.

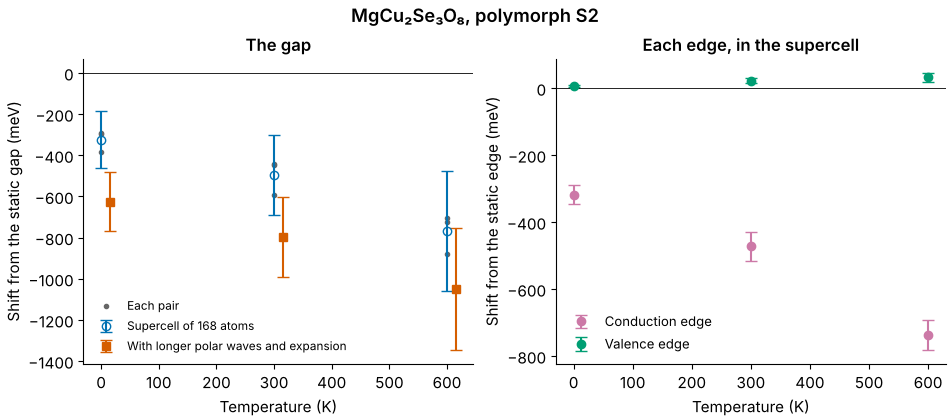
The gap's shift from its value with the atoms at rest, with its error bars (left), and each edge's shift in the main supercell, with its standard error (right). Points of one temperature are set a little apart.

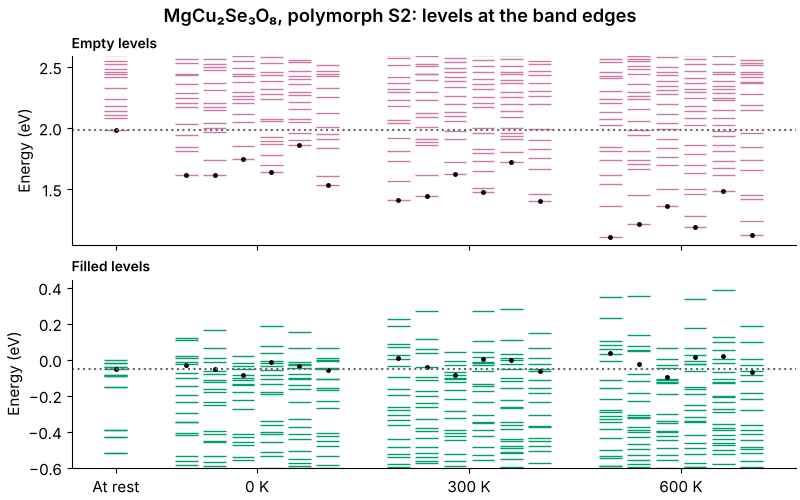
The levels at each band edge's wave vector in the main supercell, at rest and in each displaced arrangement that is used, measured from the highest filled level at rest. Black dots are the means that stand for the edges, and the dotted lines are those at rest.

### Limits

No bar covers the functional's error in the coupling, or the error of the expansion's part. Self-trapping and spin–orbit coupling are left out. Each edge is followed at one wave vector, and another may pass it.

The conduction edge lies among many close levels, so its outermost ones pick out whichever sites the displacements favour. Reversal doesn't cancel that, and it grows with the supercell. Its wider group moves by −212, −347 and −555 meV, which that edge's standard errors don't cover, and the error from the choice of levels is one-sided, towards a smaller shift.

Fröhlich's coupling constant is 11.1 for holes and 5.7 for electrons, from the masses at the very edges and summed over all polar phonons (thermally averaged masses and one effective phonon, as used for mobility, give other values). The longer polar waves are taken only to lowest order, which no bar covers.

The longer polar waves' part is for a free electron and a free hole, and would be smaller for a bound pair. Its bar is from halving and doubling the masses.

The expansion by zero-point motion is left out.

### Wall time and hardware

Phonons by finite displacements in PET-MAD, supercells of 168 and 56 atoms: 1343 s of wall time on 16 virtual x86-64 CPUs (AMD EPYC), loading included

## Molecular dynamics of MgCu2Se3O8, polymorph S2

Classical molecular dynamics in a learned interatomic potential, by velocity Verlet with stochastic rescaling of the velocities and of the cell, which sample the constant-temperature, constant-pressure ensemble. It asks whether the structure survives heat, where it melts, and how its atoms move. The nuclei are classical, which overstates the heat capacity and the expansion of light or stiffly bound atoms near room temperature, and understates their motion. The potential has no explicit electrons. The runs last tens of picoseconds in small boxes, so surviving them shows that nothing happens quickly, and says nothing of slow decomposition.

### The box

Relaxed again in the learned potential, the cell has 56 atoms, with a = 6.893, b = 9.229 and c = 12.091 Å, α = 92.5°, β = 90.8° and γ = 93.8°. Its volume is 13.689 Å³ per atom, 1.7% more than in r²SCAN+rVV10. This is the smallest cell with its shortest edges, and all directions below refer to it.

| Atom | Element | x | y | z |
| --- | --- | --- | --- | --- |
| 1 | O | 0.3499 | 0.3524 | 0.2141 |
| 2 | O | 0.1205 | 0.9850 | 0.7265 |
| 3 | O | 0.8795 | 0.0150 | 0.2735 |
| 4 | O | 0.6501 | 0.6476 | 0.7859 |
| 5 | O | 0.7186 | 0.5498 | 0.0352 |
| 6 | O | 0.6172 | 0.1122 | 0.1428 |
| 7 | O | 0.2223 | 0.9629 | 0.4390 |
| 8 | O | 0.2760 | 0.4773 | 0.5871 |
| 9 | O | 0.7240 | 0.5227 | 0.4129 |
| 10 | O | 0.7777 | 0.0371 | 0.5610 |
| 11 | O | 0.3828 | 0.8878 | 0.8572 |
| 12 | O | 0.2814 | 0.4502 | 0.9648 |
| 13 | O | 0.6106 | 0.8142 | 0.0546 |
| 14 | O | 0.8575 | 0.2967 | 0.9523 |
| 15 | O | 0.1509 | 0.6806 | 0.4449 |
| 16 | O | 0.3799 | 0.2036 | 0.5669 |
| 17 | O | 0.0868 | 0.3837 | 0.3640 |
| 18 | O | 0.9993 | 0.5737 | 0.8443 |
| 19 | O | 0.2342 | 0.9780 | 0.0871 |
| 20 | O | 0.4322 | 0.8835 | 0.6403 |
| 21 | O | 0.8491 | 0.3194 | 0.5551 |
| 22 | O | 0.6201 | 0.7964 | 0.4331 |
| 23 | O | 0.3894 | 0.1858 | 0.9454 |
| 24 | O | 0.1425 | 0.7033 | 0.0477 |
| 25 | O | 0.1881 | 0.8022 | 0.2521 |
| 26 | O | 0.2959 | 0.3187 | 0.7634 |
| 27 | O | 0.7041 | 0.6813 | 0.2366 |
| 28 | O | 0.8119 | 0.1978 | 0.7479 |
| 29 | O | 0.0007 | 0.4263 | 0.1557 |
| 30 | O | 0.9132 | 0.6163 | 0.6360 |
| 31 | O | 0.5678 | 0.1165 | 0.3597 |
| 32 | O | 0.7658 | 0.0220 | 0.9129 |
| 33 | Mg | 0.5000 | 0.0000 | 0.0000 |
| 34 | Mg | 0.5000 | 1.0000 | 0.5000 |
| 35 | Mg | 1.0000 | 0.5000 | 0.0000 |
| 36 | Mg | 0.0000 | 0.5000 | 0.5000 |
| 37 | Cu | 0.9964 | 0.1925 | 0.3255 |
| 38 | Cu | 0.0036 | 0.8075 | 0.6745 |
| 39 | Cu | 0.8046 | 0.2729 | 0.1470 |
| 40 | Cu | 0.7369 | 0.8324 | 0.8442 |
| 41 | Cu | 0.1954 | 0.7271 | 0.8530 |
| 42 | Cu | 0.2631 | 0.1676 | 0.1558 |
| 43 | Cu | 0.6482 | 0.3197 | 0.3732 |
| 44 | Cu | 0.3518 | 0.6803 | 0.6268 |
| 45 | Se | 0.5727 | 0.6422 | 0.3616 |
| 46 | Se | 0.4340 | 0.3506 | 0.8986 |
| 47 | Se | 0.0722 | 0.8430 | 0.1246 |
| 48 | Se | 0.9282 | 0.1707 | 0.6096 |
| 49 | Se | 0.9278 | 0.1570 | 0.8754 |
| 50 | Se | 0.5660 | 0.6494 | 0.1014 |
| 51 | Se | 0.4273 | 0.3578 | 0.6384 |
| 52 | Se | 0.0718 | 0.8293 | 0.3904 |
| 53 | Se | 0.8189 | 0.5330 | 0.7490 |
| 54 | Se | 0.6359 | 0.0043 | 0.2542 |
| 55 | Se | 0.3641 | 0.9957 | 0.7458 |
| 56 | Se | 0.1811 | 0.4670 | 0.2510 |

It was repeated 2×2×1 times, which gives 224 atoms and a box 12.1 Å wide at its narrowest. The time step was 2 fs, set by the lightest atom.

### Heating until it flows

Three independent runs began at 100 K and were heated at 20 K/ps at zero pressure, with the cell free to change size and shape. The first run's table has every element. Each row is a mean over 2 ps. An element's order is the projection of its 20 strongest Bragg amplitudes on those of the crystal at rest, Re Σ F(hkl) F₀(hkl)* / Σ |F₀(hkl)|². Vibration lowers it gently, and melting takes it to 0. Its move is the mean squared shift, in Å², of its atoms' mean positions since two rows before. The order counts as lost from where its mean over the atoms stays under 0.25, which sliding layers or turning groups can bring about too. The box flows from where every element's move stays over 1.5 Å².

| T (K) | Enthalpy (meV/atom) | V (Å³/atom) | O order | Mg order | Cu order | Se order | Mean order | O move | Mg move | Cu move | Se move |
| --- | --- | --- | --- | --- | --- | --- | --- | --- | --- | --- | --- |
| 120 | 0.0 | 13.763 | 0.98 | 0.99 | 0.98 | 0.99 | 0.98 | 0.00 | 0.00 | 0.00 | 0.00 |
| 160 | 11.3 | 13.805 | 0.98 | 0.99 | 0.98 | 0.99 | 0.98 | 0.00 | 0.00 | 0.00 | 0.00 |
| 200 | 20.8 | 13.854 | 0.97 | 0.99 | 0.97 | 0.99 | 0.98 | 0.00 | 0.00 | 0.00 | 0.00 |
| 240 | 30.4 | 13.776 | 0.97 | 0.99 | 0.98 | 0.98 | 0.97 | 0.00 | 0.00 | 0.00 | 0.00 |
| 280 | 41.8 | 13.797 | 0.96 | 0.99 | 0.96 | 0.98 | 0.96 | 0.00 | 0.00 | 0.00 | 0.00 |
| 320 | 49.7 | 13.922 | 0.94 | 0.98 | 0.95 | 0.97 | 0.95 | 0.00 | 0.00 | 0.00 | 0.00 |
| 360 | 61.2 | 14.032 | 0.94 | 0.98 | 0.96 | 0.97 | 0.95 | 0.00 | 0.00 | 0.00 | 0.00 |
| 400 | 75.9 | 14.111 | 0.91 | 0.98 | 0.93 | 0.97 | 0.93 | 0.00 | 0.00 | 0.00 | 0.00 |
| 440 | 85.3 | 14.070 | 0.92 | 0.97 | 0.93 | 0.96 | 0.93 | 0.00 | 0.00 | 0.00 | 0.00 |
| 480 | 92.6 | 14.005 | 0.92 | 0.97 | 0.93 | 0.97 | 0.94 | 0.00 | 0.00 | 0.01 | 0.00 |
| 520 | 108.6 | 13.951 | 0.91 | 0.97 | 0.92 | 0.95 | 0.92 | 0.00 | 0.00 | 0.05 | 0.00 |
| 560 | 117.2 | 13.962 | 0.90 | 0.97 | 0.89 | 0.95 | 0.92 | 0.00 | 0.00 | 0.06 | 0.00 |
| 600 | 134.6 | 14.068 | 0.87 | 0.96 | 0.84 | 0.93 | 0.89 | 0.01 | 0.00 | 0.18 | 0.01 |
| 640 | 142.8 | 13.993 | 0.87 | 0.96 | 0.84 | 0.93 | 0.89 | 0.01 | 0.00 | 0.13 | 0.00 |
| 680 | 153.3 | 14.029 | 0.85 | 0.96 | 0.78 | 0.92 | 0.86 | 0.01 | 0.00 | 0.18 | 0.01 |
| 720 | 165.8 | 14.131 | 0.86 | 0.95 | 0.83 | 0.92 | 0.87 | 0.01 | 0.00 | 0.14 | 0.00 |
| 760 | 173.2 | 14.360 | 0.83 | 0.95 | 0.84 | 0.93 | 0.86 | 0.02 | 0.01 | 0.22 | 0.01 |
| 800 | 192.7 | 14.329 | 0.81 | 0.95 | 0.76 | 0.91 | 0.83 | 0.02 | 0.00 | 0.13 | 0.01 |
| 840 | 205.7 | 14.423 | 0.76 | 0.94 | 0.64 | 0.88 | 0.78 | 0.04 | 0.02 | 0.51 | 0.02 |
| 880 | 223.5 | 14.465 | 0.70 | 0.92 | 0.53 | 0.85 | 0.72 | 0.07 | 0.03 | 1.14 | 0.03 |
| 920 | 222.4 | 14.616 | 0.68 | 0.92 | 0.43 | 0.83 | 0.69 | 0.09 | 0.04 | 1.19 | 0.04 |
| 960 | 251.4 | 14.933 | 0.59 | 0.90 | 0.35 | 0.78 | 0.62 | 0.10 | 0.05 | 1.19 | 0.04 |
| 1000 | 256.4 | 14.852 | 0.58 | 0.91 | 0.36 | 0.80 | 0.62 | 0.10 | 0.07 | 0.94 | 0.05 |
| 1040 | 267.3 | 14.918 | 0.59 | 0.89 | 0.36 | 0.77 | 0.62 | 0.14 | 0.09 | 1.82 | 0.07 |
| 1080 | 270.9 | 14.935 | 0.59 | 0.88 | 0.31 | 0.79 | 0.61 | 0.10 | 0.06 | 2.73 | 0.03 |
| 1120 | 282.6 | 15.193 | 0.53 | 0.84 | 0.34 | 0.73 | 0.57 | 0.16 | 0.16 | 1.59 | 0.06 |
| 1160 | 303.4 | 15.001 | 0.52 | 0.80 | 0.33 | 0.73 | 0.56 | 0.22 | 0.31 | 2.16 | 0.10 |
| 1200 | 323.2 | 14.967 | 0.52 | 0.82 | 0.39 | 0.73 | 0.57 | 0.30 | 0.16 | 1.94 | 0.12 |
| 1240 | 340.6 | 15.489 | 0.48 | 0.81 | 0.31 | 0.69 | 0.52 | 0.35 | 0.43 | 2.97 | 0.19 |
| 1280 | 346.6 | 15.336 | 0.36 | 0.60 | 0.26 | 0.57 | 0.41 | 0.76 | 1.28 | 4.61 | 0.39 |
| 1320 | 383.6 | 16.053 | 0.24 | 0.47 | 0.23 | 0.45 | 0.30 | 1.09 | 1.32 | 7.98 | 0.52 |
| 1360 | 418.2 | 16.855 | 0.13 | 0.33 | 0.19 | 0.32 | 0.20 | 1.91 | 1.50 | 6.41 | 1.10 |
| 1400 | 445.2 | 17.659 | 0.05 | 0.23 | 0.03 | 0.25 | 0.10 | 2.58 | 2.70 | 7.45 | 1.31 |
| 1440 | 459.7 | 17.286 | 0.01 | 0.13 | 0.02 | 0.14 | 0.05 | 3.59 | 4.55 | 9.38 | 2.43 |
| 1480 | 480.5 | 17.562 | 0.01 | 0.05 | 0.05 | 0.06 | 0.03 | 4.70 | 5.76 | 13.24 | 3.29 |
| 1520 | 478.3 | 17.231 | 0.04 | 0.04 | 0.00 | 0.03 | 0.03 | 5.21 | 5.33 | 13.50 | 3.80 |
| 1560 | 507.0 | 17.730 | -0.01 | -0.01 | -0.02 | 0.01 | -0.01 | 6.75 | 4.89 | 12.42 | 4.57 |
| 1600 | 515.2 | 18.844 | 0.00 | -0.03 | -0.02 | 0.05 | 0.01 | 7.94 | 8.03 | 15.78 | 5.09 |

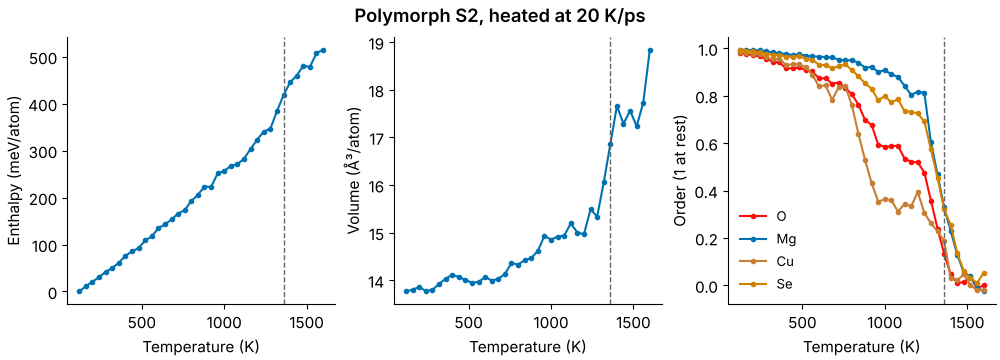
The enthalpy (from the first point), volume and each element's order as polymorph S2 is heated at 20 K/ps in the learned potential. The dashed line, at 1360 K, is where the order's mean over the atoms falls under 0.25 for good.

Heated at 20 K/ps, the crystal lost its order at about 1360 K, and all its atoms flowed from about 1440 K. A perfect crystal with no surface superheats at this rate, so it would melt below where it flowed.

Another run, with the order's mean over the atoms, and the least move among the elements:

| T (K) | Enthalpy (meV/atom) | V (Å³/atom) | Mean order | Move |
| --- | --- | --- | --- | --- |
| 120 | 0.0 | 13.710 | 0.99 | 0.00 |
| 160 | 11.2 | 13.760 | 0.98 | 0.00 |
| 200 | 21.4 | 13.800 | 0.97 | 0.00 |
| 240 | 34.1 | 13.842 | 0.97 | 0.00 |
| 280 | 40.4 | 13.960 | 0.96 | 0.00 |
| 320 | 52.7 | 13.869 | 0.95 | 0.00 |
| 360 | 61.0 | 13.854 | 0.95 | 0.00 |
| 400 | 74.2 | 13.859 | 0.94 | 0.00 |
| 440 | 81.0 | 13.897 | 0.94 | 0.00 |
| 480 | 97.7 | 13.871 | 0.92 | 0.00 |
| 520 | 109.2 | 13.952 | 0.91 | 0.00 |
| 560 | 112.4 | 13.831 | 0.91 | 0.00 |
| 600 | 127.5 | 14.011 | 0.91 | 0.00 |
| 640 | 141.7 | 13.958 | 0.90 | 0.00 |
| 680 | 151.7 | 13.959 | 0.86 | 0.01 |
| 720 | 168.8 | 14.132 | 0.77 | 0.02 |
| 760 | 178.5 | 14.263 | 0.74 | 0.02 |
| 800 | 195.3 | 14.255 | 0.69 | 0.01 |
| 840 | 198.6 | 14.256 | 0.69 | 0.03 |
| 880 | 214.1 | 14.245 | 0.70 | 0.02 |
| 920 | 231.3 | 14.243 | 0.72 | 0.03 |
| 960 | 236.3 | 14.330 | 0.71 | 0.03 |
| 1000 | 252.3 | 14.387 | 0.69 | 0.03 |
| 1040 | 263.7 | 14.405 | 0.66 | 0.03 |
| 1080 | 280.5 | 14.563 | 0.64 | 0.02 |
| 1120 | 299.3 | 14.817 | 0.64 | 0.02 |
| 1160 | 299.9 | 15.001 | 0.60 | 0.05 |
| 1200 | 326.7 | 15.061 | 0.55 | 0.06 |
| 1240 | 338.1 | 15.347 | 0.46 | 0.13 |
| 1280 | 360.9 | 15.312 | 0.41 | 0.19 |
| 1320 | 390.4 | 15.894 | 0.35 | 0.37 |
| 1360 | 419.5 | 16.199 | 0.19 | 0.85 |
| 1400 | 434.3 | 16.742 | 0.11 | 1.70 |
| 1440 | 445.3 | 18.130 | 0.03 | 3.23 |
| 1480 | 471.8 | 17.928 | 0.01 | 2.91 |
| 1520 | 489.6 | 17.805 | 0.03 | 3.88 |
| 1560 | 509.1 | 18.825 | 0.02 | 4.58 |

Another run, with the order's mean over the atoms, and the least move among the elements:

| T (K) | Enthalpy (meV/atom) | V (Å³/atom) | Mean order | Move |
| --- | --- | --- | --- | --- |
| 120 | 0.0 | 13.790 | 0.98 | 0.00 |
| 160 | 8.1 | 13.776 | 0.98 | 0.00 |
| 200 | 21.4 | 13.818 | 0.97 | 0.00 |
| 240 | 30.5 | 13.899 | 0.96 | 0.00 |
| 280 | 40.9 | 13.916 | 0.96 | 0.00 |
| 320 | 54.2 | 14.025 | 0.94 | 0.00 |
| 360 | 67.5 | 13.871 | 0.94 | 0.00 |
| 400 | 74.9 | 13.939 | 0.94 | 0.00 |
| 440 | 87.8 | 13.986 | 0.93 | 0.00 |
| 480 | 100.2 | 13.886 | 0.91 | 0.00 |
| 520 | 109.9 | 13.899 | 0.90 | 0.00 |
| 560 | 126.0 | 13.881 | 0.91 | 0.00 |
| 600 | 131.7 | 13.894 | 0.90 | 0.01 |
| 640 | 136.9 | 13.906 | 0.88 | 0.01 |
| 680 | 160.4 | 13.990 | 0.85 | 0.01 |
| 720 | 166.4 | 14.024 | 0.78 | 0.02 |
| 760 | 184.4 | 14.272 | 0.74 | 0.03 |
| 800 | 195.5 | 14.125 | 0.75 | 0.01 |
| 840 | 206.5 | 14.290 | 0.73 | 0.02 |
| 880 | 217.4 | 14.340 | 0.72 | 0.03 |
| 920 | 232.9 | 14.511 | 0.69 | 0.01 |
| 960 | 241.0 | 14.415 | 0.70 | 0.03 |
| 1000 | 251.2 | 14.389 | 0.70 | 0.02 |
| 1040 | 271.0 | 14.327 | 0.67 | 0.03 |
| 1080 | 288.7 | 14.408 | 0.65 | 0.04 |
| 1120 | 291.8 | 14.486 | 0.65 | 0.03 |
| 1160 | 310.4 | 14.476 | 0.62 | 0.03 |
| 1200 | 292.8 | 14.681 | 0.63 | 0.06 |
| 1240 | 332.5 | 14.784 | 0.60 | 0.04 |
| 1280 | 353.7 | 15.288 | 0.55 | 0.08 |
| 1320 | 348.1 | 15.307 | 0.50 | 0.13 |
| 1360 | 374.9 | 15.409 | 0.46 | 0.15 |
| 1400 | 418.7 | 16.177 | 0.31 | 0.59 |
| 1440 | 452.5 | 16.649 | 0.21 | 1.10 |
| 1480 | 472.7 | 17.589 | 0.11 | 2.46 |
| 1520 | 485.9 | 17.309 | 0.03 | 4.29 |
| 1560 | 492.0 | 17.661 | 0.01 | 3.53 |
| 1600 | 507.7 | 17.639 | 0.01 | 4.61 |
| 1640 | 525.1 | 18.357 | -0.01 | 6.09 |

Read in the same way, the runs give:

| Run | Order lost (K) | Flows (K) |
| --- | --- | --- |
| 1 | 1360 | 1440 |
| 2 | 1360 | 1400 |
| 3 | 1440 | 1480 |

Over 3 independent heating runs the order was lost at 1387 ± 27 K. That error is the runs' scatter, and leaves out the potential's own. It is the standard error of the mean, or half the step between rows if that is larger.

### The crystal beside its own melt

A second copy of the box was melted, and cooled to 1000 K. That melt and the crystal were each followed there for 8 ps at zero pressure. The enthalpy is from the crystal at rest. Errors are from five blocks, and are doubled, since blocks so short are correlated.

|  | Enthalpy (meV/atom) | V (Å³/atom) |
| --- | --- | --- |
| Crystal | 287.6 ± 2.5 | 14.451 ± 0.133 |
| Melt | 347.0 ± 7.1 | 17.418 ± 0.187 |

So the heat of melting at that temperature is 347.0 − 287.6 = 59 ± 7 meV per atom, and the volume changes by 17.418/14.451 − 1 = 21%. A melt that is thick at that temperature may not have had time to settle, which those errors leave out.

A surface takes away the barrier to melting, so such a melt was stacked on a slab of the crystal 24.5 Å thick, cut across the c axis where that leaves the least dipole. That gave 672 atoms, 40.0 Å long, with two interfaces of 272 Å². Copies settled for 4 ps at each temperature and then ran for 40 ps at zero pressure. Melting takes up heat and freezing gives it out, so the enthalpy shows which side grows. The table has it in meV per atom, from the mean of each run's first three values.

| Time (ps) | 810 K | 910 K | 1010 K | 1110 K | 1210 K | 1310 K |
| --- | --- | --- | --- | --- | --- | --- |
| 1 | 1.9 | 6.0 | -1.8 | -2.9 | 0.6 | -3.7 |
| 3 | 3.0 | -0.5 | -4.0 | 0.1 | -1.8 | 4.8 |
| 5 | -4.9 | -5.5 | 5.8 | 2.8 | 1.2 | -1.1 |
| 7 | -8.6 | -6.6 | 4.0 | -1.1 | 6.5 | 4.2 |
| 9 | -7.8 | -11.5 | 4.7 | 2.9 | 15.0 | 0.4 |
| 11 | -10.1 | -9.0 | 1.4 | 6.9 | 0.7 | 9.7 |
| 13 | -15.5 | -10.5 | -0.3 | 6.5 | 1.8 | -6.6 |
| 15 | -10.9 | -10.5 | -5.2 | 8.2 | 8.0 | -12.4 |
| 17 | -15.8 | -9.0 | 0.7 | 8.7 | 0.3 | -8.4 |
| 19 | -9.9 | -15.5 | 8.2 | 3.8 | -5.6 | -2.1 |
| 21 | -10.6 | -12.4 | 15.6 | 9.0 | -2.0 | -7.7 |
| 23 | -15.9 | -15.9 | 16.1 | 13.8 | -4.8 | -5.8 |
| 25 | -10.9 | -15.9 | 7.8 | 8.7 | 0.7 | -11.2 |
| 27 | -9.6 | -17.0 | 0.1 | 12.8 | -2.0 | -8.5 |
| 29 | -10.5 | -19.0 | -0.6 | 12.9 | 5.1 | -6.3 |
| 31 | -15.5 | -14.6 | 9.4 | 22.1 | -0.6 | -1.5 |
| 33 | -18.1 | -13.5 | 8.4 | 18.3 | 6.4 | -10.6 |
| 35 | -17.6 | -9.4 | 8.0 | 20.2 | 4.4 | -3.3 |
| 37 | -14.1 | -19.9 | 3.8 | 14.3 | -2.8 | -4.4 |
| 39 | -10.3 | -15.7 | 4.4 | -1.2 | 3.9 | -8.5 |

The mean of the last three values, over the heat of melting of 59 meV per atom, is the run's rise, which is about the share of the box that melted between those times. It misses what melted sooner, so it can be small in a hot run whose slab has gone. Its error is from the scatter between successive values, taken 1.6 times since they are correlated. The table also gives the share of each element's atoms in the slab that ended within 1.5 Å of where they began, and the share of the melt's atoms within 0.7 Å of the crystal's lattice, carried on beyond its faces, at the start and at the end. A run melts if its rise is over 6% and over twice its error. If instead no element kept 30% of its places, its slab counts as gone, by melting while it settled, provided that a colder run melted. Otherwise it has only left its places, as sliding would do too. It grows if half the melt ends on the lattice, or if the enthalpy fell by 6% and the share on the lattice rose by 10 points, since a cold melt also gives out heat by relaxing.

| T (K) | Rise (%) | O kept (%) | Mg kept (%) | Cu kept (%) | Se kept (%) | Melt on the lattice (%) | Verdict |
| --- | --- | --- | --- | --- | --- | --- | --- |
| 810 | -24 ± 6 | 87 | 100 | 39 | 90 | 3 to 4 | steady |
| 910 | -25 ± 6 | 79 | 94 | 39 | 95 | 4 to 4 | steady |
| 1010 | 9 ± 8 | 29 | 41 | 12 | 36 | 5 to 6 | steady |
| 1110 | 19 ± 8 | 2 | 0 | 5 | 8 | 6 to 2 | melts |
| 1210 | 3 ± 10 | 4 | 3 | 0 | 2 | 4 to 2 | slab gone |
| 1310 | -9 ± 10 | 2 | 0 | 0 | 3 | 3 to 3 | slab gone |

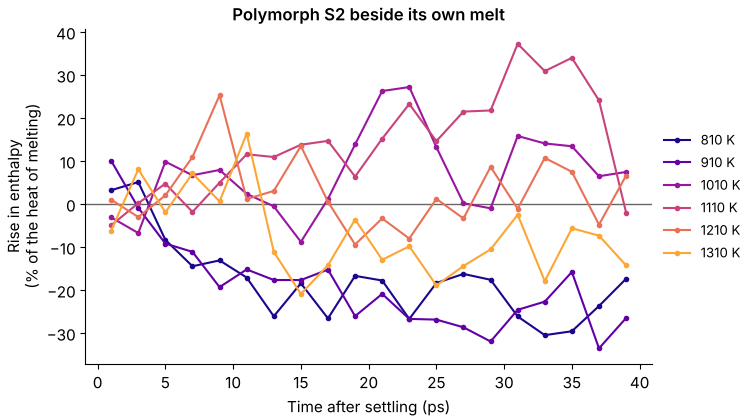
The enthalpy of a box of polymorph S2 and its melt against time, at 6 temperatures, from each run's start and as a share of the heat of melting. A rising line is melting, and a falling one is growth or a relaxing melt. A level line is a slab that neither melts nor grows, or one that has already gone. At 1210 and 1310 K the slab had gone, but any rise from the run's start to its end is too small or too uncertain to show by itself that it melted.

Beside its own melt it melted from 1110 K, and at 1010 K did not clearly melt in 40 ps. It was never seen to grow, so the melting point may be well below 1110 K, and below runs in which the slab stood. A complex crystal grows far more slowly than it melts, and a slab this thin can melt a little below the bulk. This is melting to a liquid of the same composition, and a real sample may first split into other compounds, which takes longer than any of these runs.

### Runs at fixed temperatures

Independent runs began from the crystal at rest. Each settled for 10 ps and was measured for 20 ps at zero pressure, and then ran for 20 ps in its mean cell with a weak thermostat, so that the vibrations are undisturbed. The temperatures were chosen from the runs above. The enthalpy is measured from the crystal at rest, and errors are from five blocks.

| T set (K) | T found (K) | Enthalpy (meV/atom) | V (Å³/atom) | a (Å) | b (Å) | c (Å) | α (°) | β (°) | γ (°) |
| --- | --- | --- | --- | --- | --- | --- | --- | --- | --- |
| 300 | 301 | 79.5 ± 1.0 | 13.890 ± 0.023 | 6.946 ± 0.013 | 9.255 ± 0.005 | 12.140 ± 0.013 | 92.11 ± 0.11 | 90.64 ± 0.12 | 93.99 ± 0.13 |
| 450 | 445 | 119.9 ± 0.7 | 13.926 ± 0.023 | 6.987 ± 0.019 | 9.219 ± 0.017 | 12.149 ± 0.011 | 92.16 ± 0.09 | 90.88 ± 0.15 | 93.99 ± 0.14 |
| 600 | 603 | 162.5 ± 1.5 | 14.046 ± 0.020 | 7.049 ± 0.014 | 9.190 ± 0.016 | 12.172 ± 0.012 | 90.46 ± 0.18 | 89.71 ± 0.17 | 93.82 ± 0.31 |
| 775 | 763 | 213.2 ± 2.0 | 14.140 ± 0.018 | 7.079 ± 0.011 | 9.197 ± 0.013 | 12.182 ± 0.012 | 90.12 ± 0.13 | 90.15 ± 0.34 | 93.00 ± 0.22 |
| 925 | 925 | 262.5 ± 3.0 | 14.456 ± 0.037 | 7.187 ± 0.027 | 9.290 ± 0.028 | 12.156 ± 0.017 | 90.45 ± 0.22 | 90.36 ± 0.24 | 93.77 ± 0.34 |

A run that is still changing shows a drift. These are successive tenths of each measured stretch, as the enthalpy in meV per atom and V in Å³ per atom.

| Tenth | 300 K | 450 K | 600 K | 775 K | 925 K |
| --- | --- | --- | --- | --- | --- |
| 1 | 82.0, 13.831 | 121.7, 13.858 | 165.1, 14.038 | 202.8, 14.111 | 246.2, 14.385 |
| 2 | 79.7, 13.821 | 123.3, 13.899 | 168.3, 14.036 | 209.5, 14.090 | 263.3, 14.408 |
| 3 | 78.6, 13.970 | 118.7, 13.991 | 161.8, 14.091 | 224.5, 14.145 | 261.8, 14.509 |
| 4 | 75.3, 13.959 | 121.5, 13.955 | 154.5, 14.106 | 210.5, 14.087 | 275.9, 14.541 |
| 5 | 78.0, 13.871 | 115.8, 13.935 | 168.1, 14.107 | 202.7, 14.233 | 266.4, 14.429 |
| 6 | 78.6, 13.887 | 122.3, 13.952 | 157.3, 14.049 | 221.5, 14.167 | 272.9, 14.258 |
| 7 | 79.8, 13.883 | 119.2, 14.012 | 162.9, 14.002 | 215.1, 14.029 | 268.5, 14.459 |
| 8 | 78.2, 13.934 | 118.2, 13.927 | 166.1, 13.972 | 216.8, 14.221 | 254.9, 14.518 |
| 9 | 82.9, 13.856 | 116.9, 13.935 | 160.9, 14.017 | 220.6, 14.185 | 252.5, 14.506 |
| 10 | 82.1, 13.892 | 121.8, 13.796 | 159.4, 14.041 | 207.5, 14.128 | 262.8, 14.551 |

Straight lines were put through the runs at 300, 450, 600 and 775 K. They take the two coldest runs, and further ones for as long as the framework stands, no element diffuses and the relaxed frame stays within 3 meV per atom of the coldest's (below). A line's slope is Σ (T − T̄) y / Σ (T − T̄)², where T is the temperature found and Σ (T − T̄)² = 119268 K². With y = ln V, the volume's expansion is 4.800/119268 = 40 ± 5 × 10⁻⁶/K. The same for a, b and c gives 43 ± 5, -14 ± 5 and 8 ± 3 × 10⁻⁶/K. With y the enthalpy in meV, the heat capacity is 34273/119268 = 0.2874 meV/K per atom, or 3.33 ± 0.08 k. The errors are from the blocks' errors, or from the points' scatter about the line where that is larger. These are means over that range with classical nuclei, and a classical harmonic crystal has exactly 3 k.

### Whether it survives

The last frame of each run was relaxed at 0 K, cell and all. A crystal that only vibrated returns to its starting energy, one that gathered defects ends above it, and an end below it is a lower structure or distortion that this box can hold. The framework counts as standing if the order's mean over the atoms is over 0.2 and some element's is over 0.3.

| T (K) | O order | Mg order | Cu order | Se order | Mean order | Relaxed energy (meV/atom) | Relaxed V (Å³/atom) | Atoms off their sites |
| --- | --- | --- | --- | --- | --- | --- | --- | --- |
| 300 | 0.95 | 0.98 | 0.95 | 0.97 | 0.95 | 0.5 | 13.664 | 1 Cu |
| 450 | 0.91 | 0.97 | 0.90 | 0.95 | 0.92 | 2.3 | 13.568 | 5 Cu |
| 600 | 0.73 | 0.94 | 0.48 | 0.85 | 0.73 | -2.2 | 13.599 | 22 O, 18 Cu |
| 775 | 0.75 | 0.94 | 0.52 | 0.87 | 0.76 | 2.7 | 13.655 | 15 O, 20 Cu |
| 925 | 0.65 | 0.91 | 0.39 | 0.82 | 0.67 | 13.8 | 13.841 | 20 O, 25 Cu |

The framework stood for 50 ps at 300, 450, 600, 775 and 925 K. That from 600 K ended 2.2 meV per atom below the starting structure, with 40 atoms more than 0.7 Å from any starting site of their element. That from 925 K ended 13.8 meV per atom above the starting structure, with 45 atoms more than 0.7 Å from any starting site of their element, and 450 and 775 K gave a higher state too. That from 300 K ended level with the starting structure, with 1 atom more than 0.7 Å from any starting site of its element. Cu changed place at 775 and 925 K without travelling far, whether by hops, by groups that turn or by a part that slid. Most Cu atoms were at some time over 1 Å from their first site at 600 K, though no D was resolved. Wide swings, groups that turn or tilt, and a few hops can each do that.

### Thermal motion

The atoms' paths were followed over the last 40 ps of each run.

The mean squared displacement of O, in Å²:

| Time (ps) | 300 K | 450 K | 600 K | 775 K | 925 K |
| --- | --- | --- | --- | --- | --- |
| 0.05 | 0.044 | 0.068 | 0.091 | 0.117 | 0.145 |
| 0.10 | 0.078 | 0.119 | 0.164 | 0.216 | 0.274 |
| 0.15 | 0.096 | 0.147 | 0.202 | 0.275 | 0.360 |
| 0.25 | 0.096 | 0.148 | 0.201 | 0.295 | 0.409 |
| 0.45 | 0.083 | 0.130 | 0.177 | 0.280 | 0.409 |
| 0.75 | 0.070 | 0.114 | 0.164 | 0.266 | 0.390 |
| 1.35 | 0.079 | 0.127 | 0.179 | 0.289 | 0.423 |
| 2.30 | 0.081 | 0.125 | 0.176 | 0.290 | 0.426 |
| 4.00 | 0.081 | 0.132 | 0.184 | 0.308 | 0.432 |
| 6.00 | 0.082 | 0.132 | 0.184 | 0.329 | 0.452 |
| 8.00 | 0.083 | 0.132 | 0.190 | 0.342 | 0.435 |
| 10.00 | 0.082 | 0.132 | 0.190 | 0.332 | 0.439 |
| 12.00 | 0.079 | 0.135 | 0.192 | 0.365 | 0.441 |
| 14.00 | 0.082 | 0.136 | 0.192 | 0.382 | 0.452 |
| 16.00 | 0.082 | 0.129 | 0.210 | 0.411 | 0.468 |

The mean squared displacement of Mg, in Å²:

| Time (ps) | 300 K | 450 K | 600 K | 775 K | 925 K |
| --- | --- | --- | --- | --- | --- |
| 0.05 | 0.041 | 0.061 | 0.083 | 0.107 | 0.133 |
| 0.10 | 0.046 | 0.069 | 0.093 | 0.127 | 0.173 |
| 0.15 | 0.062 | 0.088 | 0.113 | 0.154 | 0.210 |
| 0.25 | 0.070 | 0.104 | 0.136 | 0.196 | 0.281 |
| 0.45 | 0.063 | 0.094 | 0.122 | 0.193 | 0.295 |
| 0.75 | 0.048 | 0.074 | 0.106 | 0.169 | 0.262 |
| 1.35 | 0.058 | 0.087 | 0.121 | 0.187 | 0.288 |
| 2.30 | 0.057 | 0.085 | 0.117 | 0.184 | 0.287 |
| 4.00 | 0.056 | 0.088 | 0.125 | 0.188 | 0.284 |
| 6.00 | 0.059 | 0.086 | 0.123 | 0.191 | 0.294 |
| 8.00 | 0.055 | 0.092 | 0.133 | 0.210 | 0.270 |
| 10.00 | 0.055 | 0.087 | 0.127 | 0.205 | 0.308 |
| 12.00 | 0.057 | 0.084 | 0.125 | 0.215 | 0.276 |
| 14.00 | 0.055 | 0.091 | 0.129 | 0.230 | 0.289 |
| 16.00 | 0.057 | 0.083 | 0.137 | 0.227 | 0.281 |

The mean squared displacement of Cu, in Å²:

| Time (ps) | 300 K | 450 K | 600 K | 775 K | 925 K |
| --- | --- | --- | --- | --- | --- |
| 0.05 | 0.025 | 0.037 | 0.050 | 0.066 | 0.081 |
| 0.10 | 0.077 | 0.114 | 0.156 | 0.210 | 0.259 |
| 0.15 | 0.128 | 0.193 | 0.270 | 0.373 | 0.466 |
| 0.25 | 0.167 | 0.273 | 0.406 | 0.614 | 0.805 |
| 0.45 | 0.116 | 0.216 | 0.378 | 0.705 | 1.053 |
| 0.75 | 0.103 | 0.196 | 0.379 | 0.751 | 1.183 |
| 1.35 | 0.117 | 0.235 | 0.427 | 0.949 | 1.481 |
| 2.30 | 0.123 | 0.255 | 0.454 | 1.146 | 1.790 |
| 4.00 | 0.130 | 0.293 | 0.498 | 1.534 | 2.217 |
| 6.00 | 0.143 | 0.322 | 0.536 | 1.960 | 2.574 |
| 8.00 | 0.150 | 0.350 | 0.569 | 2.256 | 2.933 |
| 10.00 | 0.161 | 0.367 | 0.574 | 2.443 | 3.293 |
| 12.00 | 0.157 | 0.361 | 0.610 | 2.769 | 3.676 |
| 14.00 | 0.166 | 0.385 | 0.637 | 2.972 | 3.944 |
| 16.00 | 0.173 | 0.366 | 0.699 | 3.369 | 4.062 |

The mean squared displacement of Se, in Å²:

| Time (ps) | 300 K | 450 K | 600 K | 775 K | 925 K |
| --- | --- | --- | --- | --- | --- |
| 0.05 | 0.016 | 0.024 | 0.032 | 0.041 | 0.050 |
| 0.10 | 0.041 | 0.060 | 0.082 | 0.107 | 0.133 |
| 0.15 | 0.058 | 0.086 | 0.118 | 0.156 | 0.199 |
| 0.25 | 0.060 | 0.091 | 0.124 | 0.176 | 0.240 |
| 0.45 | 0.047 | 0.073 | 0.100 | 0.155 | 0.226 |
| 0.75 | 0.038 | 0.061 | 0.090 | 0.141 | 0.202 |
| 1.35 | 0.045 | 0.072 | 0.102 | 0.157 | 0.222 |
| 2.30 | 0.046 | 0.069 | 0.098 | 0.153 | 0.223 |
| 4.00 | 0.047 | 0.075 | 0.103 | 0.161 | 0.228 |
| 6.00 | 0.048 | 0.072 | 0.103 | 0.171 | 0.233 |
| 8.00 | 0.047 | 0.072 | 0.106 | 0.175 | 0.228 |
| 10.00 | 0.048 | 0.070 | 0.105 | 0.162 | 0.224 |
| 12.00 | 0.046 | 0.075 | 0.109 | 0.181 | 0.220 |
| 14.00 | 0.046 | 0.076 | 0.104 | 0.190 | 0.233 |
| 16.00 | 0.050 | 0.072 | 0.117 | 0.198 | 0.247 |

U is the variance of an atom's position along one direction, for the atoms that kept to one site, with their mean position over each picosecond within 1 Å of it, and B = 8π²U is the thermal factor that diffraction would measure. Their errors are from the scatter among copies of one site, and from how far the run was off its temperature, and are doubled, since the copies don't move independently. The counts and the furthest move compare an atom's mean position in the last picosecond with that in the first, so they leave out vibration and fast turning. D is a sixth of the slope of the mean squared displacement, between a tenth and four tenths of the run. It is resolved if it's over three times its error, from resampling the atoms, and ten atoms went beyond 2 Å, or if it's over twice its error and five went beyond 6 Å. The element then diffuses if two went beyond 6 Å, and otherwise D is an upper limit. Short of that, it changes place if any atom went beyond 2 Å, and strays if over a quarter of its atoms didn't keep to one site. Otherwise it vibrates, off its site if half its atoms ended over 0.5 Å from any.

| T (K) | Element | Atoms | Kept one site | Median from a site (Å) | U (Å²) | B (Å²) | Over 2 Å | Over 6 Å | Furthest (Å) | D (cm²/s) | Verdict |
| --- | --- | --- | --- | --- | --- | --- | --- | --- | --- | --- | --- |
| 300 | O | 128 | 128 | 0.04 | 0.0135 ± 0.0002 | 1.06 ± 0.02 | 0 | 0 | 0.3 | not resolved | vibrates |
| 300 | Mg | 16 | 16 | 0.04 | 0.0096 ± 0.0002 | 0.76 ± 0.02 | 0 | 0 | 0.1 | not resolved | vibrates |
| 300 | Cu | 32 | 29 | 0.04 | 0.0187 ± 0.0006 | 1.48 ± 0.05 | 0 | 0 | 1.3 | not resolved | vibrates |
| 300 | Se | 48 | 48 | 0.03 | 0.0078 ± 0.0002 | 0.62 ± 0.02 | 0 | 0 | 0.2 | not resolved | vibrates |
| 450 | O | 128 | 128 | 0.08 | 0.0218 ± 0.0007 | 1.72 ± 0.05 | 0 | 0 | 0.3 | not resolved | vibrates |
| 450 | Mg | 16 | 16 | 0.05 | 0.0147 ± 0.0008 | 1.16 ± 0.06 | 0 | 0 | 0.1 | not resolved | vibrates |
| 450 | Cu | 32 | 24 | 0.08 | 0.0368 ± 0.0081 | 2.90 ± 0.64 | 0 | 0 | 1.3 | not resolved | vibrates |
| 450 | Se | 48 | 48 | 0.06 | 0.0123 ± 0.0004 | 0.97 ± 0.03 | 0 | 0 | 0.2 | not resolved | vibrates |
| 600 | O | 128 | 128 | 0.24 | 0.0315 ± 0.0014 | 2.48 ± 0.11 | 0 | 0 | 0.9 | not resolved | vibrates |
| 600 | Mg | 16 | 16 | 0.17 | 0.0204 ± 0.0011 | 1.61 ± 0.09 | 0 | 0 | 0.2 | not resolved | vibrates |
| 600 | Cu | 32 | 9 | 1.16 | 0.0498 ± 0.0097 | 3.93 ± 0.77 | 3 | 0 | 3.0 | not resolved | changes place |
| 600 | Se | 48 | 48 | 0.13 | 0.0174 ± 0.0006 | 1.37 ± 0.05 | 0 | 0 | 0.3 | not resolved | vibrates |
| 775 | O | 128 | 123 | 0.24 | 0.0556 ± 0.0020 | 4.39 ± 0.15 | 0 | 0 | 0.9 | not resolved | vibrates |
| 775 | Mg | 16 | 16 | 0.15 | 0.0364 ± 0.0015 | 2.87 ± 0.12 | 0 | 0 | 0.6 | not resolved | vibrates |
| 775 | Cu | 32 | 1 | 0.94 | none | none | 13 | 0 | 4.2 | at most 2.39e-6 ± 4.29e-7 | changes place |
| 775 | Se | 48 | 48 | 0.14 | 0.0294 ± 0.0011 | 2.32 ± 0.09 | 0 | 0 | 0.4 | not resolved | vibrates |
| 925 | O | 128 | 119 | 0.32 | 0.0705 ± 0.0013 | 5.57 ± 0.10 | 0 | 0 | 1.8 | not resolved | vibrates |
| 925 | Mg | 16 | 16 | 0.18 | 0.0502 ± 0.0020 | 3.96 ± 0.16 | 0 | 0 | 0.7 | not resolved | vibrates |
| 925 | Cu | 32 | 1 | 1.08 | none | none | 16 | 0 | 5.5 | at most 2.68e-6 ± 7.82e-7 | changes place |
| 925 | Se | 48 | 48 | 0.25 | 0.0379 ± 0.0007 | 3.00 ± 0.06 | 0 | 0 | 0.4 | not resolved | vibrates |

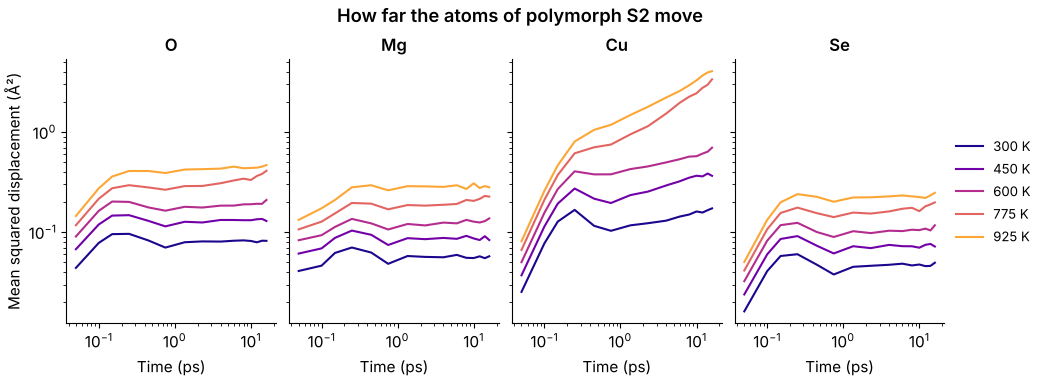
Each element's mean squared displacement against time in polymorph S2, with no defects put in. A level line is bounded motion, such as vibration or a group's turning, and one that keeps rising is hopping, diffusion or the sliding of layers or chains.

### Radial distributions

g(r) is the density of one element's atoms at a distance r from another's, over their mean density. It was gathered in the mean cell in steps of 0.05 Å, and is printed in steps of 0.1 Å from the first that isn't empty.

At 300 K:

| r (Å) | O–O | O–Mg | O–Cu | O–Se | Mg–Mg | Mg–Cu | Mg–Se | Cu–Cu | Cu–Se | Se–Se |
| --- | --- | --- | --- | --- | --- | --- | --- | --- | --- | --- |
| 1.55 | 0 | 0 | 0 | 0.21 | 0 | 0 | 0 | 0 | 0 | 0 |
| 1.65 | 0 | 0 | 0 | 10.98 | 0 | 0 | 0 | 0 | 0 | 0 |
| 1.75 | 0 | 0 | 0.25 | 5.77 | 0 | 0 | 0 | 0 | 0 | 0 |
| 1.85 | 0 | 0.12 | 4.76 | 2.14 | 0 | 0 | 0 | 0 | 0 | 0 |
| 1.95 | 0 | 3.55 | 4.67 | 0.63 | 0 | 0 | 0 | 0 | 0 | 0 |
| 2.05 | 0 | 10.91 | 0.86 | 0.05 | 0 | 0 | 0 | 0 | 0 | 0 |
| 2.15 | 0 | 7.36 | 0.18 | 0 | 0 | 0 | 0 | 0 | 0 | 0 |
| 2.25 | 0 | 2.84 | 0.25 | 0 | 0 | 0 | 0 | 0 | 0 | 0 |
| 2.35 | 0 | 0.88 | 0.42 | 0 | 0 | 0 | 0 | 0.04 | 0 | 0 |
| 2.45 | 0.18 | 0.25 | 0.61 | 0 | 0 | 0 | 0 | 0.35 | 0 | 0 |
| 2.55 | 1.90 | 0.15 | 0.70 | 0.07 | 0 | 0 | 0 | 1.45 | 0 | 0 |
| 2.65 | 3.41 | 0.05 | 0.66 | 0.24 | 0 | 0 | 0 | 3.11 | 0 | 0 |
| 2.75 | 1.92 | 0.01 | 0.69 | 0.38 | 0 | 0.19 | 0 | 3.91 | 0.04 | 0 |
| 2.85 | 1.50 | 0 | 0.95 | 0.50 | 0 | 0.95 | 0 | 3.26 | 0.55 | 0 |
| 2.95 | 1.59 | 0 | 1.18 | 0.71 | 0 | 2.61 | 0.13 | 2.65 | 2.27 | 0.05 |
| 3.05 | 1.45 | 0 | 1.36 | 0.88 | 0 | 3.57 | 0.75 | 1.85 | 3.28 | 0.39 |
| 3.15 | 1.24 | 0 | 1.38 | 0.89 | 0 | 2.53 | 2.55 | 1.32 | 2.66 | 1.49 |
| 3.25 | 1.07 | 0 | 1.29 | 0.85 | 0 | 1.70 | 3.66 | 1.01 | 2.12 | 1.58 |
| 3.35 | 0.85 | 0.03 | 1.34 | 0.87 | 0 | 2.28 | 4.09 | 0.96 | 1.41 | 1.02 |
| 3.45 | 0.76 | 0.13 | 1.34 | 0.85 | 0 | 3.04 | 4.20 | 1.03 | 1.27 | 0.71 |
| 3.55 | 0.65 | 0.28 | 1.19 | 0.81 | 0 | 2.88 | 4.52 | 0.94 | 1.27 | 1.14 |
| 3.65 | 0.77 | 0.55 | 1.07 | 0.84 | 0 | 1.61 | 3.38 | 1.15 | 1.25 | 2.07 |
| 3.75 | 0.93 | 0.76 | 1.07 | 0.93 | 0 | 0.50 | 1.76 | 1.30 | 1.22 | 2.93 |
| 3.85 | 0.86 | 0.93 | 1.05 | 1.15 | 0 | 0.20 | 0.63 | 1.21 | 1.09 | 2.82 |
| 3.95 | 0.73 | 1.00 | 0.99 | 1.35 | 0 | 0.24 | 0.25 | 1.04 | 1.21 | 2.26 |
| 4.05 | 0.81 | 1.23 | 0.78 | 1.56 | 0 | 0.35 | 0.28 | 0.62 | 1.22 | 1.44 |
| 4.15 | 0.93 | 1.43 | 0.63 | 1.66 | 0 | 0.73 | 0.41 | 0.35 | 0.98 | 0.78 |
| 4.25 | 1.08 | 1.38 | 0.64 | 1.60 | 0 | 1.13 | 0.62 | 0.21 | 0.79 | 0.62 |
| 4.35 | 1.11 | 1.25 | 0.81 | 1.52 | 0 | 1.04 | 0.84 | 0.21 | 0.65 | 0.82 |
| 4.45 | 1.06 | 1.35 | 0.96 | 1.29 | 0 | 0.84 | 0.89 | 0.24 | 0.65 | 0.73 |
| 4.55 | 1.01 | 1.49 | 0.91 | 1.11 | 0 | 0.74 | 0.96 | 0.32 | 0.69 | 0.59 |
| 4.65 | 1.02 | 1.28 | 0.92 | 0.97 | 0 | 0.90 | 0.78 | 0.30 | 0.75 | 0.57 |
| 4.75 | 0.96 | 0.96 | 0.99 | 0.94 | 0 | 1.14 | 0.34 | 0.30 | 0.68 | 0.82 |
| 4.85 | 0.98 | 0.78 | 1.02 | 0.95 | 0 | 1.29 | 0.13 | 0.32 | 0.71 | 1.14 |
| 4.95 | 1.07 | 0.88 | 0.89 | 1.10 | 0 | 1.30 | 0.03 | 0.34 | 0.72 | 1.23 |
| 5.05 | 1.22 | 1.11 | 0.87 | 1.20 | 0 | 1.15 | 0 | 0.45 | 0.70 | 1.16 |
| 5.15 | 1.28 | 1.19 | 0.89 | 1.22 | 0 | 0.90 | 0.02 | 0.64 | 0.74 | 1.04 |
| 5.25 | 1.31 | 1.28 | 1.06 | 1.18 | 0.08 | 1.24 | 0.06 | 0.81 | 0.87 | 0.83 |
| 5.35 | 1.28 | 1.18 | 1.18 | 1.05 | 0.67 | 1.84 | 0.38 | 0.97 | 1.03 | 0.65 |
| 5.45 | 1.10 | 1.01 | 1.21 | 0.90 | 1.66 | 1.97 | 0.86 | 0.87 | 1.13 | 0.88 |
| 5.55 | 0.95 | 1.02 | 1.24 | 0.79 | 3.05 | 1.76 | 1.40 | 0.66 | 1.10 | 0.82 |
| 5.65 | 0.80 | 1.05 | 1.23 | 0.65 | 2.90 | 1.34 | 1.69 | 0.50 | 1.02 | 0.66 |
| 5.75 | 0.73 | 1.02 | 1.26 | 0.58 | 2.22 | 0.83 | 1.89 | 0.57 | 1.14 | 0.69 |
| 5.85 | 0.71 | 0.86 | 1.24 | 0.56 | 2.15 | 0.66 | 1.81 | 0.54 | 1.28 | 0.99 |
| 5.95 | 0.78 | 0.78 | 1.17 | 0.64 | 3.96 | 0.49 | 1.63 | 0.76 | 1.39 | 1.15 |

At 450 K:

| r (Å) | O–O | O–Mg | O–Cu | O–Se | Mg–Mg | Mg–Cu | Mg–Se | Cu–Cu | Cu–Se | Se–Se |
| --- | --- | --- | --- | --- | --- | --- | --- | --- | --- | --- |
| 1.55 | 0 | 0 | 0 | 0.42 | 0 | 0 | 0 | 0 | 0 | 0 |
| 1.65 | 0 | 0 | 0 | 10.37 | 0 | 0 | 0 | 0 | 0 | 0 |
| 1.75 | 0 | 0 | 0.47 | 6.14 | 0 | 0 | 0 | 0 | 0 | 0 |
| 1.85 | 0 | 0.34 | 4.11 | 2.07 | 0 | 0 | 0 | 0 | 0 | 0 |
| 1.95 | 0 | 3.98 | 4.40 | 0.70 | 0 | 0 | 0 | 0 | 0 | 0 |
| 2.05 | 0 | 9.30 | 1.34 | 0.06 | 0 | 0 | 0 | 0 | 0 | 0 |
| 2.15 | 0 | 7.11 | 0.43 | 0.01 | 0 | 0 | 0 | 0 | 0 | 0 |
| 2.25 | 0 | 3.23 | 0.36 | 0 | 0 | 0 | 0 | 0 | 0 | 0 |
| 2.35 | 0.03 | 1.32 | 0.49 | 0 | 0 | 0 | 0 | 0.10 | 0 | 0 |
| 2.45 | 0.38 | 0.45 | 0.65 | 0.03 | 0 | 0 | 0 | 0.40 | 0 | 0 |
| 2.55 | 1.95 | 0.15 | 0.68 | 0.09 | 0 | 0 | 0 | 1.66 | 0 | 0 |
| 2.65 | 3.01 | 0.07 | 0.75 | 0.24 | 0 | 0.06 | 0 | 2.52 | 0.02 | 0 |
| 2.75 | 2.09 | 0.02 | 0.84 | 0.39 | 0 | 0.33 | 0 | 3.00 | 0.16 | 0 |
| 2.85 | 1.47 | 0.02 | 0.96 | 0.50 | 0 | 0.98 | 0.01 | 2.82 | 0.89 | 0.01 |
| 2.95 | 1.54 | 0 | 1.13 | 0.66 | 0 | 2.60 | 0.12 | 2.18 | 2.05 | 0.11 |
| 3.05 | 1.41 | 0.01 | 1.19 | 0.80 | 0 | 2.83 | 0.86 | 1.80 | 3.13 | 0.47 |
| 3.15 | 1.22 | 0 | 1.28 | 0.88 | 0 | 2.73 | 2.24 | 1.54 | 2.85 | 1.21 |
| 3.25 | 1.02 | 0.01 | 1.30 | 0.90 | 0 | 2.25 | 3.66 | 1.09 | 2.17 | 1.60 |
| 3.35 | 0.87 | 0.07 | 1.29 | 0.82 | 0 | 2.56 | 4.23 | 1.26 | 1.40 | 1.05 |
| 3.45 | 0.77 | 0.14 | 1.24 | 0.81 | 0 | 2.94 | 4.08 | 1.08 | 1.26 | 0.90 |
| 3.55 | 0.73 | 0.31 | 1.23 | 0.81 | 0 | 2.52 | 4.31 | 1.19 | 1.26 | 1.21 |
| 3.65 | 0.81 | 0.56 | 1.13 | 0.84 | 0 | 1.73 | 3.16 | 1.14 | 1.19 | 2.04 |
| 3.75 | 0.87 | 0.70 | 1.08 | 0.93 | 0 | 0.74 | 1.91 | 1.32 | 1.08 | 2.60 |
| 3.85 | 0.84 | 0.87 | 1.00 | 1.16 | 0 | 0.41 | 0.88 | 1.09 | 1.09 | 2.59 |
| 3.95 | 0.83 | 0.99 | 0.84 | 1.35 | 0 | 0.38 | 0.35 | 0.98 | 1.17 | 2.20 |
| 4.05 | 0.84 | 1.16 | 0.77 | 1.54 | 0 | 0.44 | 0.36 | 0.78 | 1.18 | 1.57 |
| 4.15 | 0.98 | 1.36 | 0.72 | 1.63 | 0 | 0.60 | 0.41 | 0.54 | 1.06 | 1.03 |
| 4.25 | 1.05 | 1.27 | 0.72 | 1.61 | 0 | 0.78 | 0.71 | 0.39 | 0.87 | 0.79 |
| 4.35 | 1.08 | 1.31 | 0.88 | 1.56 | 0 | 0.73 | 0.78 | 0.32 | 0.78 | 0.61 |
| 4.45 | 1.02 | 1.47 | 0.99 | 1.34 | 0 | 0.88 | 0.87 | 0.22 | 0.70 | 0.58 |
| 4.55 | 0.98 | 1.55 | 0.95 | 1.17 | 0 | 0.94 | 0.83 | 0.26 | 0.72 | 0.57 |
| 4.65 | 0.99 | 1.32 | 0.92 | 0.96 | 0 | 1.04 | 0.66 | 0.32 | 0.64 | 0.69 |
| 4.75 | 1.00 | 1.01 | 1.01 | 0.95 | 0 | 0.93 | 0.44 | 0.41 | 0.71 | 0.90 |
| 4.85 | 1.03 | 0.90 | 0.93 | 1.01 | 0 | 1.06 | 0.18 | 0.40 | 0.70 | 1.07 |
| 4.95 | 1.09 | 0.97 | 0.94 | 1.10 | 0 | 1.11 | 0.07 | 0.43 | 0.68 | 1.22 |
| 5.05 | 1.21 | 1.10 | 0.97 | 1.16 | 0 | 1.09 | 0.03 | 0.53 | 0.71 | 1.18 |
| 5.15 | 1.26 | 1.17 | 0.96 | 1.18 | 0.07 | 1.15 | 0.05 | 0.65 | 0.81 | 1.05 |
| 5.25 | 1.28 | 1.14 | 1.03 | 1.15 | 0.30 | 1.33 | 0.16 | 0.79 | 0.87 | 0.82 |
| 5.35 | 1.24 | 1.11 | 1.08 | 1.00 | 1.08 | 1.69 | 0.39 | 0.78 | 1.00 | 0.81 |
| 5.45 | 1.09 | 1.03 | 1.18 | 0.88 | 1.75 | 1.64 | 0.85 | 0.79 | 1.07 | 0.85 |
| 5.55 | 0.96 | 0.99 | 1.16 | 0.79 | 2.82 | 1.58 | 1.28 | 0.74 | 0.97 | 0.74 |
| 5.65 | 0.84 | 1.02 | 1.17 | 0.69 | 2.36 | 1.38 | 1.74 | 0.65 | 1.04 | 0.70 |
| 5.75 | 0.78 | 0.99 | 1.20 | 0.64 | 2.27 | 0.98 | 1.95 | 0.62 | 1.11 | 0.84 |
| 5.85 | 0.73 | 0.87 | 1.20 | 0.60 | 2.95 | 0.75 | 1.77 | 0.68 | 1.24 | 1.01 |
| 5.95 | 0.79 | 0.78 | 1.11 | 0.64 | 3.48 | 0.59 | 1.81 | 0.74 | 1.42 | 1.10 |

At 600 K:

| r (Å) | O–O | O–Mg | O–Cu | O–Se | Mg–Mg | Mg–Cu | Mg–Se | Cu–Cu | Cu–Se | Se–Se |
| --- | --- | --- | --- | --- | --- | --- | --- | --- | --- | --- |
| 1.55 | 0 | 0 | 0 | 0.60 | 0 | 0 | 0 | 0 | 0 | 0 |
| 1.65 | 0 | 0 | 0 | 10.05 | 0 | 0 | 0 | 0 | 0 | 0 |
| 1.75 | 0 | 0.01 | 0.60 | 6.37 | 0 | 0 | 0 | 0 | 0 | 0 |
| 1.85 | 0 | 0.60 | 3.59 | 1.96 | 0 | 0 | 0 | 0 | 0 | 0 |
| 1.95 | 0 | 4.48 | 4.22 | 0.77 | 0 | 0 | 0 | 0 | 0 | 0 |
| 2.05 | 0 | 8.11 | 1.74 | 0.12 | 0 | 0 | 0 | 0 | 0 | 0 |
| 2.15 | 0 | 6.58 | 0.68 | 0.03 | 0 | 0 | 0 | 0 | 0 | 0 |
| 2.25 | 0 | 3.78 | 0.58 | 0 | 0 | 0 | 0 | 0 | 0 | 0 |
| 2.35 | 0.03 | 1.42 | 0.61 | 0.02 | 0 | 0 | 0 | 0.12 | 0 | 0 |
| 2.45 | 0.49 | 0.59 | 0.60 | 0.07 | 0 | 0 | 0 | 0.60 | 0.01 | 0 |
| 2.55 | 1.89 | 0.29 | 0.68 | 0.16 | 0 | 0.01 | 0 | 0.87 | 0 | 0 |
| 2.65 | 2.78 | 0.10 | 0.71 | 0.22 | 0 | 0.03 | 0 | 1.79 | 0.05 | 0 |
| 2.75 | 2.16 | 0.04 | 0.75 | 0.33 | 0 | 0.22 | 0 | 2.24 | 0.22 | 0 |
| 2.85 | 1.60 | 0.02 | 0.91 | 0.45 | 0 | 0.84 | 0.01 | 2.42 | 0.90 | 0.01 |
| 2.95 | 1.58 | 0.02 | 0.97 | 0.58 | 0 | 1.98 | 0.13 | 2.52 | 1.91 | 0.09 |
| 3.05 | 1.45 | 0.01 | 1.05 | 0.74 | 0 | 2.58 | 0.81 | 1.98 | 3.06 | 0.41 |
| 3.15 | 1.24 | 0.01 | 1.21 | 0.80 | 0 | 2.74 | 2.37 | 1.54 | 3.05 | 0.96 |
| 3.25 | 0.99 | 0.06 | 1.23 | 0.82 | 0 | 3.05 | 3.97 | 1.45 | 2.39 | 1.31 |
| 3.35 | 0.80 | 0.12 | 1.34 | 0.91 | 0 | 2.89 | 3.85 | 1.32 | 1.64 | 1.16 |
| 3.45 | 0.69 | 0.21 | 1.31 | 0.85 | 0 | 3.04 | 3.89 | 1.38 | 1.36 | 1.10 |
| 3.55 | 0.71 | 0.30 | 1.21 | 0.86 | 0 | 2.33 | 3.71 | 1.37 | 1.08 | 1.50 |
| 3.65 | 0.76 | 0.47 | 1.18 | 0.90 | 0 | 1.61 | 3.26 | 1.32 | 1.20 | 1.96 |
| 3.75 | 0.86 | 0.58 | 1.09 | 0.96 | 0 | 0.93 | 2.09 | 1.29 | 1.00 | 2.21 |
| 3.85 | 0.88 | 0.78 | 0.98 | 1.10 | 0 | 0.59 | 1.13 | 1.18 | 0.92 | 2.42 |
| 3.95 | 0.86 | 0.96 | 0.85 | 1.25 | 0 | 0.55 | 0.59 | 1.02 | 0.97 | 2.23 |
| 4.05 | 0.90 | 1.21 | 0.75 | 1.49 | 0 | 0.68 | 0.47 | 0.73 | 1.02 | 1.70 |
| 4.15 | 0.99 | 1.19 | 0.69 | 1.64 | 0 | 0.60 | 0.49 | 0.58 | 1.02 | 1.27 |
| 4.25 | 1.05 | 1.17 | 0.76 | 1.69 | 0 | 0.84 | 0.76 | 0.46 | 0.97 | 0.90 |
| 4.35 | 1.03 | 1.34 | 0.88 | 1.54 | 0 | 0.74 | 0.78 | 0.37 | 0.89 | 0.77 |
| 4.45 | 1.03 | 1.57 | 1.00 | 1.37 | 0 | 0.84 | 0.73 | 0.31 | 0.83 | 0.61 |
| 4.55 | 0.96 | 1.70 | 1.06 | 1.15 | 0 | 0.87 | 0.65 | 0.27 | 0.71 | 0.58 |
| 4.65 | 0.98 | 1.60 | 1.09 | 1.06 | 0 | 0.78 | 0.44 | 0.26 | 0.70 | 0.65 |
| 4.75 | 1.01 | 1.29 | 1.01 | 0.98 | 0 | 0.80 | 0.33 | 0.31 | 0.73 | 0.69 |
| 4.85 | 1.05 | 1.09 | 0.99 | 1.01 | 0.02 | 1.05 | 0.28 | 0.39 | 0.72 | 0.96 |
| 4.95 | 1.10 | 0.96 | 0.94 | 1.16 | 0.03 | 0.93 | 0.24 | 0.40 | 0.69 | 1.11 |
| 5.05 | 1.17 | 0.95 | 0.95 | 1.22 | 0.06 | 0.99 | 0.13 | 0.56 | 0.75 | 1.20 |
| 5.15 | 1.22 | 0.91 | 1.00 | 1.18 | 0.15 | 1.14 | 0.16 | 0.66 | 0.83 | 1.21 |
| 5.25 | 1.22 | 0.96 | 1.05 | 1.06 | 0.51 | 1.15 | 0.28 | 0.70 | 0.91 | 1.04 |
| 5.35 | 1.22 | 0.93 | 1.06 | 0.92 | 1.39 | 1.51 | 0.54 | 0.80 | 0.99 | 0.91 |
| 5.45 | 1.16 | 0.88 | 1.12 | 0.79 | 1.97 | 1.40 | 0.83 | 0.82 | 1.05 | 0.79 |
| 5.55 | 1.03 | 0.93 | 1.09 | 0.77 | 2.74 | 1.51 | 1.25 | 0.84 | 0.94 | 0.72 |
| 5.65 | 0.89 | 0.90 | 1.11 | 0.72 | 2.62 | 1.32 | 1.42 | 0.76 | 1.02 | 0.78 |
| 5.75 | 0.78 | 0.95 | 1.13 | 0.70 | 2.40 | 1.10 | 1.57 | 0.77 | 0.94 | 0.95 |
| 5.85 | 0.75 | 0.87 | 1.12 | 0.69 | 1.85 | 0.86 | 1.64 | 0.73 | 1.10 | 1.04 |
| 5.95 | 0.79 | 0.84 | 1.12 | 0.69 | 2.57 | 0.66 | 1.84 | 0.68 | 1.28 | 0.90 |

At 775 K:

| r (Å) | O–O | O–Mg | O–Cu | O–Se | Mg–Mg | Mg–Cu | Mg–Se | Cu–Cu | Cu–Se | Se–Se |
| --- | --- | --- | --- | --- | --- | --- | --- | --- | --- | --- |
| 1.55 | 0 | 0 | 0 | 0.83 | 0 | 0 | 0 | 0 | 0 | 0 |
| 1.65 | 0 | 0 | 0.01 | 9.47 | 0 | 0 | 0 | 0 | 0 | 0 |
| 1.75 | 0 | 0.06 | 0.79 | 6.60 | 0 | 0 | 0 | 0 | 0 | 0 |
| 1.85 | 0 | 1.03 | 3.23 | 2.10 | 0 | 0 | 0 | 0 | 0 | 0 |
| 1.95 | 0 | 4.95 | 3.53 | 0.81 | 0 | 0 | 0 | 0 | 0 | 0 |
| 2.05 | 0 | 7.34 | 2.12 | 0.18 | 0 | 0 | 0 | 0 | 0 | 0 |
| 2.15 | 0 | 6.10 | 1.11 | 0.02 | 0 | 0 | 0 | 0 | 0 | 0 |
| 2.25 | 0 | 3.47 | 0.79 | 0.01 | 0 | 0 | 0 | 0.06 | 0 | 0 |
| 2.35 | 0.11 | 1.69 | 0.75 | 0.01 | 0 | 0 | 0 | 0.37 | 0.01 | 0 |
| 2.45 | 0.70 | 0.79 | 0.68 | 0.04 | 0 | 0 | 0 | 0.64 | 0.01 | 0 |
| 2.55 | 1.95 | 0.40 | 0.75 | 0.13 | 0 | 0.03 | 0 | 1.38 | 0.02 | 0 |
| 2.65 | 2.63 | 0.14 | 0.77 | 0.27 | 0 | 0.11 | 0 | 1.85 | 0.14 | 0 |
| 2.75 | 2.10 | 0.10 | 0.80 | 0.42 | 0 | 0.27 | 0 | 2.00 | 0.43 | 0 |
| 2.85 | 1.58 | 0.04 | 0.91 | 0.52 | 0 | 0.84 | 0.04 | 2.05 | 1.13 | 0.02 |
| 2.95 | 1.37 | 0.03 | 0.94 | 0.65 | 0 | 1.78 | 0.43 | 2.18 | 2.15 | 0.16 |
| 3.05 | 1.28 | 0.02 | 0.97 | 0.74 | 0 | 2.34 | 1.06 | 1.80 | 2.73 | 0.53 |
| 3.15 | 1.17 | 0.01 | 1.04 | 0.80 | 0 | 2.85 | 2.43 | 2.02 | 2.81 | 0.88 |
| 3.25 | 0.97 | 0.03 | 1.15 | 0.80 | 0 | 3.06 | 3.14 | 1.55 | 2.22 | 1.15 |
| 3.35 | 0.90 | 0.08 | 1.08 | 0.79 | 0 | 2.76 | 3.87 | 1.60 | 1.63 | 1.02 |
| 3.45 | 0.78 | 0.18 | 1.18 | 0.85 | 0 | 2.85 | 4.15 | 1.31 | 1.45 | 0.97 |
| 3.55 | 0.81 | 0.31 | 1.12 | 0.82 | 0 | 2.27 | 3.96 | 1.26 | 1.21 | 1.43 |
| 3.65 | 0.83 | 0.44 | 1.12 | 0.85 | 0 | 1.71 | 3.25 | 1.28 | 1.15 | 1.97 |
| 3.75 | 0.90 | 0.60 | 1.03 | 0.94 | 0 | 1.02 | 1.94 | 0.93 | 1.07 | 2.27 |
| 3.85 | 0.89 | 0.90 | 0.95 | 1.09 | 0 | 0.77 | 1.00 | 0.95 | 1.06 | 2.39 |
| 3.95 | 0.88 | 0.99 | 0.89 | 1.30 | 0 | 0.57 | 0.66 | 0.69 | 1.06 | 2.18 |
| 4.05 | 0.94 | 1.15 | 0.79 | 1.44 | 0 | 0.61 | 0.44 | 0.62 | 0.93 | 1.87 |
| 4.15 | 1.01 | 1.23 | 0.83 | 1.63 | 0 | 0.55 | 0.46 | 0.56 | 0.91 | 1.36 |
| 4.25 | 1.03 | 1.21 | 0.88 | 1.64 | 0 | 0.77 | 0.58 | 0.44 | 0.81 | 0.94 |
| 4.35 | 1.00 | 1.40 | 0.98 | 1.53 | 0 | 0.82 | 0.67 | 0.41 | 0.79 | 0.74 |
| 4.45 | 0.97 | 1.44 | 1.12 | 1.37 | 0 | 0.79 | 0.76 | 0.38 | 0.72 | 0.73 |
| 4.55 | 0.96 | 1.58 | 1.14 | 1.21 | 0 | 0.81 | 0.68 | 0.35 | 0.70 | 0.63 |
| 4.65 | 0.99 | 1.38 | 1.16 | 1.07 | 0 | 1.04 | 0.64 | 0.44 | 0.75 | 0.70 |
| 4.75 | 0.96 | 1.14 | 1.07 | 0.99 | 0 | 0.92 | 0.46 | 0.44 | 0.67 | 0.80 |
| 4.85 | 1.03 | 1.04 | 1.04 | 1.05 | 0.03 | 0.92 | 0.30 | 0.47 | 0.76 | 0.93 |
| 4.95 | 1.13 | 1.02 | 0.99 | 1.11 | 0.05 | 1.01 | 0.25 | 0.55 | 0.78 | 1.06 |
| 5.05 | 1.16 | 1.01 | 1.02 | 1.17 | 0.08 | 0.95 | 0.15 | 0.53 | 0.88 | 1.25 |
| 5.15 | 1.24 | 1.04 | 0.92 | 1.17 | 0.24 | 1.08 | 0.14 | 0.83 | 0.82 | 1.00 |
| 5.25 | 1.26 | 1.06 | 0.96 | 1.05 | 0.43 | 1.32 | 0.20 | 0.71 | 0.89 | 0.91 |
| 5.35 | 1.22 | 1.00 | 0.97 | 0.94 | 0.89 | 1.44 | 0.48 | 0.87 | 0.87 | 0.87 |
| 5.45 | 1.11 | 1.00 | 0.94 | 0.91 | 1.52 | 1.46 | 0.74 | 0.74 | 0.93 | 0.78 |
| 5.55 | 1.00 | 1.03 | 1.00 | 0.83 | 2.31 | 1.50 | 1.22 | 0.82 | 0.94 | 0.81 |
| 5.65 | 0.87 | 1.00 | 1.05 | 0.77 | 2.50 | 1.36 | 1.57 | 0.71 | 1.00 | 0.85 |
| 5.75 | 0.78 | 0.98 | 1.06 | 0.70 | 2.65 | 1.18 | 1.73 | 0.77 | 1.15 | 0.91 |
| 5.85 | 0.75 | 0.90 | 1.07 | 0.67 | 2.76 | 1.02 | 1.72 | 0.75 | 1.22 | 0.93 |
| 5.95 | 0.80 | 0.84 | 1.06 | 0.67 | 3.43 | 0.81 | 1.69 | 0.85 | 1.38 | 1.03 |

At 925 K:

| r (Å) | O–O | O–Mg | O–Cu | O–Se | Mg–Mg | Mg–Cu | Mg–Se | Cu–Cu | Cu–Se | Se–Se |
| --- | --- | --- | --- | --- | --- | --- | --- | --- | --- | --- |
| 1.55 | 0 | 0 | 0 | 1.10 | 0 | 0 | 0 | 0 | 0 | 0 |
| 1.65 | 0 | 0 | 0.03 | 9.24 | 0 | 0 | 0 | 0 | 0 | 0 |
| 1.75 | 0 | 0.10 | 0.74 | 6.74 | 0 | 0 | 0 | 0 | 0 | 0 |
| 1.85 | 0 | 1.44 | 2.68 | 2.19 | 0 | 0 | 0 | 0 | 0 | 0 |
| 1.95 | 0 | 5.11 | 3.47 | 0.85 | 0 | 0 | 0 | 0 | 0 | 0 |
| 2.05 | 0 | 6.59 | 2.31 | 0.21 | 0 | 0 | 0 | 0 | 0 | 0 |
| 2.15 | 0 | 5.63 | 1.59 | 0.05 | 0 | 0 | 0 | 0.02 | 0 | 0 |
| 2.25 | 0.02 | 3.17 | 1.04 | 0.02 | 0 | 0 | 0 | 0.12 | 0 | 0 |
| 2.35 | 0.17 | 1.91 | 0.83 | 0.01 | 0 | 0 | 0 | 0.35 | 0.01 | 0 |
| 2.45 | 0.79 | 0.92 | 0.79 | 0.05 | 0 | 0 | 0 | 0.91 | 0.02 | 0 |
| 2.55 | 1.93 | 0.58 | 0.77 | 0.09 | 0 | 0.06 | 0 | 1.22 | 0.04 | 0 |
| 2.65 | 2.42 | 0.29 | 0.79 | 0.21 | 0 | 0.17 | 0 | 1.79 | 0.21 | 0 |
| 2.75 | 2.08 | 0.18 | 0.75 | 0.34 | 0 | 0.54 | 0.03 | 1.81 | 0.51 | 0.01 |
| 2.85 | 1.60 | 0.15 | 0.88 | 0.47 | 0 | 1.14 | 0.10 | 1.84 | 1.27 | 0.07 |
| 2.95 | 1.32 | 0.06 | 0.94 | 0.55 | 0 | 1.78 | 0.40 | 1.89 | 2.01 | 0.19 |
| 3.05 | 1.21 | 0.05 | 1.01 | 0.70 | 0 | 2.43 | 1.20 | 1.58 | 2.49 | 0.58 |
| 3.15 | 1.14 | 0.07 | 1.01 | 0.70 | 0 | 2.90 | 2.01 | 1.86 | 2.58 | 0.81 |
| 3.25 | 1.03 | 0.07 | 1.11 | 0.82 | 0 | 2.90 | 3.30 | 1.51 | 2.34 | 1.04 |
| 3.35 | 0.93 | 0.12 | 1.05 | 0.78 | 0 | 2.52 | 3.89 | 1.46 | 1.78 | 0.93 |
| 3.45 | 0.83 | 0.22 | 1.09 | 0.79 | 0 | 2.36 | 4.04 | 1.11 | 1.43 | 0.97 |
| 3.55 | 0.82 | 0.29 | 1.11 | 0.82 | 0 | 2.43 | 3.64 | 1.26 | 1.29 | 1.26 |
| 3.65 | 0.86 | 0.43 | 1.02 | 0.87 | 0 | 1.69 | 3.03 | 1.32 | 1.11 | 1.66 |
| 3.75 | 0.88 | 0.60 | 0.97 | 0.98 | 0 | 1.16 | 1.88 | 1.12 | 1.10 | 1.99 |
| 3.85 | 0.89 | 0.86 | 0.97 | 1.15 | 0 | 0.93 | 1.26 | 0.91 | 1.01 | 2.16 |
| 3.95 | 0.91 | 0.96 | 0.83 | 1.29 | 0 | 0.78 | 0.91 | 0.96 | 1.00 | 2.00 |
| 4.05 | 0.97 | 1.10 | 0.88 | 1.46 | 0 | 0.66 | 0.61 | 0.65 | 0.97 | 1.93 |
| 4.15 | 1.00 | 1.11 | 0.82 | 1.59 | 0 | 0.75 | 0.61 | 0.75 | 0.90 | 1.56 |
| 4.25 | 0.97 | 1.32 | 0.93 | 1.55 | 0 | 0.64 | 0.52 | 0.64 | 0.84 | 1.27 |
| 4.35 | 0.97 | 1.40 | 0.99 | 1.52 | 0 | 0.62 | 0.61 | 0.58 | 0.86 | 0.96 |
| 4.45 | 0.96 | 1.60 | 1.02 | 1.47 | 0.02 | 0.74 | 0.65 | 0.63 | 0.84 | 0.82 |
| 4.55 | 0.95 | 1.49 | 1.11 | 1.27 | 0 | 0.77 | 0.60 | 0.46 | 0.77 | 0.67 |
| 4.65 | 0.97 | 1.37 | 1.09 | 1.15 | 0.02 | 0.77 | 0.55 | 0.43 | 0.74 | 0.78 |
| 4.75 | 0.98 | 1.18 | 1.10 | 1.06 | 0.02 | 0.82 | 0.48 | 0.36 | 0.74 | 0.92 |
| 4.85 | 1.05 | 1.13 | 1.04 | 1.10 | 0 | 0.84 | 0.42 | 0.55 | 0.82 | 0.97 |
| 4.95 | 1.08 | 0.90 | 1.03 | 1.07 | 0.07 | 0.92 | 0.33 | 0.50 | 0.73 | 1.04 |
| 5.05 | 1.16 | 0.97 | 1.02 | 1.11 | 0.16 | 1.20 | 0.24 | 0.56 | 0.84 | 1.07 |
| 5.15 | 1.23 | 0.98 | 0.97 | 1.09 | 0.32 | 1.13 | 0.29 | 0.55 | 0.79 | 1.04 |
| 5.25 | 1.26 | 0.96 | 0.99 | 1.08 | 0.69 | 1.32 | 0.36 | 0.68 | 0.84 | 1.04 |
| 5.35 | 1.21 | 0.96 | 0.97 | 0.98 | 0.84 | 1.28 | 0.52 | 0.61 | 0.87 | 0.89 |
| 5.45 | 1.11 | 1.00 | 1.01 | 0.90 | 1.44 | 1.39 | 0.85 | 0.75 | 0.89 | 0.86 |
| 5.55 | 1.04 | 0.98 | 1.00 | 0.83 | 1.79 | 1.28 | 1.13 | 0.73 | 0.96 | 0.80 |
| 5.65 | 0.92 | 0.93 | 1.04 | 0.76 | 2.02 | 1.26 | 1.44 | 0.68 | 1.14 | 0.86 |
| 5.75 | 0.86 | 0.97 | 1.05 | 0.76 | 2.47 | 1.21 | 1.63 | 0.73 | 1.12 | 0.88 |
| 5.85 | 0.82 | 0.92 | 1.05 | 0.69 | 2.92 | 1.01 | 1.64 | 0.92 | 1.16 | 0.90 |
| 5.95 | 0.84 | 0.81 | 1.07 | 0.72 | 3.25 | 0.93 | 1.60 | 0.90 | 1.28 | 0.89 |

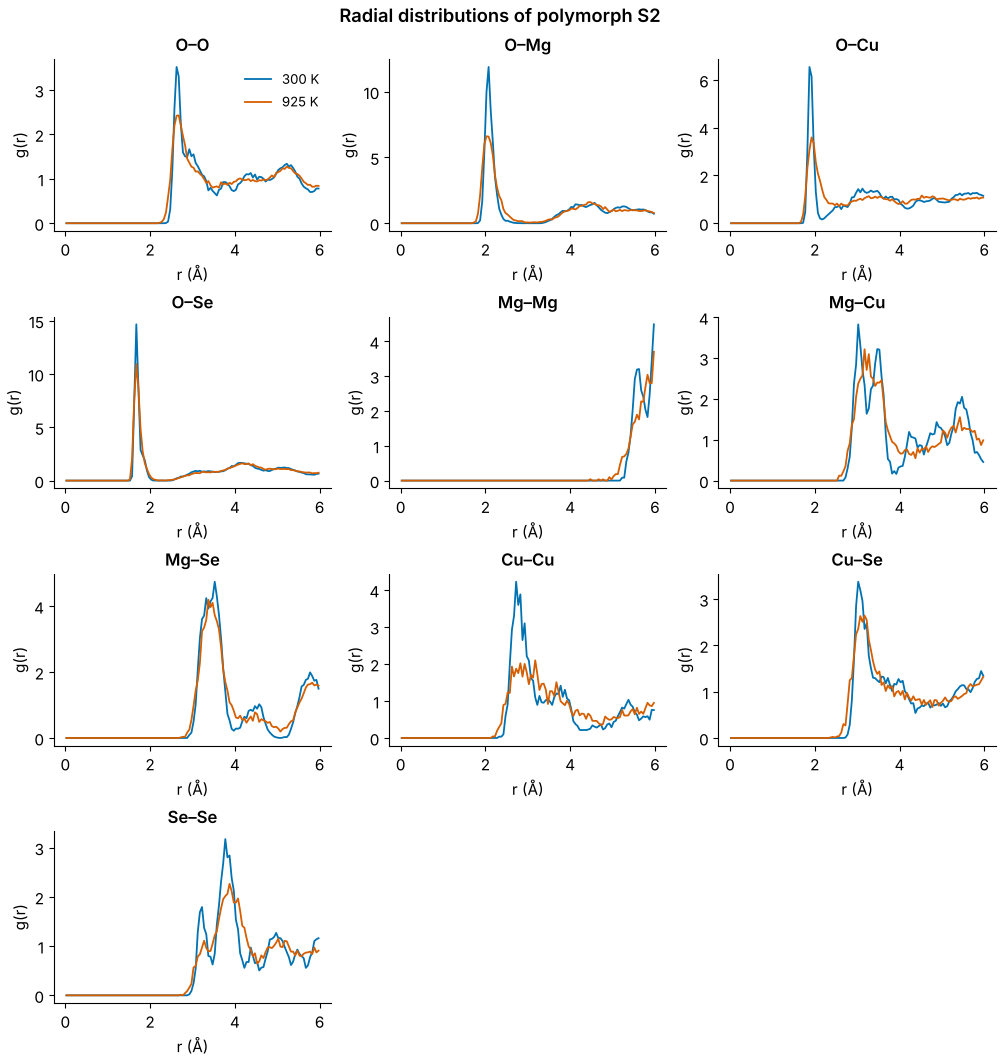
The radial distribution of each pair of elements in polymorph S2, at 300 and 925 K.

The number of neighbours is the integral of 4πr²ρ g(r) out to the minimum after the first peak, on the finer steps. A peak under 0.8 doesn't count, and a pair is left out unless g(r), smoothed, then falls to under 1 and under 0.6 of the peak within the range gathered.

| T (K) | Pair | Peak (Å) | Height | Minimum (Å) | Of the second round the first | Of the first round the second |
| --- | --- | --- | --- | --- | --- | --- |
| 300 | O–O | 2.62 | 3.5 | 3.60 | 7.33 | 7.33 |
| 450 | O–O | 2.62 | 3.1 | 3.55 | 7.05 | 7.05 |
| 600 | O–O | 2.62 | 2.9 | 3.50 | 6.73 | 6.73 |
| 775 | O–O | 2.62 | 2.7 | 3.55 | 6.84 | 6.84 |
| 925 | O–O | 2.68 | 2.4 | 3.55 | 6.67 | 6.67 |
| 300 | O–Mg | 2.08 | 11.9 | 3.15 | 0.75 | 6.00 |
| 450 | O–Mg | 2.08 | 9.9 | 3.15 | 0.75 | 6.00 |
| 600 | O–Mg | 2.08 | 8.9 | 3.10 | 0.75 | 6.00 |
| 775 | O–Mg | 2.08 | 7.5 | 3.15 | 0.75 | 6.01 |
| 925 | O–Mg | 2.02 | 6.6 | 3.05 | 0.74 | 5.95 |
| 300 | O–Cu | 1.88 | 6.5 | 2.20 | 0.51 | 2.03 |
| 450 | O–Cu | 1.93 | 5.3 | 2.25 | 0.53 | 2.10 |
| 600 | O–Cu | 1.93 | 4.9 | 2.30 | 0.56 | 2.23 |
| 775 | O–Cu | 1.88 | 3.9 | 2.50 | 0.68 | 2.70 |
| 925 | O–Cu | 1.93 | 3.6 | 2.70 | 0.83 | 3.32 |
| 300 | O–Se | 1.68 | 14.7 | 2.30 | 1.13 | 3.00 |
| 450 | O–Se | 1.68 | 13.5 | 2.30 | 1.13 | 3.00 |
| 600 | O–Se | 1.68 | 12.7 | 2.30 | 1.13 | 3.00 |
| 775 | O–Se | 1.68 | 11.5 | 2.30 | 1.13 | 3.00 |
| 925 | O–Se | 1.68 | 10.9 | 2.35 | 1.13 | 3.00 |
| 600 | Mg–Cu | 3.28 | 3.4 | 3.95 | 3.26 | 1.63 |
| 775 | Mg–Cu | 3.28 | 3.3 | 4.10 | 3.41 | 1.71 |
| 925 | Mg–Cu | 3.18 | 3.2 | 4.35 | 3.80 | 1.90 |
| 300 | Mg–Se | 3.53 | 4.7 | 4.05 | 6.01 | 2.00 |
| 450 | Mg–Se | 3.53 | 4.7 | 4.05 | 6.00 | 2.00 |
| 600 | Mg–Se | 3.28 | 4.2 | 5.10 | 7.94 | 2.65 |
| 775 | Mg–Se | 3.53 | 4.3 | 5.15 | 7.99 | 2.66 |
| 925 | Mg–Se | 3.38 | 4.2 | 5.10 | 7.85 | 2.62 |
| 300 | Cu–Cu | 2.73 | 4.2 | 4.35 | 3.59 | 3.59 |
| 450 | Cu–Cu | 2.83 | 3.2 | 4.50 | 3.69 | 3.69 |
| 600 | Cu–Cu | 2.98 | 2.6 | 4.65 | 3.82 | 3.82 |
| 775 | Cu–Cu | 2.98 | 2.3 | 4.55 | 3.60 | 3.60 |
| 925 | Cu–Cu | 2.83 | 2.0 | 4.75 | 3.86 | 3.86 |
| 300 | Cu–Se | 3.03 | 3.4 | 4.45 | 5.61 | 3.74 |
| 450 | Cu–Se | 3.08 | 3.2 | 4.70 | 6.38 | 4.25 |
| 600 | Cu–Se | 3.12 | 3.1 | 4.75 | 6.51 | 4.34 |
| 775 | Cu–Se | 3.12 | 3.0 | 4.55 | 5.79 | 3.86 |
| 925 | Cu–Se | 3.18 | 2.6 | 4.70 | 6.19 | 4.13 |
| 300 | Se–Se | 3.23 | 1.8 | 3.45 | 1.00 | 1.00 |
| 600 | Se–Se | 3.88 | 2.6 | 4.55 | 5.74 | 5.74 |
| 775 | Se–Se | 3.83 | 2.5 | 4.60 | 5.87 | 5.87 |
| 925 | Se–Se | 3.88 | 2.3 | 4.60 | 5.73 | 5.73 |

### Vibrational spectra

Each element's spectrum is the power of the Fourier transform of its velocities, in overlapping windows of 4 ps, with the frequencies corrected for the time step. For comparison the 672 harmonic modes of the same box were found at 0 K by finite displacements, up to 28.6 THz, and none is imaginary beyond 0.3i THz. The difference between the two is from expansion and anharmonic motion.

The spectrum of O in 1/THz, smoothed by a Gaussian of σ = 0.30 THz, up to 32.8 THz and without the empty rows:

| THz | Harmonic | 300 K | 450 K | 600 K | 775 K | 925 K |
| --- | --- | --- | --- | --- | --- | --- |
| 0.25 | 0.002 | 0.000 | 0.000 | 0.001 | 0.001 | 0.002 |
| 0.75 | 0.002 | 0.004 | 0.005 | 0.004 | 0.007 | 0.011 |
| 1.25 | 0.015 | 0.018 | 0.018 | 0.017 | 0.021 | 0.026 |
| 1.75 | 0.026 | 0.028 | 0.029 | 0.030 | 0.034 | 0.040 |
| 2.25 | 0.037 | 0.041 | 0.040 | 0.043 | 0.046 | 0.049 |
| 2.75 | 0.044 | 0.050 | 0.049 | 0.053 | 0.053 | 0.056 |
| 3.25 | 0.047 | 0.051 | 0.054 | 0.058 | 0.057 | 0.059 |
| 3.75 | 0.052 | 0.056 | 0.058 | 0.063 | 0.061 | 0.060 |
| 4.25 | 0.059 | 0.063 | 0.066 | 0.068 | 0.062 | 0.062 |
| 4.75 | 0.072 | 0.066 | 0.065 | 0.063 | 0.057 | 0.057 |
| 5.25 | 0.057 | 0.054 | 0.052 | 0.047 | 0.047 | 0.048 |
| 5.75 | 0.044 | 0.042 | 0.038 | 0.039 | 0.040 | 0.042 |
| 6.25 | 0.033 | 0.033 | 0.037 | 0.043 | 0.042 | 0.044 |
| 6.75 | 0.041 | 0.044 | 0.049 | 0.050 | 0.050 | 0.049 |
| 7.25 | 0.059 | 0.053 | 0.055 | 0.053 | 0.057 | 0.053 |
| 7.75 | 0.058 | 0.054 | 0.055 | 0.055 | 0.057 | 0.052 |
| 8.25 | 0.053 | 0.051 | 0.053 | 0.053 | 0.053 | 0.051 |
| 8.75 | 0.049 | 0.053 | 0.054 | 0.056 | 0.055 | 0.051 |
| 9.25 | 0.054 | 0.059 | 0.060 | 0.064 | 0.056 | 0.053 |
| 9.75 | 0.064 | 0.065 | 0.062 | 0.062 | 0.054 | 0.051 |
| 10.25 | 0.068 | 0.058 | 0.056 | 0.051 | 0.046 | 0.045 |
| 10.75 | 0.045 | 0.042 | 0.041 | 0.040 | 0.037 | 0.038 |
| 11.25 | 0.024 | 0.026 | 0.027 | 0.030 | 0.032 | 0.037 |
| 11.75 | 0.017 | 0.022 | 0.024 | 0.028 | 0.033 | 0.040 |
| 12.25 | 0.015 | 0.024 | 0.026 | 0.027 | 0.035 | 0.039 |
| 12.75 | 0.018 | 0.023 | 0.029 | 0.031 | 0.035 | 0.037 |
| 13.25 | 0.016 | 0.034 | 0.037 | 0.038 | 0.037 | 0.036 |
| 13.75 | 0.044 | 0.049 | 0.041 | 0.039 | 0.036 | 0.034 |
| 14.25 | 0.054 | 0.044 | 0.037 | 0.038 | 0.034 | 0.032 |
| 14.75 | 0.044 | 0.036 | 0.036 | 0.038 | 0.032 | 0.032 |
| 15.25 | 0.029 | 0.038 | 0.038 | 0.035 | 0.034 | 0.033 |
| 15.75 | 0.048 | 0.037 | 0.036 | 0.034 | 0.038 | 0.035 |
| 16.25 | 0.043 | 0.035 | 0.036 | 0.035 | 0.041 | 0.034 |
| 16.75 | 0.026 | 0.032 | 0.038 | 0.038 | 0.037 | 0.029 |
| 17.25 | 0.030 | 0.035 | 0.036 | 0.036 | 0.029 | 0.023 |
| 17.75 | 0.047 | 0.031 | 0.030 | 0.026 | 0.021 | 0.019 |
| 18.25 | 0.037 | 0.022 | 0.022 | 0.016 | 0.015 | 0.014 |
| 18.75 | 0.023 | 0.011 | 0.012 | 0.010 | 0.011 | 0.012 |
| 19.25 | 0.004 | 0.005 | 0.007 | 0.007 | 0.009 | 0.011 |
| 19.75 | 0.000 | 0.003 | 0.005 | 0.007 | 0.010 | 0.012 |
| 20.25 | 0.000 | 0.004 | 0.007 | 0.009 | 0.013 | 0.016 |
| 20.75 | 0.000 | 0.008 | 0.015 | 0.016 | 0.018 | 0.020 |
| 21.25 | 0.005 | 0.020 | 0.024 | 0.026 | 0.026 | 0.024 |
| 21.75 | 0.030 | 0.030 | 0.031 | 0.031 | 0.033 | 0.027 |
| 22.25 | 0.035 | 0.030 | 0.033 | 0.030 | 0.032 | 0.028 |
| 22.75 | 0.031 | 0.030 | 0.030 | 0.030 | 0.028 | 0.030 |
| 23.25 | 0.040 | 0.039 | 0.035 | 0.034 | 0.030 | 0.032 |
| 23.75 | 0.043 | 0.038 | 0.037 | 0.035 | 0.033 | 0.036 |
| 24.25 | 0.032 | 0.032 | 0.035 | 0.034 | 0.035 | 0.039 |
| 24.75 | 0.032 | 0.032 | 0.035 | 0.034 | 0.035 | 0.040 |
| 25.25 | 0.038 | 0.039 | 0.037 | 0.032 | 0.038 | 0.040 |
| 25.75 | 0.049 | 0.049 | 0.041 | 0.037 | 0.039 | 0.037 |
| 26.25 | 0.047 | 0.047 | 0.037 | 0.037 | 0.033 | 0.032 |
| 26.75 | 0.035 | 0.029 | 0.025 | 0.026 | 0.026 | 0.025 |
| 27.25 | 0.016 | 0.026 | 0.022 | 0.019 | 0.021 | 0.019 |
| 27.75 | 0.030 | 0.030 | 0.020 | 0.017 | 0.016 | 0.013 |
| 28.25 | 0.027 | 0.015 | 0.010 | 0.010 | 0.009 | 0.007 |
| 28.75 | 0.008 | 0.004 | 0.004 | 0.004 | 0.004 | 0.004 |
| 29.25 | 0.000 | 0.002 | 0.002 | 0.002 | 0.003 | 0.003 |
| 29.75 | 0.000 | 0.001 | 0.001 | 0.002 | 0.002 | 0.002 |
| 30.25 | 0.000 | 0.001 | 0.001 | 0.001 | 0.001 | 0.002 |
| 30.75 | 0.000 | 0.001 | 0.001 | 0.001 | 0.001 | 0.001 |
| 31.25 | 0.000 | 0.000 | 0.001 | 0.001 | 0.001 | 0.001 |
| 31.75 | 0.000 | 0.000 | 0.001 | 0.001 | 0.001 | 0.001 |
| 32.25 | 0.000 | 0.000 | 0.000 | 0.000 | 0.001 | 0.001 |
| 32.75 | 0.000 | 0.000 | 0.000 | 0.000 | 0.001 | 0.001 |

The spectrum of Mg in 1/THz, smoothed by a Gaussian of σ = 0.30 THz, up to 32.8 THz and without the empty rows:

| THz | Harmonic | 300 K | 450 K | 600 K | 775 K | 925 K |
| --- | --- | --- | --- | --- | --- | --- |
| 0.25 | 0.003 | 0.000 | 0.001 | 0.001 | 0.001 | 0.003 |
| 0.75 | 0.003 | 0.005 | 0.006 | 0.005 | 0.009 | 0.012 |
| 1.25 | 0.017 | 0.020 | 0.020 | 0.018 | 0.023 | 0.028 |
| 1.75 | 0.024 | 0.026 | 0.028 | 0.027 | 0.030 | 0.035 |
| 2.25 | 0.028 | 0.032 | 0.030 | 0.029 | 0.032 | 0.036 |
| 2.75 | 0.029 | 0.034 | 0.030 | 0.030 | 0.033 | 0.035 |
| 3.25 | 0.029 | 0.036 | 0.034 | 0.032 | 0.034 | 0.035 |
| 3.75 | 0.031 | 0.039 | 0.039 | 0.037 | 0.035 | 0.036 |
| 4.25 | 0.042 | 0.049 | 0.044 | 0.040 | 0.040 | 0.042 |
| 4.75 | 0.056 | 0.050 | 0.045 | 0.042 | 0.042 | 0.052 |
| 5.25 | 0.047 | 0.044 | 0.053 | 0.049 | 0.049 | 0.066 |
| 5.75 | 0.057 | 0.047 | 0.068 | 0.069 | 0.070 | 0.084 |
| 6.25 | 0.049 | 0.061 | 0.083 | 0.101 | 0.100 | 0.107 |
| 6.75 | 0.093 | 0.080 | 0.100 | 0.122 | 0.125 | 0.125 |
| 7.25 | 0.089 | 0.083 | 0.103 | 0.135 | 0.137 | 0.126 |
| 7.75 | 0.080 | 0.108 | 0.116 | 0.141 | 0.141 | 0.128 |
| 8.25 | 0.107 | 0.136 | 0.134 | 0.144 | 0.146 | 0.137 |
| 8.75 | 0.115 | 0.143 | 0.146 | 0.155 | 0.154 | 0.137 |
| 9.25 | 0.148 | 0.167 | 0.164 | 0.159 | 0.149 | 0.130 |
| 9.75 | 0.189 | 0.178 | 0.165 | 0.143 | 0.126 | 0.114 |
| 10.25 | 0.185 | 0.163 | 0.147 | 0.117 | 0.103 | 0.096 |
| 10.75 | 0.162 | 0.140 | 0.108 | 0.099 | 0.082 | 0.074 |
| 11.25 | 0.143 | 0.103 | 0.072 | 0.065 | 0.058 | 0.058 |
| 11.75 | 0.095 | 0.049 | 0.044 | 0.039 | 0.043 | 0.046 |
| 12.25 | 0.020 | 0.027 | 0.030 | 0.027 | 0.036 | 0.037 |
| 12.75 | 0.021 | 0.022 | 0.026 | 0.020 | 0.030 | 0.031 |
| 13.25 | 0.010 | 0.022 | 0.026 | 0.018 | 0.026 | 0.026 |
| 13.75 | 0.027 | 0.025 | 0.023 | 0.018 | 0.021 | 0.023 |
| 14.25 | 0.019 | 0.020 | 0.019 | 0.016 | 0.018 | 0.019 |
| 14.75 | 0.018 | 0.015 | 0.014 | 0.015 | 0.014 | 0.015 |
| 15.25 | 0.007 | 0.012 | 0.011 | 0.012 | 0.012 | 0.014 |
| 15.75 | 0.007 | 0.011 | 0.010 | 0.009 | 0.011 | 0.012 |
| 16.25 | 0.010 | 0.008 | 0.009 | 0.008 | 0.010 | 0.011 |
| 16.75 | 0.004 | 0.006 | 0.008 | 0.010 | 0.009 | 0.010 |
| 17.25 | 0.002 | 0.006 | 0.008 | 0.011 | 0.009 | 0.008 |
| 17.75 | 0.007 | 0.007 | 0.008 | 0.008 | 0.007 | 0.007 |
| 18.25 | 0.007 | 0.006 | 0.007 | 0.005 | 0.005 | 0.006 |
| 18.75 | 0.008 | 0.004 | 0.004 | 0.003 | 0.004 | 0.004 |
| 19.25 | 0.002 | 0.002 | 0.002 | 0.003 | 0.003 | 0.003 |
| 19.75 | 0.000 | 0.001 | 0.002 | 0.002 | 0.002 | 0.003 |
| 20.25 | 0.000 | 0.001 | 0.001 | 0.002 | 0.002 | 0.002 |
| 20.75 | 0.000 | 0.001 | 0.001 | 0.001 | 0.002 | 0.002 |
| 21.25 | 0.000 | 0.001 | 0.001 | 0.001 | 0.002 | 0.002 |
| 21.75 | 0.000 | 0.001 | 0.001 | 0.001 | 0.001 | 0.002 |
| 22.25 | 0.000 | 0.001 | 0.001 | 0.001 | 0.001 | 0.001 |
| 22.75 | 0.000 | 0.001 | 0.001 | 0.001 | 0.001 | 0.001 |
| 23.25 | 0.000 | 0.001 | 0.001 | 0.001 | 0.001 | 0.001 |
| 23.75 | 0.001 | 0.001 | 0.001 | 0.001 | 0.001 | 0.001 |
| 24.25 | 0.000 | 0.001 | 0.001 | 0.001 | 0.001 | 0.001 |
| 24.75 | 0.000 | 0.001 | 0.001 | 0.001 | 0.001 | 0.001 |
| 25.25 | 0.001 | 0.001 | 0.001 | 0.001 | 0.001 | 0.001 |
| 25.75 | 0.001 | 0.001 | 0.001 | 0.001 | 0.001 | 0.001 |
| 26.25 | 0.000 | 0.001 | 0.001 | 0.001 | 0.001 | 0.001 |
| 26.75 | 0.000 | 0.001 | 0.001 | 0.001 | 0.001 | 0.001 |
| 27.25 | 0.000 | 0.001 | 0.001 | 0.001 | 0.001 | 0.001 |
| 27.75 | 0.001 | 0.001 | 0.001 | 0.000 | 0.001 | 0.001 |
| 28.25 | 0.000 | 0.000 | 0.000 | 0.000 | 0.000 | 0.001 |

The spectrum of Cu in 1/THz, smoothed by a Gaussian of σ = 0.30 THz, up to 32.8 THz and without the empty rows:

| THz | Harmonic | 300 K | 450 K | 600 K | 775 K | 925 K |
| --- | --- | --- | --- | --- | --- | --- |
| 0.25 | 0.008 | 0.003 | 0.009 | 0.020 | 0.039 | 0.062 |
| 0.75 | 0.014 | 0.035 | 0.056 | 0.080 | 0.117 | 0.166 |
| 1.25 | 0.116 | 0.162 | 0.196 | 0.211 | 0.251 | 0.282 |
| 1.75 | 0.265 | 0.288 | 0.317 | 0.321 | 0.327 | 0.319 |
| 2.25 | 0.335 | 0.322 | 0.321 | 0.312 | 0.290 | 0.257 |
| 2.75 | 0.256 | 0.253 | 0.238 | 0.226 | 0.204 | 0.181 |
| 3.25 | 0.191 | 0.203 | 0.166 | 0.151 | 0.134 | 0.122 |
| 3.75 | 0.187 | 0.149 | 0.118 | 0.107 | 0.092 | 0.085 |
| 4.25 | 0.105 | 0.085 | 0.082 | 0.081 | 0.072 | 0.066 |
| 4.75 | 0.074 | 0.068 | 0.067 | 0.065 | 0.059 | 0.056 |
| 5.25 | 0.059 | 0.053 | 0.049 | 0.046 | 0.046 | 0.045 |
| 5.75 | 0.036 | 0.034 | 0.030 | 0.031 | 0.033 | 0.034 |
| 6.25 | 0.018 | 0.019 | 0.019 | 0.023 | 0.026 | 0.027 |
| 6.75 | 0.012 | 0.014 | 0.016 | 0.019 | 0.023 | 0.026 |
| 7.25 | 0.013 | 0.014 | 0.018 | 0.018 | 0.023 | 0.026 |
| 7.75 | 0.015 | 0.016 | 0.019 | 0.020 | 0.023 | 0.026 |
| 8.25 | 0.015 | 0.019 | 0.021 | 0.025 | 0.025 | 0.027 |
| 8.75 | 0.017 | 0.024 | 0.026 | 0.028 | 0.026 | 0.024 |
| 9.25 | 0.026 | 0.030 | 0.033 | 0.028 | 0.023 | 0.019 |
| 9.75 | 0.031 | 0.030 | 0.032 | 0.026 | 0.020 | 0.017 |
| 10.25 | 0.029 | 0.025 | 0.024 | 0.023 | 0.017 | 0.015 |
| 10.75 | 0.020 | 0.020 | 0.018 | 0.017 | 0.013 | 0.011 |
| 11.25 | 0.017 | 0.015 | 0.011 | 0.010 | 0.009 | 0.008 |
| 11.75 | 0.012 | 0.006 | 0.006 | 0.005 | 0.007 | 0.007 |
| 12.25 | 0.002 | 0.003 | 0.003 | 0.005 | 0.006 | 0.006 |
| 12.75 | 0.000 | 0.003 | 0.004 | 0.006 | 0.006 | 0.006 |
| 13.25 | 0.001 | 0.006 | 0.007 | 0.007 | 0.007 | 0.007 |
| 13.75 | 0.007 | 0.011 | 0.010 | 0.008 | 0.008 | 0.007 |
| 14.25 | 0.012 | 0.012 | 0.011 | 0.011 | 0.008 | 0.007 |
| 14.75 | 0.015 | 0.013 | 0.014 | 0.013 | 0.008 | 0.006 |
| 15.25 | 0.012 | 0.015 | 0.014 | 0.010 | 0.008 | 0.006 |
| 15.75 | 0.023 | 0.012 | 0.009 | 0.008 | 0.007 | 0.005 |
| 16.25 | 0.016 | 0.007 | 0.006 | 0.006 | 0.006 | 0.005 |
| 16.75 | 0.004 | 0.005 | 0.005 | 0.006 | 0.006 | 0.004 |
| 17.25 | 0.003 | 0.005 | 0.005 | 0.005 | 0.005 | 0.003 |
| 17.75 | 0.006 | 0.005 | 0.004 | 0.004 | 0.004 | 0.003 |
| 18.25 | 0.007 | 0.004 | 0.003 | 0.002 | 0.002 | 0.002 |
| 18.75 | 0.005 | 0.002 | 0.002 | 0.001 | 0.002 | 0.001 |
| 19.25 | 0.001 | 0.001 | 0.001 | 0.001 | 0.001 | 0.001 |
| 19.75 | 0.000 | 0.001 | 0.001 | 0.001 | 0.001 | 0.001 |
| 20.25 | 0.000 | 0.000 | 0.001 | 0.001 | 0.001 | 0.001 |
| 20.75 | 0.000 | 0.000 | 0.001 | 0.001 | 0.001 | 0.001 |
| 21.25 | 0.000 | 0.000 | 0.001 | 0.001 | 0.001 | 0.001 |
| 21.75 | 0.001 | 0.000 | 0.001 | 0.001 | 0.001 | 0.001 |
| 22.25 | 0.000 | 0.000 | 0.001 | 0.001 | 0.001 | 0.000 |
| 22.75 | 0.001 | 0.000 | 0.001 | 0.001 | 0.001 | 0.000 |
| 23.25 | 0.001 | 0.001 | 0.001 | 0.001 | 0.000 | 0.000 |
| 23.75 | 0.001 | 0.001 | 0.001 | 0.001 | 0.000 | 0.000 |
| 24.25 | 0.001 | 0.001 | 0.001 | 0.001 | 0.000 | 0.000 |
| 24.75 | 0.001 | 0.001 | 0.001 | 0.001 | 0.000 | 0.000 |
| 25.25 | 0.001 | 0.001 | 0.001 | 0.001 | 0.000 | 0.000 |
| 25.75 | 0.001 | 0.000 | 0.000 | 0.000 | 0.000 | 0.000 |

The spectrum of Se in 1/THz, smoothed by a Gaussian of σ = 0.30 THz, up to 32.8 THz and without the empty rows:

| THz | Harmonic | 300 K | 450 K | 600 K | 775 K | 925 K |
| --- | --- | --- | --- | --- | --- | --- |
| 0.25 | 0.009 | 0.001 | 0.001 | 0.002 | 0.004 | 0.006 |
| 0.75 | 0.008 | 0.014 | 0.016 | 0.016 | 0.025 | 0.034 |
| 1.25 | 0.054 | 0.061 | 0.062 | 0.061 | 0.073 | 0.088 |
| 1.75 | 0.093 | 0.103 | 0.106 | 0.108 | 0.120 | 0.133 |
| 2.25 | 0.141 | 0.159 | 0.158 | 0.160 | 0.161 | 0.166 |
| 2.75 | 0.180 | 0.195 | 0.184 | 0.184 | 0.179 | 0.181 |
| 3.25 | 0.164 | 0.167 | 0.165 | 0.170 | 0.164 | 0.160 |
| 3.75 | 0.137 | 0.137 | 0.140 | 0.160 | 0.143 | 0.135 |
| 4.25 | 0.126 | 0.126 | 0.129 | 0.142 | 0.134 | 0.126 |
| 4.75 | 0.133 | 0.121 | 0.116 | 0.107 | 0.107 | 0.098 |
| 5.25 | 0.107 | 0.095 | 0.086 | 0.070 | 0.071 | 0.066 |
| 5.75 | 0.068 | 0.058 | 0.051 | 0.045 | 0.044 | 0.046 |
| 6.25 | 0.029 | 0.029 | 0.032 | 0.038 | 0.037 | 0.038 |
| 6.75 | 0.022 | 0.027 | 0.035 | 0.037 | 0.039 | 0.038 |
| 7.25 | 0.038 | 0.036 | 0.042 | 0.039 | 0.041 | 0.039 |
| 7.75 | 0.053 | 0.041 | 0.043 | 0.042 | 0.042 | 0.040 |
| 8.25 | 0.042 | 0.043 | 0.044 | 0.044 | 0.044 | 0.043 |
| 8.75 | 0.048 | 0.049 | 0.051 | 0.049 | 0.047 | 0.041 |
| 9.25 | 0.048 | 0.048 | 0.050 | 0.049 | 0.040 | 0.034 |
| 9.75 | 0.039 | 0.040 | 0.040 | 0.039 | 0.031 | 0.029 |
| 10.25 | 0.036 | 0.032 | 0.031 | 0.030 | 0.026 | 0.024 |
| 10.75 | 0.026 | 0.024 | 0.023 | 0.023 | 0.021 | 0.020 |
| 11.25 | 0.017 | 0.016 | 0.015 | 0.017 | 0.017 | 0.019 |
| 11.75 | 0.013 | 0.014 | 0.013 | 0.016 | 0.017 | 0.019 |
| 12.25 | 0.011 | 0.015 | 0.014 | 0.012 | 0.016 | 0.017 |
| 12.75 | 0.012 | 0.011 | 0.012 | 0.009 | 0.013 | 0.013 |
| 13.25 | 0.007 | 0.009 | 0.010 | 0.009 | 0.011 | 0.012 |
| 13.75 | 0.010 | 0.009 | 0.009 | 0.010 | 0.010 | 0.010 |
| 14.25 | 0.008 | 0.007 | 0.008 | 0.009 | 0.009 | 0.010 |
| 14.75 | 0.005 | 0.007 | 0.008 | 0.009 | 0.010 | 0.010 |
| 15.25 | 0.006 | 0.009 | 0.011 | 0.010 | 0.011 | 0.012 |
| 15.75 | 0.014 | 0.012 | 0.013 | 0.013 | 0.015 | 0.014 |
| 16.25 | 0.015 | 0.014 | 0.015 | 0.014 | 0.017 | 0.014 |
| 16.75 | 0.013 | 0.014 | 0.016 | 0.014 | 0.014 | 0.012 |
| 17.25 | 0.013 | 0.013 | 0.013 | 0.012 | 0.010 | 0.009 |
| 17.75 | 0.015 | 0.009 | 0.009 | 0.009 | 0.007 | 0.007 |
| 18.25 | 0.010 | 0.006 | 0.006 | 0.005 | 0.005 | 0.005 |
| 18.75 | 0.005 | 0.003 | 0.004 | 0.003 | 0.004 | 0.005 |
| 19.25 | 0.001 | 0.002 | 0.002 | 0.003 | 0.004 | 0.005 |
| 19.75 | 0.000 | 0.001 | 0.002 | 0.003 | 0.005 | 0.006 |
| 20.25 | 0.000 | 0.002 | 0.003 | 0.004 | 0.006 | 0.008 |
| 20.75 | 0.000 | 0.004 | 0.008 | 0.008 | 0.009 | 0.010 |
| 21.25 | 0.002 | 0.010 | 0.013 | 0.013 | 0.014 | 0.012 |
| 21.75 | 0.015 | 0.015 | 0.016 | 0.016 | 0.017 | 0.014 |
| 22.25 | 0.018 | 0.015 | 0.017 | 0.015 | 0.016 | 0.014 |
| 22.75 | 0.016 | 0.015 | 0.015 | 0.015 | 0.014 | 0.015 |
| 23.25 | 0.020 | 0.019 | 0.017 | 0.017 | 0.014 | 0.016 |
| 23.75 | 0.021 | 0.017 | 0.017 | 0.016 | 0.015 | 0.016 |
| 24.25 | 0.014 | 0.012 | 0.014 | 0.014 | 0.015 | 0.016 |
| 24.75 | 0.011 | 0.011 | 0.013 | 0.014 | 0.014 | 0.016 |
| 25.25 | 0.014 | 0.015 | 0.015 | 0.013 | 0.016 | 0.016 |
| 25.75 | 0.020 | 0.020 | 0.017 | 0.015 | 0.016 | 0.015 |
| 26.25 | 0.020 | 0.020 | 0.015 | 0.015 | 0.013 | 0.013 |
| 26.75 | 0.015 | 0.013 | 0.011 | 0.011 | 0.011 | 0.010 |
| 27.25 | 0.007 | 0.010 | 0.009 | 0.008 | 0.008 | 0.007 |
| 27.75 | 0.012 | 0.012 | 0.008 | 0.006 | 0.006 | 0.005 |
| 28.25 | 0.011 | 0.006 | 0.004 | 0.004 | 0.003 | 0.003 |
| 28.75 | 0.003 | 0.002 | 0.001 | 0.001 | 0.002 | 0.002 |
| 29.25 | 0.000 | 0.001 | 0.001 | 0.001 | 0.001 | 0.001 |
| 29.75 | 0.000 | 0.000 | 0.000 | 0.000 | 0.001 | 0.001 |
| 30.25 | 0.000 | 0.000 | 0.000 | 0.000 | 0.000 | 0.001 |

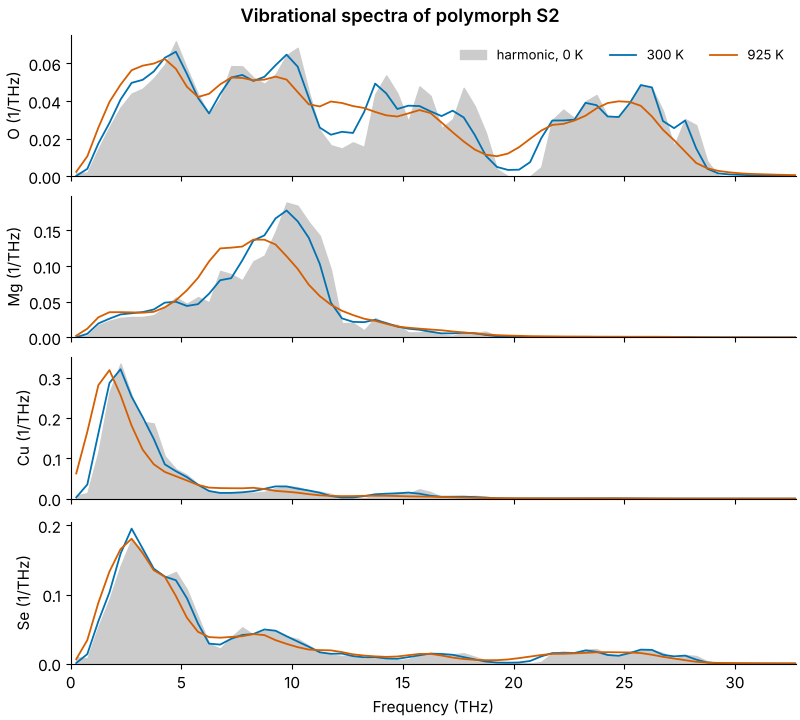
Each element's vibrational spectrum in polymorph S2, from its velocities at 300 and 925 K, over the harmonic spectrum of the same box at 0 K (grey). Each curve has an area of 1.

Each element's mean frequency is the first moment of its spectrum before smoothing, from 0.2 THz to a quarter above the highest harmonic mode. Broad tails count in it, so it can rise while the peaks fall. The table has it in THz, with the error from the scatter between parts of the run, and its change from the harmonic one.

| Element | Harmonic | 300 K | 450 K | 600 K | 775 K | 925 K |
| --- | --- | --- | --- | --- | --- | --- |
| O | 13.36 | 13.18 ± 0.08 (−1.3%) | 12.94 ± 0.19 (−3.1%) | 12.73 ± 0.06 (−4.7%) | 12.79 ± 0.08 (−4.3%) | 12.65 ± 0.12 (−5.3%) |
| Mg | 8.88 | 8.74 ± 0.05 (−1.6%) | 8.62 ± 0.06 (−2.9%) | 8.49 ± 0.04 (−4.3%) | 8.49 ± 0.05 (−4.4%) | 8.39 ± 0.03 (−5.5%) |
| Cu | 4.37 | 4.20 ± 0.05 (−4.0%) | 4.08 ± 0.06 (−6.7%) | 3.96 ± 0.03 (−9.4%) | 3.75 ± 0.03 (−14.4%) | 3.53 ± 0.07 (−19.4%) |
| Se | 7.74 | 7.63 ± 0.08 (−1.4%) | 7.62 ± 0.15 (−1.5%) | 7.46 ± 0.10 (−3.6%) | 7.51 ± 0.03 (−3.0%) | 7.40 ± 0.10 (−4.4%) |

